# Simulated properties of NaTi3Al3Br4Cl18, polymorph F1 (part 2 of 6)

The nominal charges in NaTi3Al3Br4Cl18 are Na +1, Ti +4, Al +3, Br -1 and Cl -1. A structure search gave the polymorphs and their orderings their names. “The learned potential” is the interatomic potential of that search. Our DFT code, like VASP, is a plane-wave DFT code. These logs supplement a report on the compound, whose other calculations supply the inputs that aren't derived here.

F1-1070, an ordering of polymorph F1, as relaxed in r²SCAN+rVV10 with no U, in fractional coordinates:
P1; a 9.287, b 12.999, c 14.580, α 95.6, β 94.0, γ 92.3
Na 0.602 0.866 0.016
Na 0.594 0.367 0.006
Ti 0.123 0.464 0.504
Ti 0.627 0.242 0.632
Ti 0.532 0.771 0.298
Ti 0.114 0.973 0.502
Ti 0.636 0.742 0.636
Ti 0.518 0.256 0.283
Al 0.932 0.789 0.100
Al 0.008 0.420 0.882
Al 0.354 0.087 0.892
Al 0.923 0.306 0.103
Al 0.004 0.920 0.883
Al 0.359 0.589 0.901
Br 0.030 0.529 0.371
Br 0.695 0.144 0.502
Br 0.415 0.845 0.175
Br 0.729 0.171 0.760
Br 0.703 0.644 0.505
Br 0.659 0.390 0.363
Br 0.387 0.739 0.635
Br 0.052 0.565 0.632
Cl 0.786 0.445 0.885
Cl 0.416 0.493 0.787
Cl 0.041 0.305 0.505
Cl 0.395 0.249 0.889
Cl 0.099 0.860 0.011
Cl 0.428 0.540 0.031
Cl 0.662 0.891 0.383
Cl 0.784 0.698 0.004
Cl 0.669 0.652 0.244
Cl 0.393 0.235 0.634
Cl 0.357 0.470 0.508
Cl 0.060 0.710 0.189
Cl 0.706 0.401 0.631
Cl 0.362 0.706 0.372
Cl 0.055 0.063 0.627
Cl 0.077 0.331 0.770
Cl 0.825 0.920 0.156
Cl 0.107 0.080 0.895
Cl 0.782 0.945 0.891
Cl 0.020 0.037 0.381
Cl 0.406 0.992 0.776
Cl 0.037 0.813 0.500
Cl 0.400 0.751 0.897
Cl 0.098 0.359 0.011
Cl 0.421 0.311 0.155
Cl 0.431 0.038 0.021
Cl 0.781 0.202 0.015
Cl 0.652 0.128 0.244
Cl 0.348 0.978 0.499
Cl 0.040 0.242 0.209
Cl 0.725 0.675 0.757
Cl 0.717 0.901 0.636
Cl 0.346 0.207 0.364
Cl 0.068 0.829 0.769
Cl 0.813 0.442 0.140
Cl 0.110 0.581 0.898
Na has 6 Br/Cl at 2.74–3.02 Å; Ti has 4 Br/Cl at 2.16–2.35 Å; Al has 4 Cl at 2.07–2.30 Å.
By those neighbours, no two Na share an anion; no two Ti share an anion; the Al polyhedra share corners with one another and form isolated groups. All the bonds between cations and anions together form isolated groups and sheets.

F1-533, an ordering of polymorph F1, as relaxed in r²SCAN+rVV10 with no U, in fractional coordinates:
P1; a 9.303, b 13.025, c 14.519, α 96.1, β 94.7, γ 92.0
Na 0.600 0.868 0.010
Na 0.602 0.366 0.014
Ti 0.110 0.467 0.496
Ti 0.626 0.239 0.630
Ti 0.539 0.770 0.287
Ti 0.109 0.971 0.497
Ti 0.628 0.739 0.630
Ti 0.534 0.268 0.290
Al 0.932 0.800 0.102
Al 0.007 0.420 0.887
Al 0.357 0.089 0.900
Al 0.934 0.297 0.106
Al 0.006 0.922 0.883
Al 0.357 0.587 0.901
Br 0.018 0.299 0.489
Br 0.378 0.234 0.633
Br 0.730 0.169 0.759
Br 0.358 0.697 0.361
Br 0.020 0.801 0.489
Br 0.380 0.737 0.633
Br 0.730 0.671 0.759
Br 0.047 0.562 0.630
Cl 0.785 0.444 0.892
Cl 0.021 0.535 0.374
Cl 0.409 0.490 0.786
Cl 0.685 0.147 0.506
Cl 0.398 0.250 0.897
Cl 0.100 0.863 0.012
Cl 0.435 0.822 0.159
Cl 0.434 0.539 0.031
Cl 0.648 0.900 0.374
Cl 0.786 0.701 0.009
Cl 0.694 0.655 0.250
Cl 0.344 0.469 0.499
Cl 0.061 0.728 0.198
Cl 0.703 0.398 0.631
Cl 0.044 0.059 0.622
Cl 0.071 0.329 0.772
Cl 0.821 0.931 0.151
Cl 0.109 0.082 0.898
Cl 0.784 0.946 0.888
Cl 0.021 0.036 0.374
Cl 0.411 0.991 0.786
Cl 0.688 0.645 0.506
Cl 0.395 0.748 0.896
Cl 0.101 0.361 0.016
Cl 0.431 0.323 0.163
Cl 0.430 0.040 0.031
Cl 0.648 0.397 0.376
Cl 0.788 0.199 0.012
Cl 0.686 0.152 0.251
Cl 0.343 0.972 0.500
Cl 0.062 0.225 0.202
Cl 0.707 0.898 0.629
Cl 0.365 0.203 0.363
Cl 0.071 0.833 0.768
Cl 0.822 0.428 0.155
Cl 0.109 0.580 0.901
Na has 6 Cl at 2.74–2.88 Å; Ti has 4 Br/Cl at 2.16–2.32 Å; Al has 4 Cl at 2.07–2.31 Å.
By those neighbours, no two Na share an anion; no two Ti share an anion; the Al polyhedra share corners with one another and form isolated groups. All the bonds between cations and anions together form isolated groups and sheets.

F1-216, an ordering of polymorph F1, as relaxed in r²SCAN+rVV10 with no U, in fractional coordinates:
P1; a 9.297, b 13.010, c 14.526, α 95.8, β 94.5, γ 92.0
Na 0.598 0.868 0.009
Na 0.601 0.368 0.012
Ti 0.114 0.472 0.503
Ti 0.628 0.235 0.634
Ti 0.533 0.765 0.288
Ti 0.102 0.964 0.507
Ti 0.634 0.738 0.633
Ti 0.536 0.272 0.287
Al 0.930 0.801 0.102
Al 0.006 0.422 0.883
Al 0.357 0.089 0.900
Al 0.932 0.292 0.099
Al 0.007 0.922 0.882
Al 0.357 0.588 0.899
Br 0.021 0.543 0.373
Br 0.025 0.302 0.495
Br 0.380 0.232 0.637
Br 0.708 0.405 0.631
Br 0.009 0.029 0.373
Br 0.386 0.731 0.637
Br 0.351 0.967 0.507
Br 0.358 0.199 0.364
Cl 0.784 0.448 0.890
Cl 0.412 0.492 0.784
Cl 0.689 0.143 0.510
Cl 0.398 0.250 0.896
Cl 0.100 0.865 0.013
Cl 0.430 0.821 0.162
Cl 0.430 0.540 0.029
Cl 0.651 0.891 0.373
Cl 0.788 0.702 0.008
Cl 0.682 0.647 0.247
Cl 0.348 0.472 0.505
Cl 0.057 0.732 0.201
Cl 0.726 0.173 0.756
Cl 0.366 0.700 0.363
Cl 0.041 0.059 0.628
Cl 0.069 0.330 0.770
Cl 0.816 0.932 0.148
Cl 0.109 0.082 0.895
Cl 0.784 0.946 0.887
Cl 0.415 0.992 0.787
Cl 0.694 0.648 0.508
Cl 0.024 0.805 0.506
Cl 0.397 0.750 0.895
Cl 0.100 0.363 0.013
Cl 0.430 0.325 0.160
Cl 0.428 0.040 0.031
Cl 0.646 0.401 0.373
Cl 0.786 0.200 0.002
Cl 0.690 0.156 0.249
Cl 0.062 0.213 0.189
Cl 0.731 0.676 0.756
Cl 0.706 0.899 0.632
Cl 0.051 0.562 0.628
Cl 0.072 0.830 0.769
Cl 0.822 0.422 0.154
Cl 0.109 0.582 0.896
Na has 6 Cl at 2.73–2.91 Å; Ti has 4 Br/Cl at 2.16–2.32 Å; Al has 4 Cl at 2.07–2.30 Å.
By those neighbours, no two Na share an anion; no two Ti share an anion; the Al polyhedra share corners with one another and form isolated groups. All the bonds between cations and anions together form isolated groups and sheets.

A calculation below may use another cell or other axes, or relax the structure again.

## Vibrations at the zone centre, in DFT: polymorph F1 of NaTi3Al3Br4Cl18

Polymorph F1 of NaTi3Al3Br4Cl18 has several orderings, and each that is calculated stands for those nearest to it. At 300 K, ordering F1-1070 (P1) stands for 47%, ordering F1-533 (P1) stands for 15% and ordering F1-216 (P1) stands for 15% of the polymorph. Orderings that stand for the other 23% weren't taken further.

### Ordering F1-1070 (P1)

#### The relaxed cell

Frequencies are curvatures of the energy at its minimum, and a low one moves a lot with a small error in the structure. So the cell and the atoms were relaxed again with the settings that give the forces: r²SCAN+rVV10 in our DFT code, with projector-augmented waves up to 500 eV and a mesh of 3×2×2 k-points through Γ. All the runs here are without spin polarisation or spin–orbit coupling. Our DFT code's steps follow, between which the energy can also shift slightly as the basis follows the cell. The aim was forces under 0.004 eV/Å and stresses under 0.01 GPa.

| Step | Energy above the lowest (meV/atom) | Largest force component (eV/Å) | Pressure (GPa) |
| --- | --- | --- | --- |
| 1 | 0.060 | 0.0380 | 0.065 |
| 2 | 0.049 | 0.0199 | 0.012 |
| 3 | 0.018 | 0.0152 | 0.015 |
| 4 | 0.014 | 0.0068 | 0.002 |
| 5 | 0.014 | 0.0133 | 0.001 |
| 6 | 0.004 | 0.0071 | -0.002 |
| 7 | 0.002 | 0.0033 | -0.001 |
| 8 | 0.000 | 0.0023 | 0.000 |
| 9 | 0.000 | 0.0019 | 0.000 |
| 10 | 0.005 | 0.0019 | 0.000 |

The volume went from 30.097 to 30.044 Å³ per atom. The total energy at rest is -1425.0524 eV per atom, which compares only with runs of the same build and settings. The space group is P1 and the point group 1. The gap on this mesh is 2.99 eV. The primitive cell that it returned, averaged over that symmetry, has these vectors, as rows in Å. They fix the Cartesian axes x, y and z of every tensor below:

```
 9.2869   0.0025   0.0066
-0.5182  12.9631  -0.0057
-0.9994  -1.4669  14.4745
```

| Atom | Fractional coordinates in the primitive cell |
| --- | --- |
| Na1 | 0.60120 0.86568 0.01662 |
| Na2 | 0.59413 0.36691 0.00683 |
| Al1 | 0.93187 0.78833 0.09946 |
| Al2 | 0.00795 0.41979 0.88167 |
| Al3 | 0.35375 0.08809 0.89063 |
| Al4 | 0.92425 0.30563 0.10366 |
| Al5 | 0.00311 0.92009 0.88284 |
| Al6 | 0.35820 0.58973 0.89990 |
| Ti1 | 0.12248 0.46389 0.50410 |
| Ti2 | 0.62734 0.24116 0.63226 |
| Ti3 | 0.53039 0.77241 0.29936 |
| Ti4 | 0.11542 0.97200 0.50236 |
| Ti5 | 0.63639 0.74128 0.63628 |
| Ti6 | 0.51853 0.25632 0.28311 |
| Cl1 | 0.78527 0.44392 0.88451 |
| Cl2 | 0.41642 0.49389 0.78617 |
| Cl3 | 0.03992 0.30488 0.50428 |
| Cl4 | 0.39530 0.25005 0.88870 |
| Cl5 | 0.09860 0.86056 0.01126 |
| Cl6 | 0.42757 0.54022 0.03027 |
| Cl7 | 0.66391 0.88967 0.38527 |
| Cl8 | 0.78380 0.69739 0.00384 |
| Cl9 | 0.66463 0.65251 0.24199 |
| Cl10 | 0.39346 0.23490 0.63322 |
| Cl11 | 0.35692 0.46899 0.50715 |
| Cl12 | 0.06021 0.70771 0.18841 |
| Cl13 | 0.70641 0.40080 0.63075 |
| Cl14 | 0.36077 0.70619 0.37322 |
| Cl15 | 0.05512 0.06301 0.62615 |
| Cl16 | 0.07683 0.33005 0.76862 |
| Cl17 | 0.82520 0.91879 0.15671 |
| Cl18 | 0.10550 0.08087 0.89443 |
| Cl19 | 0.78118 0.94499 0.89154 |
| Cl20 | 0.02206 0.03542 0.38031 |
| Cl21 | 0.40417 0.99278 0.77478 |
| Cl22 | 0.03779 0.81155 0.50075 |
| Cl23 | 0.39933 0.75169 0.89666 |
| Cl24 | 0.09813 0.35810 0.01080 |
| Cl25 | 0.42151 0.31280 0.15639 |
| Cl26 | 0.43004 0.03833 0.01952 |
| Cl27 | 0.78129 0.20132 0.01552 |
| Cl28 | 0.65177 0.12803 0.24372 |
| Cl29 | 0.34934 0.97692 0.49981 |
| Cl30 | 0.04140 0.24151 0.20938 |
| Cl31 | 0.72608 0.67435 0.75738 |
| Cl32 | 0.71684 0.90075 0.63574 |
| Cl33 | 0.34685 0.20698 0.36451 |
| Cl34 | 0.06732 0.82907 0.76904 |
| Cl35 | 0.81436 0.44245 0.14005 |
| Cl36 | 0.10975 0.58119 0.89777 |
| Br1 | 0.03019 0.53029 0.37115 |
| Br2 | 0.69618 0.14348 0.50166 |
| Br3 | 0.41384 0.85118 0.17852 |
| Br4 | 0.73043 0.17145 0.76028 |
| Br5 | 0.70303 0.64345 0.50472 |
| Br6 | 0.66064 0.38925 0.36466 |
| Br7 | 0.38710 0.73763 0.63477 |
| Br8 | 0.05202 0.56505 0.63233 |

#### Displaced cells and force constants

Each atom that symmetry doesn't relate to an earlier one was moved by 0.015 Å, in as many directions as its site's symmetry needs, and in both senses unless symmetry turns one into the other. That takes 348 cells, where there would be 348 without symmetry. Our DFT code returned these energies in eV (at zero smearing) and forces along x, y and z in eV/Å, with the shifts in Å:

```
at rest; energy -82653.041880
Na1 -0.00135 -0.00022 0.00079
Na2 -0.00017 0.00039 0.00056
Al1 0.00051 -0.00062 0.00005
Al2 -0.00034 0.00129 -0.00123
Al3 -0.00064 0.00008 -0.00047
Al4 0.00036 0.00034 -0.00107
Al5 -0.00068 -0.00062 0.00036
Al6 0.00107 0.00012 -0.00002
Ti1 0.00029 0.00031 0.00063
Ti2 -0.00001 0.00056 -0.00036
Ti3 0.00054 0.00147 0.00016
Ti4 -0.00024 0.00008 0.00001
Ti5 0.00017 0.00041 0.00039
Ti6 -0.00075 0.00054 0.00049
Cl1 -0.00016 -0.00014 -0.00003
Cl2 0.00008 -0.00015 -0.00003
Cl3 0.00026 -0.00016 0.00041
Cl4 -0.00073 -0.00017 -0.00102
Cl5 0.00039 0.00054 -0.00016
Cl6 0.00008 -0.00033 0.00021
Cl7 -0.00093 -0.00074 -0.00047
Cl8 -0.00049 0.00088 0.00024
Cl9 -0.00070 0.00088 0.00016
Cl10 0.00015 -0.00033 0.00057
Cl11 -0.00008 -0.00003 -0.00064
Cl12 0.00064 -0.00060 0.00014
Cl13 0.00020 -0.00008 0.00008
Cl14 -0.00063 0.00029 -0.00022
Cl15 0.00006 0.00002 0.00007
Cl16 0.00027 -0.00005 0.00050
Cl17 0.00050 -0.00104 -0.00048
Cl18 0.00087 0.00088 0.00010
Cl19 0.00076 0.00069 -0.00010
Cl20 0.00036 0.00030 0.00007
Cl21 0.00003 0.00005 -0.00018
Cl22 0.00035 0.00002 0.00010
Cl23 -0.00001 -0.00003 -0.00018
Cl24 0.00046 -0.00054 0.00186
Cl25 -0.00014 -0.00037 -0.00022
Cl26 0.00019 -0.00046 0.00097
Cl27 0.00015 0.00026 -0.00041
Cl28 0.00021 0.00062 0.00080
Cl29 0.00055 -0.00013 -0.00009
Cl30 0.00062 -0.00027 0.00067
Cl31 -0.00060 -0.00065 -0.00074
Cl32 -0.00066 0.00011 -0.00017
Cl33 -0.00080 -0.00027 -0.00052
Cl34 0.00065 0.00007 -0.00027
Cl35 -0.00026 -0.00053 -0.00056
Cl36 -0.00137 -0.00061 -0.00017
Br1 0.00040 0.00051 -0.00054
Br2 0.00015 -0.00047 0.00010
Br3 0.00004 -0.00120 0.00020
Br4 -0.00058 -0.00051 -0.00021
Br5 0.00100 -0.00067 0.00018
Br6 0.00026 0.00001 -0.00036
Br7 0.00028 0.00048 0.00058
Br8 -0.00054 -0.00017 -0.00048

Na1 moved by 0.01500 0.00000 0.00001; energy -82653.041588
Na1 -0.03763 0.00357 -0.00302
Na2 -0.00077 0.00032 0.00045
Al1 0.01151 -0.00470 0.00346
Al2 0.00046 0.00163 -0.00141
Al3 0.00231 -0.00228 0.00385
Al4 0.00095 0.00063 -0.00106
Al5 0.00647 -0.00023 -0.00085
Al6 0.00247 0.00556 -0.00028
Ti1 0.00049 0.00037 0.00073
Ti2 -0.00041 0.00071 -0.00065
Ti3 -0.00348 0.00412 -0.00288
Ti4 0.00030 -0.00023 0.00040
Ti5 -0.00089 0.00031 -0.00045
Ti6 -0.00121 0.00077 0.00006
Cl1 -0.00054 0.00000 0.00011
Cl2 0.00023 -0.00121 -0.00057
Cl3 0.00024 -0.00021 0.00040
Cl4 -0.00092 0.00074 -0.00156
Cl5 -0.00146 0.00005 0.00041
Cl6 0.00036 -0.00132 0.00068
Cl7 -0.00008 0.00008 0.00018
Cl8 0.00322 -0.00362 -0.00051
Cl9 0.00062 -0.00012 -0.00059
Cl10 0.00042 -0.00033 0.00053
Cl11 -0.00021 -0.00005 -0.00064
Cl12 -0.00099 0.00041 -0.00082
Cl13 0.00020 -0.00015 0.00008
Cl14 -0.00111 -0.00021 0.00034
Cl15 0.00005 0.00001 0.00004
Cl16 0.00011 -0.00008 0.00055
Cl17 0.00443 0.00088 0.00372
Cl18 -0.00141 0.00003 -0.00017
Cl19 0.00224 0.00439 -0.00499
Cl20 0.00019 0.00053 -0.00032
Cl21 -0.00011 0.00030 -0.00126
Cl22 0.00036 0.00010 0.00011
Cl23 0.00570 0.00162 0.00683
Cl24 0.00028 -0.00067 0.00202
Cl25 0.00003 -0.00047 0.00020
Cl26 0.00407 -0.00585 -0.00159
Cl27 0.00010 -0.00002 -0.00050
Cl28 0.00044 0.00047 0.00081
Cl29 0.00019 -0.00012 -0.00007
Cl30 0.00049 -0.00037 0.00064
Cl31 -0.00028 -0.00094 -0.00014
Cl32 -0.00053 0.00038 -0.00004
Cl33 -0.00078 -0.00025 -0.00049
Cl34 -0.00056 0.00054 0.00050
Cl35 -0.00028 -0.00052 -0.00060
Cl36 -0.00246 -0.00141 -0.00022
Br1 0.00034 0.00051 -0.00058
Br2 0.00011 -0.00043 0.00019
Br3 0.00559 -0.00239 -0.00114
Br4 -0.00041 -0.00059 0.00005
Br5 0.00097 -0.00059 0.00041
Br6 0.00028 0.00003 -0.00034
Br7 0.00089 0.00049 0.00055
Br8 -0.00052 -0.00019 -0.00050

Na1 moved by -0.01500 0.00000 -0.00001; energy -82653.041630
Na1 0.03461 -0.00394 0.00464
Na2 0.00043 0.00045 0.00066
Al1 -0.01037 0.00338 -0.00327
Al2 -0.00113 0.00095 -0.00105
Al3 -0.00359 0.00244 -0.00478
Al4 -0.00023 0.00005 -0.00109
Al5 -0.00783 -0.00098 0.00153
Al6 -0.00033 -0.00532 0.00022
Ti1 0.00009 0.00024 0.00053
Ti2 0.00040 0.00040 -0.00008
Ti3 0.00457 -0.00118 0.00318
Ti4 -0.00079 0.00040 -0.00038
Ti5 0.00123 0.00051 0.00123
Ti6 -0.00028 0.00030 0.00093
Cl1 0.00023 -0.00029 -0.00016
Cl2 -0.00007 0.00090 0.00052
Cl3 0.00028 -0.00011 0.00041
Cl4 -0.00054 -0.00108 -0.00047
Cl5 0.00224 0.00103 -0.00071
Cl6 -0.00019 0.00066 -0.00026
Cl7 -0.00178 -0.00155 -0.00112
Cl8 -0.00398 0.00513 0.00098
Cl9 -0.00202 0.00188 0.00092
Cl10 -0.00012 -0.00034 0.00061
Cl11 0.00005 -0.00001 -0.00064
Cl12 0.00227 -0.00161 0.00111
Cl13 0.00020 -0.00002 0.00007
Cl14 -0.00015 0.00080 -0.00077
Cl15 0.00007 0.00002 0.00010
Cl16 0.00043 -0.00003 0.00045
Cl17 -0.00318 -0.00291 -0.00441
Cl18 0.00315 0.00173 0.00038
Cl19 -0.00053 -0.00286 0.00454
Cl20 0.00053 0.00006 0.00046
Cl21 0.00016 -0.00020 0.00090
Cl22 0.00033 -0.00006 0.00009
Cl23 -0.00590 -0.00192 -0.00751
Cl24 0.00065 -0.00040 0.00171
Cl25 -0.00032 -0.00028 -0.00065
Cl26 -0.00383 0.00524 0.00352
Cl27 0.00020 0.00053 -0.00033
Cl28 -0.00002 0.00077 0.00079
Cl29 0.00090 -0.00014 -0.00010
Cl30 0.00074 -0.00018 0.00070
Cl31 -0.00092 -0.00035 -0.00134
Cl32 -0.00078 -0.00016 -0.00031
Cl33 -0.00082 -0.00030 -0.00056
Cl34 0.00187 -0.00040 -0.00103
Cl35 -0.00024 -0.00054 -0.00052
Cl36 -0.00028 0.00020 -0.00012
Br1 0.00045 0.00051 -0.00049
Br2 0.00020 -0.00051 0.00001
Br3 -0.00561 -0.00004 0.00173
Br4 -0.00074 -0.00042 -0.00048
Br5 0.00104 -0.00075 -0.00005
Br6 0.00024 -0.00001 -0.00037
Br7 -0.00033 0.00047 0.00060
Br8 -0.00056 -0.00015 -0.00046

Na1 moved by -0.00060 0.01499 -0.00001; energy -82653.041692
Na1 0.00392 -0.02479 -0.00022
Na2 -0.00024 0.00185 0.00060
Al1 -0.00515 -0.00708 -0.00540
Al2 -0.00062 0.00336 -0.00115
Al3 -0.00308 0.00368 -0.00704
Al4 0.00107 0.00243 -0.00015
Al5 0.00266 -0.00386 0.00104
Al6 0.00272 0.00428 0.00179
Ti1 0.00025 0.00080 0.00073
Ti2 -0.00004 0.00133 -0.00088
Ti3 0.00088 0.00098 -0.00171
Ti4 -0.00019 -0.00046 -0.00037
Ti5 0.00016 -0.00095 0.00114
Ti6 -0.00127 0.00180 0.00148
Cl1 -0.00002 -0.00071 -0.00004
Cl2 0.00024 -0.00103 -0.00082
Cl3 0.00018 -0.00045 0.00039
Cl4 -0.00082 -0.00207 -0.00041
Cl5 0.00083 0.00219 -0.00132
Cl6 -0.00016 -0.00164 0.00009
Cl7 -0.00054 -0.00032 -0.00007
Cl8 -0.00345 0.01056 0.00303
Cl9 -0.00117 0.00132 0.00073
Cl10 0.00019 -0.00038 0.00058
Cl11 -0.00003 -0.00007 -0.00065
Cl12 0.00125 0.00003 0.00110
Cl13 0.00007 -0.00054 0.00006
Cl14 -0.00089 0.00016 -0.00004
Cl15 -0.00002 0.00017 0.00036
Cl16 0.00042 -0.00055 0.00027
Cl17 0.00125 0.00267 0.00239
Cl18 0.00174 0.00123 0.00062
Cl19 0.00208 0.00396 -0.00454
Cl20 0.00036 0.00034 0.00006
Cl21 0.00021 0.00015 0.00163
Cl22 0.00043 0.00032 0.00014
Cl23 0.00359 0.00160 0.00379
Cl24 0.00024 -0.00115 0.00234
Cl25 -0.00017 -0.00058 -0.00030
Cl26 -0.00562 0.00759 0.00461
Cl27 -0.00046 -0.00079 -0.00110
Cl28 0.00081 -0.00017 0.00048
Cl29 0.00049 -0.00010 -0.00003
Cl30 0.00057 -0.00061 0.00053
Cl31 -0.00087 -0.00012 -0.00150
Cl32 -0.00042 0.00086 -0.00007
Cl33 -0.00060 -0.00022 -0.00071
Cl34 -0.00023 0.00110 0.00028
Cl35 -0.00002 -0.00148 -0.00080
Cl36 -0.00197 -0.00158 -0.00032
Br1 0.00041 0.00046 -0.00047
Br2 0.00010 -0.00044 0.00019
Br3 0.00049 -0.00149 0.00010
Br4 -0.00038 -0.00072 0.00017
Br5 0.00104 -0.00068 0.00013
Br6 0.00000 -0.00038 -0.00065
Br7 0.00029 0.00050 0.00055
Br8 -0.00049 -0.00028 -0.00062

Na1 moved by 0.00060 -0.01499 0.00001; energy -82653.041697
Na1 -0.00651 0.02428 0.00213
Na2 -0.00010 -0.00108 0.00051
Al1 0.00616 0.00591 0.00551
Al2 -0.00005 -0.00078 -0.00132
Al3 0.00178 -0.00351 0.00608
Al4 -0.00034 -0.00174 -0.00198
Al5 -0.00405 0.00262 -0.00031
Al6 -0.00060 -0.00402 -0.00188
Ti1 0.00033 -0.00019 0.00053
Ti2 0.00003 -0.00021 0.00015
Ti3 0.00019 0.00200 0.00200
Ti4 -0.00030 0.00063 0.00038
Ti5 0.00018 0.00177 -0.00036
Ti6 -0.00023 -0.00072 -0.00048
Cl1 -0.00029 0.00042 -0.00002
Cl2 -0.00008 0.00072 0.00078
Cl3 0.00034 0.00013 0.00042
Cl4 -0.00064 0.00173 -0.00162
Cl5 -0.00005 -0.00111 0.00101
Cl6 0.00034 0.00099 0.00034
Cl7 -0.00132 -0.00115 -0.00087
Cl8 0.00291 -0.00926 -0.00262
Cl9 -0.00022 0.00043 -0.00042
Cl10 0.00011 -0.00029 0.00056
Cl11 -0.00013 0.00000 -0.00062
Cl12 0.00002 -0.00124 -0.00082
Cl13 0.00033 0.00038 0.00009
Cl14 -0.00038 0.00042 -0.00038
Cl15 0.00014 -0.00014 -0.00023
Cl16 0.00011 0.00045 0.00073
Cl17 -0.00026 -0.00480 -0.00338
Cl18 0.00002 0.00053 -0.00041
Cl19 -0.00047 -0.00260 0.00425
Cl20 0.00036 0.00025 0.00008
Cl21 -0.00016 -0.00004 -0.00198
Cl22 0.00027 -0.00028 0.00006
Cl23 -0.00374 -0.00172 -0.00428
Cl24 0.00068 0.00007 0.00139
Cl25 -0.00012 -0.00016 -0.00016
Cl26 0.00552 -0.00799 -0.00266
Cl27 0.00075 0.00130 0.00026
Cl28 -0.00038 0.00141 0.00112
Cl29 0.00060 -0.00017 -0.00014
Cl30 0.00067 0.00007 0.00080
Cl31 -0.00033 -0.00118 0.00002
Cl32 -0.00090 -0.00064 -0.00028
Cl33 -0.00099 -0.00032 -0.00034
Cl34 0.00153 -0.00095 -0.00081
Cl35 -0.00051 0.00042 -0.00032
Cl36 -0.00077 0.00036 -0.00002
Br1 0.00038 0.00057 -0.00060
Br2 0.00021 -0.00050 0.00002
Br3 -0.00037 -0.00091 0.00029
Br4 -0.00077 -0.00030 -0.00060
Br5 0.00097 -0.00065 0.00024
Br6 0.00051 0.00040 -0.00006
Br7 0.00027 0.00046 0.00060
Br8 -0.00059 -0.00006 -0.00035

Na1 moved by -0.00103 -0.00151 0.01489; energy -82653.041711
Na1 -0.00311 0.00061 -0.02382
Na2 -0.00022 0.00030 0.00010
Al1 0.00548 -0.00462 -0.00559
Al2 -0.00015 0.00199 -0.00152
Al3 -0.00024 -0.00183 -0.00200
Al4 0.00038 0.00009 -0.00230
Al5 -0.00723 0.00101 -0.00133
Al6 0.00156 0.00558 -0.00152
Ti1 0.00020 0.00029 0.00177
Ti2 -0.00004 0.00048 0.00107
Ti3 0.00261 -0.00241 0.00680
Ti4 -0.00036 0.00012 0.00189
Ti5 0.00013 0.00064 0.00333
Ti6 -0.00170 0.00174 0.00059
Cl1 -0.00033 -0.00021 0.00009
Cl2 0.00017 -0.00106 -0.00027
Cl3 0.00026 -0.00016 0.00035
Cl4 -0.00053 0.00028 -0.00069
Cl5 0.00024 -0.00069 0.00240
Cl6 0.00039 -0.00117 0.00157
Cl7 -0.00172 -0.00160 -0.00169
Cl8 -0.00063 0.00251 0.00281
Cl9 -0.00132 0.00201 0.00013
Cl10 0.00014 -0.00032 0.00050
Cl11 -0.00004 0.00000 -0.00072
Cl12 0.00038 0.00007 0.00090
Cl13 0.00022 -0.00004 0.00000
Cl14 0.00057 0.00135 -0.00145
Cl15 0.00033 -0.00036 -0.00075
Cl16 0.00024 -0.00011 0.00048
Cl17 0.00335 0.00202 0.00688
Cl18 0.00226 0.00144 0.00042
Cl19 -0.00140 -0.00487 0.00673
Cl20 0.00008 0.00062 -0.00067
Cl21 -0.00056 0.00097 -0.00020
Cl22 0.00035 0.00005 -0.00006
Cl23 0.00565 0.00110 0.00618
Cl24 0.00036 -0.00073 0.00229
Cl25 0.00002 -0.00063 0.00036
Cl26 -0.00006 -0.00007 0.00245
Cl27 0.00032 0.00049 0.00009
Cl28 0.00091 -0.00024 0.00053
Cl29 0.00067 -0.00015 -0.00025
Cl30 0.00069 -0.00042 0.00105
Cl31 -0.00091 -0.00027 -0.00201
Cl32 -0.00068 0.00001 -0.00050
Cl33 -0.00066 -0.00022 -0.00067
Cl34 0.00149 -0.00038 -0.00064
Cl35 -0.00039 -0.00021 -0.00025
Cl36 -0.00218 -0.00161 -0.00015
Br1 0.00027 0.00076 -0.00103
Br2 0.00042 -0.00077 -0.00057
Br3 -0.00623 0.00008 0.00180
Br4 -0.00086 -0.00024 -0.00085
Br5 0.00136 -0.00112 -0.00098
Br6 0.00015 -0.00015 -0.00046
Br7 0.00028 0.00047 0.00044
Br8 -0.00033 -0.00043 -0.00099

Na1 moved by 0.00103 0.00151 -0.01489; energy -82653.041685
Na1 0.00026 -0.00113 0.02525
Na2 -0.00012 0.00047 0.00101
Al1 -0.00449 0.00338 0.00563
Al2 -0.00052 0.00059 -0.00094
Al3 -0.00104 0.00199 0.00112
Al4 0.00034 0.00059 0.00015
Al5 0.00588 -0.00225 0.00205
Al6 0.00059 -0.00532 0.00147
Ti1 0.00037 0.00032 -0.00051
Ti2 0.00002 0.00063 -0.00179
Ti3 -0.00154 0.00533 -0.00644
Ti4 -0.00013 0.00006 -0.00187
Ti5 0.00021 0.00017 -0.00256
Ti6 0.00020 -0.00067 0.00040
Cl1 0.00002 -0.00008 -0.00015
Cl2 -0.00002 0.00075 0.00022
Cl3 0.00026 -0.00016 0.00046
Cl4 -0.00093 -0.00062 -0.00135
Cl5 0.00054 0.00177 -0.00271
Cl6 -0.00022 0.00052 -0.00115
Cl7 -0.00015 0.00012 0.00074
Cl8 -0.00037 -0.00068 -0.00231
Cl9 -0.00007 -0.00024 0.00019
Cl10 0.00016 -0.00035 0.00064
Cl11 -0.00012 -0.00006 -0.00056
Cl12 0.00091 -0.00128 -0.00060
Cl13 0.00018 -0.00013 0.00015
Cl14 -0.00183 -0.00076 0.00101
Cl15 -0.00021 0.00039 0.00089
Cl16 0.00030 0.00000 0.00051
Cl17 -0.00206 -0.00402 -0.00759
Cl18 -0.00052 0.00032 -0.00022
Cl19 0.00328 0.00649 -0.00720
Cl20 0.00063 -0.00003 0.00081
Cl21 0.00063 -0.00088 -0.00017
Cl22 0.00034 -0.00001 0.00025
Cl23 -0.00590 -0.00136 -0.00666
Cl24 0.00056 -0.00034 0.00144
Cl25 -0.00030 -0.00012 -0.00081
Cl26 0.00049 -0.00090 -0.00054
Cl27 -0.00003 0.00002 -0.00092
Cl28 -0.00049 0.00148 0.00107
Cl29 0.00043 -0.00012 0.00008
Cl30 0.00055 -0.00012 0.00029
Cl31 -0.00029 -0.00102 0.00054
Cl32 -0.00064 0.00021 0.00016
Cl33 -0.00094 -0.00033 -0.00038
Cl34 -0.00019 0.00053 0.00011
Cl35 -0.00014 -0.00084 -0.00087
Cl36 -0.00056 0.00039 -0.00019
Br1 0.00053 0.00026 -0.00004
Br2 -0.00011 -0.00017 0.00077
Br3 0.00604 -0.00254 -0.00112
Br4 -0.00029 -0.00077 0.00042
Br5 0.00065 -0.00022 0.00134
Br6 0.00037 0.00018 -0.00025
Br7 0.00028 0.00049 0.00071
Br8 -0.00075 0.00009 0.00002

Na2 moved by 0.01500 0.00000 0.00001; energy -82653.041603
Na1 -0.00195 -0.00032 0.00069
Na2 -0.03690 0.00236 -0.00605
Al1 0.00105 -0.00017 0.00010
Al2 0.00712 0.00151 -0.00207
Al3 0.00075 0.00546 -0.00079
Al4 0.01124 -0.00284 0.00315
Al5 0.00010 -0.00024 0.00015
Al6 0.00412 -0.00278 0.00430
Ti1 0.00070 0.00003 0.00094
Ti2 -0.00112 0.00054 -0.00111
Ti3 0.00007 0.00169 -0.00009
Ti4 -0.00003 0.00013 0.00014
Ti5 -0.00026 0.00056 0.00011
Ti6 -0.00422 0.00273 -0.00384
Cl1 0.00095 0.00321 -0.00455
Cl2 -0.00007 0.00031 -0.00127
Cl3 0.00028 -0.00006 0.00042
Cl4 0.00523 0.00201 0.00639
Cl5 0.00021 0.00038 0.00000
Cl6 0.00432 -0.00580 -0.00312
Cl7 -0.00091 -0.00073 -0.00046
Cl8 -0.00053 0.00058 0.00012
Cl9 -0.00045 0.00077 0.00012
Cl10 0.00083 -0.00031 0.00048
Cl11 -0.00039 -0.00002 -0.00065
Cl12 0.00049 -0.00077 0.00013
Cl13 0.00030 0.00011 0.00018
Cl14 -0.00060 0.00032 -0.00019
Cl15 0.00006 0.00000 0.00004
Cl16 -0.00104 0.00047 0.00123
Cl17 0.00050 -0.00108 -0.00056
Cl18 -0.00018 0.00008 0.00010
Cl19 0.00039 0.00080 0.00006
Cl20 0.00030 0.00032 0.00000
Cl21 0.00015 -0.00100 -0.00075
Cl22 0.00033 -0.00003 0.00009
Cl23 -0.00019 0.00092 -0.00072
Cl24 -0.00150 -0.00089 0.00246
Cl25 0.00488 -0.00082 0.00019
Cl26 0.00052 -0.00142 0.00152
Cl27 0.00369 -0.00413 -0.00052
Cl28 0.00122 -0.00037 0.00039
Cl29 0.00042 -0.00015 -0.00009
Cl30 -0.00089 0.00054 -0.00052
Cl31 -0.00043 -0.00080 -0.00044
Cl32 -0.00064 0.00009 -0.00017
Cl33 -0.00136 -0.00063 0.00006
Cl34 0.00050 0.00003 -0.00022
Cl35 0.00432 0.00215 0.00430
Cl36 -0.00372 -0.00146 -0.00054
Br1 0.00033 0.00073 -0.00077
Br2 0.00010 -0.00037 0.00036
Br3 0.00019 -0.00131 0.00050
Br4 -0.00024 -0.00087 0.00027
Br5 0.00098 -0.00065 0.00023
Br6 0.00102 0.00093 0.00029
Br7 0.00054 0.00048 0.00055
Br8 -0.00053 -0.00017 -0.00053

Na2 moved by -0.01500 0.00000 -0.00001; energy -82653.041610
Na1 -0.00075 -0.00013 0.00089
Na2 0.03617 -0.00154 0.00711
Al1 -0.00003 -0.00106 -0.00001
Al2 -0.00778 0.00109 -0.00044
Al3 -0.00203 -0.00530 -0.00016
Al4 -0.01041 0.00346 -0.00518
Al5 -0.00146 -0.00099 0.00058
Al6 -0.00197 0.00303 -0.00434
Ti1 -0.00012 0.00058 0.00032
Ti2 0.00111 0.00058 0.00039
Ti3 0.00102 0.00125 0.00040
Ti4 -0.00045 0.00004 -0.00012
Ti5 0.00060 0.00025 0.00067
Ti6 0.00272 -0.00165 0.00482
Cl1 -0.00105 -0.00334 0.00426
Cl2 0.00022 -0.00062 0.00122
Cl3 0.00023 -0.00026 0.00039
Cl4 -0.00687 -0.00261 -0.00873
Cl5 0.00057 0.00071 -0.00031
Cl6 -0.00431 0.00547 0.00358
Cl7 -0.00095 -0.00075 -0.00049
Cl8 -0.00044 0.00118 0.00035
Cl9 -0.00094 0.00100 0.00021
Cl10 -0.00053 -0.00036 0.00066
Cl11 0.00023 -0.00004 -0.00063
Cl12 0.00079 -0.00043 0.00016
Cl13 0.00010 -0.00027 -0.00003
Cl14 -0.00066 0.00026 -0.00024
Cl15 0.00006 0.00003 0.00010
Cl16 0.00158 -0.00057 -0.00023
Cl17 0.00050 -0.00100 -0.00040
Cl18 0.00192 0.00168 0.00011
Cl19 0.00112 0.00058 -0.00026
Cl20 0.00042 0.00027 0.00014
Cl21 -0.00010 0.00110 0.00040
Cl22 0.00037 0.00007 0.00011
Cl23 0.00017 -0.00098 0.00035
Cl24 0.00243 -0.00018 0.00126
Cl25 -0.00525 0.00000 -0.00048
Cl26 -0.00013 0.00050 0.00042
Cl27 -0.00319 0.00439 -0.00027
Cl28 -0.00080 0.00161 0.00121
Cl29 0.00067 -0.00011 -0.00009
Cl30 0.00213 -0.00108 0.00185
Cl31 -0.00077 -0.00050 -0.00104
Cl32 -0.00067 0.00012 -0.00017
Cl33 -0.00023 0.00008 -0.00111
Cl34 0.00080 0.00011 -0.00031
Cl35 -0.00458 -0.00311 -0.00512
Cl36 0.00098 0.00025 0.00020
Br1 0.00046 0.00029 -0.00030
Br2 0.00021 -0.00057 -0.00015
Br3 -0.00011 -0.00109 -0.00010
Br4 -0.00091 -0.00015 -0.00070
Br5 0.00102 -0.00068 0.00014
Br6 -0.00050 -0.00090 -0.00100
Br7 0.00002 0.00047 0.00060
Br8 -0.00055 -0.00018 -0.00044

Na2 moved by -0.00060 0.01499 -0.00001; energy -82653.041689
Na1 -0.00139 0.00124 0.00085
Na2 0.00335 -0.02577 -0.00237
Al1 0.00124 0.00131 0.00103
Al2 0.00272 -0.00188 -0.00061
Al3 0.00094 0.00434 0.00117
Al4 -0.00434 -0.00786 -0.00604
Al5 -0.00097 0.00145 0.00035
Al6 -0.00192 0.00438 -0.00651
Ti1 0.00038 -0.00036 0.00026
Ti2 0.00008 -0.00089 0.00036
Ti3 0.00006 0.00268 0.00102
Ti4 -0.00023 0.00062 0.00011
Ti5 0.00020 0.00122 -0.00024
Ti6 -0.00142 0.00097 -0.00264
Cl1 0.00093 0.00267 -0.00391
Cl2 0.00049 -0.00026 0.00204
Cl3 0.00037 0.00022 0.00045
Cl4 0.00345 0.00175 0.00360
Cl5 0.00017 -0.00012 0.00034
Cl6 -0.00600 0.00797 0.00497
Cl7 -0.00118 -0.00110 -0.00078
Cl8 -0.00112 -0.00003 -0.00049
Cl9 -0.00016 0.00022 -0.00022
Cl10 0.00010 -0.00029 0.00052
Cl11 -0.00018 0.00000 -0.00059
Cl12 0.00063 -0.00095 0.00001
Cl13 0.00044 0.00075 0.00017
Cl14 -0.00052 0.00031 -0.00034
Cl15 0.00011 -0.00009 -0.00009
Cl16 -0.00062 0.00100 0.00107
Cl17 0.00070 -0.00187 -0.00079
Cl18 0.00024 -0.00010 0.00001
Cl19 0.00089 0.00013 -0.00010
Cl20 0.00039 0.00021 0.00016
Cl21 0.00017 -0.00081 -0.00094
Cl22 0.00026 -0.00028 0.00008
Cl23 -0.00008 -0.00202 0.00043
Cl24 0.00086 0.00101 0.00077
Cl25 0.00170 -0.00046 -0.00003
Cl26 0.00000 -0.00173 0.00097
Cl27 -0.00270 0.01011 0.00131
Cl28 0.00011 0.00057 0.00103
Cl29 0.00055 -0.00017 -0.00010
Cl30 0.00103 0.00072 0.00149
Cl31 -0.00041 -0.00097 -0.00023
Cl32 -0.00080 -0.00034 -0.00019
Cl33 -0.00119 -0.00050 -0.00013
Cl34 0.00079 -0.00042 -0.00046
Cl35 0.00121 0.00439 0.00319
Cl36 -0.00039 -0.00020 0.00037
Br1 0.00040 0.00057 -0.00055
Br2 0.00019 -0.00048 0.00001
Br3 0.00012 -0.00139 0.00026
Br4 -0.00091 0.00001 -0.00084
Br5 0.00094 -0.00062 0.00029
Br6 0.00074 0.00066 0.00017
Br7 0.00026 0.00045 0.00058
Br8 -0.00064 0.00002 -0.00020

Na2 moved by 0.00060 -0.01499 0.00001; energy -82653.041678
Na1 -0.00131 -0.00169 0.00073
Na2 -0.00350 0.02647 0.00357
Al1 -0.00021 -0.00254 -0.00092
Al2 -0.00341 0.00446 -0.00186
Al3 -0.00224 -0.00416 -0.00215
Al4 0.00505 0.00861 0.00390
Al5 -0.00039 -0.00268 0.00038
Al6 0.00403 -0.00412 0.00645
Ti1 0.00020 0.00097 0.00099
Ti2 -0.00010 0.00201 -0.00108
Ti3 0.00102 0.00027 -0.00070
Ti4 -0.00026 -0.00045 -0.00009
Ti5 0.00014 -0.00041 0.00102
Ti6 -0.00010 0.00013 0.00361
Cl1 -0.00115 -0.00298 0.00378
Cl2 -0.00034 -0.00004 -0.00207
Cl3 0.00015 -0.00054 0.00036
Cl4 -0.00506 -0.00216 -0.00577
Cl5 0.00062 0.00120 -0.00065
Cl6 0.00568 -0.00808 -0.00446
Cl7 -0.00069 -0.00038 -0.00017
Cl8 0.00014 0.00178 0.00095
Cl9 -0.00123 0.00154 0.00055
Cl10 0.00020 -0.00038 0.00062
Cl11 0.00001 -0.00007 -0.00069
Cl12 0.00064 -0.00026 0.00028
Cl13 -0.00004 -0.00092 -0.00001
Cl14 -0.00074 0.00028 -0.00010
Cl15 0.00001 0.00012 0.00023
Cl16 0.00116 -0.00111 -0.00008
Cl17 0.00030 -0.00022 -0.00017
Cl18 0.00151 0.00185 0.00020
Cl19 0.00062 0.00124 -0.00010
Cl20 0.00033 0.00038 -0.00002
Cl21 -0.00012 0.00091 0.00058
Cl22 0.00043 0.00032 0.00011
Cl23 0.00006 0.00196 -0.00080
Cl24 0.00006 -0.00209 0.00296
Cl25 -0.00198 -0.00028 -0.00039
Cl26 0.00040 0.00081 0.00098
Cl27 0.00343 -0.01005 -0.00212
Cl28 0.00032 0.00066 0.00057
Cl29 0.00054 -0.00009 -0.00007
Cl30 0.00020 -0.00127 -0.00016
Cl31 -0.00079 -0.00033 -0.00125
Cl32 -0.00052 0.00056 -0.00016
Cl33 -0.00041 -0.00005 -0.00091
Cl34 0.00051 0.00056 -0.00007
Cl35 -0.00172 -0.00549 -0.00429
Cl36 -0.00233 -0.00101 -0.00071
Br1 0.00040 0.00045 -0.00052
Br2 0.00011 -0.00046 0.00019
Br3 -0.00004 -0.00102 0.00013
Br4 -0.00024 -0.00103 0.00042
Br5 0.00107 -0.00071 0.00007
Br6 -0.00023 -0.00063 -0.00088
Br7 0.00029 0.00051 0.00057
Br8 -0.00044 -0.00036 -0.00076

Na2 moved by -0.00103 -0.00151 0.01489; energy -82653.041715
Na1 -0.00141 -0.00032 0.00033
Na2 -0.00445 -0.00033 -0.02305
Al1 0.00047 -0.00064 -0.00125
Al2 -0.00647 0.00278 -0.00354
Al3 -0.00015 0.00549 -0.00197
Al4 0.00611 -0.00337 -0.00490
Al5 -0.00047 0.00008 -0.00004
Al6 0.00183 -0.00207 -0.00334
Ti1 0.00021 0.00032 0.00239
Ti2 -0.00006 0.00071 0.00262
Ti3 -0.00011 0.00224 0.00071
Ti4 -0.00033 0.00005 0.00119
Ti5 0.00009 0.00031 0.00171
Ti6 0.00153 -0.00341 0.00815
Cl1 -0.00183 -0.00496 0.00605
Cl2 -0.00095 0.00130 0.00020
Cl3 0.00027 -0.00013 0.00027
Cl4 0.00528 0.00150 0.00548
Cl5 0.00032 0.00031 0.00028
Cl6 -0.00091 0.00103 0.00277
Cl7 -0.00106 -0.00089 -0.00066
Cl8 -0.00030 0.00103 0.00077
Cl9 -0.00018 0.00033 -0.00013
Cl10 0.00014 -0.00037 0.00033
Cl11 -0.00003 -0.00005 -0.00078
Cl12 0.00071 -0.00085 0.00050
Cl13 0.00022 -0.00009 -0.00024
Cl14 -0.00050 0.00037 -0.00035
Cl15 0.00026 -0.00025 -0.00049
Cl16 0.00102 -0.00043 0.00026
Cl17 0.00038 -0.00079 -0.00013
Cl18 0.00005 -0.00011 0.00017
Cl19 0.00056 0.00063 0.00006
Cl20 0.00022 0.00057 -0.00043
Cl21 0.00010 -0.00084 -0.00041
Cl22 0.00034 0.00002 0.00005
Cl23 0.00015 0.00037 0.00035
Cl24 0.00009 -0.00163 0.00441
Cl25 -0.00568 0.00014 -0.00058
Cl26 0.00054 -0.00134 0.00233
Cl27 0.00040 0.00088 0.00173
Cl28 -0.00058 0.00191 0.00085
Cl29 0.00060 -0.00009 -0.00018
Cl30 0.00025 0.00029 0.00108
Cl31 -0.00084 -0.00029 -0.00138
Cl32 -0.00066 0.00009 -0.00023
Cl33 0.00040 0.00049 -0.00176
Cl34 0.00061 0.00001 -0.00024
Cl35 0.00313 0.00328 0.00642
Cl36 -0.00002 -0.00001 0.00036
Br1 0.00015 0.00088 -0.00123
Br2 0.00052 -0.00095 -0.00108
Br3 0.00011 -0.00134 0.00043
Br4 -0.00094 -0.00005 -0.00142
Br5 0.00124 -0.00092 -0.00044
Br6 -0.00040 -0.00082 -0.00128
Br7 0.00032 0.00050 0.00054
Br8 -0.00026 -0.00057 -0.00122

Na2 moved by 0.00103 0.00151 -0.01489; energy -82653.041700
Na1 -0.00129 -0.00013 0.00125
Na2 0.00395 0.00113 0.02404
Al1 0.00055 -0.00060 0.00134
Al2 0.00581 -0.00021 0.00107
Al3 -0.00112 -0.00531 0.00102
Al4 -0.00540 0.00405 0.00271
Al5 -0.00089 -0.00131 0.00077
Al6 0.00031 0.00230 0.00337
Ti1 0.00036 0.00029 -0.00113
Ti2 0.00004 0.00040 -0.00336
Ti3 0.00120 0.00071 -0.00041
Ti4 -0.00016 0.00012 -0.00117
Ti5 0.00024 0.00051 -0.00093
Ti6 -0.00303 0.00445 -0.00712
Cl1 0.00186 0.00488 -0.00633
Cl2 0.00112 -0.00163 -0.00026
Cl3 0.00024 -0.00019 0.00055
Cl4 -0.00698 -0.00204 -0.00762
Cl5 0.00046 0.00077 -0.00060
Cl6 0.00111 -0.00172 -0.00241
Cl7 -0.00080 -0.00058 -0.00029
Cl8 -0.00067 0.00073 -0.00030
Cl9 -0.00122 0.00143 0.00046
Cl10 0.00016 -0.00030 0.00081
Cl11 -0.00013 -0.00002 -0.00050
Cl12 0.00057 -0.00036 -0.00021
Cl13 0.00018 -0.00008 0.00039
Cl14 -0.00077 0.00022 -0.00008
Cl15 -0.00014 0.00028 0.00062
Cl16 -0.00049 0.00032 0.00073
Cl17 0.00063 -0.00129 -0.00083
Cl18 0.00170 0.00187 0.00004
Cl19 0.00095 0.00074 -0.00026
Cl20 0.00050 0.00003 0.00057
Cl21 -0.00004 0.00094 0.00005
Cl22 0.00035 0.00002 0.00015
Cl23 -0.00018 -0.00042 -0.00072
Cl24 0.00084 0.00056 -0.00068
Cl25 0.00514 -0.00101 0.00039
Cl26 -0.00016 0.00041 -0.00039
Cl27 -0.00014 -0.00031 -0.00255
Cl28 0.00100 -0.00066 0.00076
Cl29 0.00049 -0.00017 0.00000
Cl30 0.00099 -0.00084 0.00027
Cl31 -0.00036 -0.00100 -0.00010
Cl32 -0.00066 0.00013 -0.00011
Cl33 -0.00198 -0.00104 0.00071
Cl34 0.00069 0.00013 -0.00029
Cl35 -0.00337 -0.00422 -0.00733
Cl36 -0.00273 -0.00120 -0.00071
Br1 0.00064 0.00014 0.00016
Br2 -0.00021 0.00001 0.00129
Br3 -0.00002 -0.00107 -0.00003
Br4 -0.00021 -0.00097 0.00100
Br5 0.00077 -0.00041 0.00080
Br6 0.00091 0.00085 0.00057
Br7 0.00023 0.00046 0.00061
Br8 -0.00082 0.00022 0.00025

Al1 moved by 0.01500 0.00000 0.00001; energy -82653.040044
Na1 0.00953 -0.00541 0.00599
Na2 0.00037 0.00113 0.00063
Al1 -0.24543 0.06903 -0.08195
Al2 -0.00406 0.00071 -0.00104
Al3 0.00283 0.00165 -0.00070
Al4 -0.00082 -0.00029 -0.00057
Al5 -0.01828 0.00936 -0.01954
Al6 0.00398 -0.00106 0.00028
Ti1 0.00125 -0.00057 0.00180
Ti2 0.00037 0.00067 -0.00069
Ti3 0.00904 -0.00018 -0.00154
Ti4 -0.00025 0.00169 -0.00132
Ti5 0.00119 -0.00096 0.00176
Ti6 0.00098 -0.00113 -0.00005
Cl1 0.00160 -0.00116 -0.00045
Cl2 -0.00031 -0.00004 -0.00011
Cl3 0.00042 0.00043 0.00039
Cl4 -0.00133 -0.00104 -0.00117
Cl5 0.05030 0.01431 -0.01025
Cl6 -0.00121 -0.00012 -0.00015
Cl7 -0.00191 -0.00136 -0.00045
Cl8 0.06571 0.04665 0.06083
Cl9 -0.00427 0.00256 0.00250
Cl10 -0.00012 -0.00036 0.00059
Cl11 -0.00082 -0.00005 -0.00062
Cl12 0.07481 -0.06670 0.07247
Cl13 0.00017 -0.00018 0.00006
Cl14 -0.00239 -0.00069 0.00090
Cl15 -0.00010 0.00019 0.00057
Cl16 0.00079 -0.00011 0.00036
Cl17 0.05643 -0.06503 -0.03278
Cl18 -0.00055 -0.00367 0.00211
Cl19 0.00736 0.00094 -0.00076
Cl20 0.00091 -0.00051 0.00107
Cl21 -0.00058 0.00000 0.00019
Cl22 0.00014 -0.00083 0.00007
Cl23 -0.00196 0.00049 -0.00045
Cl24 0.00112 -0.00041 0.00175
Cl25 -0.00039 -0.00010 -0.00080
Cl26 -0.00139 -0.00046 0.00039
Cl27 0.00035 0.00047 -0.00049
Cl28 -0.00077 0.00173 0.00113
Cl29 0.00043 -0.00020 -0.00010
Cl30 0.00092 0.00002 0.00051
Cl31 -0.00122 0.00031 -0.00221
Cl32 -0.00040 0.00060 -0.00011
Cl33 -0.00131 -0.00051 -0.00018
Cl34 0.00144 0.00043 0.00515
Cl35 0.00035 -0.00057 -0.00045
Cl36 -0.00097 0.00047 -0.00013
Br1 -0.00018 0.00074 -0.00137
Br2 0.00008 -0.00038 0.00031
Br3 -0.00171 0.00039 -0.00101
Br4 -0.00057 -0.00060 -0.00012
Br5 0.00101 -0.00075 0.00006
Br6 0.00042 0.00035 -0.00010
Br7 -0.00045 0.00044 0.00054
Br8 -0.00049 -0.00036 -0.00069

Al1 moved by -0.01500 0.00000 -0.00001; energy -82653.040031
Na1 -0.01235 0.00504 -0.00450
Na2 -0.00071 -0.00036 0.00049
Al1 0.24585 -0.06974 0.08277
Al2 0.00338 0.00185 -0.00143
Al3 -0.00409 -0.00151 -0.00024
Al4 0.00154 0.00098 -0.00157
Al5 0.01689 -0.01059 0.02022
Al6 -0.00181 0.00129 -0.00033
Ti1 -0.00068 0.00118 -0.00054
Ti2 -0.00038 0.00044 -0.00003
Ti3 -0.00798 0.00314 0.00193
Ti4 -0.00024 -0.00152 0.00133
Ti5 -0.00085 0.00176 -0.00097
Ti6 -0.00247 0.00219 0.00103
Cl1 -0.00190 0.00088 0.00039
Cl2 0.00046 -0.00026 0.00006
Cl3 0.00010 -0.00075 0.00042
Cl4 -0.00013 0.00070 -0.00086
Cl5 -0.04769 -0.01176 0.00824
Cl6 0.00138 -0.00053 0.00058
Cl7 0.00003 -0.00013 -0.00051
Cl8 -0.06807 -0.04699 -0.06330
Cl9 0.00293 -0.00079 -0.00223
Cl10 0.00042 -0.00031 0.00056
Cl11 0.00066 -0.00002 -0.00066
Cl12 -0.07255 0.06291 -0.06937
Cl13 0.00023 0.00002 0.00009
Cl14 0.00115 0.00129 -0.00135
Cl15 0.00022 -0.00016 -0.00044
Cl16 -0.00025 0.00001 0.00064
Cl17 -0.05611 0.06552 0.03306
Cl18 0.00228 0.00542 -0.00190
Cl19 -0.00584 0.00043 0.00057
Cl20 -0.00020 0.00110 -0.00093
Cl21 0.00063 0.00010 -0.00055
Cl22 0.00055 0.00086 0.00013
Cl23 0.00193 -0.00055 0.00009
Cl24 -0.00019 -0.00066 0.00197
Cl25 0.00010 -0.00064 0.00034
Cl26 0.00178 -0.00046 0.00155
Cl27 -0.00006 0.00004 -0.00034
Cl28 0.00119 -0.00049 0.00048
Cl29 0.00067 -0.00007 -0.00007
Cl30 0.00032 -0.00057 0.00083
Cl31 0.00001 -0.00160 0.00073
Cl32 -0.00091 -0.00038 -0.00023
Cl33 -0.00029 -0.00004 -0.00086
Cl34 -0.00014 -0.00029 -0.00567
Cl35 -0.00087 -0.00049 -0.00067
Cl36 -0.00177 -0.00167 -0.00021
Br1 0.00098 0.00028 0.00030
Br2 0.00022 -0.00056 -0.00010
Br3 0.00178 -0.00278 0.00138
Br4 -0.00058 -0.00041 -0.00031
Br5 0.00100 -0.00058 0.00030
Br6 0.00010 -0.00032 -0.00061
Br7 0.00101 0.00052 0.00062
Br8 -0.00060 0.00001 -0.00027

Al1 moved by -0.00060 0.01499 -0.00001; energy -82653.039859
Na1 -0.00583 -0.00669 -0.00440
Na2 0.00025 0.00230 0.00076
Al1 0.08114 -0.26647 -0.01563
Al2 -0.00130 0.00465 0.00006
Al3 0.00108 0.00258 -0.00255
Al4 -0.00050 0.00664 -0.00080
Al5 -0.00339 0.00525 -0.01392
Al6 0.00019 -0.00198 0.00221
Ti1 -0.00038 0.00197 -0.00103
Ti2 -0.00012 0.00186 -0.00038
Ti3 -0.00114 -0.00823 0.00019
Ti4 0.00067 -0.00286 0.00151
Ti5 0.00061 -0.00210 0.00121
Ti6 -0.00234 0.00451 0.00142
Cl1 0.00016 -0.00092 -0.00027
Cl2 0.00041 -0.00024 -0.00076
Cl3 -0.00005 -0.00123 0.00042
Cl4 -0.00113 -0.00168 -0.00093
Cl5 0.02080 0.01545 -0.00846
Cl6 -0.00013 -0.00055 -0.00061
Cl7 0.00110 0.00148 0.00033
Cl8 0.04066 0.05556 0.05142
Cl9 -0.00344 0.00496 0.00186
Cl10 0.00027 -0.00039 0.00056
Cl11 0.00049 -0.00007 -0.00065
Cl12 -0.06465 0.07895 -0.07164
Cl13 -0.00002 -0.00087 0.00003
Cl14 0.00078 0.00147 -0.00101
Cl15 0.00009 0.00001 0.00003
Cl16 0.00061 -0.00093 -0.00013
Cl17 -0.06888 0.11577 0.05602
Cl18 -0.00036 -0.00066 0.00077
Cl19 0.00240 0.00077 0.00253
Cl20 -0.00044 0.00154 -0.00176
Cl21 -0.00030 -0.00003 0.00053
Cl22 0.00076 0.00154 0.00030
Cl23 -0.00135 0.00227 -0.00047
Cl24 0.00032 -0.00160 0.00238
Cl25 0.00007 -0.00109 0.00072
Cl26 0.00007 -0.00130 0.00186
Cl27 -0.00019 -0.00193 -0.00112
Cl28 0.00176 -0.00136 0.00017
Cl29 0.00003 -0.00005 -0.00003
Cl30 0.00116 -0.00211 0.00126
Cl31 -0.00117 0.00034 -0.00206
Cl32 -0.00020 0.00138 -0.00002
Cl33 -0.00057 -0.00026 -0.00074
Cl34 0.00036 0.00096 0.00370
Cl35 0.00056 -0.00340 -0.00112
Cl36 -0.00058 -0.00127 -0.00037
Br1 0.00102 0.00016 0.00049
Br2 0.00020 -0.00061 -0.00012
Br3 0.00107 0.00031 -0.00151
Br4 -0.00041 -0.00071 0.00009
Br5 0.00100 -0.00049 0.00036
Br6 -0.00041 -0.00100 -0.00106
Br7 -0.00007 0.00047 0.00056
Br8 -0.00071 -0.00005 -0.00015

Al1 moved by 0.00060 -0.01499 0.00001; energy -82653.039898
Na1 0.00311 0.00621 0.00598
Na2 -0.00060 -0.00153 0.00035
Al1 -0.07748 0.26146 0.01094
Al2 0.00063 -0.00208 -0.00255
Al3 -0.00237 -0.00244 0.00161
Al4 0.00123 -0.00597 -0.00136
Al5 0.00214 -0.00654 0.01468
Al6 0.00199 0.00223 -0.00226
Ti1 0.00095 -0.00135 0.00230
Ti2 0.00010 -0.00075 -0.00035
Ti3 0.00221 0.01119 0.00013
Ti4 -0.00115 0.00301 -0.00148
Ti5 -0.00028 0.00290 -0.00042
Ti6 0.00084 -0.00345 -0.00043
Cl1 -0.00046 0.00063 0.00022
Cl2 -0.00026 -0.00006 0.00071
Cl3 0.00057 0.00090 0.00039
Cl4 -0.00033 0.00135 -0.00110
Cl5 -0.01945 -0.01419 0.00760
Cl6 0.00030 -0.00011 0.00103
Cl7 -0.00296 -0.00295 -0.00128
Cl8 -0.04308 -0.05397 -0.05255
Cl9 0.00208 -0.00321 -0.00156
Cl10 0.00003 -0.00028 0.00058
Cl11 -0.00066 0.00001 -0.00062
Cl12 0.06886 -0.08156 0.07526
Cl13 0.00042 0.00071 0.00012
Cl14 -0.00203 -0.00088 0.00058
Cl15 0.00003 0.00002 0.00011
Cl16 -0.00008 0.00083 0.00113
Cl17 0.06510 -0.11262 -0.05337
Cl18 0.00210 0.00245 -0.00057
Cl19 -0.00092 0.00061 -0.00271
Cl20 0.00115 -0.00094 0.00188
Cl21 0.00035 0.00013 -0.00089
Cl22 -0.00007 -0.00150 -0.00010
Cl23 0.00132 -0.00233 0.00010
Cl24 0.00060 0.00053 0.00135
Cl25 -0.00035 0.00035 -0.00118
Cl26 0.00033 0.00038 0.00008
Cl27 0.00049 0.00244 0.00030
Cl28 -0.00134 0.00261 0.00144
Cl29 0.00106 -0.00021 -0.00015
Cl30 0.00007 0.00157 0.00008
Cl31 -0.00004 -0.00163 0.00058
Cl32 -0.00112 -0.00116 -0.00032
Cl33 -0.00103 -0.00029 -0.00031
Cl34 0.00094 -0.00082 -0.00426
Cl35 -0.00109 0.00236 0.00001
Cl36 -0.00218 0.00007 0.00004
Br1 -0.00023 0.00086 -0.00156
Br2 0.00011 -0.00033 0.00033
Br3 -0.00099 -0.00272 0.00191
Br4 -0.00074 -0.00031 -0.00051
Br5 0.00101 -0.00084 0.00000
Br6 0.00093 0.00103 0.00035
Br7 0.00062 0.00049 0.00059
Br8 -0.00037 -0.00030 -0.00081

Al1 moved by -0.00103 -0.00151 0.01489; energy -82653.040171
Na1 0.00165 -0.00449 -0.00497
Na2 -0.00020 0.00111 -0.00066
Al1 -0.07270 0.00623 -0.23393
Al2 -0.00099 0.00474 -0.00181
Al3 -0.00381 -0.00174 -0.00025
Al4 0.00097 -0.00030 -0.00400
Al5 0.00210 -0.01321 0.02025
Al6 0.00039 0.00374 -0.00056
Ti1 0.00083 -0.00034 0.00468
Ti2 0.00009 0.00068 0.00231
Ti3 -0.00187 0.00377 0.00287
Ti4 0.00028 0.00076 0.00506
Ti5 0.00076 -0.00004 0.00555
Ti6 -0.00194 0.00175 -0.00007
Cl1 0.00033 -0.00119 -0.00001
Cl2 0.00045 -0.00095 -0.00069
Cl3 0.00035 0.00024 0.00026
Cl4 -0.00017 0.00065 -0.00082
Cl5 -0.02734 -0.01188 0.01881
Cl6 -0.00042 -0.00161 0.00172
Cl7 -0.00115 -0.00122 -0.00145
Cl8 0.05156 0.04748 0.07432
Cl9 0.00158 -0.00004 -0.00135
Cl10 0.00004 -0.00034 0.00043
Cl11 -0.00055 0.00000 -0.00078
Cl12 0.07311 -0.07555 0.09417
Cl13 0.00018 -0.00015 -0.00010
Cl14 -0.00074 0.00013 -0.00042
Cl15 0.00078 -0.00091 -0.00200
Cl16 0.00048 -0.00063 -0.00004
Cl17 -0.02750 0.04321 0.03798
Cl18 0.00304 0.00444 -0.00125
Cl19 -0.00228 0.00348 -0.00197
Cl20 -0.00031 0.00105 -0.00198
Cl21 0.00044 0.00033 -0.00069
Cl22 0.00022 -0.00037 -0.00046
Cl23 -0.00018 -0.00163 -0.00055
Cl24 0.00023 -0.00139 0.00338
Cl25 0.00017 -0.00083 0.00095
Cl26 0.00162 0.00007 0.00197
Cl27 0.00032 0.00059 0.00064
Cl28 0.00093 -0.00026 0.00054
Cl29 0.00024 -0.00021 -0.00040
Cl30 0.00073 -0.00052 0.00160
Cl31 -0.00163 0.00066 -0.00323
Cl32 -0.00069 0.00022 -0.00059
Cl33 -0.00073 -0.00020 -0.00059
Cl34 0.00133 0.00002 -0.00465
Cl35 -0.00022 0.00009 0.00036
Cl36 -0.00131 -0.00190 0.00010
Br1 -0.00050 0.00117 -0.00235
Br2 0.00060 -0.00103 -0.00110
Br3 0.00052 -0.00162 0.00106
Br4 -0.00105 -0.00001 -0.00142
Br5 0.00163 -0.00155 -0.00188
Br6 0.00017 -0.00002 -0.00033
Br7 0.00000 0.00052 0.00047
Br8 0.00015 -0.00102 -0.00209

Al1 moved by 0.00103 0.00151 -0.01489; energy -82653.040166
Na1 -0.00435 0.00403 0.00659
Na2 -0.00014 -0.00033 0.00177
Al1 0.07080 -0.00378 0.23478
Al2 0.00030 -0.00217 -0.00064
Al3 0.00253 0.00189 -0.00068
Al4 -0.00024 0.00098 0.00186
Al5 -0.00331 0.01206 -0.01957
Al6 0.00178 -0.00350 0.00052
Ti1 -0.00025 0.00095 -0.00342
Ti2 -0.00011 0.00044 -0.00303
Ti3 0.00290 -0.00079 -0.00255
Ti4 -0.00076 -0.00058 -0.00503
Ti5 -0.00042 0.00085 -0.00476
Ti6 0.00045 -0.00069 0.00105
Cl1 -0.00063 0.00091 -0.00005
Cl2 -0.00030 0.00065 0.00064
Cl3 0.00016 -0.00056 0.00055
Cl4 -0.00130 -0.00099 -0.00122
Cl5 0.02984 0.01417 -0.02029
Cl6 0.00058 0.00095 -0.00130
Cl7 -0.00071 -0.00026 0.00050
Cl8 -0.05498 -0.04784 -0.07527
Cl9 -0.00290 0.00179 0.00164
Cl10 0.00026 -0.00033 0.00071
Cl11 0.00039 -0.00007 -0.00049
Cl12 -0.06803 0.07083 -0.09157
Cl13 0.00022 -0.00002 0.00025
Cl14 -0.00051 0.00046 -0.00002
Cl15 -0.00066 0.00094 0.00213
Cl16 0.00006 0.00052 0.00104
Cl17 0.02819 -0.04461 -0.03940
Cl18 -0.00131 -0.00267 0.00145
Cl19 0.00379 -0.00213 0.00179
Cl20 0.00102 -0.00046 0.00211
Cl21 -0.00038 -0.00023 0.00033
Cl22 0.00047 0.00040 0.00065
Cl23 0.00015 0.00157 0.00018
Cl24 0.00070 0.00032 0.00035
Cl25 -0.00045 0.00009 -0.00140
Cl26 -0.00124 -0.00099 -0.00003
Cl27 -0.00003 -0.00008 -0.00147
Cl28 -0.00052 0.00151 0.00107
Cl29 0.00085 -0.00006 0.00023
Cl30 0.00050 -0.00002 -0.00027
Cl31 0.00043 -0.00195 0.00175
Cl32 -0.00062 0.00000 0.00024
Cl33 -0.00087 -0.00035 -0.00045
Cl34 -0.00004 0.00012 0.00411
Cl35 -0.00030 -0.00115 -0.00147
Cl36 -0.00144 0.00070 -0.00044
Br1 0.00129 -0.00014 0.00127
Br2 -0.00030 0.00008 0.00130
Br3 -0.00046 -0.00080 -0.00066
Br4 -0.00010 -0.00101 0.00099
Br5 0.00037 0.00021 0.00224
Br6 0.00035 0.00005 -0.00037
Br7 0.00056 0.00044 0.00068
Br8 -0.00123 0.00068 0.00113

Al2 moved by 0.01500 0.00000 0.00001; energy -82653.039772
Na1 -0.00056 -0.00048 0.00100
Na2 0.00726 0.00374 -0.00476
Al1 -0.00320 -0.00173 -0.00097
Al2 -0.27825 0.05068 0.04208
Al3 0.00031 -0.00117 -0.00052
Al4 -0.01711 -0.00039 -0.00021
Al5 -0.00276 -0.00075 0.00054
Al6 0.01697 0.00633 0.00065
Ti1 0.00119 0.00093 -0.00069
Ti2 0.00249 0.00263 0.00292
Ti3 0.00121 0.00125 0.00042
Ti4 0.00033 -0.00027 -0.00071
Ti5 0.00178 -0.00070 0.00276
Ti6 0.00019 0.00052 0.00098
Cl1 0.18151 -0.02862 -0.00062
Cl2 -0.00456 0.00018 0.00148
Cl3 0.00017 -0.00061 0.00065
Cl4 -0.00170 -0.00007 -0.00125
Cl5 0.00135 0.00073 -0.00057
Cl6 -0.00384 0.00026 -0.00115
Cl7 -0.00105 -0.00081 -0.00058
Cl8 0.00123 0.00227 0.00150
Cl9 -0.00093 0.00103 0.00020
Cl10 -0.00167 -0.00050 0.00042
Cl11 -0.00073 -0.00011 -0.00059
Cl12 0.00137 -0.00071 0.00028
Cl13 -0.00018 -0.00182 -0.00059
Cl14 -0.00077 0.00024 -0.00018
Cl15 -0.00019 0.00025 0.00070
Cl16 0.04357 -0.04116 -0.06736
Cl17 0.00080 -0.00045 0.00004
Cl18 0.00096 0.00127 0.00018
Cl19 0.00157 0.00073 -0.00023
Cl20 0.00043 0.00024 0.00016
Cl21 -0.00031 0.00028 0.00017
Cl22 0.00038 0.00017 0.00012
Cl23 -0.00134 -0.00107 -0.00035
Cl24 0.03250 -0.01246 0.02553
Cl25 -0.00041 -0.00025 -0.00045
Cl26 -0.00011 -0.00019 0.00068
Cl27 0.00314 -0.00076 0.00213
Cl28 0.00004 0.00072 0.00082
Cl29 0.00012 -0.00014 -0.00008
Cl30 0.00229 0.00118 -0.00163
Cl31 -0.00161 0.00027 -0.00268
Cl32 -0.00056 0.00044 -0.00020
Cl33 -0.00102 -0.00034 -0.00044
Cl34 0.00107 -0.00033 -0.00019
Cl35 0.00307 -0.00252 0.00146
Cl36 0.01584 0.02442 0.00226
Br1 0.00054 0.00026 -0.00010
Br2 0.00055 -0.00099 -0.00097
Br3 -0.00010 -0.00104 -0.00005
Br4 -0.00076 0.00007 -0.00181
Br5 0.00121 -0.00092 -0.00033
Br6 -0.00001 -0.00019 -0.00049
Br7 -0.00076 0.00049 0.00055
Br8 -0.00091 -0.00003 0.00012

Al2 moved by -0.01500 0.00000 -0.00001; energy -82653.039706
Na1 -0.00214 0.00003 0.00058
Na2 -0.00765 -0.00298 0.00591
Al1 0.00425 0.00050 0.00107
Al2 0.29293 -0.05051 -0.04419
Al3 -0.00161 0.00128 -0.00041
Al4 0.01795 0.00109 -0.00194
Al5 0.00141 -0.00049 0.00019
Al6 -0.01491 -0.00592 -0.00066
Ti1 -0.00063 -0.00032 0.00196
Ti2 -0.00252 -0.00153 -0.00368
Ti3 -0.00013 0.00169 -0.00011
Ti4 -0.00083 0.00044 0.00074
Ti5 -0.00145 0.00152 -0.00199
Ti6 -0.00169 0.00055 0.00000
Cl1 -0.19617 0.03084 0.00094
Cl2 0.00470 -0.00052 -0.00153
Cl3 0.00035 0.00030 0.00015
Cl4 0.00025 -0.00023 -0.00079
Cl5 -0.00057 0.00036 0.00027
Cl6 0.00401 -0.00094 0.00156
Cl7 -0.00081 -0.00067 -0.00036
Cl8 -0.00222 -0.00054 -0.00105
Cl9 -0.00047 0.00073 0.00013
Cl10 0.00197 -0.00016 0.00072
Cl11 0.00058 0.00005 -0.00068
Cl12 -0.00009 -0.00049 0.00001
Cl13 0.00059 0.00166 0.00076
Cl14 -0.00049 0.00035 -0.00025
Cl15 0.00031 -0.00022 -0.00057
Cl16 -0.04370 0.04034 0.06717
Cl17 0.00020 -0.00164 -0.00100
Cl18 0.00079 0.00050 0.00003
Cl19 -0.00007 0.00065 0.00003
Cl20 0.00029 0.00035 -0.00002
Cl21 0.00037 -0.00017 -0.00052
Cl22 0.00031 -0.00013 0.00008
Cl23 0.00135 0.00103 -0.00002
Cl24 -0.03191 0.01122 -0.02147
Cl25 0.00013 -0.00049 0.00000
Cl26 0.00050 -0.00072 0.00125
Cl27 -0.00287 0.00129 -0.00299
Cl28 0.00039 0.00052 0.00078
Cl29 0.00098 -0.00012 -0.00009
Cl30 -0.00107 -0.00174 0.00298
Cl31 0.00041 -0.00159 0.00122
Cl32 -0.00075 -0.00022 -0.00015
Cl33 -0.00057 -0.00021 -0.00061
Cl34 0.00023 0.00048 -0.00034
Cl35 -0.00361 0.00147 -0.00261
Cl36 -0.01856 -0.02500 -0.00253
Br1 0.00025 0.00076 -0.00097
Br2 -0.00025 0.00005 0.00119
Br3 0.00018 -0.00136 0.00045
Br4 -0.00037 -0.00106 0.00141
Br5 0.00080 -0.00042 0.00070
Br6 0.00053 0.00022 -0.00022
Br7 0.00132 0.00047 0.00060
Br8 -0.00017 -0.00033 -0.00109

Al2 moved by -0.00060 0.01499 -0.00001; energy -82653.040434
Na1 -0.00104 0.00187 0.00173
Na2 -0.00025 -0.00290 0.00196
Al1 0.00008 0.00278 0.00387
Al2 0.05878 -0.19281 -0.06017
Al3 -0.00225 0.00409 -0.00039
Al4 0.01340 0.00449 -0.01262
Al5 -0.00061 0.00676 0.00035
Al6 0.03585 -0.00217 -0.00013
Ti1 0.00061 -0.00412 -0.00083
Ti2 0.00046 -0.00256 0.00221
Ti3 0.00082 0.00184 0.00138
Ti4 -0.00067 0.00205 0.00099
Ti5 0.00030 0.00251 -0.00275
Ti6 -0.00124 0.00073 -0.00069
Cl1 -0.03504 0.01596 -0.00101
Cl2 -0.00485 0.00337 0.00392
Cl3 0.00092 0.00222 0.00000
Cl4 0.00024 -0.00128 -0.00082
Cl5 0.00062 -0.00113 0.00065
Cl6 -0.00484 0.00322 -0.00393
Cl7 -0.00125 -0.00120 -0.00090
Cl8 -0.00016 -0.00061 -0.00121
Cl9 -0.00057 0.00072 -0.00002
Cl10 0.00036 -0.00011 0.00067
Cl11 -0.00030 0.00011 -0.00064
Cl12 0.00065 -0.00096 -0.00116
Cl13 0.00036 0.00196 0.00012
Cl14 -0.00050 0.00031 -0.00033
Cl15 0.00047 -0.00053 -0.00089
Cl16 -0.04129 0.06223 0.08423
Cl17 0.00100 -0.00236 -0.00135
Cl18 0.00018 -0.00151 -0.00015
Cl19 0.00080 -0.00052 0.00004
Cl20 0.00040 0.00018 0.00010
Cl21 0.00041 -0.00125 -0.00072
Cl22 0.00008 -0.00101 0.00010
Cl23 -0.00549 -0.00519 -0.00082
Cl24 -0.01956 0.02226 -0.02642
Cl25 0.00016 -0.00072 0.00061
Cl26 0.00061 -0.00190 0.00148
Cl27 -0.00280 -0.00045 0.00047
Cl28 0.00025 0.00044 0.00082
Cl29 0.00083 -0.00024 -0.00011
Cl30 0.00006 -0.00202 0.00348
Cl31 0.00008 -0.00177 0.00138
Cl32 -0.00104 -0.00116 -0.00010
Cl33 -0.00086 -0.00028 -0.00048
Cl34 0.00112 -0.00226 -0.00079
Cl35 -0.00390 0.00226 0.00058
Cl36 0.00964 0.08835 0.00895
Br1 0.00043 0.00049 -0.00028
Br2 0.00042 -0.00081 -0.00064
Br3 -0.00008 -0.00093 -0.00039
Br4 -0.00148 0.00119 -0.00206
Br5 0.00065 -0.00024 0.00101
Br6 0.00051 0.00036 -0.00006
Br7 0.00022 0.00046 0.00058
Br8 -0.00167 0.00182 0.00119

Al2 moved by 0.00060 -0.01499 0.00001; energy -82653.040420
Na1 -0.00166 -0.00232 -0.00014
Na2 -0.00008 0.00370 -0.00087
Al1 0.00093 -0.00400 -0.00376
Al2 -0.06514 0.19011 0.05848
Al3 0.00101 -0.00392 -0.00055
Al4 -0.01258 -0.00374 0.01048
Al5 -0.00077 -0.00802 0.00038
Al6 -0.03349 0.00243 0.00008
Ti1 -0.00003 0.00470 0.00208
Ti2 -0.00049 0.00372 -0.00296
Ti3 0.00027 0.00110 -0.00107
Ti4 0.00019 -0.00188 -0.00097
Ti5 0.00003 -0.00169 0.00352
Ti6 -0.00027 0.00036 0.00167
Cl1 0.03558 -0.01684 0.00096
Cl2 0.00495 -0.00366 -0.00396
Cl3 -0.00040 -0.00252 0.00081
Cl4 -0.00171 0.00093 -0.00122
Cl5 0.00017 0.00221 -0.00097
Cl6 0.00496 -0.00385 0.00434
Cl7 -0.00062 -0.00028 -0.00004
Cl8 -0.00081 0.00237 0.00167
Cl9 -0.00083 0.00105 0.00035
Cl10 -0.00005 -0.00056 0.00047
Cl11 0.00014 -0.00017 -0.00064
Cl12 0.00063 -0.00025 0.00144
Cl13 0.00003 -0.00215 0.00003
Cl14 -0.00076 0.00028 -0.00010
Cl15 -0.00035 0.00057 0.00103
Cl16 0.04320 -0.06252 -0.08604
Cl17 0.00000 0.00027 0.00038
Cl18 0.00156 0.00328 0.00035
Cl19 0.00071 0.00190 -0.00025
Cl20 0.00031 0.00041 0.00004
Cl21 -0.00036 0.00136 0.00036
Cl22 0.00062 0.00105 0.00010
Cl23 0.00548 0.00514 0.00045
Cl24 0.02091 -0.02344 0.03132
Cl25 -0.00044 -0.00003 -0.00105
Cl26 -0.00023 0.00098 0.00045
Cl27 0.00309 0.00094 -0.00133
Cl28 0.00018 0.00080 0.00078
Cl29 0.00026 -0.00002 -0.00007
Cl30 0.00117 0.00145 -0.00212
Cl31 -0.00128 0.00047 -0.00285
Cl32 -0.00028 0.00138 -0.00024
Cl33 -0.00073 -0.00027 -0.00057
Cl34 0.00019 0.00240 0.00026
Cl35 0.00337 -0.00332 -0.00169
Cl36 -0.00957 -0.08350 -0.00847
Br1 0.00036 0.00053 -0.00079
Br2 -0.00011 -0.00013 0.00085
Br3 0.00016 -0.00147 0.00079
Br4 0.00035 -0.00222 0.00167
Br5 0.00136 -0.00109 -0.00065
Br6 0.00000 -0.00033 -0.00065
Br7 0.00034 0.00050 0.00058
Br8 0.00057 -0.00216 -0.00212

Al2 moved by -0.00103 -0.00151 0.01489; energy -82653.040081
Na1 -0.00162 -0.00034 0.00038
Na2 -0.00151 0.00107 -0.00152
Al1 0.00101 0.00043 -0.00072
Al2 0.05343 -0.03572 -0.24012
Al3 -0.00044 0.00046 -0.00385
Al4 -0.02064 -0.01209 0.01854
Al5 -0.00037 -0.00112 -0.00115
Al6 -0.00023 -0.00064 -0.00535
Ti1 -0.00117 -0.00021 0.00764
Ti2 0.00010 0.00258 0.00179
Ti3 -0.00003 0.00221 0.00234
Ti4 -0.00089 0.00072 0.00344
Ti5 0.00007 0.00017 0.00081
Ti6 -0.00022 -0.00084 0.00586
Cl1 -0.01551 -0.00043 0.01214
Cl2 0.00100 0.00128 0.00236
Cl3 0.00038 0.00035 -0.00019
Cl4 -0.00048 0.00001 0.00096
Cl5 0.00013 0.00027 0.00058
Cl6 0.00001 -0.00200 0.00292
Cl7 -0.00133 -0.00122 -0.00107
Cl8 -0.00046 0.00046 0.00044
Cl9 0.00000 0.00015 -0.00041
Cl10 0.00084 -0.00022 0.00068
Cl11 0.00088 0.00005 -0.00097
Cl12 0.00070 -0.00126 0.00020
Cl13 -0.00061 -0.00113 0.00003
Cl14 -0.00019 0.00056 -0.00067
Cl15 0.00084 -0.00089 -0.00179
Cl16 -0.06313 0.07549 0.13903
Cl17 0.00047 -0.00104 -0.00041
Cl18 0.00082 0.00103 0.00007
Cl19 0.00049 0.00077 0.00041
Cl20 -0.00016 0.00092 -0.00131
Cl21 -0.00024 0.00011 0.00084
Cl22 0.00031 -0.00020 0.00000
Cl23 0.00010 0.00017 0.00028
Cl24 0.03694 -0.03184 0.07008
Cl25 -0.00101 0.00110 -0.00322
Cl26 0.00045 -0.00050 0.00203
Cl27 0.00551 0.00385 0.00041
Cl28 0.00033 0.00073 0.00038
Cl29 0.00099 -0.00014 -0.00021
Cl30 0.00127 0.00293 -0.00477
Cl31 -0.00066 -0.00043 -0.00088
Cl32 -0.00067 0.00011 -0.00017
Cl33 0.00012 0.00026 -0.00150
Cl34 0.00046 0.00038 0.00055
Cl35 0.00478 -0.00179 -0.00316
Cl36 -0.00177 -0.00085 0.00812
Br1 -0.00049 0.00181 -0.00314
Br2 0.00063 -0.00126 -0.00152
Br3 -0.00007 -0.00104 -0.00020
Br4 -0.00106 -0.00039 -0.00054
Br5 0.00107 -0.00068 -0.00016
Br6 -0.00029 -0.00073 -0.00123
Br7 0.00037 0.00048 0.00054
Br8 0.00078 -0.00189 -0.00361

Al2 moved by 0.00103 0.00151 -0.01489; energy -82653.040116
Na1 -0.00108 -0.00011 0.00119
Na2 0.00117 -0.00028 0.00260
Al1 0.00000 -0.00166 0.00078
Al2 -0.06151 0.04774 0.23914
Al3 -0.00083 -0.00031 0.00290
Al4 0.02135 0.01264 -0.02053
Al5 -0.00099 -0.00014 0.00188
Al6 0.00221 0.00087 0.00531
Ti1 0.00177 0.00079 -0.00642
Ti2 -0.00014 -0.00151 -0.00249
Ti3 0.00112 0.00073 -0.00203
Ti4 0.00040 -0.00054 -0.00342
Ti5 0.00027 0.00065 -0.00001
Ti6 -0.00129 0.00191 -0.00488
Cl1 0.01657 -0.00008 -0.01238
Cl2 -0.00084 -0.00160 -0.00244
Cl3 0.00013 -0.00066 0.00101
Cl4 -0.00101 -0.00034 -0.00300
Cl5 0.00065 0.00081 -0.00088
Cl6 0.00017 0.00132 -0.00247
Cl7 -0.00053 -0.00026 0.00012
Cl8 -0.00051 0.00131 0.00004
Cl9 -0.00139 0.00161 0.00073
Cl10 -0.00054 -0.00045 0.00046
Cl11 -0.00106 -0.00011 -0.00031
Cl12 0.00058 0.00004 0.00010
Cl13 0.00103 0.00099 0.00013
Cl14 -0.00108 0.00002 0.00025
Cl15 -0.00072 0.00092 0.00193
Cl16 0.06769 -0.08107 -0.14421
Cl17 0.00053 -0.00104 -0.00054
Cl18 0.00092 0.00074 0.00013
Cl19 0.00102 0.00061 -0.00062
Cl20 0.00087 -0.00033 0.00144
Cl21 0.00030 0.00000 -0.00120
Cl22 0.00038 0.00023 0.00020
Cl23 -0.00008 -0.00020 -0.00065
Cl24 -0.03374 0.02785 -0.06158
Cl25 0.00073 -0.00185 0.00277
Cl26 -0.00006 -0.00042 -0.00009
Cl27 -0.00519 -0.00332 -0.00123
Cl28 0.00010 0.00052 0.00122
Cl29 0.00010 -0.00012 0.00004
Cl30 -0.00005 -0.00348 0.00613
Cl31 -0.00055 -0.00086 -0.00062
Cl32 -0.00064 0.00011 -0.00018
Cl33 -0.00172 -0.00081 0.00045
Cl34 0.00084 -0.00023 -0.00109
Cl35 -0.00527 0.00075 0.00202
Cl36 -0.00114 -0.00110 -0.00852
Br1 0.00129 -0.00080 0.00208
Br2 -0.00033 0.00032 0.00172
Br3 0.00016 -0.00137 0.00060
Br4 -0.00008 -0.00060 0.00010
Br5 0.00094 -0.00066 0.00052
Br6 0.00081 0.00076 0.00053
Br7 0.00019 0.00048 0.00061
Br8 -0.00188 0.00155 0.00271

Al3 moved by 0.01500 0.00000 0.00001; energy -82653.040861
Na1 0.00159 -0.00254 0.00117
Na2 0.00119 0.00204 0.00130
Al1 0.00396 0.00124 -0.00270
Al2 0.00063 -0.00030 -0.00113
Al3 -0.13378 0.02504 0.01150
Al4 0.00260 0.00000 -0.00190
Al5 0.01554 0.03481 0.00246
Al6 -0.00032 0.00017 0.00018
Ti1 -0.00035 0.00057 0.00098
Ti2 0.00027 0.00191 -0.00196
Ti3 0.00134 0.00100 0.00080
Ti4 -0.00260 0.00091 0.00139
Ti5 0.00187 0.00009 0.00093
Ti6 -0.00067 0.00107 0.00152
Cl1 -0.00089 -0.00008 -0.00003
Cl2 0.00024 -0.00049 -0.00004
Cl3 0.00024 -0.00026 0.00039
Cl4 0.01242 0.02092 -0.00154
Cl5 -0.00163 -0.00439 0.00414
Cl6 0.00023 -0.00059 0.00008
Cl7 -0.00109 -0.00094 -0.00060
Cl8 -0.00129 0.00037 0.00029
Cl9 -0.00101 0.00114 0.00035
Cl10 -0.00004 -0.00055 0.00082
Cl11 0.00037 -0.00003 -0.00062
Cl12 0.00056 -0.00135 0.00116
Cl13 0.00001 -0.00070 0.00014
Cl14 -0.00045 0.00045 -0.00039
Cl15 0.00100 -0.00101 -0.00146
Cl16 0.00035 0.00084 0.00078
Cl17 -0.00046 -0.00088 0.00010
Cl18 0.05859 -0.01840 -0.00264
Cl19 -0.00899 -0.00326 0.00088
Cl20 0.00032 0.00039 -0.00016
Cl21 0.02880 -0.03137 -0.04928
Cl22 0.00035 -0.00006 0.00007
Cl23 0.00046 0.00065 -0.00006
Cl24 -0.00018 -0.00011 0.00178
Cl25 -0.00027 -0.00044 -0.00077
Cl26 0.02320 -0.01691 0.03865
Cl27 -0.00179 0.00022 -0.00061
Cl28 0.00025 0.00036 0.00066
Cl29 0.00193 -0.00010 0.00008
Cl30 0.00019 -0.00008 0.00101
Cl31 -0.00102 -0.00037 -0.00137
Cl32 -0.00080 -0.00003 -0.00023
Cl33 -0.00061 -0.00023 -0.00070
Cl34 0.00093 -0.00572 -0.00422
Cl35 -0.00063 -0.00049 -0.00052
Cl36 -0.00078 -0.00025 -0.00017
Br1 0.00040 0.00052 -0.00054
Br2 0.00002 -0.00033 0.00052
Br3 -0.00053 -0.00086 -0.00057
Br4 0.00035 -0.00097 0.00066
Br5 0.00094 -0.00066 0.00018
Br6 0.00011 -0.00024 -0.00053
Br7 -0.00065 0.00056 0.00070
Br8 -0.00037 -0.00031 -0.00086

Al3 moved by -0.01500 0.00000 -0.00001; energy -82653.040837
Na1 -0.00432 0.00209 0.00043
Na2 -0.00158 -0.00126 -0.00021
Al1 -0.00297 -0.00249 0.00282
Al2 -0.00130 0.00289 -0.00133
Al3 0.14124 -0.02329 -0.01251
Al4 -0.00187 0.00072 -0.00021
Al5 -0.01706 -0.03629 -0.00174
Al6 0.00249 0.00006 -0.00023
Ti1 0.00093 0.00005 0.00028
Ti2 -0.00035 -0.00076 0.00119
Ti3 -0.00026 0.00195 -0.00050
Ti4 0.00214 -0.00076 -0.00138
Ti5 -0.00156 0.00072 -0.00015
Ti6 -0.00084 0.00000 -0.00056
Cl1 0.00058 -0.00022 -0.00003
Cl2 -0.00009 0.00019 -0.00002
Cl3 0.00027 -0.00006 0.00042
Cl4 -0.01437 -0.02223 -0.00044
Cl5 0.00243 0.00553 -0.00449
Cl6 -0.00007 -0.00006 0.00034
Cl7 -0.00077 -0.00053 -0.00034
Cl8 0.00032 0.00140 0.00017
Cl9 -0.00038 0.00062 -0.00003
Cl10 0.00038 -0.00012 0.00032
Cl11 -0.00054 -0.00004 -0.00066
Cl12 0.00072 0.00015 -0.00088
Cl13 0.00039 0.00053 0.00001
Cl14 -0.00081 0.00013 -0.00004
Cl15 -0.00089 0.00105 0.00162
Cl16 0.00018 -0.00097 0.00022
Cl17 0.00147 -0.00120 -0.00107
Cl18 -0.06333 0.01992 0.00301
Cl19 0.01047 0.00464 -0.00108
Cl20 0.00040 0.00020 0.00030
Cl21 -0.02959 0.03131 0.04871
Cl22 0.00034 0.00010 0.00013
Cl23 -0.00048 -0.00072 -0.00031
Cl24 0.00110 -0.00097 0.00195
Cl25 -0.00001 -0.00031 0.00034
Cl26 -0.02341 0.01592 -0.03665
Cl27 0.00208 0.00026 -0.00024
Cl28 0.00017 0.00088 0.00095
Cl29 -0.00085 -0.00017 -0.00026
Cl30 0.00104 -0.00047 0.00031
Cl31 -0.00018 -0.00092 -0.00010
Cl32 -0.00051 0.00026 -0.00012
Cl33 -0.00099 -0.00032 -0.00034
Cl34 0.00037 0.00592 0.00372
Cl35 0.00011 -0.00058 -0.00061
Cl36 -0.00197 -0.00097 -0.00017
Br1 0.00039 0.00050 -0.00053
Br2 0.00028 -0.00061 -0.00031
Br3 0.00062 -0.00155 0.00098
Br4 -0.00148 -0.00008 -0.00102
Br5 0.00107 -0.00067 0.00018
Br6 0.00041 0.00027 -0.00018
Br7 0.00122 0.00039 0.00045
Br8 -0.00071 -0.00004 -0.00010

Al3 moved by -0.00060 0.01499 -0.00001; energy -82653.039605
Na1 -0.00381 0.00338 -0.00094
Na2 0.00516 0.00481 0.00680
Al1 0.00195 0.00189 -0.00130
Al2 -0.00160 0.00532 -0.00053
Al3 0.02687 -0.30484 -0.02768
Al4 -0.00136 -0.00126 0.00205
Al5 0.00478 -0.00411 -0.00059
Al6 0.00114 0.00948 0.00056
Ti1 0.00020 0.00116 0.00023
Ti2 0.00241 -0.00070 -0.00337
Ti3 -0.00059 0.00308 -0.00077
Ti4 0.00121 -0.00079 0.00104
Ti5 -0.00113 0.00311 0.00114
Ti6 0.00129 -0.00315 0.00215
Cl1 -0.00078 -0.00068 0.00004
Cl2 0.00071 -0.00345 -0.00077
Cl3 0.00018 -0.00058 0.00051
Cl4 0.02039 0.18072 -0.00773
Cl5 -0.00047 0.00016 0.00071
Cl6 0.00059 -0.00348 0.00037
Cl7 -0.00077 -0.00061 -0.00030
Cl8 -0.00086 -0.00006 0.00005
Cl9 -0.00011 0.00013 -0.00022
Cl10 -0.00152 0.00012 0.00122
Cl11 -0.00003 -0.00016 -0.00059
Cl12 0.00078 -0.00139 0.00059
Cl13 0.00007 -0.00023 0.00030
Cl14 -0.00087 0.00007 -0.00003
Cl15 -0.00030 0.00039 0.00006
Cl16 0.00190 -0.00145 0.00040
Cl17 0.00049 -0.00143 -0.00015
Cl18 -0.00454 0.01588 0.00115
Cl19 0.00304 0.00169 -0.00033
Cl20 0.00010 0.00064 -0.00040
Cl21 -0.03271 0.06703 0.08487
Cl22 0.00031 0.00010 -0.00004
Cl23 -0.00094 -0.00494 -0.00053
Cl24 0.00192 0.00013 0.00103
Cl25 -0.00094 0.00154 -0.00344
Cl26 -0.01831 0.03660 -0.05367
Cl27 -0.00079 0.00107 -0.00107
Cl28 -0.00081 0.00243 0.00169
Cl29 -0.00022 0.00000 -0.00038
Cl30 0.00040 0.00041 -0.00047
Cl31 -0.00035 -0.00130 -0.00020
Cl32 -0.00074 -0.00096 -0.00048
Cl33 -0.00049 -0.00002 -0.00070
Cl34 -0.00061 -0.00016 -0.00035
Cl35 0.00007 -0.00077 -0.00143
Cl36 -0.00224 -0.00276 -0.00043
Br1 0.00048 0.00037 -0.00031
Br2 -0.00033 0.00030 0.00143
Br3 0.00057 -0.00165 0.00111
Br4 -0.00067 -0.00027 0.00062
Br5 0.00134 -0.00118 -0.00059
Br6 0.00015 0.00000 -0.00048
Br7 0.00099 0.00064 0.00067
Br8 -0.00052 -0.00028 -0.00049

Al3 moved by 0.00060 -0.01499 0.00001; energy -82653.039666
Na1 0.00113 -0.00381 0.00255
Na2 -0.00547 -0.00399 -0.00566
Al1 -0.00093 -0.00311 0.00140
Al2 0.00092 -0.00273 -0.00193
Al3 -0.03256 0.29203 0.02885
Al4 0.00207 0.00192 -0.00418
Al5 -0.00620 0.00303 0.00133
Al6 0.00100 -0.00929 -0.00061
Ti1 0.00037 -0.00055 0.00102
Ti2 -0.00240 0.00180 0.00264
Ti3 0.00167 -0.00013 0.00107
Ti4 -0.00169 0.00097 -0.00102
Ti5 0.00147 -0.00228 -0.00036
Ti6 -0.00277 0.00420 -0.00115
Cl1 0.00047 0.00040 -0.00010
Cl2 -0.00056 0.00316 0.00071
Cl3 0.00034 0.00025 0.00030
Cl4 -0.01955 -0.16792 0.00553
Cl5 0.00126 0.00091 -0.00102
Cl6 -0.00042 0.00283 0.00005
Cl7 -0.00109 -0.00087 -0.00065
Cl8 -0.00012 0.00182 0.00042
Cl9 -0.00128 0.00163 0.00055
Cl10 0.00179 -0.00080 -0.00006
Cl11 -0.00013 0.00009 -0.00069
Cl12 0.00050 0.00018 -0.00030
Cl13 0.00033 0.00007 -0.00015
Cl14 -0.00039 0.00051 -0.00040
Cl15 0.00043 -0.00036 0.00007
Cl16 -0.00134 0.00133 0.00060
Cl17 0.00052 -0.00066 -0.00081
Cl18 0.00683 -0.01421 -0.00096
Cl19 -0.00156 -0.00034 0.00013
Cl20 0.00062 -0.00005 0.00054
Cl21 0.03396 -0.06746 -0.08845
Cl22 0.00039 -0.00007 0.00024
Cl23 0.00093 0.00491 0.00016
Cl24 -0.00097 -0.00119 0.00268
Cl25 0.00065 -0.00228 0.00295
Cl26 0.01911 -0.03722 0.05683
Cl27 0.00107 -0.00055 0.00024
Cl28 0.00122 -0.00118 -0.00008
Cl29 0.00131 -0.00026 0.00021
Cl30 0.00083 -0.00095 0.00180
Cl31 -0.00085 0.00000 -0.00127
Cl32 -0.00057 0.00117 0.00013
Cl33 -0.00111 -0.00052 -0.00035
Cl34 0.00194 0.00028 -0.00018
Cl35 -0.00060 -0.00028 0.00031
Cl36 -0.00050 0.00155 0.00009
Br1 0.00031 0.00065 -0.00076
Br2 0.00064 -0.00124 -0.00122
Br3 -0.00048 -0.00076 -0.00071
Br4 -0.00050 -0.00075 -0.00104
Br5 0.00067 -0.00015 0.00096
Br6 0.00036 0.00003 -0.00023
Br7 -0.00043 0.00032 0.00049
Br8 -0.00057 -0.00007 -0.00047

Al3 moved by -0.00103 -0.00151 0.01489; energy -82653.039608
Na1 0.00298 -0.00678 -0.00097
Na2 -0.00112 0.00146 -0.00149
Al1 -0.00012 -0.00308 0.00037
Al2 -0.00033 0.00107 -0.00468
Al3 0.01496 0.00629 -0.30366
Al4 0.00109 0.00261 -0.00089
Al5 -0.00160 -0.00408 -0.00507
Al6 0.00124 -0.00097 -0.00113
Ti1 0.00044 -0.00011 0.00237
Ti2 -0.00314 -0.00189 0.00296
Ti3 0.00246 -0.00042 0.00552
Ti4 0.00079 0.00088 0.00550
Ti5 -0.00242 0.00374 0.00171
Ti6 -0.00115 0.00253 0.00630
Cl1 -0.00005 -0.00017 0.00067
Cl2 -0.00014 0.00015 0.00072
Cl3 0.00036 0.00017 0.00026
Cl4 -0.00314 -0.02166 0.01250
Cl5 0.00158 0.00041 0.00069
Cl6 0.00015 -0.00009 0.00111
Cl7 -0.00186 -0.00189 -0.00178
Cl8 -0.00007 0.00175 0.00083
Cl9 -0.00104 0.00138 0.00013
Cl10 0.00229 0.00021 0.00039
Cl11 -0.00022 -0.00005 -0.00082
Cl12 0.00047 0.00005 -0.00022
Cl13 0.00060 0.00133 -0.00008
Cl14 0.00047 0.00110 -0.00129
Cl15 0.00063 -0.00103 -0.00242
Cl16 0.00004 0.00056 0.00193
Cl17 -0.00018 -0.00011 -0.00056
Cl18 -0.00468 0.00197 0.00875
Cl19 0.00061 0.00092 0.00037
Cl20 -0.00039 0.00128 -0.00194
Cl21 -0.04703 0.07720 0.13870
Cl22 0.00009 -0.00069 -0.00019
Cl23 0.00027 0.00109 0.00036
Cl24 -0.00010 -0.00148 0.00348
Cl25 -0.00090 -0.00031 -0.00203
Cl26 0.03925 -0.05557 0.14562
Cl27 -0.00056 -0.00087 -0.00078
Cl28 0.00117 -0.00107 -0.00038
Cl29 0.00012 -0.00010 -0.00059
Cl30 0.00080 -0.00085 0.00051
Cl31 -0.00019 -0.00127 0.00008
Cl32 -0.00069 -0.00123 -0.00061
Cl33 0.00023 0.00016 -0.00170
Cl34 -0.00106 0.00086 0.00247
Cl35 -0.00023 -0.00113 -0.00054
Cl36 -0.00133 -0.00037 0.00018
Br1 0.00010 0.00090 -0.00140
Br2 0.00076 -0.00105 -0.00152
Br3 -0.00142 0.00041 -0.00294
Br4 -0.00099 0.00032 -0.00143
Br5 0.00155 -0.00134 -0.00131
Br6 -0.00060 -0.00106 -0.00136
Br7 0.00160 0.00039 0.00033
Br8 -0.00033 -0.00046 -0.00102

Al3 moved by 0.00103 0.00151 -0.01489; energy -82653.039637
Na1 -0.00565 0.00631 0.00255
Na2 0.00077 -0.00069 0.00257
Al1 0.00114 0.00184 -0.00028
Al2 -0.00034 0.00150 0.00222
Al3 -0.02324 0.00520 0.30017
Al4 -0.00038 -0.00192 -0.00128
Al5 0.00028 0.00300 0.00580
Al6 0.00092 0.00118 0.00108
Ti1 0.00013 0.00073 -0.00110
Ti2 0.00318 0.00301 -0.00368
Ti3 -0.00138 0.00336 -0.00521
Ti4 -0.00127 -0.00073 -0.00551
Ti5 0.00275 -0.00293 -0.00092
Ti6 -0.00034 -0.00145 -0.00529
Cl1 -0.00025 -0.00012 -0.00073
Cl2 0.00029 -0.00045 -0.00077
Cl3 0.00015 -0.00049 0.00055
Cl4 0.00153 0.02018 -0.01419
Cl5 -0.00079 0.00066 -0.00098
Cl6 0.00002 -0.00056 -0.00069
Cl7 -0.00001 0.00042 0.00084
Cl8 -0.00091 0.00001 -0.00036
Cl9 -0.00035 0.00038 0.00019
Cl10 -0.00203 -0.00089 0.00076
Cl11 0.00006 -0.00002 -0.00045
Cl12 0.00081 -0.00126 0.00051
Cl13 -0.00020 -0.00150 0.00023
Cl14 -0.00173 -0.00051 0.00086
Cl15 -0.00050 0.00107 0.00258
Cl16 0.00049 -0.00067 -0.00094
Cl17 0.00118 -0.00197 -0.00040
Cl18 0.00693 -0.00029 -0.00862
Cl19 0.00085 0.00043 -0.00057
Cl20 0.00110 -0.00069 0.00208
Cl21 0.05017 -0.08276 -0.14540
Cl22 0.00060 0.00074 0.00038
Cl23 -0.00029 -0.00112 -0.00073
Cl24 0.00102 0.00040 0.00025
Cl25 0.00061 -0.00044 0.00156
Cl26 -0.03531 0.05013 -0.13503
Cl27 0.00084 0.00138 -0.00004
Cl28 -0.00075 0.00231 0.00198
Cl29 0.00098 -0.00016 0.00042
Cl30 0.00044 0.00030 0.00084
Cl31 -0.00101 -0.00002 -0.00157
Cl32 -0.00063 0.00145 0.00026
Cl33 -0.00182 -0.00071 0.00065
Cl34 0.00237 -0.00074 -0.00302
Cl35 -0.00030 0.00007 -0.00057
Cl36 -0.00141 -0.00084 -0.00052
Br1 0.00069 0.00012 0.00033
Br2 -0.00046 0.00012 0.00173
Br3 0.00150 -0.00281 0.00333
Br4 -0.00018 -0.00134 0.00100
Br5 0.00046 0.00000 0.00167
Br6 0.00111 0.00108 0.00064
Br7 -0.00104 0.00057 0.00083
Br8 -0.00075 0.00011 0.00005

Al4 moved by 0.01500 0.00000 0.00001; energy -82653.040126
Na1 -0.00075 0.00051 0.00093
Na2 0.01059 -0.00385 0.00661
Al1 -0.00067 -0.00153 0.00048
Al2 -0.01787 0.01359 -0.02237
Al3 0.00160 -0.00155 0.00026
Al4 -0.23429 0.05618 -0.08654
Al5 -0.00415 -0.00114 0.00103
Al6 0.00467 0.00191 0.00012
Ti1 0.00094 0.00176 0.00027
Ti2 0.00105 -0.00059 0.00056
Ti3 0.00230 0.00012 -0.00104
Ti4 0.00061 -0.00079 0.00091
Ti5 0.00053 0.00062 0.00017
Ti6 0.00657 0.00064 -0.00098
Cl1 0.00674 -0.00034 -0.00056
Cl2 -0.00052 -0.00027 0.00022
Cl3 0.00002 -0.00108 0.00035
Cl4 -0.00245 0.00059 -0.00125
Cl5 0.00098 0.00073 -0.00037
Cl6 -0.00164 -0.00035 -0.00048
Cl7 -0.00069 -0.00039 -0.00010
Cl8 -0.00027 0.00129 0.00010
Cl9 -0.00176 0.00184 0.00069
Cl10 -0.00070 -0.00039 0.00058
Cl11 -0.00050 -0.00012 -0.00066
Cl12 0.00116 -0.00016 0.00006
Cl13 0.00043 0.00045 0.00013
Cl14 -0.00123 -0.00008 0.00019
Cl15 0.00008 -0.00002 0.00001
Cl16 0.00092 0.00009 0.00639
Cl17 0.00085 -0.00110 -0.00037
Cl18 0.00133 0.00187 0.00005
Cl19 0.00236 -0.00017 -0.00069
Cl20 -0.00008 0.00069 -0.00078
Cl21 -0.00025 0.00022 -0.00032
Cl22 0.00045 0.00044 0.00010
Cl23 -0.00065 -0.00099 -0.00040
Cl24 0.05524 0.00851 -0.01138
Cl25 -0.00256 0.00015 -0.00104
Cl26 -0.00096 -0.00014 0.00033
Cl27 0.06152 0.05047 0.05167
Cl28 -0.00172 0.00135 0.00195
Cl29 -0.00003 -0.00012 -0.00006
Cl30 0.06214 -0.04958 0.07702
Cl31 -0.00059 -0.00074 -0.00069
Cl32 -0.00071 -0.00005 -0.00019
Cl33 -0.00252 -0.00106 0.00074
Cl34 0.00117 -0.00003 -0.00050
Cl35 0.05735 -0.06978 -0.02137
Cl36 -0.00295 -0.00538 0.00162
Br1 0.00050 0.00001 -0.00034
Br2 0.00017 -0.00057 -0.00004
Br3 -0.00013 -0.00099 -0.00015
Br4 -0.00119 0.00021 -0.00103
Br5 0.00095 -0.00062 0.00036
Br6 -0.00073 -0.00066 -0.00047
Br7 0.00004 0.00047 0.00058
Br8 -0.00065 -0.00009 -0.00027

Al4 moved by -0.01500 0.00000 -0.00001; energy -82653.040118
Na1 -0.00194 -0.00096 0.00065
Na2 -0.01105 0.00469 -0.00560
Al1 0.00169 0.00029 -0.00039
Al2 0.01716 -0.01098 0.01984
Al3 -0.00286 0.00170 -0.00120
Al4 0.23449 -0.05599 0.08585
Al5 0.00277 -0.00011 -0.00030
Al6 -0.00251 -0.00168 -0.00017
Ti1 -0.00037 -0.00115 0.00098
Ti2 -0.00106 0.00170 -0.00128
Ti3 -0.00121 0.00281 0.00134
Ti4 -0.00110 0.00096 -0.00090
Ti5 -0.00019 0.00019 0.00061
Ti6 -0.00810 0.00042 0.00206
Cl1 -0.00704 0.00005 0.00051
Cl2 0.00067 -0.00003 -0.00027
Cl3 0.00050 0.00076 0.00046
Cl4 0.00099 -0.00092 -0.00077
Cl5 -0.00020 0.00035 0.00006
Cl6 0.00181 -0.00030 0.00090
Cl7 -0.00117 -0.00109 -0.00084
Cl8 -0.00071 0.00047 0.00037
Cl9 0.00036 -0.00007 -0.00036
Cl10 0.00100 -0.00028 0.00056
Cl11 0.00034 0.00006 -0.00062
Cl12 0.00012 -0.00104 0.00023
Cl13 -0.00003 -0.00061 0.00002
Cl14 -0.00003 0.00066 -0.00062
Cl15 0.00004 0.00005 0.00013
Cl16 -0.00038 -0.00021 -0.00538
Cl17 0.00015 -0.00098 -0.00059
Cl18 0.00041 -0.00010 0.00015
Cl19 -0.00084 0.00155 0.00049
Cl20 0.00080 -0.00010 0.00092
Cl21 0.00030 -0.00012 -0.00004
Cl22 0.00024 -0.00040 0.00010
Cl23 0.00063 0.00093 0.00003
Cl24 -0.05204 -0.00830 0.01301
Cl25 0.00227 -0.00088 0.00054
Cl26 0.00134 -0.00078 0.00162
Cl27 -0.06229 -0.05215 -0.05490
Cl28 0.00216 -0.00010 -0.00037
Cl29 0.00113 -0.00014 -0.00012
Cl30 -0.06069 0.04749 -0.07329
Cl31 -0.00062 -0.00055 -0.00079
Cl32 -0.00061 0.00027 -0.00016
Cl33 0.00094 0.00052 -0.00181
Cl34 0.00014 0.00018 -0.00003
Cl35 -0.05863 0.07157 0.02105
Cl36 0.00020 0.00416 -0.00195
Br1 0.00029 0.00101 -0.00073
Br2 0.00014 -0.00037 0.00024
Br3 0.00021 -0.00142 0.00054
Br4 0.00004 -0.00123 0.00061
Br5 0.00106 -0.00072 0.00001
Br6 0.00125 0.00068 -0.00026
Br7 0.00052 0.00049 0.00057
Br8 -0.00043 -0.00025 -0.00069

Al4 moved by -0.00060 0.01499 -0.00001; energy -82653.039834
Na1 -0.00109 0.00184 0.00077
Na2 -0.00375 -0.00782 -0.00449
Al1 -0.00008 0.00569 -0.00002
Al2 -0.00031 0.00484 -0.01245
Al3 -0.00107 -0.00145 0.00159
Al4 0.06898 -0.27162 -0.00384
Al5 -0.00199 0.00274 0.00110
Al6 0.00222 0.00236 -0.00256
Ti1 0.00082 -0.00289 0.00129
Ti2 0.00063 -0.00182 0.00037
Ti3 -0.00141 0.00530 0.00173
Ti4 -0.00075 0.00174 -0.00124
Ti5 0.00011 0.00165 0.00028
Ti6 -0.00160 -0.00756 -0.00023
Cl1 0.00061 0.00026 0.00258
Cl2 -0.00017 -0.00014 0.00080
Cl3 0.00077 0.00160 0.00068
Cl4 -0.00202 0.00166 -0.00131
Cl5 0.00014 -0.00079 0.00077
Cl6 0.00043 -0.00126 0.00161
Cl7 -0.00165 -0.00174 -0.00129
Cl8 -0.00076 -0.00119 -0.00024
Cl9 0.00105 -0.00103 -0.00084
Cl10 -0.00036 -0.00032 0.00061
Cl11 -0.00055 0.00007 -0.00056
Cl12 0.00117 -0.00287 0.00071
Cl13 0.00063 0.00126 0.00021
Cl14 -0.00031 0.00041 -0.00048
Cl15 -0.00001 0.00004 0.00019
Cl16 -0.00021 0.00076 0.00363
Cl17 0.00126 -0.00352 -0.00104
Cl18 0.00152 0.00025 -0.00006
Cl19 0.00130 -0.00028 -0.00030
Cl20 0.00088 -0.00024 0.00114
Cl21 0.00031 -0.00009 -0.00087
Cl22 0.00009 -0.00089 0.00008
Cl23 -0.00031 -0.00146 0.00002
Cl24 0.01556 0.01110 -0.00592
Cl25 0.00055 0.00121 -0.00162
Cl26 -0.00024 -0.00084 0.00032
Cl27 0.04587 0.06926 0.05292
Cl28 -0.00241 0.00359 0.00206
Cl29 0.00089 -0.00020 -0.00011
Cl30 -0.04890 0.06072 -0.07222
Cl31 -0.00043 -0.00097 -0.00035
Cl32 -0.00089 -0.00060 -0.00024
Cl33 0.00058 0.00049 -0.00123
Cl34 0.00100 -0.00073 -0.00075
Cl35 -0.07595 0.13286 0.03906
Cl36 -0.00228 -0.00132 0.00027
Br1 -0.00004 0.00181 -0.00152
Br2 0.00018 -0.00033 0.00013
Br3 0.00040 -0.00189 0.00109
Br4 -0.00122 0.00038 -0.00114
Br5 0.00104 -0.00078 -0.00002
Br6 0.00204 0.00236 0.00084
Br7 0.00034 0.00047 0.00056
Br8 -0.00057 -0.00006 -0.00040

Al4 moved by 0.00060 -0.01499 0.00001; energy -82653.039852
Na1 -0.00162 -0.00229 0.00081
Na2 0.00340 0.00856 0.00559
Al1 0.00110 -0.00693 0.00011
Al2 -0.00025 -0.00234 0.01004
Al3 -0.00017 0.00162 -0.00253
Al4 -0.06218 0.26683 -0.00090
Al5 0.00063 -0.00398 -0.00039
Al6 -0.00009 -0.00215 0.00252
Ti1 -0.00024 0.00349 -0.00002
Ti2 -0.00064 0.00293 -0.00109
Ti3 0.00251 -0.00236 -0.00142
Ti4 0.00026 -0.00157 0.00126
Ti5 0.00022 -0.00083 0.00050
Ti6 0.00008 0.00865 0.00122
Cl1 -0.00095 -0.00054 -0.00261
Cl2 0.00032 -0.00016 -0.00085
Cl3 -0.00025 -0.00192 0.00013
Cl4 0.00055 -0.00200 -0.00072
Cl5 0.00064 0.00188 -0.00108
Cl6 -0.00025 0.00061 -0.00118
Cl7 -0.00021 0.00027 0.00035
Cl8 -0.00021 0.00295 0.00071
Cl9 -0.00245 0.00280 0.00116
Cl10 0.00066 -0.00035 0.00053
Cl11 0.00038 -0.00013 -0.00071
Cl12 0.00011 0.00165 -0.00042
Cl13 -0.00023 -0.00142 -0.00005
Cl14 -0.00095 0.00017 0.00005
Cl15 0.00014 -0.00001 -0.00006
Cl16 0.00074 -0.00087 -0.00266
Cl17 -0.00025 0.00146 0.00008
Cl18 0.00021 0.00151 0.00027
Cl19 0.00022 0.00166 0.00011
Cl20 -0.00016 0.00084 -0.00100
Cl21 -0.00026 0.00020 0.00051
Cl22 0.00060 0.00093 0.00012
Cl23 0.00029 0.00140 -0.00039
Cl24 -0.01452 -0.01222 0.00943
Cl25 -0.00083 -0.00195 0.00117
Cl26 0.00062 -0.00009 0.00162
Cl27 -0.04779 -0.06983 -0.05610
Cl28 0.00286 -0.00237 -0.00047
Cl29 0.00021 -0.00006 -0.00007
Cl30 0.05172 -0.06147 0.07602
Cl31 -0.00078 -0.00033 -0.00113
Cl32 -0.00043 0.00082 -0.00010
Cl33 -0.00216 -0.00104 0.00018
Cl34 0.00030 0.00088 0.00022
Cl35 0.06977 -0.12704 -0.03749
Cl36 -0.00046 0.00014 -0.00061
Br1 0.00082 -0.00079 0.00043
Br2 0.00013 -0.00061 0.00007
Br3 -0.00032 -0.00051 -0.00070
Br4 0.00007 -0.00139 0.00072
Br5 0.00096 -0.00055 0.00039
Br6 -0.00152 -0.00232 -0.00156
Br7 0.00022 0.00048 0.00059
Br8 -0.00051 -0.00028 -0.00057

Al4 moved by -0.00103 -0.00151 0.01489; energy -82653.040061
Na1 -0.00140 0.00043 -0.00035
Na2 0.00354 -0.00326 -0.00336
Al1 0.00116 -0.00089 -0.00284
Al2 0.00188 -0.01136 0.01983
Al3 -0.00159 0.00341 -0.00028
Al4 -0.07757 0.02127 -0.24687
Al5 -0.00111 0.00256 0.00006
Al6 -0.00206 -0.00179 0.00005
Ti1 0.00091 0.00094 0.00621
Ti2 0.00046 0.00010 0.00453
Ti3 0.00005 0.00200 -0.00018
Ti4 0.00046 -0.00085 0.00424
Ti5 0.00025 0.00056 0.00299
Ti6 -0.00154 0.00164 -0.00071
Cl1 -0.00312 0.00255 -0.00217
Cl2 0.00040 0.00019 -0.00050
Cl3 0.00015 -0.00057 -0.00014
Cl4 -0.00059 -0.00185 -0.00145
Cl5 0.00020 -0.00029 0.00114
Cl6 0.00153 0.00027 0.00119
Cl7 -0.00093 -0.00066 -0.00043
Cl8 -0.00030 0.00101 0.00132
Cl9 -0.00047 0.00070 0.00009
Cl10 -0.00015 -0.00032 0.00030
Cl11 -0.00054 -0.00012 -0.00097
Cl12 0.00068 -0.00089 0.00102
Cl13 0.00024 0.00018 -0.00032
Cl14 -0.00076 0.00025 -0.00013
Cl15 0.00069 -0.00076 -0.00162
Cl16 0.00100 -0.00015 -0.00401
Cl17 0.00033 -0.00052 0.00049
Cl18 0.00086 -0.00039 0.00024
Cl19 0.00112 -0.00016 -0.00017
Cl20 -0.00061 0.00136 -0.00213
Cl21 0.00042 -0.00073 -0.00097
Cl22 0.00043 0.00043 -0.00004
Cl23 0.00054 0.00083 -0.00002
Cl24 -0.03072 -0.01011 0.02293
Cl25 0.00002 -0.00138 0.00243
Cl26 -0.00014 -0.00160 0.00198
Cl27 0.04444 0.04771 0.06213
Cl28 0.00106 0.00070 0.00042
Cl29 0.00010 -0.00006 -0.00023
Cl30 0.07711 -0.07569 0.12867
Cl31 -0.00104 -0.00006 -0.00200
Cl32 -0.00072 -0.00008 -0.00034
Cl33 -0.00196 -0.00070 -0.00003
Cl34 0.00084 -0.00052 -0.00086
Cl35 -0.01592 0.02601 0.02212
Cl36 0.00085 0.00308 -0.00144
Br1 -0.00030 0.00162 -0.00288
Br2 0.00078 -0.00139 -0.00194
Br3 0.00021 -0.00147 0.00078
Br4 -0.00150 0.00074 -0.00221
Br5 0.00143 -0.00118 -0.00095
Br6 0.00042 0.00009 -0.00047
Br7 0.00023 0.00049 0.00053
Br8 0.00031 -0.00128 -0.00264

Al4 moved by 0.00103 0.00151 -0.01489; energy -82653.040108
Na1 -0.00129 -0.00087 0.00193
Na2 -0.00389 0.00402 0.00452
Al1 -0.00013 -0.00035 0.00294
Al2 -0.00237 0.01401 -0.02237
Al3 0.00033 -0.00325 -0.00065
Al4 0.07244 -0.01496 0.24228
Al5 -0.00027 -0.00380 0.00068
Al6 0.00421 0.00202 -0.00008
Ti1 -0.00032 -0.00033 -0.00493
Ti2 -0.00048 0.00100 -0.00525
Ti3 0.00105 0.00093 0.00047
Ti4 -0.00094 0.00101 -0.00422
Ti5 0.00008 0.00025 -0.00220
Ti6 0.00000 -0.00055 0.00169
Cl1 0.00281 -0.00287 0.00214
Cl2 -0.00025 -0.00050 0.00045
Cl3 0.00036 0.00025 0.00095
Cl4 -0.00088 0.00151 -0.00059
Cl5 0.00059 0.00138 -0.00146
Cl6 -0.00137 -0.00093 -0.00077
Cl7 -0.00093 -0.00081 -0.00051
Cl8 -0.00068 0.00075 -0.00085
Cl9 -0.00094 0.00107 0.00024
Cl10 0.00045 -0.00034 0.00084
Cl11 0.00038 0.00006 -0.00030
Cl12 0.00060 -0.00031 -0.00073
Cl13 0.00016 -0.00034 0.00048
Cl14 -0.00051 0.00033 -0.00030
Cl15 -0.00057 0.00079 0.00176
Cl16 -0.00049 0.00003 0.00499
Cl17 0.00067 -0.00156 -0.00145
Cl18 0.00088 0.00216 -0.00003
Cl19 0.00040 0.00154 -0.00003
Cl20 0.00132 -0.00076 0.00226
Cl21 -0.00037 0.00083 0.00061
Cl22 0.00026 -0.00039 0.00024
Cl23 -0.00057 -0.00089 -0.00036
Cl24 0.03369 0.01007 -0.02057
Cl25 -0.00032 0.00062 -0.00286
Cl26 0.00052 0.00068 -0.00004
Cl27 -0.04586 -0.04902 -0.06363
Cl28 -0.00060 0.00055 0.00117
Cl29 0.00100 -0.00020 0.00006
Cl30 -0.07090 0.07074 -0.12223
Cl31 -0.00016 -0.00124 0.00052
Cl32 -0.00060 0.00030 -0.00001
Cl33 0.00037 0.00016 -0.00103
Cl34 0.00046 0.00066 0.00032
Cl35 0.01580 -0.02754 -0.02383
Cl36 -0.00360 -0.00428 0.00109
Br1 0.00109 -0.00060 0.00179
Br2 -0.00047 0.00045 0.00214
Br3 -0.00013 -0.00093 -0.00039
Br4 0.00035 -0.00175 0.00179
Br5 0.00058 -0.00015 0.00132
Br6 0.00011 -0.00005 -0.00023
Br7 0.00033 0.00047 0.00062
Br8 -0.00139 0.00093 0.00167

Al5 moved by 0.01500 0.00000 0.00001; energy -82653.039801
Na1 0.00578 0.00341 -0.00493
Na2 0.00061 0.00013 0.00080
Al1 -0.01703 -0.00408 0.00121
Al2 -0.00241 0.00128 -0.00107
Al3 0.01563 0.00632 0.00034
Al4 -0.00308 -0.00110 -0.00188
Al5 -0.27419 0.04647 0.04550
Al6 0.00208 -0.00073 -0.00008
Ti1 0.00093 -0.00005 0.00002
Ti2 0.00176 -0.00034 0.00184
Ti3 0.00149 0.00136 0.00065
Ti4 0.00044 0.00055 -0.00143
Ti5 0.00227 0.00274 0.00392
Ti6 -0.00007 0.00023 0.00081
Cl1 0.00070 -0.00012 -0.00014
Cl2 -0.00022 0.00000 0.00026
Cl3 0.00031 0.00005 0.00043
Cl4 -0.00210 -0.00124 -0.00124
Cl5 0.03367 -0.01044 0.02602
Cl6 -0.00023 -0.00013 -0.00002
Cl7 -0.00122 -0.00095 -0.00071
Cl8 0.00271 -0.00026 0.00308
Cl9 -0.00094 0.00100 0.00025
Cl10 -0.00113 -0.00040 0.00063
Cl11 -0.00057 -0.00005 -0.00065
Cl12 0.00204 0.00147 -0.00197
Cl13 0.00033 0.00048 0.00001
Cl14 -0.00079 0.00024 -0.00017
Cl15 -0.00018 0.00018 0.00087
Cl16 0.00069 -0.00050 0.00054
Cl17 0.00410 -0.00279 0.00068
Cl18 0.01873 0.02711 0.00181
Cl19 0.17960 -0.02712 -0.00716
Cl20 0.00056 0.00004 0.00050
Cl21 -0.00429 0.00023 0.00126
Cl22 0.00030 -0.00031 0.00030
Cl23 -0.00110 -0.00016 -0.00045
Cl24 0.00145 -0.00038 0.00138
Cl25 -0.00033 -0.00022 -0.00054
Cl26 -0.00430 0.00035 -0.00061
Cl27 0.00169 0.00176 0.00066
Cl28 -0.00003 0.00082 0.00080
Cl29 -0.00001 -0.00019 -0.00002
Cl30 0.00122 -0.00026 0.00089
Cl31 -0.00059 -0.00038 -0.00256
Cl32 -0.00097 -0.00182 -0.00088
Cl33 -0.00094 -0.00031 -0.00049
Cl34 0.04039 -0.03923 -0.06468
Cl35 0.00004 0.00014 -0.00017
Cl36 -0.00135 -0.00030 -0.00009
Br1 0.00044 0.00044 -0.00045
Br2 0.00042 -0.00080 -0.00053
Br3 -0.00008 -0.00097 0.00009
Br4 -0.00168 -0.00025 -0.00179
Br5 0.00136 -0.00113 -0.00075
Br6 0.00016 -0.00002 -0.00041
Br7 -0.00116 0.00031 0.00030
Br8 -0.00084 -0.00008 0.00002

Al5 moved by -0.01500 0.00000 -0.00001; energy -82653.039745
Na1 -0.00853 -0.00387 0.00655
Na2 -0.00095 0.00064 0.00031
Al1 0.01816 0.00287 -0.00113
Al2 0.00176 0.00129 -0.00140
Al3 -0.01699 -0.00598 -0.00125
Al4 0.00383 0.00179 -0.00026
Al5 0.28798 -0.05022 -0.04545
Al6 0.00004 0.00092 0.00003
Ti1 -0.00036 0.00067 0.00125
Ti2 -0.00179 0.00146 -0.00258
Ti3 -0.00041 0.00159 -0.00035
Ti4 -0.00094 -0.00038 0.00146
Ti5 -0.00195 -0.00194 -0.00317
Ti6 -0.00144 0.00085 0.00018
Cl1 -0.00102 -0.00017 0.00008
Cl2 0.00038 -0.00030 -0.00031
Cl3 0.00020 -0.00038 0.00038
Cl4 0.00067 0.00092 -0.00079
Cl5 -0.03318 0.01130 -0.02585
Cl6 0.00040 -0.00052 0.00044
Cl7 -0.00064 -0.00052 -0.00024
Cl8 -0.00371 0.00205 -0.00264
Cl9 -0.00045 0.00076 0.00007
Cl10 0.00144 -0.00027 0.00052
Cl11 0.00041 -0.00001 -0.00062
Cl12 -0.00077 -0.00269 0.00227
Cl13 0.00007 -0.00065 0.00014
Cl14 -0.00047 0.00035 -0.00026
Cl15 0.00030 -0.00016 -0.00074
Cl16 -0.00016 0.00040 0.00045
Cl17 -0.00311 0.00072 -0.00167
Cl18 -0.01696 -0.02468 -0.00155
Cl19 -0.19219 0.03098 0.00799
Cl20 0.00015 0.00055 -0.00036
Cl21 0.00433 -0.00017 -0.00161
Cl22 0.00040 0.00035 -0.00010
Cl23 0.00109 0.00014 0.00008
Cl24 -0.00053 -0.00069 0.00235
Cl25 0.00005 -0.00052 0.00009
Cl26 0.00469 -0.00130 0.00255
Cl27 -0.00141 -0.00127 -0.00151
Cl28 0.00046 0.00042 0.00081
Cl29 0.00112 -0.00008 -0.00015
Cl30 0.00001 -0.00028 0.00044
Cl31 -0.00061 -0.00090 0.00110
Cl32 -0.00034 0.00205 0.00056
Cl33 -0.00066 -0.00023 -0.00056
Cl34 -0.03983 0.03881 0.06322
Cl35 -0.00056 -0.00120 -0.00095
Cl36 -0.00138 -0.00091 -0.00025
Br1 0.00035 0.00058 -0.00062
Br2 -0.00011 -0.00014 0.00074
Br3 0.00016 -0.00144 0.00030
Br4 0.00054 -0.00079 0.00138
Br5 0.00065 -0.00019 0.00112
Br6 0.00035 0.00005 -0.00030
Br7 0.00172 0.00065 0.00085
Br8 -0.00024 -0.00026 -0.00099

Al5 moved by -0.00060 0.01499 -0.00001; energy -82653.040387
Na1 -0.00125 -0.00358 0.00235
Na2 0.00017 0.00247 0.00149
Al1 0.01125 0.00586 -0.01138
Al2 -0.00039 0.00867 -0.00099
Al3 0.03434 -0.00231 -0.00183
Al4 -0.00002 0.00375 0.00247
Al5 0.05599 -0.19733 -0.05937
Al6 -0.00051 0.00388 0.00028
Ti1 -0.00024 0.00221 0.00149
Ti2 0.00012 0.00278 -0.00378
Ti3 0.00038 0.00156 -0.00090
Ti4 -0.00013 -0.00411 -0.00172
Ti5 0.00114 -0.00236 0.00311
Ti6 -0.00028 0.00060 0.00204
Cl1 -0.00005 -0.00134 0.00005
Cl2 0.00054 -0.00150 -0.00062
Cl3 -0.00005 -0.00128 0.00043
Cl4 -0.00625 -0.00531 -0.00159
Cl5 -0.01900 0.02189 -0.02859
Cl6 0.00042 -0.00167 0.00059
Cl7 -0.00066 -0.00036 -0.00004
Cl8 -0.00343 0.00006 0.00135
Cl9 -0.00075 0.00084 0.00024
Cl10 0.00020 -0.00041 0.00072
Cl11 0.00033 -0.00013 -0.00063
Cl12 0.00064 -0.00263 0.00240
Cl13 -0.00022 -0.00156 0.00016
Cl14 -0.00077 0.00029 -0.00014
Cl15 -0.00090 0.00183 0.00208
Cl16 0.00078 -0.00242 -0.00011
Cl17 -0.00293 0.00104 0.00118
Cl18 0.01290 0.09172 0.00742
Cl19 -0.03365 0.01678 0.00045
Cl20 0.00038 0.00036 0.00027
Cl21 -0.00474 0.00363 0.00404
Cl22 0.00092 0.00219 -0.00025
Cl23 0.00095 -0.00100 -0.00002
Cl24 0.00083 -0.00209 0.00254
Cl25 -0.00043 -0.00001 -0.00131
Cl26 -0.00490 0.00308 -0.00312
Cl27 0.00036 -0.00140 -0.00180
Cl28 0.00021 0.00063 0.00071
Cl29 0.00053 0.00001 -0.00004
Cl30 0.00056 -0.00061 -0.00043
Cl31 -0.00186 0.00065 -0.00276
Cl32 -0.00068 0.00197 -0.00021
Cl33 -0.00062 -0.00024 -0.00067
Cl34 -0.03898 0.06373 0.08484
Cl35 0.00027 -0.00205 -0.00129
Cl36 -0.00200 -0.00299 -0.00053
Br1 0.00042 0.00049 -0.00054
Br2 -0.00027 0.00006 0.00115
Br3 0.00004 -0.00167 0.00064
Br4 -0.00002 -0.00149 0.00181
Br5 0.00125 -0.00102 -0.00053
Br6 -0.00002 -0.00040 -0.00069
Br7 0.00025 0.00073 0.00086
Br8 -0.00013 -0.00048 -0.00124

Al5 moved by 0.00060 -0.01499 0.00001; energy -82653.040430
Na1 -0.00143 0.00316 -0.00079
Na2 -0.00052 -0.00170 -0.00037
Al1 -0.01012 -0.00701 0.01152
Al2 -0.00029 -0.00611 -0.00147
Al3 -0.03540 0.00248 0.00089
Al4 0.00074 -0.00305 -0.00460
Al5 -0.06310 0.19073 0.06133
Al6 0.00269 -0.00363 -0.00033
Ti1 0.00081 -0.00160 -0.00024
Ti2 -0.00014 -0.00166 0.00304
Ti3 0.00070 0.00139 0.00121
Ti4 -0.00035 0.00426 0.00172
Ti5 -0.00081 0.00322 -0.00236
Ti6 -0.00122 0.00047 -0.00105
Cl1 -0.00026 0.00106 -0.00011
Cl2 -0.00039 0.00119 0.00057
Cl3 0.00056 0.00095 0.00039
Cl4 0.00480 0.00498 -0.00044
Cl5 0.02019 -0.02089 0.02938
Cl6 -0.00026 0.00101 -0.00017
Cl7 -0.00120 -0.00112 -0.00090
Cl8 0.00246 0.00169 -0.00093
Cl9 -0.00064 0.00092 0.00008
Cl10 0.00010 -0.00026 0.00042
Cl11 -0.00050 0.00007 -0.00065
Cl12 0.00063 0.00140 -0.00209
Cl13 0.00062 0.00140 -0.00001
Cl14 -0.00049 0.00030 -0.00029
Cl15 0.00101 -0.00179 -0.00192
Cl16 -0.00024 0.00232 0.00111
Cl17 0.00392 -0.00313 -0.00213
Cl18 -0.00826 -0.08381 -0.00661
Cl19 0.03600 -0.01598 -0.00068
Cl20 0.00034 0.00023 -0.00013
Cl21 0.00475 -0.00351 -0.00438
Cl22 -0.00023 -0.00214 0.00044
Cl23 -0.00098 0.00093 -0.00035
Cl24 0.00010 0.00102 0.00118
Cl25 0.00014 -0.00073 0.00086
Cl26 0.00523 -0.00398 0.00504
Cl27 -0.00006 0.00190 0.00096
Cl28 0.00021 0.00061 0.00090
Cl29 0.00056 -0.00028 -0.00013
Cl30 0.00068 0.00006 0.00176
Cl31 0.00067 -0.00196 0.00132
Cl32 -0.00064 -0.00177 -0.00014
Cl33 -0.00097 -0.00031 -0.00038
Cl34 0.04163 -0.06385 -0.08831
Cl35 -0.00079 0.00099 0.00017
Cl36 -0.00075 0.00178 0.00019
Br1 0.00037 0.00053 -0.00053
Br2 0.00058 -0.00100 -0.00093
Br3 0.00004 -0.00074 -0.00024
Br4 -0.00113 0.00046 -0.00222
Br5 0.00075 -0.00031 0.00089
Br6 0.00054 0.00043 -0.00002
Br7 0.00031 0.00023 0.00030
Br8 -0.00095 0.00014 0.00028

Al5 moved by -0.00103 -0.00151 0.01489; energy -82653.040083
Na1 -0.00306 0.00049 -0.00068
Na2 -0.00047 0.00017 0.00002
Al1 -0.01903 -0.01607 0.01822
Al2 0.00000 0.00053 -0.00277
Al3 -0.00332 -0.00100 -0.00576
Al4 0.00131 0.00087 -0.00157
Al5 0.05540 -0.03813 -0.24181
Al6 0.00105 -0.00025 -0.00330
Ti1 -0.00038 0.00087 0.00408
Ti2 -0.00016 0.00029 0.00032
Ti3 0.00085 -0.00014 0.00579
Ti4 -0.00162 -0.00076 0.00687
Ti5 0.00110 0.00323 0.00246
Ti6 -0.00135 0.00153 0.00235
Cl1 -0.00043 0.00004 0.00046
Cl2 -0.00017 0.00007 0.00107
Cl3 0.00022 -0.00043 0.00030
Cl4 -0.00044 0.00026 -0.00051
Cl5 0.03891 -0.02900 0.06965
Cl6 0.00032 -0.00020 0.00120
Cl7 -0.00171 -0.00167 -0.00195
Cl8 0.00475 0.00454 0.00119
Cl9 -0.00042 0.00096 -0.00038
Cl10 0.00027 -0.00026 0.00053
Cl11 0.00035 -0.00006 -0.00072
Cl12 0.00084 0.00358 -0.00480
Cl13 0.00017 -0.00008 0.00008
Cl14 0.00047 0.00105 -0.00129
Cl15 0.00119 -0.00114 -0.00318
Cl16 0.00007 0.00029 0.00131
Cl17 0.00526 -0.00169 -0.00361
Cl18 -0.00009 -0.00179 0.00846
Cl19 -0.02118 0.00170 0.01311
Cl20 -0.00058 0.00154 -0.00245
Cl21 0.00124 0.00151 0.00208
Cl22 0.00048 0.00058 -0.00050
Cl23 0.00012 0.00045 0.00170
Cl24 0.00012 -0.00070 0.00258
Cl25 -0.00024 -0.00027 -0.00062
Cl26 0.00034 -0.00211 0.00372
Cl27 0.00011 -0.00016 -0.00024
Cl28 0.00088 -0.00025 0.00036
Cl29 0.00156 -0.00005 -0.00045
Cl30 0.00055 -0.00065 0.00056
Cl31 -0.00142 -0.00098 -0.00070
Cl32 -0.00180 -0.00139 -0.00034
Cl33 -0.00038 -0.00009 -0.00099
Cl34 -0.05922 0.07662 0.13941
Cl35 -0.00044 -0.00031 -0.00049
Cl36 -0.00125 -0.00029 -0.00019
Br1 -0.00015 0.00116 -0.00196
Br2 0.00026 -0.00053 -0.00026
Br3 -0.00047 0.00047 -0.00207
Br4 -0.00057 -0.00030 -0.00056
Br5 0.00152 -0.00150 -0.00165
Br6 -0.00007 -0.00042 -0.00074
Br7 0.00042 0.00068 0.00095
Br8 0.00033 -0.00081 -0.00222

Al5 moved by 0.00103 0.00151 -0.01489; energy -82653.040062
Na1 0.00036 -0.00091 0.00222
Na2 0.00013 0.00060 0.00109
Al1 0.02005 0.01469 -0.01798
Al2 -0.00066 0.00203 0.00031
Al3 0.00189 0.00116 0.00484
Al4 -0.00059 -0.00018 -0.00060
Al5 -0.06401 0.04634 0.24425
Al6 0.00109 0.00048 0.00325
Ti1 0.00095 -0.00025 -0.00281
Ti2 0.00014 0.00082 -0.00103
Ti3 0.00023 0.00307 -0.00548
Ti4 0.00115 0.00090 -0.00689
Ti5 -0.00078 -0.00247 -0.00167
Ti6 -0.00015 -0.00045 -0.00137
Cl1 0.00012 -0.00032 -0.00052
Cl2 0.00032 -0.00037 -0.00112
Cl3 0.00030 0.00010 0.00051
Cl4 -0.00099 -0.00056 -0.00152
Cl5 -0.03568 0.02724 -0.06520
Cl6 -0.00015 -0.00045 -0.00078
Cl7 -0.00015 0.00020 0.00101
Cl8 -0.00569 -0.00275 -0.00071
Cl9 -0.00097 0.00080 0.00070
Cl10 0.00002 -0.00041 0.00061
Cl11 -0.00051 -0.00001 -0.00056
Cl12 0.00043 -0.00480 0.00511
Cl13 0.00023 -0.00009 0.00007
Cl14 -0.00173 -0.00047 0.00086
Cl15 -0.00109 0.00118 0.00336
Cl16 0.00047 -0.00039 -0.00032
Cl17 -0.00423 -0.00037 0.00263
Cl18 0.00166 0.00280 -0.00827
Cl19 0.02393 -0.00052 -0.01362
Cl20 0.00130 -0.00095 0.00260
Cl21 -0.00118 -0.00142 -0.00247
Cl22 0.00022 -0.00054 0.00070
Cl23 -0.00016 -0.00050 -0.00207
Cl24 0.00080 -0.00037 0.00115
Cl25 -0.00004 -0.00048 0.00018
Cl26 0.00005 0.00117 -0.00175
Cl27 0.00019 0.00067 -0.00058
Cl28 -0.00046 0.00149 0.00124
Cl29 -0.00048 -0.00021 0.00028
Cl30 0.00069 0.00010 0.00078
Cl31 0.00022 -0.00030 -0.00079
Cl32 0.00051 0.00164 0.00000
Cl33 -0.00121 -0.00046 -0.00006
Cl34 0.06436 -0.08205 -0.14624
Cl35 -0.00009 -0.00074 -0.00062
Cl36 -0.00149 -0.00090 -0.00016
Br1 0.00094 -0.00014 0.00089
Br2 0.00005 -0.00041 0.00046
Br3 0.00054 -0.00287 0.00246
Br4 -0.00058 -0.00072 0.00013
Br5 0.00048 0.00017 0.00201
Br6 0.00059 0.00045 0.00003
Br7 0.00014 0.00028 0.00021
Br8 -0.00141 0.00047 0.00126

Al6 moved by 0.01500 0.00000 0.00001; energy -82653.040856
Na1 0.00003 0.00150 0.00154
Na2 0.00286 -0.00248 0.00125
Al1 0.00342 -0.00138 -0.00051
Al2 0.01552 0.03651 0.00221
Al3 -0.00203 0.00009 -0.00041
Al4 0.00394 0.00163 -0.00384
Al5 0.00034 -0.00217 0.00025
Al6 -0.13629 0.02688 0.01753
Ti1 -0.00216 0.00121 0.00190
Ti2 0.00154 -0.00010 -0.00009
Ti3 0.00057 0.00202 0.00091
Ti4 -0.00083 0.00034 0.00032
Ti5 0.00075 0.00177 -0.00134
Ti6 -0.00030 0.00017 0.00129
Cl1 -0.00989 -0.00414 0.00051
Cl2 0.03302 -0.03458 -0.05268
Cl3 0.00022 -0.00031 0.00037
Cl4 -0.00023 0.00060 -0.00085
Cl5 -0.00019 0.00094 -0.00027
Cl6 0.02081 -0.01493 0.03346
Cl7 -0.00107 -0.00095 -0.00063
Cl8 -0.00286 0.00083 -0.00021
Cl9 -0.00063 0.00060 0.00001
Cl10 -0.00063 -0.00014 0.00078
Cl11 0.00146 0.00002 -0.00044
Cl12 -0.00003 -0.00016 0.00067
Cl13 0.00013 -0.00002 0.00005
Cl14 -0.00050 0.00034 -0.00035
Cl15 0.00020 -0.00015 -0.00031
Cl16 0.00065 -0.00563 -0.00349
Cl17 0.00011 -0.00101 -0.00050
Cl18 0.00147 0.00124 0.00011
Cl19 0.00003 0.00076 -0.00005
Cl20 0.00037 0.00027 0.00010
Cl21 0.00021 -0.00024 -0.00013
Cl22 0.00035 -0.00004 0.00009
Cl23 0.01351 0.02044 -0.00077
Cl24 -0.00159 -0.00524 0.00615
Cl25 -0.00047 0.00010 -0.00106
Cl26 0.00032 -0.00077 0.00084
Cl27 -0.00071 -0.00024 -0.00039
Cl28 0.00004 0.00078 0.00086
Cl29 0.00095 -0.00014 -0.00008
Cl30 0.00043 -0.00078 0.00167
Cl31 -0.00023 -0.00124 0.00027
Cl32 -0.00090 -0.00050 -0.00014
Cl33 -0.00063 -0.00018 -0.00067
Cl34 0.00062 0.00105 -0.00005
Cl35 -0.00128 -0.00026 -0.00006
Cl36 0.05863 -0.01946 -0.00145
Br1 0.00035 0.00063 -0.00087
Br2 0.00010 -0.00045 0.00012
Br3 -0.00003 -0.00128 -0.00010
Br4 -0.00090 -0.00021 -0.00076
Br5 0.00082 -0.00048 0.00065
Br6 0.00017 -0.00013 -0.00043
Br7 -0.00002 0.00030 0.00076
Br8 0.00044 -0.00125 -0.00172

Al6 moved by -0.01500 0.00000 -0.00001; energy -82653.040781
Na1 -0.00277 -0.00194 0.00003
Na2 -0.00324 0.00325 -0.00012
Al1 -0.00238 0.00019 0.00065
Al2 -0.01634 -0.03416 -0.00469
Al3 0.00078 0.00006 -0.00053
Al4 -0.00325 -0.00096 0.00172
Al5 -0.00171 0.00095 0.00047
Al6 0.14705 -0.02491 -0.01678
Ti1 0.00275 -0.00061 -0.00065
Ti2 -0.00158 0.00122 -0.00063
Ti3 0.00051 0.00093 -0.00062
Ti4 0.00035 -0.00017 -0.00031
Ti5 -0.00046 -0.00093 0.00208
Ti6 -0.00121 0.00091 -0.00032
Cl1 0.00954 0.00386 -0.00057
Cl2 -0.03363 0.03389 0.05208
Cl3 0.00030 0.00000 0.00044
Cl4 -0.00124 -0.00094 -0.00118
Cl5 0.00097 0.00012 -0.00003
Cl6 -0.02125 0.01432 -0.03324
Cl7 -0.00079 -0.00052 -0.00031
Cl8 0.00187 0.00089 0.00065
Cl9 -0.00076 0.00116 0.00032
Cl10 0.00094 -0.00053 0.00036
Cl11 -0.00164 -0.00008 -0.00083
Cl12 0.00131 -0.00105 -0.00040
Cl13 0.00027 -0.00015 0.00010
Cl14 -0.00076 0.00025 -0.00007
Cl15 -0.00008 0.00018 0.00045
Cl16 -0.00012 0.00557 0.00451
Cl17 0.00090 -0.00108 -0.00047
Cl18 0.00027 0.00051 0.00009
Cl19 0.00148 0.00061 -0.00015
Cl20 0.00034 0.00032 0.00004
Cl21 -0.00016 0.00035 -0.00023
Cl22 0.00034 0.00008 0.00011
Cl23 -0.01400 -0.02147 0.00044
Cl24 0.00254 0.00422 -0.00247
Cl25 0.00019 -0.00086 0.00063
Cl26 0.00006 -0.00014 0.00110
Cl27 0.00101 0.00075 -0.00044
Cl28 0.00039 0.00046 0.00074
Cl29 0.00014 -0.00012 -0.00010
Cl30 0.00080 0.00024 -0.00034
Cl31 -0.00096 -0.00009 -0.00170
Cl32 -0.00041 0.00072 -0.00020
Cl33 -0.00096 -0.00037 -0.00038
Cl34 0.00068 -0.00092 -0.00049
Cl35 0.00077 -0.00079 -0.00106
Cl36 -0.06805 0.01797 0.00101
Br1 0.00045 0.00039 -0.00020
Br2 0.00021 -0.00049 0.00009
Br3 0.00012 -0.00113 0.00051
Br4 -0.00024 -0.00081 0.00034
Br5 0.00119 -0.00085 -0.00028
Br6 0.00035 0.00016 -0.00027
Br7 0.00061 0.00066 0.00039
Br8 -0.00152 0.00091 0.00078

Al6 moved by -0.00060 0.01499 -0.00001; energy -82653.039607
Na1 0.00404 0.00409 0.00708
Na2 -0.00318 0.00464 -0.00143
Al1 -0.00079 -0.00275 0.00342
Al2 0.00512 -0.00210 -0.00192
Al3 -0.00053 0.00944 -0.00060
Al4 0.00201 0.00263 -0.00252
Al5 -0.00155 0.00317 0.00032
Al6 0.03042 -0.30439 -0.02310
Ti1 0.00157 -0.00038 0.00146
Ti2 -0.00118 0.00332 0.00047
Ti3 0.00266 -0.00210 0.00116
Ti4 -0.00036 0.00097 -0.00032
Ti5 0.00252 -0.00104 -0.00217
Ti6 -0.00171 0.00227 -0.00059
Cl1 0.00217 0.00083 -0.00014
Cl2 -0.03592 0.06711 0.08269
Cl3 0.00023 -0.00005 0.00028
Cl4 -0.00170 -0.00512 -0.00137
Cl5 0.00176 0.00126 -0.00076
Cl6 -0.01640 0.03759 -0.05455
Cl7 -0.00110 -0.00078 -0.00068
Cl8 -0.00175 0.00165 -0.00056
Cl9 -0.00172 0.00251 0.00118
Cl10 0.00079 -0.00053 0.00043
Cl11 -0.00087 0.00011 -0.00089
Cl12 0.00022 0.00042 -0.00106
Cl13 0.00010 -0.00132 -0.00021
Cl14 -0.00033 0.00060 -0.00036
Cl15 0.00012 -0.00019 0.00005
Cl16 -0.00094 -0.00031 0.00030
Cl17 0.00080 -0.00108 -0.00144
Cl18 -0.00004 -0.00120 0.00000
Cl19 -0.00010 0.00010 0.00012
Cl20 0.00046 0.00011 0.00025
Cl21 0.00046 -0.00295 -0.00064
Cl22 0.00028 -0.00034 0.00019
Cl23 0.02087 0.17948 -0.00835
Cl24 -0.00049 -0.00066 0.00273
Cl25 0.00027 -0.00111 0.00112
Cl26 0.00082 -0.00383 0.00139
Cl27 -0.00027 -0.00076 -0.00058
Cl28 0.00078 -0.00021 0.00052
Cl29 0.00060 -0.00024 -0.00005
Cl30 0.00067 -0.00094 0.00120
Cl31 -0.00076 0.00001 -0.00004
Cl32 -0.00072 -0.00001 0.00007
Cl33 -0.00099 -0.00043 -0.00038
Cl34 0.00197 -0.00102 -0.00011
Cl35 -0.00016 -0.00093 -0.00020
Cl36 -0.00651 0.01446 0.00080
Br1 0.00021 0.00074 -0.00093
Br2 0.00044 -0.00095 -0.00062
Br3 -0.00069 0.00034 -0.00223
Br4 -0.00031 -0.00093 0.00023
Br5 0.00047 0.00010 0.00141
Br6 0.00031 -0.00001 -0.00031
Br7 -0.00125 0.00070 0.00071
Br8 -0.00078 0.00000 -0.00044

Al6 moved by 0.00060 -0.01499 0.00001; energy -82653.039668
Na1 -0.00671 -0.00450 -0.00547
Na2 0.00287 -0.00386 0.00258
Al1 0.00179 0.00149 -0.00332
Al2 -0.00585 0.00484 -0.00054
Al3 -0.00075 -0.00933 -0.00034
Al4 -0.00129 -0.00193 0.00038
Al5 0.00018 -0.00440 0.00041
Al6 -0.03278 0.29182 0.02528
Ti1 -0.00099 0.00100 -0.00019
Ti2 0.00116 -0.00218 -0.00120
Ti3 -0.00156 0.00501 -0.00084
Ti4 -0.00013 -0.00080 0.00033
Ti5 -0.00215 0.00184 0.00295
Ti6 0.00021 -0.00119 0.00158
Cl1 -0.00252 -0.00114 0.00008
Cl2 0.03741 -0.06802 -0.08594
Cl3 0.00028 -0.00028 0.00053
Cl4 0.00025 0.00482 -0.00066
Cl5 -0.00095 -0.00017 0.00044
Cl6 0.01692 -0.03794 0.05618
Cl7 -0.00077 -0.00070 -0.00027
Cl8 0.00076 0.00012 0.00102
Cl9 0.00031 -0.00074 -0.00085
Cl10 -0.00049 -0.00014 0.00071
Cl11 0.00070 -0.00017 -0.00039
Cl12 0.00106 -0.00162 0.00135
Cl13 0.00030 0.00115 0.00036
Cl14 -0.00093 -0.00001 -0.00007
Cl15 0.00000 0.00022 0.00009
Cl16 0.00150 0.00019 0.00070
Cl17 0.00020 -0.00100 0.00048
Cl18 0.00179 0.00296 0.00021
Cl19 0.00161 0.00127 -0.00032
Cl20 0.00026 0.00048 -0.00011
Cl21 -0.00041 0.00306 0.00028
Cl22 0.00042 0.00038 0.00001
Cl23 -0.01862 -0.16649 0.00766
Cl24 0.00143 -0.00043 0.00100
Cl25 -0.00056 0.00036 -0.00157
Cl26 -0.00044 0.00292 0.00054
Cl27 0.00056 0.00126 -0.00025
Cl28 -0.00035 0.00144 0.00108
Cl29 0.00050 -0.00003 -0.00012
Cl30 0.00056 0.00039 0.00014
Cl31 -0.00046 -0.00130 -0.00144
Cl32 -0.00059 0.00023 -0.00042
Cl33 -0.00061 -0.00012 -0.00066
Cl34 -0.00065 0.00115 -0.00042
Cl35 -0.00036 -0.00014 -0.00092
Cl36 0.00432 -0.01576 -0.00114
Br1 0.00058 0.00029 -0.00014
Br2 -0.00014 0.00001 0.00083
Br3 0.00077 -0.00274 0.00260
Br4 -0.00084 -0.00009 -0.00065
Br5 0.00153 -0.00143 -0.00104
Br6 0.00021 0.00004 -0.00041
Br7 0.00179 0.00025 0.00046
Br8 -0.00030 -0.00035 -0.00053

Al6 moved by -0.00103 -0.00151 0.01489; energy -82653.039634
Na1 -0.00224 0.00103 -0.00124
Na2 0.00422 -0.00611 -0.00299
Al1 0.00073 0.00189 -0.00056
Al2 -0.00137 -0.00093 -0.00670
Al3 -0.00034 -0.00029 -0.00149
Al4 0.00008 -0.00250 -0.00091
Al5 -0.00072 -0.00059 -0.00287
Al6 0.02193 0.01033 -0.29987
Ti1 0.00119 0.00094 0.00554
Ti2 -0.00219 0.00400 0.00132
Ti3 -0.00032 0.00376 0.00542
Ti4 -0.00015 -0.00023 0.00170
Ti5 -0.00255 -0.00185 0.00372
Ti6 0.00067 -0.00112 0.00571
Cl1 0.00021 -0.00004 0.00038
Cl2 -0.05037 0.07467 0.13289
Cl3 0.00007 -0.00070 0.00017
Cl4 -0.00064 0.00035 -0.00049
Cl5 -0.00015 -0.00050 0.00149
Cl6 0.03472 -0.05630 0.14920
Cl7 -0.00184 -0.00178 -0.00171
Cl8 -0.00121 -0.00005 0.00006
Cl9 0.00055 -0.00095 -0.00133
Cl10 0.00120 -0.00069 0.00015
Cl11 -0.00066 -0.00001 -0.00106
Cl12 0.00127 -0.00148 0.00028
Cl13 0.00011 -0.00155 -0.00036
Cl14 0.00026 0.00079 -0.00127
Cl15 0.00027 -0.00026 -0.00048
Cl16 -0.00129 0.00044 0.00286
Cl17 0.00061 -0.00169 -0.00038
Cl18 0.00076 0.00092 0.00042
Cl19 0.00087 0.00057 0.00057
Cl20 0.00007 0.00065 -0.00076
Cl21 -0.00016 0.00020 0.00048
Cl22 0.00040 0.00026 -0.00005
Cl23 -0.00258 -0.02319 0.01397
Cl24 0.00163 -0.00108 0.00312
Cl25 -0.00127 0.00169 -0.00405
Cl26 0.00029 -0.00028 0.00195
Cl27 0.00055 0.00125 0.00023
Cl28 -0.00005 0.00099 0.00066
Cl29 0.00051 -0.00012 -0.00028
Cl30 0.00041 0.00041 0.00019
Cl31 -0.00081 0.00044 -0.00210
Cl32 -0.00021 0.00142 -0.00029
Cl33 0.00014 0.00025 -0.00145
Cl34 0.00040 0.00062 0.00103
Cl35 -0.00143 0.00082 -0.00055
Cl36 -0.00482 0.00008 0.00828
Br1 -0.00027 0.00145 -0.00245
Br2 0.00064 -0.00111 -0.00121
Br3 -0.00031 -0.00118 -0.00072
Br4 -0.00024 -0.00099 0.00031
Br5 0.00158 -0.00124 -0.00149
Br6 -0.00037 -0.00080 -0.00108
Br7 0.00201 0.00064 0.00065
Br8 0.00024 -0.00125 -0.00252

Al6 moved by 0.00103 0.00151 -0.01489; energy -82653.039658
Na1 -0.00046 -0.00148 0.00279
Na2 -0.00454 0.00686 0.00409
Al1 0.00028 -0.00312 0.00062
Al2 0.00074 0.00366 0.00425
Al3 -0.00093 0.00043 0.00055
Al4 0.00065 0.00318 -0.00124
Al5 -0.00064 -0.00065 0.00361
Al6 -0.02673 0.00103 0.29624
Ti1 -0.00061 -0.00035 -0.00430
Ti2 0.00217 -0.00288 -0.00203
Ti3 0.00142 -0.00082 -0.00510
Ti4 -0.00034 0.00041 -0.00168
Ti5 0.00293 0.00267 -0.00292
Ti6 -0.00217 0.00218 -0.00472
Cl1 -0.00058 -0.00027 -0.00044
Cl2 0.05377 -0.08038 -0.13873
Cl3 0.00045 0.00039 0.00064
Cl4 -0.00082 -0.00067 -0.00154
Cl5 0.00093 0.00158 -0.00179
Cl6 -0.03129 0.05101 -0.13972
Cl7 -0.00003 0.00031 0.00077
Cl8 0.00022 0.00182 0.00043
Cl9 -0.00195 0.00271 0.00165
Cl10 -0.00090 0.00002 0.00099
Cl11 0.00049 -0.00005 -0.00022
Cl12 0.00003 0.00027 0.00002
Cl13 0.00029 0.00139 0.00051
Cl14 -0.00152 -0.00021 0.00084
Cl15 -0.00015 0.00029 0.00061
Cl16 0.00184 -0.00057 -0.00188
Cl17 0.00039 -0.00039 -0.00057
Cl18 0.00099 0.00084 -0.00021
Cl19 0.00065 0.00081 -0.00078
Cl20 0.00065 -0.00006 0.00090
Cl21 0.00021 -0.00009 -0.00084
Cl22 0.00029 -0.00023 0.00025
Cl23 0.00241 0.02205 -0.01397
Cl24 -0.00070 -0.00001 0.00062
Cl25 0.00098 -0.00242 0.00360
Cl26 0.00010 -0.00063 -0.00001
Cl27 -0.00026 -0.00074 -0.00106
Cl28 0.00048 0.00025 0.00094
Cl29 0.00059 -0.00015 0.00010
Cl30 0.00083 -0.00095 0.00115
Cl31 -0.00041 -0.00173 0.00060
Cl32 -0.00111 -0.00121 -0.00006
Cl33 -0.00173 -0.00079 0.00040
Cl34 0.00090 -0.00048 -0.00158
Cl35 0.00090 -0.00188 -0.00056
Cl36 0.00264 -0.00138 -0.00865
Br1 0.00106 -0.00043 0.00138
Br2 -0.00033 0.00017 0.00141
Br3 0.00039 -0.00123 0.00111
Br4 -0.00091 -0.00002 -0.00074
Br5 0.00042 -0.00009 0.00185
Br6 0.00089 0.00083 0.00037
Br7 -0.00149 0.00031 0.00051
Br8 -0.00133 0.00091 0.00158

Ti1 moved by 0.01500 0.00000 0.00001; energy -82653.039285
Na1 -0.00115 -0.00026 0.00072
Na2 0.00024 0.00049 0.00052
Al1 0.00149 -0.00125 0.00061
Al2 0.00059 0.00164 -0.00262
Al3 -0.00129 -0.00003 -0.00037
Al4 0.00102 0.00090 -0.00034
Al5 -0.00003 -0.00113 -0.00031
Al6 -0.00140 0.00131 0.00085
Ti1 -0.34934 -0.01346 -0.00117
Ti2 0.00560 -0.00050 0.00045
Ti3 0.00301 0.00268 -0.00131
Ti4 -0.00230 0.00026 0.00004
Ti5 0.00409 0.00196 0.00126
Ti6 0.00217 -0.00051 -0.00278
Cl1 -0.00068 -0.00019 0.00010
Cl2 0.00140 -0.00123 -0.00099
Cl3 0.03856 0.06170 0.00050
Cl4 -0.00058 -0.00010 -0.00103
Cl5 0.00031 0.00069 -0.00022
Cl6 0.00032 -0.00045 -0.00020
Cl7 -0.00117 -0.00110 -0.00078
Cl8 -0.00077 0.00091 0.00010
Cl9 -0.00117 0.00130 0.00056
Cl10 -0.00274 0.00035 0.00003
Cl11 0.23580 0.00579 0.00481
Cl12 0.00011 -0.00010 -0.00037
Cl13 -0.00058 -0.00054 -0.00039
Cl14 -0.00231 -0.00033 0.00053
Cl15 0.00011 -0.00043 -0.00002
Cl16 -0.00006 -0.00036 0.00114
Cl17 0.00017 -0.00081 -0.00048
Cl18 0.00115 0.00116 0.00020
Cl19 0.00042 0.00078 -0.00004
Cl20 0.00042 -0.00009 0.00012
Cl21 0.00021 0.00006 -0.00036
Cl22 0.00064 0.00058 0.00013
Cl23 0.00025 -0.00023 -0.00031
Cl24 0.00032 -0.00064 0.00210
Cl25 -0.00013 -0.00064 0.00067
Cl26 0.00027 -0.00045 0.00104
Cl27 -0.00012 0.00005 -0.00057
Cl28 -0.00048 0.00150 0.00119
Cl29 0.00196 -0.00015 -0.00012
Cl30 0.00051 -0.00055 0.00030
Cl31 -0.00117 -0.00037 -0.00148
Cl32 -0.00104 -0.00067 -0.00019
Cl33 -0.00255 -0.00005 0.00077
Cl34 0.00029 0.00034 0.00029
Cl35 -0.00066 -0.00073 -0.00072
Cl36 -0.00059 -0.00069 0.00018
Br1 0.03507 -0.02478 0.04577
Br2 -0.00036 0.00005 0.00070
Br3 0.00010 -0.00149 0.00067
Br4 -0.00101 -0.00011 -0.00088
Br5 0.00145 -0.00125 0.00042
Br6 0.00068 0.00038 0.00010
Br7 -0.00147 0.00014 0.00053
Br8 0.03643 -0.02933 -0.04930

Ti1 moved by -0.01500 0.00000 -0.00001; energy -82653.039368
Na1 -0.00155 -0.00019 0.00087
Na2 -0.00058 0.00028 0.00059
Al1 -0.00045 0.00001 -0.00049
Al2 -0.00123 0.00094 0.00013
Al3 0.00000 0.00018 -0.00057
Al4 -0.00028 -0.00021 -0.00179
Al5 -0.00132 -0.00013 0.00103
Al6 0.00350 -0.00106 -0.00088
Ti1 0.33160 0.01340 0.00179
Ti2 -0.00557 0.00152 -0.00116
Ti3 -0.00190 0.00028 0.00160
Ti4 0.00177 -0.00007 -0.00002
Ti5 -0.00372 -0.00110 -0.00042
Ti6 -0.00367 0.00153 0.00369
Cl1 0.00036 -0.00009 -0.00016
Cl2 -0.00123 0.00091 0.00091
Cl3 -0.03715 -0.06297 0.00032
Cl4 -0.00088 -0.00023 -0.00100
Cl5 0.00047 0.00040 -0.00010
Cl6 -0.00015 -0.00021 0.00062
Cl7 -0.00070 -0.00038 -0.00017
Cl8 -0.00021 0.00085 0.00036
Cl9 -0.00023 0.00046 -0.00023
Cl10 0.00301 -0.00099 0.00109
Cl11 -0.21982 -0.00531 -0.00568
Cl12 0.00116 -0.00109 0.00064
Cl13 0.00098 0.00044 0.00052
Cl14 0.00102 0.00089 -0.00094
Cl15 0.00002 0.00044 0.00015
Cl16 0.00059 0.00025 -0.00013
Cl17 0.00083 -0.00126 -0.00049
Cl18 0.00060 0.00061 0.00001
Cl19 0.00108 0.00060 -0.00016
Cl20 0.00030 0.00067 0.00002
Cl21 -0.00016 0.00004 0.00000
Cl22 0.00006 -0.00053 0.00007
Cl23 -0.00027 0.00017 -0.00006
Cl24 0.00060 -0.00043 0.00163
Cl25 -0.00015 -0.00011 -0.00110
Cl26 0.00012 -0.00047 0.00090
Cl27 0.00040 0.00046 -0.00026
Cl28 0.00089 -0.00024 0.00042
Cl29 -0.00084 -0.00011 -0.00005
Cl30 0.00072 0.00001 0.00102
Cl31 -0.00004 -0.00092 -0.00003
Cl32 -0.00028 0.00087 -0.00015
Cl33 0.00094 -0.00047 -0.00179
Cl34 0.00100 -0.00019 -0.00081
Cl35 0.00012 -0.00033 -0.00040
Cl36 -0.00214 -0.00052 -0.00052
Br1 -0.03357 0.02623 -0.04761
Br2 0.00067 -0.00097 -0.00048
Br3 -0.00002 -0.00092 -0.00026
Br4 -0.00015 -0.00089 0.00043
Br5 0.00055 -0.00012 -0.00009
Br6 -0.00016 -0.00030 -0.00077
Br7 0.00200 0.00078 0.00060
Br8 -0.03691 0.02962 0.04939

Ti1 moved by -0.00060 0.01499 -0.00001; energy -82653.039395
Na1 -0.00130 0.00027 0.00083
Na2 -0.00046 -0.00029 0.00049
Al1 -0.00041 0.00103 -0.00052
Al2 0.00025 -0.00308 -0.00207
Al3 -0.00035 0.00095 -0.00079
Al4 0.00178 -0.00279 -0.00068
Al5 -0.00107 0.00129 0.00112
Al6 0.00208 -0.00059 0.00058
Ti1 0.00481 -0.32961 -0.00038
Ti2 -0.00108 -0.00120 -0.00374
Ti3 0.00247 0.00462 -0.00079
Ti4 -0.00078 0.01069 0.00005
Ti5 0.00177 0.00286 0.00105
Ti6 -0.00391 -0.00209 0.00416
Cl1 -0.00037 0.00052 0.00020
Cl2 -0.00056 0.00054 -0.00010
Cl3 0.05964 0.20037 -0.00001
Cl4 -0.00084 -0.00043 -0.00084
Cl5 0.00044 0.00016 0.00006
Cl6 -0.00012 0.00001 0.00007
Cl7 -0.00170 -0.00192 -0.00134
Cl8 -0.00036 0.00060 0.00028
Cl9 -0.00062 0.00069 0.00013
Cl10 0.00220 0.00035 0.00018
Cl11 -0.00477 0.01650 -0.00095
Cl12 0.00119 -0.00120 0.00059
Cl13 0.00001 0.00219 0.00037
Cl14 -0.00190 -0.00032 0.00070
Cl15 0.00080 -0.00220 -0.00184
Cl16 -0.00070 0.00305 0.00144
Cl17 0.00082 -0.00173 -0.00064
Cl18 0.00058 0.00015 -0.00001
Cl19 0.00100 0.00028 -0.00019
Cl20 0.00122 -0.00193 0.00199
Cl21 -0.00002 -0.00036 -0.00013
Cl22 -0.00130 -0.00497 0.00005
Cl23 -0.00011 0.00002 -0.00037
Cl24 0.00032 -0.00010 0.00208
Cl25 -0.00054 0.00030 -0.00173
Cl26 0.00026 -0.00079 0.00109
Cl27 0.00003 0.00078 -0.00044
Cl28 0.00062 0.00024 0.00035
Cl29 0.00081 -0.00059 -0.00011
Cl30 -0.00012 0.00129 -0.00020
Cl31 -0.00043 -0.00063 -0.00097
Cl32 -0.00136 -0.00211 -0.00015
Cl33 0.00183 0.00162 -0.00239
Cl34 0.00091 -0.00056 -0.00087
Cl35 -0.00031 0.00083 0.00016
Cl36 -0.00146 0.00063 -0.00041
Br1 -0.02699 0.05296 -0.06916
Br2 -0.00085 0.00006 0.00137
Br3 0.00035 -0.00170 0.00087
Br4 -0.00003 -0.00135 0.00131
Br5 0.00064 -0.00084 -0.00012
Br6 0.00079 0.00055 0.00042
Br7 -0.00065 0.00153 0.00093
Br8 -0.03213 0.05553 0.06908

Ti1 moved by 0.00060 -0.01499 0.00001; energy -82653.039322
Na1 -0.00140 -0.00072 0.00075
Na2 0.00012 0.00107 0.00063
Al1 0.00143 -0.00227 0.00061
Al2 -0.00094 0.00571 -0.00037
Al3 -0.00092 -0.00079 -0.00014
Al4 -0.00108 0.00351 -0.00147
Al5 -0.00030 -0.00254 -0.00039
Al6 0.00007 0.00081 -0.00064
Ti1 0.00438 0.34337 0.00138
Ti2 0.00107 0.00238 0.00304
Ti3 -0.00138 -0.00171 0.00109
Ti4 0.00033 -0.01055 -0.00004
Ti5 -0.00141 -0.00210 -0.00027
Ti6 0.00245 0.00323 -0.00318
Cl1 0.00006 -0.00081 -0.00027
Cl2 0.00070 -0.00084 0.00006
Cl3 -0.06443 -0.21379 0.00085
Cl4 -0.00062 0.00009 -0.00119
Cl5 0.00035 0.00093 -0.00037
Cl6 0.00029 -0.00066 0.00036
Cl7 -0.00016 0.00045 0.00040
Cl8 -0.00061 0.00117 0.00019
Cl9 -0.00079 0.00108 0.00021
Cl10 -0.00194 -0.00103 0.00096
Cl11 0.00356 -0.01686 -0.00035
Cl12 0.00009 0.00000 -0.00030
Cl13 0.00041 -0.00239 -0.00022
Cl14 0.00063 0.00091 -0.00113
Cl15 -0.00068 0.00226 0.00198
Cl16 0.00125 -0.00318 -0.00048
Cl17 0.00018 -0.00034 -0.00032
Cl18 0.00117 0.00161 0.00021
Cl19 0.00051 0.00110 -0.00001
Cl20 -0.00051 0.00255 -0.00186
Cl21 0.00007 0.00047 -0.00023
Cl22 0.00199 0.00500 0.00014
Cl23 0.00008 -0.00007 0.00000
Cl24 0.00061 -0.00097 0.00164
Cl25 0.00025 -0.00105 0.00129
Cl26 0.00013 -0.00013 0.00085
Cl27 0.00026 -0.00028 -0.00039
Cl28 -0.00019 0.00099 0.00125
Cl29 0.00026 0.00033 -0.00007
Cl30 0.00136 -0.00185 0.00155
Cl31 -0.00078 -0.00065 -0.00052
Cl32 0.00005 0.00236 -0.00020
Cl33 -0.00348 -0.00219 0.00138
Cl34 0.00039 0.00071 0.00033
Cl35 -0.00021 -0.00190 -0.00129
Cl36 -0.00128 -0.00185 0.00007
Br1 0.02677 -0.05190 0.06594
Br2 0.00118 -0.00101 -0.00119
Br3 -0.00027 -0.00070 -0.00047
Br4 -0.00112 0.00034 -0.00174
Br5 0.00136 -0.00049 0.00050
Br6 -0.00026 -0.00054 -0.00115
Br7 0.00118 -0.00058 0.00022
Br8 0.02981 -0.05561 -0.06760

Ti1 moved by -0.00103 -0.00151 0.01489; energy -82653.039646
Na1 -0.00127 -0.00017 0.00195
Na2 0.00014 0.00009 0.00231
Al1 0.00168 -0.00233 0.00403
Al2 -0.00179 0.00021 0.00576
Al3 -0.00027 -0.00039 0.00127
Al4 -0.00019 0.00125 0.00444
Al5 -0.00130 0.00006 0.00382
Al6 0.00242 0.00098 0.00496
Ti1 0.02760 0.02887 -0.29543
Ti2 0.00050 -0.00246 -0.00188
Ti3 -0.00117 -0.00175 -0.00009
Ti4 0.00000 -0.00093 -0.00185
Ti5 0.00051 0.00111 -0.00285
Ti6 -0.00166 0.00308 0.00167
Cl1 0.00078 0.00012 -0.00127
Cl2 -0.00027 -0.00055 -0.00199
Cl3 -0.00886 -0.02598 0.01691
Cl4 -0.00087 0.00006 -0.00153
Cl5 0.00063 0.00148 -0.00207
Cl6 -0.00043 0.00021 -0.00180
Cl7 -0.00002 0.00030 0.00062
Cl8 -0.00105 0.00073 -0.00100
Cl9 -0.00124 0.00156 0.00078
Cl10 -0.00025 -0.00062 0.00091
Cl11 -0.01206 -0.00208 0.01615
Cl12 -0.00048 0.00062 -0.00163
Cl13 0.00069 0.00199 0.00028
Cl14 0.00093 0.00080 -0.00118
Cl15 -0.00029 0.00057 0.00115
Cl16 0.00108 0.00004 -0.00201
Cl17 0.00036 -0.00082 -0.00114
Cl18 0.00073 0.00061 -0.00033
Cl19 0.00116 0.00062 -0.00075
Cl20 0.00048 0.00021 0.00076
Cl21 0.00006 -0.00005 -0.00068
Cl22 0.00050 0.00041 0.00011
Cl23 -0.00037 -0.00073 -0.00107
Cl24 0.00105 0.00071 -0.00110
Cl25 -0.00013 -0.00024 -0.00098
Cl26 -0.00005 -0.00017 -0.00002
Cl27 -0.00027 -0.00030 -0.00182
Cl28 0.00098 -0.00030 0.00068
Cl29 0.00039 -0.00010 0.00016
Cl30 0.00019 -0.00068 -0.00137
Cl31 0.00040 -0.00159 0.00042
Cl32 -0.00081 -0.00063 -0.00006
Cl33 -0.00072 -0.00063 -0.00031
Cl34 0.00132 -0.00068 -0.00194
Cl35 -0.00042 -0.00140 -0.00228
Cl36 -0.00175 -0.00048 -0.00125
Br1 0.04553 -0.06586 0.13535
Br2 -0.00036 0.00021 0.00165
Br3 -0.00030 -0.00060 -0.00069
Br4 -0.00071 -0.00029 -0.00047
Br5 0.00147 0.00002 0.00248
Br6 0.00038 -0.00088 -0.00125
Br7 -0.00065 0.00137 0.00067
Br8 -0.05194 0.06545 0.12484

Ti1 moved by 0.00103 0.00151 -0.01489; energy -82653.039615
Na1 -0.00143 -0.00027 -0.00036
Na2 -0.00048 0.00067 -0.00120
Al1 -0.00068 0.00112 -0.00394
Al2 0.00109 0.00237 -0.00819
Al3 -0.00100 0.00053 -0.00222
Al4 0.00090 -0.00058 -0.00660
Al5 -0.00006 -0.00130 -0.00310
Al6 -0.00025 -0.00073 -0.00499
Ti1 -0.01920 -0.03869 0.29889
Ti2 -0.00052 0.00358 0.00110
Ti3 0.00226 0.00471 0.00042
Ti4 -0.00048 0.00116 0.00187
Ti5 -0.00019 -0.00029 0.00362
Ti6 0.00016 -0.00201 -0.00063
Cl1 -0.00108 -0.00040 0.00121
Cl2 0.00041 0.00024 0.00193
Cl3 0.00940 0.02665 -0.01649
Cl4 -0.00060 -0.00039 -0.00050
Cl5 0.00015 -0.00040 0.00176
Cl6 0.00060 -0.00086 0.00222
Cl7 -0.00185 -0.00178 -0.00158
Cl8 0.00007 0.00103 0.00147
Cl9 -0.00015 0.00020 -0.00046
Cl10 0.00055 -0.00005 0.00024
Cl11 0.01074 0.00228 -0.01741
Cl12 0.00177 -0.00184 0.00193
Cl13 -0.00029 -0.00214 -0.00012
Cl14 -0.00220 -0.00022 0.00076
Cl15 0.00042 -0.00055 -0.00102
Cl16 -0.00052 -0.00014 0.00298
Cl17 0.00064 -0.00127 0.00018
Cl18 0.00101 0.00115 0.00054
Cl19 0.00036 0.00076 0.00055
Cl20 0.00024 0.00037 -0.00061
Cl21 -0.00001 0.00016 0.00033
Cl22 0.00019 -0.00042 0.00008
Cl23 0.00034 0.00066 0.00070
Cl24 -0.00012 -0.00178 0.00482
Cl25 -0.00017 -0.00049 0.00051
Cl26 0.00044 -0.00075 0.00197
Cl27 0.00057 0.00082 0.00099
Cl28 -0.00055 0.00153 0.00092
Cl29 0.00070 -0.00016 -0.00033
Cl30 0.00105 0.00016 0.00273
Cl31 -0.00160 0.00029 -0.00189
Cl32 -0.00051 0.00085 -0.00029
Cl33 -0.00087 0.00009 -0.00075
Cl34 -0.00002 0.00082 0.00141
Cl35 -0.00009 0.00035 0.00118
Cl36 -0.00100 -0.00073 0.00089
Br1 -0.04838 0.07163 -0.14335
Br2 0.00064 -0.00114 -0.00143
Br3 0.00038 -0.00180 0.00109
Br4 -0.00043 -0.00073 0.00007
Br5 0.00057 -0.00136 -0.00213
Br6 0.00014 0.00090 0.00054
Br7 0.00119 -0.00042 0.00048
Br8 0.04779 -0.06138 -0.12071

Ti2 moved by 0.01500 0.00000 0.00001; energy -82653.039341
Na1 -0.00175 -0.00027 0.00073
Na2 -0.00128 0.00043 0.00043
Al1 0.00088 -0.00071 0.00016
Al2 0.00213 0.00188 -0.00085
Al3 -0.00033 0.00247 -0.00337
Al4 0.00140 0.00101 -0.00046
Al5 0.00107 -0.00042 0.00036
Al6 0.00263 -0.00098 -0.00221
Ti1 0.00585 -0.00050 0.00144
Ti2 -0.33551 -0.00847 -0.00273
Ti3 -0.00099 0.00061 -0.00052
Ti4 0.00451 0.00215 0.00135
Ti5 -0.00172 0.00013 0.00047
Ti6 -0.00585 0.00060 -0.00009
Cl1 -0.00109 -0.00043 -0.00041
Cl2 -0.00073 0.00032 0.00136
Cl3 -0.00050 -0.00077 -0.00006
Cl4 0.00026 -0.00125 0.00010
Cl5 0.00015 0.00053 -0.00018
Cl6 0.00006 -0.00031 0.00088
Cl7 -0.00014 0.00003 0.00024
Cl8 -0.00056 0.00090 0.00014
Cl9 -0.00075 0.00099 0.00029
Cl10 0.22179 0.00698 -0.00123
Cl11 -0.00296 0.00059 -0.00122
Cl12 0.00054 -0.00055 0.00008
Cl13 0.03587 0.06053 -0.00015
Cl14 -0.00004 0.00051 -0.00058
Cl15 -0.00046 -0.00058 0.00020
Cl16 -0.00028 0.00007 0.00089
Cl17 0.00041 -0.00100 -0.00053
Cl18 -0.00006 0.00028 0.00023
Cl19 -0.00003 0.00097 -0.00031
Cl20 -0.00030 0.00061 -0.00082
Cl21 0.00105 -0.00029 0.00131
Cl22 -0.00007 -0.00093 0.00007
Cl23 -0.00007 0.00060 0.00016
Cl24 0.00011 -0.00062 0.00187
Cl25 0.00008 -0.00048 0.00009
Cl26 0.00045 -0.00100 0.00181
Cl27 -0.00030 -0.00020 -0.00107
Cl28 0.00094 -0.00026 0.00137
Cl29 -0.00150 -0.00097 -0.00047
Cl30 0.00033 -0.00027 0.00041
Cl31 -0.00054 -0.00092 -0.00071
Cl32 -0.00027 0.00089 -0.00021
Cl33 0.00260 0.00044 -0.00154
Cl34 0.00031 0.00009 -0.00013
Cl35 -0.00032 -0.00072 -0.00075
Cl36 -0.00216 -0.00086 -0.00005
Br1 0.00003 0.00083 -0.00107
Br2 0.03614 -0.02892 -0.04911
Br3 0.00019 -0.00139 0.00049
Br4 0.03831 -0.03182 0.05269
Br5 0.00103 -0.00092 0.00013
Br6 0.00098 0.00053 0.00035
Br7 0.00152 0.00046 0.00058
Br8 -0.00106 0.00033 0.00018

Ti2 moved by -0.01500 0.00000 -0.00001; energy -82653.039251
Na1 -0.00094 -0.00017 0.00085
Na2 0.00095 0.00034 0.00068
Al1 0.00013 -0.00052 -0.00007
Al2 -0.00288 0.00072 -0.00156
Al3 -0.00095 -0.00236 0.00247
Al4 -0.00071 -0.00034 -0.00169
Al5 -0.00248 -0.00082 0.00037
Al6 -0.00049 0.00123 0.00219
Ti1 -0.00532 0.00121 -0.00019
Ti2 0.35370 0.01084 0.00169
Ti3 0.00211 0.00235 0.00085
Ti4 -0.00503 -0.00204 -0.00140
Ti5 0.00210 0.00067 0.00032
Ti6 0.00445 0.00047 0.00110
Cl1 0.00081 0.00015 0.00036
Cl2 0.00089 -0.00065 -0.00144
Cl3 0.00101 0.00038 0.00089
Cl4 -0.00173 0.00093 -0.00217
Cl5 0.00064 0.00055 -0.00013
Cl6 0.00011 -0.00035 -0.00047
Cl7 -0.00175 -0.00153 -0.00121
Cl8 -0.00042 0.00086 0.00033
Cl9 -0.00064 0.00076 0.00004
Cl10 -0.23772 -0.00836 0.00248
Cl11 0.00282 -0.00069 -0.00004
Cl12 0.00074 -0.00065 0.00021
Cl13 -0.03639 -0.05990 0.00030
Cl14 -0.00124 0.00007 0.00016
Cl15 0.00059 0.00065 -0.00003
Cl16 0.00084 -0.00022 0.00004
Cl17 0.00060 -0.00109 -0.00043
Cl18 0.00182 0.00149 -0.00003
Cl19 0.00156 0.00040 0.00012
Cl20 0.00102 -0.00002 0.00098
Cl21 -0.00100 0.00042 -0.00170
Cl22 0.00077 0.00099 0.00013
Cl23 0.00005 -0.00067 -0.00054
Cl24 0.00083 -0.00044 0.00184
Cl25 -0.00037 -0.00026 -0.00056
Cl26 -0.00007 0.00009 0.00011
Cl27 0.00061 0.00072 0.00026
Cl28 -0.00053 0.00152 0.00022
Cl29 0.00262 0.00074 0.00032
Cl30 0.00092 -0.00028 0.00093
Cl31 -0.00066 -0.00036 -0.00077
Cl32 -0.00105 -0.00069 -0.00013
Cl33 -0.00425 -0.00101 0.00054
Cl34 0.00100 0.00005 -0.00041
Cl35 -0.00019 -0.00033 -0.00036
Cl36 -0.00057 -0.00036 -0.00030
Br1 0.00077 0.00018 0.00002
Br2 -0.03643 0.02740 0.04834
Br3 -0.00011 -0.00101 -0.00010
Br4 -0.03999 0.03007 -0.05193
Br5 0.00097 -0.00040 0.00023
Br6 -0.00048 -0.00051 -0.00107
Br7 -0.00099 0.00050 0.00057
Br8 -0.00002 -0.00069 -0.00117

Ti2 moved by -0.00060 0.01499 -0.00001; energy -82653.039337
Na1 -0.00118 0.00056 0.00081
Na2 -0.00015 -0.00107 0.00057
Al1 0.00061 0.00071 0.00031
Al2 0.00167 -0.00182 0.00064
Al3 0.00069 -0.00119 -0.00285
Al4 -0.00083 -0.00212 -0.00188
Al5 -0.00165 0.00157 0.00026
Al6 0.00034 0.00289 0.00378
Ti1 -0.00095 -0.00152 -0.00271
Ti2 -0.00012 -0.34216 0.00396
Ti3 0.00143 0.00418 0.00059
Ti4 0.00110 0.00271 0.00095
Ti5 0.00004 0.01040 0.00043
Ti6 -0.00065 -0.00575 0.00118
Cl1 -0.00104 0.00193 -0.00080
Cl2 0.00066 -0.00144 -0.00237
Cl3 0.00010 0.00220 0.00073
Cl4 -0.00152 0.00106 -0.00039
Cl5 0.00046 0.00004 0.00026
Cl6 0.00000 -0.00027 -0.00095
Cl7 -0.00180 -0.00185 -0.00121
Cl8 -0.00067 0.00034 -0.00006
Cl9 -0.00026 0.00030 -0.00002
Cl10 -0.00069 0.01685 0.00046
Cl11 0.00197 0.00065 -0.00098
Cl12 0.00074 -0.00096 0.00020
Cl13 0.06173 0.21460 -0.00123
Cl14 -0.00118 -0.00025 0.00031
Cl15 0.00040 -0.00034 -0.00066
Cl16 0.00045 0.00191 -0.00011
Cl17 0.00064 -0.00152 -0.00062
Cl18 0.00077 0.00058 0.00019
Cl19 0.00118 0.00020 -0.00005
Cl20 0.00054 0.00034 -0.00013
Cl21 -0.00091 0.00037 0.00081
Cl22 -0.00024 -0.00213 0.00008
Cl23 -0.00016 -0.00151 -0.00079
Cl24 0.00039 0.00030 0.00098
Cl25 -0.00012 -0.00021 -0.00009
Cl26 0.00025 -0.00061 0.00167
Cl27 0.00087 0.00149 0.00085
Cl28 -0.00111 0.00226 0.00019
Cl29 -0.00060 0.00045 0.00015
Cl30 0.00085 0.00011 0.00089
Cl31 0.00026 -0.00267 0.00103
Cl32 -0.00248 -0.00482 -0.00015
Cl33 -0.00087 0.00041 -0.00147
Cl34 0.00082 -0.00072 -0.00065
Cl35 -0.00039 0.00025 -0.00044
Cl36 -0.00097 -0.00055 -0.00061
Br1 0.00087 -0.00032 0.00098
Br2 -0.02923 0.05208 0.06525
Br3 0.00009 -0.00129 0.00020
Br4 -0.03249 0.05355 -0.06742
Br5 0.00177 -0.00242 -0.00158
Br6 0.00185 0.00373 0.00018
Br7 0.00039 0.00028 0.00060
Br8 -0.00161 0.00025 0.00080

Ti2 moved by 0.00060 -0.01499 0.00001; energy -82653.039385
Na1 -0.00152 -0.00100 0.00078
Na2 -0.00020 0.00183 0.00054
Al1 0.00041 -0.00193 -0.00020
Al2 -0.00229 0.00434 -0.00311
Al3 -0.00196 0.00139 0.00191
Al4 0.00154 0.00278 -0.00027
Al5 0.00030 -0.00278 0.00048
Al6 0.00180 -0.00265 -0.00379
Ti1 0.00151 0.00207 0.00395
Ti2 -0.00844 0.32991 -0.00460
Ti3 -0.00035 -0.00123 -0.00029
Ti4 -0.00161 -0.00248 -0.00091
Ti5 0.00026 -0.00956 0.00036
Ti6 -0.00088 0.00673 -0.00017
Cl1 0.00069 -0.00221 0.00072
Cl2 -0.00050 0.00111 0.00228
Cl3 0.00040 -0.00248 0.00008
Cl4 0.00005 -0.00141 -0.00163
Cl5 0.00032 0.00104 -0.00057
Cl6 0.00017 -0.00038 0.00136
Cl7 -0.00007 0.00038 0.00027
Cl8 -0.00030 0.00142 0.00052
Cl9 -0.00113 0.00146 0.00035
Cl10 0.00205 -0.01716 0.00067
Cl11 -0.00209 -0.00070 -0.00029
Cl12 0.00054 -0.00024 0.00009
Cl13 -0.05621 -0.20143 0.00120
Cl14 -0.00008 0.00084 -0.00074
Cl15 -0.00026 0.00035 0.00077
Cl16 0.00007 -0.00199 0.00112
Cl17 0.00036 -0.00057 -0.00034
Cl18 0.00098 0.00117 0.00001
Cl19 0.00033 0.00117 -0.00015
Cl20 0.00018 0.00024 0.00028
Cl21 0.00098 -0.00028 -0.00118
Cl22 0.00092 0.00214 0.00012
Cl23 0.00013 0.00144 0.00042
Cl24 0.00053 -0.00136 0.00274
Cl25 -0.00017 -0.00053 -0.00037
Cl26 0.00014 -0.00032 0.00027
Cl27 -0.00057 -0.00097 -0.00166
Cl28 0.00152 -0.00101 0.00140
Cl29 0.00172 -0.00072 -0.00033
Cl30 0.00039 -0.00065 0.00045
Cl31 -0.00146 0.00136 -0.00251
Cl32 0.00117 0.00505 -0.00020
Cl33 -0.00070 -0.00095 0.00041
Cl34 0.00048 0.00085 0.00011
Cl35 -0.00014 -0.00129 -0.00068
Cl36 -0.00176 -0.00066 0.00026
Br1 -0.00007 0.00134 -0.00205
Br2 0.03063 -0.05311 -0.06725
Br3 -0.00001 -0.00112 0.00020
Br4 0.03259 -0.05473 0.06931
Br5 0.00024 0.00106 0.00195
Br6 -0.00131 -0.00366 -0.00084
Br7 0.00019 0.00068 0.00055
Br8 0.00050 -0.00059 -0.00174

Ti2 moved by -0.00103 -0.00151 0.01489; energy -82653.039621
Na1 -0.00162 -0.00082 0.00215
Na2 -0.00084 0.00122 0.00358
Al1 0.00014 -0.00077 0.00266
Al2 0.00258 0.00427 0.00117
Al3 -0.00237 -0.00303 0.00288
Al4 0.00133 0.00132 0.00400
Al5 0.00148 -0.00416 0.00086
Al6 0.00130 0.00075 0.00152
Ti1 0.00081 -0.00279 -0.00084
Ti2 0.01848 0.04423 -0.29761
Ti3 0.00229 0.00353 0.00302
Ti4 0.00005 0.00073 -0.00438
Ti5 0.00030 -0.00108 -0.00177
Ti6 0.00156 -0.00195 0.01008
Cl1 -0.00141 -0.00130 -0.00010
Cl2 0.00024 -0.00072 -0.00052
Cl3 0.00079 0.00196 0.00063
Cl4 0.00047 0.00083 -0.00176
Cl5 0.00036 0.00144 -0.00142
Cl6 -0.00001 -0.00036 -0.00067
Cl7 -0.00248 -0.00244 -0.00203
Cl8 -0.00064 0.00079 -0.00062
Cl9 -0.00016 0.00031 -0.00025
Cl10 -0.01712 -0.00292 0.01676
Cl11 -0.00050 -0.00032 -0.00028
Cl12 0.00045 -0.00037 -0.00064
Cl13 -0.00884 -0.02786 0.01638
Cl14 -0.00091 0.00007 -0.00002
Cl15 0.00003 0.00113 0.00297
Cl16 -0.00095 -0.00184 0.00020
Cl17 0.00080 -0.00133 -0.00138
Cl18 0.00097 0.00185 0.00008
Cl19 -0.00008 0.00184 -0.00070
Cl20 0.00153 -0.00074 0.00142
Cl21 0.00144 0.00107 -0.00058
Cl22 0.00026 -0.00065 0.00022
Cl23 -0.00013 -0.00023 -0.00042
Cl24 0.00047 -0.00015 0.00039
Cl25 -0.00109 0.00114 -0.00375
Cl26 -0.00023 0.00065 -0.00100
Cl27 -0.00086 -0.00077 -0.00281
Cl28 0.00056 0.00031 -0.00066
Cl29 -0.00065 0.00035 0.00027
Cl30 -0.00007 0.00024 -0.00123
Cl31 -0.00042 -0.00077 0.00008
Cl32 -0.00038 0.00090 -0.00014
Cl33 -0.00097 0.00045 -0.00189
Cl34 0.00031 0.00097 0.00046
Cl35 0.00007 -0.00118 -0.00187
Cl36 -0.00201 -0.00139 -0.00047
Br1 0.00027 0.00077 -0.00087
Br2 -0.04867 0.06011 0.12371
Br3 -0.00033 -0.00055 -0.00106
Br4 0.05515 -0.07348 0.13444
Br5 0.00056 -0.00010 0.00147
Br6 -0.00042 -0.00023 -0.00126
Br7 0.00024 0.00049 0.00068
Br8 -0.00110 0.00061 0.00097

Ti2 moved by 0.00103 0.00151 -0.01489; energy -82653.039639
Na1 -0.00108 0.00037 -0.00057
Na2 0.00049 -0.00043 -0.00246
Al1 0.00088 -0.00047 -0.00256
Al2 -0.00321 -0.00168 -0.00368
Al3 0.00107 0.00314 -0.00383
Al4 -0.00058 -0.00061 -0.00613
Al5 -0.00284 0.00290 -0.00014
Al6 0.00085 -0.00053 -0.00160
Ti1 -0.00023 0.00340 0.00215
Ti2 -0.02667 -0.03286 0.29622
Ti3 -0.00121 -0.00060 -0.00269
Ti4 -0.00052 -0.00056 0.00442
Ti5 0.00003 0.00183 0.00255
Ti6 -0.00309 0.00304 -0.00914
Cl1 0.00106 0.00099 0.00005
Cl2 -0.00009 0.00041 0.00048
Cl3 -0.00028 -0.00229 0.00018
Cl4 -0.00191 -0.00114 -0.00027
Cl5 0.00042 -0.00035 0.00111
Cl6 0.00018 -0.00030 0.00110
Cl7 0.00062 0.00098 0.00109
Cl8 -0.00034 0.00097 0.00109
Cl9 -0.00123 0.00145 0.00058
Cl10 0.01849 0.00202 -0.01582
Cl11 0.00033 0.00025 -0.00100
Cl12 0.00083 -0.00083 0.00093
Cl13 0.00924 0.02674 -0.01589
Cl14 -0.00035 0.00052 -0.00042
Cl15 0.00006 -0.00110 -0.00283
Cl16 0.00147 0.00173 0.00082
Cl17 0.00020 -0.00074 0.00042
Cl18 0.00078 -0.00008 0.00012
Cl19 0.00158 -0.00046 0.00050
Cl20 -0.00083 0.00134 -0.00129
Cl21 -0.00137 -0.00095 0.00023
Cl22 0.00043 0.00068 -0.00003
Cl23 0.00010 0.00017 0.00006
Cl24 0.00045 -0.00093 0.00334
Cl25 0.00081 -0.00189 0.00331
Cl26 0.00062 -0.00156 0.00294
Cl27 0.00113 0.00127 0.00196
Cl28 -0.00013 0.00093 0.00228
Cl29 0.00175 -0.00062 -0.00045
Cl30 0.00131 -0.00079 0.00257
Cl31 -0.00078 -0.00051 -0.00157
Cl32 -0.00092 -0.00063 -0.00021
Cl33 -0.00061 -0.00100 0.00086
Cl34 0.00099 -0.00082 -0.00099
Cl35 -0.00060 0.00012 0.00075
Cl36 -0.00074 0.00017 0.00014
Br1 0.00052 0.00026 -0.00023
Br2 0.05216 -0.06549 -0.12904
Br3 0.00041 -0.00185 0.00145
Br4 -0.05238 0.06782 -0.12880
Br5 0.00145 -0.00122 -0.00110
Br6 0.00094 0.00024 0.00057
Br7 0.00032 0.00047 0.00047
Br8 0.00003 -0.00096 -0.00195

Ti3 moved by 0.01500 0.00000 0.00001; energy -82653.039208
Na1 -0.00539 -0.00004 0.00263
Na2 -0.00064 -0.00011 -0.00019
Al1 0.00903 -0.00196 -0.00193
Al2 0.00033 0.00159 -0.00173
Al3 0.00017 -0.00102 0.00142
Al4 0.00211 -0.00154 -0.00164
Al5 0.00027 -0.00074 0.00074
Al6 0.00111 0.00224 -0.00067
Ti1 0.00274 0.00232 -0.00071
Ti2 -0.00155 0.00138 0.00137
Ti3 -0.35653 -0.01522 0.01909
Ti4 0.00442 -0.00214 -0.00032
Ti5 -0.00540 0.00001 0.00297
Ti6 -0.00306 -0.00019 0.00021
Cl1 -0.00049 -0.00015 0.00016
Cl2 0.00011 -0.00041 0.00013
Cl3 -0.00010 -0.00125 0.00046
Cl4 -0.00068 0.00061 -0.00123
Cl5 -0.00050 0.00054 0.00014
Cl6 0.00071 -0.00123 0.00113
Cl7 0.07359 0.07227 0.06420
Cl8 -0.00174 0.00054 0.00127
Cl9 0.10383 -0.09233 -0.05248
Cl10 0.00122 -0.00029 0.00063
Cl11 -0.00160 -0.00074 -0.00033
Cl12 -0.00256 0.00095 -0.00075
Cl13 0.00013 -0.00052 0.00003
Cl14 0.13318 0.07091 -0.07925
Cl15 -0.00033 0.00029 0.00053
Cl16 0.00010 -0.00006 0.00068
Cl17 -0.00113 -0.00125 0.00189
Cl18 0.00048 0.00092 -0.00006
Cl19 0.00047 0.00066 0.00000
Cl20 -0.00073 0.00109 -0.00096
Cl21 0.00002 0.00012 -0.00063
Cl22 -0.00039 0.00059 0.00047
Cl23 -0.00012 -0.00120 -0.00082
Cl24 -0.00001 -0.00059 0.00234
Cl25 0.00017 -0.00044 0.00002
Cl26 -0.00045 0.00077 -0.00085
Cl27 0.00017 0.00081 0.00001
Cl28 0.00066 0.00051 0.00080
Cl29 -0.00121 0.00046 0.00078
Cl30 0.00012 0.00010 0.00039
Cl31 -0.00058 -0.00062 -0.00112
Cl32 -0.00037 0.00149 -0.00104
Cl33 0.00009 0.00012 -0.00097
Cl34 0.00049 0.00010 -0.00034
Cl35 -0.00117 0.00070 -0.00033
Cl36 -0.00149 -0.00099 -0.00006
Br1 0.00051 0.00005 -0.00006
Br2 0.00088 -0.00093 -0.00127
Br3 0.04560 -0.03541 0.04698
Br4 -0.00076 -0.00031 -0.00059
Br5 0.00245 -0.00159 -0.00255
Br6 0.00087 0.00062 0.00026
Br7 0.00390 0.00048 0.00105
Br8 -0.00084 0.00006 0.00014

Ti3 moved by -0.01500 0.00000 -0.00001; energy -82653.039180
Na1 0.00266 -0.00041 -0.00104
Na2 0.00030 0.00088 0.00130
Al1 -0.00799 0.00072 0.00196
Al2 -0.00100 0.00098 -0.00073
Al3 -0.00143 0.00117 -0.00234
Al4 -0.00139 0.00223 -0.00050
Al5 -0.00163 -0.00050 -0.00001
Al6 0.00104 -0.00199 0.00063
Ti1 -0.00216 -0.00173 0.00199
Ti2 0.00155 -0.00028 -0.00211
Ti3 0.35990 0.02404 -0.02230
Ti4 -0.00494 0.00235 0.00035
Ti5 0.00574 0.00085 -0.00216
Ti6 0.00157 0.00125 0.00076
Cl1 0.00018 -0.00013 -0.00022
Cl2 0.00004 0.00010 -0.00019
Cl3 0.00062 0.00093 0.00035
Cl4 -0.00078 -0.00095 -0.00081
Cl5 0.00127 0.00054 -0.00043
Cl6 -0.00054 0.00057 -0.00071
Cl7 -0.07460 -0.07118 -0.06269
Cl8 0.00078 0.00123 -0.00078
Cl9 -0.10250 0.08940 0.05030
Cl10 -0.00093 -0.00038 0.00051
Cl11 0.00144 0.00069 -0.00095
Cl12 0.00383 -0.00217 0.00106
Cl13 0.00027 0.00036 0.00012
Cl14 -0.14002 -0.07491 0.08383
Cl15 0.00046 -0.00027 -0.00041
Cl16 0.00043 -0.00005 0.00032
Cl17 0.00210 -0.00086 -0.00278
Cl18 0.00126 0.00083 0.00027
Cl19 0.00103 0.00072 -0.00020
Cl20 0.00145 -0.00051 0.00111
Cl21 0.00003 -0.00001 0.00027
Cl22 0.00109 -0.00058 -0.00029
Cl23 0.00009 0.00114 0.00045
Cl24 0.00094 -0.00048 0.00139
Cl25 -0.00045 -0.00030 -0.00047
Cl26 0.00084 -0.00168 0.00277
Cl27 0.00012 -0.00030 -0.00083
Cl28 -0.00024 0.00074 0.00081
Cl29 0.00233 -0.00075 -0.00099
Cl30 0.00111 -0.00064 0.00094
Cl31 -0.00062 -0.00067 -0.00037
Cl32 -0.00095 -0.00130 0.00069
Cl33 -0.00169 -0.00067 -0.00007
Cl34 0.00082 0.00005 -0.00019
Cl35 0.00065 -0.00176 -0.00078
Cl36 -0.00125 -0.00022 -0.00029
Br1 0.00029 0.00099 -0.00103
Br2 -0.00058 -0.00001 0.00149
Br3 -0.04567 0.03388 -0.04794
Br4 -0.00039 -0.00071 0.00017
Br5 -0.00044 0.00027 0.00282
Br6 -0.00035 -0.00058 -0.00097
Br7 -0.00335 0.00048 0.00009
Br8 -0.00024 -0.00040 -0.00111

Ti3 moved by -0.00060 0.01499 -0.00001; energy -82653.039341
Na1 0.00145 -0.00064 -0.00303
Na2 0.00007 0.00162 0.00149
Al1 -0.00147 -0.01036 0.00132
Al2 -0.00058 0.00164 -0.00045
Al3 -0.00114 0.00170 -0.00231
Al4 -0.00105 0.00419 -0.00023
Al5 -0.00083 -0.00054 -0.00127
Al6 0.00161 -0.00349 0.00198
Ti1 0.00139 0.00345 -0.00217
Ti2 -0.00082 0.00320 0.00186
Ti3 -0.00753 -0.34045 -0.03169
Ti4 -0.00187 -0.00277 0.00258
Ti5 -0.00007 -0.00687 -0.00341
Ti6 -0.00128 0.00868 0.00164
Cl1 0.00005 -0.00026 -0.00029
Cl2 0.00007 0.00009 -0.00052
Cl3 -0.00033 -0.00213 0.00047
Cl4 -0.00082 -0.00125 -0.00093
Cl5 0.00055 0.00100 0.00040
Cl6 -0.00062 0.00105 -0.00172
Cl7 0.06913 0.10316 0.08086
Cl8 0.00030 0.00320 -0.00057
Cl9 -0.09278 0.12021 0.05673
Cl10 0.00072 -0.00046 0.00059
Cl11 -0.00059 -0.00032 -0.00050
Cl12 0.00273 0.00239 -0.00120
Cl13 -0.00023 -0.00173 0.00006
Cl14 0.06824 0.06004 -0.04412
Cl15 0.00045 -0.00053 -0.00097
Cl16 0.00037 -0.00035 0.00021
Cl17 -0.00202 0.00274 0.00112
Cl18 0.00103 0.00076 0.00033
Cl19 0.00077 0.00076 0.00022
Cl20 -0.00057 0.00064 -0.00120
Cl21 0.00001 -0.00002 0.00023
Cl22 0.00021 0.00266 0.00000
Cl23 0.00014 0.00199 0.00070
Cl24 0.00074 -0.00068 0.00146
Cl25 0.00027 -0.00142 0.00079
Cl26 0.00080 -0.00143 0.00229
Cl27 -0.00012 -0.00098 -0.00106
Cl28 0.00271 -0.00265 -0.00036
Cl29 0.00273 0.00048 -0.00014
Cl30 0.00106 -0.00133 0.00100
Cl31 -0.00042 -0.00077 0.00011
Cl32 0.00056 0.00438 -0.00098
Cl33 -0.00160 -0.00106 0.00005
Cl34 0.00057 0.00040 0.00029
Cl35 0.00062 -0.00232 -0.00098
Cl36 -0.00155 -0.00038 -0.00041
Br1 0.00077 -0.00044 0.00125
Br2 0.00108 -0.00110 -0.00151
Br3 -0.04011 0.05641 -0.06114
Br4 -0.00074 -0.00034 -0.00057
Br5 -0.00032 0.00195 0.00462
Br6 -0.00137 -0.00234 -0.00221
Br7 0.00051 0.00047 0.00104
Br8 -0.00086 0.00014 0.00026

Ti3 moved by 0.00060 -0.01499 0.00001; energy -82653.039292
Na1 -0.00417 0.00019 0.00462
Na2 -0.00041 -0.00085 -0.00038
Al1 0.00251 0.00909 -0.00122
Al2 -0.00008 0.00094 -0.00202
Al3 -0.00013 -0.00156 0.00139
Al4 0.00178 -0.00351 -0.00192
Al5 -0.00053 -0.00070 0.00200
Al6 0.00053 0.00374 -0.00204
Ti1 -0.00081 -0.00282 0.00341
Ti2 0.00079 -0.00208 -0.00257
Ti3 0.00280 0.34421 0.03298
Ti4 0.00134 0.00291 -0.00257
Ti5 0.00035 0.00773 0.00423
Ti6 -0.00023 -0.00761 -0.00066
Cl1 -0.00036 -0.00003 0.00023
Cl2 0.00008 -0.00040 0.00047
Cl3 0.00084 0.00180 0.00034
Cl4 -0.00065 0.00092 -0.00110
Cl5 0.00022 0.00009 -0.00071
Cl6 0.00080 -0.00171 0.00216
Cl7 -0.06746 -0.10199 -0.07805
Cl8 -0.00128 -0.00143 0.00104
Cl9 0.09685 -0.12260 -0.05977
Cl10 -0.00042 -0.00021 0.00055
Cl11 0.00042 0.00025 -0.00077
Cl12 -0.00146 -0.00358 0.00149
Cl13 0.00063 0.00156 0.00009
Cl14 -0.07136 -0.05960 0.04487
Cl15 -0.00033 0.00056 0.00110
Cl16 0.00016 0.00025 0.00079
Cl17 0.00299 -0.00480 -0.00206
Cl18 0.00071 0.00100 -0.00013
Cl19 0.00073 0.00062 -0.00042
Cl20 0.00129 -0.00005 0.00133
Cl21 0.00004 0.00013 -0.00059
Cl22 0.00049 -0.00260 0.00019
Cl23 -0.00016 -0.00206 -0.00107
Cl24 0.00018 -0.00040 0.00227
Cl25 -0.00055 0.00068 -0.00124
Cl26 -0.00041 0.00052 -0.00037
Cl27 0.00042 0.00149 0.00023
Cl28 -0.00229 0.00388 0.00196
Cl29 -0.00159 -0.00075 -0.00006
Cl30 0.00017 0.00078 0.00033
Cl31 -0.00078 -0.00052 -0.00160
Cl32 -0.00188 -0.00416 0.00063
Cl33 0.00001 0.00051 -0.00111
Cl34 0.00074 -0.00026 -0.00082
Cl35 -0.00116 0.00128 -0.00013
Cl36 -0.00119 -0.00083 0.00007
Br1 0.00002 0.00145 -0.00232
Br2 -0.00077 0.00014 0.00169
Br3 0.03893 -0.05804 0.05907
Br4 -0.00042 -0.00068 0.00014
Br5 0.00233 -0.00329 -0.00439
Br6 0.00189 0.00239 0.00150
Br7 0.00007 0.00049 0.00011
Br8 -0.00023 -0.00049 -0.00122

Ti3 moved by -0.00103 -0.00151 0.01489; energy -82653.039534
Na1 -0.00434 -0.00215 0.00724
Na2 -0.00040 0.00115 0.00115
Al1 -0.00163 0.00039 0.00266
Al2 -0.00009 0.00245 0.00106
Al3 -0.00001 -0.00089 0.00490
Al4 -0.00081 0.00162 -0.00136
Al5 -0.00024 -0.00164 0.00607
Al6 0.00177 0.00134 0.00524
Ti1 -0.00145 -0.00115 0.00053
Ti2 -0.00049 0.00063 0.00212
Ti3 0.05065 0.00441 -0.31080
Ti4 -0.00357 0.00403 0.00026
Ti5 -0.00033 0.00104 0.01089
Ti6 -0.00013 -0.00043 -0.00306
Cl1 -0.00007 -0.00031 -0.00061
Cl2 0.00050 -0.00074 -0.00209
Cl3 0.00043 0.00052 0.00040
Cl4 -0.00072 0.00036 -0.00185
Cl5 0.00050 0.00159 -0.00247
Cl6 -0.00012 -0.00062 -0.00203
Cl7 0.05264 0.06923 0.07768
Cl8 0.00025 0.00044 -0.00099
Cl9 -0.04876 0.04975 0.04362
Cl10 0.00044 -0.00041 0.00046
Cl11 0.00119 0.00047 -0.00076
Cl12 0.00061 -0.00203 0.00065
Cl13 0.00031 0.00005 -0.00003
Cl14 -0.10524 -0.06088 0.08332
Cl15 0.00067 -0.00093 -0.00159
Cl16 0.00042 -0.00047 -0.00056
Cl17 0.00313 -0.00039 -0.00100
Cl18 0.00069 0.00111 -0.00071
Cl19 0.00078 0.00106 -0.00140
Cl20 0.00065 -0.00090 0.00177
Cl21 0.00036 -0.00039 -0.00228
Cl22 -0.00002 -0.00135 -0.00029
Cl23 -0.00033 -0.00101 -0.00225
Cl24 0.00060 -0.00051 0.00131
Cl25 0.00022 -0.00088 0.00114
Cl26 -0.00086 0.00111 -0.00214
Cl27 0.00019 0.00003 -0.00060
Cl28 -0.00034 0.00156 0.00144
Cl29 0.00308 -0.00028 -0.00025
Cl30 0.00097 -0.00047 0.00122
Cl31 -0.00189 0.00105 -0.00446
Cl32 -0.00104 -0.00051 -0.00096
Cl33 -0.00161 -0.00052 0.00039
Cl34 0.00087 -0.00046 -0.00243
Cl35 0.00034 -0.00143 -0.00053
Cl36 -0.00205 -0.00130 -0.00074
Br1 0.00053 0.00076 -0.00044
Br2 0.00076 -0.00087 -0.00091
Br3 0.05155 -0.06211 0.10199
Br4 -0.00104 -0.00001 -0.00131
Br5 0.00160 -0.00129 -0.00627
Br6 0.00065 0.00049 0.00006
Br7 0.00086 0.00065 0.00017
Br8 -0.00054 0.00002 -0.00058

Ti3 moved by 0.00103 0.00151 -0.01489; energy -82653.039525
Na1 0.00166 0.00172 -0.00570
Na2 0.00007 -0.00037 -0.00003
Al1 0.00266 -0.00168 -0.00255
Al2 -0.00058 0.00011 -0.00351
Al3 -0.00127 0.00105 -0.00585
Al4 0.00152 -0.00091 -0.00077
Al5 -0.00112 0.00041 -0.00534
Al6 0.00037 -0.00113 -0.00529
Ti1 0.00202 0.00176 0.00069
Ti2 0.00048 0.00046 -0.00288
Ti3 -0.04381 -0.00462 0.31333
Ti4 0.00305 -0.00387 -0.00027
Ti5 0.00063 -0.00015 -0.00998
Ti6 -0.00136 0.00151 0.00405
Cl1 -0.00024 0.00002 0.00055
Cl2 -0.00035 0.00044 0.00204
Cl3 0.00009 -0.00084 0.00041
Cl4 -0.00075 -0.00071 -0.00018
Cl5 0.00029 -0.00050 0.00216
Cl6 0.00029 -0.00002 0.00245
Cl7 -0.05284 -0.06817 -0.07794
Cl8 -0.00123 0.00133 0.00145
Cl9 0.04801 -0.04889 -0.04303
Cl10 -0.00015 -0.00026 0.00068
Cl11 -0.00134 -0.00053 -0.00052
Cl12 0.00070 0.00084 -0.00036
Cl13 0.00010 -0.00020 0.00018
Cl14 0.09944 0.05913 -0.08247
Cl15 -0.00055 0.00096 0.00173
Cl16 0.00012 0.00036 0.00155
Cl17 -0.00219 -0.00169 0.00006
Cl18 0.00106 0.00065 0.00091
Cl19 0.00073 0.00032 0.00119
Cl20 0.00008 0.00149 -0.00163
Cl21 -0.00030 0.00049 0.00192
Cl22 0.00071 0.00139 0.00049
Cl23 0.00031 0.00096 0.00189
Cl24 0.00033 -0.00056 0.00240
Cl25 -0.00050 0.00013 -0.00159
Cl26 0.00126 -0.00204 0.00409
Cl27 0.00010 0.00047 -0.00024
Cl28 0.00076 -0.00033 0.00016
Cl29 -0.00195 0.00001 0.00006
Cl30 0.00027 -0.00008 0.00011
Cl31 0.00068 -0.00234 0.00295
Cl32 -0.00029 0.00069 0.00062
Cl33 0.00001 -0.00003 -0.00144
Cl34 0.00043 0.00060 0.00189
Cl35 -0.00085 0.00035 -0.00059
Cl36 -0.00068 0.00009 0.00039
Br1 0.00026 0.00025 -0.00061
Br2 -0.00046 -0.00006 0.00114
Br3 -0.05490 0.06348 -0.10599
Br4 -0.00011 -0.00101 0.00089
Br5 0.00037 0.00001 0.00642
Br6 -0.00014 -0.00046 -0.00078
Br7 -0.00028 0.00031 0.00098
Br8 -0.00055 -0.00035 -0.00037

Ti4 moved by 0.01500 0.00000 0.00001; energy -82653.039180
Na1 -0.00080 -0.00015 0.00072
Na2 0.00004 0.00041 0.00049
Al1 0.00051 0.00030 0.00067
Al2 0.00026 0.00088 -0.00189
Al3 -0.00303 0.00144 0.00055
Al4 0.00123 -0.00013 -0.00034
Al5 0.00002 -0.00048 -0.00098
Al6 0.00048 -0.00003 0.00002
Ti1 -0.00177 -0.00033 0.00066
Ti2 0.00478 0.00213 0.00045
Ti3 0.00523 0.00002 -0.00304
Ti4 -0.36296 0.00040 0.00042
Ti5 0.00537 0.00101 0.00099
Ti6 0.00222 0.00160 -0.00141
Cl1 -0.00045 -0.00009 0.00003
Cl2 0.00022 -0.00011 -0.00016
Cl3 0.00068 0.00071 0.00041
Cl4 -0.00051 -0.00044 -0.00115
Cl5 0.00035 0.00043 0.00008
Cl6 0.00015 -0.00032 0.00028
Cl7 -0.00208 -0.00087 -0.00045
Cl8 -0.00066 0.00062 0.00007
Cl9 -0.00151 0.00162 0.00067
Cl10 -0.00248 -0.00126 0.00021
Cl11 0.00132 -0.00004 -0.00063
Cl12 0.00075 -0.00084 0.00002
Cl13 -0.00014 -0.00085 0.00006
Cl14 -0.00225 0.00083 0.00104
Cl15 0.04113 -0.03158 -0.05673
Cl16 -0.00007 0.00011 0.00099
Cl17 0.00025 -0.00145 -0.00087
Cl18 0.00169 0.00083 0.00029
Cl19 0.00033 0.00069 0.00003
Cl20 0.04605 -0.03397 0.06011
Cl21 0.00136 -0.00113 -0.00124
Cl22 0.03683 0.05895 0.00085
Cl23 0.00012 0.00007 -0.00018
Cl24 0.00038 -0.00043 0.00182
Cl25 -0.00006 -0.00064 0.00038
Cl26 0.00040 -0.00059 0.00055
Cl27 -0.00011 0.00026 -0.00055
Cl28 -0.00033 0.00123 0.00116
Cl29 0.23671 0.00691 -0.00262
Cl30 0.00019 0.00003 0.00014
Cl31 -0.00101 -0.00038 -0.00126
Cl32 -0.00142 -0.00134 -0.00054
Cl33 -0.00287 -0.00098 0.00064
Cl34 0.00040 -0.00007 0.00038
Cl35 -0.00058 -0.00031 -0.00060
Cl36 -0.00111 -0.00037 -0.00007
Br1 0.00041 0.00035 -0.00053
Br2 0.00029 -0.00080 0.00065
Br3 -0.00032 -0.00117 0.00088
Br4 -0.00112 -0.00015 -0.00108
Br5 0.00063 -0.00031 0.00056
Br6 -0.00002 -0.00045 -0.00069
Br7 -0.00255 0.00059 0.00033
Br8 -0.00052 -0.00036 -0.00054

Ti4 moved by -0.01500 0.00000 -0.00001; energy -82653.039282
Na1 -0.00189 -0.00030 0.00086
Na2 -0.00038 0.00036 0.00062
Al1 0.00052 -0.00152 -0.00056
Al2 -0.00091 0.00169 -0.00059
Al3 0.00171 -0.00127 -0.00148
Al4 -0.00048 0.00081 -0.00178
Al5 -0.00136 -0.00075 0.00168
Al6 0.00166 0.00025 -0.00007
Ti1 0.00230 0.00093 0.00059
Ti2 -0.00476 -0.00096 -0.00110
Ti3 -0.00414 0.00285 0.00327
Ti4 0.34362 -0.00149 0.00021
Ti5 -0.00499 -0.00027 -0.00020
Ti6 -0.00369 -0.00050 0.00236
Cl1 0.00013 -0.00019 -0.00009
Cl2 -0.00007 -0.00020 0.00011
Cl3 -0.00016 -0.00101 0.00040
Cl4 -0.00095 0.00010 -0.00089
Cl5 0.00043 0.00065 -0.00039
Cl6 0.00002 -0.00034 0.00015
Cl7 0.00023 -0.00055 -0.00044
Cl8 -0.00032 0.00113 0.00040
Cl9 0.00009 0.00016 -0.00033
Cl10 0.00275 0.00055 0.00091
Cl11 -0.00145 -0.00002 -0.00065
Cl12 0.00053 -0.00036 0.00027
Cl13 0.00053 0.00066 0.00009
Cl14 0.00098 -0.00022 -0.00146
Cl15 -0.04016 0.03224 0.05793
Cl16 0.00060 -0.00021 0.00002
Cl17 0.00075 -0.00063 -0.00010
Cl18 0.00007 0.00092 -0.00008
Cl19 0.00117 0.00069 -0.00023
Cl20 -0.04455 0.03531 -0.06127
Cl21 -0.00129 0.00122 0.00086
Cl22 -0.03517 -0.05964 -0.00068
Cl23 -0.00014 -0.00013 -0.00019
Cl24 0.00054 -0.00063 0.00190
Cl25 -0.00023 -0.00011 -0.00082
Cl26 0.00000 -0.00033 0.00139
Cl27 0.00040 0.00025 -0.00028
Cl28 0.00075 0.00001 0.00045
Cl29 -0.21939 -0.00658 0.00214
Cl30 0.00103 -0.00057 0.00118
Cl31 -0.00021 -0.00090 -0.00025
Cl32 0.00012 0.00162 0.00018
Cl33 0.00125 0.00040 -0.00166
Cl34 0.00089 0.00022 -0.00089
Cl35 0.00005 -0.00074 -0.00052
Cl36 -0.00162 -0.00084 -0.00027
Br1 0.00038 0.00066 -0.00054
Br2 0.00002 -0.00019 -0.00049
Br3 0.00040 -0.00124 -0.00046
Br4 -0.00003 -0.00086 0.00063
Br5 0.00138 -0.00100 -0.00018
Br6 0.00053 0.00047 -0.00002
Br7 0.00308 0.00040 0.00081
Br8 -0.00056 0.00000 -0.00043

Ti4 moved by -0.00060 0.01499 -0.00001; energy -82653.039226
Na1 -0.00168 -0.00078 0.00075
Na2 -0.00014 0.00092 0.00058
Al1 0.00211 -0.00351 0.00052
Al2 -0.00072 0.00325 -0.00040
Al3 0.00029 -0.00083 0.00026
Al4 -0.00055 0.00197 -0.00194
Al5 -0.00024 -0.00477 -0.00080
Al6 0.00135 0.00101 -0.00023
Ti1 0.00055 0.01096 0.00067
Ti2 0.00190 0.00314 0.00067
Ti3 -0.00188 -0.00136 0.00381
Ti4 0.01928 -0.35136 -0.00210
Ti5 -0.00047 -0.00074 -0.00290
Ti6 0.00148 0.00327 -0.00092
Cl1 0.00007 -0.00054 -0.00014
Cl2 0.00006 -0.00058 0.00000
Cl3 -0.00182 -0.00615 0.00044
Cl4 -0.00078 -0.00002 -0.00121
Cl5 0.00027 0.00093 0.00014
Cl6 0.00013 -0.00065 0.00026
Cl7 -0.00083 -0.00036 -0.00014
Cl8 -0.00061 0.00139 0.00029
Cl9 -0.00026 0.00062 -0.00038
Cl10 -0.00141 0.00016 0.00076
Cl11 -0.00004 -0.00043 -0.00065
Cl12 0.00000 0.00032 -0.00088
Cl13 -0.00044 -0.00229 0.00011
Cl14 0.00158 0.00241 -0.00165
Cl15 -0.03400 0.06268 0.08199
Cl16 0.00058 -0.00079 -0.00015
Cl17 0.00029 0.00033 0.00024
Cl18 0.00089 0.00213 0.00001
Cl19 0.00051 0.00130 0.00018
Cl20 -0.03701 0.06506 -0.08258
Cl21 -0.00064 0.00082 -0.00025
Cl22 0.05591 0.20285 0.00230
Cl23 -0.00010 -0.00033 -0.00001
Cl24 0.00051 -0.00089 0.00207
Cl25 0.00008 -0.00082 0.00050
Cl26 -0.00003 -0.00006 0.00073
Cl27 0.00025 -0.00003 -0.00033
Cl28 0.00026 0.00047 0.00078
Cl29 -0.00233 0.01720 0.00004
Cl30 0.00113 -0.00094 0.00132
Cl31 -0.00001 -0.00163 0.00096
Cl32 -0.00094 0.00204 0.00024
Cl33 -0.00228 -0.00062 0.00061
Cl34 -0.00014 0.00268 0.00092
Cl35 0.00008 -0.00129 -0.00061
Cl36 -0.00169 -0.00137 -0.00032
Br1 0.00116 -0.00118 0.00154
Br2 -0.00001 -0.00083 -0.00054
Br3 -0.00045 -0.00036 -0.00132
Br4 -0.00059 -0.00041 -0.00046
Br5 0.00016 -0.00033 0.00120
Br6 -0.00048 -0.00104 -0.00106
Br7 0.00143 0.00135 -0.00021
Br8 0.00029 -0.00204 -0.00265

Ti4 moved by 0.00060 -0.01499 0.00001; energy -82653.039157
Na1 -0.00102 0.00034 0.00084
Na2 -0.00021 -0.00015 0.00053
Al1 -0.00111 0.00231 -0.00042
Al2 0.00004 -0.00069 -0.00206
Al3 -0.00156 0.00097 -0.00122
Al4 0.00127 -0.00130 -0.00021
Al5 -0.00113 0.00358 0.00155
Al6 0.00080 -0.00078 0.00019
Ti1 0.00007 -0.01035 0.00059
Ti2 -0.00190 -0.00209 -0.00140
Ti3 0.00299 0.00438 -0.00350
Ti4 -0.01092 0.36515 0.00233
Ti5 0.00082 0.00160 0.00371
Ti6 -0.00297 -0.00223 0.00190
Cl1 -0.00038 0.00026 0.00008
Cl2 0.00009 0.00028 -0.00006
Cl3 0.00234 0.00579 0.00037
Cl4 -0.00069 -0.00031 -0.00082
Cl5 0.00052 0.00015 -0.00046
Cl6 0.00003 0.00000 0.00016
Cl7 -0.00101 -0.00114 -0.00083
Cl8 -0.00036 0.00036 0.00018
Cl9 -0.00113 0.00113 0.00071
Cl10 0.00168 -0.00083 0.00038
Cl11 -0.00015 0.00036 -0.00063
Cl12 0.00128 -0.00153 0.00118
Cl13 0.00084 0.00215 0.00004
Cl14 -0.00289 -0.00185 0.00124
Cl15 0.03280 -0.06259 -0.07908
Cl16 -0.00005 0.00069 0.00114
Cl17 0.00072 -0.00243 -0.00121
Cl18 0.00085 -0.00039 0.00020
Cl19 0.00101 0.00007 -0.00038
Cl20 0.03631 -0.06439 0.07994
Cl21 0.00069 -0.00071 -0.00009
Cl22 -0.06026 -0.21634 -0.00229
Cl23 0.00007 0.00027 -0.00037
Cl24 0.00042 -0.00018 0.00165
Cl25 -0.00037 0.00008 -0.00095
Cl26 0.00042 -0.00087 0.00121
Cl27 0.00004 0.00054 -0.00049
Cl28 0.00015 0.00078 0.00083
Cl29 0.00236 -0.01782 -0.00021
Cl30 0.00011 0.00039 0.00002
Cl31 -0.00120 0.00034 -0.00245
Cl32 -0.00036 -0.00186 -0.00059
Cl33 0.00068 0.00008 -0.00166
Cl34 0.00145 -0.00257 -0.00149
Cl35 -0.00060 0.00024 -0.00050
Cl36 -0.00105 0.00016 -0.00002
Br1 -0.00037 0.00222 -0.00262
Br2 0.00031 -0.00010 0.00077
Br3 0.00054 -0.00205 0.00172
Br4 -0.00057 -0.00060 0.00002
Br5 0.00187 -0.00100 -0.00085
Br6 0.00100 0.00109 0.00036
Br7 -0.00091 -0.00039 0.00137
Br8 -0.00137 0.00171 0.00168

Ti4 moved by -0.00103 -0.00151 0.01489; energy -82653.039203
Na1 -0.00097 -0.00053 0.00267
Na2 -0.00006 0.00044 0.00176
Al1 -0.00097 0.00103 0.00505
Al2 -0.00106 0.00207 0.00221
Al3 0.00082 0.00116 0.00510
Al4 0.00128 -0.00098 0.00313
Al5 -0.00222 -0.00197 0.00720
Al6 0.00140 -0.00028 0.00167
Ti1 0.00045 -0.00064 -0.00123
Ti2 0.00081 0.00116 -0.00475
Ti3 0.00011 0.00440 0.00056
Ti4 0.02897 0.02746 -0.35458
Ti5 0.00037 -0.00312 -0.00120
Ti6 -0.00261 -0.00292 0.00152
Cl1 0.00026 -0.00026 -0.00066
Cl2 0.00012 -0.00029 -0.00052
Cl3 0.00040 0.00031 0.00036
Cl4 -0.00111 -0.00101 -0.00201
Cl5 0.00092 0.00187 -0.00304
Cl6 -0.00013 -0.00007 -0.00074
Cl7 -0.00139 -0.00180 -0.00134
Cl8 -0.00078 0.00024 -0.00120
Cl9 -0.00010 0.00008 0.00002
Cl10 -0.00136 0.00015 0.00090
Cl11 -0.00017 0.00002 -0.00040
Cl12 0.00059 -0.00104 -0.00121
Cl13 0.00008 -0.00077 0.00022
Cl14 -0.00081 -0.00018 0.00012
Cl15 -0.05888 0.07740 0.15890
Cl16 0.00101 -0.00081 -0.00115
Cl17 0.00072 -0.00238 -0.00251
Cl18 0.00059 0.00120 -0.00095
Cl19 0.00170 0.00095 -0.00132
Cl20 0.05880 -0.07872 0.15718
Cl21 -0.00048 -0.00042 -0.00245
Cl22 -0.00763 -0.02348 0.01832
Cl23 -0.00015 0.00019 -0.00068
Cl24 0.00082 0.00027 -0.00005
Cl25 -0.00052 0.00038 -0.00164
Cl26 -0.00040 0.00013 -0.00120
Cl27 -0.00032 0.00003 -0.00163
Cl28 -0.00034 0.00148 0.00137
Cl29 -0.01921 -0.00222 0.01883
Cl30 -0.00038 0.00082 -0.00130
Cl31 -0.00072 -0.00034 -0.00110
Cl32 -0.00015 0.00261 0.00007
Cl33 0.00099 0.00007 -0.00180
Cl34 0.00140 0.00026 -0.00278
Cl35 -0.00044 -0.00032 -0.00122
Cl36 -0.00152 -0.00093 -0.00060
Br1 0.00055 0.00035 0.00017
Br2 0.00026 0.00056 0.00248
Br3 0.00022 -0.00141 0.00010
Br4 0.00043 -0.00162 0.00157
Br5 0.00043 0.00004 0.00192
Br6 0.00111 0.00107 0.00047
Br7 0.00025 0.00001 0.00087
Br8 -0.00092 0.00034 0.00058

Ti4 moved by 0.00103 0.00151 -0.01489; energy -82653.039195
Na1 -0.00173 0.00008 -0.00109
Na2 -0.00028 0.00034 -0.00065
Al1 0.00199 -0.00230 -0.00497
Al2 0.00039 0.00051 -0.00468
Al3 -0.00207 -0.00099 -0.00602
Al4 -0.00057 0.00169 -0.00528
Al5 0.00084 0.00073 -0.00644
Al6 0.00075 0.00050 -0.00173
Ti1 0.00013 0.00132 0.00249
Ti2 -0.00084 -0.00005 0.00399
Ti3 0.00097 -0.00146 -0.00017
Ti4 -0.01990 -0.03982 0.35558
Ti5 -0.00003 0.00392 0.00192
Ti6 0.00111 0.00401 -0.00051
Cl1 -0.00056 -0.00003 0.00060
Cl2 0.00003 -0.00002 0.00047
Cl3 0.00010 -0.00070 0.00045
Cl4 -0.00036 0.00066 -0.00002
Cl5 -0.00013 -0.00078 0.00273
Cl6 0.00030 -0.00058 0.00116
Cl7 -0.00046 0.00032 0.00038
Cl8 -0.00019 0.00153 0.00167
Cl9 -0.00128 0.00167 0.00029
Cl10 0.00166 -0.00082 0.00024
Cl11 0.00000 -0.00008 -0.00087
Cl12 0.00069 -0.00015 0.00150
Cl13 0.00032 0.00060 -0.00006
Cl14 -0.00043 0.00078 -0.00057
Cl15 0.05518 -0.07178 -0.15160
Cl16 -0.00047 0.00070 0.00215
Cl17 0.00029 0.00032 0.00157
Cl18 0.00115 0.00056 0.00114
Cl19 -0.00018 0.00042 0.00112
Cl20 -0.06283 0.08503 -0.16500
Cl21 0.00051 0.00052 0.00207
Cl22 0.00829 0.02448 -0.01842
Cl23 0.00012 -0.00024 0.00032
Cl24 0.00011 -0.00135 0.00378
Cl25 0.00024 -0.00112 0.00119
Cl26 0.00078 -0.00105 0.00314
Cl27 0.00061 0.00047 0.00080
Cl28 0.00077 -0.00024 0.00023
Cl29 0.01934 0.00223 -0.01884
Cl30 0.00163 -0.00138 0.00265
Cl31 -0.00047 -0.00097 -0.00036
Cl32 -0.00115 -0.00237 -0.00041
Cl33 -0.00260 -0.00062 0.00076
Cl34 -0.00008 -0.00010 0.00222
Cl35 -0.00008 -0.00075 0.00010
Cl36 -0.00122 -0.00028 0.00026
Br1 0.00025 0.00067 -0.00123
Br2 0.00008 -0.00150 -0.00227
Br3 -0.00015 -0.00097 0.00026
Br4 -0.00157 0.00059 -0.00198
Br5 0.00156 -0.00137 -0.00153
Br6 -0.00059 -0.00105 -0.00118
Br7 0.00030 0.00095 0.00028
Br8 -0.00016 -0.00070 -0.00155

Ti5 moved by 0.01500 0.00000 0.00001; energy -82653.039577
Na1 -0.00240 -0.00028 0.00068
Na2 -0.00060 0.00040 0.00046
Al1 0.00151 -0.00014 0.00076
Al2 0.00126 0.00148 -0.00120
Al3 0.00108 -0.00115 -0.00306
Al4 0.00072 0.00030 -0.00096
Al5 0.00139 0.00046 0.00160
Al6 0.00168 0.00246 -0.00248
Ti1 0.00418 0.00203 0.00139
Ti2 -0.00190 0.00037 -0.00038
Ti3 -0.00497 0.00104 -0.00074
Ti4 0.00492 -0.00032 0.00052
Ti5 -0.30467 -0.00308 -0.01322
Ti6 -0.00205 -0.00016 0.00003
Cl1 -0.00081 0.00004 -0.00023
Cl2 0.00090 -0.00060 0.00118
Cl3 -0.00007 -0.00095 0.00038
Cl4 -0.00078 0.00057 -0.00059
Cl5 0.00010 0.00050 -0.00036
Cl6 0.00024 -0.00082 0.00094
Cl7 0.00007 -0.00013 0.00067
Cl8 -0.00090 0.00051 -0.00036
Cl9 0.00003 0.00006 0.00055
Cl10 0.00143 -0.00034 0.00056
Cl11 -0.00210 -0.00090 -0.00098
Cl12 0.00033 -0.00050 -0.00011
Cl13 0.00051 0.00050 0.00004
Cl14 0.00313 0.00130 -0.00107
Cl15 -0.00058 0.00043 0.00071
Cl16 -0.00005 -0.00006 0.00062
Cl17 0.00047 -0.00122 -0.00069
Cl18 -0.00008 0.00046 0.00021
Cl19 0.00014 0.00040 -0.00067
Cl20 -0.00004 0.00059 -0.00042
Cl21 -0.00078 0.00081 0.00159
Cl22 -0.00024 -0.00070 -0.00040
Cl23 0.00064 -0.00100 0.00109
Cl24 0.00025 -0.00055 0.00185
Cl25 -0.00001 -0.00054 0.00015
Cl26 0.00019 -0.00044 0.00173
Cl27 0.00008 0.00024 -0.00050
Cl28 0.00016 0.00076 0.00091
Cl29 -0.00211 0.00043 -0.00064
Cl30 0.00053 -0.00025 0.00061
Cl31 0.03994 -0.03605 0.05878
Cl32 0.03573 0.06327 0.00056
Cl33 -0.00021 -0.00009 -0.00093
Cl34 0.00017 -0.00002 -0.00040
Cl35 -0.00034 -0.00051 -0.00062
Cl36 -0.00224 -0.00117 -0.00010
Br1 -0.00003 0.00068 -0.00120
Br2 0.00020 -0.00070 0.00007
Br3 0.00020 -0.00126 0.00036
Br4 -0.00047 -0.00073 -0.00010
Br5 0.03497 -0.02844 -0.04783
Br6 0.00090 0.00048 0.00002
Br7 0.19067 0.00328 0.00133
Br8 -0.00028 -0.00075 -0.00005

Ti5 moved by -0.01500 0.00000 -0.00001; energy -82653.039493
Na1 -0.00028 -0.00017 0.00091
Na2 0.00026 0.00037 0.00066
Al1 -0.00053 -0.00111 -0.00068
Al2 -0.00197 0.00109 -0.00126
Al3 -0.00236 0.00132 0.00216
Al4 0.00000 0.00038 -0.00118
Al5 -0.00283 -0.00167 -0.00081
Al6 0.00047 -0.00226 0.00247
Ti1 -0.00363 -0.00146 -0.00020
Ti2 0.00192 0.00074 -0.00034
Ti3 0.00617 0.00191 0.00107
Ti4 -0.00545 0.00057 -0.00051
Ti5 0.32086 0.00455 0.01398
Ti6 0.00058 0.00125 0.00097
Cl1 0.00052 -0.00034 0.00017
Cl2 -0.00075 0.00031 -0.00125
Cl3 0.00059 0.00065 0.00044
Cl4 -0.00069 -0.00092 -0.00145
Cl5 0.00070 0.00059 0.00003
Cl6 -0.00008 0.00018 -0.00053
Cl7 -0.00196 -0.00135 -0.00163
Cl8 -0.00006 0.00126 0.00085
Cl9 -0.00144 0.00171 -0.00023
Cl10 -0.00116 -0.00033 0.00058
Cl11 0.00196 0.00087 -0.00028
Cl12 0.00096 -0.00070 0.00040
Cl13 -0.00012 -0.00067 0.00012
Cl14 -0.00445 -0.00073 0.00069
Cl15 0.00071 -0.00041 -0.00059
Cl16 0.00059 -0.00005 0.00037
Cl17 0.00054 -0.00085 -0.00027
Cl18 0.00183 0.00129 -0.00001
Cl19 0.00140 0.00098 0.00047
Cl20 0.00077 -0.00001 0.00058
Cl21 0.00085 -0.00073 -0.00198
Cl22 0.00093 0.00067 0.00062
Cl23 -0.00067 0.00096 -0.00150
Cl24 0.00069 -0.00052 0.00188
Cl25 -0.00028 -0.00020 -0.00061
Cl26 0.00020 -0.00048 0.00020
Cl27 0.00021 0.00027 -0.00032
Cl28 0.00026 0.00047 0.00069
Cl29 0.00322 -0.00072 0.00048
Cl30 0.00071 -0.00029 0.00073
Cl31 -0.04198 0.03409 -0.05917
Cl32 -0.03799 -0.06223 -0.00091
Cl33 -0.00140 -0.00046 -0.00011
Cl34 0.00116 0.00013 -0.00020
Cl35 -0.00018 -0.00055 -0.00050
Cl36 -0.00049 -0.00003 -0.00025
Br1 0.00083 0.00034 0.00015
Br2 0.00010 -0.00023 0.00014
Br3 -0.00012 -0.00114 0.00003
Br4 -0.00068 -0.00028 -0.00034
Br5 -0.03360 0.02660 0.04729
Br6 -0.00040 -0.00047 -0.00074
Br7 -0.20362 -0.00262 -0.00034
Br8 -0.00080 0.00045 -0.00087

Ti5 moved by -0.00060 0.01499 -0.00001; energy -82653.039278
Na1 -0.00141 -0.00160 0.00088
Na2 0.00000 0.00121 0.00055
Al1 -0.00089 -0.00320 -0.00079
Al2 -0.00151 0.00335 -0.00134
Al3 -0.00102 0.00281 0.00326
Al4 0.00056 0.00160 -0.00078
Al5 0.00159 -0.00338 0.00308
Al6 0.00240 -0.00134 -0.00225
Ti1 0.00165 0.00280 0.00167
Ti2 -0.00022 0.01054 -0.00084
Ti3 0.00033 -0.00588 0.00002
Ti4 0.00019 -0.00107 -0.00364
Ti5 0.00460 -0.34957 0.01970
Ti6 -0.00001 0.00282 0.00071
Cl1 0.00035 -0.00080 0.00008
Cl2 -0.00088 0.00024 0.00097
Cl3 -0.00035 -0.00217 0.00042
Cl4 -0.00089 -0.00159 -0.00162
Cl5 0.00036 0.00151 -0.00121
Cl6 0.00010 -0.00041 0.00086
Cl7 0.00104 0.00361 0.00128
Cl8 0.00034 0.00214 0.00146
Cl9 -0.00201 0.00250 -0.00025
Cl10 0.00033 -0.00072 0.00057
Cl11 -0.00097 0.00055 -0.00050
Cl12 0.00087 -0.00021 0.00031
Cl13 -0.00163 -0.00537 0.00019
Cl14 -0.00076 0.00122 -0.00118
Cl15 -0.00135 0.00029 0.00166
Cl16 0.00043 -0.00083 0.00015
Cl17 0.00039 -0.00020 -0.00025
Cl18 0.00109 0.00084 -0.00037
Cl19 -0.00005 0.00225 -0.00129
Cl20 0.00077 -0.00054 0.00147
Cl21 0.00043 -0.00106 -0.00224
Cl22 -0.00013 0.00195 0.00052
Cl23 -0.00068 0.00120 0.00028
Cl24 0.00056 -0.00098 0.00225
Cl25 -0.00016 -0.00043 -0.00034
Cl26 0.00007 -0.00039 -0.00012
Cl27 -0.00007 -0.00034 -0.00073
Cl28 0.00066 -0.00003 0.00068
Cl29 0.00155 0.00039 -0.00042
Cl30 0.00065 -0.00056 0.00065
Cl31 -0.03584 0.06540 -0.08273
Cl32 0.06216 0.21318 -0.00048
Cl33 -0.00129 -0.00066 -0.00002
Cl34 0.00039 0.00201 -0.00126
Cl35 -0.00014 -0.00100 -0.00064
Cl36 -0.00147 -0.00079 -0.00009
Br1 0.00045 0.00060 -0.00072
Br2 0.00086 -0.00210 -0.00148
Br3 0.00003 -0.00107 0.00026
Br4 0.00049 -0.00220 0.00194
Br5 -0.02724 0.05133 0.06393
Br6 -0.00047 -0.00077 -0.00072
Br7 -0.00362 0.01533 -0.00021
Br8 -0.00060 -0.00041 -0.00125

Ti5 moved by 0.00060 -0.01499 0.00001; energy -82653.039330
Na1 -0.00130 0.00113 0.00070
Na2 -0.00034 -0.00043 0.00056
Al1 0.00190 0.00194 0.00088
Al2 0.00084 -0.00075 -0.00112
Al3 -0.00025 -0.00265 -0.00416
Al4 0.00016 -0.00090 -0.00136
Al5 -0.00291 0.00209 -0.00234
Al6 -0.00025 0.00162 0.00220
Ti1 -0.00109 -0.00214 -0.00041
Ti2 0.00017 -0.00941 0.00011
Ti3 0.00072 0.00871 0.00030
Ti4 -0.00067 0.00119 0.00363
Ti5 -0.01283 0.33739 -0.01965
Ti6 -0.00149 -0.00173 0.00028
Cl1 -0.00067 0.00051 -0.00014
Cl2 0.00104 -0.00057 -0.00104
Cl3 0.00086 0.00183 0.00039
Cl4 -0.00057 0.00125 -0.00042
Cl5 0.00042 -0.00042 0.00089
Cl6 0.00007 -0.00025 -0.00044
Cl7 -0.00287 -0.00503 -0.00215
Cl8 -0.00131 -0.00037 -0.00097
Cl9 0.00060 -0.00073 0.00056
Cl10 -0.00001 0.00005 0.00057
Cl11 0.00083 -0.00062 -0.00078
Cl12 0.00041 -0.00099 -0.00002
Cl13 0.00203 0.00523 -0.00004
Cl14 -0.00049 -0.00062 0.00073
Cl15 0.00145 -0.00026 -0.00149
Cl16 0.00010 0.00071 0.00084
Cl17 0.00061 -0.00188 -0.00071
Cl18 0.00066 0.00092 0.00058
Cl19 0.00153 -0.00086 0.00106
Cl20 -0.00005 0.00114 -0.00133
Cl21 -0.00036 0.00115 0.00186
Cl22 0.00080 -0.00189 -0.00032
Cl23 0.00065 -0.00127 -0.00064
Cl24 0.00036 -0.00010 0.00147
Cl25 -0.00012 -0.00032 -0.00011
Cl26 0.00032 -0.00053 0.00205
Cl27 0.00036 0.00085 -0.00010
Cl28 -0.00024 0.00127 0.00093
Cl29 -0.00044 -0.00065 0.00024
Cl30 0.00059 0.00001 0.00069
Cl31 0.03608 -0.06698 0.08427
Cl32 -0.05830 -0.19977 0.00005
Cl33 -0.00031 0.00011 -0.00103
Cl34 0.00089 -0.00184 0.00072
Cl35 -0.00038 -0.00007 -0.00048
Cl36 -0.00127 -0.00043 -0.00026
Br1 0.00035 0.00042 -0.00034
Br2 -0.00055 0.00113 0.00169
Br3 0.00005 -0.00133 0.00014
Br4 -0.00163 0.00115 -0.00236
Br5 0.03032 -0.05279 -0.06578
Br6 0.00099 0.00080 0.00001
Br7 0.00505 -0.01410 0.00136
Br8 -0.00047 0.00006 0.00027

Ti5 moved by -0.00103 -0.00151 0.01489; energy -82653.039450
Na1 -0.00211 0.00064 0.00376
Na2 -0.00044 -0.00034 0.00180
Al1 0.00194 0.00049 0.00543
Al2 0.00203 -0.00197 -0.00096
Al3 -0.00019 0.00065 0.00075
Al4 0.00010 0.00010 0.00146
Al5 0.00247 0.00245 0.00258
Al6 -0.00082 -0.00253 0.00331
Ti1 0.00071 0.00062 -0.00263
Ti2 0.00023 -0.00043 -0.00246
Ti3 0.00349 -0.00144 0.01045
Ti4 -0.00007 -0.00303 -0.00148
Ti5 0.00445 0.05984 -0.32096
Ti6 0.00082 0.00212 0.00304
Cl1 -0.00115 0.00103 -0.00055
Cl2 0.00152 0.00065 -0.00064
Cl3 0.00020 -0.00064 0.00050
Cl4 -0.00088 -0.00025 -0.00120
Cl5 0.00021 0.00090 -0.00154
Cl6 -0.00023 0.00066 -0.00165
Cl7 -0.00187 -0.00077 -0.00213
Cl8 -0.00180 -0.00027 -0.00244
Cl9 -0.00011 0.00055 -0.00155
Cl10 0.00002 -0.00028 0.00079
Cl11 -0.00108 0.00043 -0.00041
Cl12 -0.00017 -0.00008 -0.00159
Cl13 0.00031 0.00018 0.00005
Cl14 -0.00114 0.00109 -0.00123
Cl15 -0.00042 0.00075 0.00163
Cl16 -0.00009 0.00074 0.00127
Cl17 0.00094 -0.00182 -0.00200
Cl18 0.00014 0.00009 -0.00016
Cl19 -0.00062 -0.00041 -0.00021
Cl20 0.00019 0.00061 -0.00036
Cl21 0.00004 -0.00041 -0.00042
Cl22 0.00073 0.00204 0.00043
Cl23 0.00113 0.00087 -0.00079
Cl24 0.00044 0.00026 0.00064
Cl25 -0.00056 0.00035 -0.00194
Cl26 0.00010 -0.00049 0.00010
Cl27 0.00004 0.00017 -0.00117
Cl28 0.00065 0.00003 0.00052
Cl29 0.00050 -0.00033 0.00024
Cl30 0.00042 -0.00003 -0.00022
Cl31 0.06087 -0.09002 0.16157
Cl32 -0.00880 -0.02565 0.01634
Cl33 -0.00111 -0.00045 -0.00028
Cl34 -0.00055 -0.00163 -0.00041
Cl35 -0.00010 -0.00070 -0.00136
Cl36 -0.00114 0.00022 -0.00010
Br1 0.00120 -0.00029 0.00083
Br2 -0.00024 0.00005 0.00126
Br3 -0.00088 0.00036 -0.00260
Br4 -0.00035 -0.00066 0.00060
Br5 -0.04571 0.05837 0.12116
Br6 -0.00099 -0.00102 -0.00111
Br7 -0.01203 -0.00200 0.01480
Br8 -0.00019 0.00063 0.00136

Ti5 moved by 0.00103 0.00151 -0.01489; energy -82653.039454
Na1 -0.00060 -0.00107 -0.00216
Na2 0.00009 0.00110 -0.00069
Al1 -0.00089 -0.00169 -0.00531
Al2 -0.00269 0.00452 -0.00152
Al3 -0.00108 -0.00051 -0.00173
Al4 0.00063 0.00058 -0.00360
Al5 -0.00379 -0.00367 -0.00190
Al6 0.00294 0.00273 -0.00337
Ti1 -0.00013 -0.00001 0.00391
Ti2 -0.00024 0.00148 0.00174
Ti3 -0.00244 0.00440 -0.01019
Ti4 -0.00042 0.00320 0.00156
Ti5 -0.01257 -0.04759 0.31940
Ti6 -0.00233 -0.00105 -0.00203
Cl1 0.00083 -0.00131 0.00050
Cl2 -0.00135 -0.00094 0.00059
Cl3 0.00031 0.00032 0.00031
Cl4 -0.00059 -0.00008 -0.00082
Cl5 0.00057 0.00018 0.00124
Cl6 0.00040 -0.00131 0.00207
Cl7 0.00001 -0.00072 0.00121
Cl8 0.00081 0.00202 0.00288
Cl9 -0.00127 0.00120 0.00189
Cl10 0.00027 -0.00039 0.00035
Cl11 0.00093 -0.00050 -0.00086
Cl12 0.00144 -0.00113 0.00187
Cl13 0.00010 -0.00028 0.00010
Cl14 -0.00010 -0.00050 0.00081
Cl15 0.00057 -0.00072 -0.00151
Cl16 0.00063 -0.00084 -0.00026
Cl17 0.00006 -0.00027 0.00104
Cl18 0.00159 0.00167 0.00037
Cl19 0.00209 0.00176 0.00001
Cl20 0.00052 -0.00001 0.00048
Cl21 0.00001 0.00052 0.00009
Cl22 -0.00004 -0.00202 -0.00024
Cl23 -0.00112 -0.00091 0.00042
Cl24 0.00048 -0.00133 0.00308
Cl25 0.00028 -0.00109 0.00148
Cl26 0.00029 -0.00044 0.00185
Cl27 0.00025 0.00034 0.00034
Cl28 -0.00023 0.00120 0.00108
Cl29 0.00060 0.00007 -0.00042
Cl30 0.00082 -0.00051 0.00156
Cl31 -0.05753 0.08279 -0.15532
Cl32 0.00749 0.02496 -0.01636
Cl33 -0.00048 -0.00010 -0.00077
Cl34 0.00183 0.00176 -0.00009
Cl35 -0.00043 -0.00035 0.00024
Cl36 -0.00159 -0.00142 -0.00024
Br1 -0.00042 0.00132 -0.00191
Br2 0.00054 -0.00098 -0.00104
Br3 0.00097 -0.00277 0.00300
Br4 -0.00081 -0.00034 -0.00104
Br5 0.05078 -0.06408 -0.12635
Br6 0.00151 0.00107 0.00041
Br7 0.01346 0.00273 -0.01373
Br8 -0.00093 -0.00097 -0.00233

Ti6 moved by 0.01500 0.00000 0.00001; energy -82653.039238
Na1 -0.00182 -0.00076 -0.00025
Na2 -0.00367 -0.00042 0.00255
Al1 0.00224 -0.00214 -0.00120
Al2 0.00061 0.00084 -0.00067
Al3 -0.00055 0.00212 -0.00065
Al4 0.00770 -0.00018 -0.00145
Al5 0.00000 -0.00012 -0.00014
Al6 0.00154 -0.00083 0.00136
Ti1 0.00319 -0.00274 -0.00039
Ti2 -0.00516 0.00048 0.00164
Ti3 -0.00177 0.00085 0.00055
Ti4 0.00271 0.00242 -0.00141
Ti5 -0.00114 0.00109 0.00196
Ti6 -0.35117 0.00543 0.02283
Cl1 -0.00048 -0.00012 0.00003
Cl2 0.00008 -0.00005 -0.00034
Cl3 -0.00030 0.00101 0.00087
Cl4 -0.00085 -0.00125 -0.00180
Cl5 -0.00006 0.00034 0.00041
Cl6 -0.00032 0.00066 -0.00099
Cl7 -0.00031 -0.00007 -0.00010
Cl8 -0.00047 0.00132 0.00077
Cl9 -0.00021 0.00041 -0.00001
Cl10 0.00351 -0.00024 0.00113
Cl11 -0.00059 0.00067 0.00000
Cl12 0.00016 -0.00019 0.00005
Cl13 0.00041 0.00083 -0.00056
Cl14 0.00024 0.00074 -0.00075
Cl15 -0.00030 0.00020 0.00073
Cl16 0.00010 0.00001 0.00040
Cl17 -0.00037 0.00001 0.00007
Cl18 0.00069 0.00042 0.00019
Cl19 0.00041 0.00065 0.00009
Cl20 0.00006 -0.00025 0.00042
Cl21 0.00008 -0.00021 -0.00012
Cl22 -0.00007 -0.00119 0.00012
Cl23 0.00006 0.00059 -0.00031
Cl24 -0.00024 -0.00040 0.00177
Cl25 0.04381 -0.02773 0.05376
Cl26 0.00088 -0.00161 0.00163
Cl27 -0.00094 -0.00049 0.00015
Cl28 0.10217 -0.09956 -0.03549
Cl29 -0.00110 -0.00100 0.00038
Cl30 -0.00233 0.00083 -0.00076
Cl31 -0.00075 -0.00046 -0.00108
Cl32 -0.00073 -0.00023 -0.00024
Cl33 0.14002 0.05697 -0.08960
Cl34 0.00050 0.00004 -0.00010
Cl35 -0.00140 -0.00038 0.00068
Cl36 -0.00158 -0.00045 -0.00031
Br1 -0.00010 0.00129 -0.00118
Br2 0.00159 -0.00158 -0.00202
Br3 0.00024 -0.00102 0.00025
Br4 -0.00065 -0.00038 -0.00070
Br5 0.00162 -0.00112 -0.00108
Br6 0.06454 0.06634 0.04833
Br7 0.00117 0.00051 0.00062
Br8 -0.00082 0.00014 0.00001

Ti6 moved by -0.01500 0.00000 -0.00001; energy -82653.039246
Na1 -0.00089 0.00031 0.00183
Na2 0.00328 0.00119 -0.00141
Al1 -0.00122 0.00090 0.00129
Al2 -0.00128 0.00174 -0.00179
Al3 -0.00072 -0.00195 -0.00027
Al4 -0.00697 0.00092 -0.00080
Al5 -0.00136 -0.00112 0.00087
Al6 0.00062 0.00106 -0.00138
Ti1 -0.00264 0.00338 0.00166
Ti2 0.00514 0.00067 -0.00234
Ti3 0.00287 0.00208 -0.00025
Ti4 -0.00320 -0.00227 0.00145
Ti5 0.00149 -0.00029 -0.00119
Ti6 0.35254 0.00161 -0.02675
Cl1 0.00017 -0.00017 -0.00009
Cl2 0.00007 -0.00025 0.00028
Cl3 0.00083 -0.00136 -0.00007
Cl4 -0.00062 0.00090 -0.00025
Cl5 0.00085 0.00074 -0.00072
Cl6 0.00048 -0.00131 0.00139
Cl7 -0.00155 -0.00140 -0.00085
Cl8 -0.00051 0.00044 -0.00030
Cl9 -0.00119 0.00135 0.00034
Cl10 -0.00322 -0.00043 0.00000
Cl11 0.00044 -0.00075 -0.00130
Cl12 0.00112 -0.00101 0.00024
Cl13 -0.00001 -0.00101 0.00071
Cl14 -0.00151 -0.00015 0.00032
Cl15 0.00043 -0.00017 -0.00060
Cl16 0.00043 -0.00012 0.00060
Cl17 0.00138 -0.00208 -0.00102
Cl18 0.00105 0.00134 0.00001
Cl19 0.00110 0.00073 -0.00030
Cl20 0.00065 0.00086 -0.00030
Cl21 -0.00002 0.00031 -0.00025
Cl22 0.00077 0.00124 0.00008
Cl23 -0.00008 -0.00065 -0.00006
Cl24 0.00116 -0.00067 0.00197
Cl25 -0.04392 0.02752 -0.05539
Cl26 -0.00049 0.00069 0.00031
Cl27 0.00124 0.00100 -0.00095
Cl28 -0.09929 0.09588 0.03550
Cl29 0.00220 0.00074 -0.00057
Cl30 0.00357 -0.00140 0.00215
Cl31 -0.00045 -0.00083 -0.00040
Cl32 -0.00058 0.00046 -0.00011
Cl33 -0.14774 -0.06134 0.09442
Cl34 0.00080 0.00010 -0.00043
Cl35 0.00087 -0.00070 -0.00177
Cl36 -0.00116 -0.00076 -0.00004
Br1 0.00090 -0.00028 0.00011
Br2 -0.00129 0.00064 0.00216
Br3 -0.00016 -0.00138 0.00015
Br4 -0.00050 -0.00063 0.00026
Br5 0.00039 -0.00021 0.00145
Br6 -0.06331 -0.06405 -0.04719
Br7 -0.00062 0.00045 0.00054
Br8 -0.00026 -0.00050 -0.00098

Ti6 moved by -0.00060 0.01499 -0.00001; energy -82653.039360
Na1 -0.00109 0.00107 0.00219
Na2 0.00214 0.00092 -0.00327
Al1 -0.00121 0.00335 0.00160
Al2 -0.00038 0.00148 -0.00262
Al3 -0.00011 -0.00364 0.00120
Al4 0.00019 -0.00774 -0.00076
Al5 -0.00102 -0.00059 0.00136
Al6 0.00069 0.00186 -0.00159
Ti1 -0.00086 -0.00229 0.00289
Ti2 0.00024 -0.00566 -0.00357
Ti3 -0.00009 0.00960 -0.00006
Ti4 0.00070 0.00280 -0.00307
Ti5 -0.00049 0.00263 0.00211
Ti6 0.01094 -0.33592 -0.00262
Cl1 -0.00015 -0.00011 0.00032
Cl2 0.00008 -0.00031 0.00028
Cl3 0.00008 0.00201 0.00042
Cl4 -0.00057 0.00175 -0.00007
Cl5 0.00067 0.00051 -0.00072
Cl6 0.00057 -0.00130 0.00140
Cl7 -0.00225 -0.00291 -0.00191
Cl8 -0.00072 -0.00030 -0.00058
Cl9 0.00142 -0.00188 -0.00101
Cl10 0.00002 -0.00025 0.00092
Cl11 0.00144 0.00062 -0.00039
Cl12 0.00122 -0.00185 0.00041
Cl13 0.00122 0.00359 -0.00060
Cl14 -0.00189 -0.00086 0.00070
Cl15 -0.00029 0.00043 0.00096
Cl16 0.00022 0.00018 0.00089
Cl17 0.00153 -0.00299 -0.00138
Cl18 0.00076 0.00122 -0.00015
Cl19 0.00103 0.00064 -0.00041
Cl20 0.00091 -0.00075 0.00198
Cl21 0.00000 0.00034 -0.00063
Cl22 -0.00014 -0.00168 0.00016
Cl23 -0.00014 -0.00113 -0.00018
Cl24 0.00053 -0.00012 0.00223
Cl25 -0.03202 0.04844 -0.06604
Cl26 -0.00066 0.00143 -0.00070
Cl27 0.00058 0.00281 -0.00095
Cl28 -0.09961 0.13952 0.04325
Cl29 -0.00002 -0.00026 0.00003
Cl30 0.00177 0.00241 -0.00061
Cl31 -0.00070 -0.00057 -0.00102
Cl32 -0.00105 -0.00126 -0.00018
Cl33 0.05400 0.04381 -0.03834
Cl34 0.00078 -0.00017 -0.00063
Cl35 -0.00260 0.00149 0.00097
Cl36 -0.00128 -0.00081 0.00001
Br1 -0.00038 0.00101 -0.00187
Br2 -0.00117 0.00199 0.00329
Br3 0.00109 -0.00281 0.00199
Br4 -0.00047 -0.00061 0.00043
Br5 0.00176 -0.00120 -0.00105
Br6 0.06423 0.10232 0.06579
Br7 0.00076 0.00046 0.00063
Br8 -0.00017 -0.00069 -0.00140

Ti6 moved by 0.00060 -0.01499 0.00001; energy -82653.039330
Na1 -0.00160 -0.00152 -0.00061
Na2 -0.00252 -0.00016 0.00440
Al1 0.00224 -0.00460 -0.00152
Al2 -0.00028 0.00108 0.00016
Al3 -0.00117 0.00383 -0.00215
Al4 0.00055 0.00841 -0.00137
Al5 -0.00034 -0.00064 -0.00064
Al6 0.00146 -0.00164 0.00155
Ti1 0.00141 0.00287 -0.00163
Ti2 -0.00031 0.00680 0.00288
Ti3 0.00117 -0.00668 0.00038
Ti4 -0.00117 -0.00260 0.00308
Ti5 0.00082 -0.00181 -0.00131
Ti6 -0.02124 0.33937 0.00444
Cl1 -0.00017 -0.00018 -0.00037
Cl2 0.00007 0.00001 -0.00033
Cl3 0.00044 -0.00231 0.00040
Cl4 -0.00089 -0.00211 -0.00197
Cl5 0.00011 0.00057 0.00041
Cl6 -0.00041 0.00066 -0.00099
Cl7 0.00039 0.00145 0.00096
Cl8 -0.00026 0.00207 0.00106
Cl9 -0.00281 0.00364 0.00134
Cl10 0.00031 -0.00042 0.00022
Cl11 -0.00157 -0.00068 -0.00089
Cl12 0.00006 0.00065 -0.00012
Cl13 -0.00082 -0.00376 0.00074
Cl14 0.00063 0.00145 -0.00114
Cl15 0.00041 -0.00040 -0.00082
Cl16 0.00032 -0.00029 0.00011
Cl17 -0.00054 0.00093 0.00042
Cl18 0.00099 0.00054 0.00035
Cl19 0.00047 0.00073 0.00021
Cl20 -0.00020 0.00134 -0.00184
Cl21 0.00006 -0.00024 0.00027
Cl22 0.00083 0.00170 0.00003
Cl23 0.00012 0.00108 -0.00019
Cl24 0.00040 -0.00095 0.00150
Cl25 0.03115 -0.04914 0.06363
Cl26 0.00106 -0.00236 0.00266
Cl27 -0.00029 -0.00231 0.00012
Cl28 0.10666 -0.14420 -0.04440
Cl29 0.00112 -0.00001 -0.00020
Cl30 -0.00055 -0.00295 0.00194
Cl31 -0.00051 -0.00072 -0.00047
Cl32 -0.00026 0.00147 -0.00017
Cl33 -0.05631 -0.04401 0.03790
Cl34 0.00052 0.00031 0.00010
Cl35 0.00206 -0.00253 -0.00207
Cl36 -0.00146 -0.00039 -0.00035
Br1 0.00117 0.00001 0.00079
Br2 0.00149 -0.00294 -0.00319
Br3 -0.00101 0.00043 -0.00159
Br4 -0.00068 -0.00040 -0.00086
Br5 0.00025 -0.00015 0.00140
Br6 -0.06019 -0.09917 -0.06318
Br7 -0.00019 0.00050 0.00053
Br8 -0.00092 0.00034 0.00044

Ti6 moved by -0.00103 -0.00151 0.01489; energy -82653.039424
Na1 -0.00177 0.00064 0.00090
Na2 -0.00443 -0.00286 0.00777
Al1 0.00001 0.00001 -0.00051
Al2 0.00008 0.00015 0.00415
Al3 0.00033 0.00197 0.00540
Al4 -0.00166 0.00040 -0.00244
Al5 -0.00039 0.00088 0.00234
Al6 0.00187 -0.00102 0.00519
Ti1 -0.00303 0.00431 0.00174
Ti2 -0.00028 0.00188 0.00951
Ti3 0.00051 0.00183 -0.00331
Ti4 -0.00243 -0.00183 0.00114
Ti5 -0.00014 0.00032 0.00261
Ti6 0.05260 0.02968 -0.32289
Cl1 -0.00022 0.00018 -0.00116
Cl2 0.00033 -0.00042 -0.00192
Cl3 0.00002 -0.00174 -0.00004
Cl4 -0.00107 -0.00148 -0.00342
Cl5 0.00036 0.00045 -0.00039
Cl6 -0.00093 0.00165 -0.00300
Cl7 -0.00056 -0.00031 0.00025
Cl8 -0.00042 0.00086 0.00028
Cl9 -0.00088 0.00093 0.00057
Cl10 0.00042 -0.00018 -0.00031
Cl11 0.00188 -0.00021 -0.00078
Cl12 0.00086 -0.00072 0.00060
Cl13 -0.00015 -0.00089 -0.00054
Cl14 -0.00145 -0.00011 0.00058
Cl15 0.00025 -0.00005 -0.00066
Cl16 0.00043 -0.00046 -0.00143
Cl17 0.00074 -0.00143 -0.00032
Cl18 0.00004 0.00000 -0.00041
Cl19 0.00087 0.00053 -0.00062
Cl20 0.00058 0.00084 -0.00012
Cl21 0.00047 -0.00069 -0.00241
Cl22 0.00063 0.00097 0.00007
Cl23 -0.00003 0.00062 -0.00099
Cl24 0.00043 0.00033 0.00020
Cl25 0.05631 -0.06406 0.14151
Cl26 0.00011 -0.00116 -0.00120
Cl27 0.00182 0.00007 -0.00079
Cl28 -0.03143 0.03401 0.02895
Cl29 0.00198 0.00044 -0.00038
Cl30 0.00053 -0.00133 0.00286
Cl31 -0.00100 -0.00016 -0.00190
Cl32 -0.00057 0.00028 -0.00028
Cl33 -0.11302 -0.05160 0.09309
Cl34 0.00081 -0.00043 -0.00132
Cl35 0.00154 0.00046 0.00055
Cl36 -0.00167 -0.00036 -0.00096
Br1 0.00068 -0.00031 0.00038
Br2 0.00090 -0.00173 -0.00582
Br3 0.00056 -0.00199 0.00170
Br4 -0.00180 0.00103 -0.00352
Br5 0.00145 -0.00094 -0.00047
Br6 0.03838 0.05344 0.05340
Br7 0.00048 0.00046 0.00055
Br8 0.00012 -0.00111 -0.00198

Ti6 moved by 0.00103 0.00151 -0.01489; energy -82653.039383
Na1 -0.00092 -0.00109 0.00071
Na2 0.00413 0.00367 -0.00672
Al1 0.00098 -0.00121 0.00064
Al2 -0.00075 0.00244 -0.00662
Al3 -0.00161 -0.00186 -0.00635
Al4 0.00239 0.00026 0.00033
Al5 -0.00097 -0.00214 -0.00161
Al6 0.00027 0.00127 -0.00526
Ti1 0.00359 -0.00369 -0.00051
Ti2 0.00023 -0.00069 -0.01012
Ti3 0.00059 0.00112 0.00362
Ti4 0.00193 0.00200 -0.00116
Ti5 0.00048 0.00047 -0.00186
Ti6 -0.04477 -0.03288 0.32950
Cl1 -0.00009 -0.00047 0.00110
Cl2 -0.00018 0.00011 0.00187
Cl3 0.00050 0.00142 0.00085
Cl4 -0.00039 0.00116 0.00141
Cl5 0.00043 0.00064 0.00007
Cl6 0.00111 -0.00232 0.00345
Cl7 -0.00131 -0.00116 -0.00120
Cl8 -0.00056 0.00089 0.00018
Cl9 -0.00051 0.00084 -0.00024
Cl10 -0.00011 -0.00049 0.00145
Cl11 -0.00203 0.00015 -0.00050
Cl12 0.00042 -0.00049 -0.00032
Cl13 0.00054 0.00069 0.00070
Cl14 0.00018 0.00069 -0.00101
Cl15 -0.00014 0.00009 0.00081
Cl16 0.00011 0.00035 0.00243
Cl17 0.00028 -0.00067 -0.00066
Cl18 0.00171 0.00177 0.00062
Cl19 0.00064 0.00085 0.00042
Cl20 0.00014 -0.00025 0.00028
Cl21 -0.00041 0.00081 0.00206
Cl22 0.00006 -0.00093 0.00012
Cl23 0.00001 -0.00069 0.00062
Cl24 0.00051 -0.00140 0.00352
Cl25 -0.06107 0.06798 -0.14979
Cl26 0.00027 0.00027 0.00314
Cl27 -0.00155 0.00045 -0.00005
Cl28 0.03163 -0.03273 -0.02697
Cl29 -0.00087 -0.00070 0.00020
Cl30 0.00074 0.00079 -0.00153
Cl31 -0.00020 -0.00114 0.00043
Cl32 -0.00074 -0.00004 -0.00006
Cl33 0.10607 0.04896 -0.09223
Cl34 0.00049 0.00058 0.00078
Cl35 -0.00210 -0.00153 -0.00167
Cl36 -0.00107 -0.00085 0.00062
Br1 0.00013 0.00132 -0.00143
Br2 -0.00064 0.00083 0.00582
Br3 -0.00047 -0.00042 -0.00130
Br4 0.00064 -0.00204 0.00307
Br5 0.00054 -0.00038 0.00086
Br6 -0.03707 -0.05185 -0.05411
Br7 0.00007 0.00050 0.00061
Br8 -0.00120 0.00076 0.00102

Cl1 moved by 0.01500 0.00000 0.00001; energy -82653.040168
Na1 -0.00174 -0.00011 0.00060
Na2 0.00070 0.00139 -0.00100
Al1 0.00227 -0.00023 0.00070
Al2 0.19561 -0.02777 -0.00736
Al3 -0.00137 -0.00056 -0.00048
Al4 0.00728 0.00139 -0.00347
Al5 0.00018 -0.00048 0.00016
Al6 -0.00865 0.00206 -0.00010
Ti1 -0.00023 0.00007 0.00151
Ti2 -0.00097 -0.00035 -0.00176
Ti3 0.00020 0.00167 0.00023
Ti4 -0.00053 0.00030 0.00043
Ti5 -0.00050 0.00089 -0.00061
Ti6 -0.00108 0.00054 0.00040
Cl1 -0.23057 0.02848 0.00691
Cl2 0.00437 -0.00170 0.00016
Cl3 0.00028 0.00003 0.00028
Cl4 0.00018 0.00081 -0.00076
Cl5 -0.00005 0.00034 0.00004
Cl6 0.00275 -0.00157 0.00089
Cl7 -0.00092 -0.00075 -0.00048
Cl8 -0.00170 -0.00004 -0.00070
Cl9 -0.00055 0.00075 0.00010
Cl10 0.00105 -0.00025 0.00066
Cl11 0.00029 0.00001 -0.00067
Cl12 0.00029 -0.00050 0.00005
Cl13 0.00022 0.00057 0.00092
Cl14 -0.00053 0.00034 -0.00027
Cl15 0.00020 -0.00013 -0.00027
Cl16 0.01000 -0.00503 -0.00526
Cl17 0.00039 -0.00138 -0.00078
Cl18 0.00102 0.00086 0.00008
Cl19 0.00046 0.00065 -0.00002
Cl20 0.00032 0.00033 0.00000
Cl21 0.00013 0.00015 -0.00018
Cl22 0.00033 -0.00006 0.00009
Cl23 0.00171 0.00096 0.00001
Cl24 0.00554 -0.00589 0.00978
Cl25 0.00007 -0.00040 -0.00019
Cl26 0.00030 -0.00039 0.00099
Cl27 -0.00182 0.00093 -0.00135
Cl28 0.00029 0.00056 0.00079
Cl29 0.00075 -0.00013 -0.00009
Cl30 -0.00016 -0.00060 0.00128
Cl31 -0.00013 -0.00129 0.00024
Cl32 -0.00071 -0.00006 -0.00016
Cl33 -0.00070 -0.00024 -0.00058
Cl34 0.00047 0.00020 -0.00023
Cl35 -0.00248 0.00042 -0.00176
Cl36 0.01637 0.00654 0.00089
Br1 0.00030 0.00067 -0.00082
Br2 0.00004 -0.00030 0.00048
Br3 0.00009 -0.00127 0.00027
Br4 -0.00066 -0.00002 0.00061
Br5 0.00090 -0.00054 0.00041
Br6 0.00036 0.00008 -0.00030
Br7 0.00070 0.00048 0.00057
Br8 -0.00034 -0.00042 -0.00085

Cl1 moved by -0.01500 0.00000 -0.00001; energy -82653.040245
Na1 -0.00097 -0.00034 0.00098
Na2 -0.00129 -0.00077 0.00235
Al1 -0.00123 -0.00099 -0.00059
Al2 -0.18209 0.02789 0.00453
Al3 0.00010 0.00075 -0.00046
Al4 -0.00650 -0.00073 0.00135
Al5 -0.00153 -0.00076 0.00057
Al6 0.01079 -0.00185 0.00005
Ti1 0.00081 0.00054 -0.00025
Ti2 0.00093 0.00146 0.00104
Ti3 0.00088 0.00128 0.00008
Ti4 0.00004 -0.00013 -0.00040
Ti5 0.00083 -0.00007 0.00138
Ti6 -0.00043 0.00054 0.00058
Cl1 0.21590 -0.02622 -0.00682
Cl2 -0.00433 0.00143 -0.00026
Cl3 0.00024 -0.00035 0.00053
Cl4 -0.00165 -0.00118 -0.00128
Cl5 0.00083 0.00074 -0.00035
Cl6 -0.00261 0.00092 -0.00045
Cl7 -0.00095 -0.00072 -0.00047
Cl8 0.00073 0.00176 0.00114
Cl9 -0.00085 0.00101 0.00022
Cl10 -0.00074 -0.00042 0.00048
Cl11 -0.00046 -0.00007 -0.00061
Cl12 0.00099 -0.00071 0.00024
Cl13 0.00019 -0.00072 -0.00076
Cl14 -0.00073 0.00025 -0.00016
Cl15 -0.00008 0.00016 0.00041
Cl16 -0.00935 0.00484 0.00617
Cl17 0.00061 -0.00071 -0.00018
Cl18 0.00072 0.00089 0.00012
Cl19 0.00104 0.00073 -0.00018
Cl20 0.00040 0.00026 0.00014
Cl21 -0.00008 -0.00005 -0.00018
Cl22 0.00036 0.00010 0.00011
Cl23 -0.00172 -0.00099 -0.00038
Cl24 -0.00452 0.00474 -0.00595
Cl25 -0.00036 -0.00035 -0.00025
Cl26 0.00009 -0.00054 0.00095
Cl27 0.00211 -0.00038 0.00050
Cl28 0.00014 0.00068 0.00081
Cl29 0.00034 -0.00013 -0.00008
Cl30 0.00138 0.00006 0.00005
Cl31 -0.00107 -0.00002 -0.00171
Cl32 -0.00061 0.00028 -0.00019
Cl33 -0.00089 -0.00031 -0.00047
Cl34 0.00083 -0.00005 -0.00030
Cl35 0.00196 -0.00146 0.00059
Cl36 -0.01882 -0.00758 -0.00122
Br1 0.00049 0.00035 -0.00025
Br2 0.00027 -0.00064 -0.00026
Br3 -0.00001 -0.00114 0.00013
Br4 -0.00048 -0.00099 -0.00102
Br5 0.00111 -0.00079 -0.00004
Br6 0.00016 -0.00005 -0.00041
Br7 -0.00014 0.00048 0.00058
Br8 -0.00074 0.00007 -0.00011

Cl1 moved by -0.00060 0.01499 -0.00001; energy -82653.041629
Na1 -0.00119 -0.00079 0.00069
Na2 0.00303 0.00333 -0.00378
Al1 -0.00059 -0.00145 -0.00119
Al2 -0.03789 0.01794 -0.00168
Al3 -0.00054 -0.00044 -0.00054
Al4 -0.00012 0.00068 0.00179
Al5 -0.00069 -0.00183 0.00043
Al6 -0.00252 0.00085 -0.00010
Ti1 0.00026 0.00098 0.00092
Ti2 -0.00026 0.00265 -0.00127
Ti3 0.00055 0.00135 -0.00002
Ti4 -0.00018 -0.00033 -0.00016
Ti5 0.00038 -0.00027 0.00156
Ti6 -0.00071 0.00057 0.00083
Cl1 0.03643 -0.03210 0.00202
Cl2 -0.00003 -0.00040 -0.00065
Cl3 0.00016 -0.00053 0.00045
Cl4 -0.00084 -0.00008 -0.00099
Cl5 0.00053 0.00087 -0.00037
Cl6 0.00050 -0.00078 0.00080
Cl7 -0.00088 -0.00065 -0.00040
Cl8 -0.00014 0.00532 0.00318
Cl9 -0.00075 0.00092 0.00019
Cl10 0.00021 -0.00039 0.00053
Cl11 -0.00006 -0.00006 -0.00064
Cl12 0.00081 -0.00061 0.00044
Cl13 -0.00007 -0.00103 0.00004
Cl14 -0.00066 0.00030 -0.00021
Cl15 0.00000 0.00013 0.00025
Cl16 -0.00500 -0.00101 0.00342
Cl17 0.00045 -0.00039 0.00002
Cl18 0.00098 0.00123 0.00013
Cl19 0.00074 0.00097 -0.00015
Cl20 0.00034 0.00032 0.00005
Cl21 -0.00001 0.00025 -0.00009
Cl22 0.00040 0.00024 0.00010
Cl23 0.00074 0.00070 -0.00009
Cl24 -0.00379 -0.00027 -0.00141
Cl25 -0.00021 -0.00028 -0.00045
Cl26 0.00018 -0.00023 0.00093
Cl27 0.00023 0.00276 -0.00267
Cl28 0.00026 0.00061 0.00077
Cl29 0.00051 -0.00011 -0.00009
Cl30 0.00053 -0.00015 0.00014
Cl31 -0.00133 0.00145 -0.00264
Cl32 -0.00051 0.00059 -0.00019
Cl33 -0.00075 -0.00027 -0.00055
Cl34 0.00061 0.00037 -0.00019
Cl35 0.00019 -0.00143 -0.00142
Cl36 0.00902 0.00129 0.00034
Br1 0.00039 0.00053 -0.00059
Br2 0.00006 -0.00041 0.00038
Br3 0.00004 -0.00124 0.00028
Br4 0.00026 0.00122 0.00257
Br5 0.00116 -0.00085 -0.00013
Br6 0.00019 -0.00009 -0.00043
Br7 0.00008 0.00047 0.00060
Br8 -0.00046 -0.00046 -0.00069

Cl1 moved by 0.00060 -0.01499 0.00001; energy -82653.041637
Na1 -0.00151 0.00033 0.00089
Na2 -0.00344 -0.00250 0.00494
Al1 0.00159 0.00021 0.00128
Al2 0.03652 -0.01470 -0.00078
Al3 -0.00073 0.00058 -0.00040
Al4 0.00082 -0.00001 -0.00391
Al5 -0.00068 0.00058 0.00030
Al6 0.00470 -0.00063 0.00005
Ti1 0.00032 -0.00037 0.00034
Ti2 0.00024 -0.00154 0.00054
Ti3 0.00054 0.00159 0.00034
Ti4 -0.00030 0.00049 0.00018
Ti5 -0.00004 0.00108 -0.00077
Ti6 -0.00079 0.00050 0.00016
Cl1 -0.03598 0.03096 -0.00217
Cl2 0.00016 0.00010 0.00059
Cl3 0.00035 0.00021 0.00037
Cl4 -0.00063 -0.00025 -0.00105
Cl5 0.00026 0.00021 0.00006
Cl6 -0.00034 0.00013 -0.00038
Cl7 -0.00099 -0.00083 -0.00055
Cl8 -0.00083 -0.00340 -0.00260
Cl9 -0.00065 0.00084 0.00013
Cl10 0.00008 -0.00028 0.00061
Cl11 -0.00011 0.00000 -0.00063
Cl12 0.00047 -0.00059 -0.00015
Cl13 0.00047 0.00086 0.00013
Cl14 -0.00061 0.00029 -0.00022
Cl15 0.00012 -0.00009 -0.00011
Cl16 0.00553 0.00094 -0.00244
Cl17 0.00055 -0.00169 -0.00097
Cl18 0.00077 0.00054 0.00008
Cl19 0.00078 0.00040 -0.00005
Cl20 0.00037 0.00027 0.00009
Cl21 0.00006 -0.00014 -0.00026
Cl22 0.00029 -0.00020 0.00010
Cl23 -0.00077 -0.00076 -0.00028
Cl24 0.00473 -0.00076 0.00513
Cl25 -0.00007 -0.00046 0.00000
Cl26 0.00021 -0.00068 0.00100
Cl27 0.00007 -0.00232 0.00190
Cl28 0.00016 0.00063 0.00084
Cl29 0.00059 -0.00016 -0.00009
Cl30 0.00071 -0.00039 0.00120
Cl31 0.00010 -0.00266 0.00109
Cl32 -0.00081 -0.00037 -0.00015
Cl33 -0.00084 -0.00028 -0.00050
Cl34 0.00070 -0.00023 -0.00034
Cl35 -0.00071 0.00037 0.00028
Cl36 -0.01171 -0.00251 -0.00067
Br1 0.00041 0.00050 -0.00048
Br2 0.00024 -0.00053 -0.00017
Br3 0.00005 -0.00117 0.00012
Br4 -0.00142 -0.00233 -0.00307
Br5 0.00086 -0.00049 0.00049
Br6 0.00033 0.00012 -0.00028
Br7 0.00047 0.00049 0.00056
Br8 -0.00062 0.00011 -0.00028

Cl1 moved by -0.00103 -0.00151 0.01489; energy -82653.041644
Na1 -0.00120 -0.00018 0.00094
Na2 -0.00510 -0.00408 0.00668
Al1 0.00007 -0.00082 0.00009
Al2 -0.01166 0.00075 0.01141
Al3 -0.00059 0.00025 0.00025
Al4 -0.00064 0.00279 -0.00310
Al5 -0.00085 -0.00043 0.00086
Al6 0.00272 -0.00020 0.00042
Ti1 0.00046 0.00049 -0.00067
Ti2 -0.00030 -0.00036 -0.00036
Ti3 0.00075 0.00122 -0.00043
Ti4 -0.00017 0.00000 -0.00064
Ti5 0.00000 0.00054 -0.00018
Ti6 -0.00067 0.00088 -0.00062
Cl1 0.01999 0.00347 -0.03007
Cl2 0.00017 -0.00024 0.00002
Cl3 0.00022 -0.00030 0.00050
Cl4 -0.00095 -0.00043 -0.00140
Cl5 0.00050 0.00063 -0.00036
Cl6 -0.00040 0.00018 -0.00037
Cl7 -0.00082 -0.00060 -0.00031
Cl8 -0.00050 0.00291 0.00107
Cl9 -0.00091 0.00109 0.00032
Cl10 0.00024 -0.00036 0.00052
Cl11 -0.00018 -0.00004 -0.00058
Cl12 0.00069 -0.00050 0.00012
Cl13 0.00104 0.00124 0.00280
Cl14 -0.00075 0.00021 -0.00010
Cl15 -0.00007 0.00018 0.00039
Cl16 -0.00802 0.00409 0.00194
Cl17 0.00054 -0.00099 -0.00041
Cl18 0.00086 0.00081 0.00007
Cl19 0.00086 0.00066 -0.00028
Cl20 0.00045 0.00017 0.00034
Cl21 0.00010 -0.00002 -0.00044
Cl22 0.00035 0.00005 0.00012
Cl23 -0.00030 -0.00022 -0.00029
Cl24 0.00647 -0.00295 0.00338
Cl25 -0.00004 -0.00066 0.00038
Cl26 0.00011 -0.00048 0.00074
Cl27 0.00013 -0.00233 0.00073
Cl28 0.00014 0.00062 0.00093
Cl29 0.00050 -0.00013 -0.00006
Cl30 0.00099 -0.00073 0.00124
Cl31 -0.00019 -0.00194 0.00029
Cl32 -0.00067 0.00005 -0.00017
Cl33 -0.00102 -0.00041 -0.00030
Cl34 0.00072 -0.00005 -0.00047
Cl35 0.00000 -0.00176 0.00507
Cl36 -0.00419 -0.00161 -0.00221
Br1 0.00058 0.00021 0.00001
Br2 -0.00002 -0.00021 0.00060
Br3 0.00005 -0.00123 0.00027
Br4 -0.00043 0.00053 0.00059
Br5 0.00092 -0.00056 0.00041
Br6 0.00032 0.00011 -0.00017
Br7 0.00042 0.00049 0.00057
Br8 -0.00066 0.00021 -0.00006

Cl1 moved by 0.00103 0.00151 -0.01489; energy -82653.041647
Na1 -0.00149 -0.00027 0.00064
Na2 0.00444 0.00466 -0.00540
Al1 0.00094 -0.00041 0.00001
Al2 0.00978 0.00201 -0.01375
Al3 -0.00068 -0.00009 -0.00119
Al4 0.00132 -0.00210 0.00099
Al5 -0.00051 -0.00081 -0.00014
Al6 -0.00050 0.00041 -0.00048
Ti1 0.00012 0.00012 0.00193
Ti2 0.00027 0.00147 -0.00039
Ti3 0.00033 0.00172 0.00074
Ti4 -0.00032 0.00017 0.00066
Ti5 0.00034 0.00027 0.00097
Ti6 -0.00082 0.00020 0.00161
Cl1 -0.01874 -0.00359 0.02965
Cl2 -0.00005 -0.00006 -0.00007
Cl3 0.00029 -0.00003 0.00031
Cl4 -0.00052 0.00009 -0.00063
Cl5 0.00028 0.00045 0.00004
Cl6 0.00056 -0.00083 0.00079
Cl7 -0.00105 -0.00087 -0.00064
Cl8 -0.00048 -0.00112 -0.00060
Cl9 -0.00048 0.00068 0.00001
Cl10 0.00006 -0.00030 0.00062
Cl11 0.00001 -0.00003 -0.00069
Cl12 0.00059 -0.00070 0.00017
Cl13 -0.00067 -0.00143 -0.00279
Cl14 -0.00052 0.00037 -0.00033
Cl15 0.00019 -0.00014 -0.00026
Cl16 0.00862 -0.00425 -0.00092
Cl17 0.00046 -0.00110 -0.00055
Cl18 0.00089 0.00095 0.00013
Cl19 0.00066 0.00071 0.00007
Cl20 0.00026 0.00042 -0.00020
Cl21 -0.00005 0.00012 0.00009
Cl22 0.00034 -0.00001 0.00008
Cl23 0.00027 0.00015 -0.00008
Cl24 -0.00549 0.00187 0.00032
Cl25 -0.00024 -0.00008 -0.00083
Cl26 0.00028 -0.00044 0.00120
Cl27 0.00018 0.00280 -0.00154
Cl28 0.00028 0.00062 0.00068
Cl29 0.00059 -0.00013 -0.00012
Cl30 0.00025 0.00019 0.00009
Cl31 -0.00103 0.00068 -0.00179
Cl32 -0.00064 0.00017 -0.00018
Cl33 -0.00057 -0.00014 -0.00075
Cl34 0.00059 0.00020 -0.00006
Cl35 -0.00051 0.00067 -0.00598
Cl36 0.00134 0.00036 0.00188
Br1 0.00021 0.00081 -0.00108
Br2 0.00033 -0.00073 -0.00039
Br3 0.00003 -0.00118 0.00013
Br4 -0.00071 -0.00157 -0.00102
Br5 0.00109 -0.00078 -0.00005
Br6 0.00020 -0.00008 -0.00054
Br7 0.00014 0.00047 0.00058
Br8 -0.00042 -0.00056 -0.00090

Cl2 moved by 0.01500 0.00000 0.00001; energy -82653.041535
Na1 -0.00120 -0.00005 0.00092
Na2 -0.00031 0.00079 -0.00046
Al1 0.00012 -0.00030 0.00043
Al2 -0.00498 -0.00378 -0.00113
Al3 -0.00048 0.00071 -0.00061
Al4 -0.00024 0.00007 -0.00082
Al5 -0.00098 -0.00017 0.00014
Al6 0.03474 -0.03496 -0.05327
Ti1 0.00161 -0.00027 0.00031
Ti2 -0.00083 0.00111 -0.00019
Ti3 0.00058 0.00147 0.00059
Ti4 -0.00010 0.00008 0.00006
Ti5 0.00101 -0.00053 0.00181
Ti6 -0.00074 0.00054 0.00076
Cl1 0.00425 -0.00008 0.00041
Cl2 -0.04620 0.03759 0.06111
Cl3 0.00026 -0.00006 0.00037
Cl4 -0.00094 -0.00059 -0.00106
Cl5 0.00049 0.00041 -0.00007
Cl6 -0.00339 -0.00039 0.00047
Cl7 -0.00102 -0.00082 -0.00059
Cl8 -0.00021 0.00067 0.00005
Cl9 -0.00065 0.00081 0.00006
Cl10 0.00071 -0.00050 0.00036
Cl11 -0.00076 -0.00004 -0.00083
Cl12 0.00071 -0.00067 -0.00001
Cl13 0.00100 -0.00059 -0.00065
Cl14 -0.00057 0.00034 -0.00029
Cl15 0.00005 0.00001 0.00010
Cl16 0.00329 0.00252 0.00107
Cl17 0.00057 -0.00112 -0.00054
Cl18 0.00070 0.00067 0.00013
Cl19 0.00084 0.00062 -0.00003
Cl20 0.00034 0.00032 0.00001
Cl21 0.00000 -0.00006 -0.00011
Cl22 0.00034 0.00001 0.00009
Cl23 -0.00273 -0.00112 -0.00122
Cl24 0.00107 -0.00003 0.00149
Cl25 -0.00017 -0.00032 -0.00033
Cl26 0.00024 -0.00069 0.00110
Cl27 0.00032 0.00032 -0.00033
Cl28 0.00024 0.00058 0.00076
Cl29 0.00045 -0.00014 -0.00011
Cl30 0.00065 -0.00018 0.00053
Cl31 0.00074 0.00176 -0.00230
Cl32 -0.00059 0.00045 -0.00021
Cl33 -0.00075 -0.00025 -0.00057
Cl34 0.00076 -0.00006 -0.00020
Cl35 -0.00015 -0.00050 -0.00055
Cl36 0.01091 -0.00160 -0.00668
Br1 0.00035 0.00053 -0.00052
Br2 0.00026 -0.00059 -0.00012
Br3 0.00000 -0.00112 0.00003
Br4 -0.00042 -0.00060 0.00004
Br5 0.00111 -0.00081 -0.00010
Br6 0.00021 -0.00003 -0.00039
Br7 -0.00012 0.00051 0.00062
Br8 -0.00038 0.00013 0.00052

Cl2 moved by -0.01500 0.00000 -0.00001; energy -82653.041536
Na1 -0.00149 -0.00039 0.00067
Na2 -0.00002 -0.00003 0.00157
Al1 0.00090 -0.00094 -0.00033
Al2 0.00427 0.00638 -0.00131
Al3 -0.00080 -0.00056 -0.00033
Al4 0.00096 0.00061 -0.00133
Al5 -0.00038 -0.00107 0.00058
Al6 -0.03191 0.03564 0.05389
Ti1 -0.00102 0.00088 0.00094
Ti2 0.00080 0.00002 -0.00052
Ti3 0.00051 0.00148 -0.00027
Ti4 -0.00039 0.00009 -0.00004
Ti5 -0.00064 0.00133 -0.00101
Ti6 -0.00075 0.00053 0.00024
Cl1 -0.00445 -0.00023 -0.00043
Cl2 0.04579 -0.03833 -0.06183
Cl3 0.00025 -0.00026 0.00044
Cl4 -0.00052 0.00026 -0.00098
Cl5 0.00029 0.00068 -0.00024
Cl6 0.00357 -0.00027 -0.00015
Cl7 -0.00085 -0.00066 -0.00036
Cl8 -0.00077 0.00109 0.00042
Cl9 -0.00075 0.00095 0.00026
Cl10 -0.00041 -0.00017 0.00078
Cl11 0.00058 -0.00002 -0.00045
Cl12 0.00057 -0.00053 0.00030
Cl13 -0.00056 0.00041 0.00077
Cl14 -0.00069 0.00024 -0.00014
Cl15 0.00007 0.00002 0.00003
Cl16 -0.00283 -0.00270 -0.00009
Cl17 0.00043 -0.00096 -0.00042
Cl18 0.00105 0.00108 0.00008
Cl19 0.00067 0.00075 -0.00017
Cl20 0.00038 0.00027 0.00013
Cl21 0.00005 0.00017 -0.00024
Cl22 0.00035 0.00002 0.00011
Cl23 0.00273 0.00098 0.00081
Cl24 -0.00014 -0.00105 0.00225
Cl25 -0.00012 -0.00042 -0.00013
Cl26 0.00015 -0.00023 0.00084
Cl27 -0.00003 0.00019 -0.00049
Cl28 0.00018 0.00066 0.00084
Cl29 0.00065 -0.00012 -0.00007
Cl30 0.00058 -0.00036 0.00081
Cl31 -0.00190 -0.00297 0.00079
Cl32 -0.00072 -0.00023 -0.00014
Cl33 -0.00084 -0.00030 -0.00048
Cl34 0.00054 0.00021 -0.00033
Cl35 -0.00038 -0.00056 -0.00056
Cl36 -0.01389 0.00048 0.00650
Br1 0.00044 0.00049 -0.00055
Br2 0.00005 -0.00035 0.00032
Br3 0.00009 -0.00129 0.00036
Br4 -0.00073 -0.00041 -0.00046
Br5 0.00090 -0.00053 0.00046
Br6 0.00030 0.00005 -0.00032
Br7 0.00066 0.00045 0.00054
Br8 -0.00073 -0.00047 -0.00150

Cl2 moved by -0.00060 0.01499 -0.00001; energy -82653.041244
Na1 -0.00241 -0.00115 -0.00029
Na2 0.00030 0.00027 0.00208
Al1 0.00064 -0.00071 -0.00077
Al2 0.00019 0.00500 0.00058
Al3 -0.00098 -0.00325 -0.00052
Al4 0.00026 0.00036 -0.00075
Al5 -0.00052 -0.00197 0.00047
Al6 -0.03521 0.06805 0.08607
Ti1 -0.00083 0.00096 0.00023
Ti2 0.00050 -0.00071 -0.00102
Ti3 0.00029 0.00171 -0.00045
Ti4 -0.00020 -0.00034 -0.00017
Ti5 -0.00031 0.00085 0.00113
Ti6 -0.00065 0.00037 0.00022
Cl1 -0.00189 -0.00045 -0.00027
Cl2 0.04060 -0.08322 -0.09622
Cl3 0.00023 -0.00031 0.00046
Cl4 -0.00005 0.00478 -0.00189
Cl5 0.00018 0.00060 -0.00018
Cl6 0.00015 -0.00402 -0.00003
Cl7 -0.00081 -0.00060 -0.00031
Cl8 -0.00034 0.00096 0.00048
Cl9 -0.00066 0.00082 0.00016
Cl10 -0.00023 0.00047 0.00121
Cl11 0.00057 -0.00003 -0.00039
Cl12 0.00071 -0.00069 0.00041
Cl13 -0.00009 0.00075 0.00059
Cl14 -0.00074 0.00023 -0.00012
Cl15 -0.00001 0.00015 0.00022
Cl16 0.00270 0.00057 -0.00010
Cl17 0.00041 -0.00088 -0.00026
Cl18 0.00136 0.00165 0.00014
Cl19 0.00090 0.00092 -0.00019
Cl20 0.00035 0.00032 0.00009
Cl21 -0.00007 0.00094 0.00003
Cl22 0.00039 0.00021 0.00009
Cl23 -0.00134 0.01175 0.00864
Cl24 0.00029 -0.00068 0.00166
Cl25 -0.00012 -0.00039 -0.00019
Cl26 -0.00006 0.00088 0.00049
Cl27 0.00007 0.00029 -0.00054
Cl28 0.00012 0.00076 0.00089
Cl29 0.00052 -0.00008 -0.00008
Cl30 0.00061 -0.00024 0.00061
Cl31 0.00060 0.00061 -0.00164
Cl32 -0.00056 0.00040 -0.00020
Cl33 -0.00085 -0.00030 -0.00046
Cl34 0.00047 0.00041 -0.00026
Cl35 -0.00019 -0.00066 -0.00068
Cl36 -0.00623 -0.00372 0.00173
Br1 0.00053 0.00035 -0.00027
Br2 -0.00004 -0.00018 0.00060
Br3 0.00017 -0.00145 0.00064
Br4 -0.00061 -0.00040 -0.00036
Br5 0.00115 -0.00094 -0.00017
Br6 0.00029 0.00007 -0.00032
Br7 0.00100 0.00130 0.00007
Br8 -0.00048 -0.00038 -0.00088

Cl2 moved by 0.00060 -0.01499 0.00001; energy -82653.041253
Na1 -0.00030 0.00071 0.00187
Na2 -0.00064 0.00049 -0.00099
Al1 0.00039 -0.00051 0.00087
Al2 -0.00088 -0.00247 -0.00306
Al3 -0.00028 0.00343 -0.00041
Al4 0.00046 0.00032 -0.00140
Al5 -0.00084 0.00075 0.00026
Al6 0.03599 -0.06717 -0.08281
Ti1 0.00142 -0.00037 0.00102
Ti2 -0.00054 0.00184 0.00031
Ti3 0.00080 0.00124 0.00076
Ti4 -0.00028 0.00052 0.00019
Ti5 0.00067 0.00000 -0.00037
Ti6 -0.00085 0.00069 0.00078
Cl1 0.00158 0.00017 0.00022
Cl2 -0.03908 0.08225 0.09283
Cl3 0.00029 0.00000 0.00035
Cl4 -0.00144 -0.00529 -0.00008
Cl5 0.00060 0.00047 -0.00013
Cl6 0.00002 0.00335 0.00034
Cl7 -0.00106 -0.00088 -0.00064
Cl8 -0.00064 0.00080 -0.00001
Cl9 -0.00073 0.00093 0.00017
Cl10 0.00054 -0.00118 -0.00010
Cl11 -0.00074 -0.00003 -0.00089
Cl12 0.00057 -0.00052 -0.00012
Cl13 0.00050 -0.00093 -0.00045
Cl14 -0.00052 0.00036 -0.00031
Cl15 0.00013 -0.00012 -0.00009
Cl16 -0.00221 -0.00068 0.00110
Cl17 0.00059 -0.00120 -0.00070
Cl18 0.00038 0.00010 0.00006
Cl19 0.00061 0.00046 -0.00002
Cl20 0.00037 0.00027 0.00005
Cl21 0.00012 -0.00084 -0.00039
Cl22 0.00030 -0.00018 0.00011
Cl23 0.00128 -0.01156 -0.00882
Cl24 0.00064 -0.00039 0.00207
Cl25 -0.00016 -0.00035 -0.00026
Cl26 0.00045 -0.00181 0.00146
Cl27 0.00022 0.00022 -0.00029
Cl28 0.00031 0.00049 0.00072
Cl29 0.00058 -0.00018 -0.00009
Cl30 0.00063 -0.00030 0.00072
Cl31 -0.00177 -0.00189 0.00016
Cl32 -0.00076 -0.00019 -0.00015
Cl33 -0.00074 -0.00025 -0.00059
Cl34 0.00083 -0.00027 -0.00028
Cl35 -0.00033 -0.00040 -0.00044
Cl36 0.00355 0.00248 -0.00209
Br1 0.00026 0.00067 -0.00080
Br2 0.00035 -0.00077 -0.00040
Br3 -0.00009 -0.00096 -0.00024
Br4 -0.00054 -0.00062 -0.00007
Br5 0.00086 -0.00039 0.00054
Br6 0.00022 -0.00005 -0.00040
Br7 -0.00044 -0.00031 0.00106
Br8 -0.00061 0.00004 -0.00008

Cl2 moved by -0.00103 -0.00151 0.01489; energy -82653.040737
Na1 -0.00179 -0.00096 0.00053
Na2 -0.00144 0.00236 0.00084
Al1 0.00044 -0.00136 -0.00064
Al2 0.00144 0.00524 0.00149
Al3 -0.00063 -0.00039 0.00021
Al4 0.00065 0.00119 -0.00149
Al5 -0.00040 -0.00110 0.00142
Al6 -0.05154 0.08036 0.13877
Ti1 -0.00062 0.00016 -0.00134
Ti2 0.00138 -0.00159 -0.00094
Ti3 0.00073 0.00096 -0.00191
Ti4 -0.00039 0.00015 -0.00048
Ti5 0.00135 0.00147 -0.00022
Ti6 -0.00106 0.00085 -0.00137
Cl1 -0.00009 -0.00072 -0.00004
Cl2 0.06223 -0.08888 -0.15928
Cl3 0.00034 0.00009 0.00049
Cl4 -0.00087 -0.00180 -0.00071
Cl5 0.00036 0.00082 -0.00050
Cl6 -0.00115 0.00187 0.01674
Cl7 -0.00059 -0.00035 0.00001
Cl8 -0.00036 0.00122 0.00054
Cl9 -0.00103 0.00145 0.00069
Cl10 -0.00066 0.00037 0.00125
Cl11 0.00057 -0.00007 -0.00007
Cl12 0.00062 -0.00048 0.00037
Cl13 -0.00042 0.00118 0.00095
Cl14 -0.00101 0.00006 0.00020
Cl15 0.00001 0.00010 0.00017
Cl16 0.00080 -0.00086 -0.00128
Cl17 0.00042 -0.00075 -0.00029
Cl18 0.00091 0.00100 -0.00001
Cl19 0.00077 0.00081 -0.00037
Cl20 0.00046 0.00019 0.00036
Cl21 0.00012 0.00015 -0.00060
Cl22 0.00033 -0.00005 0.00013
Cl23 -0.00064 0.00492 -0.00020
Cl24 0.00012 -0.00082 0.00180
Cl25 0.00021 -0.00097 0.00092
Cl26 0.00011 -0.00013 0.00073
Cl27 0.00000 -0.00001 -0.00055
Cl28 0.00018 0.00066 0.00093
Cl29 0.00064 -0.00012 -0.00002
Cl30 0.00068 -0.00049 0.00095
Cl31 -0.00129 -0.00169 -0.00055
Cl32 -0.00088 -0.00050 -0.00017
Cl33 -0.00113 -0.00045 -0.00019
Cl34 0.00052 0.00010 -0.00074
Cl35 -0.00005 -0.00086 -0.00049
Cl36 -0.00868 -0.00018 0.00084
Br1 0.00069 0.00010 0.00029
Br2 -0.00010 -0.00012 0.00075
Br3 0.00022 -0.00139 0.00076
Br4 -0.00090 -0.00010 -0.00075
Br5 0.00088 -0.00054 0.00063
Br6 0.00050 0.00033 -0.00009
Br7 -0.00050 -0.00043 0.00107
Br8 -0.00038 0.00001 0.00052

Cl2 moved by 0.00103 0.00151 -0.01489; energy -82653.040766
Na1 -0.00090 0.00051 0.00106
Na2 0.00111 -0.00159 0.00031
Al1 0.00058 0.00013 0.00075
Al2 -0.00211 -0.00269 -0.00395
Al3 -0.00065 0.00050 -0.00116
Al4 0.00007 -0.00050 -0.00064
Al5 -0.00097 -0.00015 -0.00070
Al6 0.05042 -0.07470 -0.13300
Ti1 0.00122 0.00045 0.00261
Ti2 -0.00142 0.00274 0.00021
Ti3 0.00036 0.00197 0.00223
Ti4 -0.00009 0.00001 0.00050
Ti5 -0.00104 -0.00067 0.00098
Ti6 -0.00044 0.00023 0.00237
Cl1 -0.00023 0.00044 -0.00002
Cl2 -0.05880 0.08310 0.15315
Cl3 0.00018 -0.00041 0.00032
Cl4 -0.00059 0.00147 -0.00131
Cl5 0.00043 0.00026 0.00018
Cl6 0.00129 -0.00245 -0.01591
Cl7 -0.00128 -0.00113 -0.00096
Cl8 -0.00062 0.00054 -0.00007
Cl9 -0.00036 0.00032 -0.00037
Cl10 0.00097 -0.00106 -0.00013
Cl11 -0.00075 0.00001 -0.00124
Cl12 0.00066 -0.00072 -0.00008
Cl13 0.00085 -0.00138 -0.00082
Cl14 -0.00024 0.00053 -0.00063
Cl15 0.00011 -0.00007 -0.00003
Cl16 -0.00024 0.00078 0.00229
Cl17 0.00059 -0.00133 -0.00067
Cl18 0.00084 0.00077 0.00021
Cl19 0.00074 0.00057 0.00017
Cl20 0.00026 0.00041 -0.00023
Cl21 -0.00007 -0.00004 0.00025
Cl22 0.00037 0.00009 0.00006
Cl23 0.00062 -0.00502 -0.00024
Cl24 0.00081 -0.00024 0.00191
Cl25 -0.00049 0.00022 -0.00138
Cl26 0.00028 -0.00078 0.00121
Cl27 0.00029 0.00052 -0.00029
Cl28 0.00024 0.00058 0.00067
Cl29 0.00045 -0.00014 -0.00016
Cl30 0.00056 -0.00005 0.00038
Cl31 0.00009 0.00039 -0.00090
Cl32 -0.00043 0.00072 -0.00017
Cl33 -0.00046 -0.00010 -0.00086
Cl34 0.00078 0.00005 0.00021
Cl35 -0.00047 -0.00020 -0.00064
Cl36 0.00592 -0.00101 -0.00121
Br1 0.00010 0.00093 -0.00136
Br2 0.00041 -0.00083 -0.00055
Br3 -0.00014 -0.00101 -0.00037
Br4 -0.00025 -0.00092 0.00034
Br5 0.00113 -0.00079 -0.00026
Br6 0.00002 -0.00030 -0.00062
Br7 0.00106 0.00142 0.00007
Br8 -0.00071 -0.00035 -0.00149

Cl3 moved by 0.01500 0.00000 0.00001; energy -82653.041592
Na1 -0.00137 -0.00031 0.00078
Na2 -0.00015 0.00049 0.00058
Al1 0.00067 -0.00092 0.00012
Al2 -0.00042 0.00194 -0.00105
Al3 -0.00065 -0.00001 -0.00038
Al4 0.00012 0.00084 -0.00114
Al5 -0.00063 -0.00092 0.00030
Al6 0.00103 0.00009 -0.00022
Ti1 0.03781 0.06411 0.00050
Ti2 -0.00075 0.00037 0.00010
Ti3 0.00018 0.00087 0.00024
Ti4 0.00017 -0.00197 -0.00002
Ti5 -0.00016 -0.00020 0.00025
Ti6 -0.00130 0.00035 0.00019
Cl1 -0.00013 -0.00024 -0.00007
Cl2 0.00008 -0.00018 0.00005
Cl3 -0.03860 -0.06912 0.00129
Cl4 -0.00073 -0.00016 -0.00106
Cl5 0.00038 0.00061 -0.00021
Cl6 0.00011 -0.00037 0.00027
Cl7 -0.00079 -0.00051 -0.00030
Cl8 -0.00050 0.00094 0.00024
Cl9 -0.00074 0.00095 0.00018
Cl10 0.00141 -0.00050 0.00091
Cl11 0.00273 0.00658 -0.00070
Cl12 0.00055 -0.00046 0.00004
Cl13 0.00143 0.00010 -0.00038
Cl14 -0.00036 0.00048 -0.00041
Cl15 -0.00009 0.00049 0.00046
Cl16 0.00043 -0.00049 0.00030
Cl17 0.00045 -0.00092 -0.00044
Cl18 0.00090 0.00099 0.00011
Cl19 0.00073 0.00075 -0.00009
Cl20 0.00020 0.00076 -0.00031
Cl21 0.00003 0.00011 -0.00021
Cl22 0.00060 0.00092 0.00010
Cl23 0.00000 0.00001 -0.00014
Cl24 0.00049 -0.00060 0.00182
Cl25 -0.00007 -0.00046 -0.00003
Cl26 0.00018 -0.00041 0.00094
Cl27 0.00016 0.00017 -0.00043
Cl28 0.00020 0.00058 0.00079
Cl29 0.00028 -0.00001 -0.00008
Cl30 0.00076 -0.00050 0.00085
Cl31 -0.00066 -0.00061 -0.00072
Cl32 -0.00052 0.00055 -0.00018
Cl33 0.00041 -0.00058 -0.00116
Cl34 0.00061 0.00020 -0.00018
Cl35 -0.00025 -0.00076 -0.00071
Cl36 -0.00139 -0.00082 -0.00012
Br1 -0.00277 -0.00061 -0.00474
Br2 0.00242 0.00064 -0.00031
Br3 0.00000 -0.00113 0.00011
Br4 -0.00068 -0.00039 -0.00042
Br5 0.00094 -0.00048 0.00028
Br6 0.00067 0.00031 -0.00011
Br7 0.00047 0.00050 0.00060
Br8 -0.00386 -0.00107 0.00395

Cl3 moved by -0.01500 0.00000 -0.00001; energy -82653.041581
Na1 -0.00133 -0.00014 0.00080
Na2 -0.00019 0.00028 0.00053
Al1 0.00035 -0.00031 -0.00003
Al2 -0.00025 0.00062 -0.00142
Al3 -0.00062 0.00016 -0.00057
Al4 0.00060 -0.00016 -0.00100
Al5 -0.00074 -0.00031 0.00043
Al6 0.00111 0.00014 0.00017
Ti1 -0.03790 -0.06307 0.00076
Ti2 0.00077 0.00074 -0.00083
Ti3 0.00091 0.00208 0.00007
Ti4 -0.00067 0.00217 0.00004
Ti5 0.00050 0.00103 0.00053
Ti6 -0.00017 0.00074 0.00080
Cl1 -0.00018 -0.00005 0.00002
Cl2 0.00007 -0.00012 -0.00011
Cl3 0.03976 0.06829 -0.00050
Cl4 -0.00074 -0.00018 -0.00097
Cl5 0.00040 0.00047 -0.00010
Cl6 0.00006 -0.00028 0.00014
Cl7 -0.00108 -0.00097 -0.00065
Cl8 -0.00047 0.00082 0.00023
Cl9 -0.00066 0.00081 0.00015
Cl10 -0.00111 -0.00018 0.00025
Cl11 -0.00283 -0.00642 -0.00058
Cl12 0.00073 -0.00075 0.00025
Cl13 -0.00109 -0.00026 0.00056
Cl14 -0.00090 0.00011 -0.00002
Cl15 0.00021 -0.00046 -0.00033
Cl16 0.00011 0.00039 0.00069
Cl17 0.00055 -0.00116 -0.00052
Cl18 0.00084 0.00077 0.00010
Cl19 0.00079 0.00062 -0.00011
Cl20 0.00052 -0.00017 0.00045
Cl21 0.00003 0.00000 -0.00015
Cl22 0.00009 -0.00090 0.00010
Cl23 -0.00002 -0.00007 -0.00023
Cl24 0.00043 -0.00047 0.00190
Cl25 -0.00021 -0.00029 -0.00042
Cl26 0.00021 -0.00051 0.00100
Cl27 0.00013 0.00035 -0.00040
Cl28 0.00023 0.00066 0.00082
Cl29 0.00083 -0.00025 -0.00010
Cl30 0.00048 -0.00005 0.00049
Cl31 -0.00055 -0.00068 -0.00076
Cl32 -0.00080 -0.00034 -0.00017
Cl33 -0.00198 0.00001 0.00010
Cl34 0.00069 -0.00006 -0.00036
Cl35 -0.00027 -0.00029 -0.00041
Cl36 -0.00135 -0.00039 -0.00023
Br1 0.00359 0.00159 0.00369
Br2 -0.00221 -0.00163 0.00054
Br3 0.00008 -0.00128 0.00029
Br4 -0.00047 -0.00063 0.00000
Br5 0.00106 -0.00086 0.00009
Br6 -0.00018 -0.00029 -0.00061
Br7 0.00009 0.00046 0.00055
Br8 0.00280 0.00069 -0.00493

Cl3 moved by -0.00060 0.01499 -0.00001; energy -82653.040226
Na1 -0.00140 -0.00051 0.00076
Na2 -0.00008 0.00076 0.00063
Al1 0.00110 -0.00165 0.00039
Al2 -0.00079 0.00363 -0.00052
Al3 -0.00073 -0.00034 -0.00020
Al4 -0.00055 0.00205 -0.00137
Al5 -0.00047 -0.00172 0.00000
Al6 0.00092 0.00023 -0.00056
Ti1 0.06361 0.21374 -0.00035
Ti2 -0.00056 0.00284 0.00194
Ti3 -0.00053 -0.00052 0.00056
Ti4 0.00060 -0.00576 -0.00002
Ti5 -0.00062 -0.00160 -0.00035
Ti6 0.00045 0.00273 -0.00079
Cl1 0.00003 -0.00050 -0.00019
Cl2 0.00017 -0.00030 0.00021
Cl3 -0.06939 -0.22549 0.00147
Cl4 -0.00069 -0.00007 -0.00114
Cl5 0.00036 0.00078 -0.00032
Cl6 0.00016 -0.00049 0.00037
Cl7 -0.00046 0.00001 0.00008
Cl8 -0.00056 0.00106 0.00021
Cl9 -0.00082 0.00109 0.00022
Cl10 -0.00082 -0.00058 0.00055
Cl11 0.01347 -0.00369 -0.00044
Cl12 0.00029 -0.00010 -0.00025
Cl13 0.00033 -0.00185 0.00024
Cl14 0.00026 0.00091 -0.00087
Cl15 -0.00038 0.00294 0.00066
Cl16 0.00078 -0.00137 -0.00042
Cl17 0.00032 -0.00063 -0.00037
Cl18 0.00102 0.00130 0.00016
Cl19 0.00063 0.00092 -0.00006
Cl20 -0.00015 0.00313 -0.00056
Cl21 0.00004 0.00026 -0.00023
Cl22 0.00117 0.00295 0.00010
Cl23 0.00001 0.00003 -0.00006
Cl24 0.00057 -0.00077 0.00170
Cl25 0.00009 -0.00072 0.00044
Cl26 0.00015 -0.00028 0.00087
Cl27 0.00024 -0.00003 -0.00041
Cl28 0.00018 0.00054 0.00092
Cl29 -0.00001 0.00007 -0.00006
Cl30 0.00102 -0.00101 0.00121
Cl31 -0.00074 -0.00060 -0.00060
Cl32 -0.00019 0.00158 -0.00018
Cl33 -0.00237 -0.00124 0.00067
Cl34 0.00048 0.00054 0.00012
Cl35 -0.00015 -0.00129 -0.00095
Cl36 -0.00146 -0.00132 -0.00011
Br1 -0.00322 0.00625 -0.01011
Br2 0.00256 -0.00021 -0.00118
Br3 -0.00012 -0.00093 -0.00015
Br4 -0.00085 -0.00010 -0.00098
Br5 0.00089 -0.00025 0.00067
Br6 0.00008 -0.00052 -0.00102
Br7 0.00084 0.00044 0.00059
Br8 -0.00470 0.00562 0.00909

Cl3 moved by 0.00060 -0.01499 0.00001; energy -82653.040292
Na1 -0.00130 0.00006 0.00082
Na2 -0.00027 0.00001 0.00048
Al1 -0.00008 0.00041 -0.00029
Al2 0.00011 -0.00102 -0.00193
Al3 -0.00054 0.00049 -0.00075
Al4 0.00126 -0.00135 -0.00078
Al5 -0.00089 0.00047 0.00072
Al6 0.00123 0.00001 0.00052
Ti1 -0.05796 -0.20032 0.00159
Ti2 0.00053 -0.00181 -0.00269
Ti3 0.00161 0.00346 -0.00024
Ti4 -0.00109 0.00594 0.00004
Ti5 0.00095 0.00241 0.00113
Ti6 -0.00196 -0.00169 0.00176
Cl1 -0.00034 0.00021 0.00013
Cl2 -0.00002 -0.00001 -0.00027
Cl3 0.06480 0.21264 -0.00061
Cl4 -0.00077 -0.00026 -0.00090
Cl5 0.00042 0.00030 0.00001
Cl6 0.00001 -0.00017 0.00005
Cl7 -0.00141 -0.00148 -0.00103
Cl8 -0.00042 0.00071 0.00026
Cl9 -0.00057 0.00067 0.00010
Cl10 0.00111 -0.00009 0.00060
Cl11 -0.01344 0.00344 -0.00084
Cl12 0.00099 -0.00110 0.00054
Cl13 0.00010 0.00173 -0.00010
Cl14 -0.00152 -0.00033 0.00044
Cl15 0.00050 -0.00300 -0.00048
Cl16 -0.00024 0.00124 0.00138
Cl17 0.00068 -0.00145 -0.00059
Cl18 0.00073 0.00046 0.00004
Cl19 0.00088 0.00045 -0.00014
Cl20 0.00086 -0.00263 0.00065
Cl21 0.00001 -0.00016 -0.00012
Cl22 -0.00048 -0.00293 0.00009
Cl23 -0.00003 -0.00009 -0.00031
Cl24 0.00036 -0.00030 0.00202
Cl25 -0.00038 -0.00002 -0.00088
Cl26 0.00024 -0.00064 0.00107
Cl27 0.00006 0.00054 -0.00042
Cl28 0.00023 0.00071 0.00069
Cl29 0.00113 -0.00033 -0.00011
Cl30 0.00022 0.00046 0.00014
Cl31 -0.00047 -0.00069 -0.00088
Cl32 -0.00112 -0.00136 -0.00017
Cl33 0.00077 0.00069 -0.00172
Cl34 0.00082 -0.00039 -0.00065
Cl35 -0.00037 0.00022 -0.00017
Cl36 -0.00128 0.00010 -0.00024
Br1 0.00395 -0.00517 0.00890
Br2 -0.00230 -0.00074 0.00140
Br3 0.00020 -0.00147 0.00055
Br4 -0.00030 -0.00092 0.00055
Br5 0.00112 -0.00109 -0.00032
Br6 0.00045 0.00057 0.00032
Br7 -0.00029 0.00052 0.00057
Br8 0.00355 -0.00591 -0.00992

Cl3 moved by -0.00103 -0.00151 0.01489; energy -82653.041749
Na1 -0.00135 -0.00020 0.00074
Na2 -0.00017 0.00038 0.00041
Al1 0.00042 -0.00048 -0.00014
Al2 -0.00003 0.00060 -0.00194
Al3 -0.00064 0.00023 -0.00064
Al4 0.00042 0.00041 -0.00156
Al5 -0.00068 -0.00046 0.00030
Al6 0.00106 -0.00002 -0.00021
Ti1 -0.00869 -0.02617 0.01756
Ti2 -0.00037 0.00063 -0.00042
Ti3 0.00074 0.00179 0.00011
Ti4 -0.00036 0.00088 -0.00002
Ti5 0.00024 0.00067 0.00057
Ti6 -0.00036 0.00035 0.00024
Cl1 -0.00030 -0.00006 0.00008
Cl2 0.00003 -0.00008 0.00003
Cl3 0.01095 0.02844 -0.01452
Cl4 -0.00073 -0.00022 -0.00096
Cl5 0.00039 0.00048 -0.00007
Cl6 0.00010 -0.00033 0.00030
Cl7 -0.00102 -0.00086 -0.00057
Cl8 -0.00046 0.00088 0.00029
Cl9 -0.00068 0.00085 0.00015
Cl10 0.00094 -0.00039 0.00077
Cl11 -0.00170 0.00003 -0.00100
Cl12 0.00071 -0.00069 0.00025
Cl13 -0.00036 0.00020 0.00048
Cl14 -0.00079 0.00020 -0.00010
Cl15 0.00014 -0.00102 0.00034
Cl16 -0.00011 0.00062 0.00227
Cl17 0.00051 -0.00108 -0.00046
Cl18 0.00085 0.00082 0.00010
Cl19 0.00076 0.00065 -0.00008
Cl20 0.00043 0.00063 0.00052
Cl21 0.00002 0.00001 -0.00014
Cl22 0.00023 -0.00037 0.00008
Cl23 0.00000 0.00002 -0.00016
Cl24 0.00037 -0.00065 0.00230
Cl25 -0.00012 -0.00040 -0.00011
Cl26 0.00022 -0.00051 0.00106
Cl27 0.00019 0.00029 -0.00029
Cl28 0.00002 0.00077 0.00081
Cl29 0.00062 -0.00016 -0.00009
Cl30 0.00068 -0.00037 0.00083
Cl31 -0.00057 -0.00066 -0.00078
Cl32 -0.00072 -0.00008 -0.00018
Cl33 -0.00176 -0.00008 0.00002
Cl34 0.00065 0.00003 -0.00027
Cl35 -0.00027 -0.00049 -0.00045
Cl36 -0.00133 -0.00042 -0.00014
Br1 -0.00186 -0.00525 -0.00168
Br2 -0.00018 -0.00070 -0.00007
Br3 0.00007 -0.00125 0.00026
Br4 -0.00044 -0.00058 -0.00009
Br5 0.00104 -0.00075 0.00006
Br6 0.00015 0.00001 -0.00019
Br7 0.00025 0.00046 0.00057
Br8 0.00289 0.00345 -0.00416

Cl3 moved by 0.00103 0.00151 -0.01489; energy -82653.041740
Na1 -0.00135 -0.00024 0.00084
Na2 -0.00017 0.00039 0.00070
Al1 0.00059 -0.00075 0.00023
Al2 -0.00063 0.00196 -0.00053
Al3 -0.00063 -0.00007 -0.00030
Al4 0.00030 0.00028 -0.00059
Al5 -0.00068 -0.00077 0.00042
Al6 0.00109 0.00025 0.00016
Ti1 0.00887 0.02553 -0.01599
Ti2 0.00036 0.00047 -0.00033
Ti3 0.00035 0.00117 0.00020
Ti4 -0.00013 -0.00067 0.00004
Ti5 0.00010 0.00015 0.00022
Ti6 -0.00114 0.00071 0.00076
Cl1 -0.00001 -0.00022 -0.00013
Cl2 0.00012 -0.00022 -0.00009
Cl3 -0.01002 -0.02772 0.01490
Cl4 -0.00073 -0.00012 -0.00107
Cl5 0.00040 0.00060 -0.00024
Cl6 0.00007 -0.00032 0.00012
Cl7 -0.00085 -0.00062 -0.00038
Cl8 -0.00052 0.00089 0.00018
Cl9 -0.00071 0.00091 0.00018
Cl10 -0.00063 -0.00028 0.00038
Cl11 0.00144 -0.00008 -0.00028
Cl12 0.00057 -0.00052 0.00004
Cl13 0.00074 -0.00035 -0.00032
Cl14 -0.00048 0.00039 -0.00032
Cl15 -0.00001 0.00101 -0.00021
Cl16 0.00064 -0.00071 -0.00123
Cl17 0.00049 -0.00101 -0.00050
Cl18 0.00090 0.00094 0.00010
Cl19 0.00075 0.00072 -0.00012
Cl20 0.00029 -0.00005 -0.00038
Cl21 0.00004 0.00009 -0.00021
Cl22 0.00045 0.00040 0.00012
Cl23 -0.00003 -0.00008 -0.00021
Cl24 0.00055 -0.00043 0.00143
Cl25 -0.00016 -0.00035 -0.00035
Cl26 0.00017 -0.00041 0.00088
Cl27 0.00010 0.00023 -0.00054
Cl28 0.00040 0.00048 0.00079
Cl29 0.00048 -0.00010 -0.00009
Cl30 0.00055 -0.00017 0.00050
Cl31 -0.00064 -0.00063 -0.00070
Cl32 -0.00060 0.00028 -0.00017
Cl33 0.00019 -0.00047 -0.00108
Cl34 0.00065 0.00011 -0.00026
Cl35 -0.00025 -0.00057 -0.00067
Cl36 -0.00141 -0.00079 -0.00021
Br1 0.00268 0.00642 0.00064
Br2 0.00048 -0.00023 0.00028
Br3 0.00002 -0.00116 0.00014
Br4 -0.00071 -0.00044 -0.00034
Br5 0.00097 -0.00058 0.00030
Br6 0.00036 0.00003 -0.00052
Br7 0.00030 0.00050 0.00059
Br8 -0.00396 -0.00374 0.00317

Cl4 moved by 0.01500 0.00000 0.00001; energy -82653.041621
Na1 -0.00154 -0.00033 0.00097
Na2 0.00595 0.00501 0.00775
Al1 -0.00009 -0.00104 0.00053
Al2 -0.00132 0.00223 -0.00094
Al3 0.01296 0.02102 0.00017
Al4 -0.00136 -0.00101 -0.00119
Al5 -0.00207 -0.00620 -0.00002
Al6 0.00158 -0.00086 0.00000
Ti1 0.00044 0.00020 0.00049
Ti2 0.00100 -0.00019 0.00084
Ti3 0.00060 0.00138 0.00017
Ti4 -0.00002 0.00005 -0.00036
Ti5 0.00013 0.00024 0.00022
Ti6 -0.00086 0.00070 0.00016
Cl1 0.00076 -0.00021 -0.00019
Cl2 -0.00014 0.00054 -0.00011
Cl3 0.00026 -0.00012 0.00041
Cl4 -0.03383 -0.02976 -0.00841
Cl5 0.00063 0.00142 -0.00096
Cl6 -0.00011 0.00019 0.00017
Cl7 -0.00094 -0.00074 -0.00049
Cl8 -0.00036 0.00104 0.00023
Cl9 -0.00072 0.00093 0.00018
Cl10 -0.00036 -0.00044 0.00031
Cl11 -0.00019 -0.00002 -0.00064
Cl12 0.00065 -0.00044 -0.00003
Cl13 0.00031 0.00021 0.00008
Cl14 -0.00064 0.00029 -0.00020
Cl15 -0.00008 0.00011 0.00027
Cl16 0.00410 -0.00236 0.00221
Cl17 0.00062 -0.00104 -0.00061
Cl18 0.00973 0.01357 0.00028
Cl19 0.00247 0.00150 -0.00026
Cl20 0.00040 0.00024 0.00016
Cl21 -0.00272 -0.00078 -0.00087
Cl22 0.00035 0.00002 0.00012
Cl23 -0.00002 0.00035 -0.00017
Cl24 0.00368 -0.00123 0.00029
Cl25 -0.00012 -0.00052 0.00029
Cl26 -0.00284 -0.00193 0.00185
Cl27 0.00225 0.00061 0.00072
Cl28 0.00024 0.00055 0.00078
Cl29 0.00041 -0.00015 -0.00008
Cl30 0.00093 -0.00022 0.00082
Cl31 -0.00057 -0.00062 -0.00070
Cl32 -0.00065 0.00018 -0.00012
Cl33 -0.00087 -0.00032 -0.00047
Cl34 0.00053 0.00100 0.00036
Cl35 0.00021 -0.00042 -0.00053
Cl36 -0.00151 -0.00067 -0.00019
Br1 0.00040 0.00051 -0.00052
Br2 0.00021 -0.00060 -0.00025
Br3 0.00006 -0.00117 0.00017
Br4 0.00116 -0.00050 -0.00282
Br5 0.00098 -0.00062 0.00026
Br6 0.00029 0.00008 -0.00032
Br7 0.00029 0.00048 0.00057
Br8 -0.00059 -0.00012 -0.00036

Cl4 moved by -0.01500 0.00000 -0.00001; energy -82653.041644
Na1 -0.00115 -0.00013 0.00061
Na2 -0.00615 -0.00400 -0.00636
Al1 0.00111 -0.00019 -0.00044
Al2 0.00063 0.00035 -0.00153
Al3 -0.01383 -0.02004 -0.00114
Al4 0.00208 0.00169 -0.00096
Al5 0.00070 0.00498 0.00075
Al6 0.00058 0.00106 -0.00005
Ti1 0.00013 0.00041 0.00077
Ti2 -0.00100 0.00130 -0.00155
Ti3 0.00049 0.00155 0.00015
Ti4 -0.00047 0.00012 0.00037
Ti5 0.00022 0.00056 0.00056
Ti6 -0.00063 0.00038 0.00083
Cl1 -0.00106 -0.00008 0.00013
Cl2 0.00028 -0.00083 0.00007
Cl3 0.00025 -0.00020 0.00040
Cl4 0.03213 0.02830 0.00618
Cl5 0.00015 -0.00034 0.00065
Cl6 0.00028 -0.00084 0.00025
Cl7 -0.00092 -0.00074 -0.00046
Cl8 -0.00062 0.00073 0.00024
Cl9 -0.00068 0.00084 0.00015
Cl10 0.00065 -0.00023 0.00085
Cl11 0.00003 -0.00004 -0.00064
Cl12 0.00063 -0.00076 0.00032
Cl13 0.00009 -0.00038 0.00008
Cl14 -0.00062 0.00030 -0.00023
Cl15 0.00020 -0.00008 -0.00014
Cl16 -0.00368 0.00233 -0.00130
Cl17 0.00038 -0.00104 -0.00035
Cl18 -0.00814 -0.01204 -0.00007
Cl19 -0.00097 -0.00013 0.00006
Cl20 0.00032 0.00035 -0.00002
Cl21 0.00277 0.00097 0.00055
Cl22 0.00035 0.00002 0.00008
Cl23 0.00000 -0.00039 -0.00019
Cl24 -0.00284 0.00021 0.00350
Cl25 -0.00016 -0.00022 -0.00075
Cl26 0.00320 0.00110 0.00004
Cl27 -0.00190 -0.00010 -0.00152
Cl28 0.00019 0.00069 0.00083
Cl29 0.00069 -0.00011 -0.00010
Cl30 0.00031 -0.00033 0.00052
Cl31 -0.00063 -0.00067 -0.00079
Cl32 -0.00067 0.00004 -0.00022
Cl33 -0.00072 -0.00023 -0.00058
Cl34 0.00077 -0.00086 -0.00090
Cl35 -0.00074 -0.00063 -0.00059
Cl36 -0.00123 -0.00054 -0.00016
Br1 0.00039 0.00052 -0.00055
Br2 0.00009 -0.00035 0.00045
Br3 0.00002 -0.00123 0.00022
Br4 -0.00223 -0.00053 0.00232
Br5 0.00103 -0.00071 0.00011
Br6 0.00023 -0.00005 -0.00039
Br7 0.00026 0.00048 0.00058
Br8 -0.00049 -0.00023 -0.00060

Cl4 moved by -0.00060 0.01499 -0.00001; energy -82653.040345
Na1 -0.00043 -0.00208 0.00111
Na2 0.00196 0.00231 0.00250
Al1 -0.00034 -0.00215 0.00063
Al2 -0.00021 0.00016 -0.00117
Al3 0.01921 0.16796 -0.00226
Al4 0.00119 0.00227 -0.00252
Al5 -0.00170 -0.00559 0.00019
Al6 0.00183 -0.00480 0.00004
Ti1 0.00035 0.00006 0.00085
Ti2 -0.00114 0.00179 0.00062
Ti3 0.00132 0.00042 0.00064
Ti4 -0.00052 0.00021 -0.00083
Ti5 0.00091 -0.00098 0.00022
Ti6 -0.00181 0.00241 -0.00070
Cl1 0.00081 -0.00002 -0.00020
Cl2 -0.00034 0.00492 -0.00123
Cl3 0.00027 -0.00007 0.00036
Cl4 -0.02724 -0.20364 0.00160
Cl5 0.00075 0.00156 -0.00116
Cl6 -0.00041 0.00238 0.00031
Cl7 -0.00101 -0.00081 -0.00056
Cl8 -0.00023 0.00150 0.00040
Cl9 -0.00110 0.00140 0.00045
Cl10 0.00063 -0.00060 0.00000
Cl11 -0.00011 0.00002 -0.00066
Cl12 0.00058 -0.00013 -0.00009
Cl13 0.00015 -0.00040 -0.00005
Cl14 -0.00049 0.00044 -0.00034
Cl15 0.00001 0.00008 0.00039
Cl16 -0.00229 0.00068 -0.00108
Cl17 0.00047 -0.00073 -0.00064
Cl18 0.00978 0.00976 0.00017
Cl19 0.00166 0.00139 -0.00019
Cl20 0.00048 0.00011 0.00035
Cl21 -0.00068 0.01121 0.00591
Cl22 0.00039 0.00008 0.00016
Cl23 0.00034 0.00245 -0.00001
Cl24 -0.00157 -0.00102 0.00335
Cl25 0.00028 -0.00141 0.00181
Cl26 -0.00135 0.01186 -0.00731
Cl27 0.00050 -0.00077 -0.00039
Cl28 0.00075 -0.00024 0.00046
Cl29 0.00067 -0.00019 0.00001
Cl30 0.00076 -0.00078 0.00113
Cl31 -0.00076 -0.00025 -0.00113
Cl32 -0.00058 0.00064 -0.00004
Cl33 -0.00105 -0.00046 -0.00033
Cl34 0.00070 0.00103 0.00022
Cl35 -0.00029 -0.00062 -0.00002
Cl36 -0.00118 0.00020 -0.00013
Br1 0.00037 0.00056 -0.00062
Br2 0.00033 -0.00073 -0.00031
Br3 -0.00033 -0.00059 -0.00067
Br4 -0.00069 -0.00093 0.00031
Br5 0.00084 -0.00043 0.00053
Br6 0.00035 0.00008 -0.00025
Br7 -0.00018 0.00067 0.00068
Br8 -0.00054 -0.00017 -0.00050

Cl4 moved by 0.00060 -0.01499 0.00001; energy -82653.040285
Na1 -0.00227 0.00164 0.00047
Na2 -0.00215 -0.00142 -0.00123
Al1 0.00136 0.00091 -0.00054
Al2 -0.00045 0.00244 -0.00129
Al3 -0.02281 -0.18077 0.00149
Al4 -0.00046 -0.00155 0.00038
Al5 0.00034 0.00435 0.00054
Al6 0.00034 0.00500 -0.00009
Ti1 0.00023 0.00056 0.00042
Ti2 0.00112 -0.00065 -0.00136
Ti3 -0.00024 0.00252 -0.00033
Ti4 0.00004 -0.00005 0.00084
Ti5 -0.00058 0.00179 0.00057
Ti6 0.00032 -0.00135 0.00170
Cl1 -0.00111 -0.00027 0.00015
Cl2 0.00049 -0.00506 0.00110
Cl3 0.00025 -0.00026 0.00045
Cl4 0.02810 0.21641 -0.00397
Cl5 0.00003 -0.00047 0.00085
Cl6 0.00058 -0.00298 0.00013
Cl7 -0.00085 -0.00066 -0.00038
Cl8 -0.00074 0.00026 0.00007
Cl9 -0.00029 0.00036 -0.00012
Cl10 -0.00034 -0.00007 0.00116
Cl11 -0.00005 -0.00009 -0.00062
Cl12 0.00070 -0.00108 0.00038
Cl13 0.00025 0.00022 0.00020
Cl14 -0.00077 0.00015 -0.00009
Cl15 0.00011 -0.00005 -0.00025
Cl16 0.00281 -0.00081 0.00205
Cl17 0.00053 -0.00135 -0.00032
Cl18 -0.00816 -0.00807 0.00004
Cl19 -0.00015 -0.00001 -0.00002
Cl20 0.00023 0.00048 -0.00021
Cl21 0.00075 -0.01130 -0.00638
Cl22 0.00031 -0.00004 0.00003
Cl23 -0.00036 -0.00250 -0.00036
Cl24 0.00249 -0.00007 0.00040
Cl25 -0.00057 0.00067 -0.00229
Cl26 0.00175 -0.01297 0.00942
Cl27 -0.00024 0.00126 -0.00046
Cl28 -0.00033 0.00148 0.00115
Cl29 0.00043 -0.00007 -0.00019
Cl30 0.00047 0.00023 0.00020
Cl31 -0.00044 -0.00104 -0.00036
Cl32 -0.00074 -0.00042 -0.00031
Cl33 -0.00054 -0.00008 -0.00072
Cl34 0.00060 -0.00088 -0.00075
Cl35 -0.00023 -0.00044 -0.00110
Cl36 -0.00157 -0.00142 -0.00021
Br1 0.00043 0.00046 -0.00045
Br2 -0.00003 -0.00021 0.00053
Br3 0.00042 -0.00181 0.00107
Br4 -0.00046 -0.00009 -0.00071
Br5 0.00117 -0.00090 -0.00017
Br6 0.00017 -0.00006 -0.00047
Br7 0.00074 0.00029 0.00047
Br8 -0.00054 -0.00018 -0.00047

Cl4 moved by -0.00103 -0.00151 0.01489; energy -82653.041627
Na1 -0.00197 0.00055 0.00110
Na2 0.00679 0.00492 0.00745
Al1 0.00048 -0.00035 0.00015
Al2 -0.00050 0.00152 0.00071
Al3 -0.00421 -0.02507 0.01210
Al4 0.00017 -0.00005 -0.00139
Al5 -0.00070 -0.00031 0.00083
Al6 0.00113 0.00032 0.00046
Ti1 0.00026 0.00051 0.00012
Ti2 0.00115 0.00115 -0.00116
Ti3 0.00026 0.00165 -0.00074
Ti4 -0.00036 -0.00012 -0.00090
Ti5 0.00052 -0.00002 0.00020
Ti6 -0.00141 0.00126 -0.00173
Cl1 -0.00006 -0.00011 -0.00036
Cl2 0.00009 -0.00158 0.00030
Cl3 0.00022 -0.00029 0.00045
Cl4 -0.00300 0.02496 -0.03064
Cl5 0.00032 0.00065 -0.00035
Cl6 -0.00002 -0.00019 -0.00007
Cl7 -0.00076 -0.00052 -0.00024
Cl8 -0.00052 0.00078 0.00013
Cl9 -0.00069 0.00086 0.00019
Cl10 -0.00136 -0.00056 0.00353
Cl11 -0.00005 -0.00003 -0.00060
Cl12 0.00066 -0.00065 0.00016
Cl13 0.00008 -0.00061 0.00010
Cl14 -0.00080 0.00017 -0.00004
Cl15 -0.00012 0.00020 0.00045
Cl16 0.00267 -0.00151 0.00076
Cl17 0.00062 -0.00118 -0.00051
Cl18 0.00015 -0.00018 -0.00145
Cl19 0.00078 0.00067 -0.00019
Cl20 0.00047 0.00013 0.00042
Cl21 -0.00056 0.00771 0.00038
Cl22 0.00039 0.00016 0.00014
Cl23 -0.00006 -0.00018 -0.00033
Cl24 -0.00118 0.00037 0.00207
Cl25 0.00041 -0.00097 0.00280
Cl26 0.00172 -0.01121 0.00350
Cl27 0.00094 0.00039 -0.00004
Cl28 0.00033 0.00052 0.00089
Cl29 0.00059 -0.00013 -0.00002
Cl30 0.00064 -0.00021 0.00079
Cl31 -0.00065 -0.00058 -0.00085
Cl32 -0.00063 0.00030 -0.00014
Cl33 -0.00121 -0.00050 -0.00010
Cl34 0.00083 -0.00007 -0.00060
Cl35 -0.00028 -0.00036 -0.00047
Cl36 -0.00143 -0.00069 -0.00033
Br1 0.00049 0.00039 -0.00029
Br2 -0.00010 -0.00017 0.00077
Br3 0.00028 -0.00154 0.00076
Br4 -0.00171 -0.00037 0.00115
Br5 0.00092 -0.00057 0.00042
Br6 0.00056 0.00035 -0.00002
Br7 0.00008 0.00055 0.00065
Br8 -0.00060 -0.00011 -0.00034

Cl4 moved by 0.00103 0.00151 -0.01489; energy -82653.041652
Na1 -0.00073 -0.00100 0.00048
Na2 -0.00692 -0.00396 -0.00629
Al1 0.00054 -0.00088 -0.00005
Al2 -0.00016 0.00105 -0.00320
Al3 0.00306 0.02617 -0.01346
Al4 0.00056 0.00074 -0.00075
Al5 -0.00067 -0.00097 -0.00011
Al6 0.00103 -0.00012 -0.00053
Ti1 0.00032 0.00010 0.00114
Ti2 -0.00118 -0.00003 0.00042
Ti3 0.00083 0.00128 0.00105
Ti4 -0.00013 0.00029 0.00092
Ti5 -0.00018 0.00083 0.00058
Ti6 -0.00010 -0.00017 0.00273
Cl1 -0.00025 -0.00017 0.00031
Cl2 0.00006 0.00132 -0.00036
Cl3 0.00030 -0.00003 0.00036
Cl4 0.00110 -0.02641 0.02909
Cl5 0.00046 0.00044 0.00003
Cl6 0.00019 -0.00046 0.00049
Cl7 -0.00111 -0.00095 -0.00071
Cl8 -0.00045 0.00098 0.00034
Cl9 -0.00071 0.00091 0.00013
Cl10 0.00170 -0.00010 -0.00255
Cl11 -0.00011 -0.00003 -0.00068
Cl12 0.00062 -0.00055 0.00013
Cl13 0.00032 0.00045 0.00006
Cl14 -0.00046 0.00042 -0.00039
Cl15 0.00024 -0.00017 -0.00031
Cl16 -0.00218 0.00142 0.00023
Cl17 0.00038 -0.00090 -0.00046
Cl18 0.00165 0.00201 0.00165
Cl19 0.00074 0.00072 -0.00001
Cl20 0.00024 0.00046 -0.00028
Cl21 0.00062 -0.00763 -0.00071
Cl22 0.00030 -0.00012 0.00006
Cl23 0.00004 0.00013 -0.00004
Cl24 0.00207 -0.00143 0.00167
Cl25 -0.00069 0.00023 -0.00317
Cl26 -0.00131 0.01016 -0.00155
Cl27 -0.00065 0.00012 -0.00079
Cl28 0.00010 0.00071 0.00071
Cl29 0.00050 -0.00013 -0.00015
Cl30 0.00059 -0.00034 0.00055
Cl31 -0.00055 -0.00071 -0.00063
Cl32 -0.00069 -0.00008 -0.00021
Cl33 -0.00039 -0.00004 -0.00095
Cl34 0.00048 0.00022 0.00007
Cl35 -0.00024 -0.00070 -0.00065
Cl36 -0.00131 -0.00051 -0.00001
Br1 0.00031 0.00063 -0.00078
Br2 0.00041 -0.00077 -0.00057
Br3 -0.00020 -0.00086 -0.00037
Br4 0.00059 -0.00067 -0.00159
Br5 0.00109 -0.00076 -0.00006
Br6 -0.00004 -0.00032 -0.00069
Br7 0.00047 0.00041 0.00051
Br8 -0.00048 -0.00024 -0.00062

Cl5 moved by 0.01500 0.00000 0.00001; energy -82653.041112
Na1 -0.00321 0.00014 0.00055
Na2 -0.00035 0.00015 0.00045
Al1 0.04868 0.02067 -0.02218
Al2 0.00062 0.00156 -0.00140
Al3 -0.00264 -0.00088 0.00051
Al4 0.00095 0.00012 -0.00125
Al5 0.03293 -0.01870 0.03803
Al6 0.00050 0.00147 -0.00047
Ti1 0.00021 0.00035 0.00087
Ti2 -0.00025 0.00062 -0.00041
Ti3 -0.00034 0.00161 0.00020
Ti4 -0.00028 -0.00004 0.00052
Ti5 -0.00014 0.00036 0.00018
Ti6 -0.00120 0.00080 0.00045
Cl1 -0.00060 -0.00003 0.00006
Cl2 0.00018 -0.00036 -0.00008
Cl3 0.00025 -0.00019 0.00040
Cl4 -0.00050 0.00020 -0.00104
Cl5 -0.10261 -0.00652 -0.00780
Cl6 0.00047 -0.00041 0.00055
Cl7 -0.00069 -0.00054 -0.00050
Cl8 0.00788 0.00804 -0.00048
Cl9 -0.00033 0.00070 -0.00009
Cl10 0.00031 -0.00033 0.00055
Cl11 -0.00002 -0.00003 -0.00065
Cl12 -0.00142 -0.00130 0.00073
Cl13 0.00020 -0.00012 0.00008
Cl14 -0.00062 0.00033 -0.00026
Cl15 0.00015 -0.00008 -0.00016
Cl16 0.00012 -0.00002 0.00048
Cl17 0.00864 -0.00211 -0.00854
Cl18 -0.00010 0.00492 -0.00173
Cl19 0.00669 -0.00354 0.00596
Cl20 0.00027 0.00043 -0.00016
Cl21 0.00056 -0.00009 -0.00051
Cl22 0.00036 0.00009 0.00005
Cl23 0.00379 -0.00217 -0.00194
Cl24 0.00028 -0.00058 0.00199
Cl25 -0.00006 -0.00044 -0.00003
Cl26 0.00264 0.00094 0.00087
Cl27 0.00000 0.00028 -0.00039
Cl28 0.00046 0.00035 0.00072
Cl29 0.00060 -0.00012 -0.00011
Cl30 0.00048 -0.00019 0.00070
Cl31 -0.00055 -0.00075 -0.00058
Cl32 -0.00068 0.00022 -0.00013
Cl33 -0.00069 -0.00022 -0.00058
Cl34 -0.00206 -0.00060 -0.00377
Cl35 -0.00042 -0.00036 -0.00053
Cl36 -0.00153 -0.00106 -0.00018
Br1 0.00037 0.00055 -0.00062
Br2 0.00016 -0.00047 0.00008
Br3 0.00183 -0.00175 0.00192
Br4 -0.00048 -0.00051 -0.00011
Br5 0.00100 -0.00066 0.00017
Br6 0.00025 -0.00001 -0.00037
Br7 0.00050 0.00050 0.00061
Br8 -0.00047 -0.00022 -0.00062

Cl5 moved by -0.01500 0.00000 -0.00001; energy -82653.041092
Na1 0.00049 -0.00059 0.00103
Na2 0.00001 0.00062 0.00066
Al1 -0.04932 -0.02352 0.02417
Al2 -0.00129 0.00103 -0.00106
Al3 0.00142 0.00101 -0.00141
Al4 -0.00023 0.00057 -0.00089
Al5 -0.03390 0.01784 -0.03805
Al6 0.00166 -0.00120 0.00043
Ti1 0.00037 0.00026 0.00039
Ti2 0.00023 0.00050 -0.00032
Ti3 0.00142 0.00135 0.00009
Ti4 -0.00020 0.00021 -0.00051
Ti5 0.00047 0.00045 0.00059
Ti6 -0.00030 0.00027 0.00054
Cl1 0.00029 -0.00026 -0.00012
Cl2 -0.00002 0.00005 0.00002
Cl3 0.00027 -0.00013 0.00042
Cl4 -0.00098 -0.00054 -0.00100
Cl5 0.10488 0.00894 0.00620
Cl6 -0.00030 -0.00025 -0.00013
Cl7 -0.00117 -0.00093 -0.00044
Cl8 -0.00900 -0.00644 0.00096
Cl9 -0.00106 0.00106 0.00042
Cl10 -0.00001 -0.00034 0.00059
Cl11 -0.00014 -0.00004 -0.00063
Cl12 0.00269 0.00015 -0.00050
Cl13 0.00020 -0.00005 0.00007
Cl14 -0.00065 0.00026 -0.00016
Cl15 -0.00003 0.00011 0.00030
Cl16 0.00042 -0.00009 0.00051
Cl17 -0.00776 0.00006 0.00775
Cl18 0.00178 -0.00324 0.00199
Cl19 -0.00529 0.00500 -0.00628
Cl20 0.00045 0.00016 0.00030
Cl21 -0.00051 0.00020 0.00015
Cl22 0.00033 -0.00006 0.00015
Cl23 -0.00368 0.00203 0.00149
Cl24 0.00065 -0.00050 0.00174
Cl25 -0.00023 -0.00030 -0.00042
Cl26 -0.00218 -0.00178 0.00106
Cl27 0.00029 0.00023 -0.00044
Cl28 -0.00004 0.00089 0.00088
Cl29 0.00050 -0.00014 -0.00007
Cl30 0.00076 -0.00035 0.00063
Cl31 -0.00065 -0.00054 -0.00090
Cl32 -0.00063 0.00000 -0.00022
Cl33 -0.00091 -0.00033 -0.00046
Cl34 0.00334 0.00073 0.00333
Cl35 -0.00010 -0.00070 -0.00059
Cl36 -0.00121 -0.00015 -0.00016
Br1 0.00043 0.00047 -0.00045
Br2 0.00015 -0.00047 0.00012
Br3 -0.00169 -0.00068 -0.00145
Br4 -0.00067 -0.00051 -0.00032
Br5 0.00101 -0.00067 0.00020
Br6 0.00026 0.00004 -0.00034
Br7 0.00006 0.00046 0.00054
Br8 -0.00061 -0.00012 -0.00035

Cl5 moved by -0.00060 0.01499 -0.00001; energy -82653.041461
Na1 -0.00177 0.00139 -0.00031
Na2 -0.00033 -0.00027 0.00025
Al1 0.01132 0.01375 -0.00941
Al2 -0.00018 -0.00039 -0.00166
Al3 -0.00553 -0.00045 -0.00104
Al4 0.00053 -0.00097 -0.00203
Al5 -0.01303 0.02109 -0.02862
Al6 0.00151 0.00079 -0.00095
Ti1 0.00044 -0.00007 0.00154
Ti2 -0.00001 0.00005 0.00049
Ti3 0.00057 0.00192 0.00125
Ti4 -0.00035 0.00047 0.00136
Ti5 0.00014 0.00137 0.00086
Ti6 -0.00093 0.00049 0.00038
Cl1 -0.00034 0.00018 0.00008
Cl2 -0.00006 -0.00008 0.00026
Cl3 0.00033 0.00008 0.00037
Cl4 0.00014 0.00087 -0.00074
Cl5 -0.00277 -0.05653 0.05893
Cl6 0.00031 -0.00026 0.00056
Cl7 -0.00121 -0.00107 -0.00085
Cl8 0.00930 0.00506 0.00052
Cl9 -0.00041 0.00061 -0.00010
Cl10 0.00013 -0.00031 0.00054
Cl11 -0.00021 -0.00002 -0.00066
Cl12 0.00219 0.00593 -0.00938
Cl13 0.00028 0.00022 0.00005
Cl14 -0.00057 0.00032 -0.00033
Cl15 0.00031 -0.00033 -0.00062
Cl16 0.00008 0.00065 0.00082
Cl17 0.00004 -0.00372 0.00075
Cl18 0.00468 0.01255 -0.00740
Cl19 -0.00542 0.00091 -0.00320
Cl20 0.00022 0.00047 -0.00038
Cl21 0.00061 -0.00008 -0.00056
Cl22 0.00029 -0.00019 -0.00003
Cl23 -0.00109 -0.00052 0.00084
Cl24 0.00039 -0.00024 0.00184
Cl25 -0.00010 -0.00040 -0.00006
Cl26 0.00199 0.00006 0.00178
Cl27 0.00026 0.00078 0.00004
Cl28 0.00028 0.00054 0.00077
Cl29 0.00063 -0.00015 -0.00018
Cl30 0.00060 -0.00012 0.00086
Cl31 -0.00059 -0.00087 -0.00067
Cl32 -0.00085 -0.00039 -0.00033
Cl33 -0.00077 -0.00025 -0.00056
Cl34 0.00019 -0.00236 -0.00191
Cl35 -0.00046 0.00013 -0.00030
Cl36 -0.00142 0.00105 0.00036
Br1 0.00016 0.00076 -0.00108
Br2 0.00027 -0.00060 -0.00020
Br3 -0.00036 -0.00098 -0.00045
Br4 -0.00075 -0.00026 -0.00070
Br5 0.00111 -0.00084 -0.00020
Br6 0.00029 0.00008 -0.00031
Br7 0.00035 0.00049 0.00056
Br8 -0.00040 -0.00031 -0.00082

Cl5 moved by 0.00060 -0.01499 0.00001; energy -82653.041445
Na1 -0.00094 -0.00184 0.00189
Na2 -0.00001 0.00105 0.00086
Al1 -0.01081 -0.01517 0.01005
Al2 -0.00048 0.00296 -0.00081
Al3 0.00422 0.00061 0.00009
Al4 0.00019 0.00166 -0.00012
Al5 0.01137 -0.02228 0.02828
Al6 0.00064 -0.00057 0.00090
Ti1 0.00014 0.00068 -0.00028
Ti2 -0.00001 0.00106 -0.00121
Ti3 0.00051 0.00102 -0.00094
Ti4 -0.00014 -0.00030 -0.00133
Ti5 0.00020 -0.00056 -0.00008
Ti6 -0.00057 0.00059 0.00060
Cl1 0.00002 -0.00046 -0.00014
Cl2 0.00021 -0.00022 -0.00031
Cl3 0.00019 -0.00041 0.00044
Cl4 -0.00160 -0.00120 -0.00129
Cl5 0.00441 0.05770 -0.05863
Cl6 -0.00014 -0.00039 -0.00014
Cl7 -0.00065 -0.00040 -0.00009
Cl8 -0.01041 -0.00331 -0.00006
Cl9 -0.00098 0.00116 0.00042
Cl10 0.00017 -0.00036 0.00060
Cl11 0.00005 -0.00004 -0.00062
Cl12 -0.00095 -0.00724 0.00986
Cl13 0.00012 -0.00039 0.00010
Cl14 -0.00069 0.00027 -0.00010
Cl15 -0.00019 0.00036 0.00075
Cl16 0.00045 -0.00075 0.00017
Cl17 0.00105 0.00164 -0.00177
Cl18 -0.00288 -0.01049 0.00739
Cl19 0.00691 0.00043 0.00299
Cl20 0.00050 0.00012 0.00052
Cl21 -0.00055 0.00018 0.00020
Cl22 0.00040 0.00022 0.00023
Cl23 0.00107 0.00047 -0.00121
Cl24 0.00053 -0.00083 0.00188
Cl25 -0.00019 -0.00035 -0.00038
Cl26 -0.00156 -0.00096 0.00016
Cl27 0.00003 -0.00027 -0.00086
Cl28 0.00014 0.00070 0.00083
Cl29 0.00047 -0.00012 0.00000
Cl30 0.00064 -0.00042 0.00048
Cl31 -0.00061 -0.00042 -0.00081
Cl32 -0.00047 0.00061 -0.00001
Cl33 -0.00082 -0.00030 -0.00049
Cl34 0.00110 0.00247 0.00144
Cl35 -0.00006 -0.00119 -0.00082
Cl36 -0.00131 -0.00234 -0.00073
Br1 0.00063 0.00027 0.00001
Br2 0.00003 -0.00034 0.00041
Br3 0.00044 -0.00142 0.00084
Br4 -0.00040 -0.00075 0.00027
Br5 0.00090 -0.00049 0.00057
Br6 0.00023 -0.00005 -0.00040
Br7 0.00021 0.00047 0.00059
Br8 -0.00069 -0.00004 -0.00015

Cl5 moved by -0.00103 -0.00151 0.01489; energy -82653.040876
Na1 -0.00062 -0.00154 0.00340
Na2 0.00001 0.00096 0.00110
Al1 -0.01420 -0.01260 0.02138
Al2 -0.00084 0.00221 -0.00040
Al3 0.00426 0.00123 0.00075
Al4 0.00009 0.00140 0.00042
Al5 0.02271 -0.02784 0.06459
Al6 0.00096 -0.00066 0.00167
Ti1 0.00022 0.00055 -0.00137
Ti2 -0.00002 0.00102 -0.00167
Ti3 0.00089 0.00198 -0.00219
Ti4 0.00000 0.00035 -0.00300
Ti5 0.00000 -0.00074 -0.00115
Ti6 -0.00014 -0.00002 0.00027
Cl1 0.00009 -0.00039 -0.00025
Cl2 0.00016 -0.00017 -0.00038
Cl3 0.00020 -0.00035 0.00048
Cl4 -0.00163 -0.00133 -0.00139
Cl5 0.00344 0.06416 -0.12742
Cl6 -0.00008 -0.00032 -0.00050
Cl7 -0.00067 -0.00039 0.00028
Cl8 -0.00456 -0.00104 -0.00326
Cl9 -0.00097 0.00090 0.00049
Cl10 0.00017 -0.00037 0.00062
Cl11 0.00001 -0.00004 -0.00058
Cl12 -0.00162 -0.01217 0.01222
Cl13 0.00014 -0.00035 0.00012
Cl14 -0.00098 0.00007 0.00016
Cl15 -0.00036 0.00049 0.00134
Cl16 0.00047 -0.00056 0.00021
Cl17 -0.01264 0.00138 0.00562
Cl18 -0.00211 -0.00906 0.00389
Cl19 0.00875 -0.00185 0.00120
Cl20 0.00079 -0.00027 0.00121
Cl21 -0.00056 -0.00010 -0.00011
Cl22 0.00031 -0.00015 0.00049
Cl23 -0.00180 0.00155 -0.00005
Cl24 0.00064 -0.00061 0.00149
Cl25 -0.00024 -0.00027 -0.00054
Cl26 -0.00106 -0.00039 -0.00042
Cl27 0.00000 -0.00026 -0.00105
Cl28 -0.00023 0.00116 0.00101
Cl29 0.00034 -0.00014 0.00010
Cl30 0.00061 -0.00030 0.00030
Cl31 -0.00040 -0.00060 -0.00045
Cl32 -0.00032 0.00067 0.00008
Cl33 -0.00096 -0.00037 -0.00037
Cl34 0.00096 -0.00035 0.01718
Cl35 -0.00006 -0.00124 -0.00094
Cl36 -0.00133 -0.00050 -0.00010
Br1 0.00082 0.00005 0.00048
Br2 -0.00005 -0.00025 0.00064
Br3 0.00142 -0.00216 0.00224
Br4 -0.00031 -0.00085 0.00048
Br5 0.00074 -0.00026 0.00112
Br6 0.00034 0.00010 -0.00028
Br7 0.00020 0.00042 0.00053
Br8 -0.00093 0.00020 0.00037

Cl5 moved by 0.00103 0.00151 -0.01489; energy -82653.040866
Na1 -0.00208 0.00110 -0.00181
Na2 -0.00035 -0.00019 0.00002
Al1 0.01351 0.01019 -0.02008
Al2 0.00017 0.00034 -0.00207
Al3 -0.00557 -0.00108 -0.00170
Al4 0.00064 -0.00072 -0.00256
Al5 -0.02636 0.02940 -0.06839
Al6 0.00120 0.00087 -0.00173
Ti1 0.00035 0.00006 0.00263
Ti2 0.00000 0.00009 0.00095
Ti3 0.00020 0.00097 0.00251
Ti4 -0.00049 -0.00019 0.00302
Ti5 0.00034 0.00156 0.00193
Ti6 -0.00136 0.00109 0.00073
Cl1 -0.00040 0.00010 0.00020
Cl2 -0.00001 -0.00013 0.00034
Cl3 0.00031 0.00003 0.00033
Cl4 0.00018 0.00099 -0.00064
Cl5 0.00147 -0.06465 0.13060
Cl6 0.00025 -0.00033 0.00092
Cl7 -0.00119 -0.00109 -0.00123
Cl8 0.00370 0.00288 0.00370
Cl9 -0.00042 0.00085 -0.00017
Cl10 0.00013 -0.00030 0.00052
Cl11 -0.00017 -0.00002 -0.00069
Cl12 0.00284 0.01069 -0.01170
Cl13 0.00026 0.00018 0.00003
Cl14 -0.00028 0.00052 -0.00060
Cl15 0.00048 -0.00046 -0.00120
Cl16 0.00006 0.00046 0.00080
Cl17 0.01346 -0.00343 -0.00655
Cl18 0.00385 0.01098 -0.00372
Cl19 -0.00727 0.00322 -0.00136
Cl20 -0.00007 0.00087 -0.00107
Cl21 0.00061 0.00020 -0.00024
Cl22 0.00038 0.00019 -0.00030
Cl23 0.00180 -0.00162 -0.00032
Cl24 0.00029 -0.00045 0.00223
Cl25 -0.00005 -0.00047 0.00009
Cl26 0.00145 -0.00054 0.00237
Cl27 0.00030 0.00077 0.00022
Cl28 0.00066 0.00008 0.00059
Cl29 0.00076 -0.00013 -0.00027
Cl30 0.00062 -0.00025 0.00103
Cl31 -0.00080 -0.00070 -0.00102
Cl32 -0.00100 -0.00045 -0.00042
Cl33 -0.00064 -0.00018 -0.00068
Cl34 0.00032 0.00049 -0.01817
Cl35 -0.00046 0.00019 -0.00018
Cl36 -0.00141 -0.00071 -0.00024
Br1 -0.00002 0.00097 -0.00156
Br2 0.00036 -0.00069 -0.00043
Br3 -0.00128 -0.00025 -0.00181
Br4 -0.00084 -0.00017 -0.00091
Br5 0.00127 -0.00107 -0.00076
Br6 0.00017 -0.00007 -0.00043
Br7 0.00035 0.00054 0.00063
Br8 -0.00015 -0.00054 -0.00134

Cl6 moved by 0.01500 0.00000 0.00001; energy -82653.041625
Na1 -0.00107 -0.00046 0.00110
Na2 0.00421 -0.00543 -0.00075
Al1 -0.00079 -0.00089 -0.00057
Al2 -0.00427 -0.00376 -0.00210
Al3 -0.00049 0.00059 -0.00034
Al4 -0.00137 0.00062 0.00030
Al5 -0.00099 -0.00029 0.00061
Al6 0.02237 -0.01573 0.03315
Ti1 0.00052 0.00011 0.00010
Ti2 -0.00003 0.00046 -0.00047
Ti3 0.00117 0.00077 -0.00008
Ti4 -0.00018 0.00014 -0.00020
Ti5 0.00033 0.00043 0.00008
Ti6 -0.00115 0.00102 -0.00052
Cl1 0.00254 0.00038 -0.00028
Cl2 -0.00340 -0.00023 -0.00144
Cl3 0.00028 -0.00008 0.00043
Cl4 -0.00093 -0.00067 -0.00118
Cl5 0.00078 0.00079 -0.00028
Cl6 -0.03414 0.02470 -0.04037
Cl7 -0.00088 -0.00063 -0.00039
Cl8 0.00145 0.00209 0.00079
Cl9 -0.00068 0.00159 0.00110
Cl10 0.00015 -0.00034 0.00057
Cl11 -0.00024 -0.00003 -0.00063
Cl12 0.00097 -0.00072 0.00020
Cl13 0.00021 -0.00001 0.00010
Cl14 -0.00072 0.00025 -0.00011
Cl15 0.00002 0.00005 0.00017
Cl16 0.00052 0.00065 0.00094
Cl17 0.00061 -0.00094 -0.00039
Cl18 0.00076 0.00074 0.00007
Cl19 0.00086 0.00069 -0.00018
Cl20 0.00039 0.00025 0.00015
Cl21 0.00005 -0.00013 -0.00026
Cl22 0.00034 -0.00002 0.00011
Cl23 -0.00301 -0.00136 0.00078
Cl24 0.00286 0.00119 0.00102
Cl25 0.00004 -0.00099 0.00078
Cl26 0.00018 -0.00056 0.00089
Cl27 0.00067 0.00023 -0.00049
Cl28 0.00034 0.00045 0.00078
Cl29 0.00050 -0.00014 -0.00007
Cl30 0.00079 -0.00030 0.00046
Cl31 -0.00063 -0.00072 -0.00059
Cl32 -0.00067 0.00007 -0.00016
Cl33 -0.00097 -0.00038 -0.00035
Cl34 0.00073 -0.00015 -0.00035
Cl35 0.00089 -0.00122 -0.00052
Cl36 0.01038 -0.00051 0.00827
Br1 0.00044 0.00042 -0.00033
Br2 0.00013 -0.00044 0.00019
Br3 -0.00002 -0.00111 -0.00003
Br4 -0.00056 -0.00052 -0.00019
Br5 0.00095 -0.00060 0.00034
Br6 0.00036 0.00016 -0.00025
Br7 0.00019 0.00048 0.00060
Br8 -0.00073 0.00005 -0.00018

Cl6 moved by -0.01500 0.00000 -0.00001; energy -82653.041625
Na1 -0.00162 0.00002 0.00049
Na2 -0.00442 0.00590 0.00183
Al1 0.00180 -0.00035 0.00066
Al2 0.00358 0.00636 -0.00037
Al3 -0.00079 -0.00043 -0.00060
Al4 0.00209 0.00007 -0.00244
Al5 -0.00037 -0.00095 0.00012
Al6 -0.01969 0.01596 -0.03313
Ti1 0.00005 0.00050 0.00115
Ti2 0.00002 0.00064 -0.00026
Ti3 -0.00007 0.00215 0.00039
Ti4 -0.00031 0.00003 0.00022
Ti5 0.00001 0.00038 0.00069
Ti6 -0.00035 0.00007 0.00149
Cl1 -0.00282 -0.00067 0.00021
Cl2 0.00355 -0.00008 0.00149
Cl3 0.00023 -0.00023 0.00038
Cl4 -0.00054 0.00033 -0.00085
Cl5 0.00001 0.00030 -0.00004
Cl6 0.03380 -0.02503 0.04079
Cl7 -0.00098 -0.00085 -0.00055
Cl8 -0.00237 -0.00028 -0.00032
Cl9 -0.00071 0.00020 -0.00074
Cl10 0.00015 -0.00033 0.00057
Cl11 0.00008 -0.00003 -0.00065
Cl12 0.00032 -0.00048 0.00009
Cl13 0.00019 -0.00016 0.00006
Cl14 -0.00054 0.00033 -0.00032
Cl15 0.00010 -0.00002 -0.00003
Cl16 0.00002 -0.00076 0.00005
Cl17 0.00039 -0.00114 -0.00057
Cl18 0.00098 0.00102 0.00013
Cl19 0.00065 0.00068 -0.00003
Cl20 0.00033 0.00034 -0.00001
Cl21 0.00000 0.00023 -0.00010
Cl22 0.00036 0.00006 0.00008
Cl23 0.00301 0.00122 -0.00110
Cl24 -0.00199 -0.00231 0.00270
Cl25 -0.00032 0.00024 -0.00122
Cl26 0.00021 -0.00036 0.00105
Cl27 -0.00038 0.00028 -0.00034
Cl28 0.00009 0.00079 0.00083
Cl29 0.00060 -0.00012 -0.00010
Cl30 0.00045 -0.00024 0.00088
Cl31 -0.00057 -0.00057 -0.00089
Cl32 -0.00065 0.00015 -0.00019
Cl33 -0.00062 -0.00017 -0.00070
Cl34 0.00058 0.00029 -0.00018
Cl35 -0.00139 0.00015 -0.00059
Cl36 -0.01335 -0.00064 -0.00881
Br1 0.00035 0.00060 -0.00073
Br2 0.00017 -0.00050 0.00002
Br3 0.00010 -0.00129 0.00043
Br4 -0.00059 -0.00050 -0.00024
Br5 0.00106 -0.00073 0.00003
Br6 0.00016 -0.00013 -0.00046
Br7 0.00036 0.00048 0.00056
Br8 -0.00036 -0.00040 -0.00079

Cl6 moved by -0.00060 0.01499 -0.00001; energy -82653.041438
Na1 -0.00235 -0.00156 -0.00028
Na2 -0.00574 0.00815 0.00235
Al1 0.00077 -0.00081 -0.00122
Al2 0.00041 0.00502 -0.00246
Al3 -0.00091 -0.00311 -0.00058
Al4 0.00040 -0.00060 -0.00062
Al5 -0.00047 -0.00196 0.00035
Al6 -0.01457 0.03783 -0.05329
Ti1 0.00015 0.00064 0.00121
Ti2 0.00001 0.00061 -0.00038
Ti3 -0.00038 0.00284 -0.00006
Ti4 -0.00024 -0.00024 0.00024
Ti5 -0.00034 0.00031 0.00135
Ti6 0.00024 -0.00041 0.00249
Cl1 -0.00150 -0.00067 0.00035
Cl2 0.00016 -0.00383 0.00188
Cl3 0.00021 -0.00032 0.00038
Cl4 -0.00021 0.00253 -0.00057
Cl5 0.00030 0.00059 -0.00014
Cl6 0.02622 -0.05748 0.06428
Cl7 -0.00088 -0.00075 -0.00044
Cl8 0.00057 0.00150 0.00074
Cl9 -0.00009 0.00028 0.00005
Cl10 0.00014 -0.00033 0.00056
Cl11 0.00002 -0.00006 -0.00067
Cl12 0.00069 -0.00074 0.00053
Cl13 0.00018 -0.00015 0.00006
Cl14 -0.00067 0.00023 -0.00024
Cl15 0.00007 0.00004 0.00003
Cl16 0.00019 -0.00048 0.00064
Cl17 0.00037 -0.00082 -0.00018
Cl18 0.00126 0.00158 0.00014
Cl19 0.00086 0.00092 -0.00013
Cl20 0.00030 0.00040 -0.00007
Cl21 -0.00015 0.00119 0.00016
Cl22 0.00038 0.00017 0.00007
Cl23 -0.00109 0.01195 -0.01004
Cl24 0.00181 -0.00013 0.00224
Cl25 -0.00069 0.00272 -0.00352
Cl26 0.00008 0.00038 0.00090
Cl27 0.00014 0.00072 -0.00033
Cl28 -0.00012 0.00108 0.00091
Cl29 0.00055 -0.00010 -0.00011
Cl30 0.00049 -0.00001 0.00046
Cl31 -0.00067 -0.00054 -0.00113
Cl32 -0.00060 0.00029 -0.00023
Cl33 -0.00045 -0.00007 -0.00085
Cl34 0.00037 0.00043 -0.00024
Cl35 -0.00092 -0.00012 -0.00082
Cl36 -0.00590 -0.00408 -0.00282
Br1 0.00034 0.00060 -0.00072
Br2 0.00015 -0.00046 0.00006
Br3 0.00034 -0.00152 0.00108
Br4 -0.00058 -0.00052 -0.00019
Br5 0.00118 -0.00087 -0.00022
Br6 0.00001 -0.00035 -0.00062
Br7 0.00059 0.00047 0.00053
Br8 -0.00038 -0.00039 -0.00081

Cl6 moved by 0.00060 -0.01499 0.00001; energy -82653.041445
Na1 -0.00035 0.00112 0.00186
Na2 0.00587 -0.00790 -0.00132
Al1 0.00025 -0.00041 0.00133
Al2 -0.00110 -0.00250 0.00001
Al3 -0.00036 0.00327 -0.00037
Al4 0.00031 0.00130 -0.00152
Al5 -0.00089 0.00073 0.00037
Al6 0.01632 -0.03780 0.05188
Ti1 0.00042 -0.00004 0.00004
Ti2 -0.00003 0.00049 -0.00035
Ti3 0.00147 0.00010 0.00038
Ti4 -0.00025 0.00041 -0.00022
Ti5 0.00068 0.00051 -0.00057
Ti6 -0.00176 0.00150 -0.00154
Cl1 0.00120 0.00039 -0.00041
Cl2 0.00000 0.00353 -0.00181
Cl3 0.00030 0.00001 0.00043
Cl4 -0.00126 -0.00291 -0.00147
Cl5 0.00048 0.00049 -0.00017
Cl6 -0.02617 0.05750 -0.06238
Cl7 -0.00098 -0.00073 -0.00051
Cl8 -0.00153 0.00026 -0.00028
Cl9 -0.00131 0.00148 0.00027
Cl10 0.00016 -0.00033 0.00058
Cl11 -0.00018 0.00000 -0.00061
Cl12 0.00059 -0.00046 -0.00025
Cl13 0.00022 -0.00001 0.00009
Cl14 -0.00059 0.00035 -0.00019
Cl15 0.00005 -0.00001 0.00011
Cl16 0.00034 0.00038 0.00036
Cl17 0.00064 -0.00127 -0.00079
Cl18 0.00048 0.00017 0.00007
Cl19 0.00065 0.00046 -0.00008
Cl20 0.00041 0.00020 0.00021
Cl21 0.00020 -0.00109 -0.00052
Cl22 0.00031 -0.00014 0.00012
Cl23 0.00105 -0.01179 0.00943
Cl24 -0.00092 -0.00095 0.00148
Cl25 0.00042 -0.00358 0.00317
Cl26 0.00031 -0.00130 0.00104
Cl27 0.00015 -0.00021 -0.00050
Cl28 0.00055 0.00015 0.00070
Cl29 0.00055 -0.00017 -0.00007
Cl30 0.00075 -0.00054 0.00087
Cl31 -0.00053 -0.00076 -0.00035
Cl32 -0.00072 -0.00008 -0.00012
Cl33 -0.00115 -0.00048 -0.00019
Cl34 0.00093 -0.00029 -0.00029
Cl35 0.00041 -0.00094 -0.00030
Cl36 0.00323 0.00284 0.00251
Br1 0.00046 0.00042 -0.00034
Br2 0.00015 -0.00048 0.00015
Br3 -0.00025 -0.00087 -0.00068
Br4 -0.00057 -0.00049 -0.00024
Br5 0.00083 -0.00046 0.00059
Br6 0.00051 0.00038 -0.00008
Br7 -0.00003 0.00049 0.00063
Br8 -0.00070 0.00004 -0.00015

Cl6 moved by -0.00103 -0.00151 0.01489; energy -82653.040600
Na1 -0.00081 -0.00017 0.00226
Na2 -0.00323 0.00454 0.00333
Al1 0.00022 -0.00140 0.00164
Al2 -0.00147 -0.00289 0.00113
Al3 -0.00075 0.00050 0.00044
Al4 -0.00021 0.00178 -0.00013
Al5 -0.00091 -0.00014 0.00135
Al6 0.03251 -0.05388 0.13971
Ti1 -0.00012 0.00012 -0.00145
Ti2 0.00066 -0.00056 -0.00132
Ti3 0.00151 -0.00053 -0.00218
Ti4 -0.00018 0.00016 -0.00094
Ti5 0.00094 0.00109 -0.00143
Ti6 -0.00201 0.00174 -0.00284
Cl1 0.00044 0.00049 -0.00052
Cl2 0.00061 0.00006 0.01604
Cl3 0.00032 0.00002 0.00052
Cl4 -0.00081 -0.00031 -0.00132
Cl5 0.00071 0.00088 -0.00080
Cl6 -0.03863 0.06259 -0.16706
Cl7 -0.00050 -0.00015 0.00013
Cl8 -0.00047 0.00089 -0.00029
Cl9 -0.00091 0.00267 0.00223
Cl10 -0.00022 -0.00024 0.00071
Cl11 0.00017 -0.00004 -0.00041
Cl12 0.00037 -0.00016 -0.00042
Cl13 0.00024 0.00045 0.00024
Cl14 -0.00104 0.00005 0.00022
Cl15 -0.00008 0.00019 0.00045
Cl16 0.00057 0.00050 0.00021
Cl17 0.00060 -0.00096 -0.00081
Cl18 0.00087 0.00074 -0.00002
Cl19 0.00073 0.00066 -0.00031
Cl20 0.00049 0.00012 0.00046
Cl21 0.00014 -0.00038 -0.00041
Cl22 0.00033 -0.00005 0.00017
Cl23 0.00104 -0.00903 0.00238
Cl24 0.00019 0.00016 0.00039
Cl25 0.00071 -0.00371 0.00357
Cl26 0.00012 -0.00059 0.00038
Cl27 0.00007 -0.00021 -0.00088
Cl28 0.00057 0.00017 0.00078
Cl29 0.00049 -0.00014 0.00001
Cl30 0.00075 -0.00057 0.00063
Cl31 -0.00040 -0.00111 0.00004
Cl32 -0.00078 -0.00027 -0.00008
Cl33 -0.00139 -0.00061 0.00005
Cl34 0.00090 -0.00028 -0.00055
Cl35 0.00082 -0.00150 -0.00072
Cl36 0.00636 -0.00014 0.00231
Br1 0.00071 0.00009 0.00030
Br2 -0.00008 -0.00017 0.00076
Br3 0.00010 -0.00090 0.00024
Br4 -0.00061 -0.00044 -0.00019
Br5 0.00071 -0.00035 0.00101
Br6 0.00066 0.00060 0.00006
Br7 -0.00016 0.00040 0.00064
Br8 -0.00085 0.00027 0.00033

Cl6 moved by 0.00103 0.00151 -0.01489; energy -82653.040546
Na1 -0.00189 -0.00027 -0.00067
Na2 0.00288 -0.00377 -0.00213
Al1 0.00081 0.00017 -0.00151
Al2 0.00081 0.00545 -0.00361
Al3 -0.00052 -0.00038 -0.00137
Al4 0.00092 -0.00109 -0.00198
Al5 -0.00046 -0.00110 -0.00063
Al6 -0.03366 0.05876 -0.14869
Ti1 0.00070 0.00049 0.00270
Ti2 -0.00068 0.00168 0.00058
Ti3 -0.00041 0.00343 0.00248
Ti4 -0.00030 0.00000 0.00095
Ti5 -0.00060 -0.00028 0.00220
Ti6 0.00049 -0.00066 0.00380
Cl1 -0.00077 -0.00077 0.00046
Cl2 -0.00047 -0.00038 -0.01647
Cl3 0.00019 -0.00034 0.00030
Cl4 -0.00065 0.00000 -0.00071
Cl5 0.00007 0.00020 0.00048
Cl6 0.04215 -0.06793 0.17660
Cl7 -0.00136 -0.00132 -0.00106
Cl8 -0.00053 0.00086 0.00074
Cl9 -0.00046 -0.00086 -0.00184
Cl10 0.00052 -0.00043 0.00043
Cl11 -0.00034 -0.00003 -0.00087
Cl12 0.00091 -0.00104 0.00070
Cl13 0.00016 -0.00062 -0.00009
Cl14 -0.00022 0.00053 -0.00064
Cl15 0.00020 -0.00016 -0.00031
Cl16 -0.00004 -0.00060 0.00080
Cl17 0.00040 -0.00113 -0.00015
Cl18 0.00088 0.00102 0.00023
Cl19 0.00078 0.00072 0.00011
Cl20 0.00022 0.00047 -0.00032
Cl21 -0.00009 0.00049 0.00006
Cl22 0.00036 0.00009 0.00002
Cl23 -0.00108 0.00904 -0.00275
Cl24 0.00076 -0.00122 0.00332
Cl25 -0.00099 0.00289 -0.00398
Cl26 0.00027 -0.00032 0.00155
Cl27 0.00022 0.00072 0.00004
Cl28 -0.00014 0.00107 0.00082
Cl29 0.00061 -0.00012 -0.00018
Cl30 0.00048 0.00002 0.00070
Cl31 -0.00080 -0.00018 -0.00152
Cl32 -0.00053 0.00049 -0.00027
Cl33 -0.00021 0.00006 -0.00109
Cl34 0.00040 0.00043 0.00002
Cl35 -0.00133 0.00044 -0.00041
Cl36 -0.00914 -0.00106 -0.00264
Br1 0.00008 0.00093 -0.00137
Br2 0.00038 -0.00077 -0.00054
Br3 -0.00002 -0.00149 0.00015
Br4 -0.00054 -0.00058 -0.00023
Br5 0.00130 -0.00098 -0.00064
Br6 -0.00014 -0.00057 -0.00077
Br7 0.00072 0.00055 0.00052
Br8 -0.00023 -0.00061 -0.00129

Cl7 moved by 0.01500 0.00000 0.00001; energy -82653.041296
Na1 -0.00050 0.00020 0.00010
Na2 -0.00015 0.00014 0.00040
Al1 -0.00047 0.00138 -0.00003
Al2 -0.00046 0.00097 -0.00168
Al3 -0.00080 0.00023 -0.00140
Al4 0.00060 -0.00037 -0.00113
Al5 -0.00097 -0.00036 -0.00042
Al6 0.00093 -0.00006 -0.00096
Ti1 0.00005 -0.00048 0.00145
Ti2 0.00080 -0.00028 -0.00196
Ti3 0.07435 0.07169 0.06467
Ti4 -0.00144 0.00012 -0.00055
Ti5 0.00119 0.00241 -0.00028
Ti6 -0.00013 -0.00075 0.00079
Cl1 -0.00014 -0.00009 0.00010
Cl2 -0.00001 -0.00003 0.00033
Cl3 0.00041 0.00032 0.00038
Cl4 -0.00074 -0.00025 -0.00085
Cl5 0.00063 0.00027 0.00010
Cl6 0.00013 -0.00027 0.00066
Cl7 -0.07678 -0.07553 -0.06773
Cl8 -0.00056 0.00054 0.00040
Cl9 -0.01151 0.00298 -0.00027
Cl10 -0.00042 -0.00032 0.00055
Cl11 0.00000 0.00006 -0.00070
Cl12 0.00096 -0.00108 0.00050
Cl13 0.00032 0.00045 0.00012
Cl14 0.00436 0.00431 -0.00082
Cl15 0.00007 0.00010 0.00022
Cl16 0.00026 0.00008 0.00069
Cl17 0.00138 -0.00170 -0.00228
Cl18 0.00094 0.00084 0.00023
Cl19 0.00085 0.00060 0.00004
Cl20 0.00209 0.00073 0.00060
Cl21 -0.00003 0.00010 0.00017
Cl22 0.00133 0.00008 0.00031
Cl23 0.00004 0.00010 0.00016
Cl24 0.00044 -0.00051 0.00198
Cl25 -0.00032 -0.00011 -0.00067
Cl26 0.00037 -0.00081 0.00160
Cl27 0.00020 0.00047 -0.00030
Cl28 -0.00030 0.00131 0.00096
Cl29 0.00361 -0.00094 -0.00170
Cl30 0.00055 -0.00010 0.00057
Cl31 -0.00041 -0.00092 -0.00028
Cl32 -0.00112 -0.00143 0.00049
Cl33 -0.00080 -0.00017 -0.00065
Cl34 0.00067 0.00009 0.00001
Cl35 -0.00048 -0.00006 -0.00044
Cl36 -0.00123 -0.00045 -0.00007
Br1 0.00032 0.00086 -0.00104
Br2 -0.00068 0.00001 0.00122
Br3 0.00264 -0.00299 0.00619
Br4 -0.00036 -0.00074 0.00023
Br5 0.00085 -0.00107 0.00035
Br6 0.00041 0.00032 -0.00018
Br7 -0.00044 0.00040 0.00060
Br8 -0.00045 -0.00028 -0.00070

Cl7 moved by -0.01500 0.00000 -0.00001; energy -82653.041322
Na1 -0.00219 -0.00065 0.00148
Na2 -0.00019 0.00063 0.00071
Al1 0.00148 -0.00261 0.00014
Al2 -0.00021 0.00161 -0.00079
Al3 -0.00048 -0.00007 0.00046
Al4 0.00012 0.00106 -0.00101
Al5 -0.00039 -0.00088 0.00115
Al6 0.00121 0.00028 0.00091
Ti1 0.00052 0.00109 -0.00019
Ti2 -0.00081 0.00139 0.00123
Ti3 -0.07383 -0.07113 -0.06645
Ti4 0.00087 0.00003 0.00055
Ti5 -0.00084 -0.00158 0.00108
Ti6 -0.00137 0.00183 0.00020
Cl1 -0.00017 -0.00020 -0.00015
Cl2 0.00016 -0.00027 -0.00038
Cl3 0.00011 -0.00064 0.00043
Cl4 -0.00072 -0.00009 -0.00118
Cl5 0.00015 0.00082 -0.00041
Cl6 0.00004 -0.00038 -0.00024
Cl7 0.07541 0.07651 0.06896
Cl8 -0.00041 0.00122 0.00007
Cl9 0.01021 -0.00124 0.00061
Cl10 0.00071 -0.00035 0.00059
Cl11 -0.00016 -0.00012 -0.00058
Cl12 0.00033 -0.00012 -0.00022
Cl13 0.00009 -0.00061 0.00003
Cl14 -0.00567 -0.00381 0.00030
Cl15 0.00006 -0.00007 -0.00009
Cl16 0.00027 -0.00018 0.00030
Cl17 -0.00037 -0.00038 0.00129
Cl18 0.00081 0.00092 -0.00002
Cl19 0.00066 0.00078 -0.00024
Cl20 -0.00129 -0.00011 -0.00043
Cl21 0.00008 0.00000 -0.00052
Cl22 -0.00058 -0.00003 -0.00009
Cl23 -0.00006 -0.00016 -0.00053
Cl24 0.00049 -0.00056 0.00175
Cl25 0.00004 -0.00064 0.00022
Cl26 0.00002 -0.00012 0.00034
Cl27 0.00010 0.00004 -0.00052
Cl28 0.00072 -0.00007 0.00065
Cl29 -0.00253 0.00071 0.00158
Cl30 0.00069 -0.00045 0.00077
Cl31 -0.00079 -0.00037 -0.00120
Cl32 -0.00020 0.00163 -0.00085
Cl33 -0.00079 -0.00038 -0.00039
Cl34 0.00063 0.00006 -0.00054
Cl35 -0.00004 -0.00100 -0.00067
Cl36 -0.00151 -0.00076 -0.00027
Br1 0.00047 0.00016 -0.00002
Br2 0.00099 -0.00097 -0.00101
Br3 -0.00258 0.00055 -0.00583
Br4 -0.00079 -0.00028 -0.00065
Br5 0.00115 -0.00024 0.00000
Br6 0.00010 -0.00030 -0.00054
Br7 0.00099 0.00056 0.00055
Br8 -0.00063 -0.00007 -0.00026

Cl7 moved by -0.00060 0.01499 -0.00001; energy -82653.041051
Na1 -0.00057 0.00021 0.00005
Na2 -0.00016 0.00004 0.00037
Al1 -0.00006 0.00150 -0.00026
Al2 -0.00040 0.00083 -0.00175
Al3 -0.00083 0.00020 -0.00160
Al4 0.00070 -0.00062 -0.00107
Al5 -0.00088 -0.00026 -0.00052
Al6 0.00087 0.00007 -0.00106
Ti1 -0.00006 -0.00087 0.00150
Ti2 0.00075 -0.00050 -0.00209
Ti3 0.06749 0.10283 0.08043
Ti4 -0.00037 0.00049 -0.00102
Ti5 0.00073 0.00468 0.00091
Ti6 -0.00010 -0.00158 0.00073
Cl1 -0.00017 -0.00005 0.00011
Cl2 0.00000 -0.00002 0.00036
Cl3 0.00048 0.00058 0.00038
Cl4 -0.00073 -0.00024 -0.00081
Cl5 0.00058 0.00022 0.00017
Cl6 0.00019 -0.00033 0.00078
Cl7 -0.07208 -0.11252 -0.08371
Cl8 -0.00062 0.00048 0.00043
Cl9 -0.00337 0.00739 0.00473
Cl10 -0.00040 -0.00032 0.00051
Cl11 0.00007 0.00009 -0.00070
Cl12 0.00098 -0.00114 0.00044
Cl13 0.00040 0.00077 0.00013
Cl14 0.00556 0.00402 -0.00441
Cl15 -0.00018 0.00039 0.00074
Cl16 0.00024 0.00013 0.00075
Cl17 0.00087 -0.00211 -0.00137
Cl18 0.00093 0.00081 0.00025
Cl19 0.00081 0.00056 0.00007
Cl20 0.00168 0.00073 0.00039
Cl21 -0.00003 0.00012 0.00024
Cl22 0.00059 -0.00055 0.00009
Cl23 0.00006 0.00004 0.00010
Cl24 0.00042 -0.00048 0.00197
Cl25 -0.00039 0.00001 -0.00084
Cl26 0.00041 -0.00093 0.00181
Cl27 0.00020 0.00052 -0.00031
Cl28 -0.00066 0.00229 0.00067
Cl29 -0.00108 -0.00010 0.00036
Cl30 0.00050 -0.00002 0.00049
Cl31 -0.00051 -0.00088 -0.00064
Cl32 -0.00141 -0.00223 0.00040
Cl33 -0.00058 -0.00022 -0.00075
Cl34 0.00064 0.00006 0.00005
Cl35 -0.00053 0.00004 -0.00045
Cl36 -0.00119 -0.00042 -0.00005
Br1 0.00033 0.00087 -0.00112
Br2 -0.00049 0.00393 0.00369
Br3 0.00082 -0.00995 0.00395
Br4 -0.00032 -0.00078 0.00027
Br5 0.00094 0.00150 -0.00365
Br6 0.00059 0.00051 -0.00002
Br7 -0.00013 0.00044 0.00055
Br8 -0.00047 -0.00026 -0.00066

Cl7 moved by 0.00060 -0.01499 0.00001; energy -82653.041061
Na1 -0.00213 -0.00065 0.00153
Na2 -0.00018 0.00073 0.00074
Al1 0.00108 -0.00273 0.00034
Al2 -0.00027 0.00173 -0.00071
Al3 -0.00043 -0.00004 0.00066
Al4 0.00002 0.00130 -0.00107
Al5 -0.00048 -0.00097 0.00125
Al6 0.00128 0.00015 0.00101
Ti1 0.00064 0.00147 -0.00023
Ti2 -0.00075 0.00160 0.00134
Ti3 -0.06972 -0.10234 -0.08386
Ti4 -0.00013 -0.00027 0.00102
Ti5 -0.00040 -0.00385 -0.00006
Ti6 -0.00137 0.00262 0.00024
Cl1 -0.00014 -0.00023 -0.00017
Cl2 0.00015 -0.00029 -0.00042
Cl3 0.00004 -0.00089 0.00044
Cl4 -0.00073 -0.00010 -0.00122
Cl5 0.00021 0.00086 -0.00048
Cl6 -0.00002 -0.00032 -0.00037
Cl7 0.07354 0.11340 0.08644
Cl8 -0.00036 0.00128 0.00004
Cl9 0.00194 -0.00574 -0.00451
Cl10 0.00069 -0.00035 0.00063
Cl11 -0.00024 -0.00016 -0.00058
Cl12 0.00030 -0.00007 -0.00015
Cl13 0.00000 -0.00092 0.00002
Cl14 -0.00686 -0.00347 0.00399
Cl15 0.00030 -0.00036 -0.00061
Cl16 0.00029 -0.00023 0.00025
Cl17 0.00012 0.00002 0.00043
Cl18 0.00081 0.00095 -0.00004
Cl19 0.00070 0.00081 -0.00028
Cl20 -0.00092 -0.00015 -0.00023
Cl21 0.00008 -0.00002 -0.00060
Cl22 0.00010 0.00055 0.00010
Cl23 -0.00008 -0.00010 -0.00047
Cl24 0.00051 -0.00059 0.00175
Cl25 0.00010 -0.00075 0.00039
Cl26 -0.00002 0.00001 0.00013
Cl27 0.00009 0.00000 -0.00052
Cl28 0.00106 -0.00098 0.00092
Cl29 0.00218 -0.00017 -0.00053
Cl30 0.00074 -0.00052 0.00084
Cl31 -0.00070 -0.00041 -0.00085
Cl32 0.00009 0.00243 -0.00077
Cl33 -0.00102 -0.00033 -0.00030
Cl34 0.00066 0.00009 -0.00059
Cl35 0.00000 -0.00109 -0.00067
Cl36 -0.00155 -0.00079 -0.00030
Br1 0.00046 0.00015 0.00005
Br2 0.00079 -0.00470 -0.00336
Br3 -0.00071 0.00766 -0.00356
Br4 -0.00083 -0.00025 -0.00069
Br5 0.00109 -0.00292 0.00405
Br6 -0.00007 -0.00047 -0.00069
Br7 0.00070 0.00052 0.00060
Br8 -0.00061 -0.00009 -0.00030

Cl7 moved by -0.00103 -0.00151 0.01489; energy -82653.041329
Na1 -0.00084 0.00013 -0.00022
Na2 -0.00016 0.00013 0.00037
Al1 0.00068 -0.00019 -0.00082
Al2 -0.00043 0.00092 -0.00180
Al3 -0.00073 0.00022 -0.00160
Al4 0.00068 -0.00031 -0.00108
Al5 -0.00087 -0.00026 -0.00095
Al6 0.00095 -0.00008 -0.00113
Ti1 0.00003 -0.00039 0.00148
Ti2 0.00058 0.00001 -0.00166
Ti3 0.05037 0.06638 0.07731
Ti4 -0.00016 0.00038 -0.00067
Ti5 0.00118 0.00160 -0.00103
Ti6 -0.00050 -0.00055 0.00107
Cl1 -0.00016 -0.00008 0.00013
Cl2 -0.00003 -0.00001 0.00040
Cl3 0.00040 0.00029 0.00038
Cl4 -0.00074 -0.00025 -0.00082
Cl5 0.00033 0.00021 0.00052
Cl6 0.00015 -0.00029 0.00073
Cl7 -0.05498 -0.07001 -0.08462
Cl8 -0.00050 0.00083 0.00064
Cl9 -0.00385 0.00557 0.00276
Cl10 -0.00028 -0.00032 0.00055
Cl11 0.00001 0.00007 -0.00070
Cl12 0.00086 -0.00079 0.00032
Cl13 0.00027 0.00029 0.00012
Cl14 0.00424 0.00068 -0.00990
Cl15 -0.00016 0.00028 0.00059
Cl16 0.00024 0.00009 0.00075
Cl17 -0.00099 -0.00179 0.00161
Cl18 0.00089 0.00079 0.00028
Cl19 0.00080 0.00057 0.00023
Cl20 0.00070 0.00025 0.00026
Cl21 -0.00004 0.00013 0.00026
Cl22 0.00084 -0.00053 0.00031
Cl23 0.00003 0.00012 0.00019
Cl24 0.00043 -0.00052 0.00200
Cl25 -0.00031 -0.00010 -0.00069
Cl26 0.00039 -0.00083 0.00165
Cl27 0.00018 0.00042 -0.00032
Cl28 -0.00010 0.00079 0.00114
Cl29 -0.00141 0.00014 0.00038
Cl30 0.00052 -0.00011 0.00052
Cl31 -0.00036 -0.00101 -0.00004
Cl32 -0.00051 -0.00121 0.00352
Cl33 -0.00061 -0.00013 -0.00076
Cl34 0.00063 0.00013 0.00018
Cl35 -0.00047 -0.00010 -0.00048
Cl36 -0.00122 -0.00043 -0.00005
Br1 0.00033 0.00081 -0.00102
Br2 -0.00028 0.00162 0.00173
Br3 0.00378 -0.00060 0.00633
Br4 -0.00037 -0.00075 0.00020
Br5 0.00117 -0.00266 0.00209
Br6 0.00037 0.00025 -0.00021
Br7 -0.00050 0.00049 0.00035
Br8 -0.00043 -0.00031 -0.00072

Cl7 moved by 0.00103 0.00151 -0.01489; energy -82653.041339
Na1 -0.00186 -0.00057 0.00179
Na2 -0.00018 0.00064 0.00074
Al1 0.00036 -0.00107 0.00089
Al2 -0.00024 0.00165 -0.00068
Al3 -0.00054 -0.00007 0.00065
Al4 0.00005 0.00099 -0.00107
Al5 -0.00049 -0.00098 0.00166
Al6 0.00120 0.00031 0.00107
Ti1 0.00054 0.00100 -0.00021
Ti2 -0.00059 0.00110 0.00092
Ti3 -0.05084 -0.06553 -0.07746
Ti4 -0.00034 -0.00022 0.00070
Ti5 -0.00084 -0.00075 0.00181
Ti6 -0.00102 0.00165 -0.00006
Cl1 -0.00015 -0.00021 -0.00018
Cl2 0.00018 -0.00029 -0.00045
Cl3 0.00011 -0.00061 0.00043
Cl4 -0.00072 -0.00009 -0.00121
Cl5 0.00045 0.00086 -0.00082
Cl6 0.00002 -0.00036 -0.00030
Cl7 0.05481 0.07070 0.08403
Cl8 -0.00047 0.00094 -0.00016
Cl9 0.00242 -0.00381 -0.00245
Cl10 0.00057 -0.00034 0.00059
Cl11 -0.00017 -0.00013 -0.00058
Cl12 0.00041 -0.00041 -0.00003
Cl13 0.00013 -0.00045 0.00003
Cl14 -0.00555 -0.00008 0.00954
Cl15 0.00028 -0.00025 -0.00045
Cl16 0.00029 -0.00020 0.00025
Cl17 0.00202 -0.00026 -0.00262
Cl18 0.00086 0.00097 -0.00007
Cl19 0.00071 0.00081 -0.00043
Cl20 0.00002 0.00035 -0.00014
Cl21 0.00009 -0.00002 -0.00060
Cl22 -0.00013 0.00056 -0.00011
Cl23 -0.00006 -0.00018 -0.00055
Cl24 0.00050 -0.00055 0.00172
Cl25 0.00003 -0.00064 0.00025
Cl26 0.00000 -0.00009 0.00030
Cl27 0.00011 0.00009 -0.00050
Cl28 0.00053 0.00044 0.00044
Cl29 0.00247 -0.00039 -0.00055
Cl30 0.00071 -0.00044 0.00082
Cl31 -0.00084 -0.00029 -0.00143
Cl32 -0.00078 0.00139 -0.00367
Cl33 -0.00097 -0.00041 -0.00030
Cl34 0.00067 0.00002 -0.00071
Cl35 -0.00005 -0.00095 -0.00064
Cl36 -0.00152 -0.00078 -0.00029
Br1 0.00046 0.00021 -0.00006
Br2 0.00058 -0.00254 -0.00151
Br3 -0.00381 -0.00189 -0.00604
Br4 -0.00078 -0.00027 -0.00062
Br5 0.00085 0.00128 -0.00172
Br6 0.00014 -0.00023 -0.00051
Br7 0.00105 0.00047 0.00081
Br8 -0.00065 -0.00004 -0.00025

Cl8 moved by 0.01500 0.00000 0.00001; energy -82653.041220
Na1 0.00214 -0.00310 0.00061
Na2 -0.00022 -0.00024 0.00068
Al1 0.06810 0.04517 0.06445
Al2 0.00139 0.00168 -0.00105
Al3 -0.00144 -0.00033 -0.00014
Al4 0.00058 0.00007 -0.00090
Al5 0.00254 -0.00343 0.00557
Al6 -0.00128 -0.00122 -0.00104
Ti1 0.00001 0.00042 0.00006
Ti2 -0.00008 0.00037 -0.00054
Ti3 -0.00072 0.00221 0.00088
Ti4 -0.00042 -0.00005 -0.00031
Ti5 -0.00025 0.00121 -0.00087
Ti6 -0.00073 0.00031 0.00054
Cl1 -0.00136 0.00017 -0.00008
Cl2 0.00035 0.00001 0.00014
Cl3 0.00024 -0.00023 0.00043
Cl4 -0.00060 0.00009 -0.00101
Cl5 0.00892 0.01085 -0.00271
Cl6 0.00196 0.00078 0.00048
Cl7 -0.00100 -0.00087 -0.00050
Cl8 -0.08767 -0.05021 -0.07370
Cl9 0.00034 0.00036 -0.00113
Cl10 0.00020 -0.00032 0.00058
Cl11 0.00012 -0.00002 -0.00062
Cl12 0.00621 0.00008 0.00959
Cl13 0.00024 0.00004 0.00010
Cl14 -0.00005 0.00060 -0.00048
Cl15 0.00003 0.00006 0.00014
Cl16 0.00002 -0.00005 0.00055
Cl17 -0.00365 -0.00141 -0.00111
Cl18 0.00109 0.00169 -0.00036
Cl19 -0.00143 0.00050 -0.00012
Cl20 0.00038 0.00026 0.00021
Cl21 0.00019 -0.00002 -0.00032
Cl22 0.00037 0.00010 0.00014
Cl23 0.00278 0.00039 0.00107
Cl24 0.00030 -0.00045 0.00171
Cl25 -0.00017 -0.00029 -0.00037
Cl26 0.00073 -0.00045 0.00093
Cl27 0.00010 0.00038 -0.00048
Cl28 0.00011 0.00076 0.00086
Cl29 0.00069 -0.00012 -0.00006
Cl30 0.00052 -0.00016 0.00059
Cl31 -0.00028 -0.00127 0.00064
Cl32 -0.00080 -0.00025 -0.00016
Cl33 -0.00075 -0.00025 -0.00055
Cl34 0.00058 -0.00007 -0.00126
Cl35 -0.00045 -0.00047 -0.00060
Cl36 0.00076 -0.00137 -0.00071
Br1 0.00057 0.00041 -0.00022
Br2 0.00012 -0.00042 0.00020
Br3 0.00010 -0.00133 -0.00002
Br4 -0.00056 -0.00051 -0.00016
Br5 0.00091 -0.00053 0.00051
Br6 0.00031 0.00005 -0.00032
Br7 0.00056 0.00050 0.00060
Br8 -0.00060 -0.00006 -0.00030

Cl8 moved by -0.01500 0.00000 -0.00001; energy -82653.041242
Na1 -0.00506 0.00296 0.00098
Na2 -0.00013 0.00103 0.00043
Al1 -0.06568 -0.04416 -0.06132
Al2 -0.00206 0.00089 -0.00142
Al3 0.00017 0.00047 -0.00080
Al4 0.00014 0.00061 -0.00125
Al5 -0.00387 0.00221 -0.00483
Al6 0.00346 0.00148 0.00100
Ti1 0.00056 0.00019 0.00120
Ti2 0.00006 0.00075 -0.00018
Ti3 0.00180 0.00073 -0.00058
Ti4 -0.00007 0.00022 0.00034
Ti5 0.00059 -0.00041 0.00166
Ti6 -0.00077 0.00077 0.00044
Cl1 0.00106 -0.00043 0.00004
Cl2 -0.00020 -0.00032 -0.00020
Cl3 0.00027 -0.00009 0.00039
Cl4 -0.00086 -0.00043 -0.00102
Cl5 -0.00797 -0.00956 0.00239
Cl6 -0.00186 -0.00148 -0.00006
Cl7 -0.00086 -0.00061 -0.00044
Cl8 0.08536 0.04939 0.07112
Cl9 -0.00173 0.00140 0.00146
Cl10 0.00010 -0.00035 0.00056
Cl11 -0.00028 -0.00004 -0.00066
Cl12 -0.00491 -0.00127 -0.00917
Cl13 0.00016 -0.00021 0.00006
Cl14 -0.00122 -0.00001 0.00005
Cl15 0.00010 -0.00003 -0.00001
Cl16 0.00052 -0.00006 0.00044
Cl17 0.00464 -0.00080 0.00004
Cl18 0.00065 0.00007 0.00056
Cl19 0.00294 0.00085 -0.00006
Cl20 0.00033 0.00033 -0.00007
Cl21 -0.00014 0.00012 -0.00004
Cl22 0.00033 -0.00006 0.00005
Cl23 -0.00289 -0.00044 -0.00148
Cl24 0.00062 -0.00062 0.00202
Cl25 -0.00011 -0.00045 -0.00008
Cl26 -0.00034 -0.00046 0.00101
Cl27 0.00019 0.00013 -0.00035
Cl28 0.00032 0.00047 0.00074
Cl29 0.00041 -0.00014 -0.00011
Cl30 0.00072 -0.00039 0.00075
Cl31 -0.00092 -0.00002 -0.00211
Cl32 -0.00051 0.00047 -0.00019
Cl33 -0.00084 -0.00029 -0.00050
Cl34 0.00071 0.00021 0.00073
Cl35 -0.00008 -0.00058 -0.00051
Cl36 -0.00344 0.00013 0.00033
Br1 0.00022 0.00061 -0.00085
Br2 0.00019 -0.00052 0.00001
Br3 -0.00001 -0.00108 0.00043
Br4 -0.00060 -0.00051 -0.00026
Br5 0.00110 -0.00080 -0.00015
Br6 0.00021 -0.00003 -0.00039
Br7 0.00000 0.00046 0.00056
Br8 -0.00048 -0.00029 -0.00067

Cl8 moved by -0.00060 0.01499 -0.00001; energy -82653.041284
Na1 -0.00610 0.00986 0.00312
Na2 -0.00046 -0.00050 0.00059
Al1 0.04531 0.05433 0.05531
Al2 0.00098 -0.00016 -0.00171
Al3 -0.00112 -0.00086 0.00026
Al4 0.00076 -0.00169 -0.00113
Al5 -0.00196 -0.00135 0.00364
Al6 0.00115 0.00092 -0.00084
Ti1 0.00033 0.00002 0.00047
Ti2 0.00001 0.00003 -0.00049
Ti3 0.00026 0.00374 -0.00010
Ti4 -0.00049 0.00060 -0.00059
Ti5 -0.00019 0.00161 -0.00060
Ti6 -0.00031 -0.00062 0.00038
Cl1 -0.00099 0.00409 0.00233
Cl2 -0.00014 -0.00008 0.00031
Cl3 0.00032 0.00002 0.00042
Cl4 -0.00058 0.00044 -0.00104
Cl5 0.00733 0.00461 -0.00106
Cl6 0.00117 0.00029 0.00036
Cl7 -0.00127 -0.00115 -0.00059
Cl8 -0.04727 -0.08254 -0.06649
Cl9 0.00023 -0.00016 -0.00065
Cl10 0.00012 -0.00031 0.00059
Cl11 -0.00012 -0.00003 -0.00062
Cl12 -0.00124 -0.00369 -0.00260
Cl13 0.00029 0.00025 0.00011
Cl14 -0.00076 0.00013 -0.00010
Cl15 0.00001 0.00007 0.00019
Cl16 -0.00002 0.00033 0.00085
Cl17 0.00230 0.00871 0.01137
Cl18 0.00140 0.00140 -0.00012
Cl19 0.00146 0.00454 -0.00287
Cl20 0.00057 0.00000 0.00059
Cl21 0.00009 0.00009 -0.00039
Cl22 0.00027 -0.00025 0.00010
Cl23 0.00020 -0.00108 -0.00024
Cl24 0.00045 -0.00013 0.00154
Cl25 -0.00021 -0.00012 -0.00060
Cl26 0.00020 -0.00006 0.00063
Cl27 0.00029 0.00095 -0.00020
Cl28 -0.00029 0.00129 0.00102
Cl29 0.00071 -0.00014 -0.00008
Cl30 0.00037 0.00031 0.00041
Cl31 -0.00021 -0.00142 0.00019
Cl32 -0.00087 -0.00048 -0.00020
Cl33 -0.00084 -0.00027 -0.00049
Cl34 0.00094 -0.00037 -0.00110
Cl35 -0.00072 0.00101 -0.00063
Cl36 -0.00254 -0.00027 0.00015
Br1 0.00040 0.00052 -0.00051
Br2 0.00011 -0.00039 0.00024
Br3 0.00003 -0.00164 0.00081
Br4 -0.00063 -0.00043 -0.00028
Br5 0.00094 -0.00061 0.00038
Br6 0.00045 0.00027 -0.00019
Br7 0.00053 0.00049 0.00059
Br8 -0.00058 -0.00008 -0.00036

Cl8 moved by 0.00060 -0.01499 0.00001; energy -82653.041260
Na1 0.00294 -0.00986 -0.00147
Na2 0.00013 0.00128 0.00053
Al1 -0.04273 -0.05538 -0.05348
Al2 -0.00169 0.00274 -0.00075
Al3 -0.00015 0.00103 -0.00120
Al4 -0.00005 0.00240 -0.00101
Al5 0.00061 0.00015 -0.00295
Al6 0.00102 -0.00072 0.00081
Ti1 0.00025 0.00059 0.00079
Ti2 -0.00003 0.00109 -0.00022
Ti3 0.00084 -0.00080 0.00043
Ti4 0.00000 -0.00042 0.00062
Ti5 0.00053 -0.00080 0.00139
Ti6 -0.00119 0.00169 0.00060
Cl1 0.00071 -0.00454 -0.00249
Cl2 0.00029 -0.00022 -0.00036
Cl3 0.00020 -0.00034 0.00039
Cl4 -0.00088 -0.00079 -0.00099
Cl5 -0.00646 -0.00353 0.00077
Cl6 -0.00104 -0.00095 0.00006
Cl7 -0.00059 -0.00033 -0.00036
Cl8 0.04511 0.08359 0.06512
Cl9 -0.00163 0.00193 0.00097
Cl10 0.00018 -0.00036 0.00055
Cl11 -0.00004 -0.00004 -0.00066
Cl12 0.00245 0.00249 0.00282
Cl13 0.00011 -0.00042 0.00004
Cl14 -0.00051 0.00045 -0.00034
Cl15 0.00011 -0.00004 -0.00005
Cl16 0.00056 -0.00044 0.00014
Cl17 -0.00127 -0.01064 -0.01208
Cl18 0.00034 0.00035 0.00032
Cl19 0.00005 -0.00306 0.00261
Cl20 0.00015 0.00059 -0.00045
Cl21 -0.00004 0.00001 0.00004
Cl22 0.00042 0.00028 0.00010
Cl23 -0.00021 0.00105 -0.00012
Cl24 0.00048 -0.00094 0.00219
Cl25 -0.00007 -0.00062 0.00015
Cl26 0.00019 -0.00087 0.00131
Cl27 0.00000 -0.00045 -0.00063
Cl28 0.00071 -0.00005 0.00058
Cl29 0.00039 -0.00012 -0.00010
Cl30 0.00087 -0.00086 0.00093
Cl31 -0.00099 0.00013 -0.00166
Cl32 -0.00045 0.00070 -0.00014
Cl33 -0.00076 -0.00028 -0.00056
Cl34 0.00036 0.00052 0.00057
Cl35 0.00021 -0.00212 -0.00047
Cl36 -0.00018 -0.00094 -0.00050
Br1 0.00040 0.00050 -0.00056
Br2 0.00019 -0.00055 -0.00004
Br3 0.00005 -0.00076 -0.00042
Br4 -0.00052 -0.00059 -0.00015
Br5 0.00107 -0.00073 -0.00002
Br6 0.00007 -0.00024 -0.00052
Br7 0.00002 0.00047 0.00057
Br8 -0.00050 -0.00027 -0.00061

Cl8 moved by -0.00103 -0.00151 0.01489; energy -82653.041263
Na1 -0.00189 0.00176 0.00334
Na2 -0.00025 -0.00019 0.00100
Al1 0.05403 0.04585 0.07524
Al2 0.00066 0.00003 -0.00105
Al3 -0.00047 0.00002 0.00001
Al4 0.00017 0.00009 -0.00006
Al5 0.00204 0.00090 0.00091
Al6 0.00082 -0.00067 -0.00017
Ti1 0.00018 0.00037 -0.00055
Ti2 -0.00010 0.00033 -0.00122
Ti3 0.00168 0.00043 -0.00109
Ti4 -0.00036 0.00009 -0.00134
Ti5 -0.00036 0.00140 -0.00198
Ti6 -0.00027 -0.00012 0.00051
Cl1 -0.00089 0.00222 0.00079
Cl2 -0.00011 0.00007 0.00024
Cl3 0.00025 -0.00020 0.00045
Cl4 -0.00076 -0.00009 -0.00110
Cl5 -0.00166 -0.00038 -0.00336
Cl6 0.00039 0.00005 -0.00024
Cl7 -0.00073 -0.00049 -0.00003
Cl8 -0.06264 -0.05652 -0.09334
Cl9 -0.00262 0.00108 0.00298
Cl10 0.00022 -0.00032 0.00061
Cl11 0.00001 -0.00004 -0.00059
Cl12 0.00940 0.00002 0.00624
Cl13 0.00024 0.00005 0.00013
Cl14 -0.00079 0.00020 0.00003
Cl15 -0.00013 0.00026 0.00059
Cl16 0.00006 0.00021 0.00073
Cl17 0.00180 0.00960 0.00391
Cl18 0.00052 0.00078 -0.00003
Cl19 -0.00001 -0.00255 0.00098
Cl20 0.00058 0.00002 0.00067
Cl21 0.00006 -0.00004 -0.00025
Cl22 0.00034 0.00001 0.00021
Cl23 0.00126 -0.00002 0.00022
Cl24 0.00051 -0.00016 0.00129
Cl25 -0.00024 -0.00018 -0.00063
Cl26 0.00010 -0.00040 0.00055
Cl27 0.00008 0.00031 -0.00074
Cl28 -0.00018 0.00112 0.00098
Cl29 0.00063 -0.00012 0.00000
Cl30 0.00056 -0.00006 0.00036
Cl31 0.00049 -0.00166 0.00438
Cl32 -0.00082 -0.00032 -0.00010
Cl33 -0.00086 -0.00031 -0.00047
Cl34 0.00040 -0.00005 -0.00024
Cl35 -0.00024 -0.00084 -0.00071
Cl36 -0.00223 -0.00006 0.00002
Br1 0.00061 0.00030 -0.00001
Br2 0.00000 -0.00028 0.00052
Br3 -0.00003 -0.00121 -0.00006
Br4 -0.00042 -0.00064 0.00015
Br5 0.00073 -0.00031 0.00109
Br6 0.00034 0.00011 -0.00031
Br7 0.00066 0.00050 0.00060
Br8 -0.00073 0.00010 -0.00001

Cl8 moved by 0.00103 0.00151 -0.01489; energy -82653.041262
Na1 -0.00079 -0.00225 -0.00180
Na2 -0.00009 0.00097 0.00011
Al1 -0.05045 -0.04491 -0.07374
Al2 -0.00135 0.00256 -0.00142
Al3 -0.00080 0.00013 -0.00096
Al4 0.00056 0.00059 -0.00210
Al5 -0.00343 -0.00215 -0.00022
Al6 0.00135 0.00090 0.00011
Ti1 0.00040 0.00025 0.00182
Ti2 0.00008 0.00078 0.00050
Ti3 -0.00060 0.00250 0.00143
Ti4 -0.00012 0.00008 0.00137
Ti5 0.00070 -0.00061 0.00279
Ti6 -0.00123 0.00120 0.00049
Cl1 0.00059 -0.00254 -0.00085
Cl2 0.00026 -0.00037 -0.00029
Cl3 0.00026 -0.00012 0.00036
Cl4 -0.00070 -0.00025 -0.00093
Cl5 0.00238 0.00140 0.00309
Cl6 -0.00021 -0.00071 0.00068
Cl7 -0.00114 -0.00099 -0.00092
Cl8 0.05906 0.05610 0.09251
Cl9 0.00118 0.00066 -0.00257
Cl10 0.00008 -0.00035 0.00053
Cl11 -0.00018 -0.00002 -0.00069
Cl12 -0.00798 -0.00121 -0.00589
Cl13 0.00016 -0.00022 0.00002
Cl14 -0.00047 0.00039 -0.00046
Cl15 0.00025 -0.00023 -0.00046
Cl16 0.00048 -0.00032 0.00026
Cl17 -0.00078 -0.01156 -0.00488
Cl18 0.00122 0.00098 0.00024
Cl19 0.00152 0.00398 -0.00118
Cl20 0.00014 0.00057 -0.00054
Cl21 -0.00001 0.00015 -0.00010
Cl22 0.00035 0.00003 -0.00002
Cl23 -0.00130 -0.00003 -0.00059
Cl24 0.00042 -0.00091 0.00245
Cl25 -0.00004 -0.00057 0.00018
Cl26 0.00029 -0.00052 0.00139
Cl27 0.00021 0.00021 -0.00009
Cl28 0.00060 0.00012 0.00062
Cl29 0.00047 -0.00015 -0.00017
Cl30 0.00067 -0.00048 0.00098
Cl31 -0.00172 0.00038 -0.00607
Cl32 -0.00049 0.00055 -0.00025
Cl33 -0.00074 -0.00024 -0.00058
Cl34 0.00090 0.00020 -0.00028
Cl35 -0.00028 -0.00022 -0.00040
Cl36 -0.00049 -0.00116 -0.00036
Br1 0.00018 0.00072 -0.00107
Br2 0.00031 -0.00066 -0.00031
Br3 0.00011 -0.00119 0.00045
Br4 -0.00073 -0.00037 -0.00058
Br5 0.00129 -0.00103 -0.00073
Br6 0.00018 -0.00008 -0.00040
Br7 -0.00011 0.00046 0.00055
Br8 -0.00035 -0.00045 -0.00096

Cl9 moved by 0.01500 0.00000 0.00001; energy -82653.041078
Na1 -0.00002 -0.00064 0.00021
Na2 0.00008 0.00093 0.00115
Al1 -0.00310 -0.00354 0.00179
Al2 -0.00057 0.00141 -0.00054
Al3 -0.00095 0.00065 -0.00078
Al4 -0.00071 0.00206 -0.00073
Al5 -0.00093 -0.00069 0.00062
Al6 0.00113 -0.00089 0.00112
Ti1 -0.00019 0.00038 0.00005
Ti2 -0.00006 0.00098 0.00022
Ti3 0.10247 -0.08707 -0.04940
Ti4 -0.00105 0.00049 0.00059
Ti5 0.00090 -0.00086 0.00090
Ti6 -0.00025 0.00266 0.00056
Cl1 0.00000 -0.00018 -0.00024
Cl2 0.00013 -0.00011 -0.00035
Cl3 0.00022 -0.00029 0.00041
Cl4 -0.00075 -0.00057 -0.00105
Cl5 0.00075 0.00084 -0.00038
Cl6 0.00010 0.00028 0.00006
Cl7 -0.01171 -0.00383 -0.00467
Cl8 0.00054 0.00186 -0.00152
Cl9 -0.10599 0.09878 0.05536
Cl10 0.00018 -0.00037 0.00056
Cl11 0.00030 0.00008 -0.00064
Cl12 0.00419 -0.00005 -0.00038
Cl13 0.00014 -0.00035 0.00006
Cl14 0.00627 0.00096 -0.00497
Cl15 0.00022 -0.00022 -0.00035
Cl16 0.00036 -0.00018 0.00023
Cl17 0.00067 0.00077 -0.00079
Cl18 0.00101 0.00087 0.00010
Cl19 0.00085 0.00078 -0.00024
Cl20 0.00027 0.00012 0.00012
Cl21 0.00007 -0.00003 -0.00021
Cl22 0.00029 0.00004 -0.00011
Cl23 -0.00001 0.00055 -0.00011
Cl24 0.00077 -0.00052 0.00146
Cl25 -0.00012 -0.00071 0.00007
Cl26 0.00036 -0.00084 0.00146
Cl27 0.00004 -0.00035 -0.00081
Cl28 0.00068 -0.00015 0.00059
Cl29 0.00116 -0.00023 -0.00021
Cl30 0.00096 -0.00071 0.00093
Cl31 -0.00080 -0.00038 -0.00116
Cl32 -0.00049 0.00071 -0.00038
Cl33 -0.00126 -0.00055 -0.00019
Cl34 0.00070 0.00007 -0.00040
Cl35 0.00170 -0.00417 -0.00219
Cl36 -0.00140 -0.00053 -0.00032
Br1 0.00058 0.00042 -0.00009
Br2 0.00036 -0.00070 -0.00027
Br3 0.00308 -0.00616 0.00604
Br4 -0.00066 -0.00042 -0.00039
Br5 0.00063 -0.00009 0.00021
Br6 -0.00026 -0.00070 -0.00100
Br7 -0.00023 0.00050 0.00046
Br8 -0.00061 -0.00006 -0.00038

Cl9 moved by -0.01500 0.00000 -0.00001; energy -82653.041087
Na1 -0.00267 0.00020 0.00137
Na2 -0.00041 -0.00016 -0.00004
Al1 0.00409 0.00226 -0.00164
Al2 -0.00011 0.00116 -0.00193
Al3 -0.00032 -0.00050 -0.00016
Al4 0.00141 -0.00136 -0.00141
Al5 -0.00044 -0.00055 0.00011
Al6 0.00100 0.00114 -0.00121
Ti1 0.00075 0.00024 0.00119
Ti2 0.00004 0.00013 -0.00094
Ti3 -0.10386 0.09433 0.05216
Ti4 0.00056 -0.00032 -0.00057
Ti5 -0.00057 0.00169 -0.00010
Ti6 -0.00124 -0.00161 0.00043
Cl1 -0.00031 -0.00010 0.00018
Cl2 0.00002 -0.00019 0.00031
Cl3 0.00030 -0.00003 0.00041
Cl4 -0.00071 0.00024 -0.00098
Cl5 0.00003 0.00024 0.00006
Cl6 0.00007 -0.00094 0.00038
Cl7 0.01000 0.00235 0.00376
Cl8 -0.00152 -0.00009 0.00196
Cl9 0.10693 -0.10141 -0.05748
Cl10 0.00011 -0.00030 0.00058
Cl11 -0.00046 -0.00015 -0.00063
Cl12 -0.00278 -0.00113 0.00063
Cl13 0.00026 0.00018 0.00009
Cl14 -0.00764 -0.00029 0.00463
Cl15 -0.00010 0.00025 0.00049
Cl16 0.00018 0.00007 0.00077
Cl17 0.00033 -0.00283 -0.00018
Cl18 0.00074 0.00089 0.00011
Cl19 0.00066 0.00060 0.00004
Cl20 0.00045 0.00047 0.00003
Cl21 -0.00002 0.00014 -0.00015
Cl22 0.00041 0.00000 0.00031
Cl23 -0.00001 -0.00061 -0.00025
Cl24 0.00016 -0.00054 0.00226
Cl25 -0.00017 -0.00003 -0.00052
Cl26 0.00003 -0.00008 0.00048
Cl27 0.00025 0.00086 -0.00003
Cl28 -0.00027 0.00140 0.00102
Cl29 -0.00006 -0.00004 0.00004
Cl30 0.00028 0.00017 0.00041
Cl31 -0.00041 -0.00091 -0.00033
Cl32 -0.00083 -0.00049 0.00003
Cl33 -0.00033 0.00001 -0.00086
Cl34 0.00061 0.00008 -0.00013
Cl35 -0.00220 0.00304 0.00104
Cl36 -0.00133 -0.00068 -0.00002
Br1 0.00023 0.00059 -0.00096
Br2 -0.00006 -0.00024 0.00047
Br3 -0.00302 0.00380 -0.00566
Br4 -0.00050 -0.00059 -0.00004
Br5 0.00138 -0.00125 0.00012
Br6 0.00077 0.00073 0.00029
Br7 0.00079 0.00046 0.00069
Br8 -0.00047 -0.00029 -0.00059

Cl9 moved by -0.00060 0.01499 -0.00001; energy -82653.040886
Na1 -0.00241 0.00021 0.00191
Na2 -0.00029 -0.00030 -0.00009
Al1 0.00237 0.00366 -0.00044
Al2 -0.00018 0.00112 -0.00200
Al3 -0.00036 -0.00068 -0.00001
Al4 0.00135 -0.00159 -0.00139
Al5 -0.00055 -0.00065 0.00043
Al6 0.00079 0.00177 -0.00177
Ti1 0.00073 0.00012 0.00134
Ti2 0.00011 -0.00003 -0.00101
Ti3 -0.09703 0.12482 0.05912
Ti4 0.00052 -0.00015 -0.00078
Ti5 -0.00069 0.00205 0.00015
Ti6 -0.00123 -0.00231 0.00023
Cl1 -0.00029 -0.00010 0.00018
Cl2 0.00000 -0.00021 0.00054
Cl3 0.00033 0.00006 0.00040
Cl4 -0.00069 0.00037 -0.00098
Cl5 0.00020 0.00024 -0.00016
Cl6 0.00078 -0.00092 0.00198
Cl7 0.00159 0.00609 0.00528
Cl8 -0.00106 -0.00023 0.00039
Cl9 0.10621 -0.12995 -0.06461
Cl10 0.00007 -0.00030 0.00058
Cl11 -0.00049 -0.00021 -0.00058
Cl12 -0.00058 -0.00141 0.00030
Cl13 0.00029 0.00028 0.00010
Cl14 -0.00627 -0.01066 0.00352
Cl15 -0.00012 0.00028 0.00054
Cl16 0.00018 0.00010 0.00079
Cl17 0.00177 -0.00122 -0.00151
Cl18 0.00079 0.00094 0.00008
Cl19 0.00070 0.00062 -0.00008
Cl20 0.00050 0.00040 0.00015
Cl21 -0.00001 0.00015 -0.00018
Cl22 0.00032 -0.00016 0.00021
Cl23 -0.00004 -0.00086 -0.00023
Cl24 0.00016 -0.00053 0.00227
Cl25 -0.00031 -0.00019 -0.00067
Cl26 -0.00002 0.00002 0.00036
Cl27 0.00029 0.00100 0.00003
Cl28 -0.00049 0.00166 0.00112
Cl29 -0.00013 -0.00008 0.00002
Cl30 0.00027 0.00027 0.00038
Cl31 -0.00044 -0.00088 -0.00042
Cl32 -0.00088 -0.00067 0.00004
Cl33 -0.00025 0.00006 -0.00092
Cl34 0.00064 0.00004 -0.00023
Cl35 -0.00353 0.00434 0.00190
Cl36 -0.00118 -0.00069 0.00004
Br1 0.00023 0.00064 -0.00103
Br2 -0.00010 -0.00019 0.00054
Br3 -0.00394 0.00403 -0.00567
Br4 -0.00050 -0.00059 -0.00004
Br5 0.00152 -0.00142 -0.00039
Br6 0.00098 0.00169 0.00021
Br7 0.00087 0.00047 0.00071
Br8 -0.00046 -0.00030 -0.00062

Cl9 moved by 0.00060 -0.01499 0.00001; energy -82653.040879
Na1 -0.00030 -0.00063 -0.00035
Na2 -0.00005 0.00107 0.00122
Al1 -0.00126 -0.00487 0.00046
Al2 -0.00049 0.00145 -0.00046
Al3 -0.00091 0.00084 -0.00093
Al4 -0.00064 0.00230 -0.00075
Al5 -0.00081 -0.00058 0.00028
Al6 0.00135 -0.00155 0.00172
Ti1 -0.00014 0.00049 -0.00009
Ti2 -0.00013 0.00115 0.00028
Ti3 0.09292 -0.11797 -0.05558
Ti4 -0.00100 0.00033 0.00080
Ti5 0.00102 -0.00122 0.00063
Ti6 -0.00025 0.00342 0.00078
Cl1 -0.00002 -0.00018 -0.00024
Cl2 0.00015 -0.00009 -0.00059
Cl3 0.00019 -0.00038 0.00041
Cl4 -0.00078 -0.00071 -0.00105
Cl5 0.00058 0.00083 -0.00014
Cl6 -0.00061 0.00027 -0.00157
Cl7 -0.00348 -0.00746 -0.00614
Cl8 0.00006 0.00199 0.00011
Cl9 -0.10245 0.12797 0.06179
Cl10 0.00023 -0.00037 0.00056
Cl11 0.00032 0.00014 -0.00069
Cl12 0.00183 0.00021 0.00000
Cl13 0.00011 -0.00044 0.00006
Cl14 0.00497 0.01105 -0.00392
Cl15 0.00024 -0.00025 -0.00041
Cl16 0.00036 -0.00021 0.00020
Cl17 -0.00076 -0.00086 0.00055
Cl18 0.00095 0.00081 0.00013
Cl19 0.00081 0.00075 -0.00012
Cl20 0.00022 0.00019 -0.00001
Cl21 0.00006 -0.00005 -0.00018
Cl22 0.00038 0.00019 -0.00002
Cl23 0.00002 0.00080 -0.00014
Cl24 0.00077 -0.00054 0.00144
Cl25 0.00003 -0.00055 0.00022
Cl26 0.00041 -0.00095 0.00158
Cl27 0.00000 -0.00050 -0.00087
Cl28 0.00093 -0.00043 0.00047
Cl29 0.00122 -0.00018 -0.00020
Cl30 0.00097 -0.00082 0.00096
Cl31 -0.00077 -0.00041 -0.00106
Cl32 -0.00043 0.00089 -0.00039
Cl33 -0.00135 -0.00061 -0.00012
Cl34 0.00066 0.00010 -0.00030
Cl35 0.00313 -0.00555 -0.00313
Cl36 -0.00156 -0.00051 -0.00038
Br1 0.00057 0.00037 -0.00003
Br2 0.00041 -0.00075 -0.00033
Br3 0.00397 -0.00638 0.00602
Br4 -0.00065 -0.00043 -0.00038
Br5 0.00049 0.00008 0.00072
Br6 -0.00048 -0.00173 -0.00092
Br7 -0.00030 0.00049 0.00044
Br8 -0.00062 -0.00004 -0.00034

Cl9 moved by -0.00103 -0.00151 0.01489; energy -82653.041537
Na1 -0.00208 0.00030 0.00069
Na2 -0.00022 0.00003 0.00024
Al1 0.00291 0.00094 -0.00118
Al2 -0.00030 0.00111 -0.00179
Al3 -0.00045 -0.00026 -0.00055
Al4 0.00086 -0.00054 -0.00120
Al5 -0.00059 -0.00053 -0.00018
Al6 0.00095 0.00102 -0.00132
Ti1 0.00067 0.00029 0.00125
Ti2 0.00011 0.00041 -0.00076
Ti3 -0.04869 0.05202 0.04325
Ti4 0.00024 -0.00044 -0.00010
Ti5 0.00059 -0.00005 -0.00134
Ti6 -0.00091 -0.00051 0.00078
Cl1 -0.00021 -0.00012 0.00012
Cl2 -0.00002 -0.00016 0.00046
Cl3 0.00027 -0.00011 0.00040
Cl4 -0.00072 0.00009 -0.00096
Cl5 0.00013 0.00028 0.00015
Cl6 0.00091 -0.00039 0.00210
Cl7 -0.00088 0.00338 0.00229
Cl8 -0.00176 0.00009 0.00288
Cl9 0.05287 -0.05434 -0.04790
Cl10 0.00007 -0.00031 0.00058
Cl11 -0.00038 -0.00010 -0.00066
Cl12 -0.00089 -0.00083 0.00031
Cl13 0.00020 -0.00002 0.00008
Cl14 -0.00490 0.00130 0.00235
Cl15 -0.00002 0.00016 0.00030
Cl16 0.00022 0.00005 0.00072
Cl17 0.00010 -0.00241 -0.00008
Cl18 0.00080 0.00088 0.00015
Cl19 0.00071 0.00062 0.00008
Cl20 0.00032 0.00047 -0.00014
Cl21 -0.00003 0.00014 -0.00004
Cl22 0.00033 0.00013 0.00012
Cl23 -0.00002 -0.00042 -0.00010
Cl24 0.00032 -0.00055 0.00210
Cl25 -0.00021 -0.00017 -0.00050
Cl26 0.00013 -0.00025 0.00077
Cl27 0.00022 0.00059 -0.00019
Cl28 0.00000 0.00096 0.00087
Cl29 0.00015 -0.00007 -0.00002
Cl30 0.00044 -0.00004 0.00052
Cl31 -0.00035 -0.00097 0.00004
Cl32 -0.00057 0.00025 -0.00005
Cl33 -0.00053 -0.00012 -0.00073
Cl34 0.00062 0.00012 -0.00004
Cl35 -0.00187 0.00210 0.00036
Cl36 -0.00123 -0.00062 -0.00003
Br1 0.00034 0.00062 -0.00086
Br2 0.00002 -0.00033 0.00033
Br3 0.00216 -0.00259 -0.00819
Br4 -0.00051 -0.00057 -0.00007
Br5 0.00074 -0.00064 0.00466
Br6 0.00044 -0.00006 0.00012
Br7 0.00006 0.00045 0.00062
Br8 -0.00048 -0.00031 -0.00066

Cl9 moved by 0.00103 0.00151 -0.01489; energy -82653.041531
Na1 -0.00061 -0.00076 0.00089
Na2 -0.00012 0.00075 0.00088
Al1 -0.00194 -0.00221 0.00128
Al2 -0.00037 0.00147 -0.00067
Al3 -0.00082 0.00042 -0.00039
Al4 -0.00015 0.00126 -0.00094
Al5 -0.00078 -0.00072 0.00092
Al6 0.00120 -0.00080 0.00130
Ti1 -0.00010 0.00031 0.00002
Ti2 -0.00013 0.00071 0.00005
Ti3 0.04924 -0.04834 -0.04350
Ti4 -0.00072 0.00062 0.00013
Ti5 -0.00025 0.00086 0.00215
Ti6 -0.00059 0.00158 0.00019
Cl1 -0.00010 -0.00017 -0.00018
Cl2 0.00017 -0.00015 -0.00052
Cl3 0.00025 -0.00020 0.00042
Cl4 -0.00075 -0.00043 -0.00108
Cl5 0.00065 0.00080 -0.00046
Cl6 -0.00078 -0.00028 -0.00175
Cl7 -0.00106 -0.00483 -0.00325
Cl8 0.00085 0.00172 -0.00254
Cl9 -0.05365 0.05529 0.04883
Cl10 0.00023 -0.00036 0.00056
Cl11 0.00022 0.00004 -0.00062
Cl12 0.00220 -0.00037 -0.00002
Cl13 0.00020 -0.00015 0.00007
Cl14 0.00361 -0.00062 -0.00278
Cl15 0.00014 -0.00013 -0.00017
Cl16 0.00032 -0.00016 0.00027
Cl17 0.00091 0.00035 -0.00088
Cl18 0.00095 0.00088 0.00005
Cl19 0.00080 0.00076 -0.00028
Cl20 0.00040 0.00011 0.00028
Cl21 0.00008 -0.00004 -0.00032
Cl22 0.00036 -0.00010 0.00008
Cl23 -0.00001 0.00037 -0.00027
Cl24 0.00061 -0.00053 0.00162
Cl25 -0.00007 -0.00058 0.00007
Cl26 0.00026 -0.00067 0.00117
Cl27 0.00007 -0.00009 -0.00064
Cl28 0.00042 0.00028 0.00074
Cl29 0.00095 -0.00019 -0.00015
Cl30 0.00080 -0.00051 0.00083
Cl31 -0.00086 -0.00031 -0.00153
Cl32 -0.00074 -0.00003 -0.00029
Cl33 -0.00106 -0.00043 -0.00032
Cl34 0.00068 0.00002 -0.00050
Cl35 0.00137 -0.00320 -0.00147
Cl36 -0.00151 -0.00059 -0.00032
Br1 0.00046 0.00040 -0.00021
Br2 0.00028 -0.00062 -0.00012
Br3 -0.00211 0.00020 0.00856
Br4 -0.00064 -0.00044 -0.00036
Br5 0.00128 -0.00072 -0.00418
Br6 0.00008 0.00008 -0.00082
Br7 0.00050 0.00051 0.00054
Br8 -0.00060 -0.00004 -0.00031

Cl10 moved by 0.01500 0.00000 0.00001; energy -82653.040028
Na1 -0.00108 -0.00018 0.00081
Na2 0.00052 0.00037 0.00059
Al1 0.00024 -0.00051 -0.00007
Al2 -0.00216 0.00141 -0.00067
Al3 -0.00086 -0.00160 0.00153
Al4 -0.00049 -0.00020 -0.00149
Al5 -0.00197 -0.00062 0.00040
Al6 0.00028 0.00073 0.00105
Ti1 -0.00262 0.00223 0.00024
Ti2 0.23771 0.00872 -0.00170
Ti3 0.00162 0.00209 0.00059
Ti4 -0.00290 -0.00155 -0.00184
Ti5 0.00147 0.00063 0.00038
Ti6 0.00264 0.00053 0.00099
Cl1 0.00073 -0.00004 0.00014
Cl2 0.00064 -0.00052 -0.00086
Cl3 0.00149 -0.00105 0.00117
Cl4 -0.00123 0.00030 -0.00256
Cl5 0.00055 0.00053 -0.00012
Cl6 0.00009 -0.00034 -0.00017
Cl7 -0.00150 -0.00131 -0.00100
Cl8 -0.00043 0.00085 0.00031
Cl9 -0.00066 0.00081 0.00008
Cl10 -0.24985 -0.00991 0.00269
Cl11 0.00150 -0.00107 0.00026
Cl12 0.00072 -0.00065 0.00021
Cl13 0.00286 0.01368 -0.00025
Cl14 -0.00107 0.00013 0.00006
Cl15 0.00155 0.00154 0.00069
Cl16 0.00162 -0.00050 -0.00069
Cl17 0.00057 -0.00108 -0.00044
Cl18 0.00151 0.00124 0.00005
Cl19 0.00129 0.00036 0.00011
Cl20 0.00104 -0.00014 0.00094
Cl21 -0.00048 0.00080 -0.00117
Cl22 0.00064 0.00074 0.00014
Cl23 0.00001 -0.00039 -0.00036
Cl24 0.00075 -0.00043 0.00167
Cl25 -0.00032 -0.00027 -0.00048
Cl26 0.00006 -0.00012 0.00046
Cl27 0.00047 0.00063 0.00013
Cl28 -0.00034 0.00127 0.00049
Cl29 0.00177 0.00113 0.00038
Cl30 0.00083 -0.00026 0.00083
Cl31 -0.00066 -0.00044 -0.00080
Cl32 -0.00093 -0.00049 -0.00015
Cl33 -0.00279 -0.00089 0.00041
Cl34 0.00090 0.00003 -0.00040
Cl35 -0.00019 -0.00038 -0.00044
Cl36 -0.00101 -0.00059 -0.00029
Br1 0.00068 0.00020 -0.00005
Br2 0.00364 -0.00655 -0.01111
Br3 -0.00005 -0.00109 0.00002
Br4 0.00311 -0.00683 0.01069
Br5 0.00097 -0.00045 0.00021
Br6 -0.00028 -0.00036 -0.00089
Br7 -0.00055 0.00049 0.00058
Br8 0.00000 -0.00062 -0.00124

Cl10 moved by -0.01500 0.00000 -0.00001; energy -82653.040102
Na1 -0.00161 -0.00027 0.00078
Na2 -0.00085 0.00041 0.00052
Al1 0.00078 -0.00072 0.00016
Al2 0.00148 0.00114 -0.00183
Al3 -0.00044 0.00173 -0.00245
Al4 0.00121 0.00088 -0.00066
Al5 0.00060 -0.00062 0.00033
Al6 0.00185 -0.00049 -0.00107
Ti1 0.00313 -0.00167 0.00104
Ti2 -0.22179 -0.00693 0.00087
Ti3 -0.00053 0.00086 -0.00028
Ti4 0.00233 0.00175 0.00190
Ti5 -0.00112 0.00018 0.00040
Ti6 -0.00409 0.00055 -0.00001
Cl1 -0.00105 -0.00024 -0.00019
Cl2 -0.00048 0.00021 0.00078
Cl3 -0.00102 0.00079 -0.00040
Cl4 -0.00022 -0.00062 0.00049
Cl5 0.00023 0.00056 -0.00019
Cl6 0.00008 -0.00032 0.00058
Cl7 -0.00037 -0.00017 0.00005
Cl8 -0.00054 0.00091 0.00016
Cl9 -0.00073 0.00096 0.00024
Cl10 0.23440 0.00854 -0.00143
Cl11 -0.00161 0.00099 -0.00153
Cl12 0.00056 -0.00055 0.00008
Cl13 -0.00250 -0.01359 0.00040
Cl14 -0.00020 0.00046 -0.00048
Cl15 -0.00147 -0.00158 -0.00059
Cl16 -0.00112 0.00041 0.00173
Cl17 0.00043 -0.00100 -0.00052
Cl18 0.00025 0.00053 0.00016
Cl19 0.00022 0.00102 -0.00031
Cl20 -0.00033 0.00073 -0.00080
Cl21 0.00054 -0.00068 0.00079
Cl22 0.00006 -0.00071 0.00006
Cl23 -0.00003 0.00033 -0.00001
Cl24 0.00018 -0.00065 0.00206
Cl25 0.00003 -0.00047 0.00003
Cl26 0.00033 -0.00080 0.00147
Cl27 -0.00017 -0.00011 -0.00095
Cl28 0.00076 -0.00002 0.00111
Cl29 -0.00060 -0.00137 -0.00054
Cl30 0.00041 -0.00029 0.00050
Cl31 -0.00055 -0.00085 -0.00068
Cl32 -0.00038 0.00071 -0.00019
Cl33 0.00116 0.00033 -0.00142
Cl34 0.00040 0.00011 -0.00013
Cl35 -0.00034 -0.00067 -0.00068
Cl36 -0.00172 -0.00061 -0.00006
Br1 0.00012 0.00082 -0.00102
Br2 -0.00334 0.00550 0.01113
Br3 0.00013 -0.00131 0.00037
Br4 -0.00426 0.00570 -0.01093
Br5 0.00104 -0.00088 0.00016
Br6 0.00079 0.00038 0.00018
Br7 0.00109 0.00046 0.00058
Br8 -0.00108 0.00027 0.00026

Cl10 moved by -0.00060 0.01499 -0.00001; energy -82653.041737
Na1 -0.00135 -0.00027 0.00080
Na2 -0.00018 0.00043 0.00052
Al1 0.00049 -0.00068 0.00004
Al2 -0.00043 0.00150 -0.00114
Al3 -0.00084 0.00060 0.00004
Al4 0.00034 0.00038 -0.00105
Al5 -0.00069 -0.00069 0.00042
Al6 0.00130 -0.00009 -0.00043
Ti1 0.00107 0.00094 0.00047
Ti2 -0.00231 0.01752 -0.00051
Ti3 0.00054 0.00132 0.00006
Ti4 -0.00104 0.00061 0.00055
Ti5 0.00011 0.00001 0.00041
Ti6 -0.00079 0.00062 0.00064
Cl1 -0.00011 -0.00019 -0.00006
Cl2 -0.00011 0.00070 0.00081
Cl3 0.00004 -0.00037 0.00028
Cl4 -0.00082 -0.00045 -0.00123
Cl5 0.00039 0.00057 -0.00019
Cl6 0.00008 -0.00033 0.00032
Cl7 -0.00089 -0.00069 -0.00044
Cl8 -0.00048 0.00091 0.00025
Cl9 -0.00073 0.00092 0.00019
Cl10 0.00132 -0.01870 0.00051
Cl11 -0.00115 0.00193 -0.00173
Cl12 0.00064 -0.00058 0.00014
Cl13 0.00703 -0.00362 -0.00003
Cl14 -0.00061 0.00033 -0.00022
Cl15 0.00067 0.00034 -0.00014
Cl16 0.00003 -0.00011 0.00059
Cl17 0.00050 -0.00102 -0.00047
Cl18 0.00092 0.00085 0.00009
Cl19 0.00076 0.00069 -0.00010
Cl20 0.00038 0.00021 0.00016
Cl21 0.00015 0.00079 -0.00118
Cl22 0.00043 0.00017 0.00008
Cl23 -0.00001 0.00022 -0.00009
Cl24 0.00048 -0.00055 0.00185
Cl25 -0.00015 -0.00036 -0.00026
Cl26 0.00018 -0.00050 0.00084
Cl27 0.00016 0.00024 -0.00039
Cl28 0.00025 0.00057 0.00075
Cl29 0.00160 0.00169 0.00109
Cl30 0.00062 -0.00028 0.00067
Cl31 -0.00064 -0.00061 -0.00082
Cl32 -0.00055 0.00029 -0.00018
Cl33 -0.00082 -0.00022 -0.00065
Cl34 0.00066 0.00009 -0.00027
Cl35 -0.00025 -0.00054 -0.00057
Cl36 -0.00145 -0.00064 -0.00016
Br1 0.00032 0.00056 -0.00065
Br2 -0.00274 -0.00140 -0.00095
Br3 0.00004 -0.00120 0.00021
Br4 -0.00329 -0.00147 0.00106
Br5 0.00098 -0.00066 0.00025
Br6 0.00020 -0.00004 -0.00035
Br7 0.00031 0.00046 0.00058
Br8 -0.00051 -0.00016 -0.00039

Cl10 moved by 0.00060 -0.01499 0.00001; energy -82653.041748
Na1 -0.00135 -0.00018 0.00078
Na2 -0.00017 0.00034 0.00059
Al1 0.00053 -0.00055 0.00006
Al2 -0.00023 0.00108 -0.00134
Al3 -0.00043 -0.00044 -0.00098
Al4 0.00038 0.00031 -0.00110
Al5 -0.00067 -0.00055 0.00031
Al6 0.00085 0.00033 0.00038
Ti1 -0.00050 -0.00033 0.00078
Ti2 0.00072 -0.01648 -0.00019
Ti3 0.00054 0.00162 0.00025
Ti4 0.00056 -0.00044 -0.00054
Ti5 0.00022 0.00079 0.00038
Ti6 -0.00072 0.00045 0.00034
Cl1 -0.00021 -0.00009 0.00001
Cl2 0.00026 -0.00096 -0.00083
Cl3 0.00047 0.00006 0.00053
Cl4 -0.00064 0.00012 -0.00081
Cl5 0.00039 0.00051 -0.00012
Cl6 0.00009 -0.00033 0.00010
Cl7 -0.00097 -0.00078 -0.00051
Cl8 -0.00050 0.00086 0.00022
Cl9 -0.00066 0.00084 0.00014
Cl10 0.00041 0.01801 0.00069
Cl11 0.00097 -0.00190 0.00040
Cl12 0.00064 -0.00062 0.00015
Cl13 -0.00648 0.00346 0.00018
Cl14 -0.00065 0.00025 -0.00021
Cl15 -0.00056 -0.00033 0.00027
Cl16 0.00050 0.00001 0.00042
Cl17 0.00050 -0.00106 -0.00049
Cl18 0.00083 0.00090 0.00012
Cl19 0.00075 0.00069 -0.00010
Cl20 0.00033 0.00038 -0.00002
Cl21 -0.00009 -0.00072 0.00086
Cl22 0.00026 -0.00013 0.00012
Cl23 -0.00002 -0.00028 -0.00028
Cl24 0.00045 -0.00052 0.00187
Cl25 -0.00013 -0.00038 -0.00019
Cl26 0.00021 -0.00042 0.00110
Cl27 0.00013 0.00026 -0.00044
Cl28 0.00018 0.00067 0.00086
Cl29 -0.00052 -0.00204 -0.00133
Cl30 0.00061 -0.00026 0.00067
Cl31 -0.00057 -0.00068 -0.00066
Cl32 -0.00076 -0.00006 -0.00017
Cl33 -0.00077 -0.00033 -0.00040
Cl34 0.00065 0.00005 -0.00026
Cl35 -0.00027 -0.00052 -0.00055
Cl36 -0.00129 -0.00057 -0.00019
Br1 0.00047 0.00047 -0.00043
Br2 0.00307 0.00051 0.00121
Br3 0.00004 -0.00120 0.00019
Br4 0.00217 0.00050 -0.00153
Br5 0.00103 -0.00067 0.00011
Br6 0.00032 0.00007 -0.00036
Br7 0.00025 0.00050 0.00058
Br8 -0.00057 -0.00018 -0.00057

Cl10 moved by -0.00103 -0.00151 0.01489; energy -82653.041746
Na1 -0.00141 -0.00021 0.00072
Na2 -0.00032 0.00033 0.00030
Al1 0.00055 -0.00063 -0.00008
Al2 -0.00034 0.00135 -0.00118
Al3 -0.00035 0.00079 -0.00076
Al4 0.00044 0.00042 -0.00131
Al5 -0.00053 -0.00046 0.00034
Al6 0.00132 -0.00004 -0.00048
Ti1 -0.00011 -0.00031 0.00093
Ti2 -0.01909 -0.00192 0.01600
Ti3 0.00053 0.00146 0.00003
Ti4 -0.00032 0.00034 0.00043
Ti5 0.00007 0.00043 0.00061
Ti6 -0.00043 0.00090 -0.00037
Cl1 -0.00014 -0.00018 -0.00008
Cl2 -0.00016 0.00044 0.00070
Cl3 0.00051 -0.00008 0.00058
Cl4 -0.00096 -0.00076 0.00216
Cl5 0.00036 0.00051 -0.00011
Cl6 0.00009 -0.00033 0.00036
Cl7 -0.00091 -0.00076 -0.00047
Cl8 -0.00048 0.00090 0.00027
Cl9 -0.00071 0.00089 0.00017
Cl10 0.02037 0.00224 -0.01710
Cl11 0.00073 -0.00116 -0.00008
Cl12 0.00065 -0.00061 0.00018
Cl13 -0.00063 -0.00068 -0.00028
Cl14 -0.00066 0.00029 -0.00019
Cl15 -0.00011 -0.00022 -0.00015
Cl16 -0.00008 0.00010 0.00073
Cl17 0.00048 -0.00101 -0.00044
Cl18 0.00073 0.00077 0.00008
Cl19 0.00067 0.00074 -0.00014
Cl20 0.00025 0.00033 -0.00004
Cl21 0.00011 -0.00066 0.00041
Cl22 0.00036 0.00002 0.00008
Cl23 -0.00002 0.00011 -0.00010
Cl24 0.00043 -0.00059 0.00193
Cl25 -0.00004 -0.00055 0.00014
Cl26 0.00026 -0.00063 0.00118
Cl27 0.00014 0.00023 -0.00040
Cl28 0.00012 0.00073 0.00089
Cl29 0.00070 0.00078 0.00050
Cl30 0.00062 -0.00031 0.00075
Cl31 -0.00063 -0.00061 -0.00082
Cl32 -0.00065 0.00013 -0.00017
Cl33 -0.00121 -0.00039 0.00070
Cl34 0.00063 0.00004 -0.00028
Cl35 -0.00028 -0.00054 -0.00050
Cl36 -0.00147 -0.00063 -0.00015
Br1 0.00041 0.00052 -0.00052
Br2 -0.00481 -0.00136 -0.00130
Br3 0.00006 -0.00123 0.00026
Br4 0.00411 0.00152 -0.00354
Br5 0.00106 -0.00073 0.00009
Br6 0.00031 0.00004 -0.00042
Br7 0.00034 0.00048 0.00058
Br8 -0.00052 -0.00021 -0.00057

Cl10 moved by 0.00103 0.00151 -0.01489; energy -82653.041730
Na1 -0.00129 -0.00024 0.00086
Na2 -0.00003 0.00044 0.00081
Al1 0.00047 -0.00060 0.00018
Al2 -0.00032 0.00122 -0.00129
Al3 -0.00092 -0.00064 -0.00018
Al4 0.00029 0.00027 -0.00083
Al5 -0.00083 -0.00078 0.00039
Al6 0.00083 0.00027 0.00043
Ti1 0.00069 0.00092 0.00033
Ti2 0.01761 0.00298 -0.01652
Ti3 0.00055 0.00147 0.00028
Ti4 -0.00016 -0.00015 -0.00038
Ti5 0.00026 0.00038 0.00018
Ti6 -0.00107 0.00017 0.00135
Cl1 -0.00017 -0.00010 0.00002
Cl2 0.00030 -0.00073 -0.00074
Cl3 0.00000 -0.00023 0.00023
Cl4 -0.00051 0.00041 -0.00403
Cl5 0.00042 0.00058 -0.00020
Cl6 0.00008 -0.00032 0.00006
Cl7 -0.00095 -0.00072 -0.00048
Cl8 -0.00050 0.00086 0.00020
Cl9 -0.00069 0.00087 0.00015
Cl10 -0.01875 -0.00277 0.01791
Cl11 -0.00091 0.00114 -0.00121
Cl12 0.00063 -0.00059 0.00010
Cl13 0.00103 0.00042 0.00044
Cl14 -0.00060 0.00030 -0.00024
Cl15 0.00023 0.00024 0.00027
Cl16 0.00060 -0.00020 0.00028
Cl17 0.00052 -0.00107 -0.00052
Cl18 0.00101 0.00099 0.00012
Cl19 0.00084 0.00063 -0.00007
Cl20 0.00046 0.00027 0.00017
Cl21 -0.00005 0.00074 -0.00075
Cl22 0.00033 0.00001 0.00012
Cl23 0.00000 -0.00017 -0.00027
Cl24 0.00049 -0.00048 0.00180
Cl25 -0.00025 -0.00020 -0.00059
Cl26 0.00013 -0.00029 0.00077
Cl27 0.00015 0.00028 -0.00043
Cl28 0.00030 0.00051 0.00072
Cl29 0.00040 -0.00107 -0.00069
Cl30 0.00061 -0.00024 0.00059
Cl31 -0.00057 -0.00068 -0.00066
Cl32 -0.00066 0.00009 -0.00017
Cl33 -0.00038 -0.00016 -0.00179
Cl34 0.00067 0.00010 -0.00025
Cl35 -0.00024 -0.00052 -0.00062
Cl36 -0.00127 -0.00058 -0.00019
Br1 0.00038 0.00051 -0.00055
Br2 0.00522 0.00042 0.00155
Br3 0.00002 -0.00117 0.00014
Br4 -0.00518 -0.00254 0.00310
Br5 0.00095 -0.00060 0.00027
Br6 0.00020 -0.00001 -0.00029
Br7 0.00022 0.00048 0.00057
Br8 -0.00056 -0.00013 -0.00040

Cl11 moved by 0.01500 0.00000 0.00001; energy -82653.040098
Na1 -0.00148 -0.00018 0.00083
Na2 -0.00048 0.00028 0.00057
Al1 -0.00023 -0.00007 -0.00042
Al2 -0.00099 0.00104 -0.00033
Al3 -0.00018 0.00015 -0.00057
Al4 -0.00006 -0.00014 -0.00161
Al5 -0.00117 -0.00022 0.00080
Al6 0.00262 -0.00060 -0.00056
Ti1 0.22019 0.00502 0.00520
Ti2 -0.00286 0.00250 -0.00079
Ti3 -0.00096 0.00091 0.00126
Ti4 0.00113 0.00020 0.00003
Ti5 -0.00182 -0.00059 -0.00087
Ti6 -0.00123 0.00204 0.00257
Cl1 0.00022 -0.00011 -0.00010
Cl2 -0.00059 0.00047 0.00065
Cl3 0.00306 0.01329 0.00039
Cl4 -0.00084 -0.00020 -0.00100
Cl5 0.00045 0.00041 -0.00008
Cl6 -0.00008 -0.00024 0.00046
Cl7 -0.00085 -0.00058 -0.00036
Cl8 -0.00029 0.00085 0.00034
Cl9 -0.00032 0.00050 -0.00015
Cl10 0.00167 -0.00133 0.00140
Cl11 -0.23497 -0.00553 -0.00568
Cl12 0.00103 -0.00105 0.00061
Cl13 0.00183 -0.00115 0.00105
Cl14 0.00059 0.00113 -0.00085
Cl15 0.00003 0.00028 0.00010
Cl16 0.00049 0.00010 0.00003
Cl17 0.00074 -0.00123 -0.00048
Cl18 0.00068 0.00068 0.00004
Cl19 0.00099 0.00061 -0.00013
Cl20 0.00030 0.00053 0.00003
Cl21 -0.00011 0.00004 -0.00004
Cl22 0.00012 -0.00049 0.00007
Cl23 -0.00017 0.00008 -0.00011
Cl24 0.00055 -0.00047 0.00172
Cl25 -0.00025 -0.00010 -0.00098
Cl26 0.00015 -0.00047 0.00093
Cl27 0.00035 0.00045 -0.00026
Cl28 0.00071 -0.00012 0.00050
Cl29 -0.00037 -0.00013 -0.00007
Cl30 0.00073 -0.00010 0.00093
Cl31 -0.00003 -0.00106 0.00000
Cl32 -0.00041 0.00066 -0.00014
Cl33 -0.00007 -0.00065 -0.00116
Cl34 0.00092 -0.00016 -0.00067
Cl35 0.00003 -0.00025 -0.00035
Cl36 -0.00190 -0.00054 -0.00039
Br1 0.00382 -0.00544 0.01031
Br2 0.00068 -0.00088 -0.00056
Br3 0.00001 -0.00105 -0.00008
Br4 -0.00024 -0.00086 0.00036
Br5 0.00217 0.00059 0.00054
Br6 0.00194 -0.00155 -0.00239
Br7 0.00135 0.00141 0.00071
Br8 0.00345 -0.00669 -0.01121

Cl11 moved by -0.01500 0.00000 -0.00001; energy -82653.040023
Na1 -0.00122 -0.00027 0.00075
Na2 0.00014 0.00049 0.00054
Al1 0.00125 -0.00116 0.00052
Al2 0.00032 0.00154 -0.00214
Al3 -0.00110 0.00000 -0.00037
Al4 0.00078 0.00083 -0.00053
Al5 -0.00019 -0.00102 -0.00007
Al6 -0.00049 0.00085 0.00053
Ti1 -0.23543 -0.00488 -0.00430
Ti2 0.00292 -0.00134 0.00005
Ti3 0.00208 0.00204 -0.00097
Ti4 -0.00163 -0.00002 -0.00001
Ti5 0.00224 0.00138 0.00163
Ti6 -0.00019 -0.00093 -0.00160
Cl1 -0.00053 -0.00018 0.00004
Cl2 0.00075 -0.00079 -0.00072
Cl3 -0.00251 -0.01386 0.00042
Cl4 -0.00062 -0.00013 -0.00103
Cl5 0.00033 0.00067 -0.00024
Cl6 0.00025 -0.00042 -0.00005
Cl7 -0.00102 -0.00090 -0.00059
Cl8 -0.00069 0.00091 0.00013
Cl9 -0.00108 0.00127 0.00048
Cl10 -0.00143 0.00068 -0.00026
Cl11 0.25036 0.00598 0.00484
Cl12 0.00025 -0.00015 -0.00032
Cl13 -0.00137 0.00093 -0.00085
Cl14 -0.00188 -0.00057 0.00044
Cl15 0.00009 -0.00025 0.00004
Cl16 0.00005 -0.00021 0.00097
Cl17 0.00026 -0.00085 -0.00048
Cl18 0.00107 0.00108 0.00016
Cl19 0.00052 0.00076 -0.00008
Cl20 0.00041 0.00006 0.00011
Cl21 0.00017 0.00007 -0.00032
Cl22 0.00058 0.00052 0.00013
Cl23 0.00015 -0.00014 -0.00026
Cl24 0.00038 -0.00060 0.00200
Cl25 -0.00004 -0.00064 0.00053
Cl26 0.00024 -0.00045 0.00101
Cl27 -0.00006 0.00006 -0.00056
Cl28 -0.00029 0.00136 0.00110
Cl29 0.00148 -0.00013 -0.00011
Cl30 0.00051 -0.00045 0.00041
Cl31 -0.00117 -0.00024 -0.00148
Cl32 -0.00091 -0.00044 -0.00021
Cl33 -0.00157 0.00011 0.00015
Cl34 0.00039 0.00031 0.00014
Cl35 -0.00055 -0.00081 -0.00077
Cl36 -0.00084 -0.00067 0.00005
Br1 -0.00300 0.00656 -0.01156
Br2 -0.00037 -0.00006 0.00077
Br3 0.00007 -0.00136 0.00048
Br4 -0.00091 -0.00016 -0.00078
Br5 -0.00010 -0.00187 -0.00015
Br6 -0.00137 0.00152 0.00160
Br7 -0.00087 -0.00047 0.00043
Br8 -0.00454 0.00645 0.01041

Cl11 moved by -0.00060 0.01499 -0.00001; energy -82653.041735
Na1 -0.00136 -0.00026 0.00081
Na2 -0.00015 0.00043 0.00054
Al1 0.00052 -0.00067 0.00009
Al2 -0.00039 0.00143 -0.00118
Al3 -0.00065 -0.00005 -0.00049
Al4 0.00029 0.00046 -0.00114
Al5 -0.00068 -0.00074 0.00031
Al6 0.00107 0.00028 0.00004
Ti1 -0.00250 0.01702 0.00035
Ti2 0.00074 0.00118 -0.00052
Ti3 -0.00011 0.00118 0.00053
Ti4 -0.00031 -0.00031 0.00002
Ti5 -0.00064 0.00100 0.00090
Ti6 -0.00002 0.00116 0.00035
Cl1 -0.00013 -0.00017 -0.00003
Cl2 0.00009 -0.00018 -0.00009
Cl3 0.00657 -0.00400 0.00058
Cl4 -0.00072 -0.00011 -0.00101
Cl5 0.00039 0.00056 -0.00017
Cl6 0.00009 -0.00036 0.00019
Cl7 -0.00085 -0.00061 -0.00036
Cl8 -0.00049 0.00089 0.00022
Cl9 -0.00060 0.00073 0.00010
Cl10 -0.00093 0.00154 -0.00047
Cl11 0.00315 -0.01925 -0.00144
Cl12 0.00064 -0.00060 0.00014
Cl13 -0.00012 -0.00024 -0.00012
Cl14 -0.00014 0.00150 -0.00112
Cl15 0.00004 0.00004 0.00014
Cl16 0.00027 -0.00013 0.00047
Cl17 0.00050 -0.00101 -0.00048
Cl18 0.00089 0.00093 0.00011
Cl19 0.00075 0.00071 -0.00009
Cl20 0.00033 0.00033 -0.00001
Cl21 0.00002 0.00012 -0.00014
Cl22 0.00044 0.00019 0.00010
Cl23 -0.00003 -0.00010 -0.00019
Cl24 0.00047 -0.00055 0.00186
Cl25 -0.00011 -0.00043 -0.00010
Cl26 0.00019 -0.00042 0.00097
Cl27 0.00015 0.00024 -0.00040
Cl28 0.00008 0.00073 0.00086
Cl29 0.00059 -0.00012 -0.00009
Cl30 0.00064 -0.00032 0.00070
Cl31 -0.00057 -0.00075 -0.00064
Cl32 -0.00056 0.00029 -0.00020
Cl33 -0.00158 0.00071 0.00064
Cl34 0.00066 0.00009 -0.00024
Cl35 -0.00023 -0.00059 -0.00056
Cl36 -0.00138 -0.00065 -0.00021
Br1 -0.00287 -0.00042 0.00041
Br2 0.00018 -0.00046 0.00018
Br3 -0.00001 -0.00111 0.00003
Br4 -0.00066 -0.00045 -0.00034
Br5 0.00169 -0.00031 -0.00005
Br6 -0.00039 -0.00001 -0.00010
Br7 0.00130 0.00265 0.00195
Br8 -0.00350 -0.00098 -0.00160

Cl11 moved by 0.00060 -0.01499 0.00001; energy -82653.041735
Na1 -0.00134 -0.00019 0.00077
Na2 -0.00019 0.00035 0.00057
Al1 0.00049 -0.00055 0.00000
Al2 -0.00028 0.00114 -0.00129
Al3 -0.00062 0.00021 -0.00045
Al4 0.00043 0.00022 -0.00101
Al5 -0.00069 -0.00050 0.00042
Al6 0.00109 -0.00006 -0.00009
Ti1 0.00462 -0.01638 0.00094
Ti2 -0.00076 -0.00006 -0.00020
Ti3 0.00119 0.00176 -0.00022
Ti4 -0.00017 0.00049 0.00000
Ti5 0.00098 -0.00018 -0.00012
Ti6 -0.00147 -0.00008 0.00064
Cl1 -0.00018 -0.00011 -0.00002
Cl2 0.00006 -0.00012 0.00004
Cl3 -0.00620 0.00368 0.00023
Cl4 -0.00075 -0.00023 -0.00102
Cl5 0.00039 0.00052 -0.00014
Cl6 0.00008 -0.00029 0.00023
Cl7 -0.00102 -0.00086 -0.00059
Cl8 -0.00049 0.00088 0.00025
Cl9 -0.00080 0.00103 0.00023
Cl10 0.00125 -0.00229 0.00167
Cl11 -0.00474 0.01924 0.00007
Cl12 0.00064 -0.00061 0.00015
Cl13 0.00052 0.00006 0.00028
Cl14 -0.00111 -0.00086 0.00065
Cl15 0.00009 -0.00001 -0.00001
Cl16 0.00026 0.00003 0.00052
Cl17 0.00050 -0.00107 -0.00048
Cl18 0.00085 0.00083 0.00009
Cl19 0.00076 0.00066 -0.00011
Cl20 0.00039 0.00026 0.00015
Cl21 0.00004 -0.00002 -0.00021
Cl22 0.00025 -0.00016 0.00010
Cl23 0.00000 0.00004 -0.00018
Cl24 0.00046 -0.00052 0.00186
Cl25 -0.00017 -0.00031 -0.00035
Cl26 0.00020 -0.00050 0.00097
Cl27 0.00014 0.00027 -0.00043
Cl28 0.00035 0.00050 0.00074
Cl29 0.00051 -0.00014 -0.00009
Cl30 0.00059 -0.00022 0.00064
Cl31 -0.00063 -0.00054 -0.00085
Cl32 -0.00075 -0.00007 -0.00015
Cl33 -0.00001 -0.00132 -0.00173
Cl34 0.00064 0.00005 -0.00030
Cl35 -0.00029 -0.00047 -0.00055
Cl36 -0.00136 -0.00056 -0.00013
Br1 0.00364 0.00139 -0.00144
Br2 0.00013 -0.00048 0.00002
Br3 0.00009 -0.00130 0.00036
Br4 -0.00049 -0.00057 -0.00009
Br5 0.00034 -0.00101 0.00041
Br6 0.00090 0.00003 -0.00061
Br7 -0.00074 -0.00160 -0.00073
Br8 0.00239 0.00058 0.00060

Cl11 moved by -0.00103 -0.00151 0.01489; energy -82653.041748
Na1 -0.00134 -0.00024 0.00070
Na2 -0.00016 0.00044 0.00042
Al1 0.00058 -0.00066 -0.00007
Al2 -0.00024 0.00129 -0.00163
Al3 -0.00065 0.00013 -0.00064
Al4 0.00037 0.00044 -0.00136
Al5 -0.00066 -0.00063 0.00026
Al6 0.00116 -0.00009 -0.00042
Ti1 -0.00994 -0.00180 0.01741
Ti2 -0.00046 -0.00001 -0.00004
Ti3 0.00102 0.00169 -0.00004
Ti4 -0.00032 0.00010 0.00024
Ti5 0.00005 0.00054 0.00063
Ti6 -0.00014 0.00065 0.00029
Cl1 -0.00021 -0.00015 0.00003
Cl2 -0.00007 0.00005 0.00054
Cl3 -0.00064 -0.00051 0.00004
Cl4 -0.00073 -0.00019 -0.00098
Cl5 0.00038 0.00053 -0.00011
Cl6 0.00011 -0.00036 0.00042
Cl7 -0.00100 -0.00083 -0.00057
Cl8 -0.00049 0.00090 0.00028
Cl9 -0.00074 0.00098 0.00018
Cl10 0.00104 -0.00150 0.00115
Cl11 0.01123 0.00131 -0.01617
Cl12 0.00061 -0.00054 0.00011
Cl13 0.00062 -0.00010 0.00032
Cl14 -0.00093 -0.00049 0.00043
Cl15 0.00011 -0.00006 -0.00003
Cl16 0.00025 0.00003 0.00061
Cl17 0.00046 -0.00101 -0.00044
Cl18 0.00087 0.00088 0.00012
Cl19 0.00074 0.00069 -0.00008
Cl20 0.00033 0.00034 -0.00001
Cl21 0.00001 0.00005 -0.00012
Cl22 0.00035 0.00004 0.00010
Cl23 0.00000 0.00006 -0.00013
Cl24 0.00043 -0.00061 0.00204
Cl25 -0.00012 -0.00045 -0.00009
Cl26 0.00022 -0.00049 0.00106
Cl27 0.00016 0.00026 -0.00033
Cl28 0.00007 0.00078 0.00086
Cl29 0.00060 -0.00013 -0.00010
Cl30 0.00064 -0.00034 0.00076
Cl31 -0.00069 -0.00063 -0.00083
Cl32 -0.00063 0.00015 -0.00019
Cl33 -0.00145 0.00051 0.00018
Cl34 0.00064 0.00007 -0.00024
Cl35 -0.00028 -0.00055 -0.00051
Cl36 -0.00138 -0.00060 -0.00012
Br1 0.00656 0.00201 -0.00367
Br2 0.00019 -0.00053 -0.00004
Br3 0.00006 -0.00126 0.00031
Br4 -0.00055 -0.00051 -0.00019
Br5 0.00082 -0.00082 0.00006
Br6 -0.00141 0.00054 0.00052
Br7 0.00031 0.00142 0.00120
Br8 -0.00571 -0.00076 -0.00211

Cl11 moved by 0.00103 0.00151 -0.01489; energy -82653.041766
Na1 -0.00136 -0.00021 0.00088
Na2 -0.00018 0.00033 0.00069
Al1 0.00044 -0.00057 0.00016
Al2 -0.00044 0.00128 -0.00083
Al3 -0.00062 0.00002 -0.00030
Al4 0.00034 0.00025 -0.00079
Al5 -0.00070 -0.00061 0.00047
Al6 0.00099 0.00032 0.00038
Ti1 0.01199 0.00244 -0.01622
Ti2 0.00044 0.00113 -0.00069
Ti3 0.00005 0.00125 0.00036
Ti4 -0.00015 0.00006 -0.00022
Ti5 0.00029 0.00026 0.00013
Ti6 -0.00136 0.00044 0.00071
Cl1 -0.00010 -0.00014 -0.00009
Cl2 0.00022 -0.00035 -0.00057
Cl3 0.00117 0.00029 0.00076
Cl4 -0.00074 -0.00015 -0.00106
Cl5 0.00040 0.00056 -0.00020
Cl6 0.00006 -0.00029 0.00000
Cl7 -0.00086 -0.00065 -0.00038
Cl8 -0.00049 0.00086 0.00019
Cl9 -0.00066 0.00078 0.00015
Cl10 -0.00073 0.00079 0.00001
Cl11 -0.01274 -0.00147 0.01498
Cl12 0.00067 -0.00066 0.00018
Cl13 -0.00020 -0.00008 -0.00016
Cl14 -0.00033 0.00111 -0.00088
Cl15 0.00001 0.00009 0.00017
Cl16 0.00029 -0.00014 0.00038
Cl17 0.00054 -0.00108 -0.00052
Cl18 0.00087 0.00088 0.00009
Cl19 0.00077 0.00069 -0.00013
Cl20 0.00039 0.00026 0.00015
Cl21 0.00004 0.00005 -0.00023
Cl22 0.00034 0.00000 0.00010
Cl23 -0.00003 -0.00012 -0.00024
Cl24 0.00050 -0.00046 0.00169
Cl25 -0.00016 -0.00029 -0.00037
Cl26 0.00017 -0.00043 0.00088
Cl27 0.00013 0.00025 -0.00049
Cl28 0.00036 0.00046 0.00074
Cl29 0.00049 -0.00013 -0.00007
Cl30 0.00059 -0.00020 0.00058
Cl31 -0.00051 -0.00067 -0.00065
Cl32 -0.00068 0.00007 -0.00015
Cl33 -0.00014 -0.00108 -0.00124
Cl34 0.00066 0.00007 -0.00029
Cl35 -0.00024 -0.00051 -0.00060
Cl36 -0.00136 -0.00061 -0.00022
Br1 -0.00587 -0.00097 0.00262
Br2 0.00012 -0.00042 0.00024
Br3 0.00002 -0.00114 0.00009
Br4 -0.00060 -0.00051 -0.00023
Br5 0.00118 -0.00051 0.00031
Br6 0.00197 -0.00054 -0.00126
Br7 0.00024 -0.00045 -0.00005
Br8 0.00453 0.00042 0.00110

Cl12 moved by 0.01500 0.00000 0.00001; energy -82653.041235
Na1 -0.00298 0.00033 0.00047
Na2 -0.00033 0.00038 0.00061
Al1 0.07370 -0.06315 0.06833
Al2 0.00040 0.00132 -0.00112
Al3 -0.00071 0.00022 -0.00064
Al4 0.00089 0.00090 -0.00094
Al5 0.00070 -0.00055 0.00065
Al6 0.00041 -0.00034 0.00052
Ti1 -0.00024 0.00084 -0.00049
Ti2 -0.00011 0.00065 -0.00055
Ti3 -0.00266 0.00345 0.00008
Ti4 -0.00013 -0.00055 -0.00010
Ti5 -0.00014 0.00063 -0.00042
Ti6 -0.00123 0.00109 0.00074
Cl1 -0.00050 0.00001 0.00001
Cl2 0.00014 -0.00008 -0.00004
Cl3 0.00016 -0.00052 0.00043
Cl4 -0.00072 -0.00023 -0.00100
Cl5 -0.00166 0.00199 -0.00233
Cl6 0.00041 -0.00027 -0.00004
Cl7 -0.00061 -0.00038 -0.00018
Cl8 0.00506 -0.00074 0.00915
Cl9 0.00276 -0.00020 -0.00125
Cl10 0.00023 -0.00034 0.00058
Cl11 0.00031 -0.00002 -0.00064
Cl12 -0.08652 0.06665 -0.07790
Cl13 0.00019 -0.00013 0.00009
Cl14 0.00090 0.00075 -0.00022
Cl15 0.00002 0.00007 0.00017
Cl16 0.00018 -0.00006 0.00053
Cl17 0.00521 -0.00905 0.00201
Cl18 0.00084 0.00108 0.00001
Cl19 0.00009 0.00044 0.00023
Cl20 0.00024 0.00050 -0.00010
Cl21 0.00004 0.00003 -0.00013
Cl22 0.00044 0.00034 0.00017
Cl23 0.00042 0.00025 -0.00013
Cl24 0.00028 -0.00055 0.00183
Cl25 -0.00009 -0.00044 -0.00012
Cl26 0.00029 -0.00058 0.00105
Cl27 0.00004 0.00006 -0.00049
Cl28 0.00057 0.00019 0.00065
Cl29 0.00054 -0.00011 -0.00005
Cl30 0.00052 -0.00043 0.00062
Cl31 -0.00038 -0.00096 -0.00014
Cl32 -0.00068 0.00006 -0.00014
Cl33 -0.00065 -0.00022 -0.00063
Cl34 0.00050 0.00007 -0.00032
Cl35 -0.00032 -0.00036 -0.00061
Cl36 -0.00141 -0.00074 -0.00027
Br1 0.00082 0.00045 -0.00001
Br2 0.00013 -0.00045 0.00015
Br3 0.00426 -0.00054 0.00156
Br4 -0.00052 -0.00056 -0.00009
Br5 0.00095 -0.00056 0.00046
Br6 0.00020 -0.00013 -0.00046
Br7 0.00047 0.00048 0.00059
Br8 -0.00068 0.00001 -0.00015

Cl12 moved by -0.01500 0.00000 -0.00001; energy -82653.041211
Na1 0.00028 -0.00078 0.00112
Na2 -0.00002 0.00040 0.00050
Al1 -0.07366 0.06458 -0.07116
Al2 -0.00106 0.00125 -0.00135
Al3 -0.00055 -0.00006 -0.00030
Al4 -0.00015 -0.00022 -0.00120
Al5 -0.00210 -0.00067 0.00004
Al6 0.00175 0.00056 -0.00055
Ti1 0.00081 -0.00022 0.00174
Ti2 0.00009 0.00046 -0.00017
Ti3 0.00373 -0.00049 0.00021
Ti4 -0.00035 0.00072 0.00011
Ti5 0.00048 0.00019 0.00120
Ti6 -0.00027 -0.00002 0.00025
Cl1 0.00019 -0.00030 -0.00007
Cl2 0.00001 -0.00022 -0.00002
Cl3 0.00035 0.00019 0.00038
Cl4 -0.00075 -0.00011 -0.00103
Cl5 0.00245 -0.00098 0.00213
Cl6 -0.00024 -0.00039 0.00045
Cl7 -0.00124 -0.00108 -0.00075
Cl8 -0.00606 0.00252 -0.00881
Cl9 -0.00422 0.00193 0.00159
Cl10 0.00007 -0.00033 0.00056
Cl11 -0.00047 -0.00005 -0.00064
Cl12 0.08870 -0.07064 0.08113
Cl13 0.00021 -0.00004 0.00006
Cl14 -0.00212 -0.00016 -0.00019
Cl15 0.00010 -0.00004 -0.00004
Cl16 0.00036 -0.00004 0.00047
Cl17 -0.00420 0.00707 -0.00300
Cl18 0.00090 0.00067 0.00020
Cl19 0.00143 0.00093 -0.00043
Cl20 0.00047 0.00009 0.00023
Cl21 0.00001 0.00008 -0.00022
Cl22 0.00025 -0.00030 0.00003
Cl23 -0.00044 -0.00031 -0.00024
Cl24 0.00065 -0.00052 0.00189
Cl25 -0.00020 -0.00030 -0.00033
Cl26 0.00009 -0.00034 0.00089
Cl27 0.00025 0.00045 -0.00034
Cl28 -0.00015 0.00105 0.00095
Cl29 0.00056 -0.00015 -0.00013
Cl30 0.00071 -0.00011 0.00072
Cl31 -0.00083 -0.00033 -0.00134
Cl32 -0.00063 0.00016 -0.00021
Cl33 -0.00094 -0.00033 -0.00042
Cl34 0.00080 0.00008 -0.00020
Cl35 -0.00021 -0.00069 -0.00051
Cl36 -0.00134 -0.00047 -0.00007
Br1 -0.00002 0.00057 -0.00106
Br2 0.00018 -0.00049 0.00006
Br3 -0.00403 -0.00180 -0.00114
Br4 -0.00063 -0.00046 -0.00034
Br5 0.00106 -0.00077 -0.00009
Br6 0.00032 0.00016 -0.00025
Br7 0.00009 0.00048 0.00057
Br8 -0.00040 -0.00036 -0.00082

Cl12 moved by -0.00060 0.01499 -0.00001; energy -82653.041149
Na1 -0.00028 0.00043 0.00162
Na2 -0.00033 0.00003 0.00026
Al1 -0.06868 0.08031 -0.07477
Al2 -0.00047 0.00092 -0.00193
Al3 -0.00138 -0.00074 0.00006
Al4 0.00078 -0.00191 -0.00156
Al5 0.00134 -0.00255 0.00451
Al6 0.00155 0.00116 -0.00079
Ti1 0.00079 -0.00029 0.00188
Ti2 0.00005 0.00019 -0.00015
Ti3 0.00222 0.00442 -0.00085
Ti4 -0.00049 0.00103 -0.00035
Ti5 0.00028 0.00079 0.00100
Ti6 -0.00032 -0.00072 0.00027
Cl1 -0.00004 -0.00015 0.00007
Cl2 0.00001 -0.00024 0.00009
Cl3 0.00041 0.00035 0.00038
Cl4 -0.00057 0.00031 -0.00101
Cl5 -0.00024 0.00706 -0.01103
Cl6 -0.00004 -0.00047 0.00064
Cl7 -0.00142 -0.00131 -0.00076
Cl8 0.00001 -0.00213 0.00027
Cl9 -0.00029 0.00014 -0.00005
Cl10 0.00009 -0.00032 0.00056
Cl11 -0.00054 -0.00005 -0.00061
Cl12 0.07426 -0.09419 0.08885
Cl13 0.00026 0.00013 0.00007
Cl14 -0.00200 -0.00035 0.00011
Cl15 0.00009 -0.00002 -0.00002
Cl16 0.00023 0.00010 0.00063
Cl17 -0.00892 0.00597 -0.00415
Cl18 0.00135 0.00191 -0.00032
Cl19 0.00025 0.00091 -0.00063
Cl20 0.00057 -0.00007 0.00050
Cl21 0.00015 0.00011 -0.00038
Cl22 0.00020 -0.00050 0.00002
Cl23 -0.00007 -0.00073 -0.00018
Cl24 0.00053 -0.00046 0.00197
Cl25 -0.00017 -0.00017 -0.00048
Cl26 0.00027 -0.00020 0.00079
Cl27 0.00028 0.00100 -0.00001
Cl28 -0.00033 0.00134 0.00104
Cl29 0.00067 -0.00015 -0.00012
Cl30 0.00046 0.00026 0.00055
Cl31 -0.00068 -0.00059 -0.00096
Cl32 -0.00075 -0.00012 -0.00023
Cl33 -0.00085 -0.00026 -0.00048
Cl34 0.00072 -0.00017 -0.00168
Cl35 -0.00004 0.00114 -0.00013
Cl36 -0.00155 -0.00056 0.00000
Br1 0.00009 0.00200 -0.00263
Br2 0.00017 -0.00046 0.00009
Br3 0.00167 -0.00128 0.00111
Br4 -0.00065 -0.00042 -0.00039
Br5 0.00107 -0.00083 -0.00013
Br6 0.00044 0.00032 -0.00013
Br7 0.00024 0.00049 0.00057
Br8 -0.00033 -0.00043 -0.00092

Cl12 moved by 0.00060 -0.01499 0.00001; energy -82653.041176
Na1 -0.00243 -0.00087 -0.00004
Na2 -0.00001 0.00074 0.00085
Al1 0.06672 -0.08012 0.07143
Al2 -0.00019 0.00164 -0.00053
Al3 0.00011 0.00090 -0.00100
Al4 -0.00006 0.00262 -0.00057
Al5 -0.00269 0.00132 -0.00380
Al6 0.00060 -0.00095 0.00075
Ti1 -0.00023 0.00091 -0.00064
Ti2 -0.00006 0.00092 -0.00057
Ti3 -0.00115 -0.00151 0.00120
Ti4 0.00000 -0.00085 0.00038
Ti5 0.00006 0.00002 -0.00022
Ti6 -0.00118 0.00180 0.00072
Cl1 -0.00027 -0.00013 -0.00013
Cl2 0.00015 -0.00006 -0.00014
Cl3 0.00011 -0.00068 0.00043
Cl4 -0.00089 -0.00065 -0.00102
Cl5 0.00103 -0.00592 0.01058
Cl6 0.00022 -0.00018 -0.00022
Cl7 -0.00044 -0.00017 -0.00018
Cl8 -0.00090 0.00386 0.00028
Cl9 -0.00109 0.00163 0.00037
Cl10 0.00021 -0.00035 0.00058
Cl11 0.00039 -0.00002 -0.00066
Cl12 -0.06993 0.09149 -0.08505
Cl13 0.00014 -0.00030 0.00009
Cl14 0.00076 0.00095 -0.00055
Cl15 0.00003 0.00005 0.00015
Cl16 0.00031 -0.00021 0.00037
Cl17 0.00976 -0.00796 0.00314
Cl18 0.00039 -0.00015 0.00052
Cl19 0.00126 0.00046 0.00043
Cl20 0.00015 0.00066 -0.00037
Cl21 -0.00010 -0.00001 0.00003
Cl22 0.00049 0.00053 0.00017
Cl23 0.00005 0.00068 -0.00018
Cl24 0.00039 -0.00061 0.00175
Cl25 -0.00011 -0.00057 0.00004
Cl26 0.00012 -0.00072 0.00115
Cl27 0.00001 -0.00049 -0.00082
Cl28 0.00075 -0.00010 0.00056
Cl29 0.00042 -0.00011 -0.00005
Cl30 0.00078 -0.00081 0.00078
Cl31 -0.00052 -0.00071 -0.00052
Cl32 -0.00057 0.00034 -0.00011
Cl33 -0.00075 -0.00029 -0.00057
Cl34 0.00058 0.00032 0.00115
Cl35 -0.00051 -0.00224 -0.00100
Cl36 -0.00119 -0.00065 -0.00035
Br1 0.00071 -0.00102 0.00162
Br2 0.00014 -0.00048 0.00012
Br3 -0.00157 -0.00111 -0.00073
Br4 -0.00050 -0.00060 -0.00004
Br5 0.00094 -0.00050 0.00050
Br6 0.00008 -0.00030 -0.00058
Br7 0.00032 0.00047 0.00058
Br8 -0.00076 0.00008 -0.00004

Cl12 moved by -0.00103 -0.00151 0.01489; energy -82653.041060
Na1 -0.00230 0.00059 0.00150
Na2 -0.00016 0.00029 0.00092
Al1 0.07042 -0.07237 0.09181
Al2 -0.00024 0.00003 -0.00125
Al3 0.00046 0.00063 -0.00076
Al4 0.00019 0.00108 -0.00011
Al5 -0.00308 0.00171 -0.00495
Al6 0.00161 -0.00114 0.00005
Ti1 -0.00024 0.00075 -0.00119
Ti2 -0.00008 0.00064 -0.00116
Ti3 -0.00030 -0.00036 0.00060
Ti4 -0.00035 -0.00100 -0.00142
Ti5 -0.00007 0.00050 -0.00135
Ti6 -0.00086 0.00089 0.00099
Cl1 -0.00024 0.00013 -0.00004
Cl2 -0.00008 0.00011 0.00021
Cl3 0.00014 -0.00059 0.00046
Cl4 -0.00092 -0.00046 -0.00104
Cl5 0.00121 -0.00963 0.01203
Cl6 0.00013 0.00007 -0.00033
Cl7 -0.00055 -0.00040 -0.00023
Cl8 0.00831 -0.00101 0.00603
Cl9 -0.00149 0.00116 0.00043
Cl10 0.00021 -0.00034 0.00062
Cl11 0.00040 -0.00002 -0.00064
Cl12 -0.07721 0.08509 -0.10660
Cl13 0.00019 -0.00013 0.00013
Cl14 0.00102 0.00077 0.00007
Cl15 -0.00018 0.00033 0.00073
Cl16 0.00020 0.00015 0.00073
Cl17 0.00156 -0.00173 -0.00308
Cl18 0.00019 -0.00054 0.00072
Cl19 0.00147 0.00018 0.00039
Cl20 0.00039 0.00028 0.00032
Cl21 -0.00014 0.00001 0.00007
Cl22 0.00052 0.00052 0.00024
Cl23 0.00017 0.00042 -0.00006
Cl24 0.00052 -0.00034 0.00142
Cl25 -0.00019 -0.00032 -0.00045
Cl26 -0.00008 -0.00061 0.00082
Cl27 0.00008 -0.00005 -0.00076
Cl28 0.00039 0.00040 0.00071
Cl29 0.00066 -0.00009 0.00002
Cl30 0.00058 -0.00040 0.00040
Cl31 -0.00025 -0.00111 0.00019
Cl32 -0.00064 0.00012 -0.00006
Cl33 -0.00069 -0.00025 -0.00061
Cl34 0.00056 0.00026 0.00127
Cl35 -0.00022 -0.00086 -0.00088
Cl36 -0.00145 -0.00009 -0.00010
Br1 0.00080 -0.00133 0.00201
Br2 0.00003 -0.00033 0.00042
Br3 -0.00048 -0.00115 -0.00051
Br4 -0.00043 -0.00068 0.00017
Br5 0.00083 -0.00034 0.00086
Br6 0.00018 -0.00016 -0.00051
Br7 0.00040 0.00047 0.00060
Br8 -0.00088 0.00025 0.00024

Cl12 moved by 0.00103 0.00151 -0.01489; energy -82653.041043
Na1 -0.00040 -0.00103 0.00007
Na2 -0.00018 0.00048 0.00019
Al1 -0.07324 0.07475 -0.09404
Al2 -0.00043 0.00253 -0.00123
Al3 -0.00174 -0.00048 -0.00019
Al4 0.00053 -0.00041 -0.00203
Al5 0.00174 -0.00295 0.00569
Al6 0.00054 0.00137 -0.00012
Ti1 0.00080 -0.00013 0.00243
Ti2 0.00006 0.00048 0.00043
Ti3 0.00137 0.00327 -0.00023
Ti4 -0.00014 0.00115 0.00144
Ti5 0.00041 0.00031 0.00212
Ti6 -0.00065 0.00019 0.00001
Cl1 -0.00007 -0.00042 -0.00001
Cl2 0.00023 -0.00041 -0.00025
Cl3 0.00037 0.00026 0.00035
Cl4 -0.00054 0.00012 -0.00099
Cl5 -0.00042 0.01095 -0.01255
Cl6 0.00004 -0.00073 0.00076
Cl7 -0.00132 -0.00108 -0.00071
Cl8 -0.00941 0.00279 -0.00561
Cl9 0.00010 0.00060 -0.00011
Cl10 0.00009 -0.00033 0.00053
Cl11 -0.00055 -0.00004 -0.00064
Cl12 0.08236 -0.09000 0.10934
Cl13 0.00021 -0.00004 0.00002
Cl14 -0.00221 -0.00016 -0.00049
Cl15 0.00030 -0.00030 -0.00059
Cl16 0.00033 -0.00025 0.00027
Cl17 -0.00049 -0.00043 0.00216
Cl18 0.00156 0.00231 -0.00052
Cl19 0.00003 0.00120 -0.00059
Cl20 0.00032 0.00032 -0.00018
Cl21 0.00019 0.00010 -0.00042
Cl22 0.00018 -0.00047 -0.00004
Cl23 -0.00020 -0.00049 -0.00030
Cl24 0.00041 -0.00073 0.00231
Cl25 -0.00010 -0.00042 0.00000
Cl26 0.00047 -0.00031 0.00112
Cl27 0.00022 0.00056 -0.00007
Cl28 0.00004 0.00084 0.00089
Cl29 0.00044 -0.00017 -0.00019
Cl30 0.00065 -0.00014 0.00093
Cl31 -0.00095 -0.00019 -0.00166
Cl32 -0.00068 0.00010 -0.00029
Cl33 -0.00090 -0.00030 -0.00044
Cl34 0.00074 -0.00011 -0.00180
Cl35 -0.00030 -0.00019 -0.00024
Cl36 -0.00129 -0.00112 -0.00025
Br1 0.00000 0.00228 -0.00301
Br2 0.00028 -0.00061 -0.00021
Br3 0.00054 -0.00125 0.00089
Br4 -0.00072 -0.00034 -0.00059
Br5 0.00118 -0.00099 -0.00049
Br6 0.00033 0.00018 -0.00020
Br7 0.00016 0.00049 0.00056
Br8 -0.00021 -0.00059 -0.00120

Cl13 moved by 0.01500 0.00000 0.00001; energy -82653.041600
Na1 -0.00135 -0.00035 0.00079
Na2 -0.00007 0.00064 0.00061
Al1 0.00048 -0.00084 0.00000
Al2 -0.00072 0.00144 -0.00208
Al3 -0.00083 -0.00006 -0.00009
Al4 0.00060 0.00079 -0.00097
Al5 -0.00055 -0.00104 0.00030
Al6 0.00100 0.00001 -0.00012
Ti1 -0.00051 0.00008 0.00105
Ti2 0.03647 0.06088 -0.00084
Ti3 0.00047 0.00103 0.00021
Ti4 -0.00058 -0.00057 -0.00020
Ti5 0.00049 -0.00143 0.00033
Ti6 -0.00054 0.00158 0.00026
Cl1 -0.00014 -0.00042 0.00081
Cl2 0.00084 -0.00041 -0.00063
Cl3 0.00155 0.00000 -0.00006
Cl4 -0.00062 -0.00021 -0.00114
Cl5 0.00039 0.00062 -0.00021
Cl6 0.00010 -0.00035 0.00025
Cl7 -0.00082 -0.00053 -0.00037
Cl8 -0.00045 0.00098 0.00029
Cl9 -0.00076 0.00097 0.00017
Cl10 0.00280 0.00642 0.00062
Cl11 0.00151 -0.00028 -0.00015
Cl12 0.00063 -0.00054 0.00014
Cl13 -0.03764 -0.06518 0.00042
Cl14 -0.00056 0.00039 -0.00031
Cl15 0.00000 0.00020 0.00023
Cl16 0.00079 -0.00039 0.00122
Cl17 0.00048 -0.00095 -0.00045
Cl18 0.00092 0.00100 0.00010
Cl19 0.00069 0.00084 -0.00012
Cl20 0.00031 0.00032 0.00010
Cl21 0.00008 0.00016 -0.00033
Cl22 0.00047 0.00044 0.00010
Cl23 0.00000 0.00003 -0.00015
Cl24 0.00046 -0.00069 0.00209
Cl25 -0.00015 -0.00042 -0.00024
Cl26 0.00017 -0.00039 0.00084
Cl27 0.00000 0.00002 -0.00066
Cl28 0.00042 0.00038 0.00090
Cl29 0.00077 -0.00005 -0.00005
Cl30 0.00058 -0.00034 0.00064
Cl31 -0.00072 -0.00023 -0.00105
Cl32 -0.00038 0.00097 -0.00017
Cl33 -0.00099 -0.00044 -0.00030
Cl34 0.00063 0.00022 -0.00017
Cl35 -0.00026 -0.00067 -0.00055
Cl36 -0.00120 -0.00054 -0.00015
Br1 0.00032 0.00063 -0.00074
Br2 -0.00293 -0.00153 0.00438
Br3 0.00002 -0.00117 0.00016
Br4 -0.00398 -0.00147 -0.00452
Br5 0.00081 -0.00028 0.00054
Br6 -0.00006 -0.00063 -0.00035
Br7 0.00005 0.00057 0.00057
Br8 0.00156 0.00083 -0.00091

Cl13 moved by -0.01500 0.00000 -0.00001; energy -82653.041597
Na1 -0.00135 -0.00010 0.00079
Na2 -0.00027 0.00014 0.00050
Al1 0.00054 -0.00039 0.00009
Al2 0.00005 0.00114 -0.00041
Al3 -0.00045 0.00021 -0.00085
Al4 0.00013 -0.00010 -0.00117
Al5 -0.00081 -0.00020 0.00042
Al6 0.00114 0.00023 0.00009
Ti1 0.00105 0.00053 0.00022
Ti2 -0.03580 -0.06002 0.00012
Ti3 0.00061 0.00191 0.00010
Ti4 0.00009 0.00073 0.00022
Ti5 -0.00014 0.00222 0.00045
Ti6 -0.00096 -0.00049 0.00072
Cl1 -0.00018 0.00013 -0.00086
Cl2 -0.00072 0.00011 0.00059
Cl3 -0.00097 -0.00033 0.00084
Cl4 -0.00084 -0.00012 -0.00089
Cl5 0.00040 0.00046 -0.00010
Cl6 0.00007 -0.00031 0.00017
Cl7 -0.00105 -0.00094 -0.00057
Cl8 -0.00053 0.00079 0.00018
Cl9 -0.00064 0.00080 0.00016
Cl10 -0.00257 -0.00732 0.00052
Cl11 -0.00169 0.00023 -0.00115
Cl12 0.00065 -0.00066 0.00015
Cl13 0.03739 0.06537 -0.00026
Cl14 -0.00070 0.00020 -0.00012
Cl15 0.00012 -0.00017 -0.00009
Cl16 -0.00022 0.00027 -0.00020
Cl17 0.00052 -0.00113 -0.00051
Cl18 0.00082 0.00076 0.00011
Cl19 0.00082 0.00054 -0.00008
Cl20 0.00041 0.00027 0.00004
Cl21 -0.00003 -0.00006 -0.00002
Cl22 0.00023 -0.00040 0.00010
Cl23 -0.00002 -0.00009 -0.00022
Cl24 0.00047 -0.00038 0.00163
Cl25 -0.00014 -0.00033 -0.00021
Cl26 0.00021 -0.00053 0.00109
Cl27 0.00029 0.00048 -0.00017
Cl28 0.00001 0.00086 0.00070
Cl29 0.00033 -0.00021 -0.00013
Cl30 0.00066 -0.00020 0.00069
Cl31 -0.00049 -0.00105 -0.00044
Cl32 -0.00092 -0.00074 -0.00018
Cl33 -0.00060 -0.00010 -0.00075
Cl34 0.00067 -0.00007 -0.00036
Cl35 -0.00027 -0.00039 -0.00057
Cl36 -0.00154 -0.00067 -0.00019
Br1 0.00047 0.00039 -0.00033
Br2 0.00321 0.00063 -0.00415
Br3 0.00006 -0.00124 0.00023
Br4 0.00280 0.00049 0.00408
Br5 0.00119 -0.00105 -0.00017
Br6 0.00057 0.00065 -0.00035
Br7 0.00050 0.00039 0.00058
Br8 -0.00255 -0.00113 -0.00008

Cl13 moved by -0.00060 0.01499 -0.00001; energy -82653.040278
Na1 -0.00142 -0.00068 0.00079
Na2 0.00001 0.00122 0.00065
Al1 0.00041 -0.00140 -0.00010
Al2 -0.00205 0.00327 -0.00217
Al3 -0.00124 -0.00010 0.00087
Al4 0.00088 0.00168 -0.00064
Al5 -0.00012 -0.00206 0.00026
Al6 0.00115 -0.00111 -0.00162
Ti1 -0.00016 0.00263 0.00290
Ti2 0.05628 0.20204 -0.00229
Ti3 0.00011 -0.00017 0.00008
Ti4 -0.00098 -0.00214 -0.00096
Ti5 0.00075 -0.00480 0.00013
Ti6 0.00016 0.00419 0.00014
Cl1 0.00048 -0.00105 0.00121
Cl2 -0.00046 0.00067 0.00134
Cl3 0.00037 -0.00197 0.00054
Cl4 -0.00044 -0.00046 -0.00155
Cl5 0.00036 0.00084 -0.00039
Cl6 0.00016 -0.00039 0.00075
Cl7 -0.00041 0.00012 0.00002
Cl8 -0.00037 0.00121 0.00041
Cl9 -0.00096 0.00122 0.00024
Cl10 0.01356 -0.00351 0.00065
Cl11 -0.00119 -0.00022 -0.00076
Cl12 0.00059 -0.00040 0.00011
Cl13 -0.06105 -0.21408 0.00119
Cl14 -0.00032 0.00062 -0.00054
Cl15 -0.00019 0.00057 0.00083
Cl16 0.00054 -0.00118 0.00044
Cl17 0.00043 -0.00076 -0.00040
Cl18 0.00099 0.00121 0.00009
Cl19 0.00047 0.00122 -0.00021
Cl20 0.00021 0.00032 0.00021
Cl21 0.00047 0.00040 -0.00068
Cl22 0.00075 0.00147 0.00012
Cl23 0.00007 0.00059 0.00008
Cl24 0.00059 -0.00098 0.00229
Cl25 -0.00020 -0.00046 -0.00037
Cl26 0.00013 -0.00024 0.00054
Cl27 -0.00023 -0.00043 -0.00107
Cl28 0.00090 -0.00024 0.00100
Cl29 0.00116 0.00001 -0.00002
Cl30 0.00053 -0.00049 0.00055
Cl31 -0.00107 0.00155 -0.00134
Cl32 0.00025 0.00298 -0.00016
Cl33 -0.00142 -0.00081 0.00028
Cl34 0.00056 0.00057 0.00003
Cl35 -0.00017 -0.00097 -0.00060
Cl36 -0.00151 -0.00069 0.00002
Br1 0.00017 0.00093 -0.00132
Br2 -0.00364 0.00532 0.01002
Br3 -0.00001 -0.00114 0.00016
Br4 -0.00501 0.00495 -0.00970
Br5 0.00050 0.00246 0.00042
Br6 -0.00093 -0.00194 -0.00118
Br7 -0.00013 0.00052 0.00055
Br8 0.00177 0.00008 -0.00181

Cl13 moved by 0.00060 -0.01499 0.00001; energy -82653.040218
Na1 -0.00128 0.00024 0.00079
Na2 -0.00036 -0.00045 0.00047
Al1 0.00061 0.00017 0.00020
Al2 0.00140 -0.00068 -0.00026
Al3 -0.00003 0.00024 -0.00183
Al4 -0.00016 -0.00100 -0.00150
Al5 -0.00125 0.00082 0.00046
Al6 0.00101 0.00135 0.00157
Ti1 0.00075 -0.00194 -0.00162
Ti2 -0.06119 -0.21396 0.00174
Ti3 0.00098 0.00312 0.00024
Ti4 0.00050 0.00231 0.00098
Ti5 -0.00040 0.00561 0.00065
Ti6 -0.00167 -0.00315 0.00083
Cl1 -0.00081 0.00076 -0.00131
Cl2 0.00061 -0.00099 -0.00139
Cl3 0.00011 0.00160 0.00029
Cl4 -0.00102 0.00013 -0.00048
Cl5 0.00043 0.00024 0.00008
Cl6 0.00001 -0.00026 -0.00033
Cl7 -0.00146 -0.00160 -0.00097
Cl8 -0.00061 0.00055 0.00006
Cl9 -0.00043 0.00054 0.00008
Cl10 -0.01347 0.00303 0.00049
Cl11 0.00102 0.00015 -0.00052
Cl12 0.00069 -0.00081 0.00018
Cl13 0.06641 0.22670 -0.00118
Cl14 -0.00094 -0.00003 0.00011
Cl15 0.00031 -0.00054 -0.00069
Cl16 -0.00002 0.00108 0.00052
Cl17 0.00058 -0.00132 -0.00056
Cl18 0.00076 0.00056 0.00012
Cl19 0.00104 0.00016 0.00001
Cl20 0.00050 0.00027 -0.00007
Cl21 -0.00042 -0.00029 0.00033
Cl22 -0.00006 -0.00143 0.00008
Cl23 -0.00009 -0.00066 -0.00045
Cl24 0.00034 -0.00009 0.00143
Cl25 -0.00009 -0.00028 -0.00008
Cl26 0.00026 -0.00068 0.00140
Cl27 0.00052 0.00094 0.00024
Cl28 -0.00048 0.00148 0.00060
Cl29 -0.00006 -0.00028 -0.00015
Cl30 0.00071 -0.00005 0.00078
Cl31 -0.00013 -0.00277 -0.00011
Cl32 -0.00156 -0.00275 -0.00019
Cl33 -0.00017 0.00026 -0.00133
Cl34 0.00074 -0.00043 -0.00056
Cl35 -0.00035 -0.00008 -0.00051
Cl36 -0.00123 -0.00053 -0.00036
Br1 0.00063 0.00009 0.00026
Br2 0.00402 -0.00634 -0.00997
Br3 0.00009 -0.00127 0.00023
Br4 0.00394 -0.00603 0.00943
Br5 0.00151 -0.00369 -0.00011
Br6 0.00146 0.00199 0.00051
Br7 0.00067 0.00044 0.00060
Br8 -0.00280 -0.00043 0.00082

Cl13 moved by -0.00103 -0.00151 0.01489; energy -82653.041723
Na1 -0.00134 -0.00018 0.00072
Na2 -0.00009 0.00038 0.00025
Al1 0.00051 -0.00057 -0.00011
Al2 -0.00080 0.00110 -0.00117
Al3 -0.00050 0.00033 -0.00076
Al4 0.00035 0.00031 -0.00150
Al5 -0.00081 -0.00037 0.00038
Al6 0.00105 -0.00004 -0.00032
Ti1 -0.00007 0.00037 0.00057
Ti2 -0.00859 -0.02535 0.01572
Ti3 0.00055 0.00164 0.00005
Ti4 -0.00016 0.00038 0.00026
Ti5 0.00005 0.00116 0.00040
Ti6 -0.00148 -0.00058 -0.00019
Cl1 0.00062 -0.00005 0.00270
Cl2 -0.00064 0.00028 0.00078
Cl3 -0.00030 0.00015 0.00080
Cl4 -0.00077 -0.00026 -0.00095
Cl5 0.00040 0.00048 -0.00008
Cl6 0.00010 -0.00033 0.00032
Cl7 -0.00095 -0.00078 -0.00048
Cl8 -0.00048 0.00087 0.00027
Cl9 -0.00068 0.00086 0.00016
Cl10 -0.00168 -0.00063 0.00017
Cl11 0.00085 -0.00015 -0.00037
Cl12 0.00066 -0.00063 0.00020
Cl13 0.00947 0.02747 -0.01762
Cl14 -0.00068 0.00026 -0.00017
Cl15 0.00011 -0.00010 -0.00011
Cl16 0.00047 -0.00005 0.00067
Cl17 0.00049 -0.00104 -0.00044
Cl18 0.00082 0.00080 0.00010
Cl19 0.00083 0.00059 -0.00007
Cl20 0.00040 0.00030 0.00001
Cl21 -0.00008 -0.00003 -0.00010
Cl22 0.00029 -0.00017 0.00009
Cl23 0.00002 0.00005 -0.00015
Cl24 0.00049 -0.00061 0.00200
Cl25 0.00000 -0.00051 0.00016
Cl26 0.00022 -0.00054 0.00112
Cl27 0.00021 0.00032 -0.00028
Cl28 -0.00005 0.00094 0.00085
Cl29 0.00050 -0.00017 -0.00012
Cl30 0.00066 -0.00030 0.00080
Cl31 -0.00052 -0.00050 -0.00033
Cl32 -0.00079 -0.00031 -0.00019
Cl33 -0.00060 -0.00017 -0.00078
Cl34 0.00067 -0.00001 -0.00034
Cl35 -0.00031 -0.00050 -0.00038
Cl36 -0.00141 -0.00053 -0.00013
Br1 0.00051 0.00043 -0.00039
Br2 0.00363 0.00359 -0.00365
Br3 0.00006 -0.00124 0.00026
Br4 -0.00256 -0.00533 -0.00104
Br5 0.00110 -0.00195 0.00059
Br6 0.00080 0.00086 0.00184
Br7 0.00034 0.00047 0.00059
Br8 -0.00082 -0.00040 -0.00061

Cl13 moved by 0.00103 0.00151 -0.01489; energy -82653.041719
Na1 -0.00136 -0.00026 0.00086
Na2 -0.00025 0.00040 0.00087
Al1 0.00051 -0.00067 0.00021
Al2 0.00014 0.00148 -0.00129
Al3 -0.00078 -0.00018 -0.00017
Al4 0.00038 0.00038 -0.00063
Al5 -0.00055 -0.00088 0.00034
Al6 0.00110 0.00027 0.00027
Ti1 0.00063 0.00025 0.00070
Ti2 0.00893 0.02767 -0.01676
Ti3 0.00054 0.00129 0.00026
Ti4 -0.00033 -0.00022 -0.00025
Ti5 0.00029 -0.00038 0.00037
Ti6 0.00000 0.00169 0.00118
Cl1 -0.00091 -0.00024 -0.00263
Cl2 0.00077 -0.00057 -0.00081
Cl3 0.00084 -0.00049 0.00000
Cl4 -0.00069 -0.00008 -0.00109
Cl5 0.00039 0.00060 -0.00023
Cl6 0.00007 -0.00032 0.00010
Cl7 -0.00091 -0.00069 -0.00047
Cl8 -0.00049 0.00089 0.00020
Cl9 -0.00072 0.00090 0.00016
Cl10 0.00207 -0.00006 0.00097
Cl11 -0.00103 0.00009 -0.00091
Cl12 0.00062 -0.00057 0.00009
Cl13 -0.00949 -0.02869 0.01806
Cl14 -0.00058 0.00033 -0.00026
Cl15 0.00001 0.00013 0.00025
Cl16 0.00007 -0.00007 0.00033
Cl17 0.00051 -0.00104 -0.00053
Cl18 0.00093 0.00096 0.00010
Cl19 0.00068 0.00079 -0.00013
Cl20 0.00032 0.00030 0.00013
Cl21 0.00014 0.00014 -0.00026
Cl22 0.00040 0.00021 0.00011
Cl23 -0.00004 -0.00011 -0.00021
Cl24 0.00043 -0.00046 0.00172
Cl25 -0.00029 -0.00024 -0.00062
Cl26 0.00017 -0.00038 0.00082
Cl27 0.00008 0.00019 -0.00055
Cl28 0.00048 0.00029 0.00075
Cl29 0.00059 -0.00009 -0.00006
Cl30 0.00058 -0.00025 0.00053
Cl31 -0.00069 -0.00078 -0.00115
Cl32 -0.00052 0.00054 -0.00015
Cl33 -0.00101 -0.00038 -0.00025
Cl34 0.00064 0.00016 -0.00019
Cl35 -0.00021 -0.00056 -0.00074
Cl36 -0.00134 -0.00068 -0.00021
Br1 0.00028 0.00060 -0.00068
Br2 -0.00333 -0.00460 0.00388
Br3 0.00002 -0.00116 0.00013
Br4 0.00138 0.00420 0.00058
Br5 0.00090 0.00066 -0.00023
Br6 -0.00030 -0.00085 -0.00266
Br7 0.00021 0.00049 0.00057
Br8 -0.00026 0.00005 -0.00037

Cl14 moved by 0.01500 0.00000 0.00001; energy -82653.040750
Na1 -0.00183 -0.00050 0.00194
Na2 -0.00014 0.00050 0.00071
Al1 -0.00126 0.00071 -0.00004
Al2 -0.00047 0.00142 -0.00078
Al3 -0.00046 -0.00015 0.00063
Al4 -0.00024 0.00064 -0.00120
Al5 -0.00084 -0.00077 0.00145
Al6 0.00120 0.00042 0.00092
Ti1 -0.00139 -0.00102 0.00194
Ti2 0.00059 0.00003 -0.00066
Ti3 0.13982 0.07900 -0.08834
Ti4 -0.00187 0.00224 -0.00008
Ti5 0.00396 0.00044 0.00018
Ti6 0.00013 -0.00070 -0.00039
Cl1 -0.00006 -0.00016 -0.00014
Cl2 0.00014 -0.00026 -0.00042
Cl3 0.00053 0.00074 0.00036
Cl4 -0.00074 -0.00002 -0.00118
Cl5 0.00040 0.00061 -0.00051
Cl6 0.00000 -0.00037 -0.00021
Cl7 0.00411 0.00571 0.00548
Cl8 0.00009 0.00078 0.00010
Cl9 0.00631 -0.00449 -0.00422
Cl10 -0.00028 -0.00033 0.00051
Cl11 0.00116 0.00050 -0.00081
Cl12 0.00213 -0.00191 0.00172
Cl13 0.00027 0.00023 0.00006
Cl14 -0.15093 -0.08046 0.08851
Cl15 0.00028 -0.00022 -0.00035
Cl16 0.00033 -0.00009 0.00027
Cl17 0.00125 -0.00133 -0.00080
Cl18 0.00085 0.00090 -0.00005
Cl19 0.00083 0.00075 -0.00034
Cl20 0.00094 -0.00018 0.00092
Cl21 0.00008 -0.00004 -0.00059
Cl22 0.00125 -0.00133 -0.00062
Cl23 -0.00009 -0.00029 -0.00061
Cl24 0.00059 -0.00051 0.00171
Cl25 -0.00021 -0.00032 -0.00012
Cl26 -0.00001 -0.00007 0.00026
Cl27 0.00021 0.00021 -0.00045
Cl28 -0.00037 0.00142 0.00109
Cl29 0.00130 -0.00079 -0.00062
Cl30 0.00079 -0.00030 0.00086
Cl31 -0.00085 -0.00042 -0.00101
Cl32 -0.00090 -0.00070 0.00000
Cl33 -0.00111 -0.00030 -0.00028
Cl34 0.00076 -0.00007 -0.00070
Cl35 0.00007 -0.00090 -0.00058
Cl36 -0.00148 -0.00069 -0.00029
Br1 0.00199 0.00233 -0.00123
Br2 -0.00008 -0.00027 0.00056
Br3 -0.00763 0.00197 -0.00497
Br4 -0.00059 -0.00049 -0.00028
Br5 0.00335 -0.00145 0.00399
Br6 0.00034 0.00045 -0.00016
Br7 -0.00193 0.00041 -0.00001
Br8 -0.00024 -0.00050 -0.00107

Cl14 moved by -0.01500 0.00000 -0.00001; energy -82653.040796
Na1 -0.00087 0.00005 -0.00035
Na2 -0.00020 0.00028 0.00041
Al1 0.00228 -0.00196 0.00016
Al2 -0.00019 0.00116 -0.00168
Al3 -0.00081 0.00031 -0.00157
Al4 0.00096 0.00005 -0.00094
Al5 -0.00052 -0.00047 -0.00071
Al6 0.00094 -0.00019 -0.00096
Ti1 0.00194 0.00165 -0.00071
Ti2 -0.00061 0.00108 -0.00007
Ti3 -0.13337 -0.07159 0.08370
Ti4 0.00135 -0.00211 0.00008
Ti5 -0.00363 0.00041 0.00069
Ti6 -0.00163 0.00175 0.00137
Cl1 -0.00025 -0.00012 0.00008
Cl2 0.00001 -0.00004 0.00037
Cl3 -0.00001 -0.00106 0.00045
Cl4 -0.00072 -0.00031 -0.00086
Cl5 0.00038 0.00048 0.00019
Cl6 0.00017 -0.00029 0.00063
Cl7 -0.00591 -0.00712 -0.00637
Cl8 -0.00108 0.00098 0.00036
Cl9 -0.00760 0.00621 0.00447
Cl10 0.00058 -0.00034 0.00063
Cl11 -0.00130 -0.00057 -0.00047
Cl12 -0.00089 0.00072 -0.00148
Cl13 0.00013 -0.00039 0.00009
Cl14 0.14439 0.07664 -0.08399
Cl15 -0.00015 0.00025 0.00049
Cl16 0.00020 -0.00001 0.00072
Cl17 -0.00025 -0.00075 -0.00017
Cl18 0.00090 0.00086 0.00025
Cl19 0.00068 0.00062 0.00014
Cl20 -0.00022 0.00077 -0.00078
Cl21 -0.00003 0.00014 0.00023
Cl22 -0.00060 0.00141 0.00085
Cl23 0.00007 0.00023 0.00024
Cl24 0.00034 -0.00056 0.00202
Cl25 -0.00008 -0.00043 -0.00033
Cl26 0.00040 -0.00085 0.00168
Cl27 0.00008 0.00030 -0.00038
Cl28 0.00078 -0.00017 0.00051
Cl29 -0.00018 0.00052 0.00045
Cl30 0.00045 -0.00025 0.00048
Cl31 -0.00036 -0.00087 -0.00048
Cl32 -0.00043 0.00090 -0.00034
Cl33 -0.00048 -0.00024 -0.00077
Cl34 0.00055 0.00021 0.00017
Cl35 -0.00060 -0.00016 -0.00054
Cl36 -0.00126 -0.00052 -0.00006
Br1 -0.00125 -0.00139 0.00019
Br2 0.00038 -0.00067 -0.00035
Br3 0.00754 -0.00439 0.00536
Br4 -0.00056 -0.00053 -0.00015
Br5 -0.00127 0.00007 -0.00361
Br6 0.00018 -0.00042 -0.00055
Br7 0.00251 0.00055 0.00113
Br8 -0.00085 0.00015 0.00011

Cl14 moved by -0.00060 0.01499 -0.00001; energy -82653.041458
Na1 -0.00184 -0.00037 0.00176
Na2 -0.00014 0.00040 0.00063
Al1 -0.00041 0.00047 -0.00007
Al2 -0.00038 0.00129 -0.00098
Al3 -0.00049 -0.00012 0.00029
Al4 0.00001 0.00044 -0.00112
Al5 -0.00073 -0.00062 0.00108
Al6 0.00111 0.00041 0.00048
Ti1 -0.00025 -0.00027 0.00098
Ti2 0.00019 0.00005 -0.00062
Ti3 0.06873 0.06110 -0.04592
Ti4 0.00032 0.00215 -0.00021
Ti5 0.00103 0.00136 0.00137
Ti6 -0.00034 -0.00054 0.00004
Cl1 -0.00012 -0.00013 -0.00010
Cl2 0.00012 -0.00021 -0.00024
Cl3 0.00043 0.00042 0.00039
Cl4 -0.00074 -0.00003 -0.00112
Cl5 0.00043 0.00056 -0.00036
Cl6 0.00005 -0.00039 -0.00003
Cl7 0.00295 0.00292 0.00032
Cl8 -0.00021 0.00074 0.00015
Cl9 -0.00034 -0.00977 0.00025
Cl10 0.00000 -0.00030 0.00056
Cl11 0.00070 0.00113 -0.00124
Cl12 0.00104 -0.00118 0.00052
Cl13 0.00029 0.00023 0.00008
Cl14 -0.07407 -0.05957 0.05123
Cl15 0.00003 -0.00003 0.00005
Cl16 0.00029 -0.00005 0.00039
Cl17 0.00109 -0.00137 -0.00070
Cl18 0.00082 0.00087 0.00000
Cl19 0.00080 0.00071 -0.00027
Cl20 0.00066 0.00004 0.00049
Cl21 0.00006 -0.00001 -0.00044
Cl22 0.00008 -0.00110 0.00015
Cl23 -0.00007 -0.00027 -0.00049
Cl24 0.00054 -0.00051 0.00175
Cl25 -0.00020 -0.00031 -0.00023
Cl26 0.00002 -0.00016 0.00044
Cl27 0.00019 0.00025 -0.00044
Cl28 -0.00017 0.00115 0.00100
Cl29 -0.00049 0.00111 0.00094
Cl30 0.00070 -0.00026 0.00075
Cl31 -0.00079 -0.00039 -0.00126
Cl32 -0.00091 -0.00068 -0.00010
Cl33 -0.00086 -0.00024 -0.00047
Cl34 0.00070 -0.00005 -0.00056
Cl35 -0.00004 -0.00078 -0.00060
Cl36 -0.00142 -0.00065 -0.00023
Br1 0.00139 0.00167 -0.00100
Br2 -0.00001 -0.00033 0.00042
Br3 0.00121 0.00218 -0.00570
Br4 -0.00058 -0.00050 -0.00023
Br5 0.00010 -0.00079 -0.00131
Br6 0.00049 0.00012 -0.00017
Br7 -0.00052 0.00048 0.00045
Br8 -0.00047 -0.00025 -0.00068

Cl14 moved by 0.00060 -0.01499 0.00001; energy -82653.041447
Na1 -0.00086 -0.00008 -0.00018
Na2 -0.00020 0.00037 0.00048
Al1 0.00142 -0.00170 0.00016
Al2 -0.00029 0.00128 -0.00148
Al3 -0.00079 0.00028 -0.00123
Al4 0.00071 0.00025 -0.00102
Al5 -0.00064 -0.00062 -0.00036
Al6 0.00104 -0.00018 -0.00053
Ti1 0.00084 0.00090 0.00027
Ti2 -0.00021 0.00108 -0.00010
Ti3 -0.06609 -0.05834 0.04529
Ti4 -0.00085 -0.00197 0.00025
Ti5 -0.00070 -0.00056 -0.00059
Ti6 -0.00116 0.00164 0.00095
Cl1 -0.00020 -0.00015 0.00004
Cl2 0.00003 -0.00009 0.00019
Cl3 0.00008 -0.00076 0.00042
Cl4 -0.00073 -0.00031 -0.00091
Cl5 0.00036 0.00052 0.00005
Cl6 0.00012 -0.00027 0.00045
Cl7 -0.00476 -0.00439 -0.00134
Cl8 -0.00077 0.00103 0.00032
Cl9 -0.00104 0.01147 0.00007
Cl10 0.00030 -0.00037 0.00058
Cl11 -0.00090 -0.00126 0.00000
Cl12 0.00025 -0.00002 -0.00022
Cl13 0.00010 -0.00041 0.00007
Cl14 0.07116 0.06039 -0.05064
Cl15 0.00009 0.00006 0.00008
Cl16 0.00024 -0.00005 0.00061
Cl17 -0.00008 -0.00071 -0.00026
Cl18 0.00092 0.00089 0.00021
Cl19 0.00071 0.00067 0.00007
Cl20 0.00006 0.00055 -0.00035
Cl21 -0.00001 0.00011 0.00009
Cl22 0.00062 0.00115 0.00005
Cl23 0.00005 0.00021 0.00012
Cl24 0.00038 -0.00056 0.00198
Cl25 -0.00009 -0.00044 -0.00022
Cl26 0.00037 -0.00077 0.00150
Cl27 0.00011 0.00026 -0.00039
Cl28 0.00060 0.00009 0.00060
Cl29 0.00160 -0.00133 -0.00109
Cl30 0.00053 -0.00029 0.00059
Cl31 -0.00041 -0.00090 -0.00022
Cl32 -0.00040 0.00091 -0.00025
Cl33 -0.00074 -0.00031 -0.00058
Cl34 0.00060 0.00020 0.00003
Cl35 -0.00048 -0.00028 -0.00052
Cl36 -0.00132 -0.00057 -0.00011
Br1 -0.00063 -0.00068 -0.00006
Br2 0.00032 -0.00061 -0.00021
Br3 -0.00105 -0.00456 0.00603
Br4 -0.00057 -0.00051 -0.00019
Br5 0.00190 -0.00052 0.00168
Br6 0.00002 -0.00010 -0.00055
Br7 0.00108 0.00048 0.00069
Br8 -0.00062 -0.00009 -0.00028

Cl14 moved by -0.00103 -0.00151 0.01489; energy -82653.041119
Na1 -0.00072 0.00000 -0.00056
Na2 -0.00015 0.00026 0.00039
Al1 0.00184 -0.00154 -0.00015
Al2 -0.00029 0.00116 -0.00176
Al3 -0.00083 0.00029 -0.00170
Al4 0.00084 0.00006 -0.00097
Al5 -0.00063 -0.00053 -0.00086
Al6 0.00092 -0.00009 -0.00123
Ti1 0.00120 0.00141 -0.00032
Ti2 -0.00044 0.00115 -0.00009
Ti3 -0.09508 -0.05629 0.08290
Ti4 0.00105 -0.00168 0.00033
Ti5 -0.00108 -0.00067 -0.00087
Ti6 -0.00138 0.00162 0.00146
Cl1 -0.00022 -0.00014 0.00010
Cl2 -0.00001 -0.00005 0.00045
Cl3 0.00003 -0.00094 0.00044
Cl4 -0.00072 -0.00031 -0.00083
Cl5 0.00034 0.00042 0.00026
Cl6 0.00020 -0.00034 0.00071
Cl7 -0.00224 -0.00575 -0.01111
Cl8 -0.00082 0.00101 0.00050
Cl9 -0.00599 0.00584 0.00305
Cl10 0.00046 -0.00033 0.00062
Cl11 -0.00090 -0.00111 -0.00004
Cl12 0.00048 -0.00013 0.00031
Cl13 0.00009 -0.00047 0.00008
Cl14 0.10095 0.06481 -0.08826
Cl15 -0.00010 0.00020 0.00040
Cl16 0.00021 -0.00001 0.00074
Cl17 -0.00021 -0.00085 -0.00024
Cl18 0.00093 0.00088 0.00028
Cl19 0.00069 0.00064 0.00017
Cl20 -0.00013 0.00074 -0.00070
Cl21 -0.00004 0.00016 0.00027
Cl22 -0.00008 0.00113 0.00052
Cl23 0.00006 0.00020 0.00030
Cl24 0.00037 -0.00057 0.00203
Cl25 -0.00013 -0.00037 -0.00042
Cl26 0.00045 -0.00090 0.00178
Cl27 0.00010 0.00030 -0.00037
Cl28 0.00072 -0.00010 0.00053
Cl29 -0.00017 0.00075 0.00043
Cl30 0.00048 -0.00025 0.00050
Cl31 -0.00028 -0.00105 0.00006
Cl32 -0.00035 0.00118 -0.00040
Cl33 -0.00053 -0.00024 -0.00074
Cl34 0.00057 0.00024 0.00022
Cl35 -0.00055 -0.00020 -0.00054
Cl36 -0.00124 -0.00051 -0.00004
Br1 0.00027 -0.00019 0.00007
Br2 0.00037 -0.00070 -0.00036
Br3 -0.00127 -0.00666 0.00769
Br4 -0.00055 -0.00053 -0.00014
Br5 0.00261 -0.00093 0.00232
Br6 0.00008 -0.00033 -0.00056
Br7 0.00152 0.00031 0.00354
Br8 -0.00064 -0.00001 -0.00016

Cl14 moved by 0.00103 0.00151 -0.01489; energy -82653.041117
Na1 -0.00198 -0.00045 0.00214
Na2 -0.00019 0.00051 0.00072
Al1 -0.00084 0.00036 0.00021
Al2 -0.00038 0.00141 -0.00071
Al3 -0.00044 -0.00014 0.00075
Al4 -0.00012 0.00062 -0.00117
Al5 -0.00074 -0.00070 0.00157
Al6 0.00122 0.00032 0.00116
Ti1 -0.00061 -0.00078 0.00158
Ti2 0.00042 -0.00004 -0.00063
Ti3 0.10020 0.06149 -0.08377
Ti4 -0.00154 0.00183 -0.00030
Ti5 0.00139 0.00149 0.00166
Ti6 -0.00011 -0.00056 -0.00046
Cl1 -0.00009 -0.00015 -0.00016
Cl2 0.00016 -0.00026 -0.00049
Cl3 0.00049 0.00062 0.00037
Cl4 -0.00075 -0.00002 -0.00120
Cl5 0.00045 0.00066 -0.00056
Cl6 -0.00003 -0.00032 -0.00027
Cl7 0.00035 0.00432 0.01029
Cl8 -0.00015 0.00075 -0.00002
Cl9 0.00462 -0.00409 -0.00275
Cl10 -0.00016 -0.00034 0.00052
Cl11 0.00072 0.00101 -0.00122
Cl12 0.00081 -0.00109 0.00000
Cl13 0.00031 0.00030 0.00007
Cl14 -0.10635 -0.06665 0.08884
Cl15 0.00023 -0.00017 -0.00027
Cl16 0.00032 -0.00010 0.00026
Cl17 0.00122 -0.00124 -0.00072
Cl18 0.00081 0.00088 -0.00007
Cl19 0.00082 0.00074 -0.00037
Cl20 0.00085 -0.00015 0.00083
Cl21 0.00009 -0.00005 -0.00062
Cl22 0.00076 -0.00107 -0.00032
Cl23 -0.00008 -0.00026 -0.00067
Cl24 0.00055 -0.00050 0.00170
Cl25 -0.00016 -0.00037 -0.00004
Cl26 -0.00006 -0.00002 0.00016
Cl27 0.00020 0.00021 -0.00046
Cl28 -0.00030 0.00134 0.00108
Cl29 0.00126 -0.00100 -0.00060
Cl30 0.00076 -0.00029 0.00083
Cl31 -0.00092 -0.00025 -0.00153
Cl32 -0.00096 -0.00095 0.00005
Cl33 -0.00106 -0.00031 -0.00032
Cl34 0.00073 -0.00010 -0.00074
Cl35 0.00003 -0.00085 -0.00058
Cl36 -0.00150 -0.00070 -0.00030
Br1 0.00053 0.00120 -0.00114
Br2 -0.00006 -0.00024 0.00057
Br3 0.00145 0.00440 -0.00744
Br4 -0.00060 -0.00048 -0.00029
Br5 -0.00056 -0.00042 -0.00196
Br6 0.00044 0.00035 -0.00015
Br7 -0.00093 0.00064 -0.00222
Br8 -0.00044 -0.00034 -0.00080

Cl15 moved by 0.01500 0.00000 0.00001; energy -82653.041567
Na1 -0.00136 -0.00030 0.00106
Na2 -0.00017 0.00043 0.00076
Al1 0.00035 -0.00059 0.00076
Al2 -0.00058 0.00168 -0.00043
Al3 0.00030 -0.00025 0.00014
Al4 0.00038 0.00027 -0.00045
Al5 -0.00092 -0.00157 0.00139
Al6 0.00122 0.00018 0.00020
Ti1 0.00033 0.00104 0.00035
Ti2 -0.00051 0.00086 -0.00038
Ti3 0.00015 0.00184 0.00078
Ti4 0.04010 -0.03183 -0.05797
Ti5 -0.00047 -0.00101 -0.00029
Ti6 -0.00111 0.00017 0.00063
Cl1 -0.00002 -0.00020 -0.00016
Cl2 0.00007 -0.00022 -0.00008
Cl3 0.00011 -0.00061 0.00043
Cl4 -0.00087 -0.00022 -0.00121
Cl5 0.00048 0.00079 -0.00055
Cl6 0.00005 -0.00032 0.00007
Cl7 -0.00093 -0.00098 -0.00072
Cl8 -0.00052 0.00083 0.00004
Cl9 -0.00054 0.00071 0.00007
Cl10 0.00166 0.00036 0.00057
Cl11 -0.00012 -0.00006 -0.00060
Cl12 0.00060 -0.00058 -0.00009
Cl13 0.00014 -0.00033 0.00010
Cl14 -0.00042 0.00027 -0.00037
Cl15 -0.04179 0.03414 0.06188
Cl16 0.00054 -0.00030 0.00003
Cl17 0.00055 -0.00115 -0.00074
Cl18 0.00069 0.00114 -0.00011
Cl19 0.00091 0.00078 -0.00023
Cl20 -0.00378 0.00528 -0.00188
Cl21 0.00035 0.00014 0.00025
Cl22 -0.00306 -0.00472 0.00309
Cl23 -0.00005 -0.00005 -0.00025
Cl24 0.00054 -0.00043 0.00153
Cl25 -0.00019 -0.00027 -0.00043
Cl26 0.00002 -0.00031 0.00073
Cl27 0.00010 0.00020 -0.00060
Cl28 0.00016 0.00070 0.00086
Cl29 0.00444 -0.00322 -0.00598
Cl30 0.00051 -0.00014 0.00039
Cl31 -0.00059 -0.00066 -0.00072
Cl32 0.00099 0.00244 -0.00015
Cl33 -0.00045 -0.00018 -0.00067
Cl34 0.00056 0.00062 -0.00048
Cl35 -0.00025 -0.00056 -0.00068
Cl36 -0.00146 -0.00079 -0.00028
Br1 0.00049 0.00031 -0.00024
Br2 0.00160 -0.00115 0.00027
Br3 0.00002 -0.00115 0.00000
Br4 0.00034 -0.00098 -0.00014
Br5 0.00080 -0.00046 0.00072
Br6 0.00035 0.00011 -0.00026
Br7 0.00083 0.00057 0.00058
Br8 -0.00051 -0.00029 -0.00050

Cl15 moved by -0.01500 0.00000 -0.00001; energy -82653.041562
Na1 -0.00134 -0.00014 0.00052
Na2 -0.00017 0.00034 0.00035
Al1 0.00067 -0.00064 -0.00067
Al2 -0.00008 0.00089 -0.00205
Al3 -0.00159 0.00041 -0.00106
Al4 0.00034 0.00042 -0.00170
Al5 -0.00044 0.00035 -0.00068
Al6 0.00093 0.00005 -0.00025
Ti1 0.00024 -0.00044 0.00091
Ti2 0.00054 0.00024 -0.00035
Ti3 0.00094 0.00110 -0.00046
Ti4 -0.04120 0.03167 0.05743
Ti5 0.00082 0.00185 0.00108
Ti6 -0.00038 0.00090 0.00036
Cl1 -0.00029 -0.00008 0.00010
Cl2 0.00008 -0.00008 0.00003
Cl3 0.00041 0.00028 0.00039
Cl4 -0.00059 -0.00012 -0.00082
Cl5 0.00031 0.00029 0.00024
Cl6 0.00012 -0.00033 0.00035
Cl7 -0.00094 -0.00050 -0.00022
Cl8 -0.00045 0.00094 0.00044
Cl9 -0.00085 0.00106 0.00025
Cl10 -0.00136 -0.00100 0.00057
Cl11 -0.00005 -0.00001 -0.00068
Cl12 0.00068 -0.00063 0.00038
Cl13 0.00026 0.00017 0.00005
Cl14 -0.00085 0.00032 -0.00006
Cl15 0.04252 -0.03375 -0.06105
Cl16 -0.00001 0.00020 0.00098
Cl17 0.00046 -0.00093 -0.00022
Cl18 0.00107 0.00062 0.00032
Cl19 0.00060 0.00059 0.00003
Cl20 0.00451 -0.00467 0.00207
Cl21 -0.00027 -0.00005 -0.00060
Cl22 0.00377 0.00479 -0.00286
Cl23 0.00003 -0.00001 -0.00012
Cl24 0.00038 -0.00065 0.00220
Cl25 -0.00009 -0.00048 -0.00001
Cl26 0.00037 -0.00061 0.00121
Cl27 0.00019 0.00031 -0.00023
Cl28 0.00026 0.00054 0.00074
Cl29 -0.00327 0.00285 0.00560
Cl30 0.00072 -0.00041 0.00095
Cl31 -0.00061 -0.00063 -0.00076
Cl32 -0.00237 -0.00230 -0.00019
Cl33 -0.00115 -0.00037 -0.00038
Cl34 0.00075 -0.00048 -0.00005
Cl35 -0.00028 -0.00049 -0.00044
Cl36 -0.00128 -0.00042 -0.00006
Br1 0.00030 0.00071 -0.00083
Br2 -0.00136 0.00024 -0.00007
Br3 0.00006 -0.00126 0.00039
Br4 -0.00153 -0.00002 -0.00028
Br5 0.00121 -0.00088 -0.00037
Br6 0.00016 -0.00008 -0.00046
Br7 -0.00028 0.00039 0.00057
Br8 -0.00057 -0.00006 -0.00047

Cl15 moved by -0.00060 0.01499 -0.00001; energy -82653.041385
Na1 -0.00135 -0.00006 0.00042
Na2 -0.00018 0.00028 0.00027
Al1 0.00069 -0.00062 -0.00090
Al2 -0.00008 0.00073 -0.00223
Al3 -0.00171 0.00044 -0.00159
Al4 0.00032 0.00037 -0.00188
Al5 -0.00051 0.00125 -0.00062
Al6 0.00090 -0.00010 -0.00034
Ti1 -0.00016 -0.00199 0.00094
Ti2 -0.00061 0.00017 0.00069
Ti3 0.00084 0.00092 -0.00086
Ti4 -0.03334 0.06265 0.08014
Ti5 0.00061 0.00074 0.00122
Ti6 -0.00055 0.00097 0.00048
Cl1 -0.00031 -0.00003 0.00014
Cl2 0.00007 -0.00001 0.00008
Cl3 0.00074 0.00290 -0.00030
Cl4 -0.00063 -0.00010 -0.00081
Cl5 0.00029 0.00019 0.00029
Cl6 0.00012 -0.00030 0.00040
Cl7 -0.00085 -0.00035 -0.00015
Cl8 -0.00044 0.00094 0.00049
Cl9 -0.00094 0.00115 0.00032
Cl10 0.00167 0.00004 0.00048
Cl11 0.00019 0.00000 -0.00069
Cl12 0.00069 -0.00063 0.00047
Cl13 0.00039 0.00049 0.00003
Cl14 -0.00088 0.00024 -0.00004
Cl15 0.03527 -0.06474 -0.08418
Cl16 -0.00002 0.00082 0.00139
Cl17 0.00045 -0.00092 -0.00015
Cl18 0.00106 0.00041 0.00041
Cl19 0.00058 0.00043 0.00012
Cl20 0.00564 -0.00700 0.00297
Cl21 0.00029 -0.00026 -0.00014
Cl22 -0.00041 0.00589 0.00457
Cl23 0.00004 0.00004 -0.00012
Cl24 0.00037 -0.00066 0.00227
Cl25 -0.00009 -0.00048 0.00000
Cl26 0.00042 -0.00070 0.00139
Cl27 0.00022 0.00035 -0.00015
Cl28 0.00034 0.00044 0.00067
Cl29 -0.00665 -0.00138 -0.00123
Cl30 0.00075 -0.00043 0.00103
Cl31 -0.00076 -0.00046 -0.00109
Cl32 0.00005 0.00028 -0.00033
Cl33 -0.00112 -0.00037 -0.00034
Cl34 0.00087 0.00044 -0.00104
Cl35 -0.00029 -0.00045 -0.00041
Cl36 -0.00123 -0.00030 -0.00001
Br1 0.00017 0.00098 -0.00117
Br2 -0.00042 -0.00048 -0.00075
Br3 0.00011 -0.00133 0.00053
Br4 -0.00118 -0.00008 -0.00050
Br5 0.00119 -0.00071 -0.00010
Br6 0.00017 -0.00010 -0.00046
Br7 -0.00009 0.00041 0.00058
Br8 -0.00069 0.00010 -0.00018

Cl15 moved by 0.00060 -0.01499 0.00001; energy -82653.041384
Na1 -0.00135 -0.00039 0.00116
Na2 -0.00016 0.00049 0.00084
Al1 0.00033 -0.00061 0.00100
Al2 -0.00058 0.00184 -0.00026
Al3 0.00043 -0.00026 0.00065
Al4 0.00040 0.00032 -0.00027
Al5 -0.00087 -0.00246 0.00140
Al6 0.00124 0.00032 0.00029
Ti1 0.00072 0.00256 0.00031
Ti2 0.00058 0.00094 -0.00140
Ti3 0.00025 0.00202 0.00116
Ti4 0.03379 -0.06261 -0.08245
Ti5 -0.00028 0.00004 -0.00044
Ti6 -0.00095 0.00010 0.00052
Cl1 0.00000 -0.00025 -0.00019
Cl2 0.00008 -0.00029 -0.00013
Cl3 -0.00022 -0.00311 0.00107
Cl4 -0.00083 -0.00024 -0.00122
Cl5 0.00049 0.00090 -0.00061
Cl6 0.00005 -0.00035 0.00002
Cl7 -0.00101 -0.00112 -0.00079
Cl8 -0.00053 0.00082 -0.00002
Cl9 -0.00046 0.00062 0.00000
Cl10 -0.00133 -0.00070 0.00066
Cl11 -0.00034 -0.00007 -0.00058
Cl12 0.00059 -0.00057 -0.00018
Cl13 0.00002 -0.00065 0.00012
Cl14 -0.00038 0.00035 -0.00039
Cl15 -0.03603 0.06486 0.08678
Cl16 0.00055 -0.00089 -0.00035
Cl17 0.00055 -0.00116 -0.00081
Cl18 0.00068 0.00133 -0.00022
Cl19 0.00093 0.00095 -0.00033
Cl20 -0.00498 0.00763 -0.00281
Cl21 -0.00024 0.00035 -0.00023
Cl22 0.00116 -0.00597 -0.00456
Cl23 -0.00006 -0.00009 -0.00025
Cl24 0.00056 -0.00042 0.00146
Cl25 -0.00019 -0.00026 -0.00045
Cl26 -0.00003 -0.00023 0.00055
Cl27 0.00007 0.00016 -0.00067
Cl28 0.00009 0.00080 0.00093
Cl29 0.00772 0.00112 0.00108
Cl30 0.00048 -0.00011 0.00031
Cl31 -0.00045 -0.00083 -0.00040
Cl32 -0.00137 -0.00004 -0.00002
Cl33 -0.00047 -0.00017 -0.00071
Cl34 0.00044 -0.00034 0.00050
Cl35 -0.00023 -0.00061 -0.00071
Cl36 -0.00150 -0.00090 -0.00033
Br1 0.00062 0.00004 0.00010
Br2 0.00072 -0.00046 0.00094
Br3 -0.00003 -0.00108 -0.00013
Br4 0.00002 -0.00094 0.00007
Br5 0.00082 -0.00062 0.00047
Br6 0.00035 0.00013 -0.00026
Br7 0.00065 0.00055 0.00058
Br8 -0.00040 -0.00044 -0.00078

Cl15 moved by -0.00103 -0.00151 0.01489; energy -82653.040716
Na1 -0.00138 0.00006 0.00001
Na2 -0.00020 0.00023 0.00000
Al1 0.00101 -0.00063 -0.00194
Al2 0.00029 0.00038 -0.00311
Al3 -0.00214 -0.00001 -0.00302
Al4 0.00031 0.00046 -0.00273
Al5 0.00012 0.00130 -0.00264
Al6 0.00070 0.00010 -0.00058
Ti1 0.00025 -0.00139 0.00151
Ti2 0.00021 -0.00013 0.00241
Ti3 0.00101 0.00049 -0.00152
Ti4 -0.05512 0.07132 0.15169
Ti5 0.00082 0.00206 0.00213
Ti6 -0.00008 0.00143 -0.00012
Cl1 -0.00049 0.00001 0.00028
Cl2 0.00011 0.00000 0.00008
Cl3 0.00060 0.00013 0.00083
Cl4 -0.00053 0.00016 -0.00060
Cl5 0.00017 -0.00013 0.00102
Cl6 0.00018 -0.00037 0.00059
Cl7 -0.00079 -0.00008 0.00011
Cl8 -0.00042 0.00100 0.00077
Cl9 -0.00110 0.00132 0.00041
Cl10 0.00051 -0.00060 0.00040
Cl11 -0.00008 0.00004 -0.00073
Cl12 0.00074 -0.00068 0.00079
Cl13 0.00034 0.00063 -0.00001
Cl14 -0.00104 0.00027 0.00008
Cl15 0.05894 -0.07587 -0.15904
Cl16 -0.00031 0.00081 0.00179
Cl17 0.00039 -0.00075 0.00023
Cl18 0.00123 0.00033 0.00189
Cl19 0.00032 0.00045 0.00029
Cl20 0.00253 -0.00224 0.01026
Cl21 0.00129 -0.00037 0.00106
Cl22 0.00554 0.01103 -0.00349
Cl23 0.00009 -0.00006 -0.00005
Cl24 0.00026 -0.00081 0.00268
Cl25 0.00000 -0.00066 0.00038
Cl26 0.00056 -0.00083 0.00190
Cl27 0.00029 0.00043 0.00009
Cl28 0.00031 0.00045 0.00066
Cl29 -0.01140 -0.00145 -0.00201
Cl30 0.00089 -0.00058 0.00138
Cl31 -0.00078 -0.00043 -0.00118
Cl32 -0.00127 -0.00165 -0.00041
Cl33 -0.00151 -0.00052 -0.00009
Cl34 0.00054 -0.00213 0.00138
Cl35 -0.00031 -0.00041 -0.00023
Cl36 -0.00116 -0.00019 0.00008
Br1 0.00016 0.00100 -0.00124
Br2 0.00050 -0.00138 -0.00073
Br3 0.00016 -0.00142 0.00077
Br4 -0.00191 0.00050 -0.00118
Br5 0.00154 -0.00096 -0.00080
Br6 0.00007 -0.00019 -0.00053
Br7 -0.00040 0.00051 0.00058
Br8 -0.00052 0.00002 -0.00055

Cl15 moved by 0.00103 0.00151 -0.01489; energy -82653.040681
Na1 -0.00132 -0.00050 0.00157
Na2 -0.00014 0.00054 0.00111
Al1 0.00002 -0.00059 0.00203
Al2 -0.00095 0.00219 0.00063
Al3 0.00084 0.00015 0.00207
Al4 0.00042 0.00022 0.00057
Al5 -0.00147 -0.00251 0.00333
Al6 0.00144 0.00014 0.00053
Ti1 0.00034 0.00207 -0.00024
Ti2 -0.00021 0.00125 -0.00305
Ti3 0.00007 0.00245 0.00182
Ti4 0.05817 -0.07635 -0.15871
Ti5 -0.00048 -0.00126 -0.00135
Ti6 -0.00141 -0.00035 0.00109
Cl1 0.00017 -0.00030 -0.00034
Cl2 0.00004 -0.00030 -0.00014
Cl3 -0.00011 -0.00049 -0.00002
Cl4 -0.00093 -0.00049 -0.00143
Cl5 0.00062 0.00121 -0.00132
Cl6 -0.00002 -0.00029 -0.00017
Cl7 -0.00108 -0.00139 -0.00105
Cl8 -0.00056 0.00076 -0.00029
Cl9 -0.00030 0.00044 -0.00008
Cl10 -0.00024 -0.00007 0.00074
Cl11 -0.00010 -0.00011 -0.00055
Cl12 0.00054 -0.00053 -0.00050
Cl13 0.00006 -0.00081 0.00016
Cl14 -0.00023 0.00032 -0.00051
Cl15 -0.06237 0.08118 0.16612
Cl16 0.00084 -0.00090 -0.00078
Cl17 0.00061 -0.00133 -0.00119
Cl18 0.00053 0.00142 -0.00161
Cl19 0.00118 0.00093 -0.00049
Cl20 -0.00180 0.00282 -0.01037
Cl21 -0.00121 0.00046 -0.00140
Cl22 -0.00497 -0.01109 0.00382
Cl23 -0.00011 0.00000 -0.00032
Cl24 0.00066 -0.00026 0.00105
Cl25 -0.00029 -0.00009 -0.00082
Cl26 -0.00017 -0.00009 0.00004
Cl27 0.00000 0.00008 -0.00091
Cl28 0.00011 0.00079 0.00095
Cl29 0.01262 0.00125 0.00192
Cl30 0.00035 0.00003 -0.00004
Cl31 -0.00043 -0.00086 -0.00031
Cl32 -0.00004 0.00189 0.00006
Cl33 -0.00009 -0.00003 -0.00095
Cl34 0.00077 0.00222 -0.00189
Cl35 -0.00022 -0.00065 -0.00088
Cl36 -0.00157 -0.00102 -0.00042
Br1 0.00064 0.00001 0.00018
Br2 -0.00017 0.00041 0.00090
Br3 -0.00007 -0.00099 -0.00037
Br4 0.00072 -0.00149 0.00072
Br5 0.00047 -0.00037 0.00116
Br6 0.00045 0.00022 -0.00018
Br7 0.00096 0.00045 0.00058
Br8 -0.00055 -0.00037 -0.00044

Cl16 moved by 0.01500 0.00000 0.00001; energy -82653.041440
Na1 -0.00151 -0.00007 0.00076
Na2 -0.00148 -0.00056 0.00113
Al1 0.00103 -0.00025 0.00034
Al2 0.04360 -0.03880 -0.06743
Al3 -0.00054 0.00171 -0.00053
Al4 0.00099 -0.00012 -0.00032
Al5 -0.00025 -0.00009 0.00025
Al6 0.00149 -0.00109 -0.00170
Ti1 -0.00004 -0.00070 0.00132
Ti2 -0.00059 0.00071 -0.00162
Ti3 0.00038 0.00157 0.00031
Ti4 -0.00058 0.00039 0.00077
Ti5 -0.00015 0.00056 0.00002
Ti6 -0.00092 0.00048 0.00064
Cl1 0.00944 -0.00497 -0.00816
Cl2 0.00318 0.00247 0.00098
Cl3 0.00042 0.00036 0.00009
Cl4 0.00322 -0.00261 0.00150
Cl5 0.00024 0.00035 0.00002
Cl6 0.00033 -0.00039 0.00053
Cl7 -0.00094 -0.00077 -0.00050
Cl8 -0.00074 0.00058 -0.00002
Cl9 -0.00061 0.00079 0.00011
Cl10 0.00154 -0.00052 0.00029
Cl11 0.00014 -0.00002 -0.00064
Cl12 0.00055 -0.00064 0.00007
Cl13 0.00070 0.00022 0.00034
Cl14 -0.00057 0.00032 -0.00026
Cl15 0.00034 -0.00026 -0.00053
Cl16 -0.05915 0.04334 0.07134
Cl17 0.00049 -0.00119 -0.00059
Cl18 0.00070 0.00048 0.00006
Cl19 0.00057 0.00063 -0.00005
Cl20 0.00026 0.00040 -0.00013
Cl21 0.00016 -0.00015 -0.00037
Cl22 0.00031 -0.00014 0.00008
Cl23 -0.00015 0.00001 -0.00003
Cl24 -0.00215 -0.00100 0.00136
Cl25 -0.00014 -0.00032 -0.00031
Cl26 0.00027 -0.00082 0.00126
Cl27 0.00013 0.00057 -0.00059
Cl28 0.00025 0.00060 0.00079
Cl29 0.00080 -0.00012 -0.00009
Cl30 0.00049 -0.00019 0.00055
Cl31 -0.00043 -0.00076 -0.00044
Cl32 -0.00066 0.00008 -0.00017
Cl33 -0.00070 -0.00023 -0.00058
Cl34 0.00060 -0.00001 -0.00024
Cl35 -0.00050 -0.00030 -0.00095
Cl36 -0.00393 0.00054 0.00038
Br1 0.00031 0.00067 -0.00080
Br2 -0.00003 -0.00031 0.00040
Br3 0.00006 -0.00121 0.00020
Br4 0.00285 0.00089 0.00119
Br5 0.00097 -0.00063 0.00024
Br6 0.00029 0.00002 -0.00036
Br7 0.00048 0.00048 0.00058
Br8 -0.00077 0.00001 -0.00043

Cl16 moved by -0.01500 0.00000 -0.00001; energy -82653.041435
Na1 -0.00119 -0.00037 0.00082
Na2 0.00114 0.00133 -0.00002
Al1 -0.00001 -0.00098 -0.00024
Al2 -0.04367 0.04216 0.06623
Al3 -0.00072 -0.00154 -0.00041
Al4 -0.00031 0.00079 -0.00181
Al5 -0.00111 -0.00114 0.00048
Al6 0.00072 0.00131 0.00163
Ti1 0.00061 0.00128 -0.00005
Ti2 0.00053 0.00038 0.00087
Ti3 0.00071 0.00137 0.00001
Ti4 0.00009 -0.00021 -0.00073
Ti5 0.00048 0.00026 0.00076
Ti6 -0.00058 0.00059 0.00035
Cl1 -0.00991 0.00480 0.00826
Cl2 -0.00294 -0.00268 -0.00100
Cl3 0.00010 -0.00067 0.00072
Cl4 -0.00455 0.00219 -0.00343
Cl5 0.00054 0.00073 -0.00033
Cl6 -0.00017 -0.00026 -0.00011
Cl7 -0.00093 -0.00071 -0.00044
Cl8 -0.00024 0.00118 0.00050
Cl9 -0.00079 0.00097 0.00022
Cl10 -0.00120 -0.00016 0.00083
Cl11 -0.00030 -0.00004 -0.00064
Cl12 0.00073 -0.00056 0.00022
Cl13 -0.00031 -0.00038 -0.00020
Cl14 -0.00070 0.00027 -0.00017
Cl15 -0.00021 0.00028 0.00065
Cl16 0.05911 -0.04418 -0.07169
Cl17 0.00052 -0.00090 -0.00037
Cl18 0.00104 0.00128 0.00014
Cl19 0.00094 0.00074 -0.00015
Cl20 0.00045 0.00020 0.00027
Cl21 -0.00011 0.00025 0.00001
Cl22 0.00038 0.00017 0.00012
Cl23 0.00012 -0.00007 -0.00034
Cl24 0.00312 -0.00006 0.00226
Cl25 -0.00015 -0.00042 -0.00014
Cl26 0.00012 -0.00010 0.00069
Cl27 0.00017 -0.00005 -0.00023
Cl28 0.00017 0.00064 0.00081
Cl29 0.00030 -0.00014 -0.00008
Cl30 0.00075 -0.00035 0.00078
Cl31 -0.00077 -0.00054 -0.00105
Cl32 -0.00066 0.00014 -0.00017
Cl33 -0.00089 -0.00031 -0.00047
Cl34 0.00070 0.00015 -0.00029
Cl35 -0.00002 -0.00076 -0.00017
Cl36 0.00117 -0.00182 -0.00076
Br1 0.00048 0.00035 -0.00027
Br2 0.00033 -0.00063 -0.00020
Br3 0.00003 -0.00119 0.00020
Br4 -0.00410 -0.00198 -0.00163
Br5 0.00104 -0.00070 0.00012
Br6 0.00023 0.00001 -0.00035
Br7 0.00008 0.00048 0.00058
Br8 -0.00032 -0.00037 -0.00052

Cl16 moved by -0.00060 0.01499 -0.00001; energy -82653.041293
Na1 -0.00137 -0.00073 0.00069
Na2 0.00040 0.00149 0.00030
Al1 0.00044 -0.00151 -0.00064
Al2 -0.04353 0.06377 0.08495
Al3 0.00025 -0.00134 0.00007
Al4 0.00046 0.00116 -0.00109
Al5 -0.00114 -0.00302 0.00045
Al6 -0.00455 -0.00029 0.00013
Ti1 0.00000 0.00344 0.00097
Ti2 0.00015 0.00248 -0.00190
Ti3 0.00055 0.00117 -0.00030
Ti4 -0.00007 -0.00065 -0.00083
Ti5 0.00018 -0.00036 0.00112
Ti6 -0.00068 0.00077 0.00012
Cl1 -0.00546 -0.00114 0.00403
Cl2 0.00257 0.00047 -0.00064
Cl3 -0.00018 -0.00149 0.00093
Cl4 -0.00321 0.00058 -0.00267
Cl5 0.00043 0.00125 -0.00060
Cl6 0.00078 -0.00073 0.00076
Cl7 -0.00080 -0.00055 -0.00030
Cl8 -0.00048 0.00128 0.00055
Cl9 -0.00083 0.00103 0.00028
Cl10 -0.00035 -0.00040 0.00069
Cl11 0.00007 -0.00011 -0.00055
Cl12 0.00063 -0.00045 0.00036
Cl13 -0.00014 -0.00122 -0.00006
Cl14 -0.00067 0.00029 -0.00017
Cl15 -0.00020 0.00085 0.00100
Cl16 0.04707 -0.07657 -0.09252
Cl17 0.00041 -0.00075 -0.00031
Cl18 0.00105 0.00285 -0.00015
Cl19 0.00090 0.00101 -0.00021
Cl20 0.00044 0.00021 0.00027
Cl21 -0.00007 0.00043 -0.00010
Cl22 0.00047 0.00047 0.00012
Cl23 0.00089 0.00094 -0.00016
Cl24 0.00010 -0.00276 0.00083
Cl25 -0.00010 -0.00048 -0.00005
Cl26 -0.00004 -0.00002 0.00057
Cl27 0.00000 -0.00021 -0.00057
Cl28 0.00020 0.00061 0.00085
Cl29 0.00041 -0.00011 -0.00008
Cl30 0.00062 -0.00045 0.00082
Cl31 -0.00079 -0.00034 -0.00132
Cl32 -0.00052 0.00057 -0.00019
Cl33 -0.00091 -0.00036 -0.00040
Cl34 0.00058 0.00067 -0.00013
Cl35 -0.00008 -0.00089 -0.00038
Cl36 0.00191 0.00934 0.00734
Br1 0.00043 0.00037 -0.00054
Br2 -0.00003 -0.00025 0.00055
Br3 0.00006 -0.00125 0.00032
Br4 0.00213 -0.00008 0.00111
Br5 0.00107 -0.00074 0.00006
Br6 0.00025 -0.00002 -0.00034
Br7 0.00027 0.00047 0.00058
Br8 0.00010 0.00128 -0.00357

Cl16 moved by 0.00060 -0.01499 0.00001; energy -82653.041297
Na1 -0.00133 0.00029 0.00090
Na2 -0.00075 -0.00073 0.00081
Al1 0.00059 0.00028 0.00073
Al2 0.04149 -0.06096 -0.08448
Al3 -0.00155 0.00149 -0.00102
Al4 0.00022 -0.00050 -0.00103
Al5 -0.00021 0.00180 0.00029
Al6 0.00667 0.00056 -0.00015
Ti1 0.00058 -0.00285 0.00026
Ti2 -0.00018 -0.00141 0.00119
Ti3 0.00054 0.00178 0.00061
Ti4 -0.00042 0.00083 0.00087
Ti5 0.00016 0.00119 -0.00034
Ti6 -0.00082 0.00029 0.00088
Cl1 0.00517 0.00081 -0.00409
Cl2 -0.00239 -0.00078 0.00059
Cl3 0.00070 0.00119 -0.00011
Cl4 0.00178 -0.00090 0.00066
Cl5 0.00035 -0.00017 0.00030
Cl6 -0.00061 0.00007 -0.00034
Cl7 -0.00106 -0.00093 -0.00065
Cl8 -0.00050 0.00048 -0.00009
Cl9 -0.00057 0.00073 0.00005
Cl10 0.00067 -0.00026 0.00044
Cl11 -0.00023 0.00004 -0.00073
Cl12 0.00065 -0.00076 -0.00007
Cl13 0.00055 0.00108 0.00022
Cl14 -0.00059 0.00029 -0.00026
Cl15 0.00033 -0.00086 -0.00091
Cl16 -0.04522 0.07608 0.09056
Cl17 0.00059 -0.00134 -0.00065
Cl18 0.00070 -0.00116 0.00038
Cl19 0.00061 0.00036 0.00001
Cl20 0.00028 0.00038 -0.00014
Cl21 0.00012 -0.00032 -0.00026
Cl22 0.00022 -0.00044 0.00008
Cl23 -0.00090 -0.00100 -0.00021
Cl24 0.00086 0.00170 0.00279
Cl25 -0.00019 -0.00026 -0.00040
Cl26 0.00044 -0.00090 0.00138
Cl27 0.00030 0.00073 -0.00026
Cl28 0.00022 0.00063 0.00075
Cl29 0.00069 -0.00015 -0.00010
Cl30 0.00061 -0.00008 0.00051
Cl31 -0.00042 -0.00095 -0.00016
Cl32 -0.00080 -0.00036 -0.00015
Cl33 -0.00069 -0.00019 -0.00065
Cl34 0.00072 -0.00053 -0.00041
Cl35 -0.00044 -0.00016 -0.00074
Cl36 -0.00462 -0.01035 -0.00751
Br1 0.00036 0.00065 -0.00053
Br2 0.00034 -0.00069 -0.00035
Br3 0.00002 -0.00116 0.00008
Br4 -0.00333 -0.00094 -0.00155
Br5 0.00094 -0.00060 0.00030
Br6 0.00027 0.00005 -0.00037
Br7 0.00029 0.00049 0.00057
Br8 -0.00119 -0.00154 0.00255

Cl16 moved by -0.00103 -0.00151 0.01489; energy -82653.040680
Na1 -0.00129 -0.00041 0.00077
Na2 0.00060 0.00094 0.00043
Al1 0.00034 -0.00118 -0.00051
Al2 -0.06816 0.08269 0.14350
Al3 -0.00045 -0.00001 0.00092
Al4 0.00618 0.00366 -0.00488
Al5 -0.00063 -0.00103 0.00112
Al6 -0.00235 -0.00010 0.00215
Ti1 0.00097 0.00102 -0.00180
Ti2 0.00043 -0.00023 -0.00048
Ti3 0.00073 0.00121 -0.00088
Ti4 0.00025 -0.00048 -0.00163
Ti5 0.00032 0.00014 0.00107
Ti6 -0.00084 0.00090 -0.00137
Cl1 -0.00599 0.00301 0.00144
Cl2 0.00016 -0.00099 -0.00183
Cl3 0.00010 -0.00095 0.00195
Cl4 0.00098 -0.00155 -0.00080
Cl5 0.00039 0.00081 -0.00039
Cl6 0.00044 -0.00013 -0.00012
Cl7 -0.00075 -0.00050 -0.00020
Cl8 -0.00042 0.00122 0.00050
Cl9 -0.00096 0.00115 0.00039
Cl10 -0.00108 -0.00028 0.00072
Cl11 -0.00057 -0.00007 -0.00057
Cl12 0.00068 -0.00048 0.00037
Cl13 0.00089 0.00000 0.00029
Cl14 -0.00085 0.00017 -0.00001
Cl15 -0.00040 0.00078 0.00135
Cl16 0.07309 -0.08653 -0.16645
Cl17 0.00045 -0.00087 -0.00032
Cl18 0.00096 0.00051 0.00034
Cl19 0.00080 0.00078 -0.00030
Cl20 0.00059 0.00002 0.00065
Cl21 0.00009 0.00009 -0.00061
Cl22 0.00040 0.00028 0.00013
Cl23 0.00053 0.00042 -0.00041
Cl24 -0.00376 -0.00177 0.01920
Cl25 0.00013 -0.00086 0.00077
Cl26 0.00010 -0.00040 0.00067
Cl27 -0.00087 -0.00060 -0.00054
Cl28 0.00012 0.00066 0.00097
Cl29 0.00020 -0.00012 -0.00005
Cl30 0.00036 -0.00149 0.00237
Cl31 -0.00078 -0.00043 -0.00124
Cl32 -0.00060 0.00028 -0.00020
Cl33 -0.00114 -0.00047 -0.00017
Cl34 0.00069 0.00015 -0.00062
Cl35 -0.00145 -0.00023 0.00020
Cl36 0.00028 0.00480 0.00100
Br1 0.00076 -0.00001 0.00051
Br2 -0.00003 -0.00022 0.00060
Br3 0.00012 -0.00133 0.00048
Br4 -0.00058 -0.00028 -0.00096
Br5 0.00108 -0.00077 0.00007
Br6 0.00043 0.00028 -0.00007
Br7 0.00018 0.00050 0.00058
Br8 -0.00078 -0.00171 0.00189

Cl16 moved by 0.00103 0.00151 -0.01489; energy -82653.040697
Na1 -0.00141 -0.00004 0.00081
Na2 -0.00094 -0.00017 0.00070
Al1 0.00067 -0.00005 0.00062
Al2 0.06347 -0.07464 -0.13977
Al3 -0.00080 0.00012 -0.00187
Al4 -0.00539 -0.00295 0.00273
Al5 -0.00075 -0.00024 -0.00040
Al6 0.00452 0.00035 -0.00218
Ti1 -0.00040 -0.00044 0.00307
Ti2 -0.00046 0.00137 -0.00029
Ti3 0.00035 0.00173 0.00120
Ti4 -0.00074 0.00066 0.00166
Ti5 0.00002 0.00068 -0.00031
Ti6 -0.00066 0.00017 0.00237
Cl1 0.00569 -0.00327 -0.00155
Cl2 -0.00004 0.00066 0.00179
Cl3 0.00042 0.00065 -0.00128
Cl4 -0.00244 0.00122 -0.00125
Cl5 0.00040 0.00028 0.00007
Cl6 -0.00028 -0.00053 0.00053
Cl7 -0.00111 -0.00098 -0.00075
Cl8 -0.00056 0.00054 -0.00003
Cl9 -0.00044 0.00061 -0.00006
Cl10 0.00142 -0.00040 0.00041
Cl11 0.00042 0.00000 -0.00071
Cl12 0.00060 -0.00072 -0.00008
Cl13 -0.00051 -0.00017 -0.00014
Cl14 -0.00041 0.00042 -0.00043
Cl15 0.00053 -0.00077 -0.00123
Cl16 -0.06853 0.08087 0.16097
Cl17 0.00056 -0.00121 -0.00065
Cl18 0.00079 0.00126 -0.00012
Cl19 0.00071 0.00060 0.00010
Cl20 0.00013 0.00057 -0.00051
Cl21 -0.00004 0.00002 0.00026
Cl22 0.00029 -0.00024 0.00006
Cl23 -0.00055 -0.00048 0.00004
Cl24 0.00463 0.00070 -0.01503
Cl25 -0.00041 0.00012 -0.00123
Cl26 0.00028 -0.00051 0.00126
Cl27 0.00115 0.00110 -0.00029
Cl28 0.00031 0.00057 0.00063
Cl29 0.00091 -0.00014 -0.00012
Cl30 0.00087 0.00093 -0.00103
Cl31 -0.00042 -0.00086 -0.00024
Cl32 -0.00071 -0.00006 -0.00015
Cl33 -0.00045 -0.00007 -0.00088
Cl34 0.00061 0.00000 0.00009
Cl35 0.00091 -0.00083 -0.00132
Cl36 -0.00303 -0.00601 -0.00139
Br1 0.00003 0.00103 -0.00159
Br2 0.00034 -0.00072 -0.00039
Br3 -0.00003 -0.00107 -0.00009
Br4 -0.00053 -0.00075 0.00057
Br5 0.00093 -0.00056 0.00030
Br6 0.00008 -0.00025 -0.00064
Br7 0.00038 0.00046 0.00058
Br8 -0.00031 0.00142 -0.00288

Cl17 moved by 0.01500 0.00000 0.00001; energy -82653.041313
Na1 0.00232 0.00066 0.00372
Na2 -0.00017 0.00059 0.00045
Al1 0.05714 -0.06668 -0.03133
Al2 -0.00003 0.00180 -0.00119
Al3 -0.00159 0.00002 -0.00122
Al4 0.00071 0.00111 -0.00115
Al5 0.00294 -0.00391 0.00506
Al6 0.00068 0.00040 0.00009
Ti1 -0.00004 0.00061 0.00050
Ti2 -0.00010 0.00069 -0.00006
Ti3 -0.00107 -0.00107 0.00244
Ti4 -0.00049 -0.00014 0.00019
Ti5 0.00013 0.00030 0.00081
Ti6 -0.00161 0.00152 0.00076
Cl1 -0.00027 -0.00020 0.00000
Cl2 0.00015 -0.00024 -0.00011
Cl3 0.00021 -0.00034 0.00040
Cl4 -0.00061 -0.00019 -0.00089
Cl5 0.00868 0.00034 -0.01287
Cl6 0.00020 -0.00046 0.00030
Cl7 -0.00006 -0.00033 -0.00187
Cl8 -0.00464 0.00258 0.00147
Cl9 -0.00052 0.00214 -0.00010
Cl10 0.00022 -0.00033 0.00056
Cl11 0.00016 -0.00002 -0.00066
Cl12 0.00534 -0.00982 0.00058
Cl13 0.00018 -0.00016 0.00006
Cl14 0.00012 0.00090 -0.00081
Cl15 0.00011 -0.00003 -0.00004
Cl16 0.00025 -0.00014 0.00043
Cl17 -0.07629 0.07541 0.03717
Cl18 0.00132 0.00168 -0.00009
Cl19 -0.00116 0.00098 0.00019
Cl20 0.00061 0.00065 0.00075
Cl21 0.00015 0.00011 -0.00008
Cl22 0.00037 0.00020 0.00008
Cl23 0.00045 -0.00003 -0.00014
Cl24 0.00031 -0.00071 0.00202
Cl25 -0.00002 -0.00059 0.00021
Cl26 0.00086 -0.00076 0.00164
Cl27 0.00002 -0.00004 -0.00046
Cl28 0.00235 -0.00265 -0.00070
Cl29 0.00074 -0.00010 -0.00010
Cl30 0.00056 -0.00050 0.00078
Cl31 -0.00068 -0.00055 -0.00093
Cl32 -0.00066 0.00018 -0.00023
Cl33 -0.00050 -0.00012 -0.00075
Cl34 0.00039 0.00017 -0.00154
Cl35 -0.00032 -0.00081 -0.00061
Cl36 -0.00138 -0.00083 -0.00019
Br1 0.00054 0.00046 -0.00036
Br2 0.00023 -0.00054 -0.00007
Br3 0.00350 -0.00007 -0.00122
Br4 -0.00060 -0.00047 -0.00031
Br5 0.00107 -0.00072 -0.00001
Br6 0.00008 -0.00024 -0.00054
Br7 0.00033 0.00049 0.00057
Br8 -0.00052 -0.00019 -0.00052

Cl17 moved by -0.01500 0.00000 -0.00001; energy -82653.041300
Na1 -0.00528 -0.00117 -0.00246
Na2 -0.00017 0.00018 0.00066
Al1 -0.05540 0.06273 0.03006
Al2 -0.00063 0.00077 -0.00128
Al3 0.00033 0.00013 0.00030
Al4 0.00001 -0.00042 -0.00100
Al5 -0.00426 0.00266 -0.00433
Al6 0.00147 -0.00016 -0.00014
Ti1 0.00062 0.00000 0.00076
Ti2 0.00008 0.00042 -0.00067
Ti3 0.00215 0.00407 -0.00217
Ti4 0.00001 0.00030 -0.00016
Ti5 0.00021 0.00052 -0.00004
Ti6 0.00013 -0.00047 0.00022
Cl1 -0.00005 -0.00008 -0.00006
Cl2 0.00001 -0.00007 0.00006
Cl3 0.00031 0.00002 0.00042
Cl4 -0.00086 -0.00014 -0.00114
Cl5 -0.00773 0.00070 0.01232
Cl6 -0.00003 -0.00019 0.00012
Cl7 -0.00181 -0.00115 0.00096
Cl8 0.00366 -0.00070 -0.00090
Cl9 -0.00086 -0.00041 0.00043
Cl10 0.00008 -0.00034 0.00058
Cl11 -0.00033 -0.00004 -0.00062
Cl12 -0.00407 0.00851 -0.00028
Cl13 0.00022 -0.00001 0.00010
Cl14 -0.00138 -0.00033 0.00039
Cl15 0.00002 0.00006 0.00018
Cl16 0.00028 0.00004 0.00057
Cl17 0.07683 -0.07470 -0.03640
Cl18 0.00042 0.00007 0.00030
Cl19 0.00266 0.00039 -0.00037
Cl20 0.00010 -0.00005 -0.00061
Cl21 -0.00010 0.00000 -0.00028
Cl22 0.00032 -0.00016 0.00012
Cl23 -0.00047 -0.00003 -0.00023
Cl24 0.00062 -0.00036 0.00171
Cl25 -0.00027 -0.00015 -0.00067
Cl26 -0.00048 -0.00016 0.00029
Cl27 0.00027 0.00055 -0.00036
Cl28 -0.00196 0.00397 0.00234
Cl29 0.00035 -0.00016 -0.00007
Cl30 0.00068 -0.00005 0.00056
Cl31 -0.00052 -0.00074 -0.00054
Cl32 -0.00065 0.00003 -0.00012
Cl33 -0.00110 -0.00043 -0.00029
Cl34 0.00091 -0.00003 0.00100
Cl35 -0.00020 -0.00024 -0.00051
Cl36 -0.00136 -0.00038 -0.00015
Br1 0.00026 0.00056 -0.00071
Br2 0.00008 -0.00040 0.00028
Br3 -0.00355 -0.00238 0.00166
Br4 -0.00055 -0.00055 -0.00012
Br5 0.00094 -0.00061 0.00038
Br6 0.00044 0.00027 -0.00016
Br7 0.00023 0.00047 0.00058
Br8 -0.00056 -0.00016 -0.00044

Cl17 moved by -0.00060 0.01499 -0.00001; energy -82653.040823
Na1 0.00038 0.00358 0.00422
Na2 -0.00021 -0.00045 0.00073
Al1 -0.06463 0.11097 0.05048
Al2 0.00025 -0.00003 -0.00132
Al3 -0.00044 -0.00029 0.00047
Al4 0.00029 -0.00219 -0.00080
Al5 -0.00259 0.00154 -0.00042
Al6 0.00112 0.00006 -0.00069
Ti1 0.00053 -0.00039 0.00081
Ti2 0.00004 0.00008 -0.00072
Ti3 0.00039 0.00531 0.00111
Ti4 -0.00064 0.00146 -0.00125
Ti5 -0.00001 0.00124 -0.00033
Ti6 0.00034 -0.00143 -0.00003
Cl1 -0.00049 0.00050 0.00007
Cl2 -0.00001 0.00001 0.00028
Cl3 0.00038 0.00027 0.00042
Cl4 -0.00074 0.00014 -0.00113
Cl5 -0.00105 -0.00217 0.00245
Cl6 0.00018 -0.00009 0.00032
Cl7 -0.00161 -0.00184 -0.00136
Cl8 -0.00064 0.01041 0.01168
Cl9 0.00109 0.00071 -0.00109
Cl10 0.00010 -0.00032 0.00060
Cl11 -0.00028 -0.00001 -0.00061
Cl12 -0.00753 0.00636 -0.00040
Cl13 0.00029 0.00021 0.00012
Cl14 -0.00095 -0.00006 -0.00005
Cl15 -0.00005 0.00013 0.00037
Cl16 0.00012 0.00024 0.00069
Cl17 0.07628 -0.13612 -0.06788
Cl18 0.00079 0.00047 0.00014
Cl19 0.00169 0.00011 -0.00133
Cl20 0.00100 -0.00033 0.00151
Cl21 0.00004 -0.00002 -0.00040
Cl22 0.00015 -0.00069 0.00008
Cl23 0.00010 -0.00027 -0.00006
Cl24 0.00060 -0.00003 0.00140
Cl25 -0.00032 0.00002 -0.00093
Cl26 -0.00018 -0.00024 0.00034
Cl27 0.00026 0.00117 -0.00028
Cl28 -0.00349 0.00536 0.00312
Cl29 0.00082 -0.00017 -0.00009
Cl30 0.00044 0.00045 0.00038
Cl31 -0.00032 -0.00107 -0.00010
Cl32 -0.00079 -0.00033 -0.00019
Cl33 -0.00111 -0.00044 -0.00027
Cl34 0.00086 -0.00024 -0.00007
Cl35 -0.00051 0.00043 -0.00046
Cl36 -0.00148 -0.00029 -0.00012
Br1 0.00025 0.00062 -0.00079
Br2 0.00009 -0.00035 0.00033
Br3 0.00035 -0.00178 0.00069
Br4 -0.00058 -0.00050 -0.00015
Br5 0.00094 -0.00065 0.00032
Br6 0.00069 0.00060 0.00008
Br7 0.00039 0.00048 0.00058
Br8 -0.00057 -0.00012 -0.00040

Cl17 moved by 0.00060 -0.01499 0.00001; energy -82653.040828
Na1 -0.00308 -0.00397 -0.00264
Na2 -0.00013 0.00122 0.00039
Al1 0.07049 -0.11737 -0.05403
Al2 -0.00092 0.00259 -0.00114
Al3 -0.00083 0.00045 -0.00141
Al4 0.00043 0.00285 -0.00134
Al5 0.00122 -0.00275 0.00111
Al6 0.00102 0.00016 0.00064
Ti1 0.00005 0.00100 0.00045
Ti2 -0.00006 0.00103 -0.00001
Ti3 0.00065 -0.00242 -0.00075
Ti4 0.00016 -0.00128 0.00127
Ti5 0.00035 -0.00043 0.00112
Ti6 -0.00182 0.00248 0.00100
Cl1 0.00018 -0.00078 -0.00012
Cl2 0.00016 -0.00031 -0.00033
Cl3 0.00014 -0.00058 0.00039
Cl4 -0.00073 -0.00048 -0.00090
Cl5 0.00176 0.00326 -0.00268
Cl6 -0.00001 -0.00056 0.00010
Cl7 -0.00024 0.00037 0.00038
Cl8 -0.00034 -0.00879 -0.01144
Cl9 -0.00250 0.00103 0.00143
Cl10 0.00020 -0.00035 0.00055
Cl11 0.00012 -0.00005 -0.00066
Cl12 0.00896 -0.00765 0.00070
Cl13 0.00011 -0.00037 0.00004
Cl14 -0.00030 0.00066 -0.00038
Cl15 0.00017 -0.00010 -0.00023
Cl16 0.00041 -0.00035 0.00030
Cl17 -0.08004 0.13925 0.07062
Cl18 0.00095 0.00128 0.00006
Cl19 -0.00019 0.00125 0.00115
Cl20 -0.00028 0.00091 -0.00136
Cl21 0.00001 0.00013 0.00004
Cl22 0.00054 0.00071 0.00012
Cl23 -0.00013 0.00023 -0.00031
Cl24 0.00033 -0.00103 0.00232
Cl25 0.00004 -0.00076 0.00047
Cl26 0.00057 -0.00069 0.00160
Cl27 0.00003 -0.00065 -0.00055
Cl28 0.00378 -0.00397 -0.00143
Cl29 0.00028 -0.00009 -0.00009
Cl30 0.00079 -0.00098 0.00095
Cl31 -0.00088 -0.00023 -0.00138
Cl32 -0.00052 0.00055 -0.00016
Cl33 -0.00050 -0.00011 -0.00077
Cl34 0.00044 0.00038 -0.00045
Cl35 -0.00001 -0.00148 -0.00066
Cl36 -0.00126 -0.00091 -0.00022
Br1 0.00054 0.00041 -0.00028
Br2 0.00022 -0.00059 -0.00012
Br3 -0.00024 -0.00061 -0.00030
Br4 -0.00057 -0.00051 -0.00028
Br5 0.00107 -0.00069 0.00004
Br6 -0.00017 -0.00056 -0.00079
Br7 0.00016 0.00048 0.00057
Br8 -0.00052 -0.00023 -0.00056

Cl17 moved by -0.00103 -0.00151 0.01489; energy -82653.041465
Na1 0.00207 0.00231 0.00793
Na2 -0.00024 0.00015 0.00086
Al1 -0.02927 0.04519 0.03906
Al2 0.00010 0.00054 -0.00122
Al3 0.00000 0.00047 -0.00052
Al4 0.00045 -0.00001 -0.00017
Al5 0.00041 0.00109 -0.00279
Al6 0.00108 -0.00086 0.00003
Ti1 0.00029 0.00019 -0.00005
Ti2 -0.00006 0.00045 -0.00127
Ti3 0.00301 0.00296 -0.00030
Ti4 -0.00057 0.00067 -0.00189
Ti5 -0.00002 0.00055 -0.00108
Ti6 -0.00025 -0.00022 0.00064
Cl1 -0.00041 0.00027 0.00006
Cl2 0.00002 0.00006 0.00016
Cl3 0.00029 -0.00008 0.00044
Cl4 -0.00087 -0.00036 -0.00106
Cl5 -0.00808 0.00174 0.00611
Cl6 0.00016 -0.00003 -0.00010
Cl7 -0.00274 -0.00164 0.00166
Cl8 -0.00076 0.01136 0.00452
Cl9 -0.00119 -0.00024 0.00058
Cl10 0.00019 -0.00033 0.00061
Cl11 -0.00008 -0.00004 -0.00060
Cl12 0.00360 -0.00414 -0.00265
Cl13 0.00022 -0.00002 0.00013
Cl14 -0.00097 0.00005 0.00001
Cl15 -0.00019 0.00032 0.00077
Cl16 0.00017 0.00009 0.00066
Cl17 0.03466 -0.05946 -0.05904
Cl18 0.00027 0.00026 0.00022
Cl19 0.00014 -0.00016 0.00305
Cl20 0.00137 0.00017 0.00241
Cl21 -0.00003 -0.00003 -0.00005
Cl22 0.00024 -0.00025 0.00014
Cl23 0.00001 0.00053 -0.00005
Cl24 0.00050 -0.00030 0.00150
Cl25 -0.00027 -0.00014 -0.00075
Cl26 0.00005 -0.00064 0.00074
Cl27 0.00008 0.00030 -0.00069
Cl28 -0.00127 0.00270 0.00144
Cl29 0.00074 -0.00013 -0.00002
Cl30 0.00051 -0.00003 0.00033
Cl31 -0.00032 -0.00101 -0.00002
Cl32 -0.00064 0.00008 0.00001
Cl33 -0.00088 -0.00034 -0.00046
Cl34 0.00037 0.00022 0.00069
Cl35 -0.00032 -0.00045 -0.00075
Cl36 -0.00138 -0.00035 -0.00019
Br1 0.00048 0.00041 -0.00028
Br2 0.00001 -0.00029 0.00050
Br3 -0.00115 -0.00110 -0.00033
Br4 -0.00041 -0.00066 0.00018
Br5 0.00082 -0.00044 0.00074
Br6 0.00039 0.00016 -0.00026
Br7 0.00037 0.00047 0.00061
Br8 -0.00068 -0.00001 -0.00016

Cl17 moved by 0.00103 0.00151 -0.01489; energy -82653.041479
Na1 -0.00508 -0.00285 -0.00657
Na2 -0.00010 0.00063 0.00025
Al1 0.03073 -0.04724 -0.03848
Al2 -0.00077 0.00203 -0.00125
Al3 -0.00126 -0.00032 -0.00043
Al4 0.00027 0.00069 -0.00196
Al5 -0.00178 -0.00232 0.00348
Al6 0.00107 0.00108 -0.00008
Ti1 0.00028 0.00041 0.00131
Ti2 0.00004 0.00066 0.00054
Ti3 -0.00189 0.00002 0.00063
Ti4 0.00008 -0.00049 0.00188
Ti5 0.00035 0.00027 0.00186
Ti6 -0.00124 0.00127 0.00034
Cl1 0.00010 -0.00056 -0.00012
Cl2 0.00013 -0.00036 -0.00021
Cl3 0.00023 -0.00024 0.00037
Cl4 -0.00060 0.00002 -0.00097
Cl5 0.00901 -0.00070 -0.00645
Cl6 0.00001 -0.00062 0.00052
Cl7 0.00080 0.00013 -0.00251
Cl8 -0.00023 -0.00972 -0.00404
Cl9 -0.00020 0.00198 -0.00026
Cl10 0.00011 -0.00034 0.00053
Cl11 -0.00008 -0.00003 -0.00068
Cl12 -0.00236 0.00299 0.00292
Cl13 0.00018 -0.00014 0.00002
Cl14 -0.00030 0.00053 -0.00044
Cl15 0.00031 -0.00029 -0.00063
Cl16 0.00036 -0.00019 0.00034
Cl17 -0.03386 0.05835 0.05784
Cl18 0.00147 0.00149 -0.00001
Cl19 0.00138 0.00155 -0.00334
Cl20 -0.00062 0.00044 -0.00220
Cl21 0.00008 0.00014 -0.00030
Cl22 0.00045 0.00028 0.00006
Cl23 -0.00003 -0.00058 -0.00031
Cl24 0.00043 -0.00077 0.00222
Cl25 -0.00002 -0.00060 0.00029
Cl26 0.00034 -0.00028 0.00120
Cl27 0.00021 0.00020 -0.00015
Cl28 0.00167 -0.00142 0.00016
Cl29 0.00036 -0.00014 -0.00015
Cl30 0.00073 -0.00051 0.00100
Cl31 -0.00088 -0.00029 -0.00146
Cl32 -0.00068 0.00014 -0.00035
Cl33 -0.00072 -0.00022 -0.00058
Cl34 0.00093 -0.00007 -0.00122
Cl35 -0.00021 -0.00061 -0.00037
Cl36 -0.00136 -0.00086 -0.00015
Br1 0.00031 0.00061 -0.00080
Br2 0.00030 -0.00065 -0.00029
Br3 0.00123 -0.00130 0.00071
Br4 -0.00074 -0.00036 -0.00061
Br5 0.00118 -0.00089 -0.00037
Br6 0.00013 -0.00013 -0.00045
Br7 0.00019 0.00049 0.00055
Br8 -0.00041 -0.00034 -0.00080

Cl18 moved by 0.01500 0.00000 0.00001; energy -82653.040948
Na1 -0.00363 0.00055 0.00211
Na2 -0.00122 -0.00030 -0.00042
Al1 -0.00094 -0.00191 0.00203
Al2 -0.00025 0.00059 -0.00135
Al3 0.06338 -0.00300 -0.00252
Al4 0.00082 0.00101 -0.00099
Al5 0.01707 0.01025 0.00183
Al6 0.00168 -0.00078 -0.00019
Ti1 0.00056 0.00002 0.00048
Ti2 -0.00095 0.00041 -0.00034
Ti3 0.00015 0.00162 -0.00004
Ti4 0.00057 0.00014 -0.00021
Ti5 -0.00079 0.00059 -0.00039
Ti6 -0.00093 0.00041 -0.00038
Cl1 0.00000 -0.00003 -0.00002
Cl2 -0.00010 0.00033 0.00005
Cl3 0.00029 -0.00001 0.00040
Cl4 0.00830 0.00926 -0.00021
Cl5 -0.00052 0.00435 -0.00288
Cl6 -0.00003 0.00006 0.00024
Cl7 -0.00087 -0.00067 -0.00045
Cl8 -0.00026 0.00142 -0.00005
Cl9 -0.00057 0.00081 0.00009
Cl10 0.00078 -0.00026 0.00048
Cl11 -0.00028 -0.00002 -0.00065
Cl12 0.00061 -0.00012 -0.00050
Cl13 0.00025 0.00003 0.00004
Cl14 -0.00066 0.00024 -0.00016
Cl15 -0.00013 0.00020 0.00043
Cl16 0.00010 0.00011 0.00059
Cl17 0.00096 -0.00111 -0.00106
Cl18 -0.12626 -0.02544 0.00047
Cl19 0.01818 0.01156 -0.00143
Cl20 0.00035 0.00028 0.00009
Cl21 0.01198 -0.00416 -0.00761
Cl22 0.00030 -0.00014 0.00012
Cl23 -0.00012 0.00021 -0.00020
Cl24 0.00030 -0.00059 0.00192
Cl25 0.00004 -0.00052 0.00029
Cl26 0.01285 -0.00488 0.00915
Cl27 0.00152 -0.00055 -0.00095
Cl28 0.00021 0.00076 0.00095
Cl29 0.00005 -0.00016 -0.00014
Cl30 0.00057 -0.00038 0.00064
Cl31 -0.00035 -0.00081 -0.00016
Cl32 -0.00045 0.00009 -0.00017
Cl33 -0.00093 -0.00033 -0.00039
Cl34 -0.00197 0.00368 0.00169
Cl35 -0.00028 -0.00061 -0.00055
Cl36 -0.00141 -0.00027 -0.00012
Br1 0.00039 0.00052 -0.00055
Br2 0.00018 -0.00047 0.00005
Br3 0.00026 -0.00131 0.00046
Br4 -0.00021 -0.00063 0.00015
Br5 0.00097 -0.00060 0.00033
Br6 0.00039 0.00020 -0.00020
Br7 0.00073 0.00043 0.00051
Br8 -0.00064 -0.00007 -0.00028

Cl18 moved by -0.01500 0.00000 -0.00001; energy -82653.040952
Na1 0.00093 -0.00098 -0.00053
Na2 0.00087 0.00106 0.00153
Al1 0.00189 0.00066 -0.00190
Al2 -0.00043 0.00197 -0.00112
Al3 -0.05852 0.00349 0.00142
Al4 -0.00010 -0.00033 -0.00116
Al5 -0.01863 -0.01234 -0.00116
Al6 0.00048 0.00100 0.00014
Ti1 0.00002 0.00059 0.00078
Ti2 0.00093 0.00070 -0.00037
Ti3 0.00093 0.00133 0.00035
Ti4 -0.00105 0.00004 0.00023
Ti5 0.00112 0.00023 0.00117
Ti6 -0.00057 0.00066 0.00136
Cl1 -0.00031 -0.00025 -0.00004
Cl2 0.00025 -0.00063 -0.00010
Cl3 0.00023 -0.00031 0.00041
Cl4 -0.00958 -0.00941 -0.00182
Cl5 0.00136 -0.00314 0.00249
Cl6 0.00019 -0.00071 0.00018
Cl7 -0.00100 -0.00080 -0.00050
Cl8 -0.00070 0.00035 0.00052
Cl9 -0.00083 0.00096 0.00024
Cl10 -0.00048 -0.00040 0.00066
Cl11 0.00011 -0.00004 -0.00063
Cl12 0.00067 -0.00107 0.00078
Cl13 0.00015 -0.00020 0.00011
Cl14 -0.00060 0.00034 -0.00027
Cl15 0.00025 -0.00017 -0.00028
Cl16 0.00044 -0.00022 0.00041
Cl17 0.00006 -0.00098 0.00010
Cl18 0.12184 0.02772 -0.00009
Cl19 -0.01701 -0.01046 0.00123
Cl20 0.00037 0.00031 0.00005
Cl21 -0.01173 0.00418 0.00710
Cl22 0.00039 0.00017 0.00007
Cl23 0.00010 -0.00027 -0.00017
Cl24 0.00063 -0.00049 0.00180
Cl25 -0.00032 -0.00022 -0.00074
Cl26 -0.01223 0.00388 -0.00703
Cl27 -0.00127 0.00109 0.00015
Cl28 0.00021 0.00048 0.00065
Cl29 0.00104 -0.00010 -0.00004
Cl30 0.00066 -0.00017 0.00070
Cl31 -0.00085 -0.00048 -0.00132
Cl32 -0.00086 0.00013 -0.00018
Cl33 -0.00067 -0.00022 -0.00066
Cl34 0.00330 -0.00342 -0.00216
Cl35 -0.00024 -0.00045 -0.00057
Cl36 -0.00133 -0.00094 -0.00022
Br1 0.00041 0.00050 -0.00052
Br2 0.00013 -0.00048 0.00016
Br3 -0.00018 -0.00109 -0.00006
Br4 -0.00096 -0.00038 -0.00059
Br5 0.00104 -0.00074 0.00003
Br6 0.00012 -0.00017 -0.00051
Br7 -0.00017 0.00053 0.00065
Br8 -0.00044 -0.00027 -0.00068

Cl18 moved by -0.00060 0.01499 -0.00001; energy -82653.040933
Na1 -0.00210 0.00005 0.00127
Na2 -0.00093 -0.00059 -0.00056
Al1 -0.00395 -0.00230 0.00305
Al2 0.00005 -0.00107 -0.00130
Al3 -0.02229 0.01465 0.00087
Al4 0.00133 -0.00027 -0.00236
Al5 0.02298 0.08481 0.00848
Al6 0.00141 -0.00192 -0.00016
Ti1 0.00055 -0.00040 0.00031
Ti2 -0.00057 0.00024 0.00054
Ti3 0.00061 0.00134 0.00039
Ti4 -0.00032 0.00134 0.00046
Ti5 -0.00020 0.00034 -0.00041
Ti6 -0.00120 0.00087 -0.00036
Cl1 -0.00017 0.00020 -0.00006
Cl2 -0.00012 0.00059 0.00015
Cl3 0.00037 0.00026 0.00040
Cl4 0.01180 0.00893 -0.00032
Cl5 0.00448 0.01193 -0.00857
Cl6 -0.00005 0.00036 0.00013
Cl7 -0.00098 -0.00081 -0.00057
Cl8 0.00031 0.00142 0.00026
Cl9 -0.00071 0.00095 0.00018
Cl10 0.00047 -0.00035 0.00048
Cl11 -0.00028 0.00001 -0.00065
Cl12 0.00085 0.00041 -0.00114
Cl13 0.00031 0.00024 0.00004
Cl14 -0.00061 0.00028 -0.00022
Cl15 0.00033 -0.00044 -0.00052
Cl16 -0.00013 0.00196 0.00028
Cl17 0.00128 -0.00140 -0.00106
Cl18 -0.01908 -0.12708 -0.00831
Cl19 0.00697 0.00232 -0.00064
Cl20 0.00036 0.00026 0.00004
Cl21 -0.00148 -0.00283 0.00025
Cl22 0.00016 -0.00064 0.00017
Cl23 -0.00006 0.00076 -0.00017
Cl24 -0.00005 0.00126 0.00226
Cl25 0.00005 -0.00070 0.00049
Cl26 -0.00028 -0.00365 0.00085
Cl27 -0.00037 0.00054 0.00005
Cl28 0.00034 0.00044 0.00076
Cl29 0.00059 -0.00018 -0.00009
Cl30 0.00055 -0.00025 0.00107
Cl31 -0.00032 -0.00073 -0.00038
Cl32 -0.00055 0.00007 -0.00008
Cl33 -0.00089 -0.00031 -0.00043
Cl34 0.00208 0.01022 0.00616
Cl35 -0.00048 -0.00016 -0.00030
Cl36 -0.00106 0.00037 -0.00006
Br1 0.00039 0.00051 -0.00054
Br2 0.00029 -0.00064 -0.00022
Br3 0.00008 -0.00108 0.00010
Br4 -0.00062 -0.00028 -0.00063
Br5 0.00090 -0.00050 0.00049
Br6 0.00038 0.00018 -0.00020
Br7 0.00037 0.00042 0.00048
Br8 -0.00073 0.00006 -0.00009

Cl18 moved by 0.00060 -0.01499 0.00001; energy -82653.040880
Na1 -0.00058 -0.00052 0.00031
Na2 0.00059 0.00136 0.00167
Al1 0.00502 0.00107 -0.00297
Al2 -0.00071 0.00364 -0.00116
Al3 0.02088 -0.01417 -0.00181
Al4 -0.00060 0.00096 0.00020
Al5 -0.02735 -0.09188 -0.00834
Al6 0.00073 0.00214 0.00012
Ti1 0.00002 0.00101 0.00095
Ti2 0.00056 0.00087 -0.00126
Ti3 0.00049 0.00159 -0.00007
Ti4 -0.00017 -0.00118 -0.00045
Ti5 0.00055 0.00047 0.00119
Ti6 -0.00030 0.00021 0.00135
Cl1 -0.00014 -0.00048 0.00001
Cl2 0.00027 -0.00090 -0.00020
Cl3 0.00015 -0.00058 0.00041
Cl4 -0.01306 -0.00918 -0.00172
Cl5 -0.00376 -0.01113 0.00846
Cl6 0.00022 -0.00101 0.00029
Cl7 -0.00089 -0.00066 -0.00037
Cl8 -0.00129 0.00034 0.00021
Cl9 -0.00068 0.00081 0.00015
Cl10 -0.00018 -0.00032 0.00066
Cl11 0.00011 -0.00007 -0.00063
Cl12 0.00043 -0.00162 0.00144
Cl13 0.00009 -0.00041 0.00012
Cl14 -0.00065 0.00030 -0.00021
Cl15 -0.00021 0.00047 0.00066
Cl16 0.00066 -0.00200 0.00069
Cl17 -0.00029 -0.00067 0.00010
Cl18 0.02412 0.13450 0.00906
Cl19 -0.00552 -0.00096 0.00044
Cl20 0.00035 0.00033 0.00010
Cl21 0.00144 0.00298 -0.00055
Cl22 0.00053 0.00069 0.00002
Cl23 0.00004 -0.00081 -0.00020
Cl24 0.00096 -0.00224 0.00150
Cl25 -0.00034 -0.00004 -0.00094
Cl26 0.00054 0.00278 0.00102
Cl27 0.00065 -0.00003 -0.00087
Cl28 0.00008 0.00079 0.00084
Cl29 0.00051 -0.00009 -0.00008
Cl30 0.00068 -0.00029 0.00028
Cl31 -0.00089 -0.00056 -0.00111
Cl32 -0.00076 0.00015 -0.00027
Cl33 -0.00070 -0.00024 -0.00062
Cl34 -0.00081 -0.01027 -0.00685
Cl35 -0.00004 -0.00089 -0.00081
Cl36 -0.00167 -0.00157 -0.00028
Br1 0.00040 0.00051 -0.00053
Br2 0.00002 -0.00030 0.00043
Br3 0.00000 -0.00132 0.00030
Br4 -0.00053 -0.00074 0.00020
Br5 0.00111 -0.00084 -0.00012
Br6 0.00013 -0.00015 -0.00051
Br7 0.00018 0.00054 0.00067
Br8 -0.00035 -0.00040 -0.00087

Cl18 moved by -0.00103 -0.00151 0.01489; energy -82653.041697
Na1 -0.00138 0.00019 0.00100
Na2 -0.00002 0.00044 0.00079
Al1 0.00305 0.00039 -0.00154
Al2 -0.00030 0.00132 -0.00126
Al3 -0.00592 -0.00014 0.00818
Al4 0.00018 0.00019 -0.00084
Al5 -0.00278 -0.00293 0.00862
Al6 0.00100 0.00028 0.00031
Ti1 0.00033 0.00029 0.00023
Ti2 0.00024 0.00069 -0.00045
Ti3 0.00040 0.00169 -0.00065
Ti4 -0.00011 -0.00013 -0.00107
Ti5 0.00038 -0.00007 0.00022
Ti6 -0.00060 0.00027 0.00011
Cl1 -0.00019 -0.00016 -0.00006
Cl2 0.00013 -0.00022 -0.00015
Cl3 0.00025 -0.00015 0.00041
Cl4 -0.00245 -0.00169 -0.00267
Cl5 -0.00180 -0.00837 0.00384
Cl6 0.00007 -0.00039 0.00009
Cl7 -0.00081 -0.00058 -0.00027
Cl8 -0.00104 0.00055 0.00006
Cl9 -0.00071 0.00086 0.00022
Cl10 0.00001 -0.00035 0.00056
Cl11 -0.00011 -0.00003 -0.00062
Cl12 0.00053 -0.00116 0.00090
Cl13 0.00018 -0.00014 0.00008
Cl14 -0.00078 0.00019 -0.00007
Cl15 -0.00017 0.00035 0.00182
Cl16 0.00028 -0.00052 0.00070
Cl17 0.00020 -0.00096 -0.00028
Cl18 0.01242 0.00704 -0.02303
Cl19 -0.00086 -0.00023 -0.00188
Cl20 0.00050 0.00011 0.00047
Cl21 -0.00769 0.00244 0.00168
Cl22 0.00040 0.00014 0.00015
Cl23 -0.00002 -0.00014 -0.00034
Cl24 0.00054 -0.00010 0.00196
Cl25 -0.00015 -0.00038 -0.00021
Cl26 0.00737 -0.00201 0.00265
Cl27 -0.00026 0.00053 -0.00025
Cl28 0.00007 0.00083 0.00091
Cl29 0.00043 -0.00015 -0.00003
Cl30 0.00063 -0.00023 0.00059
Cl31 -0.00059 -0.00057 -0.00086
Cl32 -0.00066 0.00031 -0.00013
Cl33 -0.00089 -0.00031 -0.00043
Cl34 0.00133 0.00633 0.00069
Cl35 -0.00023 -0.00054 -0.00060
Cl36 -0.00138 -0.00066 -0.00017
Br1 0.00047 0.00043 -0.00036
Br2 0.00012 -0.00046 0.00016
Br3 0.00015 -0.00143 0.00056
Br4 -0.00050 -0.00056 -0.00014
Br5 0.00094 -0.00056 0.00040
Br6 0.00032 0.00010 -0.00028
Br7 0.00015 0.00048 0.00057
Br8 -0.00063 -0.00007 -0.00028

Cl18 moved by 0.00103 0.00151 -0.01489; energy -82653.041698
Na1 -0.00132 -0.00064 0.00058
Na2 -0.00032 0.00033 0.00032
Al1 -0.00203 -0.00163 0.00163
Al2 -0.00036 0.00123 -0.00120
Al3 0.00417 0.00041 -0.00902
Al4 0.00054 0.00050 -0.00132
Al5 0.00156 0.00242 -0.00786
Al6 0.00114 -0.00006 -0.00035
Ti1 0.00024 0.00032 0.00102
Ti2 -0.00026 0.00042 -0.00027
Ti3 0.00068 0.00125 0.00097
Ti4 -0.00038 0.00031 0.00108
Ti5 -0.00005 0.00088 0.00056
Ti6 -0.00089 0.00081 0.00088
Cl1 -0.00013 -0.00013 0.00000
Cl2 0.00002 -0.00008 0.00010
Cl3 0.00026 -0.00016 0.00040
Cl4 0.00099 0.00134 0.00064
Cl5 0.00259 0.00932 -0.00412
Cl6 0.00009 -0.00026 0.00033
Cl7 -0.00105 -0.00089 -0.00068
Cl8 0.00006 0.00121 0.00041
Cl9 -0.00069 0.00091 0.00011
Cl10 0.00028 -0.00032 0.00058
Cl11 -0.00005 -0.00004 -0.00065
Cl12 0.00075 -0.00004 -0.00061
Cl13 0.00022 -0.00003 0.00007
Cl14 -0.00048 0.00040 -0.00036
Cl15 0.00029 -0.00032 -0.00178
Cl16 0.00025 0.00044 0.00028
Cl17 0.00081 -0.00111 -0.00069
Cl18 -0.01050 -0.00589 0.02313
Cl19 0.00238 0.00160 0.00166
Cl20 0.00022 0.00048 -0.00033
Cl21 0.00782 -0.00239 -0.00204
Cl22 0.00029 -0.00010 0.00005
Cl23 0.00000 0.00009 -0.00003
Cl24 0.00039 -0.00096 0.00176
Cl25 -0.00013 -0.00037 -0.00024
Cl26 -0.00692 0.00107 -0.00071
Cl27 0.00054 -0.00001 -0.00057
Cl28 0.00035 0.00041 0.00069
Cl29 0.00066 -0.00011 -0.00014
Cl30 0.00061 -0.00032 0.00076
Cl31 -0.00061 -0.00073 -0.00063
Cl32 -0.00065 -0.00009 -0.00022
Cl33 -0.00071 -0.00024 -0.00062
Cl34 -0.00002 -0.00622 -0.00121
Cl35 -0.00030 -0.00051 -0.00052
Cl36 -0.00136 -0.00055 -0.00018
Br1 0.00033 0.00059 -0.00071
Br2 0.00019 -0.00048 0.00004
Br3 -0.00006 -0.00097 -0.00016
Br4 -0.00065 -0.00045 -0.00029
Br5 0.00107 -0.00077 -0.00004
Br6 0.00020 -0.00007 -0.00043
Br7 0.00041 0.00048 0.00058
Br8 -0.00045 -0.00028 -0.00068

Cl19 moved by 0.01500 0.00000 0.00001; energy -82653.040204
Na1 -0.00008 0.00103 -0.00121
Na2 -0.00054 0.00051 0.00035
Al1 0.00714 0.00130 -0.00235
Al2 0.00049 0.00137 -0.00144
Al3 -0.01037 0.00198 -0.00106
Al4 0.00197 0.00095 -0.00054
Al5 0.19219 -0.02929 -0.01284
Al6 0.00035 -0.00075 -0.00006
Ti1 -0.00004 0.00054 0.00104
Ti2 -0.00081 0.00095 -0.00122
Ti3 0.00026 0.00148 0.00016
Ti4 -0.00067 -0.00018 0.00090
Ti5 -0.00047 -0.00041 -0.00110
Ti6 -0.00109 0.00080 0.00061
Cl1 -0.00045 -0.00017 0.00005
Cl2 0.00016 0.00000 0.00001
Cl3 0.00023 -0.00029 0.00039
Cl4 0.00099 0.00082 -0.00078
Cl5 0.00643 -0.00544 0.00779
Cl6 0.00019 -0.00022 0.00021
Cl7 -0.00084 -0.00068 -0.00041
Cl8 -0.00267 0.00152 -0.00064
Cl9 -0.00060 0.00083 0.00012
Cl10 0.00069 -0.00031 0.00052
Cl11 0.00015 -0.00003 -0.00063
Cl12 -0.00004 -0.00113 0.00077
Cl13 0.00014 -0.00037 0.00011
Cl14 -0.00056 0.00034 -0.00027
Cl15 0.00022 -0.00015 -0.00037
Cl16 0.00008 0.00008 0.00055
Cl17 -0.00141 -0.00017 -0.00116
Cl18 0.01862 0.00792 0.00039
Cl19 -0.22663 0.02847 0.01530
Cl20 0.00024 0.00046 -0.00021
Cl21 0.00310 -0.00104 -0.00020
Cl22 0.00037 0.00020 -0.00001
Cl23 0.00097 0.00115 0.00001
Cl24 0.00002 -0.00071 0.00209
Cl25 -0.00009 -0.00044 -0.00016
Cl26 0.00361 -0.00197 0.00172
Cl27 -0.00090 -0.00060 -0.00115
Cl28 0.00038 0.00044 0.00076
Cl29 0.00087 -0.00010 -0.00012
Cl30 0.00032 -0.00024 0.00052
Cl31 -0.00072 -0.00033 0.00008
Cl32 -0.00074 0.00063 0.00056
Cl33 -0.00069 -0.00024 -0.00059
Cl34 0.00955 -0.00461 -0.00604
Cl35 -0.00037 -0.00091 -0.00079
Cl36 -0.00118 -0.00057 -0.00018
Br1 0.00036 0.00056 -0.00062
Br2 0.00003 -0.00033 0.00036
Br3 0.00015 -0.00131 0.00016
Br4 -0.00005 -0.00104 0.00070
Br5 0.00092 -0.00054 0.00043
Br6 0.00025 -0.00003 -0.00038
Br7 0.00094 0.00055 0.00071
Br8 -0.00036 -0.00027 -0.00080

Cl19 moved by -0.01500 0.00000 -0.00001; energy -82653.040252
Na1 -0.00285 -0.00163 0.00304
Na2 0.00019 0.00026 0.00076
Al1 -0.00606 -0.00255 0.00246
Al2 -0.00115 0.00121 -0.00103
Al3 0.00909 -0.00184 0.00013
Al4 -0.00123 -0.00026 -0.00160
Al5 -0.17961 0.02564 0.01254
Al6 0.00180 0.00102 0.00001
Ti1 0.00061 0.00007 0.00023
Ti2 0.00078 0.00016 0.00049
Ti3 0.00082 0.00146 0.00015
Ti4 0.00018 0.00035 -0.00087
Ti5 0.00079 0.00122 0.00188
Ti6 -0.00041 0.00027 0.00037
Cl1 0.00013 -0.00011 -0.00011
Cl2 -0.00001 -0.00031 -0.00007
Cl3 0.00029 -0.00003 0.00042
Cl4 -0.00244 -0.00113 -0.00126
Cl5 -0.00554 0.00643 -0.00798
Cl6 -0.00002 -0.00044 0.00022
Cl7 -0.00102 -0.00079 -0.00053
Cl8 0.00169 0.00029 0.00108
Cl9 -0.00079 0.00093 0.00021
Cl10 -0.00038 -0.00036 0.00062
Cl11 -0.00031 -0.00003 -0.00064
Cl12 0.00131 -0.00007 -0.00048
Cl13 0.00026 0.00020 0.00004
Cl14 -0.00070 0.00024 -0.00016
Cl15 -0.00009 0.00018 0.00050
Cl16 0.00045 -0.00019 0.00045
Cl17 0.00241 -0.00190 0.00017
Cl18 -0.01657 -0.00599 -0.00019
Cl19 0.21401 -0.02457 -0.01474
Cl20 0.00048 0.00014 0.00035
Cl21 -0.00312 0.00117 -0.00019
Cl22 0.00032 -0.00016 0.00021
Cl23 -0.00101 -0.00124 -0.00038
Cl24 0.00091 -0.00036 0.00164
Cl25 -0.00020 -0.00031 -0.00029
Cl26 -0.00327 0.00107 0.00024
Cl27 0.00119 0.00107 0.00030
Cl28 0.00004 0.00080 0.00084
Cl29 0.00022 -0.00016 -0.00005
Cl30 0.00091 -0.00030 0.00081
Cl31 -0.00047 -0.00096 -0.00155
Cl32 -0.00056 -0.00040 -0.00089
Cl33 -0.00090 -0.00031 -0.00046
Cl34 -0.00816 0.00468 0.00543
Cl35 -0.00016 -0.00015 -0.00033
Cl36 -0.00157 -0.00065 -0.00016
Br1 0.00043 0.00047 -0.00046
Br2 0.00027 -0.00061 -0.00015
Br3 -0.00007 -0.00110 0.00025
Br4 -0.00109 0.00000 -0.00111
Br5 0.00108 -0.00079 -0.00006
Br6 0.00026 0.00006 -0.00033
Br7 -0.00037 0.00041 0.00044
Br8 -0.00072 -0.00007 -0.00017

Cl19 moved by -0.00060 0.01499 -0.00001; energy -82653.041636
Na1 0.00217 0.00318 -0.00421
Na2 -0.00005 -0.00017 0.00046
Al1 0.00049 -0.00062 0.00301
Al2 -0.00033 0.00007 -0.00127
Al3 -0.00418 0.00085 -0.00039
Al4 -0.00057 -0.00068 -0.00211
Al5 -0.03743 0.01602 0.00153
Al6 0.00118 -0.00044 -0.00020
Ti1 0.00039 -0.00012 0.00051
Ti2 0.00031 0.00007 0.00081
Ti3 0.00053 0.00154 0.00054
Ti4 -0.00022 0.00072 0.00030
Ti5 -0.00010 0.00198 -0.00051
Ti6 -0.00077 0.00048 0.00032
Cl1 -0.00018 0.00014 -0.00003
Cl2 0.00001 0.00007 0.00011
Cl3 0.00032 0.00008 0.00040
Cl4 0.00001 0.00053 -0.00092
Cl5 -0.00411 0.00087 -0.00331
Cl6 0.00008 -0.00010 0.00021
Cl7 -0.00103 -0.00087 -0.00062
Cl8 -0.00057 0.00459 -0.00260
Cl9 -0.00061 0.00083 0.00009
Cl10 -0.00021 -0.00035 0.00060
Cl11 -0.00017 -0.00001 -0.00064
Cl12 0.00043 -0.00036 -0.00039
Cl13 0.00036 0.00047 0.00004
Cl14 -0.00057 0.00031 -0.00026
Cl15 0.00015 -0.00023 -0.00018
Cl16 0.00022 0.00026 0.00061
Cl17 0.00088 -0.00163 -0.00136
Cl18 0.01119 0.00268 0.00014
Cl19 0.03639 -0.03191 0.00368
Cl20 0.00035 0.00029 0.00002
Cl21 0.00020 -0.00025 -0.00074
Cl22 0.00027 -0.00031 0.00013
Cl23 -0.00006 0.00010 -0.00013
Cl24 0.00057 -0.00024 0.00167
Cl25 -0.00013 -0.00041 -0.00009
Cl26 0.00045 -0.00085 0.00159
Cl27 0.00050 0.00394 0.00196
Cl28 0.00020 0.00062 0.00079
Cl29 0.00052 -0.00016 -0.00010
Cl30 0.00076 -0.00022 0.00094
Cl31 -0.00001 0.00008 0.00116
Cl32 -0.00084 -0.00065 -0.00011
Cl33 -0.00082 -0.00027 -0.00052
Cl34 -0.00453 -0.00083 0.00282
Cl35 -0.00035 0.00023 -0.00020
Cl36 -0.00128 -0.00024 -0.00012
Br1 0.00038 0.00053 -0.00057
Br2 0.00037 -0.00073 -0.00033
Br3 0.00001 -0.00108 0.00004
Br4 -0.00145 0.00241 -0.00279
Br5 0.00093 -0.00060 0.00037
Br6 0.00030 0.00009 -0.00031
Br7 0.00030 0.00043 0.00052
Br8 -0.00060 -0.00009 -0.00033

Cl19 moved by 0.00060 -0.01499 0.00001; energy -82653.041621
Na1 -0.00496 -0.00356 0.00586
Na2 -0.00029 0.00094 0.00065
Al1 0.00051 -0.00064 -0.00289
Al2 -0.00035 0.00250 -0.00120
Al3 0.00294 -0.00071 -0.00055
Al4 0.00127 0.00137 -0.00004
Al5 0.03539 -0.01661 -0.00078
Al6 0.00097 0.00066 0.00015
Ti1 0.00019 0.00072 0.00075
Ti2 -0.00032 0.00104 -0.00152
Ti3 0.00056 0.00140 -0.00022
Ti4 -0.00026 -0.00054 -0.00029
Ti5 0.00043 -0.00117 0.00128
Ti6 -0.00072 0.00059 0.00067
Cl1 -0.00013 -0.00043 -0.00002
Cl2 0.00014 -0.00037 -0.00016
Cl3 0.00019 -0.00040 0.00041
Cl4 -0.00148 -0.00086 -0.00111
Cl5 0.00490 0.00025 0.00300
Cl6 0.00008 -0.00055 0.00021
Cl7 -0.00084 -0.00061 -0.00033
Cl8 -0.00040 -0.00294 0.00315
Cl9 -0.00078 0.00094 0.00023
Cl10 0.00050 -0.00032 0.00054
Cl11 0.00000 -0.00006 -0.00063
Cl12 0.00086 -0.00084 0.00068
Cl13 0.00004 -0.00063 0.00012
Cl14 -0.00069 0.00028 -0.00017
Cl15 -0.00003 0.00026 0.00031
Cl16 0.00032 -0.00037 0.00039
Cl17 0.00013 -0.00045 0.00038
Cl18 -0.00940 -0.00093 0.00007
Cl19 -0.03412 0.03245 -0.00403
Cl20 0.00036 0.00030 0.00012
Cl21 -0.00016 0.00036 0.00038
Cl22 0.00043 0.00035 0.00007
Cl23 0.00004 -0.00015 -0.00024
Cl24 0.00036 -0.00083 0.00205
Cl25 -0.00016 -0.00033 -0.00036
Cl26 -0.00008 -0.00007 0.00036
Cl27 -0.00021 -0.00329 -0.00270
Cl28 0.00022 0.00062 0.00081
Cl29 0.00057 -0.00010 -0.00008
Cl30 0.00047 -0.00032 0.00040
Cl31 -0.00119 -0.00143 -0.00268
Cl32 -0.00047 0.00086 -0.00022
Cl33 -0.00077 -0.00028 -0.00053
Cl34 0.00583 0.00101 -0.00336
Cl35 -0.00017 -0.00128 -0.00091
Cl36 -0.00146 -0.00096 -0.00022
Br1 0.00042 0.00049 -0.00050
Br2 -0.00006 -0.00022 0.00053
Br3 0.00007 -0.00132 0.00036
Br4 0.00028 -0.00332 0.00227
Br5 0.00107 -0.00073 -0.00001
Br6 0.00022 -0.00006 -0.00040
Br7 0.00026 0.00052 0.00064
Br8 -0.00048 -0.00025 -0.00063

Cl19 moved by -0.00103 -0.00151 0.01489; energy -82653.041636
Na1 -0.00671 -0.00533 0.00774
Na2 0.00000 0.00044 0.00075
Al1 -0.00065 0.00182 -0.00172
Al2 -0.00052 0.00154 -0.00070
Al3 0.00144 -0.00034 0.00009
Al4 -0.00025 0.00017 -0.00114
Al5 -0.01853 0.00007 0.01418
Al6 0.00117 0.00046 0.00070
Ti1 0.00036 0.00024 -0.00004
Ti2 -0.00019 0.00062 -0.00102
Ti3 0.00066 0.00179 -0.00114
Ti4 -0.00009 0.00032 -0.00127
Ti5 -0.00033 -0.00088 0.00031
Ti6 -0.00053 0.00022 -0.00003
Cl1 -0.00005 -0.00021 -0.00021
Cl2 0.00014 -0.00027 -0.00032
Cl3 0.00026 -0.00013 0.00043
Cl4 -0.00109 -0.00040 -0.00115
Cl5 0.00651 -0.00189 0.00099
Cl6 0.00000 -0.00039 0.00000
Cl7 -0.00079 -0.00055 -0.00011
Cl8 -0.00035 -0.00228 0.00139
Cl9 -0.00086 0.00090 0.00035
Cl10 0.00035 -0.00033 0.00055
Cl11 -0.00012 -0.00003 -0.00061
Cl12 0.00104 -0.00110 0.00061
Cl13 0.00017 -0.00023 0.00010
Cl14 -0.00088 0.00011 0.00003
Cl15 -0.00009 0.00027 0.00053
Cl16 0.00034 -0.00020 0.00028
Cl17 0.00088 -0.00228 0.00280
Cl18 -0.00281 -0.00042 -0.00184
Cl19 0.02881 0.00653 -0.03003
Cl20 0.00056 0.00002 0.00062
Cl21 -0.00020 0.00001 -0.00025
Cl22 0.00031 -0.00012 0.00019
Cl23 -0.00024 -0.00039 -0.00056
Cl24 0.00061 -0.00045 0.00165
Cl25 -0.00013 -0.00039 -0.00014
Cl26 -0.00062 0.00016 0.00039
Cl27 0.00022 0.00201 0.00034
Cl28 0.00000 0.00088 0.00091
Cl29 0.00044 -0.00014 -0.00003
Cl30 0.00070 -0.00022 0.00072
Cl31 -0.00050 0.00004 -0.00029
Cl32 0.00014 0.00150 0.00263
Cl33 -0.00091 -0.00033 -0.00040
Cl34 -0.00758 0.00420 0.00146
Cl35 -0.00019 -0.00048 -0.00048
Cl36 -0.00141 -0.00071 -0.00021
Br1 0.00050 0.00038 -0.00025
Br2 0.00002 -0.00031 0.00039
Br3 0.00012 -0.00151 0.00071
Br4 -0.00004 -0.00250 0.00136
Br5 0.00083 -0.00040 0.00070
Br6 0.00036 0.00014 -0.00024
Br7 0.00043 0.00044 0.00050
Br8 -0.00069 -0.00004 -0.00016

Cl19 moved by 0.00103 0.00151 -0.01489; energy -82653.041646
Na1 0.00366 0.00465 -0.00593
Na2 -0.00034 0.00033 0.00036
Al1 0.00162 -0.00305 0.00185
Al2 -0.00015 0.00103 -0.00177
Al3 -0.00264 0.00048 -0.00102
Al4 0.00096 0.00051 -0.00100
Al5 0.01611 -0.00116 -0.01318
Al6 0.00098 -0.00022 -0.00074
Ti1 0.00022 0.00037 0.00130
Ti2 0.00018 0.00050 0.00030
Ti3 0.00043 0.00116 0.00145
Ti4 -0.00040 -0.00015 0.00128
Ti5 0.00066 0.00170 0.00045
Ti6 -0.00097 0.00085 0.00102
Cl1 -0.00026 -0.00007 0.00015
Cl2 0.00001 -0.00004 0.00027
Cl3 0.00026 -0.00019 0.00038
Cl4 -0.00038 0.00006 -0.00088
Cl5 -0.00568 0.00297 -0.00133
Cl6 0.00017 -0.00027 0.00042
Cl7 -0.00108 -0.00093 -0.00084
Cl8 -0.00062 0.00400 -0.00092
Cl9 -0.00054 0.00086 -0.00002
Cl10 -0.00006 -0.00034 0.00059
Cl11 -0.00005 -0.00004 -0.00066
Cl12 0.00024 -0.00010 -0.00033
Cl13 0.00023 0.00006 0.00005
Cl14 -0.00038 0.00048 -0.00046
Cl15 0.00021 -0.00024 -0.00039
Cl16 0.00020 0.00009 0.00072
Cl17 0.00014 0.00016 -0.00365
Cl18 0.00445 0.00214 0.00206
Cl19 -0.02586 -0.00494 0.02937
Cl20 0.00016 0.00057 -0.00048
Cl21 0.00023 0.00010 -0.00011
Cl22 0.00038 0.00016 0.00000
Cl23 0.00021 0.00033 0.00019
Cl24 0.00032 -0.00062 0.00208
Cl25 -0.00015 -0.00035 -0.00031
Cl26 0.00098 -0.00107 0.00155
Cl27 0.00007 -0.00147 -0.00116
Cl28 0.00042 0.00036 0.00069
Cl29 0.00066 -0.00012 -0.00015
Cl30 0.00054 -0.00032 0.00062
Cl31 -0.00070 -0.00134 -0.00119
Cl32 -0.00147 -0.00130 -0.00311
Cl33 -0.00068 -0.00021 -0.00065
Cl34 0.00895 -0.00410 -0.00198
Cl35 -0.00034 -0.00058 -0.00064
Cl36 -0.00133 -0.00050 -0.00013
Br1 0.00030 0.00064 -0.00082
Br2 0.00029 -0.00063 -0.00018
Br3 -0.00004 -0.00089 -0.00032
Br4 -0.00112 0.00154 -0.00181
Br5 0.00118 -0.00093 -0.00033
Br6 0.00016 -0.00011 -0.00047
Br7 0.00013 0.00052 0.00065
Br8 -0.00040 -0.00031 -0.00080

Cl20 moved by 0.01500 0.00000 0.00001; energy -82653.041543
Na1 -0.00152 -0.00023 0.00050
Na2 -0.00023 0.00041 0.00041
Al1 0.00106 -0.00139 -0.00066
Al2 -0.00026 0.00133 -0.00174
Al3 -0.00068 -0.00019 -0.00125
Al4 -0.00008 0.00084 -0.00202
Al5 -0.00048 -0.00059 -0.00056
Al6 0.00109 0.00021 -0.00030
Ti1 0.00035 0.00117 0.00085
Ti2 -0.00067 0.00071 0.00079
Ti3 -0.00053 0.00051 0.00028
Ti4 0.04479 -0.03505 0.06134
Ti5 -0.00024 0.00080 0.00024
Ti6 -0.00102 0.00108 0.00074
Cl1 -0.00020 -0.00016 0.00006
Cl2 0.00006 -0.00016 0.00007
Cl3 0.00010 -0.00068 0.00041
Cl4 -0.00069 -0.00004 -0.00088
Cl5 0.00030 0.00040 0.00025
Cl6 0.00011 -0.00038 0.00034
Cl7 0.00071 0.00060 0.00012
Cl8 -0.00046 0.00109 0.00048
Cl9 -0.00079 0.00102 0.00013
Cl10 0.00083 -0.00028 0.00052
Cl11 -0.00014 -0.00006 -0.00067
Cl12 0.00053 -0.00039 0.00019
Cl13 0.00015 -0.00023 0.00010
Cl14 -0.00005 0.00062 -0.00063
Cl15 -0.00408 0.00517 0.00247
Cl16 0.00017 0.00002 0.00073
Cl17 0.00075 -0.00040 0.00059
Cl18 0.00086 0.00088 0.00024
Cl19 0.00063 0.00068 0.00009
Cl20 -0.04518 0.03696 -0.06668
Cl21 -0.00001 0.00023 0.00020
Cl22 -0.00341 -0.00460 -0.00318
Cl23 -0.00001 -0.00007 -0.00010
Cl24 0.00041 -0.00073 0.00225
Cl25 -0.00015 -0.00041 -0.00018
Cl26 0.00025 -0.00052 0.00129
Cl27 0.00029 0.00026 -0.00020
Cl28 0.00050 0.00030 0.00065
Cl29 0.00517 -0.00346 0.00615
Cl30 0.00100 -0.00060 0.00121
Cl31 -0.00050 -0.00079 -0.00050
Cl32 -0.00074 -0.00006 -0.00009
Cl33 0.00058 0.00050 -0.00061
Cl34 0.00055 0.00013 0.00013
Cl35 -0.00013 -0.00069 -0.00046
Cl36 -0.00139 -0.00062 -0.00011
Br1 0.00046 0.00038 -0.00047
Br2 0.00134 -0.00132 -0.00149
Br3 0.00007 -0.00120 0.00019
Br4 -0.00075 -0.00023 -0.00058
Br5 0.00099 -0.00076 0.00004
Br6 0.00017 -0.00007 -0.00043
Br7 0.00057 0.00046 0.00058
Br8 -0.00043 -0.00040 -0.00077

Cl20 moved by -0.01500 0.00000 -0.00001; energy -82653.041530
Na1 -0.00118 -0.00021 0.00108
Na2 -0.00011 0.00036 0.00070
Al1 -0.00005 0.00017 0.00076
Al2 -0.00041 0.00124 -0.00072
Al3 -0.00060 0.00034 0.00031
Al4 0.00080 -0.00016 -0.00011
Al5 -0.00089 -0.00065 0.00130
Al6 0.00106 0.00002 0.00026
Ti1 0.00023 -0.00057 0.00041
Ti2 0.00066 0.00040 -0.00153
Ti3 0.00164 0.00245 0.00005
Ti4 -0.04582 0.03473 -0.06046
Ti5 0.00057 0.00001 0.00055
Ti6 -0.00043 0.00000 0.00023
Cl1 -0.00011 -0.00013 -0.00012
Cl2 0.00009 -0.00014 -0.00012
Cl3 0.00042 0.00035 0.00040
Cl4 -0.00077 -0.00030 -0.00115
Cl5 0.00049 0.00069 -0.00057
Cl6 0.00005 -0.00027 0.00008
Cl7 -0.00266 -0.00214 -0.00108
Cl8 -0.00051 0.00067 -0.00001
Cl9 -0.00060 0.00074 0.00019
Cl10 -0.00054 -0.00039 0.00062
Cl11 -0.00003 0.00000 -0.00060
Cl12 0.00076 -0.00081 0.00010
Cl13 0.00025 0.00007 0.00005
Cl14 -0.00122 -0.00004 0.00021
Cl15 0.00422 -0.00513 -0.00238
Cl16 0.00036 -0.00013 0.00026
Cl17 0.00025 -0.00170 -0.00157
Cl18 0.00088 0.00087 -0.00004
Cl19 0.00088 0.00070 -0.00030
Cl20 0.04639 -0.03584 0.06584
Cl21 0.00007 -0.00012 -0.00056
Cl22 0.00412 0.00468 0.00334
Cl23 -0.00002 0.00001 -0.00027
Cl24 0.00052 -0.00033 0.00147
Cl25 -0.00014 -0.00033 -0.00027
Cl26 0.00013 -0.00040 0.00065
Cl27 0.00001 0.00025 -0.00063
Cl28 -0.00010 0.00096 0.00095
Cl29 -0.00398 0.00308 -0.00611
Cl30 0.00023 0.00006 0.00012
Cl31 -0.00070 -0.00050 -0.00099
Cl32 -0.00058 0.00028 -0.00026
Cl33 -0.00215 -0.00102 -0.00042
Cl34 0.00076 0.00001 -0.00066
Cl35 -0.00040 -0.00037 -0.00066
Cl36 -0.00135 -0.00059 -0.00023
Br1 0.00033 0.00064 -0.00059
Br2 -0.00110 0.00041 0.00175
Br3 0.00001 -0.00120 0.00020
Br4 -0.00040 -0.00079 0.00016
Br5 0.00102 -0.00057 0.00032
Br6 0.00035 0.00009 -0.00029
Br7 -0.00001 0.00050 0.00058
Br8 -0.00065 0.00005 -0.00019

Cl20 moved by -0.00060 0.01499 -0.00001; energy -82653.041378
Na1 -0.00111 -0.00017 0.00115
Na2 -0.00015 0.00030 0.00083
Al1 -0.00032 0.00063 0.00089
Al2 -0.00039 0.00117 -0.00060
Al3 -0.00054 0.00044 0.00059
Al4 0.00078 -0.00021 0.00002
Al5 -0.00095 -0.00056 0.00165
Al6 0.00105 -0.00008 0.00032
Ti1 -0.00010 -0.00200 0.00029
Ti2 0.00034 0.00061 -0.00144
Ti3 0.00139 0.00187 -0.00097
Ti4 -0.03614 0.06473 -0.07963
Ti5 0.00048 -0.00044 0.00065
Ti6 -0.00130 -0.00056 0.00089
Cl1 -0.00012 -0.00011 -0.00015
Cl2 0.00010 -0.00012 -0.00014
Cl3 0.00073 0.00281 0.00110
Cl4 -0.00079 -0.00036 -0.00121
Cl5 0.00053 0.00072 -0.00072
Cl6 0.00004 -0.00023 0.00003
Cl7 -0.00058 -0.00033 -0.00047
Cl8 -0.00052 0.00058 -0.00009
Cl9 -0.00088 0.00097 0.00034
Cl10 -0.00032 -0.00044 0.00056
Cl11 0.00016 0.00001 -0.00058
Cl12 0.00085 -0.00096 0.00011
Cl13 0.00023 -0.00005 0.00008
Cl14 -0.00113 0.00001 0.00019
Cl15 0.00518 -0.00730 -0.00297
Cl16 0.00037 -0.00014 0.00021
Cl17 0.00085 -0.00168 -0.00070
Cl18 0.00085 0.00084 -0.00009
Cl19 0.00092 0.00069 -0.00037
Cl20 0.03803 -0.06568 0.08622
Cl21 0.00005 -0.00016 -0.00068
Cl22 -0.00078 0.00666 -0.00539
Cl23 -0.00001 0.00006 -0.00029
Cl24 0.00053 -0.00028 0.00137
Cl25 -0.00032 -0.00011 -0.00069
Cl26 0.00011 -0.00041 0.00055
Cl27 0.00001 0.00026 -0.00070
Cl28 0.00007 0.00086 0.00097
Cl29 -0.00655 -0.00148 0.00132
Cl30 0.00033 0.00062 -0.00033
Cl31 -0.00076 -0.00041 -0.00113
Cl32 -0.00051 0.00052 -0.00021
Cl33 0.00073 0.00064 -0.00115
Cl34 0.00081 -0.00008 -0.00081
Cl35 -0.00039 -0.00032 -0.00070
Cl36 -0.00134 -0.00056 -0.00024
Br1 0.00026 0.00075 -0.00082
Br2 -0.00035 0.00002 0.00111
Br3 0.00012 -0.00140 0.00055
Br4 -0.00032 -0.00081 0.00017
Br5 0.00098 -0.00053 0.00041
Br6 0.00061 0.00039 -0.00005
Br7 0.00001 0.00045 0.00061
Br8 -0.00080 0.00034 0.00017

Cl20 moved by 0.00060 -0.01499 0.00001; energy -82653.041369
Na1 -0.00159 -0.00028 0.00042
Na2 -0.00020 0.00047 0.00029
Al1 0.00133 -0.00186 -0.00082
Al2 -0.00028 0.00140 -0.00187
Al3 -0.00073 -0.00028 -0.00153
Al4 -0.00004 0.00088 -0.00214
Al5 -0.00042 -0.00067 -0.00092
Al6 0.00110 0.00031 -0.00037
Ti1 0.00066 0.00257 0.00098
Ti2 -0.00035 0.00050 0.00070
Ti3 -0.00031 0.00104 0.00126
Ti4 0.03669 -0.06474 0.08206
Ti5 -0.00015 0.00125 0.00014
Ti6 -0.00021 0.00162 0.00011
Cl1 -0.00019 -0.00017 0.00010
Cl2 0.00005 -0.00018 0.00009
Cl3 -0.00021 -0.00302 -0.00024
Cl4 -0.00067 0.00002 -0.00082
Cl5 0.00025 0.00036 0.00041
Cl6 0.00013 -0.00043 0.00039
Cl7 -0.00129 -0.00113 -0.00046
Cl8 -0.00045 0.00119 0.00056
Cl9 -0.00053 0.00080 -0.00001
Cl10 0.00061 -0.00023 0.00058
Cl11 -0.00032 -0.00008 -0.00070
Cl12 0.00043 -0.00024 0.00019
Cl13 0.00017 -0.00012 0.00007
Cl14 -0.00013 0.00058 -0.00062
Cl15 -0.00511 0.00736 0.00308
Cl16 0.00016 0.00003 0.00079
Cl17 0.00016 -0.00041 -0.00026
Cl18 0.00089 0.00092 0.00030
Cl19 0.00059 0.00069 0.00017
Cl20 -0.03835 0.06641 -0.08865
Cl21 0.00000 0.00026 0.00033
Cl22 0.00155 -0.00676 0.00580
Cl23 -0.00001 -0.00011 -0.00007
Cl24 0.00039 -0.00079 0.00235
Cl25 0.00003 -0.00063 0.00023
Cl26 0.00028 -0.00051 0.00139
Cl27 0.00028 0.00026 -0.00013
Cl28 0.00035 0.00039 0.00063
Cl29 0.00762 0.00123 -0.00152
Cl30 0.00090 -0.00112 0.00163
Cl31 -0.00045 -0.00088 -0.00036
Cl32 -0.00081 -0.00030 -0.00014
Cl33 -0.00228 -0.00116 0.00008
Cl34 0.00049 0.00022 0.00028
Cl35 -0.00013 -0.00073 -0.00042
Cl36 -0.00140 -0.00065 -0.00010
Br1 0.00053 0.00027 -0.00026
Br2 0.00065 -0.00096 -0.00089
Br3 -0.00004 -0.00101 -0.00015
Br4 -0.00083 -0.00021 -0.00059
Br5 0.00102 -0.00080 -0.00005
Br6 -0.00009 -0.00036 -0.00066
Br7 0.00055 0.00051 0.00054
Br8 -0.00029 -0.00068 -0.00113

Cl20 moved by -0.00103 -0.00151 0.01489; energy -82653.040578
Na1 -0.00174 -0.00025 0.00001
Na2 -0.00024 0.00048 0.00005
Al1 0.00154 -0.00244 -0.00214
Al2 -0.00024 0.00133 -0.00262
Al3 -0.00087 -0.00042 -0.00259
Al4 -0.00049 0.00138 -0.00325
Al5 -0.00024 -0.00041 -0.00217
Al6 0.00110 0.00031 -0.00085
Ti1 0.00038 0.00241 0.00153
Ti2 -0.00089 0.00031 0.00096
Ti3 -0.00050 0.00019 0.00174
Ti4 0.06256 -0.08487 0.16493
Ti5 -0.00033 0.00183 0.00006
Ti6 -0.00031 0.00251 0.00044
Cl1 -0.00023 -0.00016 0.00024
Cl2 0.00001 -0.00014 0.00027
Cl3 -0.00016 -0.00106 0.00070
Cl4 -0.00064 0.00013 -0.00063
Cl5 0.00016 0.00008 0.00095
Cl6 0.00017 -0.00047 0.00060
Cl7 -0.00057 -0.00054 -0.00024
Cl8 -0.00035 0.00141 0.00092
Cl9 -0.00063 0.00094 -0.00005
Cl10 0.00102 -0.00021 0.00054
Cl11 -0.00015 -0.00011 -0.00074
Cl12 0.00046 -0.00015 0.00043
Cl13 0.00022 0.00006 0.00003
Cl14 0.00022 0.00075 -0.00088
Cl15 -0.00212 0.00318 0.01078
Cl16 0.00007 0.00014 0.00110
Cl17 0.00110 0.00041 0.00193
Cl18 0.00090 0.00085 0.00051
Cl19 0.00047 0.00063 0.00043
Cl20 -0.06812 0.09118 -0.17166
Cl21 0.00004 0.00037 0.00078
Cl22 -0.00399 -0.01115 -0.00237
Cl23 0.00001 -0.00011 0.00006
Cl24 0.00033 -0.00102 0.00283
Cl25 0.00006 -0.00073 0.00036
Cl26 0.00039 -0.00063 0.00182
Cl27 0.00043 0.00029 0.00016
Cl28 0.00069 -0.00005 0.00042
Cl29 0.01299 0.00208 -0.00433
Cl30 0.00127 -0.00145 0.00226
Cl31 -0.00036 -0.00102 -0.00014
Cl32 -0.00090 -0.00064 -0.00013
Cl33 -0.00181 -0.00084 0.00012
Cl34 0.00039 0.00017 0.00076
Cl35 -0.00002 -0.00086 -0.00028
Cl36 -0.00139 -0.00062 -0.00001
Br1 0.00044 0.00031 -0.00055
Br2 -0.00031 -0.00050 -0.00030
Br3 -0.00005 -0.00091 -0.00040
Br4 -0.00087 -0.00020 -0.00059
Br5 0.00097 -0.00093 -0.00023
Br6 -0.00026 -0.00061 -0.00083
Br7 0.00068 0.00050 0.00055
Br8 -0.00023 -0.00077 -0.00126

Cl20 moved by 0.00103 0.00151 -0.01489; energy -82653.040618
Na1 -0.00095 -0.00019 0.00158
Na2 -0.00010 0.00029 0.00107
Al1 -0.00053 0.00124 0.00225
Al2 -0.00042 0.00124 0.00017
Al3 -0.00041 0.00057 0.00165
Al4 0.00122 -0.00071 0.00112
Al5 -0.00112 -0.00083 0.00290
Al6 0.00104 -0.00008 0.00081
Ti1 0.00021 -0.00174 -0.00027
Ti2 0.00087 0.00082 -0.00163
Ti3 0.00157 0.00273 -0.00146
Ti4 -0.05859 0.07968 -0.15713
Ti5 0.00066 -0.00102 0.00072
Ti6 -0.00118 -0.00145 0.00052
Cl1 -0.00008 -0.00012 -0.00030
Cl2 0.00014 -0.00017 -0.00032
Cl3 0.00066 0.00069 0.00011
Cl4 -0.00083 -0.00046 -0.00141
Cl5 0.00063 0.00101 -0.00126
Cl6 0.00000 -0.00018 -0.00018
Cl7 -0.00127 -0.00092 -0.00069
Cl8 -0.00063 0.00034 -0.00045
Cl9 -0.00077 0.00082 0.00038
Cl10 -0.00071 -0.00046 0.00060
Cl11 -0.00003 0.00005 -0.00054
Cl12 0.00082 -0.00106 -0.00014
Cl13 0.00017 -0.00023 0.00012
Cl14 -0.00148 -0.00016 0.00045
Cl15 0.00225 -0.00314 -0.01040
Cl16 0.00047 -0.00025 -0.00010
Cl17 -0.00013 -0.00253 -0.00296
Cl18 0.00085 0.00091 -0.00030
Cl19 0.00104 0.00075 -0.00064
Cl20 0.06437 -0.08523 0.16411
Cl21 0.00002 -0.00026 -0.00114
Cl22 0.00459 0.01107 0.00247
Cl23 -0.00003 0.00005 -0.00043
Cl24 0.00059 -0.00005 0.00088
Cl25 -0.00034 -0.00001 -0.00081
Cl26 0.00000 -0.00029 0.00012
Cl27 -0.00014 0.00022 -0.00100
Cl28 -0.00027 0.00130 0.00119
Cl29 -0.01176 -0.00225 0.00402
Cl30 -0.00004 0.00095 -0.00096
Cl31 -0.00085 -0.00028 -0.00135
Cl32 -0.00041 0.00086 -0.00021
Cl33 0.00021 0.00028 -0.00116
Cl34 0.00092 -0.00002 -0.00129
Cl35 -0.00051 -0.00019 -0.00083
Cl36 -0.00134 -0.00060 -0.00034
Br1 0.00037 0.00070 -0.00051
Br2 0.00062 -0.00046 0.00047
Br3 0.00014 -0.00151 0.00081
Br4 -0.00029 -0.00081 0.00014
Br5 0.00104 -0.00041 0.00059
Br6 0.00077 0.00064 0.00012
Br7 -0.00012 0.00046 0.00060
Br8 -0.00085 0.00042 0.00029

Cl21 moved by 0.01500 0.00000 0.00001; energy -82653.041570
Na1 -0.00148 -0.00005 0.00020
Na2 -0.00004 0.00054 0.00065
Al1 -0.00009 -0.00097 0.00038
Al2 -0.00068 0.00165 -0.00149
Al3 0.02894 -0.03194 -0.05035
Al4 0.00009 0.00062 -0.00066
Al5 -0.00500 -0.00552 0.00080
Al6 0.00125 0.00056 -0.00015
Ti1 0.00047 0.00027 0.00068
Ti2 0.00103 -0.00035 0.00105
Ti3 0.00054 0.00145 0.00049
Ti4 0.00109 -0.00053 -0.00047
Ti5 -0.00065 0.00077 0.00039
Ti6 -0.00070 0.00051 0.00094
Cl1 -0.00005 -0.00018 0.00005
Cl2 0.00005 -0.00025 0.00006
Cl3 0.00026 -0.00014 0.00040
Cl4 -0.00347 -0.00103 -0.00191
Cl5 0.00093 0.00115 -0.00064
Cl6 0.00011 -0.00050 0.00031
Cl7 -0.00099 -0.00080 -0.00055
Cl8 -0.00032 0.00095 0.00029
Cl9 -0.00065 0.00085 0.00011
Cl10 -0.00037 -0.00024 0.00063
Cl11 -0.00022 -0.00005 -0.00066
Cl12 0.00066 -0.00048 -0.00001
Cl13 0.00026 0.00036 0.00002
Cl14 -0.00057 0.00033 -0.00027
Cl15 0.00035 0.00030 0.00137
Cl16 0.00041 -0.00014 0.00057
Cl17 0.00063 -0.00102 -0.00053
Cl18 0.01261 -0.00007 -0.00691
Cl19 0.00390 0.00098 -0.00006
Cl20 0.00032 0.00032 0.00008
Cl21 -0.04157 0.03388 0.05712
Cl22 0.00034 0.00011 0.00005
Cl23 -0.00013 -0.00037 -0.00019
Cl24 0.00057 -0.00067 0.00194
Cl25 -0.00020 -0.00027 -0.00046
Cl26 -0.00322 -0.00050 0.00188
Cl27 0.00036 0.00007 -0.00058
Cl28 0.00025 0.00057 0.00072
Cl29 -0.00009 -0.00014 -0.00027
Cl30 0.00065 -0.00031 0.00053
Cl31 -0.00040 -0.00078 -0.00043
Cl32 0.00017 -0.00033 -0.00083
Cl33 -0.00074 -0.00023 -0.00060
Cl34 0.00372 0.00275 0.00014
Cl35 -0.00020 -0.00062 -0.00062
Cl36 -0.00151 -0.00076 -0.00015
Br1 0.00038 0.00054 -0.00060
Br2 0.00027 -0.00064 -0.00021
Br3 0.00002 -0.00113 0.00009
Br4 0.00122 0.00221 -0.00170
Br5 0.00112 -0.00078 -0.00004
Br6 0.00019 -0.00006 -0.00044
Br7 0.00081 0.00029 0.00033
Br8 -0.00056 -0.00018 -0.00045

Cl21 moved by -0.01500 0.00000 -0.00001; energy -82653.041572
Na1 -0.00121 -0.00041 0.00138
Na2 -0.00029 0.00024 0.00047
Al1 0.00111 -0.00027 -0.00029
Al2 0.00000 0.00092 -0.00098
Al3 -0.02945 0.03231 0.04975
Al4 0.00063 0.00006 -0.00148
Al5 0.00361 0.00431 -0.00005
Al6 0.00089 -0.00033 0.00010
Ti1 0.00010 0.00034 0.00058
Ti2 -0.00102 0.00145 -0.00175
Ti3 0.00055 0.00149 -0.00017
Ti4 -0.00157 0.00070 0.00047
Ti5 0.00097 0.00005 0.00040
Ti6 -0.00080 0.00057 0.00006
Cl1 -0.00026 -0.00011 -0.00011
Cl2 0.00010 -0.00006 -0.00011
Cl3 0.00026 -0.00018 0.00041
Cl4 0.00202 0.00061 -0.00018
Cl5 -0.00014 -0.00007 0.00034
Cl6 0.00006 -0.00016 0.00011
Cl7 -0.00088 -0.00068 -0.00040
Cl8 -0.00065 0.00081 0.00018
Cl9 -0.00074 0.00092 0.00022
Cl10 0.00065 -0.00043 0.00052
Cl11 0.00006 -0.00002 -0.00062
Cl12 0.00062 -0.00073 0.00030
Cl13 0.00014 -0.00052 0.00014
Cl14 -0.00069 0.00026 -0.00016
Cl15 -0.00026 -0.00026 -0.00125
Cl16 0.00013 0.00004 0.00043
Cl17 0.00037 -0.00106 -0.00043
Cl18 -0.01109 0.00191 0.00729
Cl19 -0.00232 0.00038 -0.00012
Cl20 0.00040 0.00027 0.00006
Cl21 0.04101 -0.03399 -0.05780
Cl22 0.00035 -0.00007 0.00014
Cl23 0.00011 0.00032 -0.00018
Cl24 0.00036 -0.00040 0.00179
Cl25 -0.00008 -0.00047 0.00000
Cl26 0.00361 -0.00043 -0.00004
Cl27 -0.00007 0.00044 -0.00025
Cl28 0.00018 0.00067 0.00088
Cl29 0.00117 -0.00012 0.00009
Cl30 0.00059 -0.00024 0.00081
Cl31 -0.00081 -0.00051 -0.00105
Cl32 -0.00145 0.00052 0.00045
Cl33 -0.00086 -0.00031 -0.00045
Cl34 -0.00250 -0.00268 -0.00068
Cl35 -0.00032 -0.00044 -0.00050
Cl36 -0.00123 -0.00046 -0.00020
Br1 0.00042 0.00049 -0.00048
Br2 0.00004 -0.00030 0.00041
Br3 0.00006 -0.00127 0.00030
Br4 -0.00230 -0.00314 0.00124
Br5 0.00090 -0.00056 0.00040
Br6 0.00033 0.00008 -0.00028
Br7 -0.00025 0.00067 0.00082
Br8 -0.00052 -0.00016 -0.00052

Cl21 moved by -0.00060 0.01499 -0.00001; energy -82653.041248
Na1 -0.00109 -0.00013 0.00176
Na2 -0.00123 -0.00052 -0.00051
Al1 0.00048 -0.00069 0.00030
Al2 -0.00010 -0.00002 -0.00129
Al3 -0.03379 0.06765 0.08813
Al4 0.00054 0.00020 -0.00187
Al5 -0.00032 0.00313 0.00219
Al6 0.00078 -0.00291 -0.00019
Ti1 0.00029 -0.00011 0.00048
Ti2 -0.00039 0.00092 0.00059
Ti3 0.00061 0.00140 -0.00030
Ti4 -0.00147 0.00082 -0.00045
Ti5 0.00096 -0.00067 -0.00013
Ti6 -0.00101 0.00083 -0.00027
Cl1 -0.00006 0.00006 -0.00008
Cl2 -0.00004 0.00073 0.00015
Cl3 0.00031 0.00005 0.00039
Cl4 -0.00152 0.01121 0.00791
Cl5 0.00023 0.00039 -0.00031
Cl6 -0.00010 0.00081 -0.00013
Cl7 -0.00088 -0.00067 -0.00038
Cl8 -0.00056 0.00092 0.00014
Cl9 -0.00079 0.00098 0.00026
Cl10 0.00091 0.00046 -0.00002
Cl11 -0.00009 0.00004 -0.00063
Cl12 0.00061 -0.00055 0.00011
Cl13 0.00030 0.00025 0.00004
Cl14 -0.00072 0.00023 -0.00012
Cl15 0.00014 -0.00029 -0.00042
Cl16 0.00006 0.00031 0.00056
Cl17 0.00055 -0.00111 -0.00057
Cl18 -0.00374 -0.00217 0.00221
Cl19 -0.00047 0.00033 -0.00026
Cl20 0.00053 0.00009 0.00038
Cl21 0.03625 -0.08309 -0.09996
Cl22 0.00033 -0.00010 0.00016
Cl23 0.00042 0.00345 -0.00077
Cl24 0.00024 -0.00049 0.00190
Cl25 0.00003 -0.00068 0.00044
Cl26 0.00024 -0.00393 0.00067
Cl27 0.00028 0.00034 -0.00017
Cl28 0.00027 0.00053 0.00079
Cl29 0.00117 -0.00013 0.00019
Cl30 0.00067 -0.00033 0.00094
Cl31 -0.00068 -0.00041 -0.00098
Cl32 -0.00092 0.00083 0.00031
Cl33 -0.00094 -0.00034 -0.00040
Cl34 0.00322 0.00072 -0.00103
Cl35 -0.00035 -0.00034 -0.00036
Cl36 -0.00098 0.00009 -0.00009
Br1 0.00040 0.00052 -0.00052
Br2 0.00029 -0.00077 -0.00031
Br3 0.00010 -0.00128 0.00034
Br4 0.00101 0.00113 -0.00113
Br5 0.00075 -0.00035 0.00075
Br6 0.00037 0.00014 -0.00023
Br7 -0.00047 0.00262 0.00216
Br8 -0.00060 -0.00008 -0.00035

Cl21 moved by 0.00060 -0.01499 0.00001; energy -82653.041250
Na1 -0.00160 -0.00033 -0.00019
Na2 0.00088 0.00129 0.00162
Al1 0.00053 -0.00055 -0.00021
Al2 -0.00057 0.00261 -0.00118
Al3 0.03130 -0.06691 -0.08574
Al4 0.00018 0.00050 -0.00027
Al5 -0.00106 -0.00441 -0.00148
Al6 0.00138 0.00316 0.00015
Ti1 0.00028 0.00073 0.00078
Ti2 0.00040 0.00023 -0.00134
Ti3 0.00048 0.00154 0.00062
Ti4 0.00099 -0.00067 0.00046
Ti5 -0.00065 0.00150 0.00092
Ti6 -0.00049 0.00026 0.00126
Cl1 -0.00025 -0.00035 0.00002
Cl2 0.00019 -0.00104 -0.00020
Cl3 0.00020 -0.00037 0.00042
Cl4 0.00003 -0.01131 -0.00975
Cl5 0.00056 0.00070 0.00000
Cl6 0.00027 -0.00147 0.00056
Cl7 -0.00099 -0.00081 -0.00057
Cl8 -0.00041 0.00085 0.00034
Cl9 -0.00061 0.00078 0.00006
Cl10 -0.00061 -0.00110 0.00114
Cl11 -0.00007 -0.00010 -0.00065
Cl12 0.00067 -0.00065 0.00018
Cl13 0.00009 -0.00042 0.00012
Cl14 -0.00054 0.00036 -0.00031
Cl15 -0.00002 0.00033 0.00057
Cl16 0.00047 -0.00043 0.00044
Cl17 0.00045 -0.00097 -0.00039
Cl18 0.00554 0.00390 -0.00202
Cl19 0.00198 0.00106 0.00006
Cl20 0.00018 0.00050 -0.00024
Cl21 -0.03502 0.08260 0.09628
Cl22 0.00037 0.00015 0.00004
Cl23 -0.00045 -0.00362 0.00044
Cl24 0.00069 -0.00058 0.00182
Cl25 -0.00032 -0.00007 -0.00089
Cl26 0.00015 0.00300 0.00116
Cl27 0.00001 0.00017 -0.00066
Cl28 0.00015 0.00071 0.00081
Cl29 -0.00008 -0.00013 -0.00036
Cl30 0.00057 -0.00022 0.00040
Cl31 -0.00053 -0.00089 -0.00050
Cl32 -0.00038 -0.00061 -0.00067
Cl33 -0.00066 -0.00021 -0.00065
Cl34 -0.00197 -0.00059 0.00051
Cl35 -0.00017 -0.00072 -0.00076
Cl36 -0.00177 -0.00131 -0.00025
Br1 0.00040 0.00050 -0.00056
Br2 0.00001 -0.00017 0.00052
Br3 -0.00002 -0.00112 0.00006
Br4 -0.00212 -0.00213 0.00070
Br5 0.00126 -0.00099 -0.00040
Br6 0.00015 -0.00012 -0.00048
Br7 0.00105 -0.00175 -0.00108
Br8 -0.00048 -0.00027 -0.00062

Cl21 moved by -0.00103 -0.00151 0.01489; energy -82653.040685
Na1 -0.00244 0.00150 0.00084
Na2 -0.00064 -0.00031 0.00031
Al1 0.00092 0.00013 -0.00041
Al2 0.00000 0.00087 -0.00022
Al3 -0.04982 0.08272 0.14481
Al4 0.00022 -0.00035 -0.00189
Al5 0.00102 0.00359 0.00295
Al6 0.00114 -0.00008 0.00061
Ti1 0.00009 0.00039 0.00013
Ti2 0.00143 0.00163 -0.00077
Ti3 0.00009 0.00187 -0.00191
Ti4 -0.00124 -0.00007 -0.00225
Ti5 0.00191 -0.00146 0.00011
Ti6 -0.00066 0.00006 -0.00173
Cl1 -0.00017 -0.00008 -0.00028
Cl2 0.00015 -0.00002 -0.00045
Cl3 0.00022 -0.00024 0.00043
Cl4 -0.00116 0.00481 -0.00076
Cl5 0.00005 0.00013 -0.00011
Cl6 0.00002 -0.00010 0.00003
Cl7 -0.00059 -0.00031 0.00002
Cl8 -0.00063 0.00065 0.00013
Cl9 -0.00072 0.00087 0.00030
Cl10 -0.00086 -0.00145 0.00102
Cl11 0.00007 0.00001 -0.00057
Cl12 0.00069 -0.00082 0.00038
Cl13 0.00003 -0.00065 0.00010
Cl14 -0.00103 0.00002 0.00017
Cl15 0.00044 0.00009 0.00129
Cl16 0.00009 -0.00001 0.00005
Cl17 0.00059 -0.00125 -0.00036
Cl18 -0.00684 0.00138 0.00176
Cl19 0.00065 0.00015 -0.00021
Cl20 0.00072 -0.00017 0.00097
Cl21 0.05821 -0.09223 -0.16674
Cl22 0.00045 0.00034 0.00020
Cl23 -0.00014 -0.00132 0.00006
Cl24 0.00041 -0.00029 0.00157
Cl25 0.00014 -0.00057 0.00068
Cl26 -0.00013 0.00140 0.01738
Cl27 0.00030 0.00065 -0.00010
Cl28 -0.00004 0.00114 0.00125
Cl29 0.00114 -0.00018 0.00072
Cl30 0.00066 -0.00020 0.00097
Cl31 -0.00097 -0.00014 -0.00147
Cl32 -0.00121 0.00118 0.00055
Cl33 -0.00122 -0.00046 -0.00007
Cl34 0.00096 -0.00092 -0.00214
Cl35 -0.00032 -0.00025 -0.00038
Cl36 -0.00138 -0.00054 -0.00028
Br1 0.00050 0.00039 -0.00025
Br2 0.00002 -0.00037 0.00045
Br3 0.00050 -0.00178 0.00123
Br4 -0.00130 -0.00129 -0.00032
Br5 0.00068 -0.00028 0.00096
Br6 0.00057 0.00040 0.00001
Br7 -0.00093 0.00190 0.00163
Br8 -0.00058 -0.00008 -0.00037

Cl21 moved by 0.00103 0.00151 -0.01489; energy -82653.040722
Na1 -0.00026 -0.00195 0.00077
Na2 0.00030 0.00108 0.00081
Al1 0.00009 -0.00137 0.00052
Al2 -0.00068 0.00170 -0.00225
Al3 0.04545 -0.07688 -0.13939
Al4 0.00050 0.00104 -0.00024
Al5 -0.00238 -0.00485 -0.00222
Al6 0.00100 0.00028 -0.00067
Ti1 0.00048 0.00022 0.00113
Ti2 -0.00148 -0.00053 0.00002
Ti3 0.00100 0.00108 0.00223
Ti4 0.00078 0.00024 0.00227
Ti5 -0.00160 0.00230 0.00066
Ti6 -0.00084 0.00100 0.00273
Cl1 -0.00014 -0.00021 0.00023
Cl2 0.00000 -0.00028 0.00040
Cl3 0.00029 -0.00008 0.00038
Cl4 -0.00030 -0.00519 -0.00134
Cl5 0.00074 0.00096 -0.00022
Cl6 0.00015 -0.00055 0.00039
Cl7 -0.00128 -0.00117 -0.00097
Cl8 -0.00035 0.00111 0.00033
Cl9 -0.00067 0.00089 0.00003
Cl10 0.00117 0.00082 0.00010
Cl11 -0.00023 -0.00007 -0.00071
Cl12 0.00059 -0.00038 -0.00010
Cl13 0.00037 0.00049 0.00005
Cl14 -0.00023 0.00057 -0.00060
Cl15 -0.00034 -0.00005 -0.00116
Cl16 0.00045 -0.00009 0.00095
Cl17 0.00042 -0.00083 -0.00060
Cl18 0.00855 0.00041 -0.00158
Cl19 0.00086 0.00123 0.00001
Cl20 0.00000 0.00077 -0.00084
Cl21 -0.05503 0.08661 0.15977
Cl22 0.00024 -0.00031 -0.00001
Cl23 0.00013 0.00126 -0.00042
Cl24 0.00052 -0.00078 0.00216
Cl25 -0.00043 -0.00017 -0.00114
Cl26 0.00051 -0.00225 -0.01505
Cl27 -0.00001 -0.00014 -0.00073
Cl28 0.00046 0.00010 0.00036
Cl29 -0.00007 -0.00008 -0.00095
Cl30 0.00057 -0.00035 0.00036
Cl31 -0.00023 -0.00116 0.00001
Cl32 -0.00007 -0.00098 -0.00091
Cl33 -0.00037 -0.00008 -0.00098
Cl34 0.00038 0.00109 0.00161
Cl35 -0.00021 -0.00081 -0.00074
Cl36 -0.00135 -0.00067 -0.00006
Br1 0.00030 0.00063 -0.00082
Br2 0.00028 -0.00057 -0.00024
Br3 -0.00042 -0.00063 -0.00084
Br4 0.00015 0.00026 -0.00008
Br5 0.00133 -0.00105 -0.00060
Br6 -0.00005 -0.00037 -0.00072
Br7 0.00151 -0.00098 -0.00050
Br8 -0.00050 -0.00026 -0.00059

Cl22 moved by 0.01500 0.00000 0.00001; energy -82653.041603
Na1 -0.00133 -0.00014 0.00080
Na2 -0.00019 0.00030 0.00054
Al1 0.00030 -0.00021 -0.00005
Al2 -0.00030 0.00102 -0.00129
Al3 -0.00063 0.00004 -0.00073
Al4 0.00047 0.00010 -0.00101
Al5 -0.00073 -0.00005 0.00055
Al6 0.00108 0.00005 0.00002
Ti1 0.00057 -0.00132 0.00064
Ti2 -0.00042 -0.00004 -0.00054
Ti3 -0.00018 0.00131 -0.00028
Ti4 0.03540 0.05974 0.00052
Ti5 -0.00040 -0.00008 0.00069
Ti6 -0.00117 0.00004 0.00070
Cl1 -0.00017 -0.00009 -0.00002
Cl2 0.00007 -0.00011 -0.00004
Cl3 0.00051 0.00067 0.00040
Cl4 -0.00073 -0.00013 -0.00097
Cl5 0.00041 0.00048 -0.00020
Cl6 0.00007 -0.00029 0.00020
Cl7 0.00000 -0.00046 0.00010
Cl8 -0.00047 0.00081 0.00023
Cl9 -0.00076 0.00085 0.00014
Cl10 0.00044 -0.00024 0.00061
Cl11 -0.00031 0.00005 -0.00064
Cl12 0.00073 -0.00074 0.00031
Cl13 0.00032 0.00032 0.00007
Cl14 0.00030 0.00005 -0.00060
Cl15 -0.00334 -0.00092 0.00502
Cl16 0.00023 0.00007 0.00056
Cl17 0.00053 -0.00123 -0.00060
Cl18 0.00083 0.00069 0.00014
Cl19 0.00078 0.00061 -0.00014
Cl20 -0.00339 -0.00105 -0.00464
Cl21 0.00002 0.00003 -0.00007
Cl22 -0.03718 -0.06529 -0.00003
Cl23 -0.00001 -0.00002 -0.00022
Cl24 0.00046 -0.00048 0.00183
Cl25 -0.00017 -0.00031 -0.00032
Cl26 0.00022 -0.00051 0.00106
Cl27 0.00014 0.00031 -0.00041
Cl28 0.00019 0.00067 0.00080
Cl29 0.00372 0.00717 -0.00007
Cl30 0.00056 -0.00016 0.00059
Cl31 -0.00067 -0.00052 -0.00094
Cl32 0.00082 0.00052 -0.00081
Cl33 -0.00048 -0.00011 -0.00077
Cl34 0.00079 -0.00027 -0.00048
Cl35 -0.00030 -0.00042 -0.00054
Cl36 -0.00134 -0.00051 -0.00016
Br1 0.00031 0.00077 -0.00090
Br2 0.00013 -0.00028 0.00021
Br3 0.00015 -0.00135 0.00043
Br4 -0.00059 -0.00049 -0.00018
Br5 0.00313 0.00052 -0.00022
Br6 0.00038 0.00020 -0.00023
Br7 0.00192 0.00027 0.00110
Br8 -0.00065 0.00014 -0.00013

Cl22 moved by -0.01500 0.00000 -0.00001; energy -82653.041589
Na1 -0.00136 -0.00031 0.00078
Na2 -0.00015 0.00047 0.00057
Al1 0.00072 -0.00102 0.00014
Al2 -0.00037 0.00156 -0.00117
Al3 -0.00064 0.00012 -0.00021
Al4 0.00025 0.00059 -0.00114
Al5 -0.00063 -0.00120 0.00018
Al6 0.00107 0.00019 -0.00007
Ti1 -0.00001 0.00195 0.00062
Ti2 0.00041 0.00116 -0.00018
Ti3 0.00129 0.00165 0.00059
Ti4 -0.03659 -0.05939 -0.00050
Ti5 0.00077 0.00089 0.00009
Ti6 -0.00033 0.00104 0.00029
Cl1 -0.00014 -0.00020 -0.00004
Cl2 0.00008 -0.00020 -0.00001
Cl3 0.00000 -0.00101 0.00041
Cl4 -0.00073 -0.00021 -0.00106
Cl5 0.00038 0.00060 -0.00011
Cl6 0.00010 -0.00036 0.00022
Cl7 -0.00191 -0.00102 -0.00107
Cl8 -0.00051 0.00095 0.00025
Cl9 -0.00064 0.00091 0.00019
Cl10 -0.00014 -0.00043 0.00053
Cl11 0.00015 -0.00012 -0.00064
Cl12 0.00055 -0.00046 -0.00002
Cl13 0.00008 -0.00049 0.00008
Cl14 -0.00154 0.00052 0.00016
Cl15 0.00349 0.00091 -0.00491
Cl16 0.00031 -0.00018 0.00043
Cl17 0.00047 -0.00085 -0.00036
Cl18 0.00092 0.00107 0.00007
Cl19 0.00073 0.00077 -0.00006
Cl20 0.00414 0.00159 0.00480
Cl21 0.00003 0.00007 -0.00028
Cl22 0.03855 0.06505 0.00019
Cl23 -0.00001 -0.00004 -0.00015
Cl24 0.00047 -0.00059 0.00190
Cl25 -0.00012 -0.00044 -0.00013
Cl26 0.00017 -0.00041 0.00088
Cl27 0.00015 0.00020 -0.00042
Cl28 0.00023 0.00057 0.00080
Cl29 -0.00255 -0.00719 -0.00010
Cl30 0.00068 -0.00039 0.00075
Cl31 -0.00053 -0.00077 -0.00054
Cl32 -0.00220 -0.00030 0.00050
Cl33 -0.00111 -0.00044 -0.00027
Cl34 0.00051 0.00042 -0.00005
Cl35 -0.00023 -0.00064 -0.00058
Cl36 -0.00140 -0.00070 -0.00018
Br1 0.00049 0.00024 -0.00016
Br2 0.00018 -0.00067 0.00000
Br3 -0.00007 -0.00105 -0.00003
Br4 -0.00056 -0.00053 -0.00025
Br5 -0.00121 -0.00192 0.00060
Br6 0.00013 -0.00018 -0.00049
Br7 -0.00135 0.00067 0.00008
Br8 -0.00043 -0.00049 -0.00084

Cl22 moved by -0.00060 0.01499 -0.00001; energy -82653.040199
Na1 -0.00127 0.00007 0.00086
Na2 -0.00022 0.00009 0.00053
Al1 -0.00033 0.00085 -0.00024
Al2 -0.00019 0.00027 -0.00155
Al3 -0.00071 0.00016 -0.00117
Al4 0.00078 -0.00054 -0.00072
Al5 -0.00101 0.00152 0.00113
Al6 0.00102 -0.00025 0.00018
Ti1 0.00082 -0.00459 0.00058
Ti2 -0.00096 -0.00159 -0.00131
Ti3 0.00115 0.00411 -0.00091
Ti4 0.06000 0.21627 0.00148
Ti5 -0.00050 0.00228 0.00256
Ti6 -0.00195 -0.00118 0.00119
Cl1 -0.00024 0.00007 0.00002
Cl2 0.00007 0.00004 -0.00007
Cl3 0.00115 0.00278 0.00038
Cl4 -0.00073 -0.00011 -0.00087
Cl5 0.00047 0.00034 -0.00034
Cl6 0.00005 -0.00017 0.00015
Cl7 -0.00090 -0.00128 -0.00108
Cl8 -0.00041 0.00062 0.00021
Cl9 -0.00068 0.00071 0.00026
Cl10 0.00087 -0.00016 0.00064
Cl11 -0.00057 0.00012 -0.00064
Cl12 0.00096 -0.00110 0.00061
Cl13 0.00062 0.00137 0.00006
Cl14 -0.00203 -0.00088 0.00070
Cl15 -0.00461 0.00583 0.01135
Cl16 0.00012 0.00039 0.00080
Cl17 0.00068 -0.00173 -0.00080
Cl18 0.00072 0.00021 0.00014
Cl19 0.00094 0.00037 -0.00026
Cl20 -0.00417 0.00691 -0.01068
Cl21 0.00011 -0.00007 0.00014
Cl22 -0.06570 -0.22908 -0.00101
Cl23 0.00001 0.00005 -0.00030
Cl24 0.00044 -0.00034 0.00173
Cl25 -0.00025 -0.00014 -0.00058
Cl26 0.00028 -0.00064 0.00121
Cl27 0.00012 0.00043 -0.00042
Cl28 0.00010 0.00082 0.00083
Cl29 0.01502 -0.00337 -0.00055
Cl30 0.00037 0.00013 0.00034
Cl31 -0.00087 -0.00018 -0.00157
Cl32 -0.00063 -0.00146 -0.00006
Cl33 0.00017 0.00022 -0.00130
Cl34 0.00108 -0.00107 -0.00114
Cl35 -0.00041 -0.00013 -0.00050
Cl36 -0.00124 -0.00023 -0.00011
Br1 -0.00004 0.00245 -0.00133
Br2 0.00007 0.00005 0.00076
Br3 0.00039 -0.00167 0.00085
Br4 -0.00060 -0.00051 -0.00006
Br5 0.00337 -0.00016 -0.00099
Br6 0.00068 0.00066 0.00007
Br7 -0.00035 0.00033 0.00067
Br8 -0.00101 0.00211 0.00022

Cl22 moved by 0.00060 -0.01499 0.00001; energy -82653.040264
Na1 -0.00143 -0.00052 0.00072
Na2 -0.00012 0.00068 0.00059
Al1 0.00134 -0.00208 0.00033
Al2 -0.00048 0.00230 -0.00093
Al3 -0.00056 0.00000 0.00023
Al4 -0.00005 0.00122 -0.00141
Al5 -0.00036 -0.00273 -0.00038
Al6 0.00113 0.00047 -0.00023
Ti1 -0.00026 0.00520 0.00068
Ti2 0.00093 0.00270 0.00059
Ti3 -0.00008 -0.00121 0.00120
Ti4 -0.05563 -0.20289 -0.00129
Ti5 0.00083 -0.00155 -0.00179
Ti6 0.00045 0.00225 -0.00019
Cl1 -0.00008 -0.00035 -0.00008
Cl2 0.00008 -0.00034 0.00002
Cl3 -0.00064 -0.00310 0.00043
Cl4 -0.00073 -0.00023 -0.00116
Cl5 0.00032 0.00074 0.00003
Cl6 0.00012 -0.00048 0.00027
Cl7 -0.00093 -0.00017 0.00016
Cl8 -0.00057 0.00114 0.00027
Cl9 -0.00072 0.00106 0.00007
Cl10 -0.00056 -0.00051 0.00050
Cl11 0.00042 -0.00019 -0.00064
Cl12 0.00032 -0.00011 -0.00032
Cl13 -0.00022 -0.00153 0.00009
Cl14 0.00077 0.00146 -0.00113
Cl15 0.00464 -0.00573 -0.01103
Cl16 0.00042 -0.00049 0.00021
Cl17 0.00032 -0.00036 -0.00016
Cl18 0.00102 0.00154 0.00006
Cl19 0.00058 0.00101 0.00006
Cl20 0.00480 -0.00624 0.01063
Cl21 -0.00006 0.00017 -0.00050
Cl22 0.06151 0.21613 0.00107
Cl23 -0.00003 -0.00011 -0.00007
Cl24 0.00048 -0.00073 0.00200
Cl25 -0.00004 -0.00060 0.00013
Cl26 0.00011 -0.00029 0.00073
Cl27 0.00017 0.00008 -0.00041
Cl28 0.00033 0.00042 0.00077
Cl29 -0.01371 0.00293 0.00036
Cl30 0.00087 -0.00067 0.00099
Cl31 -0.00034 -0.00111 0.00008
Cl32 -0.00064 0.00174 -0.00030
Cl33 -0.00176 -0.00077 0.00025
Cl34 0.00023 0.00120 0.00058
Cl35 -0.00011 -0.00093 -0.00062
Cl36 -0.00150 -0.00098 -0.00023
Br1 0.00084 -0.00149 0.00023
Br2 0.00024 -0.00099 -0.00056
Br3 -0.00031 -0.00074 -0.00045
Br4 -0.00055 -0.00051 -0.00037
Br5 -0.00142 -0.00118 0.00138
Br6 -0.00017 -0.00063 -0.00078
Br7 0.00090 0.00063 0.00048
Br8 -0.00007 -0.00253 -0.00116

Cl22 moved by -0.00103 -0.00151 0.01489; energy -82653.041748
Na1 -0.00135 -0.00022 0.00063
Na2 -0.00017 0.00041 0.00051
Al1 0.00058 -0.00060 -0.00045
Al2 -0.00033 0.00142 -0.00129
Al3 -0.00066 -0.00007 -0.00068
Al4 0.00031 0.00043 -0.00125
Al5 -0.00044 -0.00122 -0.00035
Al6 0.00107 0.00025 -0.00019
Ti1 0.00024 0.00089 0.00065
Ti2 0.00009 0.00080 -0.00013
Ti3 0.00091 0.00113 -0.00008
Ti4 -0.00811 -0.02365 0.01862
Ti5 -0.00023 0.00064 0.00048
Ti6 -0.00058 0.00082 0.00039
Cl1 -0.00016 -0.00017 -0.00001
Cl2 0.00007 -0.00018 0.00001
Cl3 0.00015 -0.00052 0.00039
Cl4 -0.00071 -0.00011 -0.00099
Cl5 0.00033 0.00043 0.00025
Cl6 0.00010 -0.00037 0.00029
Cl7 -0.00081 -0.00070 -0.00023
Cl8 -0.00045 0.00091 0.00036
Cl9 -0.00091 0.00101 0.00017
Cl10 0.00009 -0.00038 0.00054
Cl11 -0.00004 -0.00005 -0.00064
Cl12 0.00067 -0.00061 0.00022
Cl13 0.00015 -0.00025 0.00007
Cl14 -0.00128 0.00045 0.00009
Cl15 0.00374 0.00418 -0.00442
Cl16 0.00027 -0.00009 0.00050
Cl17 0.00046 -0.00098 -0.00040
Cl18 0.00092 0.00104 0.00015
Cl19 0.00063 0.00075 0.00001
Cl20 -0.00213 -0.00589 -0.00171
Cl21 -0.00003 0.00013 -0.00011
Cl22 0.00960 0.02664 -0.01460
Cl23 -0.00001 -0.00007 -0.00013
Cl24 0.00045 -0.00058 0.00194
Cl25 -0.00012 -0.00042 -0.00015
Cl26 0.00021 -0.00047 0.00107
Cl27 0.00016 0.00026 -0.00037
Cl28 0.00024 0.00058 0.00078
Cl29 -0.00100 -0.00058 -0.00045
Cl30 0.00067 -0.00033 0.00076
Cl31 -0.00048 -0.00075 -0.00057
Cl32 -0.00147 0.00028 0.00036
Cl33 -0.00095 -0.00034 -0.00041
Cl34 0.00034 0.00060 0.00116
Cl35 -0.00025 -0.00055 -0.00054
Cl36 -0.00139 -0.00065 -0.00017
Br1 0.00042 0.00080 -0.00016
Br2 0.00018 -0.00056 -0.00003
Br3 0.00004 -0.00120 0.00025
Br4 -0.00057 -0.00050 -0.00028
Br5 0.00068 -0.00098 -0.00007
Br6 0.00019 -0.00009 -0.00042
Br7 0.00117 0.00036 0.00085
Br8 -0.00046 -0.00106 -0.00022

Cl22 moved by 0.00103 0.00151 -0.01489; energy -82653.041748
Na1 -0.00135 -0.00023 0.00095
Na2 -0.00017 0.00037 0.00061
Al1 0.00044 -0.00064 0.00054
Al2 -0.00034 0.00116 -0.00117
Al3 -0.00061 0.00022 -0.00026
Al4 0.00041 0.00026 -0.00089
Al5 -0.00092 -0.00003 0.00107
Al6 0.00108 -0.00002 0.00014
Ti1 0.00033 -0.00024 0.00062
Ti2 -0.00010 0.00033 -0.00059
Ti3 0.00017 0.00180 0.00039
Ti4 0.00725 0.02253 -0.01835
Ti5 0.00057 0.00016 0.00028
Ti6 -0.00092 0.00027 0.00059
Cl1 -0.00015 -0.00012 -0.00005
Cl2 0.00009 -0.00012 -0.00006
Cl3 0.00036 0.00018 0.00042
Cl4 -0.00075 -0.00022 -0.00104
Cl5 0.00045 0.00065 -0.00055
Cl6 0.00007 -0.00029 0.00013
Cl7 -0.00106 -0.00077 -0.00072
Cl8 -0.00052 0.00085 0.00011
Cl9 -0.00049 0.00076 0.00016
Cl10 0.00020 -0.00029 0.00060
Cl11 -0.00012 -0.00001 -0.00064
Cl12 0.00061 -0.00059 0.00007
Cl13 0.00025 0.00007 0.00008
Cl14 0.00003 0.00014 -0.00053
Cl15 -0.00360 -0.00408 0.00452
Cl16 0.00027 -0.00002 0.00050
Cl17 0.00054 -0.00110 -0.00056
Cl18 0.00083 0.00072 0.00005
Cl19 0.00088 0.00062 -0.00021
Cl20 0.00288 0.00662 0.00190
Cl21 0.00008 -0.00002 -0.00025
Cl22 -0.00849 -0.02552 0.01443
Cl23 -0.00002 0.00002 -0.00024
Cl24 0.00048 -0.00049 0.00178
Cl25 -0.00016 -0.00033 -0.00030
Cl26 0.00018 -0.00045 0.00087
Cl27 0.00013 0.00025 -0.00046
Cl28 0.00019 0.00066 0.00082
Cl29 0.00199 0.00033 0.00029
Cl30 0.00057 -0.00021 0.00058
Cl31 -0.00072 -0.00054 -0.00090
Cl32 0.00014 -0.00004 -0.00070
Cl33 -0.00065 -0.00021 -0.00064
Cl34 0.00096 -0.00044 -0.00163
Cl35 -0.00027 -0.00051 -0.00058
Cl36 -0.00135 -0.00056 -0.00017
Br1 0.00037 0.00021 -0.00091
Br2 0.00013 -0.00038 0.00023
Br3 0.00004 -0.00121 0.00015
Br4 -0.00058 -0.00051 -0.00014
Br5 0.00133 -0.00034 0.00044
Br6 0.00033 0.00011 -0.00029
Br7 -0.00060 0.00059 0.00031
Br8 -0.00062 0.00067 -0.00074

Cl23 moved by 0.01500 0.00000 0.00001; energy -82653.041642
Na1 0.00452 0.00380 0.00755
Na2 -0.00034 0.00030 0.00070
Al1 -0.00144 -0.00203 -0.00041
Al2 -0.00168 -0.00425 -0.00179
Al3 -0.00016 -0.00086 -0.00025
Al4 -0.00028 0.00002 -0.00059
Al5 -0.00179 0.00030 0.00053
Al6 0.01502 0.02084 0.00046
Ti1 0.00054 0.00022 0.00028
Ti2 -0.00007 0.00040 -0.00050
Ti3 0.00044 0.00162 -0.00016
Ti4 -0.00012 0.00001 -0.00012
Ti5 0.00083 -0.00023 0.00151
Ti6 -0.00068 0.00041 0.00047
Cl1 0.00156 0.00068 -0.00011
Cl2 -0.00266 -0.00153 -0.00097
Cl3 0.00027 -0.00014 0.00042
Cl4 -0.00074 0.00019 -0.00103
Cl5 0.00407 -0.00036 -0.00177
Cl6 -0.00293 -0.00147 0.00092
Cl7 -0.00089 -0.00067 -0.00042
Cl8 0.00238 0.00120 0.00177
Cl9 -0.00070 0.00085 0.00015
Cl10 0.00017 -0.00033 0.00056
Cl11 -0.00024 -0.00005 -0.00064
Cl12 0.00107 -0.00064 0.00036
Cl13 0.00021 0.00000 0.00011
Cl14 -0.00071 0.00023 -0.00015
Cl15 0.00002 0.00007 0.00017
Cl16 0.00013 0.00084 0.00112
Cl17 0.00096 -0.00091 -0.00042
Cl18 0.00076 0.00082 0.00008
Cl19 0.00175 0.00068 -0.00026
Cl20 0.00036 0.00030 0.00009
Cl21 -0.00010 0.00049 -0.00028
Cl22 0.00035 0.00004 0.00010
Cl23 -0.03179 -0.02933 -0.00689
Cl24 0.00071 0.00031 0.00106
Cl25 -0.00014 -0.00034 -0.00026
Cl26 -0.00003 0.00012 0.00087
Cl27 0.00029 0.00041 -0.00041
Cl28 0.00017 0.00070 0.00083
Cl29 0.00046 -0.00012 -0.00008
Cl30 0.00065 -0.00016 0.00049
Cl31 0.00026 -0.00048 -0.00259
Cl32 -0.00056 0.00032 -0.00017
Cl33 -0.00082 -0.00028 -0.00051
Cl34 0.00310 -0.00142 0.00069
Cl35 -0.00014 -0.00055 -0.00068
Cl36 0.00741 0.01214 0.00040
Br1 0.00043 0.00046 -0.00042
Br2 0.00013 -0.00043 0.00017
Br3 0.00010 -0.00129 0.00061
Br4 -0.00056 -0.00051 -0.00017
Br5 0.00106 -0.00076 -0.00005
Br6 0.00026 0.00004 -0.00035
Br7 -0.00012 0.00043 0.00034
Br8 -0.00073 -0.00006 -0.00033

Cl23 moved by -0.01500 0.00000 -0.00001; energy -82653.041644
Na1 -0.00708 -0.00401 -0.00569
Na2 0.00001 0.00046 0.00041
Al1 0.00245 0.00080 0.00049
Al2 0.00101 0.00684 -0.00067
Al3 -0.00110 0.00098 -0.00070
Al4 0.00100 0.00066 -0.00156
Al5 0.00040 -0.00153 0.00020
Al6 -0.01248 -0.01979 -0.00054
Ti1 0.00003 0.00039 0.00098
Ti2 0.00005 0.00070 -0.00023
Ti3 0.00065 0.00133 0.00048
Ti4 -0.00037 0.00016 0.00014
Ti5 -0.00048 0.00104 -0.00072
Ti6 -0.00082 0.00066 0.00053
Cl1 -0.00188 -0.00097 0.00006
Cl2 0.00280 0.00130 0.00095
Cl3 0.00025 -0.00018 0.00039
Cl4 -0.00072 -0.00051 -0.00100
Cl5 -0.00339 0.00150 0.00153
Cl6 0.00308 0.00091 -0.00055
Cl7 -0.00098 -0.00081 -0.00053
Cl8 -0.00329 0.00056 -0.00126
Cl9 -0.00070 0.00091 0.00017
Cl10 0.00012 -0.00034 0.00058
Cl11 0.00008 -0.00001 -0.00064
Cl12 0.00022 -0.00056 -0.00006
Cl13 0.00019 -0.00016 0.00004
Cl14 -0.00055 0.00036 -0.00028
Cl15 0.00011 -0.00004 -0.00004
Cl16 0.00040 -0.00095 -0.00013
Cl17 0.00004 -0.00117 -0.00054
Cl18 0.00098 0.00094 0.00012
Cl19 -0.00023 0.00070 0.00006
Cl20 0.00035 0.00030 0.00005
Cl21 0.00015 -0.00037 -0.00008
Cl22 0.00035 0.00000 0.00009
Cl23 0.03152 0.02818 0.00627
Cl24 0.00022 -0.00139 0.00267
Cl25 -0.00015 -0.00040 -0.00019
Cl26 0.00041 -0.00103 0.00108
Cl27 0.00000 0.00010 -0.00041
Cl28 0.00026 0.00055 0.00077
Cl29 0.00063 -0.00014 -0.00009
Cl30 0.00058 -0.00038 0.00084
Cl31 -0.00142 -0.00082 0.00106
Cl32 -0.00075 -0.00010 -0.00018
Cl33 -0.00078 -0.00027 -0.00054
Cl34 -0.00188 0.00161 -0.00128
Cl35 -0.00039 -0.00050 -0.00044
Cl36 -0.01030 -0.01357 -0.00074
Br1 0.00036 0.00056 -0.00065
Br2 0.00017 -0.00051 0.00004
Br3 -0.00001 -0.00112 -0.00022
Br4 -0.00059 -0.00050 -0.00026
Br5 0.00095 -0.00057 0.00041
Br6 0.00025 -0.00001 -0.00036
Br7 0.00067 0.00053 0.00083
Br8 -0.00035 -0.00029 -0.00064

Cl23 moved by -0.00060 0.01499 -0.00001; energy -82653.040365
Na1 0.00025 0.00141 0.00213
Na2 0.00078 -0.00157 0.00082
Al1 0.00111 0.00178 -0.00126
Al2 -0.00133 -0.00370 -0.00162
Al3 0.00004 -0.00480 0.00019
Al4 -0.00058 -0.00112 -0.00044
Al5 -0.00079 -0.00161 0.00073
Al6 0.02031 0.16669 -0.00363
Ti1 0.00008 0.00034 -0.00006
Ti2 0.00063 -0.00089 -0.00066
Ti3 -0.00062 0.00344 -0.00070
Ti4 -0.00015 -0.00020 0.00021
Ti5 -0.00083 0.00164 0.00129
Ti6 -0.00014 -0.00054 0.00108
Cl1 0.00075 0.00059 -0.00007
Cl2 -0.00086 0.01141 0.00606
Cl3 0.00030 -0.00010 0.00046
Cl4 -0.00036 0.00231 -0.00090
Cl5 -0.00187 -0.00002 0.00131
Cl6 -0.00108 0.01145 -0.00773
Cl7 -0.00081 -0.00066 -0.00031
Cl8 -0.00020 -0.00019 0.00009
Cl9 -0.00012 0.00008 -0.00027
Cl10 -0.00021 -0.00010 0.00071
Cl11 0.00003 -0.00010 -0.00055
Cl12 0.00090 -0.00130 0.00054
Cl13 0.00026 0.00054 0.00022
Cl14 -0.00089 0.00004 -0.00003
Cl15 0.00004 0.00008 0.00004
Cl16 0.00031 0.00089 0.00103
Cl17 0.00048 -0.00130 0.00005
Cl18 0.00111 0.00167 0.00008
Cl19 0.00192 0.00086 -0.00036
Cl20 0.00032 0.00038 0.00000
Cl21 -0.00032 0.00362 -0.00117
Cl22 0.00036 0.00009 0.00006
Cl23 -0.02631 -0.20114 0.00347
Cl24 0.00085 0.00039 0.00087
Cl25 -0.00041 0.00032 -0.00117
Cl26 -0.00041 0.00293 0.00103
Cl27 0.00043 0.00092 -0.00026
Cl28 -0.00016 0.00116 0.00099
Cl29 0.00050 -0.00009 -0.00010
Cl30 0.00061 0.00012 0.00039
Cl31 -0.00051 -0.00118 -0.00045
Cl32 -0.00073 -0.00015 -0.00031
Cl33 -0.00069 -0.00018 -0.00060
Cl34 -0.00093 0.00044 -0.00141
Cl35 -0.00036 -0.00019 -0.00074
Cl36 0.00756 0.00835 0.00023
Br1 0.00049 0.00038 -0.00029
Br2 0.00002 -0.00025 0.00043
Br3 0.00049 -0.00208 0.00175
Br4 -0.00075 -0.00027 -0.00050
Br5 0.00121 -0.00095 -0.00024
Br6 0.00024 0.00004 -0.00037
Br7 0.00068 0.00035 0.00024
Br8 -0.00065 -0.00004 -0.00026

Cl23 moved by 0.00060 -0.01499 0.00001; energy -82653.040301
Na1 -0.00281 -0.00175 -0.00041
Na2 -0.00113 0.00234 0.00029
Al1 -0.00008 -0.00298 0.00137
Al2 0.00066 0.00627 -0.00084
Al3 -0.00129 0.00492 -0.00112
Al4 0.00130 0.00180 -0.00171
Al5 -0.00058 0.00040 0.00000
Al6 -0.02046 -0.17933 0.00389
Ti1 0.00050 0.00026 0.00132
Ti2 -0.00065 0.00200 -0.00006
Ti3 0.00171 -0.00050 0.00102
Ti4 -0.00034 0.00038 -0.00019
Ti5 0.00118 -0.00080 -0.00053
Ti6 -0.00137 0.00161 -0.00010
Cl1 -0.00107 -0.00088 0.00001
Cl2 0.00103 -0.01192 -0.00623
Cl3 0.00022 -0.00022 0.00035
Cl4 -0.00110 -0.00264 -0.00114
Cl5 0.00263 0.00107 -0.00160
Cl6 0.00125 -0.01228 0.00831
Cl7 -0.00106 -0.00081 -0.00064
Cl8 -0.00081 0.00194 0.00035
Cl9 -0.00128 0.00169 0.00060
Cl10 0.00051 -0.00057 0.00043
Cl11 -0.00020 0.00004 -0.00072
Cl12 0.00038 0.00009 -0.00026
Cl13 0.00014 -0.00070 -0.00007
Cl14 -0.00037 0.00054 -0.00040
Cl15 0.00008 -0.00005 0.00010
Cl16 0.00022 -0.00099 -0.00003
Cl17 0.00052 -0.00079 -0.00101
Cl18 0.00062 0.00008 0.00012
Cl19 -0.00039 0.00051 0.00015
Cl20 0.00040 0.00021 0.00014
Cl21 0.00037 -0.00340 0.00076
Cl22 0.00034 -0.00006 0.00014
Cl23 0.02859 0.21413 -0.00431
Cl24 0.00008 -0.00146 0.00285
Cl25 0.00012 -0.00106 0.00073
Cl26 0.00080 -0.00377 0.00094
Cl27 -0.00013 -0.00040 -0.00057
Cl28 0.00058 0.00008 0.00061
Cl29 0.00059 -0.00018 -0.00007
Cl30 0.00063 -0.00067 0.00094
Cl31 -0.00070 -0.00012 -0.00101
Cl32 -0.00058 0.00036 -0.00003
Cl33 -0.00090 -0.00037 -0.00045
Cl34 0.00222 -0.00032 0.00086
Cl35 -0.00017 -0.00086 -0.00037
Cl36 -0.01043 -0.00963 -0.00057
Br1 0.00031 0.00064 -0.00079
Br2 0.00029 -0.00069 -0.00023
Br3 -0.00041 -0.00032 -0.00137
Br4 -0.00041 -0.00075 0.00007
Br5 0.00079 -0.00038 0.00061
Br6 0.00028 -0.00001 -0.00034
Br7 -0.00014 0.00060 0.00094
Br8 -0.00043 -0.00031 -0.00071

Cl23 moved by -0.00103 -0.00151 0.01489; energy -82653.041645
Na1 0.00529 0.00372 0.00756
Na2 -0.00079 0.00117 0.00108
Al1 0.00033 -0.00104 -0.00020
Al2 -0.00031 0.00154 -0.00077
Al3 -0.00062 0.00028 -0.00003
Al4 0.00029 0.00071 -0.00099
Al5 -0.00086 -0.00043 0.00219
Al6 -0.00252 -0.02628 0.01322
Ti1 0.00016 0.00012 -0.00019
Ti2 0.00028 0.00012 -0.00060
Ti3 0.00003 0.00212 -0.00176
Ti4 -0.00026 0.00030 -0.00048
Ti5 0.00150 0.00085 -0.00026
Ti6 -0.00094 0.00065 -0.00037
Cl1 -0.00017 -0.00017 -0.00010
Cl2 -0.00064 0.00740 0.00026
Cl3 0.00029 -0.00004 0.00044
Cl4 -0.00076 -0.00026 -0.00115
Cl5 -0.00137 0.00162 -0.00006
Cl6 0.00137 -0.01113 0.00263
Cl7 -0.00061 -0.00045 -0.00007
Cl8 0.00054 0.00095 0.00063
Cl9 -0.00069 0.00092 0.00029
Cl10 0.00001 -0.00027 0.00064
Cl11 -0.00001 -0.00003 -0.00059
Cl12 0.00064 -0.00053 0.00021
Cl13 0.00023 0.00012 0.00012
Cl14 -0.00102 0.00000 0.00018
Cl15 0.00001 0.00006 0.00020
Cl16 0.00043 -0.00018 0.00019
Cl17 0.00051 -0.00090 -0.00039
Cl18 0.00084 0.00082 -0.00005
Cl19 0.00077 0.00073 -0.00042
Cl20 0.00045 0.00018 0.00032
Cl21 0.00006 -0.00091 0.00010
Cl22 0.00031 -0.00011 0.00014
Cl23 -0.00168 0.02600 -0.02880
Cl24 0.00039 -0.00040 0.00164
Cl25 0.00004 -0.00074 0.00040
Cl26 0.00009 -0.00028 0.00070
Cl27 0.00011 0.00013 -0.00052
Cl28 0.00020 0.00064 0.00085
Cl29 0.00055 -0.00014 -0.00004
Cl30 0.00065 -0.00034 0.00071
Cl31 -0.00120 -0.00061 0.00023
Cl32 -0.00079 -0.00040 -0.00016
Cl33 -0.00095 -0.00035 -0.00037
Cl34 0.00223 -0.00091 -0.00020
Cl35 -0.00008 -0.00073 -0.00058
Cl36 -0.00188 -0.00140 -0.00177
Br1 0.00050 0.00036 -0.00021
Br2 0.00008 -0.00038 0.00031
Br3 0.00042 -0.00164 0.00207
Br4 -0.00061 -0.00046 -0.00028
Br5 0.00073 -0.00036 0.00086
Br6 0.00039 0.00018 -0.00022
Br7 -0.00119 0.00024 0.00370
Br8 -0.00074 -0.00001 -0.00019

Cl23 moved by 0.00103 0.00151 -0.01489; energy -82653.041647
Na1 -0.00778 -0.00398 -0.00592
Na2 0.00044 -0.00041 0.00004
Al1 0.00069 -0.00018 0.00030
Al2 -0.00037 0.00099 -0.00171
Al3 -0.00065 -0.00016 -0.00091
Al4 0.00043 -0.00003 -0.00115
Al5 -0.00050 -0.00081 -0.00147
Al6 0.00478 0.02740 -0.01370
Ti1 0.00041 0.00050 0.00145
Ti2 -0.00029 0.00098 -0.00013
Ti3 0.00104 0.00083 0.00208
Ti4 -0.00023 -0.00013 0.00050
Ti5 -0.00118 -0.00002 0.00102
Ti6 -0.00056 0.00042 0.00136
Cl1 -0.00013 -0.00011 0.00005
Cl2 0.00080 -0.00772 -0.00029
Cl3 0.00022 -0.00028 0.00037
Cl4 -0.00070 -0.00007 -0.00088
Cl5 0.00212 -0.00052 -0.00024
Cl6 -0.00118 0.01035 -0.00219
Cl7 -0.00126 -0.00103 -0.00088
Cl8 -0.00151 0.00081 -0.00016
Cl9 -0.00071 0.00084 0.00003
Cl10 0.00029 -0.00040 0.00050
Cl11 -0.00016 -0.00004 -0.00069
Cl12 0.00064 -0.00068 0.00008
Cl13 0.00017 -0.00028 0.00003
Cl14 -0.00024 0.00058 -0.00062
Cl15 0.00012 -0.00003 -0.00006
Cl16 0.00011 0.00008 0.00081
Cl17 0.00049 -0.00119 -0.00057
Cl18 0.00090 0.00095 0.00025
Cl19 0.00075 0.00064 0.00022
Cl20 0.00027 0.00041 -0.00018
Cl21 -0.00001 0.00106 -0.00047
Cl22 0.00038 0.00015 0.00005
Cl23 0.00123 -0.02710 0.02893
Cl24 0.00054 -0.00066 0.00208
Cl25 -0.00032 0.00000 -0.00085
Cl26 0.00030 -0.00063 0.00125
Cl27 0.00018 0.00039 -0.00031
Cl28 0.00022 0.00060 0.00076
Cl29 0.00055 -0.00012 -0.00014
Cl30 0.00058 -0.00020 0.00063
Cl31 0.00002 -0.00069 -0.00172
Cl32 -0.00052 0.00062 -0.00019
Cl33 -0.00065 -0.00020 -0.00068
Cl34 -0.00096 0.00107 -0.00033
Cl35 -0.00044 -0.00032 -0.00054
Cl36 -0.00080 0.00027 0.00143
Br1 0.00029 0.00067 -0.00086
Br2 0.00023 -0.00056 -0.00010
Br3 -0.00034 -0.00076 -0.00163
Br4 -0.00054 -0.00056 -0.00015
Br5 0.00129 -0.00098 -0.00050
Br6 0.00013 -0.00015 -0.00049
Br7 0.00178 0.00073 -0.00271
Br8 -0.00034 -0.00033 -0.00078

Cl24 moved by 0.01500 0.00000 0.00001; energy -82653.041089
Na1 -0.00154 -0.00045 0.00066
Na2 -0.00215 0.00071 0.00008
Al1 0.00116 -0.00073 -0.00015
Al2 0.03207 -0.01750 0.03438
Al3 -0.00127 0.00151 -0.00093
Al4 0.05296 0.01683 -0.02692
Al5 0.00031 -0.00021 0.00013
Al6 -0.00096 -0.00094 0.00092
Ti1 0.00015 0.00015 0.00118
Ti2 -0.00037 0.00047 -0.00039
Ti3 0.00007 0.00173 0.00029
Ti4 -0.00032 0.00013 0.00037
Ti5 -0.00005 0.00050 0.00036
Ti6 -0.00145 0.00058 0.00039
Cl1 0.00483 -0.00417 0.00588
Cl2 0.00068 -0.00030 -0.00035
Cl3 0.00029 -0.00005 0.00033
Cl4 0.00259 -0.00211 -0.00267
Cl5 0.00020 0.00046 0.00000
Cl6 0.00255 0.00118 0.00023
Cl7 -0.00096 -0.00078 -0.00052
Cl8 -0.00065 0.00086 0.00026
Cl9 -0.00039 0.00059 0.00001
Cl10 0.00043 -0.00031 0.00056
Cl11 0.00000 -0.00002 -0.00066
Cl12 0.00046 -0.00054 0.00019
Cl13 0.00020 0.00004 0.00012
Cl14 -0.00050 0.00038 -0.00029
Cl15 0.00014 -0.00007 -0.00014
Cl16 -0.00238 -0.00055 -0.00390
Cl17 0.00035 -0.00091 -0.00044
Cl18 0.00070 0.00037 0.00012
Cl19 0.00031 0.00077 0.00002
Cl20 0.00031 0.00036 -0.00006
Cl21 0.00013 -0.00017 -0.00025
Cl22 0.00034 0.00000 0.00008
Cl23 0.00023 0.00036 -0.00020
Cl24 -0.10558 -0.00195 0.00147
Cl25 0.00145 -0.00092 0.00113
Cl26 0.00062 -0.00057 0.00140
Cl27 0.00899 0.00745 -0.00162
Cl28 0.00045 0.00046 0.00065
Cl29 0.00061 -0.00013 -0.00010
Cl30 -0.00137 -0.00035 0.00067
Cl31 -0.00053 -0.00070 -0.00062
Cl32 -0.00066 0.00009 -0.00018
Cl33 -0.00075 -0.00023 -0.00060
Cl34 0.00050 0.00007 -0.00029
Cl35 0.00864 -0.00298 -0.00779
Cl36 -0.00232 0.00356 -0.00185
Br1 0.00035 0.00067 -0.00076
Br2 0.00016 -0.00048 0.00006
Br3 0.00010 -0.00128 0.00034
Br4 -0.00053 -0.00059 -0.00022
Br5 0.00102 -0.00069 0.00013
Br6 0.00045 0.00022 -0.00033
Br7 0.00042 0.00048 0.00057
Br8 -0.00042 -0.00029 -0.00071

Cl24 moved by -0.01500 0.00000 -0.00001; energy -82653.041066
Na1 -0.00116 0.00000 0.00093
Na2 0.00178 0.00006 0.00104
Al1 -0.00014 -0.00050 0.00025
Al2 -0.03232 0.02042 -0.03746
Al3 0.00001 -0.00132 0.00000
Al4 -0.05434 -0.01755 0.02707
Al5 -0.00167 -0.00102 0.00060
Al6 0.00316 0.00115 -0.00093
Ti1 0.00043 0.00046 0.00006
Ti2 0.00035 0.00064 -0.00034
Ti3 0.00102 0.00121 0.00002
Ti4 -0.00016 0.00004 -0.00035
Ti5 0.00039 0.00032 0.00042
Ti6 -0.00005 0.00051 0.00057
Cl1 -0.00523 0.00396 -0.00605
Cl2 -0.00053 0.00000 0.00030
Cl3 0.00023 -0.00027 0.00048
Cl4 -0.00394 0.00169 0.00055
Cl5 0.00058 0.00062 -0.00031
Cl6 -0.00231 -0.00175 0.00017
Cl7 -0.00091 -0.00069 -0.00043
Cl8 -0.00033 0.00090 0.00021
Cl9 -0.00100 0.00117 0.00032
Cl10 -0.00013 -0.00036 0.00058
Cl11 -0.00017 -0.00004 -0.00061
Cl12 0.00082 -0.00066 0.00010
Cl13 0.00021 -0.00021 0.00004
Cl14 -0.00076 0.00021 -0.00014
Cl15 -0.00002 0.00011 0.00027
Cl16 0.00288 0.00043 0.00500
Cl17 0.00066 -0.00117 -0.00052
Cl18 0.00103 0.00139 0.00009
Cl19 0.00120 0.00060 -0.00022
Cl20 0.00041 0.00023 0.00020
Cl21 -0.00008 0.00027 -0.00011
Cl22 0.00035 0.00004 0.00011
Cl23 -0.00026 -0.00042 -0.00017
Cl24 0.10845 0.00204 0.00041
Cl25 -0.00168 0.00014 -0.00151
Cl26 -0.00023 -0.00035 0.00054
Cl27 -0.00885 -0.00710 0.00082
Cl28 -0.00002 0.00078 0.00095
Cl29 0.00048 -0.00014 -0.00007
Cl30 0.00260 -0.00015 0.00060
Cl31 -0.00068 -0.00060 -0.00086
Cl32 -0.00065 0.00013 -0.00017
Cl33 -0.00086 -0.00032 -0.00044
Cl34 0.00080 0.00007 -0.00024
Cl35 -0.00931 0.00198 0.00683
Cl36 -0.00049 -0.00486 0.00155
Br1 0.00044 0.00035 -0.00031
Br2 0.00014 -0.00046 0.00015
Br3 -0.00002 -0.00112 0.00005
Br4 -0.00062 -0.00043 -0.00021
Br5 0.00099 -0.00065 0.00024
Br6 0.00007 -0.00018 -0.00037
Br7 0.00014 0.00048 0.00058
Br8 -0.00066 -0.00006 -0.00025

Cl24 moved by -0.00060 0.01499 -0.00001; energy -82653.041472
Na1 -0.00148 -0.00083 0.00052
Na2 -0.00046 0.00191 -0.00040
Al1 0.00061 -0.00167 -0.00091
Al2 -0.01360 0.02444 -0.03184
Al3 -0.00018 0.00069 -0.00130
Al4 0.00656 0.01164 -0.00825
Al5 -0.00057 -0.00218 0.00006
Al6 -0.00358 -0.00014 -0.00096
Ti1 0.00019 0.00074 0.00190
Ti2 -0.00009 0.00138 0.00011
Ti3 0.00050 0.00132 0.00016
Ti4 -0.00014 -0.00027 0.00078
Ti5 0.00016 -0.00004 0.00115
Ti6 -0.00059 0.00095 0.00142
Cl1 -0.00567 0.00004 -0.00306
Cl2 0.00057 -0.00027 -0.00028
Cl3 0.00019 -0.00040 0.00027
Cl4 -0.00158 -0.00059 -0.00015
Cl5 0.00036 0.00083 -0.00021
Cl6 0.00175 0.00011 0.00108
Cl7 -0.00091 -0.00068 -0.00045
Cl8 -0.00040 0.00129 0.00066
Cl9 -0.00070 0.00090 0.00016
Cl10 0.00025 -0.00035 0.00052
Cl11 -0.00002 -0.00005 -0.00071
Cl12 0.00064 -0.00053 0.00035
Cl13 0.00005 -0.00054 -0.00006
Cl14 -0.00061 0.00032 -0.00024
Cl15 0.00017 -0.00010 -0.00021
Cl16 -0.00010 -0.00229 -0.00081
Cl17 0.00033 -0.00055 -0.00021
Cl18 0.00083 0.00261 0.00069
Cl19 0.00060 0.00098 -0.00001
Cl20 0.00016 0.00054 -0.00040
Cl21 -0.00011 0.00010 0.00007
Cl22 0.00040 0.00021 0.00007
Cl23 0.00083 0.00092 0.00011
Cl24 0.00296 -0.05377 0.05837
Cl25 -0.00077 -0.00016 -0.00097
Cl26 0.00042 -0.00039 0.00129
Cl27 0.01002 0.00411 -0.00059
Cl28 0.00044 0.00043 0.00062
Cl29 0.00048 -0.00011 -0.00011
Cl30 0.00274 0.00362 -0.00809
Cl31 -0.00077 -0.00036 -0.00122
Cl32 -0.00059 0.00034 -0.00019
Cl33 -0.00081 -0.00027 -0.00059
Cl34 0.00049 0.00072 0.00001
Cl35 -0.00261 -0.00281 0.00169
Cl36 0.00258 0.01114 -0.00739
Br1 0.00027 0.00070 -0.00100
Br2 0.00025 -0.00063 -0.00022
Br3 0.00003 -0.00120 0.00022
Br4 -0.00057 -0.00066 -0.00027
Br5 0.00110 -0.00077 -0.00007
Br6 0.00001 -0.00029 -0.00059
Br7 0.00028 0.00048 0.00057
Br8 -0.00027 -0.00055 -0.00106

Cl24 moved by 0.00060 -0.01499 0.00001; energy -82653.041490
Na1 -0.00122 0.00038 0.00106
Na2 0.00010 -0.00114 0.00151
Al1 0.00041 0.00044 0.00100
Al2 0.01263 -0.02183 0.02821
Al3 -0.00109 -0.00055 0.00036
Al4 -0.00594 -0.01098 0.00633
Al5 -0.00079 0.00094 0.00066
Al6 0.00570 0.00038 0.00090
Ti1 0.00039 -0.00013 -0.00064
Ti2 0.00007 -0.00027 -0.00083
Ti3 0.00058 0.00163 0.00015
Ti4 -0.00035 0.00044 -0.00076
Ti5 0.00017 0.00085 -0.00037
Ti6 -0.00092 0.00012 -0.00044
Cl1 0.00535 -0.00036 0.00299
Cl2 -0.00041 -0.00003 0.00023
Cl3 0.00033 0.00008 0.00054
Cl4 0.00012 0.00026 -0.00189
Cl5 0.00042 0.00025 -0.00010
Cl6 -0.00155 -0.00074 -0.00065
Cl7 -0.00096 -0.00080 -0.00050
Cl8 -0.00058 0.00047 -0.00019
Cl9 -0.00069 0.00086 0.00016
Cl10 0.00005 -0.00032 0.00062
Cl11 -0.00015 -0.00002 -0.00056
Cl12 0.00065 -0.00068 -0.00006
Cl13 0.00035 0.00037 0.00021
Cl14 -0.00065 0.00027 -0.00019
Cl15 -0.00005 0.00013 0.00034
Cl16 0.00062 0.00216 0.00185
Cl17 0.00067 -0.00153 -0.00075
Cl18 0.00092 -0.00093 -0.00052
Cl19 0.00091 0.00040 -0.00019
Cl20 0.00056 0.00005 0.00054
Cl21 0.00016 0.00000 -0.00042
Cl22 0.00030 -0.00018 0.00012
Cl23 -0.00085 -0.00097 -0.00047
Cl24 -0.00157 0.05255 -0.05360
Cl25 0.00049 -0.00059 0.00054
Cl26 -0.00004 -0.00053 0.00065
Cl27 -0.00986 -0.00361 -0.00024
Cl28 -0.00001 0.00081 0.00098
Cl29 0.00061 -0.00015 -0.00006
Cl30 -0.00155 -0.00420 0.00957
Cl31 -0.00043 -0.00093 -0.00026
Cl32 -0.00072 -0.00012 -0.00016
Cl33 -0.00079 -0.00028 -0.00046
Cl34 0.00081 -0.00058 -0.00055
Cl35 0.00216 0.00173 -0.00284
Cl36 -0.00526 -0.01205 0.00684
Br1 0.00053 0.00033 -0.00007
Br2 0.00006 -0.00030 0.00043
Br3 0.00005 -0.00120 0.00018
Br4 -0.00058 -0.00036 -0.00015
Br5 0.00091 -0.00056 0.00044
Br6 0.00051 0.00033 -0.00012
Br7 0.00028 0.00047 0.00058
Br8 -0.00081 0.00020 0.00010

Cl24 moved by -0.00103 -0.00151 0.01489; energy -82653.040904
Na1 -0.00117 0.00033 0.00131
Na2 0.00059 -0.00085 0.00317
Al1 0.00034 0.00001 0.00172
Al2 0.02090 -0.02599 0.06154
Al3 -0.00071 -0.00092 0.00117
Al4 -0.01728 -0.01065 0.02241
Al5 -0.00125 0.00016 0.00116
Al6 0.00595 0.00125 0.00165
Ti1 0.00054 0.00049 -0.00245
Ti2 0.00005 -0.00039 -0.00197
Ti3 0.00105 0.00108 -0.00041
Ti4 -0.00029 0.00033 -0.00199
Ti5 0.00017 0.00083 -0.00087
Ti6 -0.00082 0.00085 -0.00122
Cl1 0.00782 -0.00280 0.00163
Cl2 -0.00039 -0.00035 -0.00008
Cl3 0.00022 -0.00030 0.00084
Cl4 -0.00246 0.00141 -0.00075
Cl5 0.00053 0.00051 -0.00052
Cl6 -0.00110 -0.00014 -0.00136
Cl7 -0.00082 -0.00063 -0.00031
Cl8 -0.00064 0.00051 -0.00043
Cl9 -0.00112 0.00130 0.00043
Cl10 -0.00007 -0.00035 0.00063
Cl11 -0.00023 -0.00004 -0.00046
Cl12 0.00062 -0.00051 -0.00032
Cl13 0.00044 0.00039 0.00029
Cl14 -0.00079 0.00017 -0.00006
Cl15 -0.00029 0.00042 0.00094
Cl16 0.00003 -0.00077 0.01771
Cl17 0.00068 -0.00155 -0.00090
Cl18 0.00095 0.00112 0.00018
Cl19 0.00103 0.00047 -0.00034
Cl20 0.00077 -0.00020 0.00108
Cl21 0.00010 0.00011 -0.00048
Cl22 0.00031 -0.00013 0.00017
Cl23 -0.00091 -0.00116 -0.00059
Cl24 0.01068 0.05967 -0.12573
Cl25 0.00104 -0.00111 0.00129
Cl26 -0.00005 -0.00042 0.00025
Cl27 -0.00495 -0.00220 -0.00366
Cl28 0.00006 0.00064 0.00101
Cl29 0.00057 -0.00015 -0.00002
Cl30 -0.00295 -0.00971 0.01468
Cl31 -0.00034 -0.00106 -0.00003
Cl32 -0.00070 -0.00007 -0.00013
Cl33 -0.00093 -0.00039 -0.00028
Cl34 0.00086 -0.00038 -0.00052
Cl35 -0.01228 0.00321 0.00348
Cl36 -0.00444 -0.01071 0.00330
Br1 0.00079 -0.00012 0.00061
Br2 -0.00011 -0.00004 0.00101
Br3 0.00001 -0.00114 0.00007
Br4 -0.00046 -0.00062 0.00018
Br5 0.00082 -0.00047 0.00069
Br6 0.00044 0.00024 -0.00001
Br7 0.00027 0.00047 0.00059
Br8 -0.00102 0.00041 0.00073

Cl24 moved by 0.00103 0.00151 -0.01489; energy -82653.040832
Na1 -0.00153 -0.00078 0.00027
Na2 -0.00094 0.00163 -0.00205
Al1 0.00068 -0.00124 -0.00162
Al2 -0.02369 0.03141 -0.06855
Al3 -0.00055 0.00106 -0.00212
Al4 0.01599 0.01034 -0.02316
Al5 -0.00012 -0.00142 -0.00043
Al6 -0.00384 -0.00102 -0.00171
Ti1 0.00003 0.00011 0.00372
Ti2 -0.00006 0.00151 0.00124
Ti3 0.00003 0.00186 0.00072
Ti4 -0.00020 -0.00015 0.00200
Ti5 0.00017 -0.00002 0.00165
Ti6 -0.00069 0.00022 0.00222
Cl1 -0.00817 0.00252 -0.00166
Cl2 0.00055 0.00004 0.00003
Cl3 0.00030 -0.00002 -0.00003
Cl4 0.00102 -0.00176 -0.00128
Cl5 0.00025 0.00058 0.00021
Cl6 0.00126 -0.00053 0.00180
Cl7 -0.00105 -0.00085 -0.00063
Cl8 -0.00034 0.00125 0.00091
Cl9 -0.00028 0.00046 -0.00011
Cl10 0.00037 -0.00032 0.00051
Cl11 0.00007 -0.00003 -0.00081
Cl12 0.00066 -0.00070 0.00060
Cl13 -0.00004 -0.00056 -0.00014
Cl14 -0.00046 0.00042 -0.00037
Cl15 0.00041 -0.00039 -0.00081
Cl16 0.00050 0.00067 -0.01718
Cl17 0.00032 -0.00053 -0.00006
Cl18 0.00080 0.00064 0.00002
Cl19 0.00048 0.00091 0.00013
Cl20 -0.00005 0.00080 -0.00094
Cl21 -0.00005 0.00000 0.00013
Cl22 0.00039 0.00017 0.00003
Cl23 0.00090 0.00111 0.00022
Cl24 -0.00552 -0.06256 0.13277
Cl25 -0.00128 0.00035 -0.00173
Cl26 0.00044 -0.00050 0.00169
Cl27 0.00535 0.00278 0.00279
Cl28 0.00037 0.00060 0.00059
Cl29 0.00053 -0.00011 -0.00015
Cl30 0.00409 0.00892 -0.01303
Cl31 -0.00086 -0.00023 -0.00145
Cl32 -0.00061 0.00029 -0.00021
Cl33 -0.00066 -0.00016 -0.00078
Cl34 0.00044 0.00054 0.00000
Cl35 0.01164 -0.00424 -0.00462
Cl36 0.00170 0.00965 -0.00367
Br1 0.00000 0.00115 -0.00169
Br2 0.00042 -0.00089 -0.00080
Br3 0.00007 -0.00126 0.00032
Br4 -0.00068 -0.00040 -0.00061
Br5 0.00119 -0.00086 -0.00033
Br6 0.00008 -0.00021 -0.00071
Br7 0.00029 0.00049 0.00056
Br8 -0.00006 -0.00076 -0.00170

Cl25 moved by 0.01500 0.00000 0.00001; energy -82653.041505
Na1 -0.00117 -0.00024 0.00096
Na2 0.00492 0.00247 -0.00443
Al1 0.00027 -0.00042 0.00036
Al2 -0.00060 0.00157 -0.00209
Al3 -0.00076 -0.00072 -0.00132
Al4 -0.00203 0.00093 -0.00101
Al5 -0.00087 -0.00091 0.00022
Al6 0.00074 0.00051 -0.00113
Ti1 0.00030 -0.00009 0.00061
Ti2 0.00022 0.00059 -0.00129
Ti3 0.00085 0.00189 0.00058
Ti4 -0.00016 0.00031 -0.00034
Ti5 0.00030 0.00039 -0.00002
Ti6 0.04288 -0.02954 0.06009
Cl1 0.00005 -0.00020 0.00008
Cl2 0.00005 -0.00013 0.00032
Cl3 0.00033 0.00008 0.00045
Cl4 -0.00071 0.00026 -0.00042
Cl5 0.00048 0.00059 -0.00024
Cl6 0.00027 -0.00088 0.00102
Cl7 -0.00111 -0.00099 -0.00068
Cl8 -0.00052 0.00081 0.00012
Cl9 -0.00067 0.00071 0.00008
Cl10 -0.00002 -0.00035 0.00066
Cl11 -0.00019 -0.00001 -0.00062
Cl12 0.00070 -0.00063 0.00010
Cl13 0.00020 -0.00014 0.00021
Cl14 -0.00070 0.00024 -0.00021
Cl15 0.00001 0.00006 0.00021
Cl16 0.00027 -0.00001 0.00077
Cl17 0.00062 -0.00121 -0.00061
Cl18 0.00105 0.00108 0.00012
Cl19 0.00081 0.00070 -0.00009
Cl20 0.00036 0.00012 0.00026
Cl21 -0.00003 0.00022 0.00012
Cl22 0.00032 -0.00009 0.00011
Cl23 -0.00001 -0.00029 -0.00003
Cl24 0.00200 -0.00109 0.00305
Cl25 -0.04980 0.02941 -0.06062
Cl26 0.00004 -0.00005 0.00124
Cl27 0.00064 0.00020 -0.00058
Cl28 0.00276 -0.00315 0.00377
Cl29 0.00049 -0.00017 -0.00006
Cl30 0.00365 0.00022 0.00030
Cl31 -0.00054 -0.00073 -0.00057
Cl32 -0.00067 0.00010 -0.00015
Cl33 -0.00877 0.00020 -0.00238
Cl34 0.00066 0.00014 -0.00016
Cl35 0.00163 -0.00004 -0.00098
Cl36 -0.00125 -0.00065 -0.00004
Br1 0.00041 0.00058 -0.00060
Br2 -0.00004 -0.00031 0.00057
Br3 0.00000 -0.00118 0.00005
Br4 -0.00046 -0.00066 0.00013
Br5 0.00090 -0.00059 0.00038
Br6 0.00236 0.00068 0.00352
Br7 0.00019 0.00048 0.00058
Br8 -0.00060 -0.00008 -0.00034

Cl25 moved by -0.01500 0.00000 -0.00001; energy -82653.041506
Na1 -0.00153 -0.00021 0.00062
Na2 -0.00522 -0.00162 0.00535
Al1 0.00076 -0.00082 -0.00027
Al2 -0.00007 0.00099 -0.00035
Al3 -0.00051 0.00089 0.00038
Al4 0.00280 -0.00025 -0.00113
Al5 -0.00049 -0.00032 0.00051
Al6 0.00141 -0.00029 0.00110
Ti1 0.00028 0.00070 0.00065
Ti2 -0.00024 0.00052 0.00058
Ti3 0.00023 0.00105 -0.00027
Ti4 -0.00033 -0.00014 0.00036
Ti5 0.00003 0.00042 0.00081
Ti6 -0.04484 0.03018 -0.05824
Cl1 -0.00037 -0.00008 -0.00014
Cl2 0.00010 -0.00017 -0.00038
Cl3 0.00019 -0.00040 0.00036
Cl4 -0.00075 -0.00060 -0.00162
Cl5 0.00031 0.00049 -0.00007
Cl6 -0.00010 0.00022 -0.00061
Cl7 -0.00075 -0.00049 -0.00026
Cl8 -0.00046 0.00096 0.00035
Cl9 -0.00072 0.00105 0.00025
Cl10 0.00033 -0.00032 0.00048
Cl11 0.00003 -0.00006 -0.00065
Cl12 0.00058 -0.00057 0.00019
Cl13 0.00020 -0.00003 -0.00006
Cl14 -0.00056 0.00035 -0.00022
Cl15 0.00011 -0.00003 -0.00008
Cl16 0.00027 -0.00010 0.00022
Cl17 0.00038 -0.00086 -0.00034
Cl18 0.00069 0.00068 0.00008
Cl19 0.00070 0.00067 -0.00011
Cl20 0.00036 0.00047 -0.00012
Cl21 0.00009 -0.00012 -0.00048
Cl22 0.00037 0.00012 0.00009
Cl23 -0.00001 0.00024 -0.00034
Cl24 -0.00113 0.00004 0.00061
Cl25 0.05011 -0.02970 0.05936
Cl26 0.00036 -0.00088 0.00070
Cl27 -0.00036 0.00030 -0.00025
Cl28 -0.00234 0.00435 -0.00206
Cl29 0.00061 -0.00009 -0.00011
Cl30 -0.00256 -0.00080 0.00106
Cl31 -0.00066 -0.00056 -0.00092
Cl32 -0.00065 0.00011 -0.00020
Cl33 0.00713 -0.00076 0.00135
Cl34 0.00064 0.00001 -0.00037
Cl35 -0.00213 -0.00099 -0.00014
Cl36 -0.00149 -0.00056 -0.00030
Br1 0.00038 0.00044 -0.00047
Br2 0.00035 -0.00063 -0.00037
Br3 0.00009 -0.00123 0.00034
Br4 -0.00070 -0.00035 -0.00056
Br5 0.00111 -0.00074 -0.00002
Br6 -0.00185 -0.00070 -0.00418
Br7 0.00037 0.00048 0.00057
Br8 -0.00048 -0.00027 -0.00063

Cl25 moved by -0.00060 0.01499 -0.00001; energy -82653.041484
Na1 -0.00145 -0.00044 0.00050
Na2 -0.00079 0.00020 0.00129
Al1 0.00079 -0.00134 -0.00048
Al2 -0.00020 0.00094 0.00027
Al3 -0.00070 0.00203 -0.00020
Al4 0.00098 0.00194 -0.00189
Al5 -0.00052 -0.00025 0.00052
Al6 0.00157 -0.00062 0.00207
Ti1 0.00002 0.00099 0.00081
Ti2 -0.00013 0.00071 0.00121
Ti3 0.00047 0.00039 -0.00048
Ti4 -0.00051 -0.00039 0.00072
Ti5 -0.00001 0.00034 0.00112
Ti6 -0.02979 0.04947 -0.06463
Cl1 -0.00019 -0.00005 -0.00032
Cl2 0.00013 -0.00018 -0.00064
Cl3 0.00017 -0.00053 0.00034
Cl4 -0.00088 -0.00124 -0.00176
Cl5 0.00032 0.00051 -0.00006
Cl6 -0.00054 0.00288 -0.00293
Cl7 -0.00066 -0.00034 -0.00013
Cl8 -0.00041 0.00114 0.00047
Cl9 -0.00104 0.00106 0.00037
Cl10 0.00025 -0.00032 0.00040
Cl11 0.00020 -0.00008 -0.00071
Cl12 0.00057 -0.00040 0.00021
Cl13 0.00016 -0.00017 -0.00008
Cl14 -0.00057 0.00036 -0.00021
Cl15 0.00017 -0.00009 -0.00023
Cl16 0.00032 -0.00016 -0.00001
Cl17 0.00027 -0.00065 -0.00022
Cl18 0.00072 0.00053 0.00005
Cl19 0.00069 0.00065 -0.00013
Cl20 0.00032 0.00056 -0.00028
Cl21 0.00013 -0.00025 -0.00041
Cl22 0.00041 0.00026 0.00008
Cl23 0.00002 0.00068 -0.00049
Cl24 -0.00013 -0.00032 0.00106
Cl25 0.03100 -0.05122 0.07220
Cl26 0.00019 -0.00019 0.00179
Cl27 0.00027 -0.00019 -0.00035
Cl28 -0.00428 0.00553 -0.00222
Cl29 0.00071 -0.00004 -0.00014
Cl30 0.00046 -0.00084 0.00117
Cl31 -0.00073 -0.00048 -0.00108
Cl32 -0.00064 0.00014 -0.00021
Cl33 0.00269 0.00156 -0.00434
Cl34 0.00064 0.00000 -0.00041
Cl35 0.00105 -0.00067 -0.00022
Cl36 -0.00155 -0.00051 -0.00042
Br1 0.00033 0.00036 -0.00045
Br2 0.00037 -0.00084 -0.00065
Br3 0.00001 -0.00114 0.00024
Br4 -0.00078 -0.00023 -0.00079
Br5 0.00117 -0.00086 -0.00021
Br6 -0.00097 -0.00834 0.00110
Br7 0.00039 0.00048 0.00057
Br8 -0.00043 -0.00033 -0.00075

Cl25 moved by 0.00060 -0.01499 0.00001; energy -82653.041496
Na1 -0.00124 -0.00001 0.00108
Na2 0.00043 0.00057 -0.00017
Al1 0.00023 0.00010 0.00058
Al2 -0.00046 0.00164 -0.00272
Al3 -0.00058 -0.00186 -0.00078
Al4 -0.00024 -0.00121 -0.00027
Al5 -0.00084 -0.00100 0.00020
Al6 0.00059 0.00084 -0.00208
Ti1 0.00055 -0.00037 0.00045
Ti2 0.00011 0.00040 -0.00193
Ti3 0.00062 0.00253 0.00079
Ti4 0.00002 0.00055 -0.00070
Ti5 0.00034 0.00047 -0.00033
Ti6 0.02890 -0.04828 0.06719
Cl1 -0.00012 -0.00024 0.00026
Cl2 0.00002 -0.00013 0.00058
Cl3 0.00035 0.00020 0.00047
Cl4 -0.00058 0.00089 -0.00027
Cl5 0.00047 0.00058 -0.00025
Cl6 0.00070 -0.00342 0.00324
Cl7 -0.00120 -0.00114 -0.00081
Cl8 -0.00057 0.00063 0.00000
Cl9 -0.00036 0.00071 -0.00004
Cl10 0.00004 -0.00035 0.00074
Cl11 -0.00036 0.00002 -0.00057
Cl12 0.00071 -0.00080 0.00008
Cl13 0.00024 0.00001 0.00023
Cl14 -0.00069 0.00023 -0.00022
Cl15 -0.00004 0.00012 0.00036
Cl16 0.00022 0.00006 0.00101
Cl17 0.00073 -0.00143 -0.00074
Cl18 0.00103 0.00123 0.00015
Cl19 0.00082 0.00073 -0.00007
Cl20 0.00040 0.00003 0.00041
Cl21 -0.00008 0.00036 0.00006
Cl22 0.00028 -0.00022 0.00011
Cl23 -0.00005 -0.00072 0.00012
Cl24 0.00105 -0.00076 0.00266
Cl25 -0.03204 0.05030 -0.07426
Cl26 0.00021 -0.00076 0.00015
Cl27 0.00001 0.00069 -0.00048
Cl28 0.00479 -0.00436 0.00395
Cl29 0.00038 -0.00022 -0.00003
Cl30 0.00079 0.00028 0.00018
Cl31 -0.00048 -0.00081 -0.00041
Cl32 -0.00068 0.00008 -0.00014
Cl33 -0.00426 -0.00211 0.00332
Cl34 0.00066 0.00015 -0.00012
Cl35 -0.00156 -0.00040 -0.00089
Cl36 -0.00120 -0.00070 0.00007
Br1 0.00047 0.00065 -0.00061
Br2 -0.00006 -0.00010 0.00085
Br3 0.00007 -0.00126 0.00016
Br4 -0.00037 -0.00078 0.00036
Br5 0.00083 -0.00047 0.00057
Br6 0.00151 0.00841 -0.00183
Br7 0.00017 0.00048 0.00058
Br8 -0.00065 -0.00002 -0.00022

Cl25 moved by -0.00103 -0.00151 0.01489; energy -82653.040666
Na1 -0.00093 -0.00025 0.00142
Na2 -0.00003 0.00051 0.00024
Al1 -0.00007 0.00037 0.00130
Al2 -0.00055 0.00211 -0.00425
Al3 -0.00117 -0.00324 -0.00260
Al4 -0.00032 -0.00127 0.00141
Al5 -0.00100 -0.00172 -0.00018
Al6 0.00021 0.00146 -0.00390
Ti1 0.00119 -0.00121 -0.00021
Ti2 0.00031 0.00069 -0.00395
Ti3 0.00077 0.00258 0.00168
Ti4 0.00037 0.00086 -0.00133
Ti5 0.00055 0.00032 -0.00134
Ti6 0.05522 -0.06665 0.14968
Cl1 -0.00013 -0.00037 0.00057
Cl2 -0.00003 -0.00012 0.00116
Cl3 0.00046 0.00053 0.00061
Cl4 -0.00021 0.00195 0.00219
Cl5 0.00059 0.00071 -0.00044
Cl6 0.00112 -0.00385 0.00395
Cl7 -0.00139 -0.00139 -0.00106
Cl8 -0.00064 0.00048 -0.00023
Cl9 -0.00037 0.00044 -0.00016
Cl10 -0.00010 -0.00038 0.00092
Cl11 -0.00085 0.00006 -0.00054
Cl12 0.00075 -0.00087 -0.00010
Cl13 0.00019 -0.00021 0.00045
Cl14 -0.00053 0.00029 -0.00040
Cl15 -0.00015 0.00024 0.00069
Cl16 0.00018 0.00013 0.00154
Cl17 0.00095 -0.00175 -0.00106
Cl18 0.00138 0.00162 0.00023
Cl19 0.00082 0.00083 0.00000
Cl20 0.00040 -0.00017 0.00063
Cl21 -0.00021 0.00072 0.00078
Cl22 0.00024 -0.00036 0.00013
Cl23 -0.00005 -0.00102 0.00036
Cl24 0.00170 -0.00121 0.00338
Cl25 -0.06141 0.07509 -0.16073
Cl26 -0.00019 0.00140 0.00160
Cl27 -0.00097 0.00098 -0.00073
Cl28 0.00727 -0.00779 -0.00679
Cl29 0.00016 -0.00034 0.00005
Cl30 0.00125 0.00053 -0.00062
Cl31 -0.00033 -0.00100 0.00001
Cl32 -0.00066 0.00016 -0.00008
Cl33 -0.00775 -0.00506 0.00691
Cl34 0.00063 0.00032 0.00016
Cl35 -0.00183 -0.00065 -0.00145
Cl36 -0.00108 -0.00082 0.00031
Br1 0.00051 0.00075 -0.00070
Br2 -0.00027 0.00010 0.00173
Br3 -0.00006 -0.00114 -0.00023
Br4 -0.00005 -0.00118 0.00115
Br5 0.00059 -0.00025 0.00106
Br6 0.00638 0.00730 0.00592
Br7 0.00003 0.00048 0.00060
Br8 -0.00085 0.00027 0.00027

Cl25 moved by 0.00103 0.00151 -0.01489; energy -82653.040708
Na1 -0.00177 -0.00019 0.00016
Na2 -0.00008 0.00039 0.00057
Al1 0.00109 -0.00159 -0.00122
Al2 -0.00013 0.00046 0.00178
Al3 -0.00010 0.00343 0.00165
Al4 0.00102 0.00197 -0.00364
Al5 -0.00037 0.00049 0.00090
Al6 0.00194 -0.00123 0.00386
Ti1 -0.00062 0.00181 0.00149
Ti2 -0.00033 0.00042 0.00322
Ti3 0.00032 0.00038 -0.00136
Ti4 -0.00086 -0.00069 0.00136
Ti5 -0.00022 0.00050 0.00213
Ti6 -0.05257 0.06329 -0.14116
Cl1 -0.00018 0.00009 -0.00063
Cl2 0.00018 -0.00019 -0.00121
Cl3 0.00006 -0.00084 0.00020
Cl4 -0.00127 -0.00232 -0.00432
Cl5 0.00019 0.00037 0.00014
Cl6 -0.00096 0.00327 -0.00357
Cl7 -0.00048 -0.00009 0.00011
Cl8 -0.00034 0.00128 0.00071
Cl9 -0.00102 0.00131 0.00048
Cl10 0.00040 -0.00029 0.00022
Cl11 0.00069 -0.00013 -0.00074
Cl12 0.00053 -0.00033 0.00040
Cl13 0.00021 0.00005 -0.00030
Cl14 -0.00074 0.00029 -0.00003
Cl15 0.00028 -0.00021 -0.00056
Cl16 0.00035 -0.00023 -0.00054
Cl17 0.00005 -0.00034 0.00010
Cl18 0.00036 0.00013 -0.00002
Cl19 0.00069 0.00054 -0.00020
Cl20 0.00031 0.00077 -0.00049
Cl21 0.00027 -0.00062 -0.00114
Cl22 0.00045 0.00039 0.00006
Cl23 0.00003 0.00097 -0.00073
Cl24 -0.00081 0.00015 0.00034
Cl25 0.05669 -0.07153 0.15319
Cl26 0.00058 -0.00234 0.00034
Cl27 0.00129 -0.00046 -0.00008
Cl28 -0.00679 0.00896 0.00817
Cl29 0.00094 0.00008 -0.00023
Cl30 0.00004 -0.00108 0.00199
Cl31 -0.00087 -0.00029 -0.00150
Cl32 -0.00065 0.00005 -0.00027
Cl33 0.00607 0.00441 -0.00780
Cl34 0.00067 -0.00018 -0.00069
Cl35 0.00129 -0.00041 0.00035
Cl36 -0.00166 -0.00039 -0.00065
Br1 0.00028 0.00028 -0.00038
Br2 0.00058 -0.00104 -0.00152
Br3 0.00015 -0.00127 0.00063
Br4 -0.00110 0.00017 -0.00157
Br5 0.00142 -0.00108 -0.00070
Br6 -0.00578 -0.00717 -0.00656
Br7 0.00053 0.00048 0.00056
Br8 -0.00022 -0.00063 -0.00124

Cl26 moved by 0.01500 0.00000 0.00001; energy -82653.041610
Na1 0.00266 -0.00578 0.00025
Na2 0.00016 0.00020 0.00092
Al1 -0.00108 -0.00080 0.00136
Al2 -0.00064 0.00170 -0.00095
Al3 0.02293 -0.01767 0.03684
Al4 -0.00079 -0.00014 -0.00154
Al5 -0.00518 -0.00586 -0.00033
Al6 0.00120 0.00075 0.00015
Ti1 0.00036 0.00037 0.00039
Ti2 0.00026 0.00062 -0.00077
Ti3 -0.00011 0.00205 -0.00091
Ti4 -0.00005 -0.00013 -0.00060
Ti5 0.00017 0.00028 0.00028
Ti6 -0.00006 -0.00031 0.00037
Cl1 -0.00005 -0.00016 -0.00011
Cl2 0.00012 -0.00041 -0.00014
Cl3 0.00024 -0.00020 0.00042
Cl4 -0.00374 -0.00189 0.00015
Cl5 0.00278 0.00239 -0.00106
Cl6 0.00007 -0.00045 0.00012
Cl7 -0.00076 -0.00051 -0.00024
Cl8 0.00004 0.00090 0.00018
Cl9 -0.00053 0.00067 0.00009
Cl10 0.00001 -0.00035 0.00063
Cl11 -0.00013 -0.00004 -0.00062
Cl12 0.00074 -0.00052 -0.00011
Cl13 0.00018 -0.00015 0.00009
Cl14 -0.00084 0.00011 0.00002
Cl15 -0.00011 0.00024 0.00045
Cl16 0.00035 -0.00029 0.00039
Cl17 0.00118 -0.00139 -0.00061
Cl18 0.01329 0.00100 0.00808
Cl19 0.00422 0.00109 -0.00064
Cl20 0.00042 0.00021 0.00026
Cl21 -0.00339 -0.00004 -0.00068
Cl22 0.00037 0.00011 0.00013
Cl23 -0.00023 -0.00064 -0.00036
Cl24 0.00089 -0.00028 0.00167
Cl25 -0.00030 -0.00039 -0.00063
Cl26 -0.03632 0.02664 -0.04478
Cl27 0.00206 0.00164 0.00019
Cl28 0.00013 0.00136 0.00168
Cl29 0.00041 -0.00013 -0.00006
Cl30 0.00084 -0.00029 0.00075
Cl31 -0.00058 -0.00066 -0.00074
Cl32 -0.00064 0.00020 -0.00015
Cl33 -0.00091 -0.00031 -0.00040
Cl34 0.00102 0.00079 0.00012
Cl35 -0.00018 -0.00038 -0.00049
Cl36 -0.00150 -0.00079 -0.00022
Br1 0.00043 0.00046 -0.00044
Br2 0.00008 -0.00038 0.00030
Br3 0.00023 -0.00164 0.00111
Br4 -0.00067 -0.00064 0.00002
Br5 0.00098 -0.00063 0.00030
Br6 0.00030 0.00013 -0.00030
Br7 0.00027 0.00047 0.00058
Br8 -0.00059 -0.00013 -0.00038

Cl26 moved by -0.01500 0.00000 -0.00001; energy -82653.041606
Na1 -0.00523 0.00504 0.00134
Na2 -0.00049 0.00058 0.00020
Al1 0.00209 -0.00042 -0.00126
Al2 -0.00003 0.00088 -0.00151
Al3 -0.02367 0.01793 -0.03797
Al4 0.00151 0.00082 -0.00062
Al5 0.00380 0.00465 0.00106
Al6 0.00094 -0.00052 -0.00019
Ti1 0.00021 0.00024 0.00087
Ti2 -0.00027 0.00049 0.00003
Ti3 0.00118 0.00090 0.00120
Ti4 -0.00045 0.00030 0.00061
Ti5 0.00018 0.00053 0.00050
Ti6 -0.00142 0.00136 0.00061
Cl1 -0.00026 -0.00013 0.00005
Cl2 0.00003 0.00010 0.00008
Cl3 0.00027 -0.00012 0.00039
Cl4 0.00230 0.00146 -0.00214
Cl5 -0.00205 -0.00136 0.00076
Cl6 0.00010 -0.00021 0.00030
Cl7 -0.00110 -0.00096 -0.00070
Cl8 -0.00102 0.00086 0.00029
Cl9 -0.00087 0.00109 0.00024
Cl10 0.00028 -0.00032 0.00051
Cl11 -0.00003 -0.00002 -0.00066
Cl12 0.00054 -0.00068 0.00040
Cl13 0.00022 -0.00001 0.00006
Cl14 -0.00043 0.00048 -0.00044
Cl15 0.00023 -0.00021 -0.00031
Cl16 0.00019 0.00018 0.00061
Cl17 -0.00017 -0.00070 -0.00035
Cl18 -0.01179 0.00082 -0.00808
Cl19 -0.00266 0.00028 0.00042
Cl20 0.00030 0.00038 -0.00012
Cl21 0.00344 0.00014 0.00043
Cl22 0.00032 -0.00007 0.00007
Cl23 0.00021 0.00058 -0.00001
Cl24 0.00004 -0.00078 0.00205
Cl25 0.00001 -0.00036 0.00017
Cl26 0.03620 -0.02737 0.04694
Cl27 -0.00171 -0.00108 -0.00101
Cl28 0.00029 -0.00010 -0.00005
Cl29 0.00069 -0.00013 -0.00012
Cl30 0.00040 -0.00025 0.00059
Cl31 -0.00063 -0.00064 -0.00075
Cl32 -0.00068 0.00002 -0.00019
Cl33 -0.00069 -0.00024 -0.00065
Cl34 0.00029 -0.00065 -0.00066
Cl35 -0.00035 -0.00068 -0.00063
Cl36 -0.00124 -0.00042 -0.00013
Br1 0.00037 0.00056 -0.00063
Br2 0.00023 -0.00056 -0.00009
Br3 -0.00014 -0.00076 -0.00072
Br4 -0.00048 -0.00038 -0.00045
Br5 0.00103 -0.00070 0.00007
Br6 0.00021 -0.00010 -0.00041
Br7 0.00028 0.00048 0.00058
Br8 -0.00050 -0.00021 -0.00059

Cl26 moved by -0.00060 0.01499 -0.00001; energy -82653.041417
Na1 -0.00682 0.00732 0.00162
Na2 -0.00114 -0.00091 -0.00054
Al1 0.00057 -0.00145 0.00045
Al2 -0.00006 -0.00015 -0.00142
Al3 -0.01818 0.03695 -0.05332
Al4 0.00073 0.00001 -0.00221
Al5 0.00031 0.00313 -0.00084
Al6 0.00076 -0.00329 -0.00022
Ti1 0.00029 -0.00003 0.00089
Ti2 -0.00056 0.00039 0.00071
Ti3 0.00179 0.00053 0.00177
Ti4 -0.00038 0.00049 0.00065
Ti5 0.00019 0.00047 0.00038
Ti6 -0.00192 0.00242 -0.00010
Cl1 -0.00009 0.00009 -0.00002
Cl2 -0.00016 0.00119 0.00042
Cl3 0.00030 0.00002 0.00038
Cl4 -0.00214 0.01237 -0.01079
Cl5 0.00164 0.00103 0.00010
Cl6 -0.00002 0.00051 0.00016
Cl7 -0.00128 -0.00122 -0.00092
Cl8 -0.00050 0.00128 0.00034
Cl9 -0.00108 0.00136 0.00040
Cl10 0.00050 -0.00036 0.00042
Cl11 -0.00009 0.00000 -0.00066
Cl12 0.00052 -0.00035 0.00002
Cl13 0.00027 0.00014 0.00002
Cl14 -0.00024 0.00062 -0.00060
Cl15 0.00022 -0.00022 -0.00033
Cl16 -0.00010 0.00038 0.00058
Cl17 0.00018 -0.00082 -0.00065
Cl18 -0.00397 -0.00253 -0.00240
Cl19 -0.00090 0.00023 0.00039
Cl20 0.00030 0.00035 -0.00011
Cl21 0.00013 -0.00341 0.00138
Cl22 0.00030 -0.00016 0.00007
Cl23 0.00057 0.00334 0.00037
Cl24 0.00033 -0.00048 0.00191
Cl25 0.00028 -0.00005 0.00175
Cl26 0.02861 -0.06009 0.06677
Cl27 0.00121 0.00100 0.00011
Cl28 0.00079 -0.00023 0.00044
Cl29 0.00066 -0.00016 -0.00013
Cl30 0.00066 -0.00036 0.00103
Cl31 -0.00061 -0.00063 -0.00069
Cl32 -0.00068 0.00002 -0.00019
Cl33 -0.00084 -0.00033 -0.00054
Cl34 0.00053 -0.00037 -0.00012
Cl35 -0.00041 -0.00024 -0.00031
Cl36 -0.00094 0.00017 -0.00009
Br1 0.00035 0.00060 -0.00069
Br2 0.00033 -0.00069 -0.00035
Br3 -0.00052 0.00285 -0.00442
Br4 -0.00069 -0.00034 -0.00060
Br5 0.00100 -0.00066 0.00010
Br6 0.00032 0.00000 -0.00030
Br7 0.00028 0.00046 0.00054
Br8 -0.00053 -0.00017 -0.00053

Cl26 moved by 0.00060 -0.01499 0.00001; energy -82653.041428
Na1 0.00458 -0.00825 -0.00003
Na2 0.00080 0.00169 0.00165
Al1 0.00044 0.00022 -0.00035
Al2 -0.00061 0.00274 -0.00105
Al3 0.01647 -0.03699 0.05101
Al4 -0.00001 0.00069 0.00007
Al5 -0.00169 -0.00442 0.00157
Al6 0.00140 0.00354 0.00017
Ti1 0.00028 0.00064 0.00037
Ti2 0.00054 0.00073 -0.00144
Ti3 -0.00072 0.00242 -0.00148
Ti4 -0.00011 -0.00033 -0.00065
Ti5 0.00015 0.00033 0.00040
Ti6 0.00043 -0.00134 0.00111
Cl1 -0.00022 -0.00037 -0.00004
Cl2 0.00031 -0.00150 -0.00048
Cl3 0.00021 -0.00034 0.00043
Cl4 0.00064 -0.01247 0.00852
Cl5 -0.00088 0.00004 -0.00042
Cl6 0.00019 -0.00117 0.00027
Cl7 -0.00058 -0.00024 -0.00001
Cl8 -0.00047 0.00048 0.00013
Cl9 -0.00031 0.00040 -0.00008
Cl10 -0.00020 -0.00031 0.00072
Cl11 -0.00007 -0.00007 -0.00061
Cl12 0.00076 -0.00086 0.00027
Cl13 0.00013 -0.00031 0.00013
Cl14 -0.00103 -0.00004 0.00018
Cl15 -0.00010 0.00026 0.00047
Cl16 0.00063 -0.00049 0.00042
Cl17 0.00083 -0.00127 -0.00031
Cl18 0.00579 0.00427 0.00264
Cl19 0.00242 0.00116 -0.00059
Cl20 0.00042 0.00024 0.00025
Cl21 -0.00007 0.00351 -0.00162
Cl22 0.00040 0.00020 0.00013
Cl23 -0.00060 -0.00347 -0.00077
Cl24 0.00059 -0.00060 0.00182
Cl25 -0.00056 -0.00066 -0.00217
Cl26 -0.02824 0.05979 -0.06349
Cl27 -0.00090 -0.00049 -0.00094
Cl28 -0.00038 0.00148 0.00115
Cl29 0.00044 -0.00010 -0.00004
Cl30 0.00057 -0.00019 0.00031
Cl31 -0.00060 -0.00066 -0.00079
Cl32 -0.00063 0.00020 -0.00016
Cl33 -0.00076 -0.00021 -0.00051
Cl34 0.00077 0.00052 -0.00041
Cl35 -0.00011 -0.00083 -0.00081
Cl36 -0.00180 -0.00138 -0.00025
Br1 0.00045 0.00042 -0.00037
Br2 -0.00003 -0.00024 0.00056
Br3 0.00061 -0.00537 0.00495
Br4 -0.00046 -0.00068 0.00018
Br5 0.00101 -0.00067 0.00027
Br6 0.00019 0.00003 -0.00041
Br7 0.00028 0.00050 0.00061
Br8 -0.00056 -0.00018 -0.00043

Cl26 moved by -0.00103 -0.00151 0.01489; energy -82653.040634
Na1 -0.00361 0.00290 0.00246
Na2 0.00045 0.00055 0.00204
Al1 0.00004 0.00034 0.00098
Al2 -0.00063 0.00190 -0.00014
Al3 0.03496 -0.05347 0.13530
Al4 -0.00023 -0.00025 -0.00001
Al5 -0.00202 -0.00474 0.00274
Al6 0.00097 0.00081 0.00100
Ti1 0.00035 0.00046 -0.00036
Ti2 0.00087 0.00130 -0.00229
Ti3 -0.00134 0.00277 -0.00306
Ti4 -0.00066 -0.00020 -0.00224
Ti5 0.00092 -0.00063 -0.00054
Ti6 -0.00001 -0.00125 -0.00173
Cl1 -0.00015 -0.00020 -0.00026
Cl2 0.00022 -0.00075 -0.00034
Cl3 0.00022 -0.00028 0.00048
Cl4 0.00051 -0.00953 0.00163
Cl5 0.00001 0.00116 -0.00144
Cl6 0.00002 -0.00047 -0.00038
Cl7 -0.00028 0.00016 0.00037
Cl8 -0.00057 0.00051 -0.00023
Cl9 -0.00018 0.00025 -0.00009
Cl10 -0.00038 -0.00048 0.00074
Cl11 -0.00012 -0.00004 -0.00055
Cl12 0.00073 -0.00080 0.00001
Cl13 0.00007 -0.00053 0.00018
Cl14 -0.00137 -0.00028 0.00052
Cl15 -0.00018 0.00043 0.00104
Cl16 0.00058 -0.00047 0.00018
Cl17 0.00116 -0.00164 -0.00070
Cl18 0.00847 0.00146 0.00204
Cl19 0.00140 0.00135 -0.00058
Cl20 0.00068 -0.00011 0.00091
Cl21 0.00119 0.00020 0.01579
Cl22 0.00044 0.00027 0.00023
Cl23 -0.00015 -0.00027 -0.00050
Cl24 0.00087 -0.00022 0.00122
Cl25 0.00009 0.00044 0.00034
Cl26 -0.04367 0.06421 -0.16341
Cl27 0.00033 0.00040 -0.00071
Cl28 0.00003 0.00226 0.00273
Cl29 0.00072 -0.00014 0.00019
Cl30 0.00052 0.00000 0.00029
Cl31 -0.00063 -0.00056 -0.00076
Cl32 -0.00059 0.00059 -0.00002
Cl33 -0.00127 -0.00048 -0.00003
Cl34 0.00098 0.00064 -0.00058
Cl35 -0.00012 -0.00052 -0.00081
Cl36 -0.00141 -0.00082 -0.00032
Br1 0.00054 0.00031 -0.00010
Br2 -0.00018 -0.00012 0.00098
Br3 0.00117 -0.00623 0.00574
Br4 -0.00029 -0.00091 0.00054
Br5 0.00076 -0.00036 0.00093
Br6 0.00066 0.00058 0.00011
Br7 -0.00017 0.00052 0.00065
Br8 -0.00069 0.00001 -0.00011

Cl26 moved by 0.00103 0.00151 -0.01489; energy -82653.040561
Na1 0.00089 -0.00333 -0.00080
Na2 -0.00079 0.00023 -0.00092
Al1 0.00097 -0.00158 -0.00084
Al2 -0.00004 0.00067 -0.00233
Al3 -0.03981 0.05816 -0.14476
Al4 0.00096 0.00095 -0.00210
Al5 0.00067 0.00348 -0.00202
Al6 0.00118 -0.00062 -0.00104
Ti1 0.00023 0.00015 0.00161
Ti2 -0.00089 -0.00018 0.00155
Ti3 0.00240 0.00017 0.00334
Ti4 0.00018 0.00036 0.00225
Ti5 -0.00059 0.00145 0.00130
Ti6 -0.00147 0.00229 0.00272
Cl1 -0.00016 -0.00009 0.00020
Cl2 -0.00007 0.00045 0.00029
Cl3 0.00029 -0.00004 0.00033
Cl4 -0.00200 0.00927 -0.00365
Cl5 0.00079 -0.00006 0.00112
Cl6 0.00015 -0.00017 0.00080
Cl7 -0.00158 -0.00162 -0.00131
Cl8 -0.00041 0.00126 0.00070
Cl9 -0.00121 0.00150 0.00041
Cl10 0.00068 -0.00019 0.00041
Cl11 -0.00005 -0.00002 -0.00073
Cl12 0.00055 -0.00040 0.00027
Cl13 0.00033 0.00037 -0.00003
Cl14 0.00010 0.00086 -0.00094
Cl15 0.00030 -0.00040 -0.00090
Cl16 -0.00004 0.00037 0.00082
Cl17 -0.00015 -0.00045 -0.00027
Cl18 -0.00675 0.00031 -0.00181
Cl19 0.00009 0.00003 0.00038
Cl20 0.00004 0.00070 -0.00077
Cl21 -0.00117 -0.00011 -0.01651
Cl22 0.00025 -0.00023 -0.00003
Cl23 0.00014 0.00024 0.00014
Cl24 0.00006 -0.00085 0.00251
Cl25 -0.00038 -0.00116 -0.00080
Cl26 0.04773 -0.06966 0.17398
Cl27 -0.00006 0.00009 -0.00014
Cl28 0.00042 -0.00098 -0.00105
Cl29 0.00037 -0.00013 -0.00037
Cl30 0.00071 -0.00054 0.00104
Cl31 -0.00057 -0.00073 -0.00071
Cl32 -0.00072 -0.00037 -0.00033
Cl33 -0.00033 -0.00007 -0.00101
Cl34 0.00032 -0.00049 0.00006
Cl35 -0.00040 -0.00054 -0.00032
Cl36 -0.00132 -0.00039 -0.00003
Br1 0.00026 0.00071 -0.00097
Br2 0.00048 -0.00082 -0.00077
Br3 -0.00108 0.00368 -0.00523
Br4 -0.00086 -0.00012 -0.00096
Br5 0.00125 -0.00097 -0.00055
Br6 -0.00014 -0.00054 -0.00081
Br7 0.00073 0.00044 0.00050
Br8 -0.00039 -0.00036 -0.00086

Cl27 moved by 0.01500 0.00000 0.00001; energy -82653.041278
Na1 -0.00140 -0.00083 0.00090
Na2 0.00316 -0.00239 0.00075
Al1 0.00072 -0.00094 0.00020
Al2 0.00269 -0.00153 0.00408
Al3 -0.00256 -0.00092 -0.00141
Al4 0.06281 0.05094 0.05501
Al5 0.00087 -0.00035 0.00045
Al6 0.00021 -0.00034 0.00028
Ti1 0.00003 0.00018 0.00018
Ti2 -0.00046 0.00126 -0.00132
Ti3 0.00056 0.00121 0.00018
Ti4 -0.00049 0.00018 -0.00047
Ti5 0.00010 0.00019 0.00026
Ti6 -0.00185 0.00093 0.00215
Cl1 -0.00212 -0.00015 -0.00018
Cl2 0.00025 -0.00022 -0.00016
Cl3 0.00028 -0.00007 0.00046
Cl4 0.00132 0.00029 -0.00004
Cl5 0.00025 0.00065 -0.00030
Cl6 0.00061 -0.00031 0.00017
Cl7 -0.00088 -0.00068 -0.00043
Cl8 -0.00054 0.00102 0.00018
Cl9 -0.00080 0.00102 0.00025
Cl10 0.00047 -0.00031 0.00059
Cl11 0.00012 -0.00002 -0.00061
Cl12 0.00053 -0.00047 0.00008
Cl13 0.00006 -0.00046 0.00009
Cl14 -0.00057 0.00034 -0.00026
Cl15 0.00001 0.00009 0.00021
Cl16 0.00025 -0.00020 -0.00054
Cl17 0.00038 -0.00093 -0.00054
Cl18 0.00228 0.00041 -0.00026
Cl19 -0.00028 0.00102 -0.00006
Cl20 0.00050 0.00017 0.00036
Cl21 0.00024 0.00020 0.00001
Cl22 0.00034 0.00000 0.00011
Cl23 0.00013 0.00026 -0.00018
Cl24 0.00948 0.00988 -0.00168
Cl25 0.00035 -0.00023 -0.00130
Cl26 0.00205 0.00065 0.00141
Cl27 -0.08060 -0.05760 -0.06498
Cl28 0.00114 0.00038 -0.00033
Cl29 0.00071 -0.00012 -0.00008
Cl30 0.00497 0.00173 0.00993
Cl31 -0.00060 -0.00063 -0.00072
Cl32 -0.00061 0.00025 -0.00015
Cl33 -0.00002 0.00000 -0.00096
Cl34 0.00042 0.00010 -0.00019
Cl35 -0.00443 -0.00136 -0.00128
Cl36 -0.00110 0.00028 -0.00062
Br1 0.00044 0.00044 -0.00033
Br2 0.00008 -0.00035 0.00041
Br3 -0.00001 -0.00114 0.00009
Br4 -0.00026 -0.00099 0.00068
Br5 0.00098 -0.00063 0.00026
Br6 0.00012 -0.00025 -0.00053
Br7 0.00032 0.00048 0.00059
Br8 -0.00058 -0.00011 -0.00037

Cl27 moved by -0.01500 0.00000 -0.00001; energy -82653.041278
Na1 -0.00130 0.00039 0.00068
Na2 -0.00372 0.00346 0.00032
Al1 0.00030 -0.00028 -0.00011
Al2 -0.00332 0.00412 -0.00654
Al3 0.00131 0.00109 0.00048
Al4 -0.06100 -0.04791 -0.05467
Al5 -0.00223 -0.00090 0.00026
Al6 0.00194 0.00056 -0.00033
Ti1 0.00055 0.00043 0.00108
Ti2 0.00045 -0.00015 0.00061
Ti3 0.00051 0.00174 0.00014
Ti4 0.00001 -0.00001 0.00049
Ti5 0.00023 0.00063 0.00053
Ti6 0.00033 0.00015 -0.00118
Cl1 0.00181 -0.00015 0.00014
Cl2 -0.00010 -0.00008 0.00011
Cl3 0.00024 -0.00025 0.00035
Cl4 -0.00283 -0.00063 -0.00202
Cl5 0.00053 0.00043 0.00000
Cl6 -0.00044 -0.00034 0.00025
Cl7 -0.00098 -0.00079 -0.00052
Cl8 -0.00044 0.00074 0.00029
Cl9 -0.00059 0.00074 0.00008
Cl10 -0.00017 -0.00036 0.00055
Cl11 -0.00029 -0.00005 -0.00067
Cl12 0.00075 -0.00074 0.00021
Cl13 0.00034 0.00030 0.00006
Cl14 -0.00069 0.00025 -0.00017
Cl15 0.00011 -0.00006 -0.00008
Cl16 0.00028 0.00010 0.00153
Cl17 0.00063 -0.00115 -0.00042
Cl18 -0.00051 0.00132 0.00044
Cl19 0.00180 0.00038 -0.00013
Cl20 0.00022 0.00042 -0.00022
Cl21 -0.00019 -0.00010 -0.00037
Cl22 0.00035 0.00004 0.00008
Cl23 -0.00015 -0.00032 -0.00019
Cl24 -0.00836 -0.01074 0.00538
Cl25 -0.00065 -0.00052 0.00088
Cl26 -0.00172 -0.00162 0.00053
Cl27 0.07990 0.05541 0.06169
Cl28 -0.00071 0.00085 0.00194
Cl29 0.00038 -0.00014 -0.00010
Cl30 -0.00374 -0.00225 -0.00848
Cl31 -0.00060 -0.00067 -0.00077
Cl32 -0.00071 -0.00004 -0.00019
Cl33 -0.00158 -0.00055 -0.00009
Cl34 0.00088 0.00004 -0.00034
Cl35 0.00390 0.00017 0.00008
Cl36 -0.00164 -0.00149 0.00027
Br1 0.00036 0.00058 -0.00075
Br2 0.00023 -0.00059 -0.00020
Br3 0.00010 -0.00127 0.00031
Br4 -0.00090 -0.00002 -0.00110
Br5 0.00103 -0.00071 0.00010
Br6 0.00040 0.00028 -0.00017
Br7 0.00024 0.00048 0.00057
Br8 -0.00050 -0.00023 -0.00059

Cl27 moved by -0.00060 0.01499 -0.00001; energy -82653.041158
Na1 -0.00162 -0.00125 0.00090
Na2 -0.00479 0.01063 0.00185
Al1 0.00071 -0.00277 0.00017
Al2 -0.00148 0.00068 0.00200
Al3 -0.00057 0.00091 -0.00148
Al4 0.05023 0.07051 0.05743
Al5 0.00075 -0.00221 -0.00011
Al6 0.00062 -0.00089 0.00083
Ti1 0.00009 0.00083 0.00012
Ti2 -0.00045 0.00174 -0.00126
Ti3 0.00110 0.00027 -0.00015
Ti4 -0.00023 -0.00020 -0.00022
Ti5 0.00016 -0.00018 0.00025
Ti6 -0.00144 0.00304 0.00045
Cl1 0.00058 0.00245 -0.00232
Cl2 0.00013 -0.00012 -0.00028
Cl3 0.00017 -0.00046 0.00040
Cl4 -0.00045 -0.00118 -0.00100
Cl5 0.00043 0.00106 -0.00061
Cl6 0.00004 0.00013 -0.00021
Cl7 -0.00072 -0.00047 -0.00027
Cl8 -0.00036 0.00157 0.00037
Cl9 -0.00130 0.00160 0.00053
Cl10 0.00051 -0.00033 0.00057
Cl11 0.00010 -0.00004 -0.00063
Cl12 0.00045 0.00013 -0.00010
Cl13 -0.00002 -0.00076 0.00006
Cl14 -0.00068 0.00028 -0.00017
Cl15 0.00001 0.00011 0.00024
Cl16 0.00058 -0.00050 -0.00033
Cl17 0.00021 -0.00016 -0.00035
Cl18 0.00001 0.00115 0.00035
Cl19 -0.00002 0.00419 0.00191
Cl20 0.00036 0.00030 0.00009
Cl21 -0.00017 0.00013 0.00020
Cl22 0.00040 0.00020 0.00012
Cl23 0.00014 0.00062 -0.00024
Cl24 0.00741 0.00319 0.00043
Cl25 -0.00021 -0.00082 0.00049
Cl26 0.00146 0.00029 0.00128
Cl27 -0.05396 -0.09904 -0.06922
Cl28 0.00146 -0.00052 -0.00022
Cl29 0.00054 -0.00012 -0.00006
Cl30 0.00012 -0.00356 -0.00073
Cl31 -0.00066 -0.00051 -0.00083
Cl32 -0.00055 0.00045 -0.00012
Cl33 -0.00076 -0.00036 -0.00049
Cl34 0.00035 0.00048 0.00009
Cl35 0.00141 0.01267 0.01027
Cl36 -0.00091 -0.00010 -0.00038
Br1 0.00051 0.00020 -0.00019
Br2 0.00007 -0.00039 0.00036
Br3 -0.00008 -0.00096 -0.00016
Br4 -0.00014 -0.00120 0.00051
Br5 0.00096 -0.00058 0.00034
Br6 -0.00010 -0.00049 -0.00063
Br7 0.00027 0.00048 0.00058
Br8 -0.00059 -0.00014 -0.00037

Cl27 moved by 0.00060 -0.01499 0.00001; energy -82653.041159
Na1 -0.00107 0.00081 0.00068
Na2 0.00400 -0.00942 -0.00075
Al1 0.00030 0.00156 -0.00008
Al2 0.00082 0.00193 -0.00450
Al3 -0.00069 -0.00080 0.00056
Al4 -0.04718 -0.06874 -0.05710
Al5 -0.00215 0.00098 0.00085
Al6 0.00154 0.00114 -0.00088
Ti1 0.00048 -0.00022 0.00114
Ti2 0.00043 -0.00063 0.00053
Ti3 -0.00001 0.00268 0.00046
Ti4 -0.00026 0.00037 0.00024
Ti5 0.00018 0.00100 0.00054
Ti6 -0.00004 -0.00198 0.00056
Cl1 -0.00089 -0.00268 0.00222
Cl2 0.00002 -0.00019 0.00022
Cl3 0.00035 0.00013 0.00041
Cl4 -0.00100 0.00087 -0.00103
Cl5 0.00036 0.00002 0.00030
Cl6 0.00013 -0.00079 0.00063
Cl7 -0.00114 -0.00100 -0.00068
Cl8 -0.00062 0.00018 0.00010
Cl9 -0.00010 0.00016 -0.00020
Cl10 -0.00021 -0.00034 0.00057
Cl11 -0.00026 -0.00002 -0.00065
Cl12 0.00083 -0.00134 0.00039
Cl13 0.00042 0.00060 0.00010
Cl14 -0.00058 0.00030 -0.00025
Cl15 0.00011 -0.00008 -0.00011
Cl16 -0.00004 0.00039 0.00134
Cl17 0.00079 -0.00195 -0.00060
Cl18 0.00176 0.00061 -0.00016
Cl19 0.00156 -0.00295 -0.00220
Cl20 0.00036 0.00029 0.00004
Cl21 0.00022 -0.00002 -0.00056
Cl22 0.00029 -0.00016 0.00007
Cl23 -0.00016 -0.00069 -0.00013
Cl24 -0.00642 -0.00428 0.00332
Cl25 -0.00007 0.00008 -0.00095
Cl26 -0.00111 -0.00122 0.00065
Cl27 0.05234 0.09785 0.06586
Cl28 -0.00105 0.00178 0.00183
Cl29 0.00056 -0.00014 -0.00011
Cl30 0.00104 0.00300 0.00198
Cl31 -0.00054 -0.00079 -0.00065
Cl32 -0.00077 -0.00023 -0.00022
Cl33 -0.00083 -0.00019 -0.00055
Cl34 0.00096 -0.00034 -0.00063
Cl35 -0.00190 -0.01346 -0.01113
Cl36 -0.00184 -0.00112 0.00004
Br1 0.00029 0.00082 -0.00088
Br2 0.00023 -0.00055 -0.00015
Br3 0.00017 -0.00145 0.00056
Br4 -0.00101 0.00018 -0.00091
Br5 0.00105 -0.00075 0.00002
Br6 0.00061 0.00051 -0.00008
Br7 0.00029 0.00048 0.00057
Br8 -0.00049 -0.00021 -0.00060

Cl27 moved by -0.00103 -0.00151 0.01489; energy -82653.041360
Na1 -0.00140 -0.00075 0.00120
Na2 -0.00009 0.00126 0.00270
Al1 0.00040 -0.00108 0.00099
Al2 0.00209 0.00255 -0.00087
Al3 -0.00068 -0.00059 -0.00075
Al4 0.04469 0.04697 0.06177
Al5 0.00013 -0.00180 0.00051
Al6 0.00121 0.00009 0.00049
Ti1 0.00017 0.00023 -0.00070
Ti2 -0.00059 0.00160 -0.00250
Ti3 0.00090 0.00099 -0.00003
Ti4 -0.00036 0.00018 -0.00115
Ti5 0.00009 0.00017 -0.00037
Ti6 -0.00006 -0.00026 0.00001
Cl1 -0.00100 -0.00268 0.00104
Cl2 0.00014 -0.00027 -0.00012
Cl3 0.00025 -0.00013 0.00053
Cl4 0.00019 -0.00002 -0.00063
Cl5 0.00043 0.00093 -0.00068
Cl6 -0.00003 -0.00030 -0.00020
Cl7 -0.00085 -0.00066 -0.00039
Cl8 -0.00056 0.00101 -0.00008
Cl9 -0.00101 0.00123 0.00036
Cl10 0.00062 -0.00030 0.00062
Cl11 0.00003 -0.00001 -0.00055
Cl12 0.00059 -0.00029 -0.00013
Cl13 -0.00001 -0.00064 0.00013
Cl14 -0.00067 0.00027 -0.00018
Cl15 -0.00011 0.00025 0.00055
Cl16 0.00006 -0.00016 0.00051
Cl17 0.00049 -0.00101 -0.00075
Cl18 0.00032 0.00132 0.00027
Cl19 0.00020 0.00257 0.00062
Cl20 0.00056 0.00003 0.00061
Cl21 -0.00013 0.00027 0.00009
Cl22 0.00035 -0.00001 0.00014
Cl23 -0.00004 0.00004 -0.00027
Cl24 -0.00211 -0.00192 -0.00105
Cl25 -0.00033 -0.00028 -0.00055
Cl26 0.00053 -0.00007 0.00073
Cl27 -0.05240 -0.05628 -0.07879
Cl28 -0.00138 0.00028 0.00310
Cl29 0.00062 -0.00015 -0.00003
Cl30 0.00946 0.00192 0.00798
Cl31 -0.00048 -0.00078 -0.00041
Cl32 -0.00059 0.00029 -0.00012
Cl33 -0.00069 -0.00029 -0.00040
Cl34 0.00048 0.00033 -0.00006
Cl35 0.00064 0.00886 0.00068
Cl36 -0.00169 -0.00074 -0.00029
Br1 0.00055 0.00024 0.00000
Br2 -0.00013 -0.00009 0.00103
Br3 -0.00003 -0.00108 -0.00002
Br4 0.00043 -0.00148 0.00445
Br5 0.00087 -0.00050 0.00055
Br6 0.00040 0.00017 -0.00016
Br7 0.00033 0.00048 0.00059
Br8 -0.00074 0.00008 0.00001

Cl27 moved by 0.00103 0.00151 -0.01489; energy -82653.041375
Na1 -0.00130 0.00031 0.00038
Na2 -0.00023 -0.00054 -0.00161
Al1 0.00062 -0.00015 -0.00091
Al2 -0.00279 0.00002 -0.00164
Al3 -0.00058 0.00075 -0.00020
Al4 -0.04215 -0.04442 -0.06321
Al5 -0.00151 0.00057 0.00021
Al6 0.00094 0.00014 -0.00055
Ti1 0.00040 0.00038 0.00197
Ti2 0.00058 -0.00051 0.00180
Ti3 0.00018 0.00196 0.00035
Ti4 -0.00013 -0.00001 0.00117
Ti5 0.00025 0.00065 0.00116
Ti6 -0.00145 0.00132 0.00101
Cl1 0.00070 0.00245 -0.00111
Cl2 0.00001 -0.00003 0.00008
Cl3 0.00027 -0.00018 0.00028
Cl4 -0.00167 -0.00031 -0.00140
Cl5 0.00036 0.00015 0.00038
Cl6 0.00020 -0.00036 0.00063
Cl7 -0.00102 -0.00082 -0.00056
Cl8 -0.00041 0.00075 0.00055
Cl9 -0.00038 0.00053 -0.00004
Cl10 -0.00033 -0.00038 0.00052
Cl11 -0.00020 -0.00005 -0.00073
Cl12 0.00069 -0.00091 0.00043
Cl13 0.00041 0.00049 0.00002
Cl14 -0.00059 0.00032 -0.00025
Cl15 0.00024 -0.00022 -0.00042
Cl16 0.00048 0.00005 0.00050
Cl17 0.00051 -0.00107 -0.00021
Cl18 0.00144 0.00043 -0.00006
Cl19 0.00133 -0.00123 -0.00083
Cl20 0.00015 0.00056 -0.00048
Cl21 0.00018 -0.00016 -0.00045
Cl22 0.00035 0.00004 0.00005
Cl23 0.00001 -0.00010 -0.00010
Cl24 0.00298 0.00078 0.00482
Cl25 0.00005 -0.00047 0.00009
Cl26 -0.00014 -0.00085 0.00123
Cl27 0.05081 0.05498 0.07737
Cl28 0.00176 0.00092 -0.00142
Cl29 0.00047 -0.00012 -0.00014
Cl30 -0.00807 -0.00243 -0.00655
Cl31 -0.00072 -0.00051 -0.00108
Cl32 -0.00072 -0.00007 -0.00022
Cl33 -0.00090 -0.00025 -0.00065
Cl34 0.00083 -0.00019 -0.00048
Cl35 -0.00115 -0.00988 -0.00186
Cl36 -0.00105 -0.00048 -0.00005
Br1 0.00024 0.00078 -0.00107
Br2 0.00044 -0.00085 -0.00084
Br3 0.00011 -0.00133 0.00042
Br4 -0.00161 0.00047 -0.00505
Br5 0.00114 -0.00083 -0.00019
Br6 0.00012 -0.00014 -0.00056
Br7 0.00023 0.00048 0.00056
Br8 -0.00034 -0.00043 -0.00098

Cl28 moved by 0.01500 0.00000 0.00001; energy -82653.041106
Na1 -0.00112 0.00038 0.00157
Na2 0.00084 0.00033 -0.00018
Al1 -0.00048 0.00090 0.00087
Al2 -0.00051 0.00131 -0.00112
Al3 -0.00060 -0.00093 0.00038
Al4 -0.00158 -0.00239 -0.00063
Al5 -0.00093 -0.00064 0.00102
Al6 0.00090 0.00067 -0.00025
Ti1 -0.00040 0.00068 0.00138
Ti2 0.00072 -0.00072 -0.00009
Ti3 0.00100 0.00398 -0.00010
Ti4 -0.00079 0.00012 -0.00060
Ti5 0.00012 0.00085 0.00088
Ti6 0.09885 -0.09628 -0.03352
Cl1 -0.00008 -0.00009 -0.00009
Cl2 0.00011 -0.00024 -0.00006
Cl3 0.00024 -0.00019 0.00021
Cl4 -0.00071 0.00037 -0.00084
Cl5 0.00065 0.00062 -0.00058
Cl6 0.00021 -0.00066 0.00054
Cl7 -0.00144 -0.00162 -0.00092
Cl8 -0.00059 0.00037 -0.00022
Cl9 -0.00023 0.00019 -0.00008
Cl10 -0.00040 -0.00032 0.00044
Cl11 0.00042 -0.00015 -0.00076
Cl12 0.00101 -0.00113 0.00029
Cl13 0.00040 0.00062 -0.00011
Cl14 -0.00120 -0.00012 0.00022
Cl15 0.00001 0.00014 0.00018
Cl16 0.00031 -0.00006 0.00040
Cl17 0.00267 -0.00463 -0.00219
Cl18 0.00088 0.00101 -0.00002
Cl19 0.00092 0.00068 -0.00030
Cl20 0.00066 0.00016 0.00057
Cl21 0.00006 0.00011 -0.00041
Cl22 0.00033 -0.00010 0.00011
Cl23 -0.00006 -0.00040 -0.00024
Cl24 0.00070 -0.00030 0.00174
Cl25 0.00240 -0.00479 0.00657
Cl26 0.00012 0.00011 0.00084
Cl27 0.00107 0.00155 -0.00181
Cl28 -0.10316 0.10678 0.03824
Cl29 0.00085 -0.00001 -0.00010
Cl30 0.00309 0.00071 0.00054
Cl31 -0.00066 -0.00059 -0.00090
Cl32 -0.00073 -0.00018 -0.00017
Cl33 0.00609 -0.00088 -0.00510
Cl34 0.00074 -0.00003 -0.00052
Cl35 -0.00057 0.00013 -0.00025
Cl36 -0.00131 -0.00066 -0.00018
Br1 0.00014 0.00040 -0.00068
Br2 -0.00035 0.00012 0.00023
Br3 0.00034 -0.00152 0.00074
Br4 -0.00070 -0.00035 -0.00044
Br5 0.00120 -0.00089 -0.00013
Br6 -0.00936 -0.00252 -0.00401
Br7 0.00032 0.00047 0.00059
Br8 -0.00037 -0.00042 -0.00090

Cl28 moved by -0.01500 0.00000 -0.00001; energy -82653.041089
Na1 -0.00157 -0.00083 0.00001
Na2 -0.00118 0.00045 0.00129
Al1 0.00148 -0.00212 -0.00076
Al2 -0.00016 0.00126 -0.00134
Al3 -0.00068 0.00110 -0.00135
Al4 0.00230 0.00304 -0.00148
Al5 -0.00044 -0.00061 -0.00029
Al6 0.00125 -0.00044 0.00020
Ti1 0.00097 -0.00008 -0.00013
Ti2 -0.00075 0.00185 -0.00062
Ti3 0.00011 -0.00106 0.00043
Ti4 0.00029 0.00006 0.00059
Ti5 0.00022 -0.00004 -0.00009
Ti6 -0.10261 0.10193 0.03615
Cl1 -0.00023 -0.00019 0.00003
Cl2 0.00004 -0.00006 0.00001
Cl3 0.00027 -0.00013 0.00060
Cl4 -0.00076 -0.00072 -0.00119
Cl5 0.00014 0.00046 0.00026
Cl6 -0.00004 0.00000 -0.00012
Cl7 -0.00043 0.00014 -0.00004
Cl8 -0.00039 0.00138 0.00068
Cl9 -0.00118 0.00158 0.00041
Cl10 0.00070 -0.00035 0.00070
Cl11 -0.00058 0.00008 -0.00052
Cl12 0.00028 -0.00008 0.00000
Cl13 0.00000 -0.00079 0.00026
Cl14 -0.00006 0.00071 -0.00065
Cl15 0.00011 -0.00011 -0.00004
Cl16 0.00023 -0.00005 0.00059
Cl17 -0.00164 0.00247 0.00119
Cl18 0.00088 0.00075 0.00023
Cl19 0.00059 0.00069 0.00010
Cl20 0.00007 0.00042 -0.00041
Cl21 -0.00001 -0.00001 0.00007
Cl22 0.00037 0.00013 0.00009
Cl23 0.00003 0.00034 -0.00013
Cl24 0.00023 -0.00077 0.00197
Cl25 -0.00270 0.00407 -0.00704
Cl26 0.00028 -0.00104 0.00112
Cl27 -0.00078 -0.00103 0.00096
Cl28 0.10571 -0.11020 -0.03826
Cl29 0.00026 -0.00026 -0.00008
Cl30 -0.00177 -0.00121 0.00077
Cl31 -0.00054 -0.00070 -0.00058
Cl32 -0.00058 0.00039 -0.00017
Cl33 -0.00780 0.00044 0.00412
Cl34 0.00056 0.00018 -0.00001
Cl35 0.00005 -0.00118 -0.00087
Cl36 -0.00143 -0.00055 -0.00017
Br1 0.00066 0.00062 -0.00039
Br2 0.00066 -0.00107 -0.00006
Br3 -0.00027 -0.00087 -0.00036
Br4 -0.00045 -0.00066 0.00001
Br5 0.00081 -0.00045 0.00050
Br6 0.01001 0.00253 0.00333
Br7 0.00024 0.00049 0.00056
Br8 -0.00072 0.00008 -0.00007

Cl28 moved by -0.00060 0.01499 -0.00001; energy -82653.040722
Na1 -0.00151 -0.00104 -0.00019
Na2 -0.00121 0.00031 0.00180
Al1 0.00165 -0.00261 -0.00098
Al2 -0.00022 0.00112 -0.00115
Al3 -0.00090 0.00191 -0.00205
Al4 0.00119 0.00350 -0.00068
Al5 -0.00047 -0.00061 -0.00052
Al6 0.00124 -0.00072 0.00029
Ti1 0.00119 -0.00005 -0.00030
Ti2 -0.00093 0.00222 -0.00058
Ti3 0.00041 -0.00189 0.00078
Ti4 0.00039 -0.00005 0.00092
Ti5 0.00032 -0.00026 -0.00028
Ti6 -0.10562 0.14530 0.04408
Cl1 -0.00022 -0.00016 -0.00003
Cl2 0.00004 -0.00002 0.00002
Cl3 0.00022 -0.00024 0.00055
Cl4 -0.00080 -0.00105 -0.00121
Cl5 0.00011 0.00045 0.00037
Cl6 -0.00009 0.00014 -0.00022
Cl7 -0.00023 0.00093 -0.00006
Cl8 -0.00034 0.00157 0.00083
Cl9 -0.00149 0.00192 0.00056
Cl10 0.00082 -0.00036 0.00073
Cl11 -0.00085 0.00006 -0.00052
Cl12 0.00020 0.00012 -0.00004
Cl13 -0.00005 -0.00098 0.00030
Cl14 0.00018 0.00087 -0.00084
Cl15 0.00014 -0.00016 -0.00011
Cl16 0.00025 -0.00006 0.00055
Cl17 -0.00283 0.00356 0.00185
Cl18 0.00101 0.00071 0.00031
Cl19 0.00057 0.00068 0.00015
Cl20 0.00001 0.00052 -0.00063
Cl21 -0.00003 -0.00004 0.00035
Cl22 0.00039 0.00022 0.00008
Cl23 0.00006 0.00052 -0.00011
Cl24 0.00029 -0.00075 0.00186
Cl25 -0.00402 0.00462 -0.00874
Cl26 0.00092 -0.00130 0.00257
Cl27 -0.00013 -0.00096 -0.00080
Cl28 0.11601 -0.15147 -0.04802
Cl29 0.00014 -0.00039 0.00004
Cl30 -0.00007 -0.00103 0.00063
Cl31 -0.00053 -0.00071 -0.00054
Cl32 -0.00055 0.00052 -0.00017
Cl33 -0.00762 -0.01042 0.00529
Cl34 0.00055 0.00022 0.00007
Cl35 0.00035 -0.00115 -0.00108
Cl36 -0.00139 -0.00047 -0.00018
Br1 0.00066 0.00059 -0.00035
Br2 0.00075 -0.00131 -0.00013
Br3 -0.00041 -0.00002 -0.00080
Br4 -0.00045 -0.00067 0.00002
Br5 0.00072 -0.00034 0.00064
Br6 0.00282 0.00810 0.00508
Br7 0.00017 0.00049 0.00055
Br8 -0.00077 0.00015 0.00005

Cl28 moved by 0.00060 -0.01499 0.00001; energy -82653.040733
Na1 -0.00119 0.00060 0.00179
Na2 0.00086 0.00047 -0.00070
Al1 -0.00064 0.00139 0.00110
Al2 -0.00044 0.00147 -0.00133
Al3 -0.00037 -0.00176 0.00110
Al4 -0.00041 -0.00274 -0.00151
Al5 -0.00089 -0.00064 0.00125
Al6 0.00091 0.00096 -0.00034
Ti1 -0.00060 0.00067 0.00156
Ti2 0.00090 -0.00109 -0.00014
Ti3 0.00068 0.00485 -0.00046
Ti4 -0.00087 0.00021 -0.00092
Ti5 0.00002 0.00107 0.00105
Ti6 0.09786 -0.13853 -0.04039
Cl1 -0.00010 -0.00013 -0.00003
Cl2 0.00012 -0.00029 -0.00008
Cl3 0.00029 -0.00008 0.00026
Cl4 -0.00066 0.00072 -0.00082
Cl5 0.00068 0.00064 -0.00069
Cl6 0.00026 -0.00080 0.00064
Cl7 -0.00165 -0.00247 -0.00087
Cl8 -0.00064 0.00018 -0.00037
Cl9 0.00011 -0.00017 -0.00024
Cl10 -0.00051 -0.00031 0.00041
Cl11 0.00068 -0.00012 -0.00076
Cl12 0.00109 -0.00133 0.00033
Cl13 0.00045 0.00081 -0.00015
Cl14 -0.00146 -0.00029 0.00042
Cl15 -0.00002 0.00020 0.00026
Cl16 0.00028 -0.00005 0.00045
Cl17 0.00396 -0.00578 -0.00290
Cl18 0.00073 0.00106 -0.00011
Cl19 0.00094 0.00070 -0.00035
Cl20 0.00070 0.00007 0.00077
Cl21 0.00008 0.00015 -0.00070
Cl22 0.00030 -0.00019 0.00012
Cl23 -0.00009 -0.00059 -0.00026
Cl24 0.00063 -0.00033 0.00188
Cl25 0.00368 -0.00531 0.00820
Cl26 -0.00053 0.00039 -0.00063
Cl27 0.00040 0.00146 0.00000
Cl28 -0.10931 0.14723 0.04695
Cl29 0.00096 0.00013 -0.00021
Cl30 0.00127 0.00047 0.00072
Cl31 -0.00067 -0.00058 -0.00094
Cl32 -0.00077 -0.00030 -0.00018
Cl33 0.00598 0.00966 -0.00628
Cl34 0.00075 -0.00007 -0.00061
Cl35 -0.00087 0.00006 -0.00004
Cl36 -0.00135 -0.00074 -0.00016
Br1 0.00014 0.00043 -0.00071
Br2 -0.00043 0.00036 0.00029
Br3 0.00049 -0.00242 0.00120
Br4 -0.00070 -0.00035 -0.00045
Br5 0.00129 -0.00099 -0.00028
Br6 -0.00232 -0.00792 -0.00569
Br7 0.00038 0.00047 0.00060
Br8 -0.00031 -0.00050 -0.00101

Cl28 moved by -0.00103 -0.00151 0.01489; energy -82653.041664
Na1 -0.00134 -0.00050 0.00053
Na2 -0.00055 0.00061 0.00052
Al1 0.00078 -0.00113 -0.00021
Al2 -0.00032 0.00132 -0.00166
Al3 -0.00076 0.00083 -0.00146
Al4 0.00156 0.00151 -0.00131
Al5 -0.00069 -0.00071 -0.00004
Al6 0.00113 -0.00012 -0.00020
Ti1 0.00063 -0.00011 0.00054
Ti2 0.00060 -0.00010 -0.00184
Ti3 0.00052 0.00048 0.00062
Ti4 0.00008 0.00008 0.00056
Ti5 0.00027 0.00032 0.00014
Ti6 -0.03289 0.03538 0.02821
Cl1 -0.00016 -0.00018 0.00010
Cl2 0.00004 -0.00008 0.00011
Cl3 0.00025 -0.00004 0.00043
Cl4 -0.00075 -0.00046 -0.00096
Cl5 0.00032 0.00051 0.00002
Cl6 0.00007 -0.00025 0.00022
Cl7 -0.00081 -0.00097 -0.00013
Cl8 -0.00043 0.00107 0.00041
Cl9 -0.00086 0.00114 0.00022
Cl10 -0.00019 -0.00040 0.00062
Cl11 -0.00034 0.00001 -0.00060
Cl12 0.00051 -0.00041 0.00008
Cl13 0.00031 0.00016 0.00015
Cl14 -0.00038 0.00047 -0.00041
Cl15 0.00012 -0.00010 -0.00008
Cl16 0.00025 0.00000 0.00067
Cl17 -0.00081 0.00093 0.00016
Cl18 0.00101 0.00086 0.00021
Cl19 0.00072 0.00068 0.00000
Cl20 0.00022 0.00045 -0.00027
Cl21 -0.00005 0.00004 0.00022
Cl22 0.00034 0.00004 0.00008
Cl23 0.00001 0.00013 -0.00012
Cl24 0.00031 -0.00072 0.00205
Cl25 0.00293 -0.00348 -0.00744
Cl26 0.00096 -0.00074 0.00270
Cl27 -0.00099 -0.00075 0.00176
Cl28 0.03431 -0.03774 -0.03104
Cl29 0.00037 -0.00015 -0.00013
Cl30 -0.00018 -0.00053 0.00063
Cl31 -0.00056 -0.00068 -0.00063
Cl32 -0.00066 0.00014 -0.00018
Cl33 -0.00392 0.00268 0.00090
Cl34 0.00062 0.00014 -0.00010
Cl35 -0.00023 -0.00088 -0.00061
Cl36 -0.00138 -0.00058 -0.00012
Br1 0.00038 0.00061 -0.00065
Br2 -0.00008 -0.00013 0.00547
Br3 -0.00007 -0.00087 -0.00005
Br4 -0.00037 -0.00076 0.00041
Br5 0.00092 -0.00057 0.00031
Br6 -0.00033 0.00312 0.00102
Br7 0.00021 0.00049 0.00057
Br8 -0.00060 -0.00007 -0.00033

Cl28 moved by 0.00103 0.00151 -0.01489; energy -82653.041639
Na1 -0.00136 0.00006 0.00106
Na2 0.00021 0.00016 0.00059
Al1 0.00022 -0.00008 0.00032
Al2 -0.00036 0.00125 -0.00080
Al3 -0.00052 -0.00070 0.00054
Al4 -0.00086 -0.00085 -0.00084
Al5 -0.00067 -0.00052 0.00078
Al6 0.00102 0.00035 0.00016
Ti1 -0.00006 0.00073 0.00073
Ti2 -0.00061 0.00121 0.00114
Ti3 0.00056 0.00247 -0.00033
Ti4 -0.00058 0.00008 -0.00054
Ti5 0.00007 0.00049 0.00065
Ti6 0.03176 -0.03465 -0.02794
Cl1 -0.00015 -0.00011 -0.00015
Cl2 0.00011 -0.00023 -0.00016
Cl3 0.00027 -0.00029 0.00038
Cl4 -0.00071 0.00013 -0.00107
Cl5 0.00046 0.00057 -0.00033
Cl6 0.00010 -0.00041 0.00021
Cl7 -0.00105 -0.00052 -0.00080
Cl8 -0.00054 0.00069 0.00005
Cl9 -0.00053 0.00062 0.00010
Cl10 0.00049 -0.00027 0.00052
Cl11 0.00018 -0.00008 -0.00068
Cl12 0.00078 -0.00080 0.00021
Cl13 0.00009 -0.00032 0.00000
Cl14 -0.00088 0.00011 -0.00001
Cl15 0.00000 0.00013 0.00021
Cl16 0.00028 -0.00010 0.00032
Cl17 0.00184 -0.00304 -0.00112
Cl18 0.00074 0.00090 -0.00001
Cl19 0.00079 0.00070 -0.00020
Cl20 0.00050 0.00015 0.00041
Cl21 0.00011 0.00006 -0.00059
Cl22 0.00035 0.00000 0.00011
Cl23 -0.00003 -0.00019 -0.00025
Cl24 0.00062 -0.00035 0.00167
Cl25 -0.00327 0.00278 0.00700
Cl26 -0.00061 -0.00019 -0.00083
Cl27 0.00134 0.00131 -0.00268
Cl28 -0.03415 0.03920 0.03338
Cl29 0.00073 -0.00011 -0.00004
Cl30 0.00143 -0.00001 0.00071
Cl31 -0.00064 -0.00061 -0.00086
Cl32 -0.00065 0.00008 -0.00017
Cl33 0.00230 -0.00312 -0.00197
Cl34 0.00069 0.00000 -0.00043
Cl35 -0.00030 -0.00017 -0.00051
Cl36 -0.00136 -0.00063 -0.00022
Br1 0.00042 0.00041 -0.00042
Br2 0.00039 -0.00082 -0.00510
Br3 0.00016 -0.00154 0.00046
Br4 -0.00079 -0.00025 -0.00085
Br5 0.00109 -0.00077 0.00005
Br6 0.00078 -0.00310 -0.00177
Br7 0.00035 0.00047 0.00058
Br8 -0.00048 -0.00028 -0.00064

Cl29 moved by 0.01500 0.00000 0.00001; energy -82653.040098
Na1 -0.00170 -0.00029 0.00088
Na2 -0.00029 0.00039 0.00060
Al1 0.00039 -0.00113 -0.00032
Al2 -0.00077 0.00156 -0.00079
Al3 0.00075 -0.00063 -0.00087
Al4 -0.00022 0.00066 -0.00154
Al5 -0.00125 -0.00065 0.00135
Al6 0.00147 0.00018 -0.00003
Ti1 0.00168 0.00064 0.00060
Ti2 -0.00202 -0.00070 -0.00185
Ti3 -0.00119 0.00358 0.00278
Ti4 0.21987 0.00657 -0.00282
Ti5 -0.00247 0.00131 0.00024
Ti6 -0.00238 -0.00010 0.00174
Cl1 0.00005 -0.00017 -0.00006
Cl2 -0.00003 -0.00018 0.00006
Cl3 -0.00001 -0.00074 0.00040
Cl4 -0.00087 -0.00006 -0.00097
Cl5 0.00044 0.00062 -0.00035
Cl6 0.00003 -0.00033 0.00015
Cl7 0.00219 -0.00228 -0.00242
Cl8 -0.00035 0.00105 0.00034
Cl9 -0.00009 0.00023 -0.00026
Cl10 0.00130 0.00076 0.00090
Cl11 -0.00100 -0.00003 -0.00064
Cl12 0.00063 -0.00048 0.00027
Cl13 0.00042 0.00054 0.00011
Cl14 0.00009 -0.00072 -0.00097
Cl15 0.00392 -0.00696 -0.01237
Cl16 0.00052 -0.00018 0.00015
Cl17 0.00070 -0.00076 -0.00025
Cl18 0.00038 0.00090 -0.00004
Cl19 0.00108 0.00068 -0.00019
Cl20 0.00493 -0.00654 0.01203
Cl21 -0.00060 0.00064 0.00044
Cl22 0.00349 0.01439 0.00028
Cl23 -0.00010 -0.00008 -0.00020
Cl24 0.00053 -0.00060 0.00188
Cl25 -0.00020 -0.00021 -0.00060
Cl26 0.00006 -0.00036 0.00114
Cl27 0.00031 0.00025 -0.00033
Cl28 0.00050 0.00023 0.00060
Cl29 -0.23566 -0.00773 0.00272
Cl30 0.00089 -0.00050 0.00104
Cl31 -0.00031 -0.00087 -0.00033
Cl32 -0.00001 -0.00006 0.00011
Cl33 0.00051 0.00062 -0.00139
Cl34 0.00087 0.00009 -0.00077
Cl35 -0.00005 -0.00068 -0.00053
Cl36 -0.00154 -0.00076 -0.00024
Br1 0.00035 0.00067 -0.00058
Br2 0.00167 0.00115 0.00055
Br3 0.00015 -0.00106 -0.00043
Br4 -0.00009 -0.00094 0.00057
Br5 0.00148 -0.00099 -0.00037
Br6 0.00039 0.00027 -0.00019
Br7 0.00180 -0.00020 0.00120
Br8 -0.00059 0.00001 -0.00040

Cl29 moved by -0.01500 0.00000 -0.00001; energy -82653.040003
Na1 -0.00099 -0.00016 0.00070
Na2 -0.00005 0.00039 0.00051
Al1 0.00063 -0.00009 0.00042
Al2 0.00010 0.00102 -0.00168
Al3 -0.00204 0.00080 -0.00005
Al4 0.00094 0.00003 -0.00061
Al5 -0.00012 -0.00058 -0.00062
Al6 0.00067 0.00005 -0.00002
Ti1 -0.00112 -0.00002 0.00066
Ti2 0.00209 0.00179 0.00110
Ti3 0.00236 -0.00060 -0.00246
Ti4 -0.23623 -0.00698 0.00316
Ti5 0.00286 -0.00046 0.00053
Ti6 0.00093 0.00118 -0.00077
Cl1 -0.00036 -0.00011 0.00000
Cl2 0.00018 -0.00012 -0.00011
Cl3 0.00053 0.00042 0.00041
Cl4 -0.00059 -0.00028 -0.00107
Cl5 0.00034 0.00046 0.00004
Cl6 0.00014 -0.00033 0.00027
Cl7 -0.00396 0.00073 0.00138
Cl8 -0.00063 0.00071 0.00013
Cl9 -0.00131 0.00153 0.00059
Cl10 -0.00107 -0.00145 0.00022
Cl11 0.00084 -0.00004 -0.00063
Cl12 0.00065 -0.00073 0.00002
Cl13 -0.00003 -0.00070 0.00004
Cl14 -0.00139 0.00131 0.00057
Cl15 -0.00380 0.00713 0.01273
Cl16 0.00002 0.00008 0.00085
Cl17 0.00031 -0.00132 -0.00072
Cl18 0.00137 0.00086 0.00025
Cl19 0.00043 0.00070 -0.00001
Cl20 -0.00421 0.00727 -0.01213
Cl21 0.00066 -0.00055 -0.00082
Cl22 -0.00277 -0.01462 -0.00008
Cl23 0.00007 0.00002 -0.00017
Cl24 0.00040 -0.00047 0.00184
Cl25 -0.00008 -0.00054 0.00016
Cl26 0.00033 -0.00056 0.00079
Cl27 -0.00002 0.00026 -0.00050
Cl28 -0.00009 0.00102 0.00100
Cl29 0.25238 0.00805 -0.00313
Cl30 0.00034 -0.00004 0.00030
Cl31 -0.00090 -0.00043 -0.00115
Cl32 -0.00129 0.00024 -0.00044
Cl33 -0.00214 -0.00119 0.00037
Cl34 0.00043 0.00006 0.00024
Cl35 -0.00047 -0.00038 -0.00059
Cl36 -0.00120 -0.00045 -0.00010
Br1 0.00044 0.00035 -0.00048
Br2 -0.00130 -0.00201 -0.00032
Br3 -0.00007 -0.00134 0.00082
Br4 -0.00107 -0.00007 -0.00100
Br5 0.00053 -0.00034 0.00074
Br6 0.00012 -0.00025 -0.00053
Br7 -0.00129 0.00117 -0.00005
Br8 -0.00049 -0.00036 -0.00057

Cl29 moved by -0.00060 0.01499 -0.00001; energy -82653.041729
Na1 -0.00133 -0.00019 0.00078
Na2 -0.00018 0.00034 0.00059
Al1 0.00045 -0.00052 -0.00001
Al2 -0.00033 0.00117 -0.00127
Al3 -0.00065 0.00023 -0.00041
Al4 0.00039 0.00026 -0.00099
Al5 -0.00072 -0.00048 0.00042
Al6 0.00105 0.00001 -0.00002
Ti1 0.00022 -0.00016 0.00061
Ti2 -0.00078 0.00116 0.00018
Ti3 0.00122 0.00203 0.00002
Ti4 -0.00184 0.01762 0.00014
Ti5 0.00085 0.00091 0.00030
Ti6 -0.00156 0.00040 0.00094
Cl1 -0.00016 -0.00012 -0.00002
Cl2 0.00007 -0.00010 -0.00002
Cl3 0.00039 0.00007 0.00041
Cl4 -0.00074 -0.00024 -0.00103
Cl5 0.00040 0.00052 -0.00015
Cl6 0.00008 -0.00029 0.00020
Cl7 -0.00188 -0.00068 -0.00019
Cl8 -0.00048 0.00087 0.00025
Cl9 -0.00082 0.00095 0.00024
Cl10 0.00136 0.00158 0.00180
Cl11 -0.00004 -0.00002 -0.00063
Cl12 0.00066 -0.00063 0.00018
Cl13 0.00027 0.00004 0.00006
Cl14 -0.00131 0.00149 0.00075
Cl15 -0.00313 -0.00110 -0.00116
Cl16 0.00027 -0.00003 0.00053
Cl17 0.00052 -0.00109 -0.00049
Cl18 0.00086 0.00083 0.00008
Cl19 0.00077 0.00066 -0.00011
Cl20 -0.00311 -0.00094 0.00142
Cl21 0.00004 0.00003 -0.00025
Cl22 0.00732 -0.00342 -0.00016
Cl23 0.00000 0.00002 -0.00019
Cl24 0.00047 -0.00051 0.00184
Cl25 -0.00018 -0.00029 -0.00042
Cl26 0.00020 -0.00049 0.00095
Cl27 0.00015 0.00026 -0.00043
Cl28 0.00033 0.00038 0.00077
Cl29 0.00170 -0.01999 -0.00100
Cl30 0.00060 -0.00025 0.00064
Cl31 -0.00070 -0.00058 -0.00089
Cl32 -0.00066 -0.00012 -0.00017
Cl33 -0.00018 0.00131 -0.00183
Cl34 0.00065 0.00000 -0.00029
Cl35 -0.00027 -0.00049 -0.00057
Cl36 -0.00135 -0.00056 -0.00016
Br1 0.00037 0.00054 -0.00061
Br2 0.00103 0.00001 -0.00007
Br3 0.00008 -0.00125 0.00030
Br4 -0.00055 -0.00059 -0.00014
Br5 0.00101 -0.00064 0.00026
Br6 0.00036 0.00015 -0.00024
Br7 -0.00057 0.00207 -0.00026
Br8 -0.00058 -0.00014 -0.00039

Cl29 moved by 0.00060 -0.01499 0.00001; energy -82653.041733
Na1 -0.00137 -0.00026 0.00081
Na2 -0.00016 0.00043 0.00053
Al1 0.00057 -0.00071 0.00010
Al2 -0.00035 0.00141 -0.00119
Al3 -0.00061 -0.00009 -0.00053
Al4 0.00033 0.00043 -0.00115
Al5 -0.00065 -0.00076 0.00031
Al6 0.00110 0.00022 -0.00003
Ti1 0.00036 0.00078 0.00065
Ti2 0.00076 -0.00004 -0.00090
Ti3 -0.00013 0.00092 0.00031
Ti4 0.00291 -0.01739 -0.00014
Ti5 -0.00051 -0.00010 0.00049
Ti6 0.00005 0.00067 0.00005
Cl1 -0.00015 -0.00017 -0.00003
Cl2 0.00008 -0.00021 -0.00004
Cl3 0.00012 -0.00039 0.00041
Cl4 -0.00072 -0.00010 -0.00100
Cl5 0.00039 0.00056 -0.00016
Cl6 0.00009 -0.00036 0.00022
Cl7 0.00002 -0.00080 -0.00076
Cl8 -0.00049 0.00090 0.00022
Cl9 -0.00058 0.00081 0.00009
Cl10 -0.00105 -0.00216 -0.00060
Cl11 -0.00012 -0.00004 -0.00064
Cl12 0.00062 -0.00057 0.00011
Cl13 0.00013 -0.00021 0.00010
Cl14 0.00006 -0.00097 -0.00122
Cl15 0.00323 0.00107 0.00125
Cl16 0.00027 -0.00008 0.00047
Cl17 0.00048 -0.00099 -0.00047
Cl18 0.00088 0.00093 0.00013
Cl19 0.00074 0.00072 -0.00010
Cl20 0.00380 0.00147 -0.00123
Cl21 0.00001 0.00008 -0.00010
Cl22 -0.00678 0.00346 0.00036
Cl23 -0.00002 -0.00008 -0.00018
Cl24 0.00046 -0.00056 0.00188
Cl25 -0.00010 -0.00046 -0.00004
Cl26 0.00019 -0.00043 0.00099
Cl27 0.00015 0.00025 -0.00039
Cl28 0.00010 0.00086 0.00083
Cl29 -0.00204 0.01977 0.00082
Cl30 0.00063 -0.00030 0.00070
Cl31 -0.00051 -0.00071 -0.00059
Cl32 -0.00066 0.00033 -0.00018
Cl33 -0.00141 -0.00179 0.00073
Cl34 0.00065 0.00014 -0.00024
Cl35 -0.00025 -0.00057 -0.00055
Cl36 -0.00139 -0.00066 -0.00018
Br1 0.00042 0.00049 -0.00046
Br2 -0.00070 -0.00093 0.00029
Br3 0.00000 -0.00115 0.00010
Br4 -0.00060 -0.00043 -0.00029
Br5 0.00099 -0.00069 0.00010
Br6 0.00016 -0.00012 -0.00047
Br7 0.00114 -0.00118 0.00146
Br8 -0.00050 -0.00021 -0.00058

Cl29 moved by -0.00103 -0.00151 0.01489; energy -82653.041750
Na1 -0.00131 -0.00017 0.00063
Na2 -0.00016 0.00038 0.00046
Al1 0.00051 -0.00053 -0.00023
Al2 -0.00030 0.00126 -0.00138
Al3 -0.00057 -0.00017 -0.00096
Al4 0.00043 0.00031 -0.00119
Al5 -0.00057 -0.00059 -0.00007
Al6 0.00106 0.00016 -0.00021
Ti1 0.00016 0.00031 0.00087
Ti2 -0.00017 0.00081 0.00003
Ti3 0.00148 0.00127 -0.00010
Ti4 -0.01821 -0.00211 0.01878
Ti5 -0.00027 -0.00006 0.00066
Ti6 -0.00008 0.00073 0.00012
Cl1 -0.00017 -0.00014 0.00000
Cl2 0.00007 -0.00015 0.00004
Cl3 0.00027 -0.00012 0.00041
Cl4 -0.00071 -0.00007 -0.00095
Cl5 0.00037 0.00045 0.00003
Cl6 0.00010 -0.00035 0.00031
Cl7 -0.00267 -0.00027 0.00002
Cl8 -0.00047 0.00088 0.00032
Cl9 -0.00085 0.00102 0.00025
Cl10 0.00040 0.00063 0.00118
Cl11 0.00000 -0.00003 -0.00065
Cl12 0.00068 -0.00064 0.00023
Cl13 0.00022 -0.00007 0.00006
Cl14 -0.00115 0.00122 0.00032
Cl15 -0.00570 -0.00074 -0.00143
Cl16 0.00024 -0.00004 0.00056
Cl17 0.00047 -0.00106 -0.00043
Cl18 0.00086 0.00088 0.00016
Cl19 0.00070 0.00068 -0.00004
Cl20 0.00642 0.00258 -0.00451
Cl21 -0.00011 0.00028 0.00065
Cl22 -0.00057 -0.00109 -0.00031
Cl23 0.00000 -0.00004 -0.00014
Cl24 0.00044 -0.00056 0.00193
Cl25 -0.00011 -0.00045 -0.00005
Cl26 0.00023 -0.00051 0.00124
Cl27 0.00015 0.00028 -0.00036
Cl28 0.00017 0.00080 0.00079
Cl29 0.02035 0.00158 -0.01575
Cl30 0.00060 -0.00025 0.00067
Cl31 -0.00057 -0.00066 -0.00069
Cl32 -0.00066 0.00027 -0.00014
Cl33 -0.00125 -0.00144 0.00043
Cl34 0.00062 0.00013 -0.00012
Cl35 -0.00030 -0.00049 -0.00052
Cl36 -0.00136 -0.00060 -0.00015
Br1 0.00036 0.00055 -0.00062
Br2 -0.00002 -0.00068 -0.00010
Br3 0.00000 -0.00123 0.00024
Br4 -0.00067 -0.00049 -0.00034
Br5 0.00103 -0.00072 0.00003
Br6 0.00017 -0.00010 -0.00044
Br7 0.00098 -0.00055 0.00111
Br8 -0.00048 -0.00025 -0.00058

Cl29 moved by 0.00103 0.00151 -0.01489; energy -82653.041752
Na1 -0.00139 -0.00028 0.00096
Na2 -0.00018 0.00040 0.00065
Al1 0.00051 -0.00070 0.00033
Al2 -0.00037 0.00132 -0.00108
Al3 -0.00070 0.00033 0.00003
Al4 0.00029 0.00038 -0.00095
Al5 -0.00079 -0.00065 0.00080
Al6 0.00109 0.00007 0.00016
Ti1 0.00042 0.00030 0.00039
Ti2 0.00016 0.00030 -0.00078
Ti3 -0.00040 0.00169 0.00044
Ti4 0.01911 0.00232 -0.01898
Ti5 0.00060 0.00087 0.00012
Ti6 -0.00143 0.00034 0.00088
Cl1 -0.00014 -0.00014 -0.00006
Cl2 0.00009 -0.00016 -0.00009
Cl3 0.00024 -0.00021 0.00040
Cl4 -0.00075 -0.00027 -0.00109
Cl5 0.00042 0.00064 -0.00034
Cl6 0.00006 -0.00030 0.00011
Cl7 0.00084 -0.00123 -0.00098
Cl8 -0.00050 0.00088 0.00015
Cl9 -0.00054 0.00074 0.00007
Cl10 -0.00011 -0.00128 -0.00003
Cl11 -0.00017 -0.00003 -0.00062
Cl12 0.00060 -0.00056 0.00006
Cl13 0.00018 -0.00009 0.00010
Cl14 -0.00011 -0.00066 -0.00075
Cl15 0.00571 0.00077 0.00151
Cl16 0.00029 -0.00007 0.00044
Cl17 0.00053 -0.00103 -0.00053
Cl18 0.00089 0.00088 0.00004
Cl19 0.00082 0.00070 -0.00016
Cl20 -0.00579 -0.00198 0.00468
Cl21 0.00016 -0.00017 -0.00097
Cl22 0.00127 0.00123 0.00050
Cl23 -0.00002 -0.00001 -0.00023
Cl24 0.00048 -0.00051 0.00180
Cl25 -0.00017 -0.00030 -0.00041
Cl26 0.00015 -0.00041 0.00070
Cl27 0.00015 0.00023 -0.00046
Cl28 0.00025 0.00044 0.00082
Cl29 -0.02048 -0.00197 0.01577
Cl30 0.00064 -0.00029 0.00067
Cl31 -0.00063 -0.00064 -0.00079
Cl32 -0.00065 -0.00006 -0.00020
Cl33 -0.00033 0.00094 -0.00150
Cl34 0.00069 0.00001 -0.00041
Cl35 -0.00022 -0.00056 -0.00059
Cl36 -0.00138 -0.00062 -0.00019
Br1 0.00043 0.00048 -0.00045
Br2 0.00031 -0.00025 0.00032
Br3 0.00008 -0.00117 0.00015
Br4 -0.00048 -0.00053 -0.00008
Br5 0.00099 -0.00062 0.00033
Br6 0.00034 0.00013 -0.00026
Br7 -0.00042 0.00148 0.00006
Br8 -0.00060 -0.00010 -0.00038

Cl30 moved by 0.01500 0.00000 0.00001; energy -82653.041341
Na1 -0.00147 -0.00028 0.00085
Na2 -0.00169 0.00074 0.00012
Al1 0.00081 -0.00006 0.00024
Al2 0.00133 0.00081 -0.00053
Al3 -0.00106 -0.00016 -0.00034
Al4 0.06166 -0.04674 0.07165
Al5 -0.00007 -0.00066 0.00033
Al6 0.00089 0.00016 -0.00024
Ti1 0.00018 -0.00045 0.00011
Ti2 -0.00031 0.00077 -0.00106
Ti3 0.00005 0.00190 0.00052
Ti4 -0.00067 0.00058 -0.00099
Ti5 0.00008 0.00043 0.00018
Ti6 -0.00371 0.00158 0.00029
Cl1 -0.00092 -0.00026 0.00028
Cl2 0.00011 -0.00016 0.00004
Cl3 0.00040 0.00025 0.00052
Cl4 -0.00042 -0.00001 -0.00095
Cl5 0.00025 0.00052 -0.00017
Cl6 0.00025 -0.00045 0.00034
Cl7 -0.00100 -0.00086 -0.00059
Cl8 -0.00059 0.00063 0.00014
Cl9 -0.00036 0.00054 -0.00003
Cl10 0.00036 -0.00032 0.00059
Cl11 0.00003 0.00000 -0.00060
Cl12 0.00055 -0.00077 0.00009
Cl13 0.00016 -0.00018 0.00011
Cl14 -0.00046 0.00039 -0.00033
Cl15 -0.00005 0.00015 0.00035
Cl16 0.00013 -0.00005 0.00024
Cl17 0.00044 -0.00122 -0.00061
Cl18 0.00083 0.00081 0.00010
Cl19 0.00046 0.00082 -0.00003
Cl20 0.00075 0.00002 0.00073
Cl21 0.00006 0.00011 -0.00012
Cl22 0.00028 -0.00024 0.00012
Cl23 0.00002 -0.00004 -0.00015
Cl24 -0.00152 0.00149 -0.00156
Cl25 0.00303 -0.00040 0.00059
Cl26 0.00042 -0.00041 0.00090
Cl27 0.00450 -0.00003 0.00864
Cl28 0.00262 0.00003 0.00010
Cl29 0.00083 -0.00013 -0.00009
Cl30 -0.07240 0.05192 -0.08320
Cl31 -0.00056 -0.00070 -0.00061
Cl32 -0.00066 0.00011 -0.00016
Cl33 0.00210 -0.00031 0.00024
Cl34 0.00056 0.00010 -0.00019
Cl35 0.00365 -0.00825 0.00345
Cl36 -0.00133 -0.00028 -0.00026
Br1 0.00037 0.00067 -0.00045
Br2 0.00009 -0.00036 0.00039
Br3 0.00007 -0.00124 0.00027
Br4 -0.00035 -0.00079 0.00023
Br5 0.00098 -0.00063 0.00024
Br6 0.00059 0.00049 0.00000
Br7 0.00034 0.00048 0.00058
Br8 -0.00061 -0.00006 -0.00028

Cl30 moved by -0.01500 0.00000 -0.00001; energy -82653.041322
Na1 -0.00123 -0.00017 0.00073
Na2 0.00134 0.00003 0.00100
Al1 0.00021 -0.00117 -0.00015
Al2 -0.00203 0.00178 -0.00198
Al3 -0.00021 0.00031 -0.00060
Al4 -0.06117 0.04905 -0.07631
Al5 -0.00129 -0.00058 0.00040
Al6 0.00126 0.00007 0.00019
Ti1 0.00040 0.00105 0.00115
Ti2 0.00029 0.00034 0.00033
Ti3 0.00104 0.00105 -0.00021
Ti4 0.00018 -0.00041 0.00100
Ti5 0.00026 0.00038 0.00060
Ti6 0.00219 -0.00050 0.00069
Cl1 0.00062 -0.00003 -0.00034
Cl2 0.00004 -0.00014 -0.00009
Cl3 0.00012 -0.00056 0.00029
Cl4 -0.00105 -0.00032 -0.00108
Cl5 0.00053 0.00057 -0.00014
Cl6 -0.00008 -0.00021 0.00008
Cl7 -0.00086 -0.00062 -0.00036
Cl8 -0.00039 0.00113 0.00033
Cl9 -0.00104 0.00122 0.00036
Cl10 -0.00006 -0.00035 0.00055
Cl11 -0.00020 -0.00006 -0.00068
Cl12 0.00073 -0.00044 0.00020
Cl13 0.00024 0.00001 0.00005
Cl14 -0.00080 0.00020 -0.00010
Cl15 0.00017 -0.00012 -0.00021
Cl16 0.00040 -0.00005 0.00077
Cl17 0.00056 -0.00086 -0.00035
Cl18 0.00092 0.00094 0.00010
Cl19 0.00105 0.00056 -0.00018
Cl20 -0.00003 0.00057 -0.00059
Cl21 -0.00001 0.00000 -0.00023
Cl22 0.00041 0.00027 0.00008
Cl23 -0.00005 -0.00002 -0.00022
Cl24 0.00245 -0.00262 0.00538
Cl25 -0.00318 -0.00032 -0.00104
Cl26 -0.00003 -0.00051 0.00104
Cl27 -0.00421 0.00053 -0.00958
Cl28 -0.00224 0.00118 0.00151
Cl29 0.00027 -0.00013 -0.00009
Cl30 0.07372 -0.05412 0.08709
Cl31 -0.00065 -0.00059 -0.00087
Cl32 -0.00066 0.00010 -0.00019
Cl33 -0.00360 -0.00024 -0.00124
Cl34 0.00074 0.00004 -0.00034
Cl35 -0.00417 0.00729 -0.00460
Cl36 -0.00142 -0.00094 -0.00008
Br1 0.00042 0.00036 -0.00063
Br2 0.00022 -0.00058 -0.00018
Br3 0.00001 -0.00117 0.00013
Br4 -0.00080 -0.00023 -0.00066
Br5 0.00103 -0.00070 0.00013
Br6 -0.00007 -0.00046 -0.00071
Br7 0.00022 0.00048 0.00057
Br8 -0.00047 -0.00029 -0.00068

Cl30 moved by -0.00060 0.01499 -0.00001; energy -82653.041338
Na1 -0.00144 -0.00056 0.00060
Na2 0.00070 0.00140 0.00130
Al1 0.00079 -0.00246 -0.00037
Al2 0.00106 -0.00036 0.00189
Al3 -0.00043 0.00077 -0.00097
Al4 -0.05141 0.06153 -0.07640
Al5 -0.00070 -0.00095 -0.00004
Al6 0.00057 -0.00057 0.00057
Ti1 0.00001 0.00189 0.00038
Ti2 0.00001 0.00093 0.00022
Ti3 0.00093 0.00042 -0.00014
Ti4 0.00007 -0.00058 0.00110
Ti5 0.00019 0.00012 0.00061
Ti6 0.00047 0.00320 -0.00020
Cl1 -0.00045 -0.00003 -0.00051
Cl2 0.00017 -0.00012 -0.00024
Cl3 0.00003 -0.00091 0.00021
Cl4 -0.00069 -0.00068 -0.00100
Cl5 0.00048 0.00070 -0.00016
Cl6 0.00005 -0.00006 -0.00007
Cl7 -0.00075 -0.00047 -0.00026
Cl8 -0.00037 0.00148 0.00052
Cl9 -0.00115 0.00142 0.00043
Cl10 0.00016 -0.00035 0.00053
Cl11 0.00009 -0.00007 -0.00070
Cl12 0.00049 -0.00007 0.00006
Cl13 0.00013 -0.00030 0.00002
Cl14 -0.00066 0.00030 -0.00019
Cl15 0.00020 -0.00014 -0.00025
Cl16 0.00036 -0.00024 -0.00072
Cl17 0.00028 -0.00033 -0.00018
Cl18 0.00077 0.00090 0.00014
Cl19 0.00080 0.00074 -0.00005
Cl20 0.00002 0.00115 -0.00108
Cl21 -0.00001 0.00000 -0.00011
Cl22 0.00046 0.00043 0.00009
Cl23 0.00010 0.00037 -0.00021
Cl24 0.00045 0.00328 -0.00702
Cl25 0.00024 -0.00091 0.00053
Cl26 0.00016 -0.00055 0.00123
Cl27 0.00199 -0.00293 0.00126
Cl28 0.00108 -0.00006 0.00056
Cl29 0.00031 -0.00012 -0.00008
Cl30 0.05738 -0.06977 0.08802
Cl31 -0.00067 -0.00054 -0.00092
Cl32 -0.00061 0.00026 -0.00018
Cl33 -0.00247 -0.00067 -0.00054
Cl34 0.00062 0.00019 -0.00019
Cl35 -0.00933 0.00615 -0.00606
Cl36 -0.00105 0.00006 -0.00042
Br1 0.00057 0.00038 0.00031
Br2 0.00021 -0.00064 -0.00020
Br3 -0.00002 -0.00105 -0.00002
Br4 -0.00063 -0.00045 -0.00038
Br5 0.00103 -0.00067 0.00015
Br6 -0.00026 -0.00063 -0.00081
Br7 0.00026 0.00048 0.00057
Br8 -0.00050 -0.00026 -0.00056

Cl30 moved by 0.00060 -0.01499 0.00001; energy -82653.041349
Na1 -0.00126 0.00012 0.00099
Na2 -0.00105 -0.00062 -0.00019
Al1 0.00022 0.00124 0.00047
Al2 -0.00173 0.00295 -0.00438
Al3 -0.00085 -0.00063 0.00003
Al4 0.05048 -0.06062 0.07166
Al5 -0.00066 -0.00029 0.00077
Al6 0.00158 0.00080 -0.00061
Ti1 0.00056 -0.00128 0.00090
Ti2 -0.00003 0.00018 -0.00095
Ti3 0.00015 0.00253 0.00045
Ti4 -0.00057 0.00076 -0.00110
Ti5 0.00015 0.00070 0.00017
Ti6 -0.00200 -0.00216 0.00122
Cl1 0.00015 -0.00026 0.00046
Cl2 -0.00002 -0.00018 0.00019
Cl3 0.00049 0.00060 0.00060
Cl4 -0.00077 0.00035 -0.00103
Cl5 0.00031 0.00039 -0.00015
Cl6 0.00012 -0.00059 0.00049
Cl7 -0.00111 -0.00100 -0.00068
Cl8 -0.00061 0.00028 -0.00005
Cl9 -0.00024 0.00034 -0.00011
Cl10 0.00014 -0.00032 0.00061
Cl11 -0.00025 0.00001 -0.00058
Cl12 0.00080 -0.00114 0.00023
Cl13 0.00027 0.00013 0.00013
Cl14 -0.00060 0.00028 -0.00024
Cl15 -0.00008 0.00018 0.00040
Cl16 0.00018 0.00013 0.00172
Cl17 0.00072 -0.00176 -0.00078
Cl18 0.00097 0.00086 0.00006
Cl19 0.00071 0.00064 -0.00016
Cl20 0.00070 -0.00059 0.00126
Cl21 0.00006 0.00011 -0.00024
Cl22 0.00023 -0.00040 0.00011
Cl23 -0.00012 -0.00043 -0.00016
Cl24 0.00048 -0.00436 0.01069
Cl25 -0.00053 0.00017 -0.00099
Cl26 0.00023 -0.00037 0.00071
Cl27 -0.00163 0.00344 -0.00201
Cl28 -0.00065 0.00131 0.00104
Cl29 0.00079 -0.00014 -0.00009
Cl30 -0.05440 0.06892 -0.08407
Cl31 -0.00053 -0.00076 -0.00056
Cl32 -0.00071 -0.00005 -0.00017
Cl33 0.00091 0.00014 -0.00052
Cl34 0.00068 -0.00004 -0.00034
Cl35 0.00865 -0.00712 0.00486
Cl36 -0.00169 -0.00127 0.00008
Br1 0.00022 0.00066 -0.00137
Br2 0.00009 -0.00029 0.00041
Br3 0.00010 -0.00135 0.00042
Br4 -0.00052 -0.00057 -0.00004
Br5 0.00098 -0.00066 0.00022
Br6 0.00078 0.00067 0.00010
Br7 0.00030 0.00048 0.00058
Br8 -0.00058 -0.00009 -0.00041

Cl30 moved by -0.00103 -0.00151 0.01489; energy -82653.040808
Na1 -0.00136 -0.00032 0.00117
Na2 -0.00133 0.00103 0.00091
Al1 0.00030 0.00011 0.00106
Al2 -0.00286 0.00417 -0.00693
Al3 -0.00028 -0.00109 -0.00069
Al4 0.07309 -0.07073 0.12191
Al5 -0.00050 -0.00166 0.00020
Al6 0.00213 0.00074 -0.00043
Ti1 -0.00003 -0.00070 -0.00147
Ti2 -0.00024 0.00071 -0.00227
Ti3 0.00026 0.00187 0.00073
Ti4 -0.00077 0.00074 -0.00199
Ti5 0.00011 0.00041 -0.00051
Ti6 -0.00211 -0.00114 0.00259
Cl1 0.00054 -0.00065 0.00056
Cl2 -0.00007 -0.00021 0.00026
Cl3 0.00045 0.00043 0.00066
Cl4 -0.00061 0.00034 -0.00084
Cl5 0.00043 0.00072 -0.00050
Cl6 -0.00013 -0.00056 0.00016
Cl7 -0.00105 -0.00094 -0.00066
Cl8 -0.00057 0.00057 -0.00013
Cl9 -0.00042 0.00057 -0.00002
Cl10 0.00030 -0.00033 0.00066
Cl11 0.00015 0.00001 -0.00052
Cl12 0.00061 -0.00076 -0.00012
Cl13 0.00018 -0.00017 0.00020
Cl14 -0.00045 0.00038 -0.00036
Cl15 -0.00023 0.00037 0.00081
Cl16 0.00016 0.00012 0.00234
Cl17 0.00063 -0.00138 -0.00085
Cl18 0.00085 0.00128 0.00005
Cl19 0.00063 0.00093 -0.00005
Cl20 0.00091 -0.00074 0.00171
Cl21 -0.00011 0.00032 0.00014
Cl22 0.00026 -0.00033 0.00015
Cl23 -0.00020 -0.00035 -0.00018
Cl24 0.00065 -0.00972 0.01583
Cl25 -0.00080 0.00017 -0.00166
Cl26 0.00026 -0.00010 0.00062
Cl27 0.00872 -0.00038 0.00653
Cl28 -0.00016 0.00068 0.00082
Cl29 0.00092 -0.00015 -0.00006
Cl30 -0.08169 0.08264 -0.14109
Cl31 -0.00044 -0.00086 -0.00028
Cl32 -0.00065 0.00014 -0.00012
Cl33 0.00233 -0.00012 -0.00006
Cl34 0.00057 0.00027 0.00001
Cl35 0.00251 -0.00297 -0.00184
Cl36 -0.00204 -0.00205 0.00039
Br1 0.00053 0.00057 0.00041
Br2 -0.00004 -0.00007 0.00088
Br3 0.00003 -0.00117 0.00008
Br4 -0.00019 -0.00102 0.00067
Br5 0.00087 -0.00050 0.00054
Br6 0.00057 0.00013 -0.00034
Br7 0.00032 0.00048 0.00059
Br8 -0.00088 0.00027 0.00036

Cl30 moved by 0.00103 0.00151 -0.01489; energy -82653.040761
Na1 -0.00134 -0.00013 0.00041
Na2 0.00098 -0.00026 0.00019
Al1 0.00072 -0.00134 -0.00096
Al2 0.00223 -0.00160 0.00448
Al3 -0.00099 0.00124 -0.00027
Al4 -0.07737 0.07587 -0.12914
Al5 -0.00086 0.00042 0.00051
Al6 0.00001 -0.00052 0.00037
Ti1 0.00060 0.00129 0.00273
Ti2 0.00022 0.00040 0.00154
Ti3 0.00082 0.00108 -0.00041
Ti4 0.00027 -0.00056 0.00199
Ti5 0.00023 0.00040 0.00129
Ti6 0.00059 0.00219 -0.00151
Cl1 -0.00086 0.00036 -0.00062
Cl2 0.00023 -0.00009 -0.00031
Cl3 0.00007 -0.00073 0.00017
Cl4 -0.00085 -0.00068 -0.00119
Cl5 0.00036 0.00036 0.00019
Cl6 0.00031 -0.00010 0.00026
Cl7 -0.00082 -0.00054 -0.00029
Cl8 -0.00040 0.00119 0.00060
Cl9 -0.00097 0.00119 0.00034
Cl10 0.00000 -0.00034 0.00048
Cl11 -0.00031 -0.00008 -0.00076
Cl12 0.00066 -0.00044 0.00041
Cl13 0.00022 0.00000 -0.00005
Cl14 -0.00081 0.00021 -0.00008
Cl15 0.00035 -0.00034 -0.00067
Cl16 0.00038 -0.00023 -0.00135
Cl17 0.00037 -0.00070 -0.00011
Cl18 0.00089 0.00049 0.00016
Cl19 0.00088 0.00044 -0.00015
Cl20 -0.00018 0.00130 -0.00153
Cl21 0.00016 -0.00021 -0.00049
Cl22 0.00043 0.00036 0.00005
Cl23 0.00018 0.00029 -0.00018
Cl24 0.00030 0.00887 -0.01240
Cl25 0.00049 -0.00090 0.00118
Cl26 0.00013 -0.00082 0.00133
Cl27 -0.00855 0.00090 -0.00742
Cl28 0.00059 0.00056 0.00077
Cl29 0.00018 -0.00011 -0.00011
Cl30 0.08790 -0.08776 0.14772
Cl31 -0.00076 -0.00043 -0.00120
Cl32 -0.00067 0.00007 -0.00023
Cl33 -0.00383 -0.00042 -0.00099
Cl34 0.00073 -0.00013 -0.00054
Cl35 -0.00298 0.00185 0.00078
Cl36 -0.00070 0.00085 -0.00073
Br1 0.00027 0.00046 -0.00148
Br2 0.00034 -0.00086 -0.00066
Br3 0.00006 -0.00123 0.00032
Br4 -0.00096 0.00000 -0.00109
Br5 0.00114 -0.00083 -0.00018
Br6 -0.00006 -0.00011 -0.00037
Br7 0.00024 0.00048 0.00056
Br8 -0.00020 -0.00062 -0.00133

Cl31 moved by 0.01500 0.00000 0.00001; energy -82653.041538
Na1 -0.00102 -0.00048 0.00048
Na2 0.00000 0.00059 0.00034
Al1 -0.00011 -0.00121 -0.00110
Al2 -0.00136 0.00193 -0.00129
Al3 -0.00106 0.00031 -0.00006
Al4 0.00038 0.00052 -0.00150
Al5 -0.00067 -0.00190 -0.00060
Al6 0.00141 -0.00003 -0.00019
Ti1 -0.00028 0.00046 0.00163
Ti2 0.00005 0.00142 -0.00009
Ti3 0.00056 0.00165 -0.00113
Ti4 -0.00064 0.00067 -0.00008
Ti5 0.04144 -0.03377 0.05910
Ti6 -0.00090 0.00044 0.00007
Cl1 0.00032 -0.00084 0.00036
Cl2 0.00138 0.00107 -0.00051
Cl3 0.00020 -0.00030 0.00042
Cl4 -0.00070 -0.00033 -0.00108
Cl5 0.00044 0.00056 0.00006
Cl6 0.00006 -0.00040 0.00040
Cl7 -0.00074 -0.00064 -0.00020
Cl8 -0.00017 0.00129 0.00142
Cl9 -0.00089 0.00104 0.00042
Cl10 0.00009 -0.00037 0.00053
Cl11 0.00049 0.00002 -0.00068
Cl12 0.00087 -0.00067 0.00051
Cl13 0.00008 -0.00055 0.00011
Cl14 -0.00087 0.00009 0.00007
Cl15 0.00007 -0.00014 -0.00013
Cl16 0.00044 -0.00023 0.00031
Cl17 0.00042 -0.00076 -0.00017
Cl18 0.00113 0.00118 0.00016
Cl19 0.00063 0.00128 0.00005
Cl20 0.00046 0.00014 0.00031
Cl21 0.00023 -0.00001 -0.00055
Cl22 0.00027 -0.00025 0.00019
Cl23 0.00081 0.00011 -0.00072
Cl24 0.00054 -0.00070 0.00212
Cl25 -0.00008 -0.00049 0.00004
Cl26 0.00022 -0.00046 0.00094
Cl27 0.00015 0.00020 -0.00030
Cl28 0.00015 0.00069 0.00085
Cl29 0.00084 -0.00021 -0.00004
Cl30 0.00066 -0.00034 0.00082
Cl31 -0.04505 0.03390 -0.06220
Cl32 -0.00429 -0.00458 -0.00325
Cl33 -0.00081 -0.00028 -0.00051
Cl34 0.00375 0.00288 0.00049
Cl35 -0.00027 -0.00055 -0.00041
Cl36 -0.00119 -0.00056 -0.00025
Br1 0.00024 0.00076 -0.00088
Br2 0.00027 -0.00069 -0.00019
Br3 0.00016 -0.00142 0.00060
Br4 -0.00052 -0.00064 -0.00020
Br5 -0.00238 0.00367 0.00215
Br6 0.00042 0.00018 -0.00022
Br7 0.00397 -0.00234 0.00559
Br8 0.00046 -0.00087 -0.00194

Cl31 moved by -0.01500 0.00000 -0.00001; energy -82653.041559
Na1 -0.00167 0.00003 0.00111
Na2 -0.00034 0.00019 0.00077
Al1 0.00112 -0.00003 0.00118
Al2 0.00066 0.00065 -0.00118
Al3 -0.00022 -0.00016 -0.00088
Al4 0.00034 0.00017 -0.00065
Al5 -0.00069 0.00064 0.00131
Al6 0.00068 0.00024 0.00018
Ti1 0.00085 0.00015 -0.00035
Ti2 -0.00007 -0.00030 -0.00063
Ti3 0.00052 0.00129 0.00143
Ti4 0.00016 -0.00049 0.00010
Ti5 -0.04049 0.03495 -0.05896
Ti6 -0.00060 0.00064 0.00092
Cl1 -0.00062 0.00055 -0.00041
Cl2 -0.00126 -0.00141 0.00045
Cl3 0.00031 -0.00003 0.00039
Cl4 -0.00076 -0.00001 -0.00095
Cl5 0.00034 0.00053 -0.00036
Cl6 0.00011 -0.00026 0.00002
Cl7 -0.00112 -0.00084 -0.00074
Cl8 -0.00081 0.00048 -0.00094
Cl9 -0.00050 0.00073 -0.00009
Cl10 0.00021 -0.00030 0.00061
Cl11 -0.00064 -0.00008 -0.00059
Cl12 0.00042 -0.00053 -0.00021
Cl13 0.00032 0.00039 0.00005
Cl14 -0.00039 0.00050 -0.00050
Cl15 0.00005 0.00017 0.00026
Cl16 0.00010 0.00012 0.00069
Cl17 0.00059 -0.00132 -0.00079
Cl18 0.00062 0.00058 0.00005
Cl19 0.00087 0.00010 -0.00026
Cl20 0.00026 0.00045 -0.00017
Cl21 -0.00018 0.00012 0.00019
Cl22 0.00042 0.00029 0.00001
Cl23 -0.00086 -0.00015 0.00036
Cl24 0.00039 -0.00037 0.00161
Cl25 -0.00020 -0.00025 -0.00049
Cl26 0.00017 -0.00046 0.00100
Cl27 0.00015 0.00031 -0.00053
Cl28 0.00027 0.00055 0.00076
Cl29 0.00026 -0.00005 -0.00013
Cl30 0.00057 -0.00020 0.00051
Cl31 0.04330 -0.03567 0.06145
Cl32 0.00296 0.00477 0.00294
Cl33 -0.00079 -0.00027 -0.00054
Cl34 -0.00233 -0.00263 -0.00100
Cl35 -0.00025 -0.00050 -0.00070
Cl36 -0.00152 -0.00065 -0.00009
Br1 0.00055 0.00026 -0.00020
Br2 0.00004 -0.00025 0.00040
Br3 -0.00007 -0.00099 -0.00020
Br4 -0.00063 -0.00038 -0.00024
Br5 0.00437 -0.00502 -0.00174
Br6 0.00010 -0.00015 -0.00049
Br7 -0.00351 0.00341 -0.00462
Br8 -0.00149 0.00049 0.00093

Cl31 moved by -0.00060 0.01499 -0.00001; energy -82653.041331
Na1 -0.00166 0.00030 0.00122
Na2 -0.00032 0.00005 0.00087
Al1 0.00148 0.00043 0.00158
Al2 0.00062 0.00018 -0.00106
Al3 -0.00034 -0.00056 -0.00116
Al4 0.00026 0.00002 -0.00050
Al5 -0.00039 0.00076 0.00024
Al6 0.00048 0.00073 0.00109
Ti1 0.00058 0.00032 -0.00033
Ti2 -0.00029 -0.00149 -0.00074
Ti3 0.00057 0.00134 0.00190
Ti4 0.00003 -0.00091 0.00025
Ti5 -0.03704 0.06673 -0.08615
Ti6 -0.00056 0.00062 0.00103
Cl1 -0.00080 0.00188 -0.00117
Cl2 0.00235 0.00113 -0.00074
Cl3 0.00030 -0.00011 0.00040
Cl4 -0.00071 0.00023 -0.00090
Cl5 0.00029 0.00032 -0.00015
Cl6 0.00001 -0.00021 -0.00026
Cl7 -0.00122 -0.00099 -0.00089
Cl8 -0.00112 0.00007 -0.00097
Cl9 -0.00042 0.00065 -0.00018
Cl10 0.00036 -0.00029 0.00062
Cl11 -0.00051 -0.00016 -0.00066
Cl12 0.00032 -0.00055 -0.00035
Cl13 0.00061 0.00206 0.00045
Cl14 -0.00039 0.00057 -0.00059
Cl15 0.00004 0.00020 0.00031
Cl16 0.00015 0.00025 0.00075
Cl17 0.00060 -0.00147 -0.00089
Cl18 0.00069 0.00077 0.00016
Cl19 0.00107 0.00144 0.00069
Cl20 0.00021 0.00053 -0.00030
Cl21 -0.00012 0.00029 0.00036
Cl22 0.00047 0.00049 0.00005
Cl23 0.00013 -0.00055 -0.00017
Cl24 0.00041 -0.00025 0.00146
Cl25 -0.00023 -0.00021 -0.00058
Cl26 0.00018 -0.00045 0.00106
Cl27 0.00017 0.00040 -0.00054
Cl28 0.00027 0.00055 0.00076
Cl29 0.00032 -0.00007 -0.00011
Cl30 0.00056 -0.00016 0.00045
Cl31 0.03645 -0.07128 0.09013
Cl32 -0.00123 0.00578 -0.00437
Cl33 -0.00077 -0.00026 -0.00055
Cl34 0.00176 0.00041 0.00027
Cl35 -0.00025 -0.00047 -0.00074
Cl36 -0.00140 -0.00053 -0.00015
Br1 0.00065 0.00022 -0.00019
Br2 -0.00007 -0.00003 0.00068
Br3 -0.00012 -0.00091 -0.00035
Br4 -0.00072 -0.00031 -0.00042
Br5 0.00539 -0.00703 -0.00226
Br6 0.00007 -0.00016 -0.00053
Br7 -0.00620 -0.00057 0.00177
Br8 -0.00095 0.00023 0.00044

Cl31 moved by 0.00060 -0.01499 0.00001; energy -82653.041351
Na1 -0.00104 -0.00076 0.00037
Na2 -0.00001 0.00072 0.00023
Al1 -0.00048 -0.00168 -0.00148
Al2 -0.00132 0.00240 -0.00141
Al3 -0.00092 0.00073 0.00023
Al4 0.00046 0.00068 -0.00165
Al5 -0.00092 -0.00197 0.00054
Al6 0.00167 -0.00055 -0.00116
Ti1 -0.00001 0.00029 0.00160
Ti2 0.00028 0.00264 0.00001
Ti3 0.00052 0.00160 -0.00160
Ti4 -0.00052 0.00109 -0.00023
Ti5 0.03630 -0.06558 0.08428
Ti6 -0.00094 0.00046 -0.00004
Cl1 0.00051 -0.00225 0.00118
Cl2 -0.00227 -0.00146 0.00071
Cl3 0.00022 -0.00021 0.00041
Cl4 -0.00076 -0.00057 -0.00113
Cl5 0.00050 0.00077 -0.00017
Cl6 0.00016 -0.00044 0.00068
Cl7 -0.00065 -0.00049 -0.00005
Cl8 0.00015 0.00171 0.00143
Cl9 -0.00098 0.00111 0.00051
Cl10 -0.00006 -0.00038 0.00052
Cl11 0.00035 0.00009 -0.00062
Cl12 0.00096 -0.00065 0.00064
Cl13 -0.00022 -0.00232 -0.00032
Cl14 -0.00087 0.00002 0.00016
Cl15 0.00008 -0.00017 -0.00017
Cl16 0.00039 -0.00036 0.00025
Cl17 0.00040 -0.00061 -0.00007
Cl18 0.00104 0.00097 0.00004
Cl19 0.00043 -0.00004 -0.00088
Cl20 0.00051 0.00006 0.00044
Cl21 0.00017 -0.00019 -0.00072
Cl22 0.00022 -0.00046 0.00015
Cl23 -0.00015 0.00051 -0.00021
Cl24 0.00052 -0.00083 0.00227
Cl25 -0.00006 -0.00054 0.00013
Cl26 0.00021 -0.00048 0.00088
Cl27 0.00013 0.00011 -0.00029
Cl28 0.00015 0.00068 0.00084
Cl29 0.00078 -0.00019 -0.00006
Cl30 0.00068 -0.00039 0.00088
Cl31 -0.03657 0.06971 -0.08888
Cl32 -0.00014 -0.00545 0.00385
Cl33 -0.00083 -0.00028 -0.00050
Cl34 -0.00046 -0.00027 -0.00082
Cl35 -0.00027 -0.00059 -0.00037
Cl36 -0.00134 -0.00068 -0.00019
Br1 0.00014 0.00080 -0.00088
Br2 0.00038 -0.00091 -0.00048
Br3 0.00020 -0.00150 0.00075
Br4 -0.00043 -0.00071 0.00000
Br5 -0.00333 0.00566 0.00264
Br6 0.00044 0.00019 -0.00018
Br7 0.00676 0.00152 -0.00059
Br8 -0.00012 -0.00059 -0.00142

Cl31 moved by -0.00103 -0.00151 0.01489; energy -82653.040601
Na1 -0.00075 -0.00099 -0.00054
Na2 0.00013 0.00093 -0.00003
Al1 -0.00102 -0.00206 -0.00276
Al2 -0.00231 0.00338 -0.00130
Al3 -0.00127 0.00063 0.00041
Al4 0.00042 0.00076 -0.00232
Al5 -0.00254 -0.00277 0.00018
Al6 0.00209 0.00081 -0.00132
Ti1 -0.00042 0.00003 0.00171
Ti2 0.00004 0.00243 0.00067
Ti3 0.00018 0.00230 -0.00357
Ti4 -0.00074 0.00182 -0.00025
Ti5 0.05724 -0.08157 0.15520
Ti6 -0.00109 0.00025 -0.00075
Cl1 0.00085 -0.00214 0.00099
Cl2 -0.00179 -0.00134 0.00004
Cl3 0.00028 -0.00001 0.00038
Cl4 -0.00069 -0.00058 -0.00117
Cl5 0.00056 0.00064 0.00013
Cl6 0.00024 -0.00072 0.00099
Cl7 -0.00046 -0.00060 0.00029
Cl8 0.00093 0.00192 0.00580
Cl9 -0.00113 0.00119 0.00096
Cl10 0.00008 -0.00042 0.00048
Cl11 0.00065 0.00011 -0.00065
Cl12 0.00126 -0.00080 0.00112
Cl13 -0.00013 -0.00087 0.00036
Cl14 -0.00090 -0.00025 0.00053
Cl15 0.00008 -0.00034 -0.00042
Cl16 0.00057 -0.00064 -0.00006
Cl17 0.00030 -0.00038 0.00031
Cl18 0.00145 0.00125 0.00005
Cl19 0.00154 0.00252 0.00051
Cl20 0.00061 -0.00009 0.00068
Cl21 0.00033 -0.00019 -0.00095
Cl22 0.00014 -0.00084 0.00016
Cl23 -0.00192 0.00022 0.00073
Cl24 0.00058 -0.00103 0.00255
Cl25 0.00003 -0.00071 0.00053
Cl26 0.00020 -0.00041 0.00094
Cl27 0.00017 0.00015 -0.00008
Cl28 0.00005 0.00081 0.00093
Cl29 0.00095 -0.00026 -0.00003
Cl30 0.00075 -0.00046 0.00113
Cl31 -0.06023 0.08760 -0.16518
Cl32 -0.00530 -0.01022 -0.00245
Cl33 -0.00088 -0.00030 -0.00043
Cl34 0.00175 0.00113 -0.00110
Cl35 -0.00029 -0.00055 -0.00016
Cl36 -0.00127 -0.00090 -0.00024
Br1 0.00012 0.00079 -0.00083
Br2 0.00046 -0.00101 -0.00066
Br3 0.00039 -0.00184 0.00135
Br4 -0.00055 -0.00068 -0.00034
Br5 -0.00086 0.00182 0.01046
Br6 0.00064 0.00037 -0.00004
Br7 0.01125 0.00226 -0.00212
Br8 -0.00073 -0.00015 -0.00078

Cl31 moved by 0.00103 0.00151 -0.01489; energy -82653.040582
Na1 -0.00195 0.00054 0.00211
Na2 -0.00047 -0.00015 0.00114
Al1 0.00201 0.00080 0.00284
Al2 0.00161 -0.00079 -0.00115
Al3 0.00000 -0.00048 -0.00134
Al4 0.00030 -0.00007 0.00017
Al5 0.00115 0.00152 0.00059
Al6 0.00007 -0.00055 0.00129
Ti1 0.00100 0.00056 -0.00051
Ti2 -0.00007 -0.00137 -0.00138
Ti3 0.00092 0.00064 0.00389
Ti4 0.00026 -0.00165 0.00026
Ti5 -0.06119 0.08792 -0.16204
Ti6 -0.00041 0.00082 0.00173
Cl1 -0.00115 0.00180 -0.00103
Cl2 0.00194 0.00102 -0.00012
Cl3 0.00024 -0.00030 0.00043
Cl4 -0.00077 0.00024 -0.00087
Cl5 0.00023 0.00045 -0.00045
Cl6 -0.00008 0.00006 -0.00057
Cl7 -0.00140 -0.00088 -0.00123
Cl8 -0.00187 -0.00014 -0.00511
Cl9 -0.00027 0.00057 -0.00064
Cl10 0.00023 -0.00025 0.00066
Cl11 -0.00082 -0.00017 -0.00062
Cl12 0.00003 -0.00041 -0.00082
Cl13 0.00055 0.00075 -0.00021
Cl14 -0.00036 0.00083 -0.00095
Cl15 0.00004 0.00037 0.00055
Cl16 -0.00003 0.00053 0.00104
Cl17 0.00070 -0.00169 -0.00126
Cl18 0.00029 0.00051 0.00015
Cl19 -0.00003 -0.00112 -0.00071
Cl20 0.00011 0.00068 -0.00054
Cl21 -0.00028 0.00030 0.00059
Cl22 0.00056 0.00087 0.00003
Cl23 0.00185 -0.00028 -0.00108
Cl24 0.00035 -0.00005 0.00117
Cl25 -0.00032 -0.00004 -0.00097
Cl26 0.00019 -0.00051 0.00099
Cl27 0.00012 0.00036 -0.00074
Cl28 0.00037 0.00043 0.00068
Cl29 0.00014 0.00000 -0.00015
Cl30 0.00049 -0.00009 0.00021
Cl31 0.06335 -0.09441 0.17113
Cl32 0.00409 0.01055 0.00219
Cl33 -0.00072 -0.00025 -0.00061
Cl34 -0.00047 -0.00102 0.00052
Cl35 -0.00024 -0.00051 -0.00096
Cl36 -0.00146 -0.00031 -0.00010
Br1 0.00069 0.00022 -0.00022
Br2 -0.00016 0.00008 0.00088
Br3 -0.00031 -0.00057 -0.00095
Br4 -0.00061 -0.00033 -0.00011
Br5 0.00287 -0.00316 -0.01035
Br6 -0.00012 -0.00034 -0.00067
Br7 -0.01082 -0.00138 0.00339
Br8 -0.00036 -0.00018 -0.00015

Cl32 moved by 0.01500 0.00000 0.00001; energy -82653.041580
Na1 -0.00122 0.00002 0.00080
Na2 -0.00016 0.00025 0.00054
Al1 0.00077 -0.00014 0.00008
Al2 -0.00024 0.00091 -0.00128
Al3 -0.00078 -0.00001 -0.00051
Al4 0.00031 0.00011 -0.00116
Al5 -0.00100 -0.00066 -0.00084
Al6 0.00082 0.00004 0.00041
Ti1 -0.00009 -0.00042 0.00038
Ti2 0.00039 -0.00127 -0.00024
Ti3 0.00083 0.00271 -0.00008
Ti4 -0.00104 -0.00024 0.00043
Ti5 0.03738 0.06199 0.00099
Ti6 -0.00082 0.00013 0.00054
Cl1 -0.00021 0.00001 -0.00003
Cl2 0.00014 -0.00005 -0.00024
Cl3 0.00040 0.00032 0.00040
Cl4 -0.00072 -0.00009 -0.00098
Cl5 0.00037 0.00035 0.00017
Cl6 0.00008 -0.00027 0.00009
Cl7 -0.00140 -0.00151 -0.00044
Cl8 -0.00064 0.00066 0.00004
Cl9 -0.00053 0.00066 0.00024
Cl10 -0.00013 -0.00024 0.00057
Cl11 0.00016 0.00007 -0.00059
Cl12 0.00062 -0.00069 0.00015
Cl13 0.00047 0.00084 0.00005
Cl14 -0.00087 0.00003 0.00005
Cl15 0.00178 0.00081 -0.00037
Cl16 0.00027 0.00009 0.00057
Cl17 0.00049 -0.00118 -0.00047
Cl18 0.00108 0.00099 0.00012
Cl19 0.00066 0.00049 0.00069
Cl20 0.00028 0.00044 -0.00017
Cl21 0.00082 -0.00019 -0.00071
Cl22 0.00189 0.00008 -0.00062
Cl23 0.00008 -0.00010 -0.00032
Cl24 0.00046 -0.00047 0.00182
Cl25 -0.00015 -0.00035 -0.00023
Cl26 0.00021 -0.00049 0.00103
Cl27 0.00019 0.00037 -0.00034
Cl28 0.00013 0.00073 0.00080
Cl29 0.00119 -0.00010 -0.00005
Cl30 0.00062 -0.00022 0.00068
Cl31 -0.00424 -0.00132 -0.00581
Cl32 -0.03944 -0.06633 -0.00014
Cl33 -0.00073 -0.00020 -0.00062
Cl34 0.00202 -0.00046 0.00120
Cl35 -0.00029 -0.00043 -0.00053
Cl36 -0.00129 -0.00051 -0.00018
Br1 0.00036 0.00053 -0.00048
Br2 0.00001 -0.00018 0.00045
Br3 0.00006 -0.00127 0.00024
Br4 -0.00082 -0.00020 -0.00070
Br5 -0.00205 -0.00162 0.00463
Br6 0.00037 0.00018 -0.00028
Br7 0.00375 0.00727 0.00057
Br8 -0.00058 0.00010 -0.00031

Cl32 moved by -0.01500 0.00000 -0.00001; energy -82653.041603
Na1 -0.00148 -0.00047 0.00078
Na2 -0.00018 0.00052 0.00057
Al1 0.00026 -0.00108 0.00002
Al2 -0.00043 0.00166 -0.00119
Al3 -0.00050 0.00017 -0.00041
Al4 0.00041 0.00057 -0.00099
Al5 -0.00037 -0.00059 0.00154
Al6 0.00132 0.00019 -0.00045
Ti1 0.00066 0.00102 0.00088
Ti2 -0.00039 0.00236 -0.00048
Ti3 0.00026 0.00025 0.00038
Ti4 0.00051 0.00040 -0.00040
Ti5 -0.03635 -0.06150 -0.00021
Ti6 -0.00068 0.00093 0.00045
Cl1 -0.00011 -0.00029 -0.00002
Cl2 0.00001 -0.00026 0.00019
Cl3 0.00012 -0.00063 0.00041
Cl4 -0.00074 -0.00025 -0.00106
Cl5 0.00042 0.00073 -0.00048
Cl6 0.00009 -0.00039 0.00033
Cl7 -0.00047 0.00003 -0.00049
Cl8 -0.00034 0.00110 0.00043
Cl9 -0.00087 0.00110 0.00009
Cl10 0.00043 -0.00043 0.00057
Cl11 -0.00033 -0.00014 -0.00069
Cl12 0.00066 -0.00051 0.00014
Cl13 -0.00007 -0.00100 0.00010
Cl14 -0.00040 0.00056 -0.00048
Cl15 -0.00158 -0.00074 0.00048
Cl16 0.00027 -0.00019 0.00043
Cl17 0.00051 -0.00090 -0.00049
Cl18 0.00067 0.00077 0.00008
Cl19 0.00084 0.00088 -0.00089
Cl20 0.00044 0.00015 0.00030
Cl21 -0.00080 0.00030 0.00037
Cl22 -0.00113 -0.00005 0.00078
Cl23 -0.00010 0.00004 -0.00005
Cl24 0.00047 -0.00060 0.00190
Cl25 -0.00013 -0.00039 -0.00022
Cl26 0.00018 -0.00043 0.00090
Cl27 0.00010 0.00014 -0.00049
Cl28 0.00029 0.00051 0.00080
Cl29 -0.00008 -0.00016 -0.00014
Cl30 0.00062 -0.00032 0.00065
Cl31 0.00301 0.00007 0.00431
Cl32 0.03745 0.06701 -0.00022
Cl33 -0.00086 -0.00035 -0.00043
Cl34 -0.00066 0.00058 -0.00169
Cl35 -0.00024 -0.00062 -0.00059
Cl36 -0.00144 -0.00070 -0.00016
Br1 0.00043 0.00049 -0.00059
Br2 0.00029 -0.00076 -0.00022
Br3 0.00002 -0.00114 0.00015
Br4 -0.00034 -0.00082 0.00025
Br5 0.00404 0.00032 -0.00424
Br6 0.00014 -0.00015 -0.00043
Br7 -0.00329 -0.00654 0.00059
Br8 -0.00050 -0.00044 -0.00066

Cl32 moved by -0.00060 0.01499 -0.00001; energy -82653.040293
Na1 -0.00109 0.00052 0.00079
Na2 -0.00019 -0.00006 0.00049
Al1 0.00099 0.00065 0.00032
Al2 -0.00001 0.00004 -0.00134
Al3 -0.00077 -0.00098 -0.00194
Al4 0.00020 -0.00036 -0.00135
Al5 -0.00259 0.00119 -0.00104
Al6 0.00048 -0.00003 0.00122
Ti1 -0.00046 -0.00193 -0.00039
Ti2 0.00077 -0.00428 -0.00004
Ti3 0.00192 0.00572 0.00009
Ti4 -0.00169 0.00203 0.00260
Ti5 0.05890 0.20047 0.00039
Ti6 -0.00109 -0.00082 0.00050
Cl1 -0.00032 0.00032 -0.00005
Cl2 0.00041 0.00015 -0.00058
Cl3 0.00070 0.00131 0.00041
Cl4 -0.00066 0.00036 -0.00077
Cl5 0.00051 0.00006 0.00035
Cl6 0.00004 -0.00015 -0.00015
Cl7 -0.00243 -0.00309 -0.00210
Cl8 -0.00084 0.00029 -0.00028
Cl9 -0.00011 0.00014 0.00027
Cl10 -0.00045 -0.00019 0.00056
Cl11 0.00045 0.00016 -0.00054
Cl12 0.00059 -0.00083 0.00012
Cl13 0.00105 0.00278 0.00000
Cl14 -0.00142 -0.00052 0.00071
Cl15 0.00239 0.00024 -0.00152
Cl16 0.00024 0.00040 0.00071
Cl17 0.00058 -0.00147 -0.00055
Cl18 0.00084 0.00083 0.00030
Cl19 0.00127 -0.00004 0.00122
Cl20 0.00020 0.00069 -0.00064
Cl21 -0.00043 0.00076 0.00097
Cl22 0.00068 -0.00159 0.00016
Cl23 0.00019 -0.00027 -0.00070
Cl24 0.00044 -0.00031 0.00170
Cl25 -0.00015 -0.00034 -0.00017
Cl26 0.00029 -0.00055 0.00145
Cl27 0.00029 0.00059 -0.00019
Cl28 -0.00007 0.00101 0.00085
Cl29 0.00037 -0.00036 0.00004
Cl30 0.00062 -0.00012 0.00072
Cl31 -0.00508 0.00477 -0.01068
Cl32 -0.06322 -0.21246 -0.00084
Cl33 -0.00055 -0.00005 -0.00083
Cl34 0.00102 -0.00112 -0.00040
Cl35 -0.00033 -0.00026 -0.00047
Cl36 -0.00119 -0.00033 -0.00018
Br1 0.00032 0.00052 -0.00037
Br2 -0.00032 0.00186 0.00045
Br3 0.00004 -0.00131 0.00019
Br4 -0.00130 0.00245 -0.00068
Br5 -0.00268 0.00483 0.01014
Br6 0.00070 0.00063 -0.00007
Br7 0.01269 -0.00241 0.00089
Br8 -0.00068 0.00045 0.00030

Cl32 moved by 0.00060 -0.01499 0.00001; energy -82653.040227
Na1 -0.00162 -0.00098 0.00080
Na2 -0.00016 0.00083 0.00062
Al1 0.00002 -0.00189 -0.00022
Al2 -0.00067 0.00253 -0.00114
Al3 -0.00050 0.00115 0.00100
Al4 0.00052 0.00105 -0.00080
Al5 0.00125 -0.00240 0.00182
Al6 0.00168 0.00025 -0.00128
Ti1 0.00105 0.00254 0.00165
Ti2 -0.00078 0.00539 -0.00069
Ti3 -0.00085 -0.00283 0.00021
Ti4 0.00121 -0.00178 -0.00256
Ti5 -0.06357 -0.21256 0.00042
Ti6 -0.00040 0.00190 0.00051
Cl1 0.00002 -0.00061 0.00000
Cl2 -0.00026 -0.00045 0.00053
Cl3 -0.00018 -0.00163 0.00040
Cl4 -0.00080 -0.00070 -0.00126
Cl5 0.00028 0.00103 -0.00067
Cl6 0.00013 -0.00051 0.00058
Cl7 0.00059 0.00164 0.00122
Cl8 -0.00013 0.00148 0.00076
Cl9 -0.00130 0.00163 0.00006
Cl10 0.00073 -0.00048 0.00058
Cl11 -0.00062 -0.00023 -0.00073
Cl12 0.00069 -0.00037 0.00017
Cl13 -0.00064 -0.00294 0.00015
Cl14 0.00016 0.00111 -0.00114
Cl15 -0.00222 -0.00020 0.00163
Cl16 0.00030 -0.00051 0.00029
Cl17 0.00043 -0.00061 -0.00041
Cl18 0.00090 0.00092 -0.00009
Cl19 0.00023 0.00141 -0.00146
Cl20 0.00052 -0.00010 0.00078
Cl21 0.00048 -0.00066 -0.00133
Cl22 -0.00003 0.00158 0.00005
Cl23 -0.00022 0.00022 0.00033
Cl24 0.00049 -0.00076 0.00202
Cl25 -0.00014 -0.00040 -0.00028
Cl26 0.00010 -0.00038 0.00049
Cl27 0.00000 -0.00008 -0.00064
Cl28 0.00049 0.00023 0.00075
Cl29 0.00072 0.00010 -0.00022
Cl30 0.00061 -0.00043 0.00062
Cl31 0.00396 -0.00614 0.00938
Cl32 0.06696 0.22533 0.00043
Cl33 -0.00105 -0.00050 -0.00022
Cl34 0.00026 0.00126 -0.00017
Cl35 -0.00020 -0.00080 -0.00065
Cl36 -0.00155 -0.00088 -0.00016
Br1 0.00048 0.00050 -0.00070
Br2 0.00062 -0.00272 -0.00028
Br3 0.00005 -0.00110 0.00021
Br4 0.00015 -0.00336 0.00030
Br5 0.00476 -0.00625 -0.00995
Br6 -0.00019 -0.00060 -0.00064
Br7 -0.01232 0.00354 0.00025
Br8 -0.00040 -0.00080 -0.00127

Cl32 moved by -0.00103 -0.00151 0.01489; energy -82653.041714
Na1 -0.00125 -0.00021 0.00048
Na2 -0.00017 0.00042 0.00050
Al1 0.00050 -0.00062 -0.00037
Al2 -0.00040 0.00151 -0.00121
Al3 -0.00067 -0.00012 -0.00079
Al4 0.00037 0.00036 -0.00121
Al5 -0.00117 -0.00086 0.00037
Al6 0.00118 0.00038 -0.00027
Ti1 0.00037 0.00060 0.00086
Ti2 -0.00015 0.00118 -0.00037
Ti3 -0.00046 0.00013 -0.00075
Ti4 -0.00040 0.00032 -0.00001
Ti5 -0.00775 -0.02445 0.01659
Ti6 -0.00077 0.00070 0.00038
Cl1 -0.00012 -0.00022 -0.00002
Cl2 0.00000 -0.00022 0.00004
Cl3 0.00020 -0.00035 0.00040
Cl4 -0.00069 -0.00009 -0.00099
Cl5 0.00043 0.00045 0.00001
Cl6 0.00011 -0.00040 0.00034
Cl7 -0.00010 0.00016 0.00330
Cl8 -0.00043 0.00093 0.00037
Cl9 -0.00097 0.00117 0.00027
Cl10 0.00025 -0.00036 0.00057
Cl11 -0.00011 -0.00008 -0.00067
Cl12 0.00068 -0.00063 0.00026
Cl13 0.00010 -0.00042 0.00007
Cl14 -0.00037 0.00048 -0.00053
Cl15 -0.00027 -0.00022 0.00000
Cl16 0.00027 -0.00013 0.00044
Cl17 0.00044 -0.00100 -0.00030
Cl18 0.00086 0.00097 0.00014
Cl19 0.00143 0.00086 0.00270
Cl20 0.00046 0.00021 0.00020
Cl21 -0.00063 0.00046 0.00049
Cl22 -0.00043 0.00025 0.00063
Cl23 -0.00003 -0.00014 -0.00012
Cl24 0.00046 -0.00058 0.00192
Cl25 -0.00012 -0.00041 -0.00014
Cl26 0.00020 -0.00046 0.00107
Cl27 0.00015 0.00026 -0.00038
Cl28 0.00024 0.00058 0.00079
Cl29 0.00079 -0.00010 -0.00006
Cl30 0.00063 -0.00029 0.00072
Cl31 -0.00297 -0.00541 -0.00235
Cl32 0.00851 0.02578 -0.01886
Cl33 -0.00083 -0.00030 -0.00049
Cl34 0.00128 -0.00004 0.00020
Cl35 -0.00027 -0.00052 -0.00052
Cl36 -0.00142 -0.00068 -0.00017
Br1 0.00043 0.00051 -0.00060
Br2 0.00026 -0.00140 0.00045
Br3 0.00018 -0.00137 0.00052
Br4 -0.00054 0.00010 0.00037
Br5 0.00438 0.00319 -0.00339
Br6 0.00025 -0.00002 -0.00036
Br7 -0.00136 0.00042 0.00016
Br8 -0.00050 -0.00029 -0.00063

Cl32 moved by 0.00103 0.00151 -0.01489; energy -82653.041716
Na1 -0.00145 -0.00024 0.00110
Na2 -0.00017 0.00035 0.00061
Al1 0.00052 -0.00060 0.00048
Al2 -0.00027 0.00106 -0.00126
Al3 -0.00060 0.00027 -0.00015
Al4 0.00035 0.00032 -0.00093
Al5 -0.00018 -0.00037 0.00037
Al6 0.00096 -0.00015 0.00023
Ti1 0.00020 0.00000 0.00039
Ti2 0.00014 -0.00010 -0.00036
Ti3 0.00157 0.00284 0.00107
Ti4 -0.00009 -0.00014 0.00005
Ti5 0.00848 0.02650 -0.01609
Ti6 -0.00073 0.00037 0.00061
Cl1 -0.00019 -0.00006 -0.00004
Cl2 0.00015 -0.00009 -0.00009
Cl3 0.00032 0.00004 0.00041
Cl4 -0.00077 -0.00025 -0.00104
Cl5 0.00036 0.00063 -0.00032
Cl6 0.00006 -0.00025 0.00007
Cl7 -0.00180 -0.00165 -0.00443
Cl8 -0.00055 0.00083 0.00009
Cl9 -0.00042 0.00058 0.00005
Cl10 0.00005 -0.00031 0.00057
Cl11 -0.00005 0.00002 -0.00060
Cl12 0.00060 -0.00057 0.00003
Cl13 0.00030 0.00026 0.00009
Cl14 -0.00090 0.00010 0.00011
Cl15 0.00040 0.00025 0.00012
Cl16 0.00027 0.00002 0.00055
Cl17 0.00057 -0.00108 -0.00066
Cl18 0.00088 0.00079 0.00007
Cl19 0.00009 0.00052 -0.00277
Cl20 0.00025 0.00038 -0.00006
Cl21 0.00067 -0.00035 -0.00083
Cl22 0.00115 -0.00024 -0.00045
Cl23 0.00001 0.00008 -0.00025
Cl24 0.00046 -0.00049 0.00181
Cl25 -0.00017 -0.00033 -0.00031
Cl26 0.00019 -0.00046 0.00087
Cl27 0.00014 0.00025 -0.00044
Cl28 0.00018 0.00066 0.00081
Cl29 0.00030 -0.00017 -0.00012
Cl30 0.00060 -0.00025 0.00062
Cl31 0.00173 0.00400 0.00082
Cl32 -0.01027 -0.02665 0.01886
Cl33 -0.00076 -0.00025 -0.00056
Cl34 0.00003 0.00018 -0.00073
Cl35 -0.00025 -0.00054 -0.00059
Cl36 -0.00132 -0.00053 -0.00017
Br1 0.00036 0.00051 -0.00046
Br2 0.00004 0.00049 -0.00025
Br3 -0.00010 -0.00103 -0.00013
Br4 -0.00062 -0.00110 -0.00080
Br5 -0.00238 -0.00459 0.00377
Br6 0.00027 0.00005 -0.00035
Br7 0.00200 0.00053 0.00100
Br8 -0.00058 -0.00005 -0.00033

Cl33 moved by 0.01500 0.00000 0.00001; energy -82653.040690
Na1 -0.00133 -0.00003 0.00095
Na2 -0.00073 -0.00003 0.00168
Al1 0.00000 -0.00040 0.00011
Al2 -0.00056 0.00121 -0.00032
Al3 -0.00045 0.00040 0.00061
Al4 -0.00137 0.00164 -0.00222
Al5 -0.00082 -0.00045 0.00079
Al6 0.00124 -0.00007 0.00091
Ti1 -0.00147 0.00287 0.00083
Ti2 0.00342 0.00062 -0.00026
Ti3 0.00144 0.00069 -0.00068
Ti4 -0.00232 -0.00146 0.00150
Ti5 0.00076 -0.00006 0.00007
Ti6 0.14608 0.06330 -0.09657
Cl1 -0.00006 -0.00009 -0.00024
Cl2 0.00012 -0.00021 -0.00036
Cl3 0.00143 -0.00166 -0.00062
Cl4 -0.00081 -0.00043 -0.00146
Cl5 0.00050 0.00057 -0.00031
Cl6 -0.00009 0.00002 -0.00036
Cl7 -0.00094 -0.00052 -0.00027
Cl8 -0.00044 0.00085 0.00018
Cl9 -0.00117 0.00142 0.00045
Cl10 -0.00182 -0.00044 0.00000
Cl11 0.00068 -0.00079 -0.00133
Cl12 0.00079 -0.00065 0.00026
Cl13 0.00000 -0.00072 0.00020
Cl14 -0.00094 0.00022 0.00002
Cl15 0.00041 -0.00030 -0.00066
Cl16 0.00036 -0.00016 0.00014
Cl17 0.00080 -0.00134 -0.00057
Cl18 0.00074 0.00078 -0.00001
Cl19 0.00086 0.00067 -0.00021
Cl20 0.00170 0.00182 -0.00068
Cl21 0.00009 -0.00009 -0.00062
Cl22 0.00066 0.00100 0.00007
Cl23 -0.00003 0.00008 -0.00033
Cl24 0.00052 -0.00054 0.00172
Cl25 -0.00819 0.00279 -0.00744
Cl26 0.00009 -0.00050 0.00048
Cl27 0.00092 0.00032 -0.00026
Cl28 0.00721 -0.00594 -0.00254
Cl29 0.00188 0.00053 -0.00039
Cl30 0.00342 -0.00183 0.00376
Cl31 -0.00061 -0.00062 -0.00082
Cl32 -0.00059 0.00037 -0.00018
Cl33 -0.15895 -0.06543 0.09902
Cl34 0.00072 0.00000 -0.00050
Cl35 0.00062 -0.00098 -0.00076
Cl36 -0.00142 -0.00060 -0.00031
Br1 0.00098 0.00003 0.00029
Br2 0.00165 -0.00091 0.00280
Br3 -0.00003 -0.00118 0.00028
Br4 -0.00075 -0.00034 -0.00039
Br5 0.00078 -0.00043 0.00070
Br6 0.00553 0.00698 0.00422
Br7 -0.00013 0.00047 0.00055
Br8 -0.00032 -0.00045 -0.00090

Cl33 moved by -0.01500 0.00000 -0.00001; energy -82653.040742
Na1 -0.00137 -0.00042 0.00063
Na2 0.00039 0.00080 -0.00056
Al1 0.00102 -0.00083 -0.00001
Al2 -0.00010 0.00136 -0.00213
Al3 -0.00083 -0.00024 -0.00154
Al4 0.00209 -0.00097 0.00010
Al5 -0.00054 -0.00079 -0.00006
Al6 0.00091 0.00030 -0.00095
Ti1 0.00201 -0.00230 0.00041
Ti2 -0.00344 0.00052 -0.00038
Ti3 -0.00035 0.00223 0.00098
Ti4 0.00180 0.00165 -0.00152
Ti5 -0.00043 0.00087 0.00071
Ti6 -0.14168 -0.05855 0.09188
Cl1 -0.00025 -0.00019 0.00018
Cl2 0.00003 -0.00010 0.00031
Cl3 -0.00096 0.00138 0.00148
Cl4 -0.00066 0.00009 -0.00057
Cl5 0.00028 0.00051 -0.00001
Cl6 0.00026 -0.00067 0.00078
Cl7 -0.00092 -0.00095 -0.00067
Cl8 -0.00053 0.00092 0.00029
Cl9 -0.00023 0.00035 -0.00012
Cl10 0.00213 -0.00023 0.00112
Cl11 -0.00082 0.00072 0.00005
Cl12 0.00050 -0.00056 0.00003
Cl13 0.00039 0.00054 -0.00005
Cl14 -0.00032 0.00037 -0.00045
Cl15 -0.00030 0.00033 0.00080
Cl16 0.00017 0.00005 0.00085
Cl17 0.00020 -0.00075 -0.00039
Cl18 0.00101 0.00098 0.00021
Cl19 0.00065 0.00071 0.00001
Cl20 -0.00103 -0.00130 0.00085
Cl21 -0.00003 0.00019 0.00026
Cl22 0.00003 -0.00096 0.00013
Cl23 0.00001 -0.00013 -0.00004
Cl24 0.00041 -0.00052 0.00199
Cl25 0.00771 -0.00353 0.00694
Cl26 0.00030 -0.00042 0.00145
Cl27 -0.00064 0.00019 -0.00059
Cl28 -0.00668 0.00712 0.00408
Cl29 -0.00075 -0.00080 0.00021
Cl30 -0.00227 0.00132 -0.00252
Cl31 -0.00059 -0.00067 -0.00066
Cl32 -0.00072 -0.00015 -0.00017
Cl33 0.15163 0.06121 -0.09430
Cl34 0.00058 0.00014 -0.00004
Cl35 -0.00115 -0.00007 -0.00036
Cl36 -0.00132 -0.00061 -0.00004
Br1 -0.00018 0.00098 -0.00136
Br2 -0.00129 -0.00006 -0.00259
Br3 0.00011 -0.00123 0.00012
Br4 -0.00041 -0.00066 -0.00005
Br5 0.00123 -0.00090 -0.00033
Br6 -0.00495 -0.00688 -0.00490
Br7 0.00069 0.00049 0.00061
Br8 -0.00076 0.00010 -0.00006

Cl33 moved by -0.00060 0.01499 -0.00001; energy -82653.041578
Na1 -0.00133 -0.00018 0.00084
Na2 -0.00050 0.00016 0.00123
Al1 0.00030 -0.00061 0.00010
Al2 -0.00039 0.00129 -0.00074
Al3 -0.00059 0.00031 -0.00005
Al4 -0.00036 0.00102 -0.00144
Al5 -0.00071 -0.00059 0.00053
Al6 0.00116 -0.00003 0.00045
Ti1 0.00054 0.00211 0.00048
Ti2 0.00057 0.00126 0.00049
Ti3 0.00090 0.00074 -0.00011
Ti4 -0.00084 -0.00022 0.00021
Ti5 0.00033 0.00005 0.00020
Ti6 0.05285 0.04406 -0.03775
Cl1 -0.00012 -0.00014 -0.00015
Cl2 0.00010 -0.00018 -0.00019
Cl3 -0.00008 -0.00107 0.00052
Cl4 -0.00077 -0.00035 -0.00125
Cl5 0.00045 0.00057 -0.00024
Cl6 -0.00001 -0.00014 -0.00009
Cl7 -0.00083 -0.00069 -0.00033
Cl8 -0.00047 0.00089 0.00021
Cl9 -0.00096 0.00118 0.00032
Cl10 -0.00037 -0.00030 0.00044
Cl11 -0.00048 0.00102 0.00028
Cl12 0.00069 -0.00059 0.00017
Cl13 0.00004 -0.00060 0.00011
Cl14 -0.00065 0.00033 -0.00019
Cl15 0.00014 -0.00007 -0.00015
Cl16 0.00030 -0.00013 0.00031
Cl17 0.00065 -0.00119 -0.00054
Cl18 0.00083 0.00084 0.00006
Cl19 0.00079 0.00070 -0.00015
Cl20 0.00105 0.00115 -0.00031
Cl21 0.00006 0.00000 -0.00035
Cl22 0.00050 0.00048 0.00010
Cl23 -0.00001 0.00006 -0.00025
Cl24 0.00051 -0.00052 0.00176
Cl25 0.00069 0.00134 -0.00448
Cl26 0.00017 -0.00052 0.00078
Cl27 0.00039 0.00018 -0.00043
Cl28 -0.00070 -0.00920 0.00278
Cl29 0.00138 0.00139 -0.00102
Cl30 0.00047 -0.00062 0.00065
Cl31 -0.00061 -0.00064 -0.00077
Cl32 -0.00059 0.00032 -0.00017
Cl33 -0.05818 -0.04228 0.04197
Cl34 0.00067 0.00006 -0.00035
Cl35 0.00017 -0.00071 -0.00072
Cl36 -0.00140 -0.00061 -0.00024
Br1 0.00070 0.00023 -0.00014
Br2 -0.00046 -0.00054 -0.00098
Br3 -0.00004 -0.00124 0.00009
Br4 -0.00070 -0.00034 -0.00055
Br5 0.00088 -0.00056 0.00042
Br6 0.00434 0.00284 -0.00136
Br7 0.00016 0.00050 0.00058
Br8 -0.00054 -0.00022 -0.00053

Cl33 moved by 0.00060 -0.01499 0.00001; energy -82653.041582
Na1 -0.00137 -0.00027 0.00074
Na2 0.00017 0.00061 -0.00012
Al1 0.00072 -0.00061 -0.00001
Al2 -0.00028 0.00129 -0.00174
Al3 -0.00068 -0.00017 -0.00089
Al4 0.00108 -0.00034 -0.00070
Al5 -0.00065 -0.00065 0.00020
Al6 0.00098 0.00026 -0.00050
Ti1 -0.00001 -0.00151 0.00080
Ti2 -0.00060 -0.00016 -0.00121
Ti3 0.00018 0.00222 0.00043
Ti4 0.00037 0.00041 -0.00020
Ti5 0.00001 0.00077 0.00058
Ti6 -0.05392 -0.04362 0.03846
Cl1 -0.00019 -0.00015 0.00010
Cl2 0.00006 -0.00013 0.00014
Cl3 0.00060 0.00077 0.00029
Cl4 -0.00069 0.00002 -0.00078
Cl5 0.00034 0.00051 -0.00007
Cl6 0.00018 -0.00052 0.00051
Cl7 -0.00104 -0.00079 -0.00062
Cl8 -0.00051 0.00088 0.00026
Cl9 -0.00043 0.00057 0.00000
Cl10 0.00068 -0.00037 0.00070
Cl11 0.00034 -0.00104 -0.00152
Cl12 0.00059 -0.00062 0.00012
Cl13 0.00036 0.00044 0.00004
Cl14 -0.00061 0.00025 -0.00024
Cl15 -0.00002 0.00010 0.00029
Cl16 0.00023 0.00003 0.00069
Cl17 0.00035 -0.00089 -0.00042
Cl18 0.00092 0.00092 0.00014
Cl19 0.00072 0.00068 -0.00005
Cl20 -0.00036 -0.00058 0.00046
Cl21 -0.00001 0.00011 0.00000
Cl22 0.00019 -0.00046 0.00010
Cl23 -0.00001 -0.00012 -0.00012
Cl24 0.00042 -0.00055 0.00197
Cl25 -0.00091 -0.00210 0.00403
Cl26 0.00022 -0.00040 0.00116
Cl27 -0.00010 0.00033 -0.00040
Cl28 0.00116 0.01042 -0.00119
Cl29 -0.00032 -0.00173 0.00090
Cl30 0.00077 0.00007 0.00069
Cl31 -0.00060 -0.00066 -0.00072
Cl32 -0.00073 -0.00011 -0.00018
Cl33 0.05601 0.04245 -0.04276
Cl34 0.00063 0.00008 -0.00019
Cl35 -0.00069 -0.00034 -0.00040
Cl36 -0.00134 -0.00060 -0.00010
Br1 0.00010 0.00079 -0.00093
Br2 0.00076 -0.00039 0.00119
Br3 0.00013 -0.00117 0.00031
Br4 -0.00045 -0.00067 0.00012
Br5 0.00113 -0.00077 -0.00006
Br6 -0.00374 -0.00282 0.00057
Br7 0.00040 0.00046 0.00058
Br8 -0.00054 -0.00013 -0.00044

Cl33 moved by -0.00103 -0.00151 0.01489; energy -82653.041054
Na1 -0.00132 -0.00043 0.00061
Na2 0.00048 0.00085 -0.00075
Al1 0.00091 -0.00084 -0.00003
Al2 -0.00023 0.00135 -0.00232
Al3 -0.00083 -0.00015 -0.00181
Al4 0.00181 -0.00045 -0.00046
Al5 -0.00063 -0.00078 -0.00017
Al6 0.00091 0.00028 -0.00107
Ti1 0.00166 -0.00190 0.00077
Ti2 -0.00136 -0.00049 -0.00200
Ti3 0.00000 0.00216 0.00119
Ti4 0.00113 0.00141 -0.00120
Ti5 -0.00030 0.00096 0.00070
Ti6 -0.10547 -0.04874 0.09238
Cl1 -0.00022 -0.00018 0.00022
Cl2 0.00002 -0.00008 0.00035
Cl3 -0.00043 0.00122 0.00110
Cl4 -0.00067 0.00006 -0.00051
Cl5 0.00032 0.00050 0.00001
Cl6 0.00028 -0.00070 0.00083
Cl7 -0.00107 -0.00099 -0.00076
Cl8 -0.00052 0.00092 0.00030
Cl9 -0.00030 0.00043 -0.00010
Cl10 0.00127 -0.00042 0.00197
Cl11 -0.00075 0.00108 0.00010
Cl12 0.00052 -0.00056 0.00004
Cl13 0.00046 0.00083 -0.00010
Cl14 -0.00037 0.00036 -0.00042
Cl15 -0.00012 0.00023 0.00058
Cl16 0.00020 0.00008 0.00091
Cl17 0.00024 -0.00077 -0.00040
Cl18 0.00102 0.00099 0.00023
Cl19 0.00068 0.00069 0.00004
Cl20 0.00009 -0.00052 0.00073
Cl21 -0.00006 0.00019 0.00034
Cl22 0.00006 -0.00089 0.00012
Cl23 0.00001 -0.00012 -0.00002
Cl24 0.00038 -0.00061 0.00213
Cl25 -0.00145 -0.00460 0.00748
Cl26 0.00033 -0.00046 0.00153
Cl27 -0.00036 0.00027 -0.00032
Cl28 -0.00477 0.00762 0.00252
Cl29 -0.00052 -0.00167 0.00081
Cl30 0.00116 -0.00011 0.00098
Cl31 -0.00058 -0.00067 -0.00065
Cl32 -0.00076 -0.00024 -0.00018
Cl33 0.10972 0.05339 -0.09711
Cl34 0.00059 0.00015 -0.00001
Cl35 -0.00094 -0.00034 -0.00045
Cl36 -0.00131 -0.00060 -0.00001
Br1 -0.00012 0.00099 -0.00129
Br2 0.00143 -0.00061 0.00194
Br3 0.00004 -0.00117 -0.00003
Br4 -0.00031 -0.00083 0.00045
Br5 0.00123 -0.00094 -0.00038
Br6 -0.00098 -0.00569 -0.00924
Br7 0.00060 0.00049 0.00061
Br8 -0.00072 0.00005 -0.00014

Cl33 moved by 0.00103 0.00151 -0.01489; energy -82653.041056
Na1 -0.00138 -0.00002 0.00096
Na2 -0.00083 -0.00007 0.00186
Al1 0.00011 -0.00040 0.00012
Al2 -0.00044 0.00123 -0.00017
Al3 -0.00044 0.00030 0.00085
Al4 -0.00112 0.00118 -0.00175
Al5 -0.00073 -0.00046 0.00088
Al6 0.00124 -0.00005 0.00101
Ti1 -0.00108 0.00248 0.00051
Ti2 0.00131 0.00161 0.00127
Ti3 0.00109 0.00078 -0.00086
Ti4 -0.00159 -0.00123 0.00122
Ti5 0.00064 -0.00015 0.00008
Ti6 0.10886 0.05191 -0.09326
Cl1 -0.00009 -0.00011 -0.00028
Cl2 0.00013 -0.00022 -0.00040
Cl3 0.00093 -0.00151 -0.00028
Cl4 -0.00079 -0.00040 -0.00151
Cl5 0.00046 0.00059 -0.00032
Cl6 -0.00011 0.00004 -0.00041
Cl7 -0.00079 -0.00049 -0.00019
Cl8 -0.00046 0.00085 0.00017
Cl9 -0.00109 0.00133 0.00042
Cl10 -0.00094 -0.00026 -0.00073
Cl11 0.00058 -0.00112 -0.00137
Cl12 0.00076 -0.00064 0.00024
Cl13 -0.00005 -0.00099 0.00026
Cl14 -0.00089 0.00023 -0.00001
Cl15 0.00024 -0.00020 -0.00044
Cl16 0.00034 -0.00019 0.00009
Cl17 0.00077 -0.00131 -0.00056
Cl18 0.00072 0.00077 -0.00002
Cl19 0.00083 0.00069 -0.00023
Cl20 0.00062 0.00111 -0.00060
Cl21 0.00011 -0.00008 -0.00069
Cl22 0.00063 0.00091 0.00008
Cl23 -0.00003 0.00006 -0.00035
Cl24 0.00055 -0.00047 0.00161
Cl25 0.00127 0.00396 -0.00809
Cl26 0.00006 -0.00046 0.00042
Cl27 0.00066 0.00024 -0.00049
Cl28 0.00520 -0.00643 -0.00092
Cl29 0.00160 0.00136 -0.00097
Cl30 0.00008 -0.00045 0.00039
Cl31 -0.00062 -0.00062 -0.00083
Cl32 -0.00055 0.00046 -0.00017
Cl33 -0.11625 -0.05612 0.09787
Cl34 0.00071 0.00000 -0.00051
Cl35 0.00042 -0.00073 -0.00066
Cl36 -0.00143 -0.00061 -0.00033
Br1 0.00091 0.00004 0.00021
Br2 -0.00109 -0.00034 -0.00172
Br3 0.00004 -0.00123 0.00042
Br4 -0.00083 -0.00019 -0.00087
Br5 0.00078 -0.00039 0.00074
Br6 0.00145 0.00576 0.00863
Br7 -0.00004 0.00047 0.00055
Br8 -0.00037 -0.00040 -0.00083

Cl34 moved by 0.01500 0.00000 0.00001; energy -82653.041481
Na1 -0.00256 -0.00115 0.00145
Na2 -0.00032 0.00052 0.00052
Al1 0.00128 -0.00088 0.00078
Al2 0.00008 0.00177 -0.00134
Al3 -0.00033 -0.00119 -0.00232
Al4 0.00087 0.00071 -0.00081
Al5 0.03977 -0.03898 -0.06237
Al6 0.00105 0.00143 -0.00015
Ti1 -0.00007 0.00056 0.00131
Ti2 -0.00036 0.00071 -0.00071
Ti3 0.00038 0.00138 0.00036
Ti4 -0.00049 -0.00073 0.00066
Ti5 -0.00035 0.00013 -0.00089
Ti6 -0.00090 0.00066 0.00066
Cl1 -0.00034 -0.00019 0.00002
Cl2 0.00019 -0.00033 -0.00017
Cl3 0.00022 -0.00033 0.00039
Cl4 -0.00086 -0.00012 -0.00084
Cl5 -0.00230 -0.00002 -0.00012
Cl6 0.00016 -0.00061 0.00044
Cl7 -0.00091 -0.00075 -0.00049
Cl8 -0.00055 0.00117 0.00001
Cl9 -0.00065 0.00088 0.00014
Cl10 0.00040 -0.00032 0.00057
Cl11 0.00019 -0.00001 -0.00063
Cl12 0.00049 -0.00053 0.00005
Cl13 0.00018 -0.00017 0.00008
Cl14 -0.00053 0.00035 -0.00028
Cl15 -0.00004 0.00023 -0.00002
Cl16 0.00022 -0.00012 0.00053
Cl17 0.00025 -0.00084 -0.00076
Cl18 -0.00177 0.00219 0.00072
Cl19 0.00955 -0.00409 -0.00823
Cl20 0.00025 0.00045 -0.00019
Cl21 0.00318 0.00283 0.00062
Cl22 0.00049 0.00045 -0.00016
Cl23 0.00252 -0.00153 0.00147
Cl24 0.00031 -0.00070 0.00204
Cl25 -0.00013 -0.00038 -0.00024
Cl26 0.00055 -0.00056 0.00132
Cl27 -0.00008 -0.00006 -0.00064
Cl28 0.00030 0.00052 0.00076
Cl29 0.00077 -0.00012 -0.00011
Cl30 0.00053 -0.00031 0.00058
Cl31 0.00239 0.00055 0.00071
Cl32 0.00066 0.00055 0.00058
Cl33 -0.00073 -0.00025 -0.00058
Cl34 -0.05403 0.04109 0.06750
Cl35 -0.00029 -0.00067 -0.00065
Cl36 -0.00150 -0.00101 -0.00021
Br1 0.00030 0.00063 -0.00075
Br2 0.00012 -0.00042 0.00018
Br3 0.00003 -0.00114 0.00010
Br4 -0.00040 -0.00052 0.00005
Br5 0.00085 -0.00052 0.00044
Br6 0.00025 -0.00003 -0.00039
Br7 0.00204 0.00023 0.00011
Br8 -0.00028 -0.00038 -0.00102

Cl34 moved by -0.01500 0.00000 -0.00001; energy -82653.041465
Na1 -0.00014 0.00071 0.00012
Na2 -0.00002 0.00025 0.00059
Al1 -0.00030 -0.00037 -0.00066
Al2 -0.00075 0.00081 -0.00113
Al3 -0.00088 0.00134 0.00135
Al4 -0.00016 -0.00003 -0.00133
Al5 -0.04045 0.03837 0.06411
Al6 0.00111 -0.00118 0.00010
Ti1 0.00064 0.00006 -0.00004
Ti2 0.00034 0.00040 -0.00001
Ti3 0.00071 0.00156 -0.00004
Ti4 0.00000 0.00088 -0.00063
Ti5 0.00063 0.00067 0.00164
Ti6 -0.00060 0.00041 0.00034
Cl1 0.00003 -0.00009 -0.00008
Cl2 -0.00004 0.00002 0.00012
Cl3 0.00030 0.00001 0.00043
Cl4 -0.00062 -0.00022 -0.00119
Cl5 0.00311 0.00111 -0.00030
Cl6 0.00001 -0.00005 -0.00002
Cl7 -0.00095 -0.00073 -0.00045
Cl8 -0.00042 0.00059 0.00046
Cl9 -0.00074 0.00089 0.00019
Cl10 -0.00010 -0.00035 0.00057
Cl11 -0.00034 -0.00005 -0.00065
Cl12 0.00079 -0.00066 0.00023
Cl13 0.00022 0.00001 0.00007
Cl14 -0.00073 0.00024 -0.00015
Cl15 0.00015 -0.00020 0.00017
Cl16 0.00032 0.00002 0.00047
Cl17 0.00077 -0.00124 -0.00020
Cl18 0.00349 -0.00050 -0.00056
Cl19 -0.00818 0.00557 0.00818
Cl20 0.00046 0.00014 0.00033
Cl21 -0.00303 -0.00262 -0.00095
Cl22 0.00021 -0.00041 0.00036
Cl23 -0.00246 0.00142 -0.00178
Cl24 0.00061 -0.00037 0.00168
Cl25 -0.00015 -0.00036 -0.00021
Cl26 -0.00017 -0.00035 0.00062
Cl27 0.00038 0.00057 -0.00019
Cl28 0.00012 0.00072 0.00084
Cl29 0.00033 -0.00014 -0.00007
Cl30 0.00071 -0.00024 0.00076
Cl31 -0.00369 -0.00192 -0.00220
Cl32 -0.00202 -0.00031 -0.00095
Cl33 -0.00087 -0.00030 -0.00047
Cl34 0.05471 -0.04158 -0.06903
Cl35 -0.00024 -0.00038 -0.00047
Cl36 -0.00124 -0.00021 -0.00014
Br1 0.00049 0.00040 -0.00033
Br2 0.00019 -0.00052 0.00003
Br3 0.00006 -0.00126 0.00030
Br4 -0.00075 -0.00050 -0.00047
Br5 0.00116 -0.00081 -0.00007
Br6 0.00027 0.00005 -0.00032
Br7 -0.00143 0.00071 0.00102
Br8 -0.00079 0.00004 0.00005

Cl34 moved by -0.00060 0.01499 -0.00001; energy -82653.041288
Na1 -0.00083 0.00085 0.00045
Na2 -0.00020 -0.00011 0.00045
Al1 0.00081 0.00028 0.00010
Al2 -0.00075 -0.00106 -0.00119
Al3 -0.00648 -0.00031 -0.00003
Al4 0.00024 -0.00048 -0.00177
Al5 -0.04200 0.06331 0.08780
Al6 0.00205 -0.00099 0.00049
Ti1 0.00056 -0.00032 -0.00019
Ti2 0.00003 -0.00023 0.00047
Ti3 0.00058 0.00180 -0.00034
Ti4 -0.00038 0.00273 0.00040
Ti5 0.00011 0.00232 -0.00107
Ti6 -0.00077 0.00029 -0.00004
Cl1 -0.00003 0.00017 -0.00012
Cl2 -0.00006 0.00019 0.00003
Cl3 0.00039 0.00031 0.00042
Cl4 0.00021 0.00082 -0.00101
Cl5 -0.00015 -0.00187 -0.00094
Cl6 -0.00014 0.00004 -0.00013
Cl7 -0.00092 -0.00075 -0.00042
Cl8 -0.00062 0.00042 0.00006
Cl9 -0.00071 0.00085 0.00021
Cl10 0.00010 -0.00032 0.00054
Cl11 -0.00032 -0.00002 -0.00066
Cl12 0.00064 -0.00084 0.00030
Cl13 0.00034 0.00042 0.00005
Cl14 -0.00078 0.00016 -0.00007
Cl15 0.00061 0.00044 -0.00205
Cl16 0.00019 0.00055 0.00063
Cl17 0.00062 -0.00135 -0.00035
Cl18 0.00453 0.01132 0.00779
Cl19 -0.00423 -0.00025 0.00397
Cl20 0.00042 0.00014 0.00016
Cl21 0.00263 0.00071 -0.00096
Cl22 0.00000 -0.00114 0.00050
Cl23 -0.00161 0.00036 -0.00131
Cl24 0.00047 0.00012 0.00146
Cl25 -0.00008 -0.00044 0.00003
Cl26 0.00090 -0.00087 0.00153
Cl27 0.00018 0.00068 -0.00010
Cl28 0.00010 0.00076 0.00088
Cl29 0.00055 -0.00020 -0.00003
Cl30 0.00065 -0.00016 0.00089
Cl31 0.00200 -0.00024 0.00051
Cl32 -0.00122 -0.00111 -0.00047
Cl33 -0.00087 -0.00029 -0.00045
Cl34 0.04484 -0.07736 -0.09681
Cl35 -0.00035 -0.00022 -0.00041
Cl36 -0.00132 0.00125 -0.00037
Br1 0.00051 0.00038 -0.00028
Br2 0.00024 -0.00057 -0.00008
Br3 0.00013 -0.00134 0.00042
Br4 -0.00074 -0.00026 -0.00079
Br5 0.00083 -0.00047 0.00060
Br6 0.00037 0.00019 -0.00022
Br7 -0.00034 0.00041 0.00066
Br8 -0.00091 0.00132 0.00090

Cl34 moved by 0.00060 -0.01499 0.00001; energy -82653.041289
Na1 -0.00187 -0.00131 0.00114
Na2 -0.00014 0.00089 0.00067
Al1 0.00017 -0.00155 0.00002
Al2 0.00009 0.00366 -0.00127
Al3 0.00517 0.00050 -0.00089
Al4 0.00049 0.00117 -0.00038
Al5 0.03930 -0.06424 -0.08401
Al6 0.00008 0.00121 -0.00055
Ti1 0.00001 0.00094 0.00147
Ti2 -0.00004 0.00135 -0.00120
Ti3 0.00051 0.00113 0.00066
Ti4 -0.00011 -0.00257 -0.00042
Ti5 0.00022 -0.00154 0.00186
Ti6 -0.00073 0.00079 0.00103
Cl1 -0.00029 -0.00045 0.00006
Cl2 0.00022 -0.00049 -0.00008
Cl3 0.00012 -0.00064 0.00039
Cl4 -0.00167 -0.00116 -0.00103
Cl5 0.00096 0.00297 0.00051
Cl6 0.00031 -0.00069 0.00056
Cl7 -0.00095 -0.00072 -0.00053
Cl8 -0.00035 0.00135 0.00041
Cl9 -0.00069 0.00091 0.00012
Cl10 0.00020 -0.00035 0.00060
Cl11 0.00016 -0.00004 -0.00062
Cl12 0.00064 -0.00035 -0.00002
Cl13 0.00006 -0.00060 0.00010
Cl14 -0.00048 0.00043 -0.00037
Cl15 -0.00050 -0.00037 0.00216
Cl16 0.00034 -0.00066 0.00036
Cl17 0.00040 -0.00073 -0.00062
Cl18 -0.00275 -0.00935 -0.00740
Cl19 0.00576 0.00158 -0.00417
Cl20 0.00030 0.00045 -0.00002
Cl21 -0.00255 -0.00060 0.00060
Cl22 0.00070 0.00119 -0.00029
Cl23 0.00161 -0.00040 0.00096
Cl24 0.00046 -0.00120 0.00227
Cl25 -0.00021 -0.00030 -0.00048
Cl26 -0.00051 -0.00005 0.00041
Cl27 0.00010 -0.00017 -0.00073
Cl28 0.00032 0.00048 0.00072
Cl29 0.00054 -0.00006 -0.00014
Cl30 0.00058 -0.00039 0.00045
Cl31 -0.00326 -0.00105 -0.00201
Cl32 -0.00008 0.00135 0.00013
Cl33 -0.00072 -0.00026 -0.00059
Cl34 -0.04224 0.07709 0.09318
Cl35 -0.00017 -0.00084 -0.00070
Cl36 -0.00141 -0.00253 0.00006
Br1 0.00028 0.00065 -0.00080
Br2 0.00006 -0.00037 0.00029
Br3 -0.00004 -0.00106 -0.00003
Br4 -0.00041 -0.00075 0.00037
Br5 0.00118 -0.00086 -0.00024
Br6 0.00014 -0.00016 -0.00049
Br7 0.00091 0.00055 0.00049
Br8 -0.00017 -0.00174 -0.00192

Cl34 moved by -0.00103 -0.00151 0.01489; energy -82653.040666
Na1 -0.00055 0.00031 0.00052
Na2 -0.00011 0.00023 0.00058
Al1 0.00581 0.00350 -0.00359
Al2 -0.00025 0.00096 -0.00046
Al3 -0.00400 -0.00002 0.00207
Al4 0.00010 -0.00009 -0.00167
Al5 -0.06505 0.08213 0.14636
Al6 0.00121 0.00027 0.00127
Ti1 0.00083 -0.00022 -0.00102
Ti2 0.00015 0.00025 0.00027
Ti3 0.00048 0.00199 -0.00191
Ti4 0.00042 0.00108 -0.00241
Ti5 0.00011 -0.00074 0.00034
Ti6 -0.00057 0.00020 -0.00053
Cl1 -0.00012 -0.00009 -0.00022
Cl2 0.00015 -0.00016 -0.00049
Cl3 0.00034 0.00019 0.00045
Cl4 -0.00019 0.00023 -0.00127
Cl5 -0.00291 -0.00097 0.01739
Cl6 0.00001 -0.00032 -0.00007
Cl7 -0.00067 -0.00041 0.00002
Cl8 -0.00146 0.00004 0.00013
Cl9 -0.00083 0.00091 0.00039
Cl10 0.00000 -0.00034 0.00054
Cl11 -0.00048 -0.00002 -0.00064
Cl12 0.00059 -0.00199 0.00153
Cl13 0.00028 0.00017 0.00005
Cl14 -0.00106 -0.00001 0.00019
Cl15 -0.00021 -0.00079 0.00182
Cl16 0.00030 0.00004 0.00015
Cl17 -0.00075 -0.00088 0.00041
Cl18 0.00260 0.00628 0.00101
Cl19 -0.00508 0.00398 0.00167
Cl20 0.00075 -0.00022 0.00107
Cl21 -0.00006 -0.00097 -0.00207
Cl22 0.00016 -0.00074 0.00133
Cl23 0.00095 -0.00104 -0.00017
Cl24 0.00045 -0.00031 0.00165
Cl25 -0.00005 -0.00050 0.00016
Cl26 0.00048 -0.00025 0.00060
Cl27 0.00023 0.00059 -0.00018
Cl28 -0.00004 0.00094 0.00098
Cl29 0.00003 -0.00017 0.00001
Cl30 0.00070 -0.00020 0.00094
Cl31 -0.00033 -0.00021 -0.00165
Cl32 0.00072 0.00015 0.00036
Cl33 -0.00102 -0.00036 -0.00030
Cl34 0.07007 -0.08975 -0.16810
Cl35 -0.00028 -0.00041 -0.00042
Cl36 -0.00131 -0.00103 0.00006
Br1 0.00065 0.00019 0.00009
Br2 0.00022 -0.00058 -0.00004
Br3 0.00026 -0.00178 0.00105
Br4 -0.00077 -0.00035 -0.00060
Br5 0.00077 -0.00037 0.00083
Br6 0.00042 0.00025 -0.00015
Br7 -0.00089 0.00056 0.00070
Br8 -0.00112 0.00088 0.00100

Cl34 moved by 0.00103 0.00151 -0.01489; energy -82653.040707
Na1 -0.00214 -0.00076 0.00108
Na2 -0.00023 0.00054 0.00054
Al1 -0.00474 -0.00469 0.00369
Al2 -0.00043 0.00159 -0.00201
Al3 0.00276 0.00019 -0.00301
Al4 0.00062 0.00078 -0.00046
Al5 0.05986 -0.07777 -0.13932
Al6 0.00096 -0.00008 -0.00132
Ti1 -0.00026 0.00084 0.00230
Ti2 -0.00017 0.00086 -0.00101
Ti3 0.00061 0.00095 0.00224
Ti4 -0.00091 -0.00094 0.00243
Ti5 0.00022 0.00158 0.00040
Ti6 -0.00092 0.00087 0.00153
Cl1 -0.00018 -0.00019 0.00016
Cl2 0.00000 -0.00014 0.00044
Cl3 0.00018 -0.00052 0.00037
Cl4 -0.00127 -0.00058 -0.00076
Cl5 0.00366 0.00206 -0.01725
Cl6 0.00015 -0.00033 0.00048
Cl7 -0.00120 -0.00107 -0.00096
Cl8 0.00048 0.00172 0.00033
Cl9 -0.00056 0.00085 -0.00006
Cl10 0.00030 -0.00032 0.00060
Cl11 0.00032 -0.00004 -0.00064
Cl12 0.00069 0.00078 -0.00123
Cl13 0.00012 -0.00034 0.00011
Cl14 -0.00020 0.00060 -0.00063
Cl15 0.00032 0.00087 -0.00171
Cl16 0.00023 -0.00014 0.00086
Cl17 0.00174 -0.00120 -0.00137
Cl18 -0.00087 -0.00453 -0.00085
Cl19 0.00659 -0.00258 -0.00192
Cl20 -0.00004 0.00082 -0.00094
Cl21 0.00009 0.00105 0.00173
Cl22 0.00054 0.00081 -0.00122
Cl23 -0.00097 0.00099 -0.00021
Cl24 0.00048 -0.00075 0.00206
Cl25 -0.00024 -0.00024 -0.00062
Cl26 -0.00010 -0.00067 0.00133
Cl27 0.00006 -0.00008 -0.00065
Cl28 0.00046 0.00030 0.00063
Cl29 0.00107 -0.00009 -0.00019
Cl30 0.00054 -0.00034 0.00039
Cl31 -0.00084 -0.00109 0.00021
Cl32 -0.00206 0.00008 -0.00071
Cl33 -0.00057 -0.00018 -0.00075
Cl34 -0.06494 0.08423 0.16099
Cl35 -0.00025 -0.00065 -0.00070
Cl36 -0.00142 -0.00018 -0.00039
Br1 0.00014 0.00083 -0.00117
Br2 0.00008 -0.00035 0.00025
Br3 -0.00018 -0.00063 -0.00065
Br4 -0.00038 -0.00067 0.00018
Br5 0.00124 -0.00096 -0.00046
Br6 0.00009 -0.00022 -0.00056
Br7 0.00149 0.00039 0.00045
Br8 0.00005 -0.00125 -0.00198

Cl35 moved by 0.01500 0.00000 0.00001; energy -82653.041292
Na1 -0.00137 0.00002 0.00069
Na2 0.00415 0.00198 0.00415
Al1 0.00111 0.00023 0.00021
Al2 0.00302 -0.00222 0.00370
Al3 -0.00100 0.00040 -0.00043
Al4 0.05874 -0.07166 -0.02061
Al5 -0.00038 -0.00008 0.00026
Al6 0.00006 0.00017 -0.00125
Ti1 -0.00010 0.00024 0.00043
Ti2 -0.00007 0.00043 -0.00005
Ti3 -0.00035 0.00232 0.00077
Ti4 -0.00056 0.00041 -0.00016
Ti5 0.00009 0.00052 0.00056
Ti6 -0.00189 -0.00183 0.00200
Cl1 -0.00238 0.00021 0.00013
Cl2 0.00019 -0.00008 0.00020
Cl3 0.00027 -0.00005 0.00041
Cl4 -0.00026 -0.00018 -0.00100
Cl5 0.00023 0.00033 0.00002
Cl6 0.00121 -0.00094 0.00130
Cl7 -0.00115 -0.00101 -0.00073
Cl8 -0.00067 0.00041 0.00020
Cl9 0.00124 -0.00234 -0.00164
Cl10 0.00023 -0.00032 0.00056
Cl11 0.00021 0.00001 -0.00064
Cl12 0.00059 -0.00037 0.00021
Cl13 0.00021 0.00000 0.00003
Cl14 -0.00030 0.00053 -0.00046
Cl15 0.00008 -0.00001 0.00002
Cl16 0.00003 0.00012 -0.00069
Cl17 0.00045 -0.00129 -0.00057
Cl18 0.00085 0.00066 0.00011
Cl19 0.00065 0.00060 -0.00004
Cl20 0.00049 0.00017 0.00032
Cl21 0.00009 -0.00003 -0.00024
Cl22 0.00031 -0.00013 0.00009
Cl23 0.00011 -0.00012 -0.00001
Cl24 0.00953 -0.00261 -0.00988
Cl25 0.00170 0.00098 -0.00151
Cl26 0.00028 -0.00061 0.00110
Cl27 -0.00402 0.00182 0.00040
Cl28 -0.00009 0.00122 0.00088
Cl29 0.00076 -0.00013 -0.00011
Cl30 0.00452 -0.00916 0.00281
Cl31 -0.00061 -0.00064 -0.00077
Cl32 -0.00068 0.00004 -0.00019
Cl33 0.00008 0.00019 -0.00110
Cl34 0.00063 -0.00002 -0.00029
Cl35 -0.07831 0.08278 0.02215
Cl36 -0.00082 0.00023 -0.00025
Br1 0.00094 0.00057 0.00054
Br2 0.00020 -0.00050 -0.00005
Br3 0.00015 -0.00140 0.00050
Br4 -0.00063 -0.00043 -0.00035
Br5 0.00106 -0.00071 0.00006
Br6 0.00146 0.00095 -0.00187
Br7 0.00034 0.00048 0.00057
Br8 -0.00054 -0.00016 -0.00044

Cl35 moved by -0.01500 0.00000 -0.00001; energy -82653.041303
Na1 -0.00133 -0.00047 0.00090
Na2 -0.00476 -0.00132 -0.00337
Al1 -0.00010 -0.00146 -0.00012
Al2 -0.00365 0.00478 -0.00616
Al3 -0.00027 -0.00024 -0.00051
Al4 -0.05725 0.06934 0.01758
Al5 -0.00098 -0.00116 0.00046
Al6 0.00210 0.00005 0.00123
Ti1 0.00068 0.00037 0.00084
Ti2 0.00005 0.00068 -0.00068
Ti3 0.00146 0.00061 -0.00047
Ti4 0.00007 -0.00024 0.00018
Ti5 0.00025 0.00029 0.00022
Ti6 0.00038 0.00293 -0.00104
Cl1 0.00206 -0.00050 -0.00015
Cl2 -0.00004 -0.00023 -0.00026
Cl3 0.00025 -0.00027 0.00040
Cl4 -0.00121 -0.00016 -0.00103
Cl5 0.00055 0.00075 -0.00033
Cl6 -0.00107 0.00030 -0.00090
Cl7 -0.00071 -0.00046 -0.00021
Cl8 -0.00030 0.00135 0.00028
Cl9 -0.00266 0.00417 0.00201
Cl10 0.00008 -0.00035 0.00058
Cl11 -0.00038 -0.00007 -0.00064
Cl12 0.00070 -0.00083 0.00009
Cl13 0.00019 -0.00017 0.00012
Cl14 -0.00097 0.00006 0.00003
Cl15 0.00005 0.00004 0.00012
Cl16 0.00051 -0.00022 0.00168
Cl17 0.00056 -0.00079 -0.00040
Cl18 0.00089 0.00110 0.00009
Cl19 0.00086 0.00078 -0.00016
Cl20 0.00022 0.00042 -0.00018
Cl21 -0.00004 0.00014 -0.00012
Cl22 0.00038 0.00017 0.00011
Cl23 -0.00014 0.00006 -0.00036
Cl24 -0.00842 0.00145 0.01339
Cl25 -0.00205 -0.00177 0.00110
Cl26 0.00011 -0.00031 0.00084
Cl27 0.00431 -0.00118 -0.00114
Cl28 0.00052 0.00001 0.00072
Cl29 0.00033 -0.00013 -0.00006
Cl30 -0.00330 0.00852 -0.00146
Cl31 -0.00059 -0.00066 -0.00072
Cl32 -0.00063 0.00018 -0.00015
Cl33 -0.00168 -0.00074 0.00006
Cl34 0.00068 0.00016 -0.00024
Cl35 0.07721 -0.08067 -0.02203
Cl36 -0.00193 -0.00144 -0.00009
Br1 -0.00014 0.00046 -0.00160
Br2 0.00010 -0.00044 0.00026
Br3 -0.00007 -0.00100 -0.00012
Br4 -0.00052 -0.00059 -0.00007
Br5 0.00095 -0.00062 0.00031
Br6 -0.00094 -0.00094 0.00118
Br7 0.00022 0.00048 0.00058
Br8 -0.00054 -0.00019 -0.00053

Cl35 moved by -0.00060 0.01499 -0.00001; energy -82653.040677
Na1 -0.00134 -0.00118 0.00102
Na2 0.00225 0.00539 0.00484
Al1 0.00044 -0.00354 0.00037
Al2 -0.00246 0.00415 -0.00259
Al3 -0.00058 -0.00019 -0.00110
Al4 -0.06982 0.12688 0.03331
Al5 -0.00003 -0.00214 0.00048
Al6 0.00138 -0.00027 0.00137
Ti1 0.00010 0.00166 -0.00012
Ti2 -0.00020 0.00132 -0.00096
Ti3 0.00182 -0.00032 -0.00087
Ti4 -0.00002 -0.00069 0.00017
Ti5 0.00019 -0.00006 0.00017
Ti6 -0.00055 0.00262 0.00166
Cl1 0.00087 -0.00103 -0.00127
Cl2 0.00010 -0.00029 -0.00038
Cl3 0.00002 -0.00093 0.00035
Cl4 -0.00065 -0.00025 -0.00084
Cl5 0.00057 0.00122 -0.00080
Cl6 -0.00064 0.00007 -0.00082
Cl7 -0.00045 -0.00013 0.00006
Cl8 -0.00043 0.00249 0.00007
Cl9 -0.00445 0.00589 0.00319
Cl10 0.00029 -0.00034 0.00057
Cl11 0.00018 -0.00008 -0.00064
Cl12 0.00082 0.00111 -0.00001
Cl13 0.00006 -0.00053 0.00005
Cl14 -0.00102 0.00002 0.00007
Cl15 0.00002 0.00009 0.00019
Cl16 0.00051 -0.00041 0.00083
Cl17 0.00022 -0.00009 -0.00032
Cl18 0.00080 0.00125 0.00012
Cl19 0.00038 0.00143 0.00000
Cl20 0.00019 0.00050 -0.00027
Cl21 -0.00007 0.00025 0.00012
Cl22 0.00046 0.00043 0.00013
Cl23 -0.00004 0.00031 -0.00037
Cl24 -0.00240 -0.00281 0.00569
Cl25 0.00026 -0.00054 -0.00029
Cl26 0.00034 -0.00015 0.00102
Cl27 -0.00046 0.01311 0.01014
Cl28 0.00087 0.00003 0.00043
Cl29 0.00039 -0.00009 -0.00006
Cl30 -0.00724 0.00637 -0.00172
Cl31 -0.00063 -0.00059 -0.00076
Cl32 -0.00056 0.00039 -0.00012
Cl33 -0.00128 -0.00049 -0.00036
Cl34 0.00051 0.00038 -0.00012
Cl35 0.08180 -0.15570 -0.05037
Cl36 -0.00162 -0.00120 -0.00015
Br1 0.00072 -0.00007 0.00029
Br2 0.00008 -0.00044 0.00027
Br3 -0.00019 -0.00081 -0.00040
Br4 -0.00031 -0.00087 0.00021
Br5 0.00096 -0.00058 0.00037
Br6 0.00021 -0.00089 -0.00211
Br7 0.00025 0.00048 0.00059
Br8 -0.00062 -0.00011 -0.00031

Cl35 moved by 0.00060 -0.01499 0.00001; energy -82653.040657
Na1 -0.00136 0.00073 0.00057
Na2 -0.00263 -0.00456 -0.00378
Al1 0.00057 0.00229 -0.00027
Al2 0.00180 -0.00155 0.00010
Al3 -0.00070 0.00032 0.00016
Al4 0.07624 -0.13300 -0.03817
Al5 -0.00134 0.00089 0.00026
Al6 0.00077 0.00051 -0.00141
Ti1 0.00047 -0.00105 0.00138
Ti2 0.00018 -0.00021 0.00024
Ti3 -0.00071 0.00325 0.00116
Ti4 -0.00047 0.00085 -0.00015
Ti5 0.00015 0.00088 0.00062
Ti6 -0.00096 -0.00160 -0.00064
Cl1 -0.00119 0.00073 0.00125
Cl2 0.00005 -0.00002 0.00033
Cl3 0.00049 0.00061 0.00046
Cl4 -0.00082 -0.00007 -0.00119
Cl5 0.00022 -0.00013 0.00049
Cl6 0.00081 -0.00073 0.00124
Cl7 -0.00140 -0.00133 -0.00100
Cl8 -0.00055 -0.00068 0.00038
Cl9 0.00292 -0.00397 -0.00276
Cl10 0.00001 -0.00033 0.00057
Cl11 -0.00034 0.00002 -0.00063
Cl12 0.00048 -0.00227 0.00030
Cl13 0.00034 0.00037 0.00010
Cl14 -0.00025 0.00056 -0.00050
Cl15 0.00010 -0.00006 -0.00006
Cl16 0.00003 0.00031 0.00017
Cl17 0.00078 -0.00199 -0.00064
Cl18 0.00095 0.00051 0.00009
Cl19 0.00113 -0.00005 -0.00020
Cl20 0.00052 0.00010 0.00041
Cl21 0.00012 -0.00014 -0.00048
Cl22 0.00023 -0.00039 0.00007
Cl23 0.00002 -0.00037 0.00000
Cl24 0.00327 0.00177 -0.00191
Cl25 -0.00054 -0.00019 -0.00019
Cl26 0.00005 -0.00076 0.00092
Cl27 0.00076 -0.01285 -0.01121
Cl28 -0.00046 0.00123 0.00117
Cl29 0.00070 -0.00017 -0.00012
Cl30 0.00860 -0.00699 0.00309
Cl31 -0.00058 -0.00070 -0.00072
Cl32 -0.00075 -0.00017 -0.00022
Cl33 -0.00030 -0.00005 -0.00070
Cl34 0.00080 -0.00024 -0.00041
Cl35 -0.08796 0.16145 0.05208
Cl36 -0.00113 -0.00002 -0.00019
Br1 0.00007 0.00109 -0.00137
Br2 0.00023 -0.00050 -0.00006
Br3 0.00026 -0.00158 0.00078
Br4 -0.00084 -0.00014 -0.00064
Br5 0.00105 -0.00075 0.00000
Br6 0.00032 0.00094 0.00138
Br7 0.00031 0.00048 0.00056
Br8 -0.00046 -0.00024 -0.00065

Cl35 moved by -0.00103 -0.00151 0.01489; energy -82653.041570
Na1 -0.00139 -0.00039 0.00106
Na2 0.00378 0.00361 0.00735
Al1 0.00059 -0.00094 0.00088
Al2 0.00165 0.00247 -0.00380
Al3 -0.00057 -0.00078 -0.00048
Al4 -0.01771 0.02970 0.02232
Al5 -0.00038 -0.00122 0.00038
Al6 0.00161 0.00053 0.00000
Ti1 0.00018 0.00090 -0.00095
Ti2 -0.00018 0.00060 -0.00164
Ti3 0.00071 0.00117 0.00021
Ti4 -0.00028 0.00008 -0.00066
Ti5 0.00011 0.00036 -0.00042
Ti6 0.00054 0.00207 0.00164
Cl1 -0.00127 -0.00096 0.00535
Cl2 0.00007 -0.00026 0.00006
Cl3 0.00013 -0.00049 0.00047
Cl4 -0.00074 0.00038 -0.00089
Cl5 0.00042 0.00075 -0.00046
Cl6 0.00011 -0.00058 0.00005
Cl7 -0.00085 -0.00066 -0.00040
Cl8 -0.00053 0.00068 0.00008
Cl9 -0.00209 0.00308 0.00105
Cl10 0.00025 -0.00034 0.00064
Cl11 0.00008 -0.00003 -0.00058
Cl12 0.00057 -0.00036 -0.00013
Cl13 0.00022 -0.00009 0.00026
Cl14 -0.00064 0.00026 -0.00021
Cl15 -0.00006 0.00016 0.00039
Cl16 -0.00012 0.00013 0.00131
Cl17 0.00049 -0.00102 -0.00068
Cl18 0.00089 0.00111 0.00009
Cl19 0.00057 0.00097 -0.00002
Cl20 0.00046 0.00015 0.00035
Cl21 -0.00003 0.00024 -0.00001
Cl22 0.00036 0.00005 0.00012
Cl23 -0.00014 -0.00025 -0.00023
Cl24 -0.00711 0.00178 0.00608
Cl25 -0.00074 -0.00014 -0.00103
Cl26 0.00024 -0.00023 0.00074
Cl27 -0.00017 0.00942 0.00079
Cl28 0.00048 0.00013 0.00075
Cl29 0.00057 -0.00014 -0.00005
Cl30 0.00513 -0.00556 -0.00083
Cl31 -0.00046 -0.00083 -0.00035
Cl32 -0.00064 0.00018 -0.00013
Cl33 -0.00101 -0.00046 -0.00043
Cl34 0.00058 0.00019 -0.00013
Cl35 0.01907 -0.04057 -0.04400
Cl36 -0.00196 -0.00115 -0.00014
Br1 0.00142 0.00017 0.00179
Br2 -0.00001 -0.00026 0.00063
Br3 -0.00003 -0.00108 -0.00005
Br4 -0.00035 -0.00080 0.00029
Br5 0.00088 -0.00052 0.00051
Br6 -0.00222 -0.00181 0.00235
Br7 0.00031 0.00047 0.00059
Br8 -0.00079 0.00015 0.00014

Cl35 moved by 0.00103 0.00151 -0.01489; energy -82653.041587
Na1 -0.00131 -0.00006 0.00052
Na2 -0.00442 -0.00296 -0.00643
Al1 0.00044 -0.00030 -0.00076
Al2 -0.00234 0.00012 0.00130
Al3 -0.00070 0.00093 -0.00047
Al4 0.01817 -0.02869 -0.02383
Al5 -0.00098 -0.00003 0.00035
Al6 0.00054 -0.00030 -0.00005
Ti1 0.00040 -0.00027 0.00220
Ti2 0.00016 0.00052 0.00091
Ti3 0.00039 0.00176 0.00009
Ti4 -0.00020 0.00009 0.00068
Ti5 0.00022 0.00045 0.00119
Ti6 -0.00202 -0.00097 -0.00062
Cl1 0.00097 0.00069 -0.00560
Cl2 0.00008 -0.00004 -0.00011
Cl3 0.00038 0.00016 0.00034
Cl4 -0.00072 -0.00071 -0.00114
Cl5 0.00037 0.00033 0.00014
Cl6 0.00006 -0.00008 0.00036
Cl7 -0.00101 -0.00081 -0.00054
Cl8 -0.00045 0.00109 0.00038
Cl9 0.00067 -0.00127 -0.00072
Cl10 0.00005 -0.00033 0.00050
Cl11 -0.00024 -0.00004 -0.00070
Cl12 0.00070 -0.00084 0.00041
Cl13 0.00017 -0.00008 -0.00011
Cl14 -0.00063 0.00033 -0.00022
Cl15 0.00018 -0.00013 -0.00025
Cl16 0.00066 -0.00024 -0.00030
Cl17 0.00052 -0.00106 -0.00028
Cl18 0.00085 0.00065 0.00012
Cl19 0.00093 0.00041 -0.00018
Cl20 0.00025 0.00044 -0.00022
Cl21 0.00008 -0.00013 -0.00034
Cl22 0.00033 -0.00001 0.00007
Cl23 0.00012 0.00019 -0.00014
Cl24 0.00814 -0.00290 -0.00234
Cl25 0.00045 -0.00060 0.00057
Cl26 0.00015 -0.00069 0.00120
Cl27 0.00045 -0.00895 -0.00156
Cl28 -0.00005 0.00110 0.00085
Cl29 0.00052 -0.00012 -0.00012
Cl30 -0.00390 0.00503 0.00213
Cl31 -0.00075 -0.00046 -0.00113
Cl32 -0.00068 0.00004 -0.00022
Cl33 -0.00059 -0.00010 -0.00062
Cl34 0.00072 -0.00004 -0.00040
Cl35 -0.01906 0.03936 0.04242
Cl36 -0.00079 -0.00006 -0.00020
Br1 -0.00058 0.00086 -0.00279
Br2 0.00031 -0.00068 -0.00042
Br3 0.00011 -0.00132 0.00044
Br4 -0.00080 -0.00022 -0.00071
Br5 0.00113 -0.00081 -0.00014
Br6 0.00265 0.00177 -0.00295
Br7 0.00025 0.00048 0.00057
Br8 -0.00029 -0.00050 -0.00110

Cl36 moved by 0.01500 0.00000 0.00001; energy -82653.040900
Na1 -0.00244 -0.00088 -0.00017
Na2 -0.00252 0.00127 0.00184
Al1 0.00091 0.00020 0.00022
Al2 0.01678 0.01118 0.00065
Al3 -0.00004 -0.00078 -0.00047
Al4 -0.00125 -0.00064 0.00098
Al5 -0.00067 -0.00125 0.00043
Al6 0.06752 -0.00258 0.00035
Ti1 0.00107 0.00025 0.00029
Ti2 -0.00081 0.00093 -0.00102
Ti3 0.00043 0.00129 -0.00056
Ti4 0.00002 -0.00023 -0.00016
Ti5 -0.00071 0.00027 0.00055
Ti6 -0.00096 0.00062 0.00019
Cl1 0.01727 0.01081 -0.00049
Cl2 0.01259 -0.00460 -0.00704
Cl3 0.00024 -0.00025 0.00043
Cl4 -0.00087 0.00002 -0.00107
Cl5 0.00023 0.00048 -0.00013
Cl6 0.01206 -0.00447 0.00851
Cl7 -0.00079 -0.00055 -0.00029
Cl8 0.00158 -0.00020 -0.00058
Cl9 -0.00073 0.00107 0.00032
Cl10 0.00050 -0.00040 0.00049
Cl11 -0.00061 -0.00007 -0.00069
Cl12 0.00061 -0.00079 0.00004
Cl13 0.00037 -0.00022 0.00004
Cl14 -0.00074 0.00023 -0.00009
Cl15 -0.00003 0.00015 0.00028
Cl16 -0.00227 0.00317 0.00235
Cl17 0.00049 -0.00115 -0.00050
Cl18 0.00083 0.00119 0.00012
Cl19 0.00095 0.00079 -0.00012
Cl20 0.00034 0.00033 0.00005
Cl21 -0.00011 0.00045 -0.00016
Cl22 0.00037 0.00015 0.00009
Cl23 0.00894 0.00943 0.00084
Cl24 -0.00042 0.00341 -0.00094
Cl25 -0.00002 -0.00055 0.00006
Cl26 0.00006 -0.00003 0.00096
Cl27 0.00042 0.00074 -0.00067
Cl28 0.00027 0.00060 0.00079
Cl29 0.00038 -0.00011 -0.00009
Cl30 0.00066 0.00005 0.00002
Cl31 -0.00044 -0.00067 -0.00064
Cl32 -0.00058 0.00029 -0.00020
Cl33 -0.00085 -0.00031 -0.00047
Cl34 0.00052 0.00011 -0.00021
Cl35 0.00030 -0.00076 -0.00113
Cl36 -0.13044 -0.02598 -0.00393
Br1 0.00042 0.00047 -0.00042
Br2 0.00010 -0.00039 0.00029
Br3 0.00016 -0.00131 0.00052
Br4 -0.00037 -0.00073 0.00031
Br5 0.00107 -0.00072 0.00005
Br6 0.00030 0.00007 -0.00033
Br7 0.00078 0.00051 0.00057
Br8 -0.00081 0.00012 0.00001

Cl36 moved by -0.01500 0.00000 -0.00001; energy -82653.040972
Na1 -0.00027 0.00042 0.00174
Na2 0.00218 -0.00048 -0.00074
Al1 0.00010 -0.00143 -0.00013
Al2 -0.01763 -0.00941 -0.00319
Al3 -0.00123 0.00092 -0.00047
Al4 0.00191 0.00132 -0.00309
Al5 -0.00070 0.00000 0.00030
Al6 -0.05916 0.00318 -0.00030
Ti1 -0.00048 0.00037 0.00096
Ti2 0.00079 0.00020 0.00030
Ti3 0.00066 0.00165 0.00087
Ti4 -0.00050 0.00039 0.00017
Ti5 0.00104 0.00054 0.00025
Ti6 -0.00054 0.00045 0.00080
Cl1 -0.01792 -0.01136 0.00041
Cl2 -0.01221 0.00420 0.00684
Cl3 0.00027 -0.00007 0.00038
Cl4 -0.00060 -0.00035 -0.00096
Cl5 0.00055 0.00060 -0.00018
Cl6 -0.01167 0.00373 -0.00791
Cl7 -0.00107 -0.00092 -0.00065
Cl8 -0.00262 0.00200 0.00109
Cl9 -0.00067 0.00070 0.00001
Cl10 -0.00021 -0.00027 0.00065
Cl11 0.00044 0.00000 -0.00059
Cl12 0.00068 -0.00042 0.00024
Cl13 0.00003 0.00005 0.00011
Cl14 -0.00052 0.00035 -0.00034
Cl15 0.00015 -0.00012 -0.00014
Cl16 0.00283 -0.00317 -0.00129
Cl17 0.00051 -0.00093 -0.00046
Cl18 0.00092 0.00058 0.00008
Cl19 0.00056 0.00059 -0.00008
Cl20 0.00038 0.00026 0.00009
Cl21 0.00016 -0.00034 -0.00019
Cl22 0.00032 -0.00011 0.00010
Cl23 -0.00878 -0.00929 -0.00120
Cl24 0.00141 -0.00436 0.00459
Cl25 -0.00026 -0.00020 -0.00051
Cl26 0.00032 -0.00088 0.00098
Cl27 -0.00012 -0.00022 -0.00016
Cl28 0.00015 0.00064 0.00081
Cl29 0.00072 -0.00015 -0.00009
Cl30 0.00058 -0.00059 0.00130
Cl31 -0.00077 -0.00062 -0.00085
Cl32 -0.00073 -0.00007 -0.00014
Cl33 -0.00075 -0.00024 -0.00058
Cl34 0.00078 0.00003 -0.00031
Cl35 -0.00081 -0.00031 0.00001
Cl36 0.12141 0.02520 0.00350
Br1 0.00038 0.00055 -0.00065
Br2 0.00020 -0.00055 -0.00008
Br3 -0.00007 -0.00109 -0.00012
Br4 -0.00078 -0.00029 -0.00074
Br5 0.00094 -0.00061 0.00031
Br6 0.00021 -0.00004 -0.00038
Br7 -0.00022 0.00045 0.00058
Br8 -0.00027 -0.00046 -0.00095

Cl36 moved by -0.00060 0.01499 -0.00001; energy -82653.040928
Na1 -0.00211 -0.00120 -0.00033
Na2 -0.00092 0.00071 0.00108
Al1 0.00157 -0.00128 -0.00127
Al2 0.02221 0.08492 0.00892
Al3 -0.00031 -0.00203 -0.00042
Al4 -0.00433 -0.00054 0.00212
Al5 -0.00037 -0.00297 0.00045
Al6 -0.02024 0.01475 0.00086
Ti1 0.00017 0.00154 0.00088
Ti2 -0.00022 0.00058 -0.00113
Ti3 0.00016 0.00169 -0.00052
Ti4 -0.00002 -0.00066 -0.00037
Ti5 -0.00036 0.00021 0.00115
Ti6 -0.00058 0.00033 0.00074
Cl1 0.00616 0.00159 -0.00029
Cl2 -0.00151 -0.00309 0.00030
Cl3 0.00005 -0.00087 0.00050
Cl4 -0.00079 0.00064 -0.00103
Cl5 -0.00006 0.00226 0.00010
Cl6 -0.00038 -0.00359 -0.00003
Cl7 -0.00078 -0.00056 -0.00027
Cl8 -0.00133 0.00123 0.00081
Cl9 -0.00062 0.00079 0.00014
Cl10 0.00014 -0.00037 0.00054
Cl11 0.00001 -0.00007 -0.00063
Cl12 0.00051 -0.00056 0.00067
Cl13 0.00026 -0.00015 0.00015
Cl14 -0.00071 0.00025 -0.00013
Cl15 -0.00012 0.00030 0.00049
Cl16 0.00153 0.00962 0.00688
Cl17 0.00028 -0.00073 -0.00020
Cl18 0.00121 0.00185 0.00017
Cl19 0.00079 0.00105 -0.00017
Cl20 0.00034 0.00034 0.00006
Cl21 -0.00012 0.00073 -0.00005
Cl22 0.00044 0.00039 0.00010
Cl23 0.01258 0.00915 0.00079
Cl24 0.00468 0.01093 -0.00669
Cl25 -0.00019 -0.00027 -0.00045
Cl26 0.00002 0.00029 0.00082
Cl27 0.00101 0.00078 -0.00042
Cl28 0.00015 0.00076 0.00084
Cl29 0.00040 -0.00009 -0.00008
Cl30 0.00094 0.00039 -0.00067
Cl31 -0.00056 -0.00057 -0.00103
Cl32 -0.00056 0.00038 -0.00022
Cl33 -0.00079 -0.00028 -0.00052
Cl34 0.00025 0.00197 -0.00055
Cl35 0.00055 -0.00107 -0.00108
Cl36 -0.02029 -0.12648 -0.01078
Br1 0.00042 0.00049 -0.00055
Br2 0.00004 -0.00030 0.00043
Br3 0.00017 -0.00148 0.00066
Br4 -0.00037 -0.00069 0.00013
Br5 0.00114 -0.00083 -0.00010
Br6 0.00022 -0.00003 -0.00042
Br7 0.00057 0.00045 0.00061
Br8 -0.00026 -0.00060 -0.00094

Cl36 moved by 0.00060 -0.01499 0.00001; energy -82653.040917
Na1 -0.00058 0.00076 0.00191
Na2 0.00060 0.00004 0.00003
Al1 -0.00054 0.00004 0.00134
Al2 -0.02580 -0.08808 -0.01219
Al3 -0.00097 0.00218 -0.00052
Al4 0.00509 0.00122 -0.00429
Al5 -0.00099 0.00173 0.00028
Al6 0.02223 -0.01420 -0.00091
Ti1 0.00040 -0.00093 0.00037
Ti2 0.00021 0.00052 0.00041
Ti3 0.00092 0.00126 0.00084
Ti4 -0.00047 0.00083 0.00039
Ti5 0.00070 0.00061 -0.00037
Ti6 -0.00091 0.00074 0.00025
Cl1 -0.00653 -0.00189 0.00023
Cl2 0.00156 0.00284 -0.00031
Cl3 0.00047 0.00055 0.00031
Cl4 -0.00067 -0.00096 -0.00100
Cl5 0.00083 -0.00110 -0.00038
Cl6 0.00043 0.00299 0.00038
Cl7 -0.00108 -0.00092 -0.00068
Cl8 0.00034 0.00053 -0.00033
Cl9 -0.00077 0.00097 0.00018
Cl10 0.00015 -0.00030 0.00060
Cl11 -0.00017 0.00001 -0.00065
Cl12 0.00078 -0.00065 -0.00037
Cl13 0.00014 -0.00001 0.00000
Cl14 -0.00055 0.00033 -0.00030
Cl15 0.00024 -0.00027 -0.00036
Cl16 -0.00102 -0.00991 -0.00603
Cl17 0.00072 -0.00135 -0.00075
Cl18 0.00054 -0.00009 0.00004
Cl19 0.00072 0.00033 -0.00003
Cl20 0.00037 0.00026 0.00008
Cl21 0.00017 -0.00062 -0.00030
Cl22 0.00025 -0.00036 0.00010
Cl23 -0.01239 -0.00912 -0.00116
Cl24 -0.00382 -0.01228 0.01062
Cl25 -0.00009 -0.00047 -0.00001
Cl26 0.00037 -0.00121 0.00112
Cl27 -0.00073 -0.00027 -0.00041
Cl28 0.00027 0.00049 0.00077
Cl29 0.00069 -0.00017 -0.00009
Cl30 0.00029 -0.00094 0.00202
Cl31 -0.00064 -0.00072 -0.00045
Cl32 -0.00075 -0.00017 -0.00013
Cl33 -0.00080 -0.00027 -0.00053
Cl34 0.00104 -0.00176 -0.00001
Cl35 -0.00108 0.00002 -0.00003
Cl36 0.02077 0.13085 0.01120
Br1 0.00038 0.00053 -0.00052
Br2 0.00026 -0.00064 -0.00022
Br3 -0.00009 -0.00093 -0.00026
Br4 -0.00078 -0.00032 -0.00056
Br5 0.00087 -0.00051 0.00046
Br6 0.00029 0.00006 -0.00029
Br7 -0.00002 0.00051 0.00055
Br8 -0.00082 0.00026 -0.00001

Cl36 moved by -0.00103 -0.00151 0.01489; energy -82653.041694
Na1 -0.00124 -0.00023 0.00097
Na2 -0.00029 0.00081 0.00097
Al1 0.00041 -0.00081 0.00041
Al2 -0.00155 0.00095 0.00697
Al3 -0.00071 0.00009 -0.00015
Al4 0.00272 0.00101 -0.00263
Al5 -0.00063 -0.00071 0.00031
Al6 -0.00287 -0.00015 0.00837
Ti1 0.00059 -0.00004 -0.00045
Ti2 0.00020 0.00010 -0.00058
Ti3 0.00071 0.00123 -0.00030
Ti4 -0.00018 0.00004 -0.00038
Ti5 0.00036 0.00052 0.00039
Ti6 -0.00088 0.00072 -0.00029
Cl1 -0.00102 -0.00058 -0.00189
Cl2 -0.00718 0.00208 0.00119
Cl3 0.00033 -0.00002 0.00044
Cl4 -0.00073 -0.00022 -0.00117
Cl5 0.00044 0.00092 -0.00005
Cl6 0.00778 -0.00202 0.00247
Cl7 -0.00086 -0.00064 -0.00036
Cl8 -0.00108 0.00123 0.00043
Cl9 -0.00085 0.00108 0.00031
Cl10 0.00001 -0.00032 0.00059
Cl11 -0.00027 -0.00007 -0.00060
Cl12 0.00056 -0.00042 0.00019
Cl13 0.00020 0.00012 0.00013
Cl14 -0.00073 0.00024 -0.00012
Cl15 -0.00002 0.00014 0.00027
Cl16 0.00089 0.00611 0.00170
Cl17 0.00050 -0.00102 -0.00052
Cl18 0.00089 0.00087 0.00011
Cl19 0.00072 0.00070 -0.00013
Cl20 0.00042 0.00023 0.00023
Cl21 0.00007 0.00004 -0.00029
Cl22 0.00034 0.00003 0.00010
Cl23 -0.00134 -0.00121 -0.00187
Cl24 -0.00158 -0.00918 0.00559
Cl25 -0.00002 -0.00061 0.00024
Cl26 0.00018 -0.00049 0.00085
Cl27 -0.00040 -0.00006 -0.00057
Cl28 0.00021 0.00060 0.00085
Cl29 0.00050 -0.00013 -0.00007
Cl30 0.00049 -0.00061 0.00138
Cl31 -0.00070 -0.00063 -0.00080
Cl32 -0.00068 0.00006 -0.00017
Cl33 -0.00093 -0.00035 -0.00039
Cl34 0.00066 -0.00032 -0.00005
Cl35 -0.00046 -0.00044 -0.00044
Cl36 0.00627 0.00282 -0.02433
Br1 0.00053 0.00032 -0.00009
Br2 0.00009 -0.00037 0.00030
Br3 0.00004 -0.00122 0.00023
Br4 -0.00058 -0.00046 -0.00027
Br5 0.00098 -0.00068 0.00022
Br6 0.00034 0.00014 -0.00023
Br7 0.00020 0.00050 0.00054
Br8 -0.00083 0.00032 0.00246

Cl36 moved by 0.00103 0.00151 -0.01489; energy -82653.041694
Na1 -0.00145 -0.00022 0.00061
Na2 -0.00005 -0.00004 0.00014
Al1 0.00061 -0.00042 -0.00033
Al2 0.00103 0.00236 -0.00936
Al3 -0.00056 0.00005 -0.00079
Al4 -0.00201 -0.00033 0.00049
Al5 -0.00073 -0.00056 0.00043
Al6 0.00449 0.00050 -0.00836
Ti1 -0.00002 0.00066 0.00170
Ti2 -0.00021 0.00101 -0.00015
Ti3 0.00038 0.00172 0.00061
Ti4 -0.00030 0.00013 0.00039
Ti5 -0.00002 0.00029 0.00040
Ti6 -0.00061 0.00035 0.00128
Cl1 0.00072 0.00029 0.00183
Cl2 0.00739 -0.00243 -0.00123
Cl3 0.00018 -0.00031 0.00037
Cl4 -0.00073 -0.00011 -0.00086
Cl5 0.00034 0.00017 -0.00025
Cl6 -0.00753 0.00134 -0.00204
Cl7 -0.00101 -0.00084 -0.00058
Cl8 0.00009 0.00054 0.00005
Cl9 -0.00054 0.00068 0.00002
Cl10 0.00029 -0.00035 0.00055
Cl11 0.00011 0.00001 -0.00067
Cl12 0.00072 -0.00078 0.00011
Cl13 0.00020 -0.00029 0.00002
Cl14 -0.00053 0.00035 -0.00031
Cl15 0.00014 -0.00010 -0.00013
Cl16 -0.00034 -0.00626 -0.00070
Cl17 0.00050 -0.00106 -0.00044
Cl18 0.00085 0.00089 0.00009
Cl19 0.00078 0.00068 -0.00008
Cl20 0.00030 0.00037 -0.00010
Cl21 -0.00002 0.00007 -0.00006
Cl22 0.00035 0.00001 0.00009
Cl23 0.00132 0.00114 0.00151
Cl24 0.00252 0.00798 -0.00185
Cl25 -0.00027 -0.00013 -0.00070
Cl26 0.00021 -0.00043 0.00109
Cl27 0.00069 0.00057 -0.00026
Cl28 0.00022 0.00064 0.00076
Cl29 0.00059 -0.00013 -0.00010
Cl30 0.00075 0.00007 -0.00004
Cl31 -0.00051 -0.00066 -0.00069
Cl32 -0.00063 0.00016 -0.00017
Cl33 -0.00067 -0.00020 -0.00066
Cl34 0.00064 0.00049 -0.00049
Cl35 -0.00006 -0.00061 -0.00068
Cl36 -0.00878 -0.00465 0.02394
Br1 0.00026 0.00070 -0.00098
Br2 0.00021 -0.00057 -0.00009
Br3 0.00004 -0.00119 0.00017
Br4 -0.00057 -0.00055 -0.00015
Br5 0.00103 -0.00066 0.00015
Br6 0.00017 -0.00011 -0.00048
Br7 0.00035 0.00045 0.00061
Br8 -0.00026 -0.00067 -0.00355

Br1 moved by 0.01500 0.00000 0.00001; energy -82653.041612
Na1 -0.00140 -0.00021 0.00066
Na2 -0.00024 0.00039 0.00030
Al1 -0.00006 -0.00002 -0.00083
Al2 -0.00019 0.00133 -0.00211
Al3 -0.00063 0.00016 -0.00076
Al4 0.00046 -0.00008 -0.00181
Al5 -0.00064 -0.00059 -0.00018
Al6 0.00102 -0.00007 -0.00071
Ti1 0.03437 -0.02535 0.04797
Ti2 -0.00038 0.00101 -0.00047
Ti3 0.00067 0.00186 0.00033
Ti4 -0.00023 0.00085 0.00024
Ti5 -0.00026 0.00044 0.00118
Ti6 -0.00124 -0.00025 0.00066
Cl1 -0.00025 -0.00016 0.00015
Cl2 0.00003 -0.00002 0.00029
Cl3 -0.00292 -0.00385 -0.00250
Cl4 -0.00073 -0.00020 -0.00093
Cl5 0.00036 0.00031 0.00024
Cl6 0.00013 -0.00039 0.00052
Cl7 -0.00101 -0.00081 -0.00056
Cl8 -0.00031 0.00089 0.00046
Cl9 -0.00053 0.00073 0.00010
Cl10 0.00043 -0.00040 0.00060
Cl11 0.00336 -0.00320 0.00564
Cl12 0.00106 -0.00090 0.00055
Cl13 0.00013 -0.00032 0.00016
Cl14 0.00101 0.00139 -0.00012
Cl15 0.00016 -0.00020 -0.00019
Cl16 0.00018 -0.00002 0.00086
Cl17 0.00064 -0.00118 -0.00040
Cl18 0.00086 0.00087 0.00017
Cl19 0.00072 0.00067 0.00000
Cl20 0.00042 0.00016 0.00010
Cl21 0.00001 0.00005 -0.00008
Cl22 0.00026 -0.00043 0.00007
Cl23 0.00002 0.00006 -0.00007
Cl24 0.00042 -0.00067 0.00224
Cl25 -0.00013 -0.00044 -0.00012
Cl26 0.00022 -0.00051 0.00111
Cl27 0.00019 0.00036 -0.00025
Cl28 -0.00004 0.00086 0.00079
Cl29 0.00050 -0.00016 -0.00013
Cl30 0.00060 -0.00010 0.00082
Cl31 -0.00075 -0.00040 -0.00101
Cl32 -0.00069 0.00003 -0.00015
Cl33 -0.00023 0.00004 -0.00097
Cl34 0.00056 0.00018 0.00000
Cl35 0.00027 -0.00019 0.00051
Cl36 -0.00135 -0.00059 -0.00004
Br1 -0.03611 0.02660 -0.05277
Br2 0.00015 -0.00057 -0.00003
Br3 0.00001 -0.00118 0.00016
Br4 -0.00049 -0.00062 -0.00003
Br5 0.00195 -0.00132 -0.00120
Br6 0.00262 0.00181 0.00020
Br7 0.00075 0.00044 0.00052
Br8 -0.00368 0.00388 0.00085

Br1 moved by -0.01500 0.00000 -0.00001; energy -82653.041597
Na1 -0.00130 -0.00024 0.00092
Na2 -0.00010 0.00039 0.00081
Al1 0.00109 -0.00123 0.00094
Al2 -0.00048 0.00125 -0.00034
Al3 -0.00064 -0.00001 -0.00018
Al4 0.00025 0.00078 -0.00033
Al5 -0.00073 -0.00065 0.00091
Al6 0.00112 0.00030 0.00067
Ti1 -0.03427 0.02573 -0.04629
Ti2 0.00036 0.00010 -0.00025
Ti3 0.00045 0.00109 -0.00004
Ti4 -0.00026 -0.00068 -0.00022
Ti5 0.00060 0.00037 -0.00040
Ti6 -0.00024 0.00134 0.00034
Cl1 -0.00006 -0.00013 -0.00021
Cl2 0.00012 -0.00029 -0.00034
Cl3 0.00345 0.00357 0.00328
Cl4 -0.00074 -0.00014 -0.00111
Cl5 0.00042 0.00078 -0.00056
Cl6 0.00004 -0.00027 -0.00010
Cl7 -0.00086 -0.00067 -0.00039
Cl8 -0.00067 0.00088 0.00001
Cl9 -0.00088 0.00105 0.00022
Cl10 -0.00013 -0.00027 0.00054
Cl11 -0.00345 0.00304 -0.00672
Cl12 0.00021 -0.00030 -0.00026
Cl13 0.00027 0.00015 -0.00001
Cl14 -0.00223 -0.00076 -0.00030
Cl15 -0.00004 0.00024 0.00033
Cl16 0.00035 -0.00008 0.00013
Cl17 0.00036 -0.00090 -0.00056
Cl18 0.00088 0.00089 0.00003
Cl19 0.00079 0.00071 -0.00020
Cl20 0.00029 0.00043 0.00004
Cl21 0.00005 0.00005 -0.00028
Cl22 0.00044 0.00046 0.00012
Cl23 -0.00005 -0.00012 -0.00030
Cl24 0.00051 -0.00040 0.00148
Cl25 -0.00016 -0.00030 -0.00034
Cl26 0.00016 -0.00041 0.00083
Cl27 0.00011 0.00014 -0.00058
Cl28 0.00047 0.00037 0.00082
Cl29 0.00060 -0.00011 -0.00005
Cl30 0.00064 -0.00045 0.00052
Cl31 -0.00045 -0.00089 -0.00047
Cl32 -0.00062 0.00019 -0.00020
Cl33 -0.00138 -0.00060 -0.00007
Cl34 0.00075 -0.00004 -0.00053
Cl35 -0.00080 -0.00088 -0.00166
Cl36 -0.00139 -0.00062 -0.00031
Br1 0.03738 -0.02530 0.05116
Br2 0.00016 -0.00037 0.00024
Br3 0.00007 -0.00123 0.00024
Br4 -0.00066 -0.00039 -0.00040
Br5 0.00001 0.00002 0.00162
Br6 -0.00222 -0.00187 -0.00093
Br7 -0.00019 0.00052 0.00064
Br8 0.00262 -0.00422 -0.00186

Br1 moved by -0.00060 0.01499 -0.00001; energy -82653.041461
Na1 -0.00135 -0.00028 0.00104
Na2 0.00005 0.00046 0.00096
Al1 0.00077 -0.00099 0.00073
Al2 -0.00059 0.00126 0.00010
Al3 -0.00063 -0.00007 -0.00008
Al4 -0.00016 0.00165 0.00015
Al5 -0.00075 -0.00065 0.00104
Al6 0.00120 0.00035 0.00098
Ti1 -0.02621 0.05268 -0.06609
Ti2 0.00033 -0.00029 -0.00016
Ti3 0.00007 0.00048 0.00028
Ti4 -0.00040 -0.00167 -0.00034
Ti5 0.00036 0.00050 -0.00043
Ti6 0.00005 0.00109 -0.00023
Cl1 0.00001 -0.00012 -0.00033
Cl2 0.00010 -0.00032 -0.00047
Cl3 -0.00068 0.00559 -0.00476
Cl4 -0.00074 -0.00012 -0.00113
Cl5 0.00044 0.00080 -0.00061
Cl6 -0.00001 -0.00024 -0.00022
Cl7 -0.00058 -0.00036 -0.00010
Cl8 -0.00059 0.00089 0.00001
Cl9 -0.00080 0.00102 0.00028
Cl10 -0.00017 -0.00030 0.00056
Cl11 -0.00622 -0.00105 0.00007
Cl12 0.00057 0.00094 -0.00158
Cl13 0.00032 0.00035 0.00004
Cl14 0.00118 0.00151 -0.00067
Cl15 -0.00014 0.00049 0.00062
Cl16 0.00043 -0.00019 -0.00004
Cl17 0.00044 -0.00093 -0.00058
Cl18 0.00088 0.00088 0.00002
Cl19 0.00080 0.00071 -0.00023
Cl20 0.00023 0.00054 -0.00012
Cl21 0.00005 0.00006 -0.00030
Cl22 0.00062 0.00206 0.00063
Cl23 -0.00007 -0.00016 -0.00036
Cl24 0.00062 -0.00034 0.00124
Cl25 -0.00008 -0.00051 0.00000
Cl26 0.00014 -0.00037 0.00076
Cl27 0.00008 -0.00006 -0.00073
Cl28 0.00011 0.00069 0.00091
Cl29 0.00072 -0.00010 -0.00004
Cl30 0.00078 -0.00042 0.00072
Cl31 -0.00035 -0.00093 -0.00046
Cl32 -0.00063 0.00011 -0.00018
Cl33 -0.00129 -0.00058 -0.00009
Cl34 0.00077 -0.00006 -0.00061
Cl35 -0.00023 -0.00113 -0.00100
Cl36 -0.00141 -0.00063 -0.00037
Br1 0.02743 -0.05523 0.07274
Br2 0.00013 -0.00035 0.00032
Br3 -0.00016 -0.00096 -0.00016
Br4 -0.00071 -0.00032 -0.00052
Br5 0.00065 -0.00026 0.00112
Br6 0.00131 0.00056 -0.00052
Br7 -0.00010 0.00045 0.00051
Br8 0.00346 -0.00616 -0.00227

Br1 moved by 0.00060 -0.01499 0.00001; energy -82653.041446
Na1 -0.00135 -0.00017 0.00054
Na2 -0.00039 0.00031 0.00015
Al1 0.00026 -0.00026 -0.00062
Al2 -0.00008 0.00132 -0.00256
Al3 -0.00064 0.00021 -0.00086
Al4 0.00086 -0.00094 -0.00233
Al5 -0.00061 -0.00060 -0.00031
Al6 0.00095 -0.00012 -0.00102
Ti1 0.02748 -0.05218 0.06922
Ti2 -0.00035 0.00139 -0.00056
Ti3 0.00102 0.00244 0.00004
Ti4 -0.00009 0.00181 0.00037
Ti5 -0.00002 0.00031 0.00121
Ti6 -0.00155 -0.00004 0.00121
Cl1 -0.00032 -0.00016 0.00027
Cl2 0.00005 0.00001 0.00042
Cl3 0.00125 -0.00603 0.00577
Cl4 -0.00073 -0.00022 -0.00090
Cl5 0.00035 0.00029 0.00029
Cl6 0.00018 -0.00042 0.00064
Cl7 -0.00128 -0.00111 -0.00084
Cl8 -0.00038 0.00088 0.00046
Cl9 -0.00061 0.00075 0.00004
Cl10 0.00047 -0.00037 0.00058
Cl11 0.00604 0.00099 -0.00138
Cl12 0.00071 -0.00209 0.00180
Cl13 0.00008 -0.00052 0.00011
Cl14 -0.00240 -0.00090 0.00023
Cl15 0.00026 -0.00045 -0.00047
Cl16 0.00011 0.00008 0.00104
Cl17 0.00056 -0.00115 -0.00038
Cl18 0.00087 0.00088 0.00019
Cl19 0.00071 0.00067 0.00003
Cl20 0.00048 0.00006 0.00024
Cl21 0.00000 0.00004 -0.00005
Cl22 0.00008 -0.00194 -0.00040
Cl23 0.00004 0.00010 -0.00001
Cl24 0.00031 -0.00073 0.00249
Cl25 -0.00021 -0.00023 -0.00045
Cl26 0.00025 -0.00055 0.00118
Cl27 0.00022 0.00057 -0.00009
Cl28 0.00031 0.00056 0.00070
Cl29 0.00039 -0.00016 -0.00014
Cl30 0.00046 -0.00014 0.00063
Cl31 -0.00086 -0.00036 -0.00103
Cl32 -0.00068 0.00010 -0.00017
Cl33 -0.00030 0.00003 -0.00096
Cl34 0.00053 0.00021 0.00007
Cl35 -0.00029 0.00005 -0.00011
Cl36 -0.00133 -0.00059 0.00003
Br1 -0.02734 0.05632 -0.07578
Br2 0.00017 -0.00059 -0.00012
Br3 0.00024 -0.00144 0.00055
Br4 -0.00044 -0.00070 0.00009
Br5 0.00134 -0.00106 -0.00074
Br6 -0.00081 -0.00052 -0.00018
Br7 0.00066 0.00051 0.00064
Br8 -0.00458 0.00583 0.00127

Br1 moved by -0.00103 -0.00151 0.01489; energy -82653.040715
Na1 -0.00139 -0.00016 0.00029
Na2 -0.00042 0.00036 -0.00018
Al1 -0.00029 0.00036 -0.00172
Al2 0.00011 0.00156 -0.00385
Al3 -0.00065 0.00031 -0.00133
Al4 0.00060 -0.00071 -0.00355
Al5 -0.00059 -0.00062 -0.00108
Al6 0.00074 -0.00031 -0.00205
Ti1 0.04851 -0.07056 0.14333
Ti2 -0.00056 0.00209 -0.00058
Ti3 0.00107 0.00333 0.00041
Ti4 -0.00022 0.00230 0.00093
Ti5 -0.00049 0.00019 0.00175
Ti6 -0.00144 -0.00082 0.00127
Cl1 -0.00045 -0.00021 0.00050
Cl2 0.00009 0.00012 0.00085
Cl3 -0.00364 -0.01013 -0.00132
Cl4 -0.00071 -0.00026 -0.00077
Cl5 0.00031 0.00000 0.00082
Cl6 0.00029 -0.00051 0.00106
Cl7 -0.00147 -0.00137 -0.00108
Cl8 -0.00018 0.00092 0.00080
Cl9 -0.00028 0.00041 -0.00018
Cl10 0.00064 -0.00042 0.00061
Cl11 0.01120 0.00169 -0.00348
Cl12 0.00114 -0.00278 0.00259
Cl13 -0.00001 -0.00090 0.00013
Cl14 -0.00164 -0.00041 0.00033
Cl15 0.00036 -0.00064 -0.00072
Cl16 0.00000 -0.00006 0.00156
Cl17 0.00067 -0.00128 -0.00023
Cl18 0.00086 0.00088 0.00028
Cl19 0.00067 0.00065 0.00018
Cl20 0.00043 0.00001 0.00005
Cl21 -0.00003 0.00007 0.00011
Cl22 -0.00005 -0.00097 0.00031
Cl23 0.00010 0.00023 0.00018
Cl24 0.00023 -0.00102 0.00298
Cl25 -0.00021 -0.00028 -0.00041
Cl26 0.00030 -0.00062 0.00141
Cl27 0.00036 0.00063 0.00019
Cl28 0.00009 0.00077 0.00068
Cl29 0.00049 -0.00021 -0.00019
Cl30 0.00069 0.00056 0.00168
Cl31 -0.00096 -0.00030 -0.00105
Cl32 -0.00061 0.00028 -0.00022
Cl33 0.00003 0.00016 -0.00119
Cl34 0.00044 0.00033 0.00039
Cl35 0.00074 0.00036 0.00181
Cl36 -0.00125 -0.00061 0.00029
Br1 -0.05293 0.07811 -0.15288
Br2 0.00015 -0.00073 -0.00032
Br3 0.00029 -0.00153 0.00066
Br4 -0.00036 -0.00081 0.00027
Br5 0.00062 -0.00077 -0.00038
Br6 0.00031 0.00028 0.00013
Br7 0.00097 0.00043 0.00055
Br8 -0.00257 0.00262 0.00943

Br1 moved by 0.00103 0.00151 -0.01489; energy -82653.040767
Na1 -0.00131 -0.00029 0.00130
Na2 0.00008 0.00041 0.00129
Al1 0.00132 -0.00160 0.00183
Al2 -0.00078 0.00102 0.00139
Al3 -0.00063 -0.00015 0.00039
Al4 0.00012 0.00141 0.00142
Al5 -0.00077 -0.00062 0.00182
Al6 0.00141 0.00053 0.00201
Ti1 -0.04453 0.06675 -0.13533
Ti2 0.00054 -0.00098 -0.00014
Ti3 0.00003 -0.00040 -0.00013
Ti4 -0.00026 -0.00208 -0.00092
Ti5 0.00083 0.00064 -0.00091
Ti6 -0.00007 0.00188 -0.00030
Cl1 0.00014 -0.00007 -0.00056
Cl2 0.00006 -0.00042 -0.00090
Cl3 0.00408 0.00972 0.00205
Cl4 -0.00075 -0.00008 -0.00126
Cl5 0.00048 0.00109 -0.00114
Cl6 -0.00012 -0.00014 -0.00064
Cl7 -0.00039 -0.00010 0.00014
Cl8 -0.00080 0.00084 -0.00033
Cl9 -0.00113 0.00137 0.00052
Cl10 -0.00035 -0.00025 0.00053
Cl11 -0.01125 -0.00168 0.00208
Cl12 0.00014 0.00166 -0.00237
Cl13 0.00041 0.00075 0.00003
Cl14 0.00036 0.00098 -0.00075
Cl15 -0.00024 0.00066 0.00085
Cl16 0.00054 -0.00005 -0.00056
Cl17 0.00033 -0.00079 -0.00073
Cl18 0.00088 0.00088 -0.00008
Cl19 0.00084 0.00072 -0.00038
Cl20 0.00029 0.00058 0.00010
Cl21 0.00009 0.00004 -0.00047
Cl22 0.00073 0.00096 -0.00012
Cl23 -0.00012 -0.00029 -0.00055
Cl24 0.00070 -0.00005 0.00074
Cl25 -0.00007 -0.00047 -0.00003
Cl26 0.00009 -0.00030 0.00053
Cl27 -0.00007 -0.00012 -0.00102
Cl28 0.00032 0.00048 0.00092
Cl29 0.00060 -0.00005 0.00001
Cl30 0.00054 -0.00112 -0.00035
Cl31 -0.00025 -0.00098 -0.00044
Cl32 -0.00071 -0.00007 -0.00013
Cl33 -0.00162 -0.00070 0.00014
Cl34 0.00087 -0.00019 -0.00092
Cl35 -0.00131 -0.00145 -0.00302
Cl36 -0.00149 -0.00060 -0.00063
Br1 0.05033 -0.07273 0.14521
Br2 0.00016 -0.00022 0.00052
Br3 -0.00021 -0.00088 -0.00026
Br4 -0.00079 -0.00021 -0.00069
Br5 0.00140 -0.00058 0.00070
Br6 0.00023 -0.00023 -0.00083
Br7 -0.00040 0.00053 0.00061
Br8 0.00149 -0.00296 -0.01018

Br2 moved by 0.01500 0.00000 0.00001; energy -82653.041571
Na1 -0.00139 -0.00028 0.00105
Na2 -0.00023 0.00042 0.00093
Al1 0.00044 -0.00057 0.00050
Al2 0.00006 0.00157 -0.00069
Al3 -0.00077 -0.00042 0.00009
Al4 0.00037 0.00037 -0.00044
Al5 -0.00042 -0.00104 0.00045
Al6 0.00102 0.00040 0.00049
Ti1 -0.00023 -0.00074 -0.00001
Ti2 0.03650 -0.02773 -0.05109
Ti3 0.00127 0.00243 0.00093
Ti4 -0.00013 -0.00008 0.00011
Ti5 0.00022 0.00112 0.00008
Ti6 0.00071 -0.00073 0.00121
Cl1 -0.00027 -0.00024 -0.00022
Cl2 0.00018 -0.00035 -0.00030
Cl3 0.00262 0.00241 0.00049
Cl4 -0.00067 0.00001 -0.00125
Cl5 0.00040 0.00066 -0.00035
Cl6 0.00006 -0.00033 -0.00002
Cl7 -0.00177 -0.00140 -0.00103
Cl8 -0.00052 0.00084 0.00007
Cl9 -0.00049 0.00064 0.00002
Cl10 0.00360 -0.00306 -0.00444
Cl11 0.00044 0.00001 -0.00057
Cl12 0.00061 -0.00058 0.00002
Cl13 -0.00287 -0.00405 0.00295
Cl14 -0.00086 0.00012 -0.00003
Cl15 0.00158 -0.00051 0.00046
Cl16 0.00009 -0.00025 0.00028
Cl17 0.00058 -0.00110 -0.00063
Cl18 0.00090 0.00102 0.00008
Cl19 0.00064 0.00090 -0.00022
Cl20 0.00161 -0.00017 -0.00037
Cl21 0.00014 0.00020 -0.00029
Cl22 0.00032 -0.00007 0.00012
Cl23 -0.00003 -0.00016 -0.00028
Cl24 0.00047 -0.00044 0.00161
Cl25 -0.00034 -0.00017 -0.00065
Cl26 0.00012 -0.00028 0.00065
Cl27 0.00007 0.00017 -0.00071
Cl28 -0.00031 0.00120 0.00060
Cl29 0.00202 0.00077 -0.00006
Cl30 0.00056 -0.00021 0.00048
Cl31 -0.00049 -0.00087 -0.00044
Cl32 -0.00080 -0.00036 -0.00013
Cl33 0.00064 -0.00082 0.00078
Cl34 0.00062 0.00016 -0.00019
Cl35 -0.00021 -0.00060 -0.00072
Cl36 -0.00142 -0.00072 -0.00025
Br1 0.00039 0.00049 -0.00054
Br2 -0.04145 0.03035 0.05251
Br3 -0.00005 -0.00104 -0.00013
Br4 -0.00412 0.00344 -0.00137
Br5 0.00104 -0.00080 0.00022
Br6 0.00014 -0.00003 -0.00031
Br7 0.00023 0.00046 0.00061
Br8 -0.00075 0.00003 0.00002

Br2 moved by -0.01500 0.00000 -0.00001; energy -82653.041569
Na1 -0.00130 -0.00017 0.00053
Na2 -0.00011 0.00035 0.00019
Al1 0.00058 -0.00066 -0.00040
Al2 -0.00073 0.00101 -0.00177
Al3 -0.00050 0.00056 -0.00103
Al4 0.00035 0.00032 -0.00170
Al5 -0.00094 -0.00021 0.00028
Al6 0.00113 -0.00017 -0.00053
Ti1 0.00079 0.00133 0.00127
Ti2 -0.03608 0.02919 0.05097
Ti3 -0.00017 0.00052 -0.00060
Ti4 -0.00040 0.00024 -0.00008
Ti5 0.00012 -0.00030 0.00070
Ti6 -0.00217 0.00181 -0.00027
Cl1 -0.00004 -0.00005 0.00016
Cl2 -0.00002 0.00004 0.00024
Cl3 -0.00201 -0.00263 0.00032
Cl4 -0.00079 -0.00035 -0.00078
Cl5 0.00039 0.00042 0.00004
Cl6 0.00011 -0.00033 0.00044
Cl7 -0.00010 -0.00007 0.00009
Cl8 -0.00046 0.00092 0.00040
Cl9 -0.00091 0.00113 0.00030
Cl10 -0.00338 0.00248 0.00575
Cl11 -0.00060 -0.00008 -0.00071
Cl12 0.00067 -0.00062 0.00027
Cl13 0.00326 0.00385 -0.00283
Cl14 -0.00040 0.00046 -0.00040
Cl15 -0.00138 0.00051 -0.00031
Cl16 0.00045 0.00014 0.00072
Cl17 0.00043 -0.00098 -0.00033
Cl18 0.00085 0.00074 0.00012
Cl19 0.00087 0.00048 0.00002
Cl20 -0.00083 0.00073 0.00049
Cl21 -0.00009 -0.00009 -0.00007
Cl22 0.00038 0.00011 0.00008
Cl23 0.00001 0.00010 -0.00009
Cl24 0.00045 -0.00063 0.00212
Cl25 0.00005 -0.00058 0.00020
Cl26 0.00027 -0.00064 0.00129
Cl27 0.00022 0.00034 -0.00012
Cl28 0.00071 0.00006 0.00102
Cl29 -0.00095 -0.00107 -0.00012
Cl30 0.00068 -0.00033 0.00086
Cl31 -0.00072 -0.00043 -0.00104
Cl32 -0.00052 0.00059 -0.00023
Cl33 -0.00231 0.00028 -0.00185
Cl34 0.00069 -0.00002 -0.00034
Cl35 -0.00031 -0.00046 -0.00039
Cl36 -0.00132 -0.00049 -0.00010
Br1 0.00040 0.00053 -0.00053
Br2 0.04132 -0.03170 -0.05297
Br3 0.00013 -0.00137 0.00052
Br4 0.00296 -0.00447 0.00091
Br5 0.00097 -0.00054 0.00014
Br6 0.00037 0.00004 -0.00040
Br7 0.00033 0.00050 0.00055
Br8 -0.00033 -0.00038 -0.00097

Br2 moved by -0.00060 0.01499 -0.00001; energy -82653.041400
Na1 -0.00131 -0.00019 0.00049
Na2 -0.00007 0.00038 0.00006
Al1 0.00060 -0.00076 -0.00053
Al2 -0.00087 0.00092 -0.00212
Al3 -0.00049 0.00087 -0.00099
Al4 0.00026 0.00048 -0.00202
Al5 -0.00102 -0.00009 0.00033
Al6 0.00110 -0.00037 -0.00074
Ti1 0.00082 0.00092 0.00143
Ti2 -0.03004 0.05324 0.06904
Ti3 0.00006 0.00080 -0.00037
Ti4 -0.00055 -0.00028 0.00098
Ti5 -0.00006 -0.00123 0.00075
Ti6 -0.00192 0.00298 -0.00069
Cl1 0.00002 -0.00008 0.00026
Cl2 -0.00005 0.00015 0.00036
Cl3 0.00130 0.00004 0.00028
Cl4 -0.00086 -0.00044 -0.00074
Cl5 0.00039 0.00041 0.00006
Cl6 0.00012 -0.00032 0.00052
Cl7 -0.00042 0.00353 0.00206
Cl8 -0.00044 0.00096 0.00045
Cl9 -0.00094 0.00116 0.00032
Cl10 -0.00600 -0.00142 -0.00067
Cl11 -0.00051 -0.00004 -0.00073
Cl12 0.00066 -0.00059 0.00030
Cl13 -0.00079 0.00593 0.00469
Cl14 -0.00042 0.00045 -0.00042
Cl15 -0.00068 0.00000 -0.00089
Cl16 0.00043 0.00018 0.00079
Cl17 0.00042 -0.00092 -0.00029
Cl18 0.00088 0.00070 0.00010
Cl19 0.00090 0.00043 0.00005
Cl20 -0.00054 0.00077 0.00005
Cl21 -0.00014 -0.00026 -0.00011
Cl22 0.00054 0.00054 0.00007
Cl23 0.00003 0.00019 -0.00007
Cl24 0.00045 -0.00070 0.00228
Cl25 0.00002 -0.00075 0.00035
Cl26 0.00029 -0.00069 0.00132
Cl27 0.00027 0.00034 -0.00001
Cl28 0.00081 -0.00019 0.00112
Cl29 0.00205 0.00036 -0.00014
Cl30 0.00073 -0.00045 0.00106
Cl31 -0.00082 -0.00021 -0.00127
Cl32 -0.00036 0.00238 -0.00085
Cl33 -0.00128 -0.00034 -0.00074
Cl34 0.00070 -0.00003 -0.00039
Cl35 -0.00029 -0.00050 -0.00034
Cl36 -0.00129 -0.00043 -0.00004
Br1 0.00030 0.00062 -0.00079
Br2 0.03325 -0.06237 -0.07385
Br3 0.00011 -0.00140 0.00051
Br4 0.00373 -0.00617 0.00154
Br5 0.00091 -0.00049 0.00032
Br6 -0.00003 0.00179 -0.00181
Br7 0.00043 0.00047 0.00055
Br8 -0.00033 -0.00028 -0.00079

Br2 moved by 0.00060 -0.01499 0.00001; energy -82653.041414
Na1 -0.00139 -0.00026 0.00110
Na2 -0.00027 0.00040 0.00105
Al1 0.00042 -0.00047 0.00063
Al2 0.00020 0.00167 -0.00034
Al3 -0.00078 -0.00073 0.00005
Al4 0.00046 0.00021 -0.00013
Al5 -0.00034 -0.00115 0.00040
Al6 0.00105 0.00061 0.00069
Ti1 -0.00024 -0.00027 -0.00016
Ti2 0.02922 -0.05197 -0.06784
Ti3 0.00104 0.00216 0.00069
Ti4 0.00006 0.00045 -0.00097
Ti5 0.00041 0.00208 0.00004
Ti6 0.00041 -0.00195 0.00160
Cl1 -0.00033 -0.00021 -0.00031
Cl2 0.00020 -0.00045 -0.00042
Cl3 -0.00077 -0.00038 0.00053
Cl4 -0.00060 0.00011 -0.00129
Cl5 0.00040 0.00068 -0.00037
Cl6 0.00005 -0.00034 -0.00010
Cl7 -0.00146 -0.00519 -0.00312
Cl8 -0.00054 0.00080 0.00002
Cl9 -0.00045 0.00060 0.00000
Cl10 0.00631 0.00074 0.00178
Cl11 0.00035 -0.00002 -0.00055
Cl12 0.00062 -0.00061 -0.00001
Cl13 0.00114 -0.00596 -0.00435
Cl14 -0.00084 0.00014 0.00000
Cl15 0.00083 0.00003 0.00104
Cl16 0.00010 -0.00029 0.00020
Cl17 0.00058 -0.00116 -0.00068
Cl18 0.00087 0.00106 0.00011
Cl19 0.00061 0.00095 -0.00025
Cl20 0.00128 -0.00018 0.00008
Cl21 0.00020 0.00037 -0.00024
Cl22 0.00015 -0.00052 0.00012
Cl23 -0.00005 -0.00025 -0.00030
Cl24 0.00047 -0.00037 0.00144
Cl25 -0.00030 0.00000 -0.00078
Cl26 0.00010 -0.00023 0.00062
Cl27 0.00002 0.00017 -0.00082
Cl28 -0.00041 0.00147 0.00050
Cl29 -0.00099 -0.00063 -0.00003
Cl30 0.00051 -0.00010 0.00027
Cl31 -0.00038 -0.00109 -0.00020
Cl32 -0.00096 -0.00226 0.00055
Cl33 -0.00031 -0.00021 -0.00030
Cl34 0.00060 0.00018 -0.00014
Cl35 -0.00023 -0.00056 -0.00077
Cl36 -0.00145 -0.00079 -0.00030
Br1 0.00050 0.00039 -0.00027
Br2 -0.03216 0.06135 0.07216
Br3 -0.00003 -0.00100 -0.00012
Br4 -0.00484 0.00513 -0.00200
Br5 0.00110 -0.00085 0.00003
Br6 0.00056 -0.00167 0.00108
Br7 0.00011 0.00049 0.00061
Br8 -0.00075 -0.00008 -0.00019

Br2 moved by -0.00103 -0.00151 0.01489; energy -82653.040861
Na1 -0.00126 -0.00013 0.00015
Na2 0.00008 0.00030 -0.00060
Al1 0.00071 -0.00082 -0.00113
Al2 -0.00139 0.00052 -0.00295
Al3 -0.00023 0.00137 -0.00191
Al4 0.00023 0.00035 -0.00307
Al5 -0.00129 0.00037 0.00006
Al6 0.00109 -0.00058 -0.00137
Ti1 0.00086 0.00162 0.00231
Ti2 -0.04960 0.06332 0.12868
Ti3 -0.00082 -0.00017 -0.00113
Ti4 0.00033 -0.00050 0.00221
Ti5 0.00015 -0.00109 0.00136
Ti6 -0.00278 0.00348 -0.00504
Cl1 0.00020 0.00014 0.00050
Cl2 -0.00014 0.00032 0.00064
Cl3 -0.00044 -0.00168 0.00008
Cl4 -0.00107 -0.00059 -0.00043
Cl5 0.00037 0.00025 0.00034
Cl6 0.00017 -0.00036 0.00085
Cl7 0.00017 0.00240 0.00136
Cl8 -0.00040 0.00102 0.00066
Cl9 -0.00106 0.00129 0.00040
Cl10 -0.01056 -0.00157 -0.00131
Cl11 -0.00074 0.00002 -0.00082
Cl12 0.00069 -0.00062 0.00046
Cl13 0.00480 0.00973 -0.00309
Cl14 -0.00019 0.00062 -0.00060
Cl15 0.00018 -0.00077 -0.00073
Cl16 0.00056 0.00040 0.00105
Cl17 0.00033 -0.00083 -0.00008
Cl18 0.00081 0.00056 0.00013
Cl19 0.00100 0.00029 0.00015
Cl20 -0.00123 0.00119 -0.00028
Cl21 -0.00027 -0.00035 0.00010
Cl22 0.00044 0.00064 0.00004
Cl23 0.00005 0.00029 0.00005
Cl24 0.00042 -0.00085 0.00271
Cl25 0.00031 -0.00107 0.00132
Cl26 0.00038 -0.00089 0.00180
Cl27 0.00044 0.00052 0.00055
Cl28 0.00033 0.00047 0.00594
Cl29 0.00074 -0.00041 -0.00028
Cl30 0.00089 -0.00055 0.00140
Cl31 -0.00088 -0.00011 -0.00144
Cl32 -0.00033 0.00031 0.00031
Cl33 0.00178 -0.00119 0.00131
Cl34 0.00072 -0.00011 -0.00042
Cl35 -0.00041 -0.00037 -0.00004
Cl36 -0.00119 -0.00029 0.00006
Br1 0.00028 0.00071 -0.00091
Br2 0.05381 -0.06906 -0.14125
Br3 0.00022 -0.00157 0.00083
Br4 0.00107 -0.00225 0.01058
Br5 0.00104 -0.00049 -0.00004
Br6 0.00039 -0.00324 0.00144
Br7 0.00030 0.00052 0.00053
Br8 -0.00002 -0.00050 -0.00135

Br2 moved by 0.00103 0.00151 -0.01489; energy -82653.040882
Na1 -0.00144 -0.00031 0.00144
Na2 -0.00042 0.00046 0.00171
Al1 0.00031 -0.00041 0.00123
Al2 0.00071 0.00205 0.00049
Al3 -0.00104 -0.00121 0.00099
Al4 0.00049 0.00034 0.00093
Al5 -0.00007 -0.00160 0.00068
Al6 0.00106 0.00080 0.00133
Ti1 -0.00028 -0.00100 -0.00105
Ti2 0.04669 -0.05813 -0.12397
Ti3 0.00192 0.00312 0.00144
Ti4 -0.00083 0.00066 -0.00228
Ti5 0.00017 0.00184 -0.00059
Ti6 0.00134 -0.00247 0.00613
Cl1 -0.00051 -0.00043 -0.00056
Cl2 0.00029 -0.00062 -0.00069
Cl3 0.00095 0.00134 0.00074
Cl4 -0.00039 0.00025 -0.00161
Cl5 0.00041 0.00084 -0.00065
Cl6 0.00000 -0.00029 -0.00043
Cl7 -0.00205 -0.00391 -0.00231
Cl8 -0.00058 0.00074 -0.00019
Cl9 -0.00034 0.00047 -0.00007
Cl10 0.01078 0.00084 0.00238
Cl11 0.00057 -0.00008 -0.00046
Cl12 0.00059 -0.00059 -0.00017
Cl13 -0.00430 -0.00984 0.00314
Cl14 -0.00108 -0.00004 0.00018
Cl15 -0.00009 0.00082 0.00090
Cl16 -0.00002 -0.00051 -0.00006
Cl17 0.00068 -0.00125 -0.00088
Cl18 0.00093 0.00120 0.00007
Cl19 0.00051 0.00109 -0.00035
Cl20 0.00199 -0.00063 0.00045
Cl21 0.00033 0.00045 -0.00046
Cl22 0.00026 -0.00059 0.00015
Cl23 -0.00008 -0.00034 -0.00042
Cl24 0.00051 -0.00022 0.00101
Cl25 -0.00061 0.00034 -0.00179
Cl26 0.00001 -0.00003 0.00013
Cl27 -0.00015 -0.00001 -0.00138
Cl28 0.00009 0.00077 -0.00458
Cl29 0.00039 0.00015 0.00011
Cl30 0.00034 0.00001 -0.00007
Cl31 -0.00033 -0.00117 -0.00005
Cl32 -0.00096 -0.00004 -0.00065
Cl33 -0.00345 0.00065 -0.00238
Cl34 0.00058 0.00025 -0.00012
Cl35 -0.00011 -0.00069 -0.00108
Cl36 -0.00155 -0.00092 -0.00040
Br1 0.00052 0.00030 -0.00014
Br2 -0.05060 0.06402 0.13615
Br3 -0.00014 -0.00083 -0.00043
Br4 -0.00223 0.00126 -0.01073
Br5 0.00096 -0.00084 0.00041
Br6 0.00012 0.00336 -0.00218
Br7 0.00027 0.00044 0.00062
Br8 -0.00106 0.00015 0.00038

Br3 moved by 0.01500 0.00000 0.00001; energy -82653.041455
Na1 0.00429 0.00046 -0.00505
Na2 -0.00002 0.00047 0.00064
Al1 -0.00121 0.00034 0.00052
Al2 -0.00047 0.00117 -0.00137
Al3 -0.00121 0.00058 -0.00192
Al4 0.00019 0.00069 -0.00088
Al5 -0.00080 -0.00063 -0.00015
Al6 0.00100 -0.00062 -0.00045
Ti1 0.00034 0.00062 0.00032
Ti2 0.00014 0.00061 -0.00071
Ti3 0.04611 -0.03665 0.05372
Ti4 -0.00060 -0.00043 0.00012
Ti5 0.00033 0.00040 -0.00053
Ti6 -0.00056 0.00159 0.00114
Cl1 -0.00011 -0.00014 -0.00001
Cl2 0.00003 -0.00003 0.00017
Cl3 0.00022 -0.00032 0.00041
Cl4 -0.00071 -0.00054 -0.00081
Cl5 0.00212 0.00022 0.00126
Cl6 0.00002 -0.00004 0.00030
Cl7 0.00168 0.00011 0.00365
Cl8 -0.00044 0.00087 0.00017
Cl9 0.00237 -0.00298 0.00217
Cl10 0.00006 -0.00034 0.00058
Cl11 -0.00011 -0.00009 -0.00062
Cl12 0.00470 0.00114 0.00009
Cl13 0.00018 -0.00013 0.00009
Cl14 -0.00824 0.00111 -0.00202
Cl15 0.00004 0.00008 0.00019
Cl16 0.00028 -0.00003 0.00058
Cl17 0.00407 -0.00058 -0.00140
Cl18 0.00109 0.00093 0.00023
Cl19 0.00086 0.00066 -0.00002
Cl20 0.00039 0.00038 -0.00002
Cl21 0.00001 0.00011 0.00029
Cl22 0.00046 0.00037 0.00014
Cl23 0.00005 0.00042 0.00025
Cl24 0.00053 -0.00054 0.00183
Cl25 -0.00019 -0.00041 -0.00034
Cl26 0.00038 -0.00102 0.00206
Cl27 0.00009 0.00013 -0.00050
Cl28 0.00052 0.00018 0.00066
Cl29 0.00066 -0.00009 -0.00012
Cl30 0.00065 -0.00033 0.00065
Cl31 -0.00049 -0.00080 -0.00040
Cl32 -0.00064 0.00010 -0.00003
Cl33 -0.00087 -0.00036 -0.00054
Cl34 0.00064 0.00016 -0.00004
Cl35 -0.00015 -0.00075 -0.00064
Cl36 -0.00125 -0.00047 -0.00015
Br1 0.00037 0.00031 -0.00031
Br2 0.00006 -0.00040 0.00028
Br3 -0.05667 0.03568 -0.05365
Br4 -0.00051 -0.00058 -0.00007
Br5 0.00082 -0.00055 0.00066
Br6 0.00000 -0.00035 -0.00065
Br7 0.00014 0.00046 0.00066
Br8 -0.00058 -0.00014 -0.00040

Br3 moved by -0.01500 0.00000 -0.00001; energy -82653.041453
Na1 -0.00692 -0.00085 0.00639
Na2 -0.00032 0.00030 0.00047
Al1 0.00228 -0.00159 -0.00042
Al2 -0.00019 0.00141 -0.00109
Al3 -0.00006 -0.00043 0.00100
Al4 0.00053 -0.00001 -0.00127
Al5 -0.00056 -0.00061 0.00089
Al6 0.00114 0.00086 0.00040
Ti1 0.00023 -0.00001 0.00094
Ti2 -0.00016 0.00050 -0.00001
Ti3 -0.04515 0.03880 -0.05224
Ti4 0.00012 0.00060 -0.00011
Ti5 0.00000 0.00041 0.00132
Ti6 -0.00096 -0.00052 -0.00015
Cl1 -0.00021 -0.00014 -0.00004
Cl2 0.00012 -0.00028 -0.00022
Cl3 0.00030 0.00000 0.00040
Cl4 -0.00075 0.00021 -0.00122
Cl5 -0.00140 0.00088 -0.00164
Cl6 0.00015 -0.00062 0.00013
Cl7 -0.00354 -0.00163 -0.00454
Cl8 -0.00055 0.00089 0.00031
Cl9 -0.00374 0.00470 -0.00176
Cl10 0.00024 -0.00033 0.00056
Cl11 -0.00005 0.00002 -0.00065
Cl12 -0.00359 -0.00244 0.00019
Cl13 0.00022 -0.00004 0.00006
Cl14 0.00693 -0.00054 0.00159
Cl15 0.00008 -0.00005 -0.00005
Cl16 0.00025 -0.00007 0.00042
Cl17 -0.00298 -0.00146 0.00043
Cl18 0.00065 0.00083 -0.00002
Cl19 0.00064 0.00072 -0.00018
Cl20 0.00033 0.00021 0.00016
Cl21 0.00005 -0.00001 -0.00065
Cl22 0.00023 -0.00034 0.00005
Cl23 -0.00006 -0.00049 -0.00062
Cl24 0.00040 -0.00053 0.00189
Cl25 -0.00010 -0.00034 -0.00011
Cl26 0.00001 0.00010 -0.00012
Cl27 0.00020 0.00038 -0.00033
Cl28 -0.00009 0.00105 0.00094
Cl29 0.00044 -0.00017 -0.00006
Cl30 0.00059 -0.00021 0.00069
Cl31 -0.00072 -0.00049 -0.00109
Cl32 -0.00068 0.00011 -0.00032
Cl33 -0.00072 -0.00019 -0.00051
Cl34 0.00067 -0.00001 -0.00050
Cl35 -0.00037 -0.00031 -0.00048
Cl36 -0.00148 -0.00074 -0.00019
Br1 0.00043 0.00071 -0.00076
Br2 0.00025 -0.00054 -0.00008
Br3 0.05694 -0.03717 0.05304
Br4 -0.00064 -0.00044 -0.00036
Br5 0.00119 -0.00078 -0.00030
Br6 0.00051 0.00038 -0.00006
Br7 0.00042 0.00050 0.00049
Br8 -0.00050 -0.00020 -0.00057

Br3 moved by -0.00060 0.01499 -0.00001; energy -82653.041393
Na1 -0.00277 -0.00057 0.00224
Na2 -0.00029 0.00019 0.00039
Al1 0.00217 0.00095 -0.00012
Al2 -0.00017 0.00157 -0.00102
Al3 -0.00026 -0.00038 0.00120
Al4 0.00058 -0.00036 -0.00141
Al5 -0.00044 -0.00108 0.00204
Al6 0.00100 0.00168 0.00015
Ti1 0.00001 -0.00022 0.00117
Ti2 -0.00020 0.00046 0.00028
Ti3 -0.03531 0.05853 -0.06083
Ti4 -0.00019 0.00095 -0.00013
Ti5 0.00010 0.00054 0.00201
Ti6 -0.00057 -0.00113 -0.00048
Cl1 -0.00022 -0.00018 -0.00006
Cl2 0.00016 -0.00039 -0.00024
Cl3 0.00033 0.00012 0.00040
Cl4 -0.00070 0.00046 -0.00130
Cl5 -0.00021 0.00075 -0.00119
Cl6 0.00018 -0.00066 0.00048
Cl7 -0.00281 -0.00961 -0.00103
Cl8 -0.00062 0.00043 0.00018
Cl9 -0.00575 0.00600 -0.00111
Cl10 0.00027 -0.00033 0.00055
Cl11 0.00008 0.00007 -0.00068
Cl12 0.00111 -0.00074 0.00025
Cl13 0.00023 -0.00002 0.00005
Cl14 0.00286 0.00374 -0.00510
Cl15 0.00012 -0.00011 -0.00016
Cl16 0.00026 -0.00010 0.00036
Cl17 0.00151 -0.00161 -0.00032
Cl18 0.00075 0.00100 -0.00013
Cl19 0.00064 0.00080 -0.00041
Cl20 0.00035 0.00010 0.00036
Cl21 0.00010 -0.00003 -0.00078
Cl22 0.00019 -0.00047 0.00004
Cl23 -0.00010 -0.00093 -0.00074
Cl24 0.00038 -0.00054 0.00192
Cl25 -0.00012 -0.00031 -0.00015
Cl26 -0.00025 0.00372 -0.00375
Cl27 0.00021 0.00051 -0.00025
Cl28 -0.00012 0.00185 0.00125
Cl29 0.00069 -0.00018 -0.00011
Cl30 0.00058 -0.00012 0.00071
Cl31 -0.00082 -0.00036 -0.00138
Cl32 -0.00073 0.00000 -0.00037
Cl33 -0.00077 -0.00030 -0.00050
Cl34 0.00071 -0.00007 -0.00086
Cl35 -0.00047 -0.00014 -0.00041
Cl36 -0.00148 -0.00089 -0.00022
Br1 0.00043 0.00076 -0.00084
Br2 0.00032 -0.00067 -0.00029
Br3 0.03808 -0.06219 0.07164
Br4 -0.00070 -0.00037 -0.00049
Br5 0.00118 -0.00098 -0.00065
Br6 0.00063 0.00058 0.00011
Br7 0.00036 0.00051 0.00045
Br8 -0.00046 -0.00024 -0.00067

Br3 moved by 0.00060 -0.01499 0.00001; energy -82653.041427
Na1 0.00003 0.00015 -0.00063
Na2 -0.00005 0.00057 0.00072
Al1 -0.00114 -0.00213 0.00019
Al2 -0.00050 0.00100 -0.00145
Al3 -0.00100 0.00053 -0.00213
Al4 0.00014 0.00103 -0.00073
Al5 -0.00092 -0.00016 -0.00130
Al6 0.00114 -0.00145 -0.00023
Ti1 0.00057 0.00083 0.00009
Ti2 0.00018 0.00065 -0.00101
Ti3 0.03756 -0.05615 0.06334
Ti4 -0.00029 -0.00078 0.00014
Ti5 0.00024 0.00028 -0.00123
Ti6 -0.00092 0.00218 0.00146
Cl1 -0.00009 -0.00011 0.00001
Cl2 -0.00001 0.00009 0.00019
Cl3 0.00018 -0.00044 0.00042
Cl4 -0.00076 -0.00079 -0.00073
Cl5 0.00099 0.00033 0.00088
Cl6 -0.00001 0.00000 -0.00005
Cl7 0.00095 0.00822 0.00005
Cl8 -0.00037 0.00132 0.00030
Cl9 0.00445 -0.00432 0.00152
Cl10 0.00003 -0.00034 0.00059
Cl11 -0.00024 -0.00014 -0.00060
Cl12 0.00018 -0.00048 0.00006
Cl13 0.00017 -0.00015 0.00011
Cl14 -0.00412 -0.00319 0.00474
Cl15 0.00000 0.00014 0.00030
Cl16 0.00028 -0.00001 0.00064
Cl17 -0.00052 -0.00049 -0.00064
Cl18 0.00099 0.00076 0.00033
Cl19 0.00086 0.00057 0.00021
Cl20 0.00036 0.00049 -0.00021
Cl21 -0.00004 0.00013 0.00042
Cl22 0.00050 0.00050 0.00015
Cl23 0.00008 0.00087 0.00038
Cl24 0.00055 -0.00053 0.00181
Cl25 -0.00017 -0.00043 -0.00031
Cl26 0.00064 -0.00452 0.00555
Cl27 0.00008 0.00000 -0.00057
Cl28 0.00055 -0.00056 0.00036
Cl29 0.00041 -0.00009 -0.00007
Cl30 0.00065 -0.00042 0.00062
Cl31 -0.00038 -0.00094 -0.00010
Cl32 -0.00059 0.00022 0.00002
Cl33 -0.00082 -0.00025 -0.00055
Cl34 0.00059 0.00021 0.00033
Cl35 -0.00006 -0.00091 -0.00071
Cl36 -0.00125 -0.00032 -0.00012
Br1 0.00037 0.00026 -0.00023
Br2 -0.00002 -0.00027 0.00050
Br3 -0.03924 0.06021 -0.07345
Br4 -0.00045 -0.00064 0.00006
Br5 0.00083 -0.00035 0.00101
Br6 -0.00012 -0.00054 -0.00082
Br7 0.00020 0.00045 0.00071
Br8 -0.00062 -0.00011 -0.00029

Br3 moved by -0.00103 -0.00151 0.01489; energy -82653.040972
Na1 -0.00291 -0.00035 0.00226
Na2 0.00012 0.00048 0.00082
Al1 -0.00072 -0.00258 0.00060
Al2 -0.00059 0.00068 -0.00172
Al3 -0.00139 0.00095 -0.00362
Al4 0.00000 0.00126 -0.00041
Al5 -0.00080 -0.00014 -0.00199
Al6 0.00079 -0.00239 -0.00119
Ti1 0.00078 0.00102 -0.00019
Ti2 0.00029 0.00057 -0.00163
Ti3 0.04954 -0.06113 0.10600
Ti4 0.00044 -0.00145 -0.00015
Ti5 0.00033 0.00046 -0.00248
Ti6 -0.00074 0.00242 0.00223
Cl1 -0.00008 -0.00006 0.00005
Cl2 -0.00009 0.00030 0.00057
Cl3 0.00016 -0.00053 0.00042
Cl4 -0.00076 -0.00106 -0.00053
Cl5 0.00197 -0.00002 0.00191
Cl6 -0.00015 0.00055 0.00030
Cl7 0.00507 0.00409 0.00633
Cl8 -0.00069 0.00153 0.00004
Cl9 0.00543 -0.00495 -0.00848
Cl10 -0.00003 -0.00033 0.00062
Cl11 -0.00038 -0.00021 -0.00056
Cl12 0.00166 0.00025 -0.00036
Cl13 0.00016 -0.00013 0.00014
Cl14 -0.00558 -0.00622 0.00709
Cl15 -0.00014 0.00034 0.00066
Cl16 0.00027 0.00007 0.00080
Cl17 -0.00129 -0.00058 -0.00100
Cl18 0.00112 0.00078 0.00048
Cl19 0.00072 0.00052 0.00042
Cl20 0.00035 0.00066 -0.00053
Cl21 -0.00008 0.00019 0.00089
Cl22 0.00058 0.00070 0.00023
Cl23 0.00040 0.00158 0.00184
Cl24 0.00061 -0.00051 0.00175
Cl25 -0.00028 -0.00035 -0.00066
Cl26 0.00113 -0.00538 0.00638
Cl27 0.00004 -0.00012 -0.00069
Cl28 0.00077 -0.00045 0.00044
Cl29 -0.00009 -0.00006 -0.00007
Cl30 0.00069 -0.00050 0.00053
Cl31 -0.00019 -0.00119 0.00042
Cl32 -0.00061 0.00011 0.00016
Cl33 -0.00072 -0.00038 -0.00076
Cl34 0.00055 0.00030 0.00064
Cl35 0.00006 -0.00113 -0.00085
Cl36 -0.00106 -0.00012 -0.00007
Br1 0.00036 0.00014 -0.00010
Br2 -0.00018 -0.00015 0.00077
Br3 -0.05436 0.07396 -0.11924
Br4 -0.00035 -0.00075 0.00030
Br5 0.00074 -0.00032 0.00157
Br6 -0.00026 -0.00074 -0.00097
Br7 0.00013 0.00044 0.00076
Br8 -0.00068 -0.00006 -0.00017

Br3 moved by 0.00103 0.00151 -0.01489; energy -82653.040981
Na1 0.00048 -0.00004 -0.00097
Na2 -0.00047 0.00030 0.00029
Al1 0.00173 0.00136 -0.00056
Al2 -0.00008 0.00191 -0.00075
Al3 0.00013 -0.00080 0.00270
Al4 0.00072 -0.00057 -0.00174
Al5 -0.00057 -0.00110 0.00273
Al6 0.00136 0.00265 0.00114
Ti1 -0.00020 -0.00041 0.00145
Ti2 -0.00031 0.00054 0.00092
Ti3 -0.04532 0.06052 -0.10156
Ti4 -0.00094 0.00161 0.00020
Ti5 0.00000 0.00035 0.00327
Ti6 -0.00076 -0.00132 -0.00124
Cl1 -0.00023 -0.00023 -0.00011
Cl2 0.00024 -0.00060 -0.00063
Cl3 0.00035 0.00021 0.00039
Cl4 -0.00070 0.00074 -0.00151
Cl5 -0.00124 0.00112 -0.00225
Cl6 0.00032 -0.00121 0.00012
Cl7 -0.00685 -0.00552 -0.00718
Cl8 -0.00027 0.00023 0.00044
Cl9 -0.00679 0.00669 0.00862
Cl10 0.00033 -0.00034 0.00052
Cl11 0.00021 0.00015 -0.00072
Cl12 -0.00033 -0.00145 0.00067
Cl13 0.00024 -0.00004 0.00001
Cl14 0.00428 0.00666 -0.00736
Cl15 0.00026 -0.00031 -0.00054
Cl16 0.00027 -0.00018 0.00020
Cl17 0.00228 -0.00150 0.00006
Cl18 0.00062 0.00098 -0.00028
Cl19 0.00079 0.00086 -0.00062
Cl20 0.00037 -0.00006 0.00066
Cl21 0.00013 -0.00009 -0.00125
Cl22 0.00011 -0.00066 -0.00004
Cl23 -0.00043 -0.00167 -0.00227
Cl24 0.00032 -0.00056 0.00198
Cl25 0.00000 -0.00041 0.00022
Cl26 -0.00074 0.00460 -0.00456
Cl27 0.00026 0.00063 -0.00014
Cl28 -0.00035 0.00167 0.00115
Cl29 0.00119 -0.00021 -0.00011
Cl30 0.00055 -0.00004 0.00081
Cl31 -0.00101 -0.00010 -0.00191
Cl32 -0.00071 0.00011 -0.00051
Cl33 -0.00088 -0.00017 -0.00029
Cl34 0.00076 -0.00016 -0.00118
Cl35 -0.00058 0.00007 -0.00027
Cl36 -0.00169 -0.00110 -0.00027
Br1 0.00044 0.00087 -0.00096
Br2 0.00049 -0.00079 -0.00056
Br3 0.05100 -0.07291 0.11594
Br4 -0.00080 -0.00026 -0.00074
Br5 0.00127 -0.00102 -0.00120
Br6 0.00077 0.00076 0.00026
Br7 0.00043 0.00052 0.00039
Br8 -0.00040 -0.00029 -0.00081

Br4 moved by 0.01500 0.00000 0.00001; energy -82653.041537
Na1 -0.00118 -0.00002 0.00053
Na2 0.00017 0.00007 0.00018
Al1 0.00051 -0.00045 -0.00042
Al2 -0.00053 0.00035 -0.00184
Al3 0.00025 0.00001 -0.00080
Al4 -0.00026 -0.00034 -0.00212
Al5 -0.00181 -0.00010 0.00034
Al6 0.00074 0.00037 0.00032
Ti1 -0.00014 0.00083 0.00052
Ti2 0.03934 -0.03023 0.05302
Ti3 0.00036 0.00130 -0.00035
Ti4 -0.00080 0.00006 0.00099
Ti5 0.00027 0.00148 0.00074
Ti6 -0.00082 0.00064 -0.00074
Cl1 -0.00025 0.00070 0.00019
Cl2 0.00023 -0.00019 -0.00035
Cl3 0.00015 -0.00043 0.00051
Cl4 0.00093 -0.00021 -0.00205
Cl5 0.00049 0.00037 0.00010
Cl6 0.00010 -0.00033 0.00018
Cl7 -0.00072 -0.00047 -0.00023
Cl8 -0.00047 0.00082 0.00039
Cl9 -0.00078 0.00096 0.00023
Cl10 0.00380 -0.00287 0.00516
Cl11 0.00025 -0.00010 -0.00060
Cl12 0.00070 -0.00068 0.00029
Cl13 -0.00320 -0.00471 -0.00260
Cl14 -0.00065 0.00029 -0.00019
Cl15 0.00102 -0.00057 -0.00128
Cl16 0.00381 0.00288 0.00101
Cl17 0.00047 -0.00104 -0.00031
Cl18 0.00127 0.00085 0.00020
Cl19 0.00128 -0.00016 0.00040
Cl20 0.00019 0.00054 -0.00022
Cl21 0.00176 0.00166 -0.00063
Cl22 0.00033 -0.00001 0.00010
Cl23 0.00000 -0.00020 -0.00024
Cl24 0.00051 -0.00053 0.00198
Cl25 -0.00002 -0.00058 0.00029
Cl26 0.00010 -0.00057 0.00123
Cl27 0.00047 0.00071 0.00069
Cl28 0.00009 0.00075 0.00102
Cl29 0.00104 -0.00008 -0.00014
Cl30 0.00084 -0.00032 0.00107
Cl31 -0.00055 -0.00079 -0.00073
Cl32 -0.00090 -0.00062 -0.00022
Cl33 -0.00097 -0.00041 -0.00029
Cl34 0.00083 -0.00009 -0.00047
Cl35 -0.00031 -0.00026 -0.00031
Cl36 -0.00116 -0.00039 -0.00014
Br1 0.00048 0.00038 -0.00032
Br2 -0.00339 0.00366 0.00197
Br3 0.00010 -0.00132 0.00042
Br4 -0.04517 0.03008 -0.05604
Br5 0.00115 -0.00094 -0.00018
Br6 0.00042 0.00013 -0.00017
Br7 0.00017 0.00046 0.00055
Br8 -0.00053 -0.00032 -0.00063

Br4 moved by -0.01500 0.00000 -0.00001; energy -82653.041556
Na1 -0.00151 -0.00043 0.00105
Na2 -0.00050 0.00071 0.00094
Al1 0.00051 -0.00078 0.00051
Al2 -0.00014 0.00220 -0.00064
Al3 -0.00159 0.00011 -0.00009
Al4 0.00097 0.00101 -0.00003
Al5 0.00042 -0.00113 0.00038
Al6 0.00140 -0.00014 -0.00037
Ti1 0.00072 -0.00022 0.00075
Ti2 -0.03896 0.03179 -0.05452
Ti3 0.00072 0.00164 0.00066
Ti4 0.00030 0.00012 -0.00095
Ti5 0.00007 -0.00066 0.00004
Ti6 -0.00068 0.00043 0.00172
Cl1 -0.00008 -0.00098 -0.00025
Cl2 -0.00008 -0.00012 0.00029
Cl3 0.00036 0.00012 0.00031
Cl4 -0.00245 -0.00011 0.00004
Cl5 0.00029 0.00072 -0.00041
Cl6 0.00007 -0.00033 0.00024
Cl7 -0.00114 -0.00100 -0.00072
Cl8 -0.00051 0.00094 0.00009
Cl9 -0.00062 0.00081 0.00010
Cl10 -0.00358 0.00230 -0.00419
Cl11 -0.00041 0.00004 -0.00068
Cl12 0.00058 -0.00053 0.00000
Cl13 0.00359 0.00453 0.00278
Cl14 -0.00061 0.00030 -0.00024
Cl15 -0.00085 0.00057 0.00136
Cl16 -0.00314 -0.00287 0.00000
Cl17 0.00053 -0.00104 -0.00064
Cl18 0.00051 0.00091 0.00001
Cl19 0.00024 0.00153 -0.00059
Cl20 0.00053 0.00005 0.00035
Cl21 -0.00176 -0.00161 0.00027
Cl22 0.00036 0.00004 0.00010
Cl23 -0.00002 0.00014 -0.00013
Cl24 0.00042 -0.00054 0.00175
Cl25 -0.00026 -0.00017 -0.00074
Cl26 0.00029 -0.00034 0.00070
Cl27 -0.00017 -0.00019 -0.00151
Cl28 0.00033 0.00050 0.00059
Cl29 0.00006 -0.00018 -0.00003
Cl30 0.00040 -0.00023 0.00027
Cl31 -0.00066 -0.00050 -0.00076
Cl32 -0.00042 0.00084 -0.00012
Cl33 -0.00063 -0.00014 -0.00076
Cl34 0.00048 0.00023 -0.00007
Cl35 -0.00021 -0.00079 -0.00080
Cl36 -0.00158 -0.00082 -0.00020
Br1 0.00031 0.00064 -0.00075
Br2 0.00369 -0.00463 -0.00172
Br3 -0.00002 -0.00108 -0.00002
Br4 0.04370 -0.03164 0.05643
Br5 0.00086 -0.00040 0.00054
Br6 0.00009 -0.00010 -0.00054
Br7 0.00038 0.00050 0.00061
Br8 -0.00055 -0.00003 -0.00034

Br4 moved by -0.00060 0.01499 -0.00001; energy -82653.041392
Na1 -0.00144 -0.00044 0.00104
Na2 -0.00055 0.00090 0.00107
Al1 0.00042 -0.00082 0.00055
Al2 0.00027 0.00307 -0.00087
Al3 -0.00112 0.00028 0.00037
Al4 0.00109 0.00127 0.00036
Al5 -0.00037 -0.00160 0.00049
Al6 0.00140 -0.00029 -0.00054
Ti1 0.00070 -0.00054 0.00080
Ti2 -0.03293 0.05481 -0.07144
Ti3 0.00075 0.00166 0.00071
Ti4 0.00013 0.00020 -0.00110
Ti5 -0.00006 -0.00130 0.00002
Ti6 -0.00062 0.00043 0.00208
Cl1 0.00033 0.00165 0.00125
Cl2 -0.00003 -0.00005 0.00040
Cl3 0.00038 0.00027 0.00038
Cl4 -0.00078 -0.00058 -0.00087
Cl5 0.00039 0.00079 -0.00048
Cl6 0.00007 -0.00035 0.00028
Cl7 -0.00117 -0.00102 -0.00077
Cl8 -0.00049 0.00096 0.00010
Cl9 -0.00061 0.00080 0.00009
Cl10 -0.00626 -0.00147 0.00189
Cl11 -0.00045 0.00001 -0.00066
Cl12 0.00059 -0.00051 -0.00002
Cl13 -0.00067 0.00561 -0.00421
Cl14 -0.00061 0.00030 -0.00024
Cl15 -0.00045 0.00045 0.00112
Cl16 0.00157 0.00032 0.00086
Cl17 0.00054 -0.00104 -0.00064
Cl18 0.00074 0.00111 0.00006
Cl19 0.00023 0.00351 -0.00186
Cl20 0.00064 0.00000 0.00038
Cl21 0.00259 0.00171 -0.00057
Cl22 0.00037 0.00002 0.00011
Cl23 -0.00002 0.00021 -0.00011
Cl24 0.00038 -0.00068 0.00172
Cl25 -0.00030 -0.00010 -0.00091
Cl26 0.00007 -0.00029 0.00057
Cl27 -0.00035 -0.00046 -0.00155
Cl28 0.00037 0.00046 0.00053
Cl29 0.00010 -0.00023 -0.00010
Cl30 0.00033 -0.00022 0.00013
Cl31 -0.00073 -0.00046 -0.00090
Cl32 -0.00034 0.00299 0.00072
Cl33 -0.00063 -0.00010 -0.00083
Cl34 0.00064 0.00032 -0.00008
Cl35 -0.00018 -0.00090 -0.00089
Cl36 -0.00161 -0.00081 -0.00016
Br1 0.00028 0.00070 -0.00084
Br2 0.00427 -0.00614 -0.00201
Br3 -0.00003 -0.00107 -0.00005
Br4 0.03247 -0.06330 0.07414
Br5 0.00078 -0.00025 0.00074
Br6 0.00004 -0.00022 -0.00060
Br7 0.00049 0.00046 0.00060
Br8 -0.00058 -0.00002 -0.00025

Br4 moved by 0.00060 -0.01499 0.00001; energy -82653.041408
Na1 -0.00126 0.00000 0.00054
Na2 0.00020 -0.00013 0.00006
Al1 0.00061 -0.00040 -0.00045
Al2 -0.00088 -0.00046 -0.00155
Al3 -0.00015 -0.00017 -0.00132
Al4 -0.00039 -0.00061 -0.00251
Al5 -0.00100 0.00037 0.00023
Al6 0.00076 0.00054 0.00050
Ti1 -0.00012 0.00116 0.00046
Ti2 0.03201 -0.05348 0.06869
Ti3 0.00033 0.00129 -0.00040
Ti4 -0.00062 -0.00002 0.00113
Ti5 0.00040 0.00215 0.00075
Ti6 -0.00088 0.00064 -0.00110
Cl1 -0.00064 -0.00186 -0.00128
Cl2 0.00018 -0.00026 -0.00046
Cl3 0.00013 -0.00059 0.00043
Cl4 -0.00067 0.00026 -0.00117
Cl5 0.00040 0.00029 0.00017
Cl6 0.00010 -0.00031 0.00014
Cl7 -0.00070 -0.00045 -0.00018
Cl8 -0.00049 0.00080 0.00037
Cl9 -0.00079 0.00096 0.00023
Cl10 0.00656 0.00079 -0.00071
Cl11 0.00028 -0.00008 -0.00061
Cl12 0.00070 -0.00069 0.00031
Cl13 0.00101 -0.00566 0.00420
Cl14 -0.00065 0.00029 -0.00019
Cl15 0.00058 -0.00042 -0.00100
Cl16 -0.00102 -0.00042 0.00013
Cl17 0.00046 -0.00105 -0.00032
Cl18 0.00101 0.00065 0.00015
Cl19 0.00131 -0.00225 0.00175
Cl20 0.00008 0.00060 -0.00024
Cl21 -0.00261 -0.00164 0.00023
Cl22 0.00032 0.00002 0.00009
Cl23 -0.00001 -0.00028 -0.00026
Cl24 0.00054 -0.00038 0.00199
Cl25 0.00002 -0.00065 0.00046
Cl26 0.00032 -0.00062 0.00137
Cl27 0.00065 0.00099 0.00072
Cl28 0.00005 0.00078 0.00107
Cl29 0.00100 -0.00003 -0.00007
Cl30 0.00090 -0.00032 0.00121
Cl31 -0.00047 -0.00085 -0.00057
Cl32 -0.00098 -0.00290 -0.00112
Cl33 -0.00096 -0.00045 -0.00022
Cl34 0.00067 -0.00018 -0.00046
Cl35 -0.00035 -0.00015 -0.00023
Cl36 -0.00114 -0.00041 -0.00018
Br1 0.00052 0.00032 -0.00023
Br2 -0.00392 0.00517 0.00225
Br3 0.00012 -0.00134 0.00045
Br4 -0.03274 0.06214 -0.07252
Br5 0.00123 -0.00109 -0.00039
Br6 0.00048 0.00024 -0.00011
Br7 0.00006 0.00050 0.00056
Br8 -0.00050 -0.00034 -0.00072

Br4 moved by -0.00103 -0.00151 0.01489; energy -82653.040799
Na1 -0.00108 0.00018 0.00020
Na2 0.00033 -0.00026 -0.00071
Al1 0.00061 -0.00030 -0.00114
Al2 -0.00199 -0.00074 -0.00183
Al3 0.00019 0.00093 -0.00159
Al4 -0.00049 -0.00067 -0.00330
Al5 -0.00222 0.00139 0.00010
Al6 0.00052 0.00055 0.00054
Ti1 -0.00037 0.00184 0.00045
Ti2 0.05049 -0.06632 0.12835
Ti3 0.00016 0.00109 -0.00103
Ti4 -0.00108 -0.00021 0.00171
Ti5 0.00029 0.00262 0.00145
Ti6 -0.00123 0.00115 -0.00284
Cl1 0.00061 0.00247 0.00098
Cl2 0.00032 -0.00030 -0.00059
Cl3 0.00004 -0.00095 0.00043
Cl4 -0.00343 0.00029 0.00029
Cl5 0.00049 0.00005 0.00051
Cl6 0.00011 -0.00030 0.00023
Cl7 -0.00049 -0.00023 0.00003
Cl8 -0.00044 0.00081 0.00061
Cl9 -0.00088 0.00105 0.00032
Cl10 0.01120 0.00164 -0.00225
Cl11 0.00049 -0.00013 -0.00059
Cl12 0.00076 -0.00078 0.00052
Cl13 -0.00369 -0.00994 -0.00136
Cl14 -0.00070 0.00027 -0.00014
Cl15 0.00011 -0.00026 -0.00090
Cl16 0.00128 0.00106 -0.00012
Cl17 0.00041 -0.00098 -0.00008
Cl18 0.00123 0.00046 0.00016
Cl19 0.00168 -0.00206 0.00146
Cl20 -0.00002 0.00067 -0.00029
Cl21 -0.00182 -0.00121 -0.00044
Cl22 0.00038 0.00018 0.00005
Cl23 0.00003 -0.00033 -0.00028
Cl24 0.00046 -0.00058 0.00225
Cl25 0.00021 -0.00094 0.00113
Cl26 0.00045 -0.00085 0.00172
Cl27 0.00107 0.00104 0.00462
Cl28 -0.00002 0.00085 0.00145
Cl29 0.00133 -0.00002 -0.00014
Cl30 0.00108 -0.00042 0.00160
Cl31 -0.00058 -0.00085 -0.00087
Cl32 -0.00114 -0.00062 0.00024
Cl33 -0.00097 -0.00063 0.00010
Cl34 0.00090 -0.00051 -0.00071
Cl35 -0.00041 -0.00009 -0.00001
Cl36 -0.00084 -0.00024 -0.00016
Br1 0.00059 0.00020 -0.00004
Br2 -0.00115 0.00152 0.01080
Br3 0.00019 -0.00148 0.00071
Br4 -0.05456 0.07203 -0.14066
Br5 0.00134 -0.00127 -0.00064
Br6 0.00061 0.00017 0.00012
Br7 0.00016 0.00045 0.00055
Br8 -0.00050 -0.00050 -0.00091

Br4 moved by 0.00103 0.00151 -0.01489; energy -82653.040772
Na1 -0.00161 -0.00062 0.00138
Na2 -0.00067 0.00102 0.00182
Al1 0.00041 -0.00092 0.00123
Al2 0.00129 0.00331 -0.00060
Al3 -0.00145 -0.00075 0.00067
Al4 0.00119 0.00134 0.00114
Al5 0.00083 -0.00261 0.00064
Al6 0.00163 -0.00033 -0.00058
Ti1 0.00095 -0.00123 0.00080
Ti2 -0.05413 0.07171 -0.13502
Ti3 0.00093 0.00185 0.00133
Ti4 0.00061 0.00036 -0.00175
Ti5 0.00003 -0.00186 -0.00066
Ti6 -0.00026 -0.00009 0.00383
Cl1 -0.00092 -0.00272 -0.00103
Cl2 -0.00017 -0.00001 0.00054
Cl3 0.00047 0.00063 0.00038
Cl4 0.00190 -0.00061 -0.00231
Cl5 0.00030 0.00103 -0.00082
Cl6 0.00006 -0.00035 0.00019
Cl7 -0.00138 -0.00124 -0.00098
Cl8 -0.00054 0.00095 -0.00013
Cl9 -0.00052 0.00072 0.00001
Cl10 -0.01101 -0.00239 0.00350
Cl11 -0.00066 0.00007 -0.00069
Cl12 0.00052 -0.00043 -0.00023
Cl13 0.00418 0.00986 0.00158
Cl14 -0.00057 0.00032 -0.00029
Cl15 0.00000 0.00031 0.00107
Cl16 -0.00076 -0.00120 0.00108
Cl17 0.00060 -0.00110 -0.00088
Cl18 0.00053 0.00129 0.00005
Cl19 -0.00015 0.00336 -0.00163
Cl20 0.00075 -0.00008 0.00044
Cl21 0.00187 0.00130 0.00005
Cl22 0.00031 -0.00013 0.00015
Cl23 -0.00005 0.00027 -0.00009
Cl24 0.00047 -0.00049 0.00146
Cl25 -0.00049 0.00020 -0.00158
Cl26 -0.00006 -0.00007 0.00022
Cl27 -0.00075 -0.00052 -0.00522
Cl28 0.00044 0.00039 0.00015
Cl29 -0.00025 -0.00024 -0.00003
Cl30 0.00017 -0.00012 -0.00025
Cl31 -0.00063 -0.00043 -0.00063
Cl32 -0.00016 0.00089 -0.00058
Cl33 -0.00063 0.00008 -0.00115
Cl34 0.00041 0.00065 0.00017
Cl35 -0.00012 -0.00096 -0.00111
Cl36 -0.00190 -0.00097 -0.00018
Br1 0.00021 0.00081 -0.00102
Br2 0.00144 -0.00245 -0.01086
Br3 -0.00010 -0.00093 -0.00031
Br4 0.05710 -0.07729 0.14606
Br5 0.00067 -0.00006 0.00101
Br6 -0.00009 -0.00014 -0.00083
Br7 0.00040 0.00051 0.00061
Br8 -0.00058 0.00015 -0.00006

Br5 moved by 0.01500 0.00000 0.00001; energy -82653.041580
Na1 -0.00139 -0.00019 0.00115
Na2 -0.00019 0.00032 0.00079
Al1 0.00052 -0.00062 0.00068
Al2 -0.00013 0.00094 -0.00119
Al3 -0.00070 0.00041 0.00011
Al4 0.00030 0.00038 -0.00064
Al5 -0.00033 -0.00035 0.00094
Al6 0.00089 -0.00042 0.00049
Ti1 0.00072 -0.00004 0.00109
Ti2 0.00002 0.00132 -0.00073
Ti3 0.00200 0.00021 0.00072
Ti4 -0.00062 -0.00080 -0.00067
Ti5 0.03468 -0.02683 -0.04823
Ti6 -0.00013 0.00132 0.00108
Cl1 -0.00026 0.00000 -0.00011
Cl2 0.00018 0.00000 -0.00013
Cl3 0.00020 -0.00027 0.00042
Cl4 -0.00076 -0.00033 -0.00112
Cl5 0.00039 0.00065 -0.00041
Cl6 0.00003 -0.00016 -0.00007
Cl7 -0.00108 -0.00083 -0.00033
Cl8 -0.00059 0.00081 -0.00006
Cl9 -0.00108 0.00139 -0.00008
Cl10 0.00011 -0.00036 0.00062
Cl11 0.00105 0.00068 -0.00067
Cl12 0.00058 -0.00054 -0.00003
Cl13 0.00001 -0.00059 0.00011
Cl14 0.00163 -0.00051 0.00144
Cl15 -0.00015 0.00019 0.00062
Cl16 0.00023 0.00001 0.00058
Cl17 0.00056 -0.00110 -0.00066
Cl18 0.00084 0.00077 0.00002
Cl19 0.00067 0.00061 -0.00029
Cl20 0.00034 0.00028 0.00003
Cl21 0.00014 -0.00020 -0.00052
Cl22 0.00256 0.00255 0.00017
Cl23 0.00005 0.00018 -0.00044
Cl24 0.00048 -0.00044 0.00169
Cl25 -0.00024 -0.00020 -0.00064
Cl26 0.00017 -0.00046 0.00072
Cl27 0.00012 0.00020 -0.00056
Cl28 0.00041 0.00034 0.00070
Cl29 0.00103 -0.00010 -0.00003
Cl30 0.00059 -0.00025 0.00053
Cl31 -0.00398 0.00357 -0.00244
Cl32 -0.00371 -0.00374 0.00262
Cl33 -0.00103 -0.00041 -0.00033
Cl34 0.00049 -0.00011 -0.00053
Cl35 -0.00021 -0.00057 -0.00068
Cl36 -0.00131 -0.00047 -0.00018
Br1 0.00139 0.00019 -0.00090
Br2 0.00019 -0.00056 0.00014
Br3 -0.00014 -0.00104 -0.00006
Br4 -0.00043 -0.00073 0.00012
Br5 -0.04109 0.02986 0.04973
Br6 -0.00042 -0.00029 -0.00056
Br7 0.00419 -0.00229 -0.00422
Br8 0.00224 -0.00137 0.00027

Br5 moved by -0.01500 0.00000 -0.00001; energy -82653.041553
Na1 -0.00131 -0.00026 0.00044
Na2 -0.00015 0.00045 0.00033
Al1 0.00050 -0.00061 -0.00058
Al2 -0.00054 0.00163 -0.00127
Al3 -0.00057 -0.00026 -0.00105
Al4 0.00042 0.00031 -0.00150
Al5 -0.00103 -0.00088 -0.00021
Al6 0.00125 0.00065 -0.00054
Ti1 -0.00017 0.00064 0.00019
Ti2 -0.00004 -0.00020 0.00000
Ti3 -0.00088 0.00275 -0.00046
Ti4 0.00013 0.00094 0.00069
Ti5 -0.03389 0.02795 0.04953
Ti6 -0.00136 -0.00024 -0.00008
Cl1 -0.00005 -0.00029 0.00005
Cl2 -0.00003 -0.00030 0.00008
Cl3 0.00032 -0.00005 0.00039
Cl4 -0.00071 0.00000 -0.00091
Cl5 0.00039 0.00044 0.00010
Cl6 0.00014 -0.00050 0.00049
Cl7 -0.00079 -0.00067 -0.00061
Cl8 -0.00039 0.00095 0.00053
Cl9 -0.00033 0.00039 0.00042
Cl10 0.00019 -0.00031 0.00052
Cl11 -0.00122 -0.00077 -0.00061
Cl12 0.00070 -0.00067 0.00032
Cl13 0.00039 0.00043 0.00004
Cl14 -0.00299 0.00111 -0.00191
Cl15 0.00027 -0.00016 -0.00047
Cl16 0.00030 -0.00011 0.00042
Cl17 0.00044 -0.00098 -0.00030
Cl18 0.00090 0.00099 0.00018
Cl19 0.00083 0.00076 0.00008
Cl20 0.00037 0.00032 0.00010
Cl21 -0.00008 0.00030 0.00017
Cl22 -0.00178 -0.00242 0.00003
Cl23 -0.00007 -0.00024 0.00007
Cl24 0.00045 -0.00063 0.00203
Cl25 -0.00004 -0.00054 0.00018
Cl26 0.00022 -0.00046 0.00121
Cl27 0.00017 0.00031 -0.00027
Cl28 0.00002 0.00090 0.00090
Cl29 0.00008 -0.00016 -0.00014
Cl30 0.00064 -0.00030 0.00081
Cl31 0.00277 -0.00488 0.00092
Cl32 0.00238 0.00392 -0.00300
Cl33 -0.00057 -0.00014 -0.00072
Cl34 0.00081 0.00025 0.00000
Cl35 -0.00031 -0.00049 -0.00043
Cl36 -0.00143 -0.00074 -0.00017
Br1 -0.00055 0.00081 -0.00019
Br2 0.00012 -0.00037 0.00008
Br3 0.00023 -0.00137 0.00046
Br4 -0.00072 -0.00029 -0.00055
Br5 0.04264 -0.03155 -0.04996
Br6 0.00093 0.00033 -0.00014
Br7 -0.00374 0.00335 0.00555
Br8 -0.00321 0.00097 -0.00120

Br5 moved by -0.00060 0.01499 -0.00001; energy -82653.041402
Na1 -0.00127 -0.00024 0.00033
Na2 -0.00016 0.00044 0.00030
Al1 0.00043 -0.00045 -0.00085
Al2 -0.00059 0.00171 -0.00122
Al3 -0.00063 -0.00045 -0.00122
Al4 0.00041 0.00023 -0.00162
Al5 -0.00117 -0.00100 -0.00057
Al6 0.00127 0.00090 -0.00053
Ti1 -0.00029 0.00012 0.00124
Ti2 -0.00027 -0.00121 0.00002
Ti3 -0.00046 0.00409 -0.00037
Ti4 0.00012 0.00049 0.00081
Ti5 -0.02913 0.05255 0.06810
Ti6 -0.00122 -0.00003 0.00011
Cl1 -0.00003 -0.00032 0.00008
Cl2 -0.00007 -0.00044 0.00007
Cl3 0.00045 0.00027 0.00038
Cl4 -0.00068 0.00007 -0.00089
Cl5 0.00040 0.00036 0.00025
Cl6 0.00015 -0.00054 0.00052
Cl7 -0.00134 0.00151 -0.00228
Cl8 -0.00035 0.00095 0.00063
Cl9 -0.00011 0.00014 0.00019
Cl10 0.00036 -0.00032 0.00052
Cl11 0.00109 0.00033 -0.00067
Cl12 0.00074 -0.00077 0.00047
Cl13 0.00059 0.00296 -0.00087
Cl14 -0.00148 0.00016 -0.00061
Cl15 0.00028 -0.00003 -0.00024
Cl16 0.00031 -0.00012 0.00038
Cl17 0.00044 -0.00102 -0.00025
Cl18 0.00094 0.00105 0.00023
Cl19 0.00088 0.00076 0.00019
Cl20 0.00026 0.00043 -0.00018
Cl21 -0.00009 0.00037 0.00025
Cl22 0.00149 0.00047 -0.00009
Cl23 -0.00011 -0.00032 0.00010
Cl24 0.00044 -0.00064 0.00205
Cl25 -0.00006 -0.00057 0.00019
Cl26 0.00023 -0.00045 0.00128
Cl27 0.00019 0.00034 -0.00023
Cl28 -0.00001 0.00094 0.00092
Cl29 0.00021 -0.00012 -0.00016
Cl30 0.00065 -0.00028 0.00084
Cl31 0.00390 -0.00700 0.00149
Cl32 -0.00154 0.00582 0.00421
Cl33 -0.00056 -0.00016 -0.00078
Cl34 0.00080 0.00028 0.00007
Cl35 -0.00031 -0.00044 -0.00040
Cl36 -0.00143 -0.00077 -0.00020
Br1 -0.00030 0.00089 -0.00063
Br2 0.00002 -0.00029 0.00029
Br3 0.00017 -0.00152 0.00054
Br4 -0.00085 -0.00009 -0.00081
Br5 0.03378 -0.06186 -0.07101
Br6 0.00080 0.00302 0.00167
Br7 -0.00540 -0.00023 -0.00054
Br8 -0.00188 0.00002 -0.00145

Br5 moved by 0.00060 -0.01499 0.00001; energy -82653.041424
Na1 -0.00143 -0.00021 0.00125
Na2 -0.00019 0.00034 0.00082
Al1 0.00059 -0.00079 0.00094
Al2 -0.00008 0.00086 -0.00125
Al3 -0.00064 0.00061 0.00028
Al4 0.00031 0.00045 -0.00053
Al5 -0.00020 -0.00023 0.00130
Al6 0.00088 -0.00068 0.00049
Ti1 0.00087 0.00049 0.00001
Ti2 0.00026 0.00236 -0.00074
Ti3 0.00152 -0.00117 0.00059
Ti4 -0.00060 -0.00027 -0.00079
Ti5 0.02870 -0.05157 -0.06544
Ti6 -0.00026 0.00112 0.00089
Cl1 -0.00028 0.00004 -0.00013
Cl2 0.00022 0.00014 -0.00012
Cl3 0.00006 -0.00059 0.00044
Cl4 -0.00078 -0.00041 -0.00114
Cl5 0.00039 0.00072 -0.00056
Cl6 0.00002 -0.00012 -0.00010
Cl7 -0.00052 -0.00288 0.00131
Cl8 -0.00063 0.00081 -0.00016
Cl9 -0.00130 0.00164 0.00016
Cl10 -0.00007 -0.00035 0.00062
Cl11 -0.00129 -0.00041 -0.00061
Cl12 0.00054 -0.00044 -0.00018
Cl13 -0.00020 -0.00326 0.00108
Cl14 0.00023 0.00042 0.00019
Cl15 -0.00015 0.00005 0.00037
Cl16 0.00023 0.00002 0.00062
Cl17 0.00056 -0.00106 -0.00071
Cl18 0.00080 0.00070 -0.00003
Cl19 0.00063 0.00062 -0.00039
Cl20 0.00046 0.00016 0.00033
Cl21 0.00014 -0.00027 -0.00060
Cl22 -0.00078 -0.00046 0.00028
Cl23 0.00009 0.00027 -0.00047
Cl24 0.00048 -0.00043 0.00167
Cl25 -0.00022 -0.00017 -0.00065
Cl26 0.00016 -0.00047 0.00065
Cl27 0.00011 0.00017 -0.00060
Cl28 0.00044 0.00029 0.00068
Cl29 0.00089 -0.00014 -0.00001
Cl30 0.00059 -0.00027 0.00049
Cl31 -0.00505 0.00567 -0.00299
Cl32 0.00017 -0.00548 -0.00438
Cl33 -0.00105 -0.00040 -0.00026
Cl34 0.00050 -0.00014 -0.00061
Cl35 -0.00022 -0.00061 -0.00072
Cl36 -0.00131 -0.00044 -0.00014
Br1 0.00112 0.00013 -0.00044
Br2 0.00029 -0.00065 -0.00009
Br3 -0.00008 -0.00089 -0.00014
Br4 -0.00030 -0.00093 0.00039
Br5 -0.03102 0.06041 0.06948
Br6 -0.00030 -0.00310 -0.00247
Br7 0.00598 0.00118 0.00166
Br8 0.00082 -0.00036 0.00050

Br5 moved by -0.00103 -0.00151 0.01489; energy -82653.040887
Na1 -0.00113 -0.00027 -0.00033
Na2 -0.00013 0.00050 -0.00004
Al1 0.00040 -0.00046 -0.00195
Al2 -0.00084 0.00208 -0.00152
Al3 -0.00063 -0.00067 -0.00200
Al4 0.00053 0.00015 -0.00219
Al5 -0.00159 -0.00135 -0.00155
Al6 0.00153 0.00131 -0.00151
Ti1 0.00056 0.00005 0.00278
Ti2 -0.00004 -0.00112 0.00073
Ti3 -0.00208 0.00561 -0.00587
Ti4 0.00012 0.00115 0.00183
Ti5 -0.04815 0.06178 0.12676
Ti6 -0.00199 -0.00073 -0.00039
Cl1 0.00006 -0.00044 0.00018
Cl2 -0.00020 -0.00050 0.00035
Cl3 0.00034 0.00030 0.00034
Cl4 -0.00066 0.00017 -0.00074
Cl5 0.00038 0.00017 0.00072
Cl6 0.00023 -0.00072 0.00099
Cl7 -0.00071 -0.00472 0.00122
Cl8 -0.00017 0.00109 0.00117
Cl9 -0.00069 0.00039 0.00445
Cl10 0.00016 -0.00026 0.00049
Cl11 0.00007 -0.00034 -0.00075
Cl12 0.00091 -0.00089 0.00079
Cl13 0.00053 -0.00006 0.00064
Cl14 0.00301 -0.00096 0.00196
Cl15 0.00060 -0.00025 -0.00091
Cl16 0.00033 -0.00017 0.00038
Cl17 0.00031 -0.00091 0.00006
Cl18 0.00102 0.00118 0.00036
Cl19 0.00099 0.00089 0.00043
Cl20 0.00023 0.00051 -0.00030
Cl21 -0.00019 0.00060 0.00063
Cl22 -0.00034 -0.00141 -0.00029
Cl23 -0.00023 -0.00045 0.00042
Cl24 0.00041 -0.00079 0.00233
Cl25 0.00005 -0.00074 0.00062
Cl26 0.00031 -0.00054 0.00169
Cl27 0.00022 0.00041 -0.00003
Cl28 -0.00009 0.00105 0.00095
Cl29 0.00000 -0.00008 -0.00027
Cl30 0.00067 -0.00031 0.00102
Cl31 0.00111 -0.00266 0.00958
Cl32 0.00410 0.01001 -0.00311
Cl33 -0.00030 -0.00002 -0.00100
Cl34 0.00090 0.00049 0.00042
Cl35 -0.00039 -0.00036 -0.00023
Cl36 -0.00150 -0.00088 -0.00017
Br1 -0.00098 0.00134 -0.00103
Br2 0.00020 -0.00033 -0.00011
Br3 0.00051 -0.00198 0.00151
Br4 -0.00092 0.00002 -0.00099
Br5 0.05181 -0.06666 -0.13759
Br6 0.00121 0.00242 0.00103
Br7 -0.01004 -0.00029 -0.00109
Br8 0.00021 -0.00137 -0.00083

Br5 moved by 0.00103 0.00151 -0.01489; energy -82653.040908
Na1 -0.00157 -0.00018 0.00192
Na2 -0.00022 0.00028 0.00115
Al1 0.00061 -0.00077 0.00206
Al2 0.00017 0.00050 -0.00093
Al3 -0.00064 0.00081 0.00107
Al4 0.00018 0.00053 0.00005
Al5 0.00022 0.00010 0.00229
Al6 0.00062 -0.00107 0.00149
Ti1 0.00001 0.00055 -0.00161
Ti2 0.00001 0.00215 -0.00146
Ti3 0.00325 -0.00277 0.00629
Ti4 -0.00060 -0.00097 -0.00182
Ti5 0.04568 -0.05695 -0.12055
Ti6 0.00051 0.00180 0.00137
Cl1 -0.00038 0.00015 -0.00024
Cl2 0.00035 0.00019 -0.00042
Cl3 0.00018 -0.00061 0.00047
Cl4 -0.00080 -0.00051 -0.00129
Cl5 0.00041 0.00092 -0.00104
Cl6 -0.00006 0.00006 -0.00058
Cl7 -0.00116 0.00334 -0.00218
Cl8 -0.00080 0.00067 -0.00070
Cl9 -0.00071 0.00140 -0.00432
Cl10 0.00015 -0.00041 0.00065
Cl11 -0.00022 0.00028 -0.00052
Cl12 0.00038 -0.00031 -0.00050
Cl13 -0.00011 -0.00007 -0.00048
Cl14 -0.00437 0.00156 -0.00241
Cl15 -0.00048 0.00028 0.00104
Cl16 0.00021 0.00006 0.00061
Cl17 0.00070 -0.00117 -0.00102
Cl18 0.00073 0.00058 -0.00015
Cl19 0.00052 0.00049 -0.00064
Cl20 0.00049 0.00008 0.00044
Cl21 0.00024 -0.00049 -0.00099
Cl22 0.00102 0.00143 0.00049
Cl23 0.00021 0.00039 -0.00080
Cl24 0.00052 -0.00028 0.00139
Cl25 -0.00034 0.00000 -0.00108
Cl26 0.00008 -0.00038 0.00024
Cl27 0.00007 0.00010 -0.00080
Cl28 0.00052 0.00018 0.00065
Cl29 0.00110 -0.00019 0.00010
Cl30 0.00056 -0.00024 0.00032
Cl31 -0.00233 0.00139 -0.01081
Cl32 -0.00532 -0.00972 0.00266
Cl33 -0.00131 -0.00054 -0.00003
Cl34 0.00041 -0.00035 -0.00096
Cl35 -0.00013 -0.00070 -0.00089
Cl36 -0.00124 -0.00033 -0.00017
Br1 0.00182 -0.00036 -0.00001
Br2 0.00010 -0.00059 0.00034
Br3 -0.00044 -0.00041 -0.00113
Br4 -0.00024 -0.00103 0.00054
Br5 -0.04698 0.06127 0.13261
Br6 -0.00070 -0.00243 -0.00175
Br7 0.01050 0.00121 0.00218
Br8 -0.00132 0.00105 -0.00010

Br6 moved by 0.01500 0.00000 0.00001; energy -82653.041380
Na1 -0.00133 -0.00048 0.00066
Na2 0.00059 0.00090 0.00000
Al1 0.00067 -0.00128 -0.00010
Al2 -0.00061 0.00153 -0.00178
Al3 -0.00079 -0.00004 -0.00136
Al4 -0.00064 0.00209 -0.00080
Al5 -0.00078 -0.00090 -0.00001
Al6 0.00099 0.00016 -0.00066
Ti1 0.00067 0.00085 0.00084
Ti2 0.00073 0.00217 -0.00082
Ti3 0.00116 -0.00014 0.00043
Ti4 -0.00052 -0.00067 0.00077
Ti5 0.00083 -0.00030 -0.00090
Ti6 0.06292 0.06437 0.04878
Cl1 -0.00006 -0.00021 0.00003
Cl2 0.00003 -0.00012 0.00022
Cl3 0.00069 -0.00033 0.00032
Cl4 -0.00070 -0.00008 -0.00070
Cl5 0.00039 0.00057 -0.00007
Cl6 0.00018 -0.00058 0.00060
Cl7 -0.00077 -0.00040 -0.00031
Cl8 -0.00044 0.00107 0.00034
Cl9 -0.00121 0.00159 0.00038
Cl10 -0.00039 -0.00041 0.00058
Cl11 0.00157 -0.00060 -0.00226
Cl12 0.00058 -0.00042 0.00008
Cl13 -0.00012 -0.00130 0.00048
Cl14 -0.00056 0.00053 -0.00036
Cl15 0.00015 -0.00007 -0.00012
Cl16 0.00030 -0.00006 0.00068
Cl17 0.00032 -0.00062 -0.00032
Cl18 0.00101 0.00101 0.00019
Cl19 0.00075 0.00073 0.00000
Cl20 0.00027 0.00064 -0.00042
Cl21 -0.00004 0.00016 0.00014
Cl22 0.00047 0.00045 0.00008
Cl23 -0.00001 -0.00005 -0.00006
Cl24 0.00065 -0.00077 0.00203
Cl25 0.00196 -0.00154 0.00593
Cl26 0.00024 -0.00039 0.00139
Cl27 0.00000 -0.00011 -0.00032
Cl28 -0.00944 0.00281 -0.00019
Cl29 0.00068 -0.00003 -0.00015
Cl30 0.00095 -0.00078 0.00095
Cl31 -0.00044 -0.00083 -0.00036
Cl32 -0.00054 0.00056 -0.00013
Cl33 0.00442 0.00392 -0.00100
Cl34 0.00064 0.00019 -0.00009
Cl35 0.00094 -0.00054 -0.00295
Cl36 -0.00132 -0.00064 -0.00008
Br1 0.00287 0.00170 -0.00020
Br2 0.00004 -0.00076 0.00019
Br3 -0.00021 -0.00083 -0.00031
Br4 -0.00041 -0.00072 0.00013
Br5 0.00033 -0.00014 0.00115
Br6 -0.06686 -0.07120 -0.05059
Br7 -0.00018 0.00049 0.00055
Br8 -0.00060 -0.00015 -0.00044

Br6 moved by -0.01500 0.00000 -0.00001; energy -82653.041370
Na1 -0.00137 0.00003 0.00092
Na2 -0.00093 -0.00013 0.00111
Al1 0.00034 0.00005 0.00019
Al2 -0.00006 0.00104 -0.00068
Al3 -0.00048 0.00019 0.00041
Al4 0.00135 -0.00140 -0.00133
Al5 -0.00059 -0.00034 0.00073
Al6 0.00116 0.00007 0.00061
Ti1 -0.00016 -0.00024 0.00042
Ti2 -0.00074 -0.00105 0.00012
Ti3 -0.00006 0.00309 -0.00012
Ti4 0.00003 0.00084 -0.00075
Ti5 -0.00048 0.00111 0.00167
Ti6 -0.06493 -0.06541 -0.04932
Cl1 -0.00025 -0.00007 -0.00009
Cl2 0.00012 -0.00019 -0.00027
Cl3 -0.00015 0.00002 0.00050
Cl4 -0.00076 -0.00026 -0.00133
Cl5 0.00040 0.00051 -0.00024
Cl6 -0.00001 -0.00008 -0.00017
Cl7 -0.00109 -0.00107 -0.00063
Cl8 -0.00054 0.00069 0.00013
Cl9 -0.00019 0.00017 -0.00005
Cl10 0.00068 -0.00025 0.00056
Cl11 -0.00174 0.00056 0.00104
Cl12 0.00070 -0.00078 0.00021
Cl13 0.00051 0.00112 -0.00034
Cl14 -0.00071 0.00005 -0.00006
Cl15 -0.00003 0.00010 0.00026
Cl16 0.00024 -0.00004 0.00032
Cl17 0.00068 -0.00147 -0.00064
Cl18 0.00074 0.00075 0.00002
Cl19 0.00076 0.00065 -0.00021
Cl20 0.00045 -0.00005 0.00056
Cl21 0.00010 -0.00005 -0.00050
Cl22 0.00022 -0.00041 0.00012
Cl23 -0.00002 -0.00001 -0.00031
Cl24 0.00028 -0.00030 0.00169
Cl25 -0.00225 0.00077 -0.00640
Cl26 0.00015 -0.00053 0.00055
Cl27 0.00029 0.00062 -0.00051
Cl28 0.00994 -0.00157 0.00182
Cl29 0.00042 -0.00023 -0.00002
Cl30 0.00029 0.00023 0.00038
Cl31 -0.00076 -0.00047 -0.00111
Cl32 -0.00077 -0.00033 -0.00022
Cl33 -0.00608 -0.00458 -0.00012
Cl34 0.00066 -0.00004 -0.00044
Cl35 -0.00146 -0.00051 0.00179
Cl36 -0.00141 -0.00057 -0.00026
Br1 -0.00196 -0.00062 -0.00084
Br2 0.00027 -0.00016 -0.00001
Br3 0.00029 -0.00157 0.00070
Br4 -0.00074 -0.00030 -0.00056
Br5 0.00167 -0.00120 -0.00078
Br6 0.06779 0.07339 0.05145
Br7 0.00073 0.00047 0.00061
Br8 -0.00048 -0.00020 -0.00053

Br6 moved by -0.00060 0.01499 -0.00001; energy -82653.041077
Na1 -0.00133 -0.00061 0.00059
Na2 0.00071 0.00104 -0.00013
Al1 0.00084 -0.00159 -0.00006
Al2 -0.00053 0.00161 -0.00194
Al3 -0.00088 0.00005 -0.00153
Al4 -0.00027 0.00259 -0.00083
Al5 -0.00071 -0.00103 -0.00010
Al6 0.00093 0.00008 -0.00083
Ti1 0.00061 0.00087 -0.00020
Ti2 0.00047 0.00421 -0.00013
Ti3 0.00112 -0.00082 0.00042
Ti4 -0.00069 -0.00098 0.00090
Ti5 0.00062 -0.00033 -0.00066
Ti6 0.06013 0.09982 0.06487
Cl1 -0.00009 -0.00024 0.00006
Cl2 0.00004 -0.00010 0.00029
Cl3 0.00053 -0.00070 0.00037
Cl4 -0.00067 -0.00010 -0.00068
Cl5 0.00037 0.00061 -0.00007
Cl6 0.00022 -0.00067 0.00076
Cl7 -0.00063 -0.00024 -0.00016
Cl8 -0.00045 0.00113 0.00035
Cl9 -0.00140 0.00257 0.00020
Cl10 -0.00019 -0.00040 0.00056
Cl11 -0.00168 -0.00009 -0.00015
Cl12 0.00050 -0.00030 0.00000
Cl13 -0.00043 -0.00204 0.00066
Cl14 -0.00020 0.00041 -0.00051
Cl15 0.00015 -0.00009 -0.00014
Cl16 0.00027 -0.00009 0.00075
Cl17 0.00025 -0.00048 -0.00030
Cl18 0.00106 0.00105 0.00021
Cl19 0.00071 0.00076 0.00002
Cl20 0.00028 0.00066 -0.00051
Cl21 -0.00004 0.00018 0.00021
Cl22 0.00053 0.00066 0.00008
Cl23 0.00001 0.00000 -0.00002
Cl24 0.00066 -0.00083 0.00206
Cl25 0.00048 -0.00861 0.00600
Cl26 0.00031 -0.00047 0.00152
Cl27 -0.00011 -0.00024 -0.00033
Cl28 -0.00194 0.00837 0.00455
Cl29 0.00080 0.00001 -0.00017
Cl30 0.00108 -0.00088 0.00075
Cl31 -0.00045 -0.00081 -0.00040
Cl32 -0.00049 0.00072 -0.00013
Cl33 0.00590 0.00265 -0.00545
Cl34 0.00061 0.00024 -0.00002
Cl35 0.00064 -0.00142 -0.00229
Cl36 -0.00131 -0.00065 -0.00005
Br1 0.00216 0.00108 -0.00009
Br2 0.00014 0.00123 -0.00304
Br3 -0.00032 -0.00067 -0.00051
Br4 -0.00047 -0.00072 -0.00009
Br5 0.00072 0.00242 0.00292
Br6 -0.06758 -0.10944 -0.06812
Br7 -0.00008 0.00047 0.00051
Br8 -0.00082 0.00019 0.00010

Br6 moved by 0.00060 -0.01499 0.00001; energy -82653.041063
Na1 -0.00137 0.00016 0.00099
Na2 -0.00105 -0.00027 0.00125
Al1 0.00018 0.00035 0.00016
Al2 -0.00014 0.00097 -0.00053
Al3 -0.00039 0.00010 0.00059
Al4 0.00099 -0.00189 -0.00133
Al5 -0.00065 -0.00021 0.00083
Al6 0.00122 0.00015 0.00079
Ti1 -0.00004 -0.00021 0.00144
Ti2 -0.00050 -0.00308 -0.00052
Ti3 -0.00002 0.00373 -0.00012
Ti4 0.00021 0.00113 -0.00088
Ti5 -0.00028 0.00114 0.00143
Ti6 -0.06488 -0.10170 -0.06713
Cl1 -0.00022 -0.00004 -0.00012
Cl2 0.00011 -0.00021 -0.00034
Cl3 -0.00003 0.00035 0.00044
Cl4 -0.00079 -0.00024 -0.00135
Cl5 0.00042 0.00048 -0.00024
Cl6 -0.00006 0.00002 -0.00034
Cl7 -0.00123 -0.00122 -0.00077
Cl8 -0.00052 0.00064 0.00012
Cl9 -0.00001 -0.00074 0.00011
Cl10 0.00051 -0.00026 0.00058
Cl11 0.00152 0.00002 -0.00113
Cl12 0.00078 -0.00090 0.00029
Cl13 0.00083 0.00185 -0.00053
Cl14 -0.00106 0.00017 0.00008
Cl15 -0.00003 0.00012 0.00027
Cl16 0.00027 -0.00002 0.00024
Cl17 0.00075 -0.00159 -0.00066
Cl18 0.00069 0.00071 -0.00001
Cl19 0.00080 0.00062 -0.00022
Cl20 0.00043 -0.00006 0.00065
Cl21 0.00009 -0.00007 -0.00056
Cl22 0.00016 -0.00061 0.00012
Cl23 -0.00003 -0.00006 -0.00035
Cl24 0.00027 -0.00024 0.00166
Cl25 -0.00072 0.00799 -0.00647
Cl26 0.00008 -0.00045 0.00042
Cl27 0.00040 0.00075 -0.00050
Cl28 0.00234 -0.00728 -0.00305
Cl29 0.00030 -0.00027 -0.00001
Cl30 0.00015 0.00033 0.00060
Cl31 -0.00075 -0.00049 -0.00107
Cl32 -0.00082 -0.00049 -0.00021
Cl33 -0.00753 -0.00322 0.00444
Cl34 0.00069 -0.00010 -0.00051
Cl35 -0.00116 0.00034 0.00118
Cl36 -0.00143 -0.00056 -0.00029
Br1 -0.00132 -0.00006 -0.00096
Br2 0.00019 -0.00225 0.00327
Br3 0.00039 -0.00173 0.00090
Br4 -0.00069 -0.00029 -0.00035
Br5 0.00129 -0.00364 -0.00246
Br6 0.07134 0.11237 0.07063
Br7 0.00063 0.00049 0.00064
Br8 -0.00026 -0.00053 -0.00106

Br6 moved by -0.00103 -0.00151 0.01489; energy -82653.041486
Na1 -0.00134 -0.00046 0.00068
Na2 0.00032 0.00083 -0.00017
Al1 0.00072 -0.00116 0.00003
Al2 -0.00043 0.00153 -0.00199
Al3 -0.00077 -0.00005 -0.00133
Al4 0.00041 0.00117 -0.00114
Al5 -0.00073 -0.00090 0.00001
Al6 0.00102 0.00016 -0.00063
Ti1 0.00066 0.00100 -0.00009
Ti2 0.00059 0.00061 -0.00116
Ti3 0.00105 0.00000 0.00040
Ti4 -0.00051 -0.00047 0.00060
Ti5 0.00046 0.00018 -0.00019
Ti6 0.03529 0.05109 0.05407
Cl1 -0.00011 -0.00021 0.00014
Cl2 0.00005 -0.00012 0.00020
Cl3 0.00045 -0.00075 0.00053
Cl4 -0.00071 -0.00007 -0.00072
Cl5 0.00038 0.00058 -0.00009
Cl6 0.00017 -0.00054 0.00052
Cl7 -0.00079 -0.00047 -0.00032
Cl8 -0.00046 0.00101 0.00028
Cl9 -0.00122 0.00120 0.00061
Cl10 -0.00031 -0.00034 0.00047
Cl11 -0.00205 0.00020 0.00021
Cl12 0.00055 -0.00043 0.00002
Cl13 0.00029 -0.00065 0.00221
Cl14 -0.00048 0.00046 -0.00035
Cl15 0.00015 -0.00007 -0.00008
Cl16 0.00026 -0.00004 0.00074
Cl17 0.00035 -0.00070 -0.00038
Cl18 0.00100 0.00101 0.00018
Cl19 0.00073 0.00072 0.00000
Cl20 0.00030 0.00053 -0.00029
Cl21 -0.00004 0.00015 0.00013
Cl22 0.00045 0.00035 0.00009
Cl23 -0.00001 -0.00005 -0.00007
Cl24 0.00045 -0.00072 0.00217
Cl25 0.00341 0.00211 0.00532
Cl26 0.00024 -0.00040 0.00136
Cl27 0.00000 0.00005 -0.00027
Cl28 -0.00253 0.00489 0.00216
Cl29 0.00068 -0.00003 -0.00014
Cl30 0.00089 -0.00061 0.00064
Cl31 -0.00049 -0.00079 -0.00050
Cl32 -0.00061 0.00031 -0.00015
Cl33 0.00267 -0.00165 -0.00868
Cl34 0.00062 0.00018 -0.00009
Cl35 -0.00193 -0.00220 0.00210
Cl36 -0.00136 -0.00066 -0.00007
Br1 0.00061 0.00023 -0.00011
Br2 0.00021 -0.00208 0.00209
Br3 -0.00020 -0.00083 -0.00028
Br4 -0.00041 -0.00071 0.00022
Br5 0.00087 0.00105 0.00144
Br6 -0.03800 -0.05395 -0.06076
Br7 0.00004 0.00045 0.00054
Br8 -0.00079 0.00004 -0.00011

Br6 moved by 0.00103 0.00151 -0.01489; energy -82653.041498
Na1 -0.00136 0.00001 0.00090
Na2 -0.00067 -0.00006 0.00126
Al1 0.00030 -0.00007 0.00006
Al2 -0.00024 0.00105 -0.00049
Al3 -0.00050 0.00020 0.00038
Al4 0.00034 -0.00051 -0.00104
Al5 -0.00064 -0.00034 0.00071
Al6 0.00113 0.00007 0.00056
Ti1 -0.00008 -0.00040 0.00134
Ti2 -0.00061 0.00051 0.00043
Ti3 0.00003 0.00295 -0.00006
Ti4 0.00003 0.00064 -0.00057
Ti5 -0.00012 0.00063 0.00096
Ti6 -0.03752 -0.05112 -0.05295
Cl1 -0.00020 -0.00008 -0.00019
Cl2 0.00010 -0.00018 -0.00024
Cl3 0.00008 0.00043 0.00028
Cl4 -0.00076 -0.00027 -0.00131
Cl5 0.00040 0.00051 -0.00021
Cl6 0.00000 -0.00012 -0.00010
Cl7 -0.00107 -0.00101 -0.00063
Cl8 -0.00051 0.00076 0.00019
Cl9 -0.00016 0.00056 -0.00030
Cl10 0.00061 -0.00033 0.00067
Cl11 0.00183 -0.00025 -0.00147
Cl12 0.00072 -0.00077 0.00026
Cl13 0.00012 0.00046 -0.00194
Cl14 -0.00077 0.00013 -0.00009
Cl15 -0.00002 0.00009 0.00021
Cl16 0.00028 -0.00007 0.00026
Cl17 0.00065 -0.00138 -0.00058
Cl18 0.00075 0.00075 0.00002
Cl19 0.00078 0.00065 -0.00020
Cl20 0.00041 0.00006 0.00042
Cl21 0.00009 -0.00005 -0.00048
Cl22 0.00025 -0.00031 0.00011
Cl23 -0.00002 -0.00001 -0.00029
Cl24 0.00047 -0.00036 0.00157
Cl25 -0.00380 -0.00296 -0.00587
Cl26 0.00015 -0.00052 0.00059
Cl27 0.00029 0.00046 -0.00055
Cl28 0.00292 -0.00363 -0.00056
Cl29 0.00042 -0.00023 -0.00003
Cl30 0.00033 0.00007 0.00070
Cl31 -0.00071 -0.00051 -0.00098
Cl32 -0.00070 -0.00008 -0.00019
Cl33 -0.00429 0.00112 0.00766
Cl34 0.00068 -0.00004 -0.00044
Cl35 0.00145 0.00120 -0.00331
Cl36 -0.00138 -0.00055 -0.00027
Br1 0.00019 0.00079 -0.00097
Br2 0.00010 0.00110 -0.00186
Br3 0.00028 -0.00157 0.00068
Br4 -0.00074 -0.00031 -0.00064
Br5 0.00114 -0.00235 -0.00105
Br6 0.03939 0.05512 0.05990
Br7 0.00051 0.00050 0.00061
Br8 -0.00030 -0.00038 -0.00085

Br7 moved by 0.01500 0.00000 0.00001; energy -82653.040252
Na1 -0.00073 -0.00019 0.00084
Na2 0.00009 0.00038 0.00062
Al1 -0.00022 -0.00099 -0.00032
Al2 -0.00138 0.00118 -0.00122
Al3 -0.00158 0.00076 0.00088
Al4 0.00012 0.00039 -0.00113
Al5 -0.00212 -0.00072 0.00038
Al6 0.00075 -0.00143 0.00157
Ti1 -0.00149 -0.00066 -0.00050
Ti2 0.00125 0.00070 -0.00030
Ti3 0.00420 0.00184 0.00101
Ti4 -0.00309 0.00112 -0.00010
Ti5 0.20390 0.00410 0.00159
Ti6 0.00015 0.00105 0.00082
Cl1 0.00027 -0.00032 0.00012
Cl2 -0.00031 0.00056 -0.00078
Cl3 0.00046 0.00041 0.00045
Cl4 -0.00071 -0.00063 -0.00126
Cl5 0.00061 0.00062 -0.00020
Cl6 0.00000 -0.00002 -0.00021
Cl7 -0.00165 -0.00119 -0.00135
Cl8 -0.00021 0.00115 0.00067
Cl9 -0.00121 0.00145 -0.00003
Cl10 -0.00068 -0.00033 0.00057
Cl11 0.00106 0.00105 -0.00041
Cl12 0.00083 -0.00063 0.00027
Cl13 -0.00002 -0.00050 0.00009
Cl14 -0.00287 -0.00060 0.00080
Cl15 0.00062 -0.00033 -0.00061
Cl16 0.00047 -0.00005 0.00041
Cl17 0.00055 -0.00092 -0.00037
Cl18 0.00133 0.00100 0.00002
Cl19 0.00141 0.00074 0.00010
Cl20 0.00065 0.00004 0.00047
Cl21 0.00056 -0.00070 -0.00146
Cl22 0.00195 -0.00051 0.00102
Cl23 -0.00040 0.00037 -0.00169
Cl24 0.00060 -0.00053 0.00186
Cl25 -0.00023 -0.00026 -0.00047
Cl26 0.00019 -0.00046 0.00052
Cl27 0.00019 0.00025 -0.00036
Cl28 0.00025 0.00052 0.00072
Cl29 0.00212 -0.00093 0.00065
Cl30 0.00068 -0.00029 0.00071
Cl31 0.00314 -0.00703 0.01008
Cl32 0.00285 0.01287 -0.00035
Cl33 -0.00121 -0.00041 -0.00024
Cl34 0.00236 -0.00047 -0.00137
Cl35 -0.00020 -0.00055 -0.00053
Cl36 -0.00087 -0.00029 -0.00018
Br1 0.00087 0.00014 0.00016
Br2 0.00010 -0.00031 0.00014
Br3 -0.00009 -0.00113 0.00005
Br4 -0.00068 -0.00030 -0.00032
Br5 0.00498 -0.00626 -0.01054
Br6 -0.00020 -0.00037 -0.00066
Br7 -0.21954 -0.00477 -0.00050
Br8 0.00220 0.00240 -0.00004

Br7 moved by -0.01500 0.00000 -0.00001; energy -82653.040309
Na1 -0.00196 -0.00026 0.00075
Na2 -0.00043 0.00039 0.00050
Al1 0.00124 -0.00024 0.00041
Al2 0.00070 0.00139 -0.00124
Al3 0.00029 -0.00060 -0.00179
Al4 0.00060 0.00029 -0.00101
Al5 0.00075 -0.00054 0.00031
Al6 0.00137 0.00164 -0.00160
Ti1 0.00197 0.00130 0.00179
Ti2 -0.00126 0.00041 -0.00042
Ti3 -0.00306 0.00111 -0.00071
Ti4 0.00254 -0.00100 0.00013
Ti5 -0.19039 -0.00299 -0.00068
Ti6 -0.00164 0.00003 0.00017
Cl1 -0.00057 0.00003 -0.00018
Cl2 0.00047 -0.00085 0.00070
Cl3 0.00006 -0.00073 0.00036
Cl4 -0.00075 0.00029 -0.00078
Cl5 0.00018 0.00046 -0.00010
Cl6 0.00017 -0.00063 0.00063
Cl7 -0.00022 -0.00029 0.00040
Cl8 -0.00077 0.00062 -0.00019
Cl9 -0.00019 0.00032 0.00036
Cl10 0.00097 -0.00033 0.00057
Cl11 -0.00117 -0.00109 -0.00085
Cl12 0.00045 -0.00057 0.00002
Cl13 0.00042 0.00033 0.00007
Cl14 0.00158 0.00118 -0.00118
Cl15 -0.00050 0.00036 0.00075
Cl16 0.00007 -0.00005 0.00059
Cl17 0.00045 -0.00116 -0.00059
Cl18 0.00043 0.00077 0.00019
Cl19 0.00009 0.00065 -0.00029
Cl20 0.00007 0.00056 -0.00033
Cl21 -0.00050 0.00078 0.00108
Cl22 -0.00132 0.00061 -0.00087
Cl23 0.00039 -0.00042 0.00128
Cl24 0.00032 -0.00054 0.00186
Cl25 -0.00006 -0.00048 0.00002
Cl26 0.00020 -0.00046 0.00142
Cl27 0.00010 0.00026 -0.00047
Cl28 0.00017 0.00072 0.00088
Cl29 -0.00097 0.00065 -0.00082
Cl30 0.00056 -0.00025 0.00063
Cl31 -0.00434 0.00563 -0.01137
Cl32 -0.00418 -0.01243 0.00000
Cl33 -0.00039 -0.00013 -0.00081
Cl34 -0.00112 0.00065 0.00090
Cl35 -0.00032 -0.00050 -0.00059
Cl36 -0.00186 -0.00092 -0.00016
Br1 -0.00008 0.00087 -0.00122
Br2 0.00020 -0.00063 0.00008
Br3 0.00018 -0.00127 0.00035
Br4 -0.00047 -0.00072 -0.00011
Br5 -0.00296 0.00483 0.01073
Br6 0.00071 0.00039 -0.00005
Br7 0.20714 0.00546 0.00152
Br8 -0.00338 -0.00287 -0.00096

Br7 moved by -0.00060 0.01499 -0.00001; energy -82653.041740
Na1 -0.00136 -0.00021 0.00079
Na2 -0.00018 0.00036 0.00057
Al1 0.00050 -0.00062 0.00010
Al2 -0.00028 0.00127 -0.00124
Al3 -0.00051 0.00022 -0.00059
Al4 0.00036 0.00034 -0.00106
Al5 -0.00079 -0.00038 0.00057
Al6 0.00091 0.00040 0.00009
Ti1 0.00003 0.00138 0.00165
Ti2 -0.00008 0.00035 -0.00037
Ti3 0.00039 0.00145 0.00029
Ti4 -0.00004 0.00091 -0.00037
Ti5 -0.00540 0.01510 -0.00034
Ti6 -0.00076 0.00049 0.00046
Cl1 -0.00018 -0.00014 -0.00003
Cl2 0.00013 0.00060 -0.00083
Cl3 0.00027 -0.00023 0.00038
Cl4 -0.00073 0.00004 -0.00092
Cl5 0.00041 0.00055 -0.00021
Cl6 0.00009 -0.00035 0.00015
Cl7 -0.00098 -0.00076 -0.00043
Cl8 -0.00048 0.00088 0.00024
Cl9 -0.00066 0.00084 0.00014
Cl10 0.00020 -0.00035 0.00057
Cl11 0.00081 0.00204 0.00055
Cl12 0.00064 -0.00059 0.00013
Cl13 0.00030 -0.00002 0.00008
Cl14 -0.00061 0.00033 -0.00042
Cl15 0.00013 -0.00003 0.00012
Cl16 0.00026 -0.00006 0.00052
Cl17 0.00051 -0.00105 -0.00049
Cl18 0.00081 0.00081 0.00009
Cl19 0.00079 0.00064 -0.00015
Cl20 0.00032 0.00027 0.00007
Cl21 -0.00019 0.00230 0.00157
Cl22 0.00008 -0.00011 -0.00009
Cl23 -0.00004 -0.00017 -0.00039
Cl24 0.00046 -0.00053 0.00185
Cl25 -0.00014 -0.00038 -0.00022
Cl26 0.00019 -0.00048 0.00102
Cl27 0.00015 0.00026 -0.00042
Cl28 0.00020 0.00063 0.00081
Cl29 -0.00020 0.00154 -0.00105
Cl30 0.00062 -0.00027 0.00066
Cl31 -0.00361 -0.00153 0.00033
Cl32 0.00617 -0.00309 -0.00002
Cl33 -0.00079 -0.00025 -0.00052
Cl34 0.00034 0.00002 -0.00015
Cl35 -0.00026 -0.00053 -0.00056
Cl36 -0.00136 -0.00064 -0.00015
Br1 0.00034 0.00049 -0.00062
Br2 0.00013 -0.00048 0.00014
Br3 0.00003 -0.00118 0.00016
Br4 -0.00059 -0.00054 -0.00025
Br5 -0.00196 -0.00124 -0.00040
Br6 0.00029 0.00002 -0.00037
Br7 0.00429 -0.01908 -0.00066
Br8 0.00111 0.00078 -0.00076

Br7 moved by 0.00060 -0.01499 0.00001; energy -82653.041726
Na1 -0.00134 -0.00024 0.00080
Na2 -0.00017 0.00042 0.00054
Al1 0.00053 -0.00061 0.00000
Al2 -0.00038 0.00130 -0.00123
Al3 -0.00076 -0.00006 -0.00035
Al4 0.00036 0.00035 -0.00108
Al5 -0.00057 -0.00087 0.00014
Al6 0.00124 -0.00016 -0.00014
Ti1 0.00053 -0.00078 -0.00041
Ti2 0.00006 0.00076 -0.00035
Ti3 0.00068 0.00149 0.00002
Ti4 -0.00046 -0.00075 0.00038
Ti5 0.00446 -0.01429 0.00112
Ti6 -0.00074 0.00058 0.00052
Cl1 -0.00014 -0.00014 -0.00003
Cl2 0.00003 -0.00095 0.00081
Cl3 0.00025 -0.00010 0.00043
Cl4 -0.00073 -0.00037 -0.00111
Cl5 0.00038 0.00054 -0.00010
Cl6 0.00008 -0.00030 0.00027
Cl7 -0.00088 -0.00071 -0.00051
Cl8 -0.00050 0.00088 0.00023
Cl9 -0.00073 0.00092 0.00019
Cl10 0.00010 -0.00032 0.00057
Cl11 -0.00098 -0.00220 -0.00189
Cl12 0.00064 -0.00061 0.00016
Cl13 0.00010 -0.00014 0.00008
Cl14 -0.00065 0.00027 0.00000
Cl15 -0.00001 0.00007 0.00002
Cl16 0.00028 -0.00004 0.00048
Cl17 0.00049 -0.00103 -0.00047
Cl18 0.00094 0.00095 0.00011
Cl19 0.00071 0.00073 -0.00005
Cl20 0.00039 0.00032 0.00007
Cl21 0.00023 -0.00210 -0.00185
Cl22 0.00061 0.00016 0.00028
Cl23 0.00002 0.00011 0.00002
Cl24 0.00047 -0.00054 0.00187
Cl25 -0.00015 -0.00037 -0.00023
Cl26 0.00020 -0.00044 0.00092
Cl27 0.00015 0.00025 -0.00041
Cl28 0.00022 0.00061 0.00079
Cl29 0.00128 -0.00172 0.00082
Cl30 0.00062 -0.00027 0.00067
Cl31 0.00243 0.00029 -0.00185
Cl32 -0.00735 0.00332 -0.00032
Cl33 -0.00080 -0.00029 -0.00053
Cl34 0.00096 0.00013 -0.00037
Cl35 -0.00026 -0.00053 -0.00055
Cl36 -0.00138 -0.00057 -0.00020
Br1 0.00045 0.00053 -0.00046
Br2 0.00017 -0.00046 0.00007
Br3 0.00005 -0.00123 0.00023
Br4 -0.00056 -0.00048 -0.00018
Br5 0.00399 -0.00005 0.00080
Br6 0.00023 0.00001 -0.00034
Br7 -0.00254 0.01992 0.00185
Br8 -0.00224 -0.00115 -0.00021

Br7 moved by -0.00103 -0.00151 0.01489; energy -82653.041742
Na1 -0.00142 -0.00025 0.00065
Na2 -0.00021 0.00039 0.00051
Al1 0.00052 -0.00060 -0.00004
Al2 -0.00029 0.00130 -0.00127
Al3 -0.00046 0.00011 -0.00079
Al4 0.00038 0.00033 -0.00111
Al5 -0.00084 -0.00037 0.00072
Al6 0.00130 0.00032 -0.00005
Ti1 0.00040 0.00063 0.00075
Ti2 -0.00009 0.00059 -0.00026
Ti3 0.00077 0.00192 -0.00025
Ti4 -0.00030 -0.00087 0.00025
Ti5 -0.01344 -0.00208 0.01469
Ti6 -0.00078 0.00056 0.00045
Cl1 -0.00019 -0.00011 -0.00004
Cl2 0.00014 -0.00078 0.00058
Cl3 0.00026 -0.00019 0.00040
Cl4 -0.00074 -0.00005 -0.00093
Cl5 0.00041 0.00052 -0.00019
Cl6 0.00011 -0.00040 0.00030
Cl7 -0.00085 -0.00073 -0.00064
Cl8 -0.00049 0.00087 0.00023
Cl9 -0.00078 0.00097 0.00022
Cl10 0.00020 -0.00033 0.00057
Cl11 -0.00011 0.00100 -0.00001
Cl12 0.00064 -0.00061 0.00016
Cl13 0.00020 -0.00009 0.00008
Cl14 -0.00103 0.00021 0.00250
Cl15 0.00002 0.00005 0.00011
Cl16 0.00026 -0.00005 0.00051
Cl17 0.00049 -0.00105 -0.00046
Cl18 0.00078 0.00078 0.00009
Cl19 0.00083 0.00063 -0.00018
Cl20 0.00034 0.00035 0.00001
Cl21 -0.00024 0.00150 0.00096
Cl22 0.00075 0.00019 0.00036
Cl23 -0.00022 -0.00041 0.00318
Cl24 0.00045 -0.00054 0.00188
Cl25 -0.00013 -0.00039 -0.00019
Cl26 0.00020 -0.00049 0.00107
Cl27 0.00015 0.00026 -0.00040
Cl28 0.00022 0.00060 0.00080
Cl29 0.00112 -0.00105 0.00043
Cl30 0.00062 -0.00027 0.00068
Cl31 0.00454 0.00127 -0.00390
Cl32 -0.00160 -0.00021 -0.00056
Cl33 -0.00080 -0.00027 -0.00052
Cl34 0.00009 0.00019 -0.00009
Cl35 -0.00027 -0.00051 -0.00055
Cl36 -0.00141 -0.00059 -0.00021
Br1 0.00031 0.00048 -0.00062
Br2 0.00019 -0.00051 0.00005
Br3 0.00013 -0.00133 0.00039
Br4 -0.00060 -0.00050 -0.00023
Br5 -0.00378 -0.00150 -0.00107
Br6 0.00026 -0.00003 -0.00038
Br7 0.01497 0.00156 -0.01794
Br8 -0.00095 -0.00045 -0.00067

Br7 moved by 0.00103 0.00151 -0.01489; energy -82653.041728
Na1 -0.00128 -0.00019 0.00093
Na2 -0.00013 0.00038 0.00060
Al1 0.00050 -0.00063 0.00013
Al2 -0.00038 0.00128 -0.00120
Al3 -0.00081 0.00004 -0.00016
Al4 0.00034 0.00036 -0.00103
Al5 -0.00052 -0.00087 0.00001
Al6 0.00085 -0.00010 0.00001
Ti1 0.00017 0.00000 0.00053
Ti2 0.00007 0.00052 -0.00047
Ti3 0.00032 0.00101 0.00054
Ti4 -0.00019 0.00103 -0.00023
Ti5 0.01253 0.00288 -0.01379
Ti6 -0.00073 0.00052 0.00054
Cl1 -0.00012 -0.00017 -0.00001
Cl2 0.00002 0.00046 -0.00061
Cl3 0.00025 -0.00014 0.00041
Cl4 -0.00072 -0.00029 -0.00110
Cl5 0.00038 0.00056 -0.00012
Cl6 0.00006 -0.00026 0.00012
Cl7 -0.00101 -0.00075 -0.00030
Cl8 -0.00049 0.00089 0.00024
Cl9 -0.00062 0.00079 0.00010
Cl10 0.00010 -0.00034 0.00057
Cl11 -0.00005 -0.00109 -0.00127
Cl12 0.00064 -0.00060 0.00013
Cl13 0.00020 -0.00008 0.00007
Cl14 -0.00022 0.00038 -0.00305
Cl15 0.00010 -0.00002 0.00003
Cl16 0.00028 -0.00006 0.00049
Cl17 0.00051 -0.00104 -0.00050
Cl18 0.00097 0.00098 0.00011
Cl19 0.00067 0.00074 -0.00002
Cl20 0.00037 0.00024 0.00012
Cl21 0.00029 -0.00137 -0.00130
Cl22 -0.00007 -0.00014 -0.00017
Cl23 0.00020 0.00034 -0.00338
Cl24 0.00048 -0.00053 0.00185
Cl25 -0.00015 -0.00036 -0.00026
Cl26 0.00019 -0.00043 0.00087
Cl27 0.00014 0.00025 -0.00043
Cl28 0.00020 0.00064 0.00081
Cl29 -0.00004 0.00082 -0.00062
Cl30 0.00062 -0.00027 0.00066
Cl31 -0.00566 -0.00258 0.00240
Cl32 0.00028 0.00035 0.00022
Cl33 -0.00080 -0.00028 -0.00053
Cl34 0.00119 -0.00004 -0.00043
Cl35 -0.00025 -0.00055 -0.00057
Cl36 -0.00133 -0.00062 -0.00014
Br1 0.00048 0.00055 -0.00046
Br2 0.00012 -0.00043 0.00016
Br3 -0.00005 -0.00107 0.00001
Br4 -0.00055 -0.00051 -0.00019
Br5 0.00589 0.00016 0.00146
Br6 0.00026 0.00005 -0.00033
Br7 -0.01330 -0.00051 0.01892
Br8 -0.00012 0.00010 -0.00032

Br8 moved by 0.01500 0.00000 0.00001; energy -82653.041552
Na1 -0.00133 -0.00017 0.00101
Na2 -0.00016 0.00029 0.00083
Al1 0.00057 -0.00078 0.00072
Al2 -0.00070 0.00016 -0.00005
Al3 -0.00047 0.00011 -0.00025
Al4 0.00025 0.00031 -0.00023
Al5 -0.00098 -0.00023 0.00125
Al6 0.00204 -0.00008 0.00083
Ti1 0.03676 -0.02937 -0.05025
Ti2 -0.00052 -0.00051 -0.00107
Ti3 0.00025 0.00115 0.00011
Ti4 -0.00023 0.00091 -0.00029
Ti5 0.00045 0.00035 0.00077
Ti6 -0.00103 0.00090 0.00117
Cl1 0.00004 -0.00006 -0.00012
Cl2 0.00026 -0.00009 0.00016
Cl3 -0.00307 -0.00440 0.00321
Cl4 -0.00078 -0.00017 -0.00108
Cl5 0.00047 0.00069 -0.00053
Cl6 -0.00010 -0.00017 -0.00010
Cl7 -0.00085 -0.00066 -0.00035
Cl8 -0.00055 0.00084 0.00004
Cl9 -0.00077 0.00096 0.00022
Cl10 0.00068 -0.00029 0.00063
Cl11 0.00395 -0.00288 -0.00590
Cl12 0.00050 -0.00040 -0.00018
Cl13 0.00221 0.00224 0.00017
Cl14 -0.00033 0.00038 -0.00029
Cl15 0.00009 -0.00013 0.00007
Cl16 0.00005 0.00058 0.00031
Cl17 0.00052 -0.00106 -0.00062
Cl18 0.00078 0.00069 -0.00002
Cl19 0.00093 0.00064 -0.00024
Cl20 0.00047 0.00005 0.00036
Cl21 0.00001 -0.00001 -0.00023
Cl22 0.00023 -0.00046 0.00012
Cl23 -0.00020 -0.00015 -0.00041
Cl24 0.00058 -0.00026 0.00141
Cl25 -0.00020 -0.00026 -0.00054
Cl26 0.00015 -0.00045 0.00082
Cl27 0.00011 0.00020 -0.00062
Cl28 0.00039 0.00040 0.00073
Cl29 0.00050 -0.00017 -0.00004
Cl30 0.00054 -0.00023 0.00033
Cl31 0.00035 -0.00101 -0.00089
Cl32 -0.00070 -0.00003 -0.00015
Cl33 -0.00058 -0.00027 -0.00068
Cl34 0.00090 -0.00029 -0.00087
Cl35 -0.00026 -0.00060 -0.00081
Cl36 -0.00163 -0.00034 -0.00045
Br1 -0.00275 0.00441 -0.00237
Br2 -0.00005 -0.00027 0.00063
Br3 0.00000 -0.00112 0.00006
Br4 -0.00057 -0.00054 -0.00018
Br5 0.00367 -0.00188 0.00100
Br6 0.00020 -0.00027 -0.00063
Br7 0.00309 0.00230 0.00053
Br8 -0.04316 0.03150 0.05298

Br8 moved by -0.01500 0.00000 -0.00001; energy -82653.041566
Na1 -0.00137 -0.00028 0.00057
Na2 -0.00018 0.00048 0.00028
Al1 0.00045 -0.00044 -0.00063
Al2 0.00003 0.00243 -0.00244
Al3 -0.00081 0.00004 -0.00070
Al4 0.00047 0.00038 -0.00192
Al5 -0.00037 -0.00102 -0.00054
Al6 0.00009 0.00032 -0.00085
Ti1 -0.03659 0.02959 0.05087
Ti2 0.00051 0.00164 0.00035
Ti3 0.00084 0.00180 0.00020
Ti4 -0.00026 -0.00074 0.00031
Ti5 -0.00007 0.00047 0.00000
Ti6 -0.00046 0.00017 -0.00018
Cl1 -0.00036 -0.00023 0.00007
Cl2 -0.00009 -0.00023 -0.00021
Cl3 0.00359 0.00410 -0.00237
Cl4 -0.00068 -0.00017 -0.00095
Cl5 0.00032 0.00039 0.00022
Cl6 0.00027 -0.00048 0.00052
Cl7 -0.00102 -0.00081 -0.00060
Cl8 -0.00043 0.00092 0.00043
Cl9 -0.00063 0.00080 0.00010
Cl10 -0.00039 -0.00038 0.00051
Cl11 -0.00402 0.00271 0.00444
Cl12 0.00078 -0.00081 0.00047
Cl13 -0.00190 -0.00250 -0.00002
Cl14 -0.00094 0.00020 -0.00014
Cl15 0.00003 0.00016 0.00007
Cl16 0.00050 -0.00069 0.00068
Cl17 0.00048 -0.00102 -0.00034
Cl18 0.00097 0.00108 0.00022
Cl19 0.00058 0.00074 0.00004
Cl20 0.00025 0.00055 -0.00022
Cl21 0.00004 0.00011 -0.00013
Cl22 0.00046 0.00049 0.00008
Cl23 0.00018 0.00009 0.00004
Cl24 0.00035 -0.00081 0.00232
Cl25 -0.00009 -0.00048 0.00009
Cl26 0.00024 -0.00047 0.00112
Cl27 0.00019 0.00031 -0.00020
Cl28 0.00004 0.00084 0.00087
Cl29 0.00060 -0.00009 -0.00014
Cl30 0.00069 -0.00031 0.00101
Cl31 -0.00161 -0.00026 -0.00058
Cl32 -0.00062 0.00024 -0.00020
Cl33 -0.00102 -0.00028 -0.00037
Cl34 0.00039 0.00043 0.00035
Cl35 -0.00026 -0.00045 -0.00030
Cl36 -0.00110 -0.00088 0.00010
Br1 0.00355 -0.00337 0.00134
Br2 0.00036 -0.00068 -0.00043
Br3 0.00008 -0.00128 0.00033
Br4 -0.00058 -0.00048 -0.00025
Br5 -0.00178 0.00060 -0.00067
Br6 0.00032 0.00030 -0.00008
Br7 -0.00248 -0.00127 0.00062
Br8 0.04252 -0.03149 -0.05316

Br8 moved by -0.00060 0.01499 -0.00001; energy -82653.041402
Na1 -0.00137 -0.00034 0.00051
Na2 -0.00017 0.00058 0.00017
Al1 0.00033 -0.00049 -0.00084
Al2 -0.00018 0.00334 -0.00277
Al3 -0.00078 -0.00005 -0.00079
Al4 0.00044 0.00045 -0.00220
Al5 -0.00058 -0.00094 -0.00035
Al6 -0.00005 0.00026 -0.00120
Ti1 -0.03022 0.05573 0.06882
Ti2 0.00052 0.00102 0.00054
Ti3 0.00079 0.00181 0.00040
Ti4 -0.00043 -0.00185 0.00033
Ti5 -0.00044 0.00015 0.00112
Ti6 -0.00042 0.00002 -0.00050
Cl1 -0.00040 -0.00045 0.00031
Cl2 0.00037 -0.00036 0.00015
Cl3 -0.00047 0.00567 0.00435
Cl4 -0.00068 -0.00016 -0.00094
Cl5 0.00034 0.00039 0.00022
Cl6 0.00032 -0.00054 0.00066
Cl7 -0.00104 -0.00083 -0.00063
Cl8 -0.00037 0.00098 0.00053
Cl9 -0.00058 0.00075 0.00002
Cl10 -0.00032 -0.00034 0.00050
Cl11 -0.00680 -0.00096 -0.00157
Cl12 0.00083 -0.00086 0.00057
Cl13 0.00109 0.00013 -0.00006
Cl14 -0.00097 0.00020 -0.00008
Cl15 -0.00006 0.00029 0.00029
Cl16 0.00047 0.00131 -0.00091
Cl17 0.00049 -0.00099 -0.00030
Cl18 0.00098 0.00113 0.00024
Cl19 0.00065 0.00077 0.00004
Cl20 0.00013 0.00081 -0.00051
Cl21 0.00002 0.00016 -0.00007
Cl22 0.00067 0.00242 -0.00053
Cl23 0.00011 0.00011 0.00001
Cl24 0.00035 -0.00093 0.00242
Cl25 -0.00005 -0.00053 0.00023
Cl26 0.00024 -0.00045 0.00116
Cl27 0.00021 0.00030 -0.00014
Cl28 -0.00005 0.00094 0.00092
Cl29 0.00074 -0.00009 -0.00015
Cl30 0.00074 -0.00035 0.00113
Cl31 -0.00133 -0.00025 -0.00073
Cl32 -0.00038 0.00075 -0.00021
Cl33 -0.00108 -0.00033 -0.00032
Cl34 0.00043 0.00164 0.00100
Cl35 -0.00024 -0.00046 -0.00022
Cl36 -0.00107 -0.00104 0.00030
Br1 0.00455 -0.00546 0.00204
Br2 0.00037 -0.00057 -0.00024
Br3 0.00007 -0.00127 0.00032
Br4 -0.00072 -0.00035 -0.00054
Br5 -0.00029 -0.00047 -0.00114
Br6 0.00028 0.00039 -0.00009
Br7 0.00284 0.00149 0.00059
Br8 0.03225 -0.06227 -0.07181

Br8 moved by 0.00060 -0.01499 0.00001; energy -82653.041406
Na1 -0.00133 -0.00011 0.00107
Na2 -0.00017 0.00019 0.00095
Al1 0.00069 -0.00074 0.00093
Al2 -0.00051 -0.00073 0.00037
Al3 -0.00050 0.00018 -0.00015
Al4 0.00027 0.00023 0.00006
Al5 -0.00078 -0.00031 0.00106
Al6 0.00219 -0.00001 0.00116
Ti1 0.03171 -0.05542 -0.06968
Ti2 -0.00054 0.00005 -0.00127
Ti3 0.00030 0.00113 -0.00007
Ti4 -0.00007 0.00198 -0.00033
Ti5 0.00078 0.00066 -0.00033
Ti6 -0.00108 0.00105 0.00149
Cl1 0.00010 0.00016 -0.00037
Cl2 -0.00022 0.00004 -0.00021
Cl3 0.00104 -0.00612 -0.00370
Cl4 -0.00079 -0.00017 -0.00109
Cl5 0.00045 0.00069 -0.00052
Cl6 -0.00015 -0.00012 -0.00024
Cl7 -0.00082 -0.00065 -0.00032
Cl8 -0.00060 0.00078 -0.00006
Cl9 -0.00082 0.00101 0.00031
Cl10 0.00062 -0.00032 0.00064
Cl11 0.00663 0.00091 0.00033
Cl12 0.00045 -0.00035 -0.00028
Cl13 -0.00070 -0.00028 0.00021
Cl14 -0.00029 0.00039 -0.00036
Cl15 0.00017 -0.00025 -0.00014
Cl16 0.00007 -0.00149 0.00192
Cl17 0.00052 -0.00110 -0.00066
Cl18 0.00077 0.00064 -0.00004
Cl19 0.00086 0.00061 -0.00024
Cl20 0.00059 -0.00021 0.00064
Cl21 0.00004 -0.00005 -0.00028
Cl22 0.00003 -0.00229 0.00069
Cl23 -0.00013 -0.00018 -0.00038
Cl24 0.00058 -0.00014 0.00130
Cl25 -0.00024 -0.00021 -0.00068
Cl26 0.00015 -0.00046 0.00078
Cl27 0.00009 0.00021 -0.00069
Cl28 0.00047 0.00030 0.00068
Cl29 0.00036 -0.00017 -0.00003
Cl30 0.00050 -0.00019 0.00021
Cl31 0.00011 -0.00104 -0.00075
Cl32 -0.00093 -0.00053 -0.00014
Cl33 -0.00052 -0.00021 -0.00073
Cl34 0.00087 -0.00143 -0.00147
Cl35 -0.00028 -0.00060 -0.00090
Cl36 -0.00167 -0.00019 -0.00066
Br1 -0.00380 0.00651 -0.00308
Br2 -0.00006 -0.00037 0.00045
Br3 0.00001 -0.00113 0.00008
Br4 -0.00044 -0.00066 0.00011
Br5 0.00227 -0.00086 0.00149
Br6 0.00023 -0.00036 -0.00062
Br7 -0.00222 -0.00051 0.00056
Br8 -0.03422 0.06221 0.07301

Br8 moved by -0.00103 -0.00151 0.01489; energy -82653.040923
Na1 -0.00137 -0.00035 0.00028
Na2 -0.00022 0.00065 -0.00014
Al1 0.00032 -0.00030 -0.00151
Al2 0.00028 0.00285 -0.00413
Al3 -0.00102 0.00006 -0.00102
Al4 0.00057 0.00043 -0.00315
Al5 -0.00016 -0.00135 -0.00141
Al6 -0.00014 0.00010 -0.00211
Ti1 -0.04697 0.06083 0.12090
Ti2 0.00064 0.00187 0.00124
Ti3 0.00117 0.00222 0.00014
Ti4 -0.00027 -0.00190 0.00084
Ti5 0.00063 -0.00030 0.00213
Ti6 -0.00027 -0.00033 -0.00102
Cl1 -0.00052 -0.00034 0.00032
Cl2 0.00105 -0.00050 0.00099
Cl3 0.00494 0.00914 -0.00254
Cl4 -0.00061 -0.00019 -0.00087
Cl5 0.00026 0.00021 0.00065
Cl6 0.00038 -0.00064 0.00099
Cl7 -0.00114 -0.00092 -0.00073
Cl8 -0.00031 0.00100 0.00072
Cl9 -0.00060 0.00075 -0.00001
Cl10 -0.00059 -0.00028 0.00044
Cl11 -0.01038 -0.00123 -0.00263
Cl12 0.00096 -0.00101 0.00083
Cl13 -0.00044 -0.00158 -0.00020
Cl14 -0.00121 0.00007 0.00004
Cl15 0.00006 0.00029 0.00001
Cl16 0.00032 -0.00332 0.00275
Cl17 0.00046 -0.00097 -0.00016
Cl18 0.00107 0.00127 0.00035
Cl19 0.00044 0.00082 0.00021
Cl20 0.00009 0.00089 -0.00062
Cl21 0.00007 0.00018 -0.00006
Cl22 0.00067 0.00050 0.00051
Cl23 0.00015 0.00020 0.00014
Cl24 0.00023 -0.00110 0.00298
Cl25 0.00000 -0.00062 0.00050
Cl26 0.00030 -0.00051 0.00134
Cl27 0.00025 0.00037 0.00009
Cl28 -0.00019 0.00112 0.00097
Cl29 0.00061 -0.00004 -0.00017
Cl30 0.00081 -0.00033 0.00150
Cl31 -0.00204 0.00023 -0.00108
Cl32 -0.00051 0.00083 -0.00023
Cl33 -0.00120 -0.00033 -0.00023
Cl34 0.00012 0.00134 0.00126
Cl35 -0.00022 -0.00036 0.00007
Cl36 -0.00089 -0.00103 0.00287
Br1 0.00156 -0.00090 0.00895
Br2 0.00064 -0.00076 -0.00077
Br3 0.00013 -0.00139 0.00051
Br4 -0.00071 -0.00030 -0.00059
Br5 0.00168 -0.00155 -0.00017
Br6 0.00030 0.00058 0.00007
Br7 0.00027 -0.00001 0.00041
Br8 0.05064 -0.06404 -0.13040

Br8 moved by 0.00103 0.00151 -0.01489; energy -82653.040913
Na1 -0.00133 -0.00010 0.00129
Na2 -0.00013 0.00013 0.00124
Al1 0.00071 -0.00094 0.00160
Al2 -0.00094 -0.00025 0.00163
Al3 -0.00026 0.00010 0.00008
Al4 0.00016 0.00026 0.00100
Al5 -0.00119 0.00011 0.00213
Al6 0.00226 0.00012 0.00205
Ti1 0.05035 -0.06427 -0.12464
Ti2 -0.00066 -0.00076 -0.00196
Ti3 -0.00008 0.00073 0.00015
Ti4 -0.00020 0.00214 -0.00082
Ti5 -0.00027 0.00112 -0.00126
Ti6 -0.00123 0.00140 0.00200
Cl1 0.00020 0.00005 -0.00037
Cl2 -0.00087 0.00019 -0.00103
Cl3 -0.00452 -0.00951 0.00345
Cl4 -0.00085 -0.00016 -0.00116
Cl5 0.00053 0.00087 -0.00095
Cl6 -0.00021 -0.00002 -0.00056
Cl7 -0.00072 -0.00056 -0.00021
Cl8 -0.00067 0.00076 -0.00025
Cl9 -0.00080 0.00101 0.00034
Cl10 0.00089 -0.00039 0.00070
Cl11 0.01029 0.00122 0.00143
Cl12 0.00032 -0.00019 -0.00053
Cl13 0.00086 0.00144 0.00035
Cl14 -0.00005 0.00051 -0.00046
Cl15 0.00007 -0.00027 0.00011
Cl16 0.00023 0.00313 -0.00172
Cl17 0.00054 -0.00111 -0.00080
Cl18 0.00068 0.00050 -0.00015
Cl19 0.00107 0.00056 -0.00041
Cl20 0.00063 -0.00031 0.00077
Cl21 -0.00001 -0.00007 -0.00030
Cl22 0.00001 -0.00050 -0.00032
Cl23 -0.00017 -0.00025 -0.00051
Cl24 0.00069 0.00003 0.00075
Cl25 -0.00028 -0.00013 -0.00094
Cl26 0.00009 -0.00041 0.00060
Cl27 0.00004 0.00014 -0.00092
Cl28 0.00061 0.00012 0.00063
Cl29 0.00048 -0.00023 0.00000
Cl30 0.00042 -0.00022 -0.00016
Cl31 0.00080 -0.00148 -0.00044
Cl32 -0.00081 -0.00063 -0.00012
Cl33 -0.00040 -0.00022 -0.00082
Cl34 0.00118 -0.00116 -0.00177
Cl35 -0.00030 -0.00070 -0.00118
Cl36 -0.00182 -0.00019 -0.00306
Br1 -0.00074 0.00187 -0.01025
Br2 -0.00033 -0.00018 0.00097
Br3 -0.00004 -0.00102 -0.00010
Br4 -0.00044 -0.00072 0.00017
Br5 0.00035 0.00019 0.00050
Br6 0.00021 -0.00054 -0.00078
Br7 0.00026 0.00096 0.00075
Br8 -0.05453 0.06783 0.13431
```

The force constants are Φ(iα, jβ) = −ΔF(jβ)/Δu(iα), with the forces at rest taken off. In the first cell the force on Na1 changes by -0.03628 eV/Å along its shift, so its spring that way is 0.03628/0.015 = 2.419 eV/Å² from this one sense. The two senses are averaged, and symmetry supplies the other atoms.

An exact Φ is symmetric, and each row sums to zero over the atoms, since moving the whole crystal costs nothing. The raw one is asymmetric by 0.00033 eV/Å² in root mean square and 0.006 at most, and its sums miss zero by up to 0.0017. Both faults were taken out. That repair, weighted by the masses and applied to a mode's eigenvector, measures the mode's noise, which is taken as no less than the root-mean-square asymmetry divided by the mode's mean mass, weighted by the squared displacements. For the lowest mode its size is 2.06e-05 eV/Å²/amu, which is worth 521.47 × √2.06e-05 = 2.4 cm⁻¹. A mode whose frequency is under its own noise can't be told from zero.

Each site's own block of Φ gives the springs that hold it when all other atoms stand still, and the frequencies at which it would rattle alone:

| Site | Atoms | Principal springs (eV/Å²) | Lone frequencies (cm⁻¹) |
| --- | --- | --- | --- |
| Na1 | 1 | 1.43 1.74 2.54 | 130 144 173 |
| Na2 | 1 | 1.30 1.88 2.63 | 124 149 176 |
| Al1 | 1 | 8.81 18.02 23.20 | 298 426 484 |
| Al2 | 1 | 9.96 14.81 23.20 | 317 386 484 |
| Al3 | 1 | 8.90 18.29 22.23 | 300 429 473 |
| Al4 | 1 | 9.35 17.83 23.12 | 307 424 483 |
| Al5 | 1 | 10.15 14.70 23.21 | 320 385 484 |
| Al6 | 1 | 9.09 18.40 21.87 | 303 431 470 |
| Ti1 | 1 | 19.97 21.69 23.49 | 337 351 365 |
| Ti2 | 1 | 19.88 22.06 23.40 | 336 354 365 |
| Ti3 | 1 | 18.97 24.10 24.78 | 328 370 375 |
| Ti4 | 1 | 23.54 23.73 24.05 | 366 367 370 |
| Ti5 | 1 | 19.87 21.67 23.67 | 336 351 367 |
| Ti6 | 1 | 20.77 22.50 24.52 | 344 358 373 |
| Cl1 | 1 | 1.63 2.09 15.15 | 112 127 341 |
| Cl2 | 1 | 1.26 1.49 16.57 | 98 107 357 |
| Cl3 | 1 | 0.97 1.09 16.33 | 86 92 354 |
| Cl4 | 1 | 1.45 2.47 14.40 | 105 138 332 |
| Cl5 | 1 | 1.48 7.00 10.57 | 107 232 285 |
| Cl6 | 1 | 1.20 2.18 13.96 | 96 129 327 |
| Cl7 | 1 | 1.16 1.27 16.95 | 94 99 361 |
| Cl8 | 1 | 1.30 2.41 14.76 | 100 136 337 |
| Cl9 | 1 | 1.00 1.11 16.73 | 88 92 358 |
| Cl10 | 1 | 1.16 1.22 16.17 | 95 97 352 |
| Cl11 | 1 | 1.06 1.30 16.20 | 90 100 352 |
| Cl12 | 1 | 0.86 1.37 16.66 | 81 103 358 |
| Cl13 | 1 | 1.12 1.19 16.25 | 93 95 353 |
| Cl14 | 1 | 1.00 1.33 16.91 | 88 101 360 |
| Cl15 | 1 | 1.14 1.17 15.94 | 93 95 350 |
| Cl16 | 1 | 1.41 1.59 17.20 | 104 110 363 |
| Cl17 | 1 | 1.23 2.19 14.88 | 97 130 338 |
| Cl18 | 1 | 1.56 6.77 10.34 | 109 228 282 |
| Cl19 | 1 | 1.40 2.26 15.00 | 104 132 339 |
| Cl20 | 1 | 1.03 1.18 16.16 | 89 95 352 |
| Cl21 | 1 | 1.19 1.50 16.85 | 96 107 360 |
| Cl22 | 1 | 0.98 1.16 16.39 | 87 94 355 |
| Cl23 | 1 | 1.40 2.35 14.23 | 104 134 330 |
| Cl24 | 1 | 1.50 7.13 10.35 | 107 234 282 |
| Cl25 | 1 | 0.93 1.55 14.49 | 85 109 333 |
| Cl26 | 1 | 1.21 2.12 14.13 | 96 128 329 |
| Cl27 | 1 | 1.31 2.25 14.52 | 100 131 334 |
| Cl28 | 1 | 0.96 1.20 16.78 | 86 96 359 |
| Cl29 | 1 | 1.04 1.34 16.29 | 89 101 353 |
| Cl30 | 1 | 0.92 1.16 16.81 | 84 94 359 |
| Cl31 | 1 | 1.11 1.32 16.12 | 92 100 352 |
| Cl32 | 1 | 1.12 1.27 16.23 | 93 99 353 |
| Cl33 | 1 | 1.00 1.26 16.88 | 88 98 360 |
| Cl34 | 1 | 1.28 1.54 17.22 | 99 109 363 |
| Cl35 | 1 | 1.34 2.42 14.93 | 101 136 338 |
| Cl36 | 1 | 1.63 6.83 10.29 | 112 229 281 |
| Br1 | 1 | 0.91 1.22 13.73 | 56 64 216 |
| Br2 | 1 | 1.23 1.34 13.79 | 65 67 217 |
| Br3 | 1 | 0.78 1.75 12.90 | 52 77 210 |
| Br4 | 1 | 1.19 1.42 13.86 | 64 69 217 |
| Br5 | 1 | 1.25 1.47 13.37 | 65 71 213 |
| Br6 | 1 | 0.97 1.29 14.59 | 58 66 223 |
| Br7 | 1 | 1.19 1.37 14.23 | 64 68 220 |
| Br8 | 1 | 1.25 1.28 13.52 | 65 66 215 |

#### The modes

Dividing Φ by the square roots of the two masses gives the dynamical matrix, whose eigenvalues are the squared frequencies. Three are the crystal's rigid translations, which leaves 171 optical modes. The matrix was first split by the point group's representations, so that each mode has a label however close two frequencies lie. By symmetry the optical modes are 171A, allowed in both Raman and infrared spectra.

For the highest mode the eigenvalue is 1.2733 eV/Å²/amu, and 521.47 × √1.2733 = 588.4 cm⁻¹. These are transverse frequencies, without the field of a long polar wave. The number of atoms that take part is the inverse of the sum of the squares of their shares of the kinetic energy.

| Mode | cm⁻¹ | THz | Symmetry | Allowed in | Atoms taking part | Kinetic energy and motion |
| --- | --- | --- | --- | --- | --- | --- |
| 1 | 17.7 | 0.53 | A | Raman and infrared | 7.6 | Cl 50%, Br 39% |
| 2 | 21.1 | 0.63 | A | Raman and infrared | 10.1 | Cl 51%, Br 38% |
| 3 | 22.2 | 0.66 | A | Raman and infrared | 8.6 | Cl 49%, Br 43% |
| 4 | 24.5 | 0.73 | A | Raman and infrared | 16.9 | Cl 65%, Br 25% |
| 5 | 25.3 | 0.76 | A | Raman and infrared | 22.8 | Cl 57%, Br 30% |
| 6 | 26.2 | 0.79 | A | Raman and infrared | 24.0 | Cl 60%, Br 24% |
| 7 | 27.7 | 0.83 | A | Raman and infrared | 19.6 | Cl 45%, Br 40% |
| 8 | 28.9 | 0.87 | A | Raman and infrared | 27.6 | Cl 53%, Br 31% |
| 9 | 29.3 | 0.88 | A | Raman and infrared | 24.3 | Cl 54%, Br 32% |
| 10 | 30.4 | 0.91 | A | Raman and infrared | 27.1 | Cl 51%, Br 37% |
| 11 | 31.7 | 0.95 | A | Raman and infrared | 28.4 | Cl 61%, Br 25% |
| 12 | 33.7 | 1.01 | A | Raman and infrared | 29.8 | Cl 57%, Br 33% |
| 13 | 34.6 | 1.04 | A | Raman and infrared | 20.9 | Br 48%, Cl 40% |
| 14 | 35.3 | 1.06 | A | Raman and infrared | 35.3 | Cl 62%, Br 24% |
| 15 | 36.4 | 1.09 | A | Raman and infrared | 19.7 | Cl 81% |
| 16 | 37.9 | 1.14 | A | Raman and infrared | 32.2 | Cl 63%, Br 24% |
| 17 | 38.9 | 1.17 | A | Raman and infrared | 27.1 | Cl 55%, Br 29% |
| 18 | 39.2 | 1.17 | A | Raman and infrared | 19.7 | Cl 55%, Br 31% |
| 19 | 40.1 | 1.20 | A | Raman and infrared | 25.2 | Cl 56%, Br 30% |
| 20 | 40.4 | 1.21 | A | Raman and infrared | 22.2 | Cl 57%, Br 34% |
| 21 | 41.3 | 1.24 | A | Raman and infrared | 27.2 | Cl 66%, Br 20% |
| 22 | 43.0 | 1.29 | A | Raman and infrared | 28.2 | Cl 59%, Br 24% |
| 23 | 43.8 | 1.31 | A | Raman and infrared | 21.7 | Cl 59%, Br 34% |
| 24 | 44.6 | 1.34 | A | Raman and infrared | 28.3 | Cl 61%, Br 26% |
| 25 | 45.1 | 1.35 | A | Raman and infrared | 22.7 | Cl 67%, Br 25% |
| 26 | 46.2 | 1.39 | A | Raman and infrared | 22.3 | Cl 51%, Br 42% |
| 27 | 46.8 | 1.40 | A | Raman and infrared | 23.2 | Cl 60%, Br 29% |
| 28 | 47.5 | 1.42 | A | Raman and infrared | 17.9 | Br 46%, Cl 44% |
| 29 | 48.8 | 1.46 | A | Raman and infrared | 27.9 | Cl 67%, Br 21% |
| 30 | 49.1 | 1.47 | A | Raman and infrared | 9.7 | Cl 50%, Br 42% |
| 31 | 49.9 | 1.50 | A | Raman and infrared | 23.6 | Cl 52%, Br 36% |
| 32 | 50.3 | 1.51 | A | Raman and infrared | 16.7 | Cl 51%, Br 40% |
| 33 | 51.1 | 1.53 | A | Raman and infrared | 23.7 | Cl 61%, Br 29% |
| 34 | 52.1 | 1.56 | A | Raman and infrared | 29.1 | Cl 70%, Br 18% |
| 35 | 52.4 | 1.57 | A | Raman and infrared | 25.6 | Cl 59%, Br 32% |
| 36 | 53.6 | 1.61 | A | Raman and infrared | 21.7 | Cl 67%, Br 20% |
| 37 | 55.0 | 1.65 | A | Raman and infrared | 30.5 | Cl 65%, Br 24% |
| 38 | 55.9 | 1.67 | A | Raman and infrared | 29.9 | Cl 74%, Br 16% |
| 39 | 56.6 | 1.70 | A | Raman and infrared | 32.0 | Cl 65%, Br 20% |
| 40 | 58.0 | 1.74 | A | Raman and infrared | 29.4 | Cl 61%, Br 23% |
| 41 | 58.3 | 1.75 | A | Raman and infrared | 29.1 | Cl 62%, Br 28% |
| 42 | 59.9 | 1.80 | A | Raman and infrared | 13.2 | Cl 81% |
| 43 | 60.5 | 1.81 | A | Raman and infrared | 27.1 | Cl 57%, Br 29% |
| 44 | 61.3 | 1.84 | A | Raman and infrared | 19.3 | Cl 63%, Br 26% |
| 45 | 62.9 | 1.89 | A | Raman and infrared | 31.1 | Cl 77% |
| 46 | 63.8 | 1.91 | A | Raman and infrared | 30.8 | Cl 76% |
| 47 | 64.7 | 1.94 | A | Raman and infrared | 27.1 | Cl 72%, Br 16% |
| 48 | 65.4 | 1.96 | A | Raman and infrared | 28.5 | Cl 82% |
| 49 | 66.5 | 1.99 | A | Raman and infrared | 28.1 | Cl 74% |
| 50 | 67.6 | 2.03 | A | Raman and infrared | 16.6 | Cl 79% |
| 51 | 69.1 | 2.07 | A | Raman and infrared | 27.3 | Cl 81% |
| 52 | 73.9 | 2.22 | A | Raman and infrared | 11.0 | Cl 90% |
| 53 | 76.1 | 2.28 | A | Raman and infrared | 16.2 | Cl 88% |
| 54 | 78.5 | 2.35 | A | Raman and infrared | 16.1 | Cl 82% |
| 55 | 79.5 | 2.38 | A | Raman and infrared | 20.6 | Cl 86% |
| 56 | 81.7 | 2.45 | A | Raman and infrared | 11.7 | Cl 86% |
| 57 | 84.2 | 2.52 | A | Raman and infrared | 16.7 | Cl 81% |
| 58 | 85.8 | 2.57 | A | Raman and infrared | 17.9 | Cl 51%, Br 40% |
| 59 | 87.0 | 2.61 | A | Raman and infrared | 16.9 | Cl 73%, Br 20% |
| 60 | 89.0 | 2.67 | A | Raman and infrared | 20.5 | Cl 65%, Br 24% |
| 61 | 89.4 | 2.68 | A | Raman and infrared | 10.3 | Br 65%, Cl 24% |
| 62 | 90.8 | 2.72 | A | Raman and infrared | 16.6 | Br 47%, Cl 44% |
| 63 | 95.3 | 2.86 | A | Raman and infrared | 11.5 | Cl 73%, Na 17% |
| 64 | 95.5 | 2.86 | A | Raman and infrared | 13.0 | Cl 84% |
| 65 | 97.6 | 2.93 | A | Raman and infrared | 18.0 | Cl 73%, Br 15% |
| 66 | 99.0 | 2.97 | A | Raman and infrared | 12.9 | Cl 75%, Br 15% |
| 67 | 101.1 | 3.03 | A | Raman and infrared | 19.4 | Cl 75%, Br 16% |
| 68 | 101.4 | 3.04 | A | Raman and infrared | 8.5 | Cl 78%, Br 15% |
| 69 | 102.7 | 3.08 | A | Raman and infrared | 12.2 | Cl 80% |
| 70 | 103.3 | 3.10 | A | Raman and infrared | 15.1 | Cl 79% |
| 71 | 103.9 | 3.12 | A | Raman and infrared | 17.9 | Cl 74% |
| 72 | 105.7 | 3.17 | A | Raman and infrared | 18.6 | Cl 79% |
| 73 | 106.6 | 3.20 | A | Raman and infrared | 16.6 | Cl 79% |
| 74 | 107.7 | 3.23 | A | Raman and infrared | 22.9 | Cl 82% |
| 75 | 109.5 | 3.28 | A | Raman and infrared | 25.5 | Cl 72%, Br 17% |
| 76 | 110.5 | 3.31 | A | Raman and infrared | 22.3 | Cl 70%, Br 17% |
| 77 | 110.9 | 3.32 | A | Raman and infrared | 15.7 | Cl 61%, Br 22% |
| 78 | 111.8 | 3.35 | A | Raman and infrared | 24.0 | Cl 69%, Br 19% |
| 79 | 112.2 | 3.36 | A | Raman and infrared | 22.1 | Cl 63%, Br 22% |
| 80 | 113.2 | 3.39 | A | Raman and infrared | 17.5 | Cl 70%, Br 21% |
| 81 | 113.6 | 3.41 | A | Raman and infrared | 15.7 | Cl 69%, Br 21% |
| 82 | 114.9 | 3.45 | A | Raman and infrared | 17.9 | Cl 62%, Br 19%, Ti 17% |
| 83 | 115.6 | 3.46 | A | Raman and infrared | 18.9 | Cl 63%, Br 20%, Ti 16% |
| 84 | 117.9 | 3.54 | A | Raman and infrared | 17.0 | Cl 85% |
| 85 | 118.4 | 3.55 | A | Raman and infrared | 19.5 | Cl 87% |
| 86 | 118.8 | 3.56 | A | Raman and infrared | 26.2 | Cl 82% |
| 87 | 120.2 | 3.60 | A | Raman and infrared | 15.7 | Cl 72%, Br 19% |
| 88 | 120.8 | 3.62 | A | Raman and infrared | 17.4 | Cl 84% |
| 89 | 122.6 | 3.68 | A | Raman and infrared | 16.9 | Cl 81% |
| 90 | 123.5 | 3.70 | A | Raman and infrared | 12.0 | Cl 72%, Br 19% |
| 91 | 124.5 | 3.73 | A | Raman and infrared | 22.1 | Cl 85% |
| 92 | 125.5 | 3.76 | A | Raman and infrared | 15.2 | Cl 82% |
| 93 | 126.0 | 3.78 | A | Raman and infrared | 25.0 | Cl 77% |
| 94 | 127.6 | 3.82 | A | Raman and infrared | 10.1 | Cl 81%, Ti 16% |
| 95 | 128.3 | 3.85 | A | Raman and infrared | 9.6 | Cl 80% |
| 96 | 129.4 | 3.88 | A | Raman and infrared | 14.2 | Cl 80% |
| 97 | 130.8 | 3.92 | A | Raman and infrared | 13.9 | Cl 77% |
| 98 | 132.3 | 3.97 | A | Raman and infrared | 7.2 | Cl 81%, Ti 17% |
| 99 | 133.6 | 4.01 | A | Raman and infrared | 20.1 | Cl 69%, Na 17% |
| 100 | 134.7 | 4.04 | A | Raman and infrared | 8.3 | Cl 79%, Ti 18% |
| 101 | 136.4 | 4.09 | A | Raman and infrared | 10.6 | Cl 77% |
| 102 | 137.0 | 4.11 | A | Raman and infrared | 5.8 | Cl 82%, Ti 16% |
| 103 | 139.7 | 4.19 | A | Raman and infrared | 17.7 | Cl 69%, Na 19% |
| 104 | 141.9 | 4.26 | A | Raman and infrared | 17.2 | Cl 71%, Na 18% |
| 105 | 147.5 | 4.42 | A | Raman and infrared | 18.6 | Cl 80% |
| 106 | 151.0 | 4.53 | A | Raman and infrared | 16.3 | Cl 73%, Na 19% |
| 107 | 151.6 | 4.55 | A | Raman and infrared | 21.6 | Cl 78%, Al 17% |
| 108 | 157.6 | 4.73 | A | Raman and infrared | 14.2 | Cl 63%, Na 27% |
| 109 | 163.7 | 4.91 | A | Raman and infrared | 15.3 | Cl 80% |
| 110 | 165.1 | 4.95 | A | Raman and infrared | 14.1 | Cl 74%, Al 18% |
| 111 | 165.7 | 4.97 | A | Raman and infrared | 14.2 | Cl 76%, Al 16% |
| 112 | 170.6 | 5.12 | A | Raman and infrared | 26.2 | Cl 70%, Al 19% |
| 113 | 171.2 | 5.13 | A | Raman and infrared | 25.2 | Cl 74%, Al 18% |
| 114 | 174.6 | 5.23 | A | Raman and infrared | 11.1 | Cl 79% |
| 115 | 176.4 | 5.29 | A | Raman and infrared | 11.1 | Cl 80%, Al 15% |
| 116 | 181.5 | 5.44 | A | Raman and infrared | 13.4 | Cl 63%, Na 26% |
| 117 | 185.8 | 5.57 | A | Raman and infrared | 13.6 | Cl 63%, Na 24% |
| 118 | 188.4 | 5.65 | A | Raman and infrared | 14.8 | Cl 58%, Na 27% |
| 119 | 190.2 | 5.70 | A | Raman and infrared | 13.0 | Cl 61%, Na 24% |
| 120 | 190.9 | 5.72 | A | Raman and infrared | 17.4 | Cl 68%, Na 19% |
| 121 | 196.9 | 5.90 | A | Raman and infrared | 22.3 | Cl 74%, Al 17% |
| 122 | 199.7 | 5.99 | A | Raman and infrared | 10.2 | Cl 61%, Na 23%, Al 16% |
| 123 | 203.5 | 6.10 | A | Raman and infrared | 4.8 | Cl 48%, Na 42% |
| 124 | 289.1 | 8.67 | A | Raman and infrared | 5.0 | Br 48%, Cl 35%, Ti 17% |
| 125 | 290.0 | 8.70 | A | Raman and infrared | 5.2 | Br 48%, Cl 34%, Ti 17% |
| 126 | 291.0 | 8.73 | A | Raman and infrared | 5.2 | Br 48%, Cl 35%, Ti 17% |
| 127 | 299.6 | 8.98 | A | Raman and infrared | 14.2 | Cl 76%, Al 23% |
| 128 | 301.8 | 9.05 | A | Raman and infrared | 14.2 | Cl 78%, Al 22% |
| 129 | 309.5 | 9.28 | A | Raman and infrared | 6.2 | Cl 73%, Al 26%; stretches Al–Cl |
| 130 | 312.9 | 9.38 | A | Raman and infrared | 10.6 | Cl 59% |
| 131 | 314.5 | 9.43 | A | Raman and infrared | 9.4 | Cl 53%, Br 19%, Ti 17% |
| 132 | 326.4 | 9.79 | A | Raman and infrared | 4.7 | Cl 50%, Br 30%, Ti 19% |
| 133 | 335.9 | 10.07 | A | Raman and infrared | 4.5 | Cl 89%; stretches Al–Cl |
| 134 | 337.1 | 10.11 | A | Raman and infrared | 4.3 | Cl 89%; stretches Al–Cl |
| 135 | 359.9 | 10.79 | A | Raman and infrared | 8.2 | Cl 59%, Al 40%; stretches Al–Cl |
| 136 | 363.9 | 10.91 | A | Raman and infrared | 10.0 | Cl 62%, Al 37%; stretches Al–Cl |
| 137 | 382.7 | 11.47 | A | Raman and infrared | 4.0 | Cl 100%; stretches Ti–Cl |
| 138 | 388.3 | 11.64 | A | Raman and infrared | 3.5 | Ti 69%, Br 24% |
| 139 | 389.1 | 11.67 | A | Raman and infrared | 2.4 | Ti 71%, Br 25% |
| 140 | 391.1 | 11.72 | A | Raman and infrared | 4.0 | Ti 65%, Br 23% |
| 141 | 396.2 | 11.88 | A | Raman and infrared | 13.2 | Cl 65%, Al 33%; stretches Al–Cl |
| 142 | 400.8 | 12.02 | A | Raman and infrared | 14.3 | Cl 53%, Al 32%; stretches Al–Cl |
| 143 | 415.8 | 12.47 | A | Raman and infrared | 15.7 | Al 51%, Cl 47%; stretches Al–Cl |
| 144 | 422.0 | 12.65 | A | Raman and infrared | 14.0 | Al 54%, Cl 44%; stretches Al–Cl |
| 145 | 436.1 | 13.07 | A | Raman and infrared | 6.5 | Cl 52%, Ti 42%; stretches Ti–Cl |
| 146 | 440.6 | 13.21 | A | Raman and infrared | 5.2 | Ti 49%, Cl 44%; stretches Ti–Cl |
| 147 | 460.0 | 13.79 | A | Raman and infrared | 4.9 | Ti 50%, Cl 47%; stretches Ti–Cl |
| 148 | 461.1 | 13.82 | A | Raman and infrared | 4.6 | Ti 50%, Cl 48%; stretches Ti–Cl |
| 149 | 464.5 | 13.93 | A | Raman and infrared | 6.3 | Ti 50%, Cl 47%; stretches Ti–Cl |
| 150 | 477.2 | 14.30 | A | Raman and infrared | 3.7 | Ti 50%, Cl 47%; stretches Ti–Cl |
| 151 | 485.8 | 14.56 | A | Raman and infrared | 4.5 | Al 56%, Cl 40%; stretches Al–Cl |
| 152 | 487.1 | 14.60 | A | Raman and infrared | 10.4 | Ti 51%, Cl 46%; stretches Ti–Cl |
| 153 | 488.4 | 14.64 | A | Raman and infrared | 11.2 | Cl 44%, Ti 33%, Al 23%; stretches Ti–Cl |
| 154 | 488.9 | 14.66 | A | Raman and infrared | 10.7 | Cl 45%, Ti 41%; stretches Ti–Cl |
| 155 | 491.3 | 14.73 | A | Raman and infrared | 9.5 | Cl 44%, Ti 39%, Al 17%; stretches Ti–Cl |
| 156 | 493.2 | 14.79 | A | Raman and infrared | 12.5 | Ti 48%, Cl 45%; stretches Ti–Cl |
| 157 | 495.1 | 14.84 | A | Raman and infrared | 11.3 | Ti 52%, Cl 46%; stretches Ti–Cl |
| 158 | 497.0 | 14.90 | A | Raman and infrared | 11.1 | Ti 53%, Cl 46%; stretches Ti–Cl |
| 159 | 500.6 | 15.01 | A | Raman and infrared | 7.2 | Ti 51%, Cl 46%; stretches Ti–Cl |
| 160 | 503.7 | 15.10 | A | Raman and infrared | 6.6 | Ti 51%, Cl 46%; stretches Ti–Cl |
| 161 | 506.7 | 15.19 | A | Raman and infrared | 4.8 | Ti 51%, Cl 46%; stretches Ti–Cl |
| 162 | 515.8 | 15.46 | A | Raman and infrared | 6.8 | Al 64%, Cl 34%; stretches Al–Cl |
| 163 | 520.9 | 15.62 | A | Raman and infrared | 4.6 | Al 62%, Cl 35%; stretches Al–Cl |
| 164 | 524.0 | 15.71 | A | Raman and infrared | 5.6 | Al 62%, Cl 35%; stretches Al–Cl |
| 165 | 530.0 | 15.89 | A | Raman and infrared | 8.7 | Al 60%, Cl 35%; stretches Al–Cl |
| 166 | 566.9 | 17.00 | A | Raman and infrared | 3.2 | Al 66%, Cl 34%; stretches Al–Cl |
| 167 | 572.1 | 17.15 | A | Raman and infrared | 4.1 | Al 66%, Cl 33%; stretches Al–Cl |
| 168 | 576.3 | 17.28 | A | Raman and infrared | 5.6 | Al 67%, Cl 33%; stretches Al–Cl |
| 169 | 579.2 | 17.36 | A | Raman and infrared | 5.0 | Al 67%, Cl 32%; stretches Al–Cl |
| 170 | 587.1 | 17.60 | A | Raman and infrared | 5.8 | Al 68%, Cl 32%; stretches Al–Cl |
| 171 | 588.4 | 17.64 | A | Raman and infrared | 6.2 | Al 68%, Cl 32%; stretches Al–Cl |

The eigenvectors of the lowest and highest modes follow, weighted by mass and of unit length, with one partner of any degenerate set:

| Atom | 18 cm⁻¹ (A) | 21 cm⁻¹ (A) | 22 cm⁻¹ (A) | 587 cm⁻¹ (A) | 588 cm⁻¹ (A) |
| --- | --- | --- | --- | --- | --- |
| Na1 | 0.002 -0.046 0.102 | -0.087 -0.029 0.007 | -0.049 -0.010 -0.024 | 0.014 0.009 0.002 | -0.012 0.001 0.002 |
| Na2 | -0.007 0.005 -0.051 | -0.047 -0.032 0.010 | -0.031 0.006 0.026 | -0.012 -0.009 -0.003 | -0.017 -0.002 -0.001 |
| Al1 | 0.052 -0.116 -0.035 | -0.065 0.106 0.064 | -0.050 -0.027 -0.043 | -0.167 0.155 -0.096 | 0.170 -0.087 0.137 |
| Al2 | 0.008 0.007 -0.018 | -0.059 -0.015 -0.013 | -0.026 -0.024 -0.002 | 0.303 -0.209 -0.253 | 0.396 -0.232 -0.313 |
| Al3 | -0.007 -0.013 -0.045 | -0.040 0.000 -0.031 | -0.039 0.002 -0.005 | -0.043 0.136 0.143 | 0.016 -0.054 -0.107 |
| Al4 | -0.015 0.097 0.020 | -0.040 -0.044 -0.020 | -0.033 0.079 0.056 | 0.115 -0.126 0.083 | 0.219 -0.131 0.204 |
| Al5 | -0.021 -0.002 0.024 | -0.030 -0.020 0.011 | -0.041 0.002 -0.024 | -0.376 0.262 0.338 | 0.295 -0.173 -0.251 |
| Al6 | 0.001 0.003 0.012 | -0.054 -0.019 -0.049 | -0.039 -0.008 -0.017 | 0.036 -0.088 -0.078 | 0.022 -0.057 -0.093 |
| Ti1 | -0.010 0.006 -0.087 | 0.083 -0.050 0.009 | 0.108 0.049 0.010 | 0.000 -0.021 0.003 | -0.008 -0.010 0.008 |
| Ti2 | -0.002 0.007 -0.012 | 0.057 -0.054 -0.025 | 0.051 -0.027 0.070 | -0.003 -0.007 0.005 | -0.015 -0.002 -0.008 |
| Ti3 | -0.051 0.129 0.076 | -0.026 0.084 0.037 | -0.070 -0.009 -0.027 | 0.009 0.019 0.000 | -0.018 0.003 0.022 |
| Ti4 | 0.012 0.002 0.079 | 0.098 -0.057 -0.078 | -0.007 0.072 -0.063 | -0.004 0.027 -0.014 | -0.006 -0.002 0.016 |
| Ti5 | 0.008 -0.053 0.010 | 0.072 -0.046 0.016 | 0.037 -0.003 -0.059 | 0.003 0.006 -0.006 | -0.009 0.009 -0.016 |
| Ti6 | 0.054 -0.112 -0.075 | -0.055 0.095 0.022 | 0.001 -0.054 0.092 | -0.001 -0.014 -0.003 | -0.018 -0.004 0.024 |
| Cl1 | 0.007 -0.007 -0.046 | -0.068 -0.019 0.013 | -0.031 -0.044 -0.006 | -0.157 0.027 0.005 | -0.209 0.034 0.009 |
| Cl2 | 0.020 0.002 0.021 | -0.070 0.001 -0.073 | -0.029 -0.003 -0.016 | -0.023 0.041 0.058 | -0.018 0.034 0.055 |
| Cl3 | -0.007 0.005 -0.106 | 0.080 -0.046 0.048 | 0.063 0.052 0.035 | 0.005 0.017 -0.001 | 0.003 0.008 -0.001 |
| Cl4 | -0.016 -0.013 -0.035 | -0.043 0.000 -0.044 | -0.033 0.001 0.027 | -0.002 -0.051 0.002 | 0.004 0.019 0.004 |
| Cl5 | 0.009 0.005 0.017 | -0.034 0.015 0.037 | -0.054 -0.022 -0.039 | 0.009 -0.002 -0.004 | -0.011 -0.003 0.006 |
| Cl6 | -0.035 -0.019 0.013 | -0.049 -0.029 -0.063 | -0.048 0.000 -0.014 | 0.001 0.000 0.010 | 0.008 -0.009 0.024 |
| Cl7 | 0.051 -0.021 0.127 | 0.145 -0.070 0.045 | -0.026 -0.009 -0.051 | -0.006 -0.008 -0.005 | -0.002 -0.004 -0.005 |
| Cl8 | 0.016 -0.027 -0.079 | -0.008 0.004 0.099 | -0.068 -0.014 -0.052 | 0.020 0.008 0.021 | -0.040 -0.032 -0.046 |
| Cl9 | -0.128 0.110 -0.082 | -0.148 0.057 -0.146 | -0.094 -0.043 -0.009 | 0.004 -0.006 -0.003 | 0.010 -0.010 -0.007 |
| Cl10 | -0.003 0.040 -0.036 | 0.049 -0.044 -0.035 | 0.043 0.015 0.048 | 0.003 0.000 0.000 | 0.014 0.001 0.000 |
| Cl11 | -0.007 -0.001 -0.127 | 0.069 -0.019 0.068 | 0.096 0.031 0.010 | -0.002 0.001 0.000 | 0.007 0.001 0.000 |
| Cl12 | 0.133 -0.239 -0.201 | -0.130 0.255 0.245 | -0.057 -0.043 -0.061 | 0.077 -0.081 0.086 | -0.074 0.073 -0.084 |
| Cl13 | 0.019 -0.001 -0.028 | 0.050 -0.046 0.020 | 0.079 -0.035 0.021 | 0.002 0.008 0.000 | 0.001 0.003 0.001 |
| Cl14 | -0.036 0.085 0.052 | 0.025 0.037 0.071 | -0.059 0.037 0.015 | -0.009 -0.006 0.005 | 0.014 0.008 -0.009 |
| Cl15 | -0.023 0.035 0.035 | 0.069 -0.050 -0.074 | 0.030 0.033 -0.024 | 0.001 -0.003 -0.001 | 0.004 -0.004 -0.010 |
| Cl16 | 0.012 -0.010 -0.008 | -0.065 -0.006 -0.020 | -0.009 0.004 -0.012 | -0.104 0.126 0.204 | -0.126 0.150 0.250 |
| Cl17 | 0.064 -0.214 0.130 | -0.117 0.174 -0.085 | -0.050 -0.035 -0.031 | 0.041 -0.063 -0.028 | -0.025 0.033 0.011 |
| Cl18 | -0.009 -0.008 0.013 | -0.047 -0.012 -0.032 | -0.046 0.002 -0.016 | 0.007 -0.040 -0.008 | -0.006 0.018 0.005 |
| Cl19 | -0.022 -0.003 0.081 | -0.038 -0.055 0.004 | -0.047 0.004 -0.011 | 0.199 -0.034 -0.015 | -0.158 0.025 0.013 |
| Cl20 | 0.046 -0.025 0.036 | 0.077 -0.072 -0.077 | -0.040 0.085 -0.027 | 0.007 -0.009 0.015 | -0.003 0.004 -0.007 |
| Cl21 | -0.051 0.004 -0.078 | -0.032 -0.010 -0.023 | -0.033 0.020 -0.013 | 0.034 -0.066 -0.099 | -0.019 0.037 0.061 |
| Cl22 | 0.001 0.005 0.092 | 0.104 -0.055 -0.045 | 0.000 0.060 -0.072 | -0.005 -0.018 0.002 | 0.001 0.002 -0.001 |
| Cl23 | 0.023 0.001 0.044 | -0.054 -0.021 -0.021 | -0.055 -0.008 -0.039 | -0.001 0.030 -0.003 | 0.003 0.019 0.003 |
| Cl24 | -0.001 0.047 0.004 | -0.056 -0.026 -0.024 | -0.029 -0.058 -0.015 | -0.009 0.004 0.000 | -0.015 0.000 0.004 |
| Cl25 | 0.042 -0.147 -0.087 | -0.077 0.099 0.040 | 0.030 0.037 0.105 | 0.001 0.001 -0.001 | -0.001 0.005 -0.012 |
| Cl26 | 0.043 -0.020 -0.071 | -0.046 0.018 -0.027 | -0.061 -0.017 -0.010 | -0.006 0.005 -0.023 | 0.011 -0.012 0.029 |
| Cl27 | 0.025 0.038 0.052 | -0.061 -0.025 -0.034 | -0.067 0.000 0.174 | -0.008 0.001 -0.008 | -0.043 -0.039 -0.048 |
| Cl28 | 0.086 -0.081 -0.018 | -0.060 0.088 -0.016 | -0.256 -0.247 0.047 | -0.006 0.008 0.003 | 0.007 -0.007 -0.004 |
| Cl29 | 0.011 -0.010 0.101 | 0.085 -0.017 -0.065 | -0.007 0.069 -0.089 | 0.002 -0.001 0.001 | 0.006 0.000 -0.001 |
| Cl30 | -0.037 0.202 0.096 | -0.027 -0.091 -0.061 | -0.079 0.193 0.158 | -0.051 0.051 -0.075 | -0.093 0.088 -0.139 |
| Cl31 | 0.032 -0.059 -0.013 | 0.026 -0.056 0.022 | -0.009 -0.024 -0.047 | 0.003 -0.002 0.004 | 0.005 -0.008 0.016 |
| Cl32 | -0.010 -0.039 0.049 | 0.086 -0.048 0.022 | 0.072 -0.015 -0.033 | -0.001 -0.006 0.000 | -0.001 -0.003 0.001 |
| Cl33 | 0.049 -0.107 -0.068 | -0.025 0.061 0.035 | -0.040 0.189 0.172 | 0.004 0.002 -0.002 | 0.017 0.007 -0.012 |
| Cl34 | -0.038 -0.008 0.024 | -0.007 -0.033 0.030 | -0.038 0.021 -0.035 | 0.125 -0.163 -0.264 | -0.092 0.116 0.193 |
| Cl35 | -0.050 0.118 -0.072 | -0.033 -0.054 0.021 | 0.008 0.159 -0.073 | -0.036 0.059 0.015 | -0.043 0.063 0.012 |
| Cl36 | 0.002 0.015 -0.043 | -0.063 -0.018 -0.023 | -0.045 -0.023 0.001 | -0.005 0.033 0.006 | -0.007 0.027 0.006 |
| Br1 | -0.085 0.090 -0.038 | 0.176 -0.163 -0.070 | 0.151 0.032 -0.009 | -0.001 0.002 -0.003 | -0.001 0.002 -0.003 |
| Br2 | 0.014 -0.011 0.004 | 0.097 -0.019 -0.053 | 0.050 -0.099 0.122 | 0.001 -0.001 -0.001 | 0.000 0.001 0.001 |
| Br3 | -0.097 0.463 0.315 | -0.122 0.394 0.293 | -0.102 -0.062 -0.063 | 0.000 -0.002 0.002 | 0.000 0.002 -0.003 |
| Br4 | -0.046 0.004 0.005 | 0.028 -0.114 -0.038 | 0.010 -0.026 0.126 | -0.001 0.001 -0.002 | 0.002 -0.002 0.005 |
| Br5 | -0.016 -0.036 -0.020 | 0.095 -0.048 0.015 | 0.020 -0.036 -0.073 | -0.001 0.001 0.002 | 0.000 0.000 0.001 |
| Br6 | 0.011 -0.070 -0.137 | -0.026 0.079 0.042 | 0.450 -0.294 -0.019 | 0.002 0.003 0.002 | 0.000 0.000 -0.001 |
| Br7 | 0.010 -0.097 0.059 | 0.093 -0.004 0.008 | 0.046 0.111 -0.076 | -0.002 0.000 0.000 | 0.004 0.000 0.000 |
| Br8 | 0.045 -0.059 -0.045 | 0.049 0.002 -0.057 | 0.114 0.094 -0.018 | -0.001 0.002 0.002 | 0.001 -0.001 -0.002 |

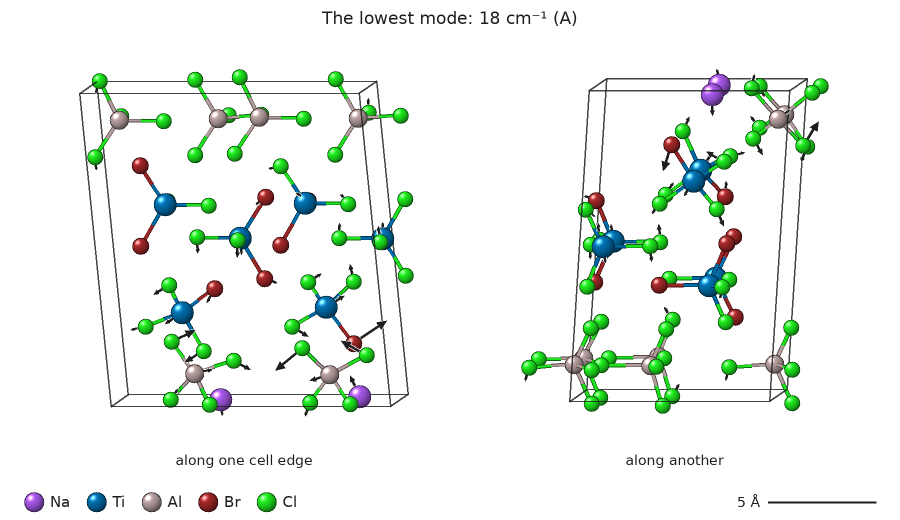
The lowest mode of ordering F1-1070 (P1), at 18 cm⁻¹ (A). Its kinetic energy and motion: Cl 50%, Br 39%. The arrows give the atoms' displacements, much enlarged and seen along two edges of the cell. Those under 15% of the largest are left out.

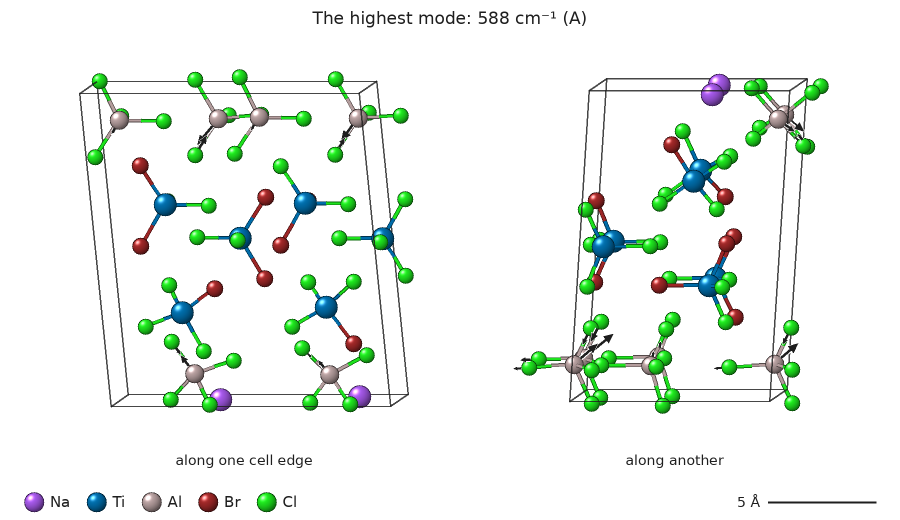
The highest mode of ordering F1-1070 (P1), at 588 cm⁻¹ (A). Its kinetic energy and motion: Al 68%, Cl 32%; stretches Al–Cl. The arrows give the atoms' displacements, much enlarged and seen along two edges of the cell. Those under 15% of the largest are left out.

#### Convergence and error bars

To test the settings, a mode was frozen in, by 0.03 Å for the atom that moves most, in both senses. The table has its normal coordinate Q in Å √amu, and the returned forces projected on it, in eV/(Å √amu). The frequency is 521.47 times the root of (F₋ − F₊)/2Q.

| Mode | k-mesh | Cutoff (eV) | Q | F₊ | F₋ | cm⁻¹ |
| --- | --- | --- | --- | --- | --- | --- |
| 171 cm⁻¹ (A) | 3×2×2 | 500 | 0.59659 | -0.063709 | 0.064249 | 170.77 |
| 171 cm⁻¹ (A) | 4×3×3 | 500 | 0.59659 | -0.063709 | 0.064249 | 170.77 |
| 171 cm⁻¹ (A) | 3×2×2 | 650 | 0.59659 | -0.063713 | 0.064235 | 170.76 |
| 588 cm⁻¹ (A) | 3×2×2 | 500 | 0.28055 | -0.346263 | 0.370077 | 589.21 |
| 588 cm⁻¹ (A) | 4×3×3 | 500 | 0.28055 | -0.346263 | 0.370076 | 589.21 |
| 588 cm⁻¹ (A) | 3×2×2 | 650 | 0.28055 | -0.346244 | 0.369945 | 589.15 |

So the mode at 171 cm⁻¹ (A) moves by 0.00 for the finer mesh, 0.01 for the higher cutoff, 0.13 for freezing the mode in place of single atoms and 0.06 for the noise in the force constants, which add in quadrature to ±0.2 cm⁻¹.

So the mode at 588 cm⁻¹ (A) moves by 0.00 for the finer mesh, 0.06 for the higher cutoff, 0.77 for freezing the mode in place of single atoms and 0.03 for the noise in the force constants, which add in quadrature to ±0.8 cm⁻¹.

The error bars are numerical, and rounded up. They leave out the functional's own error, which is usually the larger, and all effects of temperature.

#### Against the learned potential

The search kept no frequencies for this cell, so they can't be compared.

### Ordering F1-533 (P1)

#### The relaxed cell

Frequencies are curvatures of the energy at its minimum, and a low one moves a lot with a small error in the structure. So the cell and the atoms were relaxed again with the settings that give the forces: r²SCAN+rVV10 in our DFT code, with projector-augmented waves up to 500 eV and a mesh of 3×2×2 k-points through Γ. All the runs here are without spin polarisation or spin–orbit coupling. Our DFT code's steps follow, between which the energy can also shift slightly as the basis follows the cell. The aim was forces under 0.004 eV/Å and stresses under 0.01 GPa.

| Step | Energy above the lowest (meV/atom) | Largest force component (eV/Å) | Pressure (GPa) |
| --- | --- | --- | --- |
| 1 | 0.056 | 0.0402 | 0.062 |
| 2 | 0.032 | 0.0156 | 0.009 |
| 3 | 0.018 | 0.0116 | -0.001 |
| 4 | 0.013 | 0.0083 | 0.002 |
| 5 | 0.010 | 0.0055 | -0.001 |
| 6 | 0.009 | 0.0048 | -0.004 |
| 7 | 0.006 | 0.0050 | -0.003 |
| 8 | 0.005 | 0.0032 | -0.001 |
| 9 | 0.002 | 0.0030 | 0.003 |
| 10 | 0.002 | 0.0038 | 0.003 |
| 11 | 0.000 | 0.0038 | 0.003 |

The volume went from 30.031 to 30.053 Å³ per atom. The total energy at rest is -1425.0531 eV per atom, which compares only with runs of the same build and settings. The space group is P1 and the point group 1. The gap on this mesh is 2.96 eV. The primitive cell that it returned, averaged over that symmetry, has these vectors, as rows in Å. They fix the Cartesian axes x, y and z of every tensor below:

```
 9.3107   0.0021   0.0007
-0.4524  13.0112  -0.0016
-1.1990  -1.5781  14.3883
```

| Atom | Fractional coordinates in the primitive cell |
| --- | --- |
| Na1 | 0.60033 0.86793 0.01111 |
| Na2 | 0.60049 0.36635 0.01409 |
| Al1 | 0.93292 0.79888 0.10250 |
| Al2 | 0.00665 0.42030 0.88609 |
| Al3 | 0.35656 0.08866 0.89937 |
| Al4 | 0.93295 0.29759 0.10573 |
| Al5 | 0.00641 0.92212 0.88293 |
| Al6 | 0.35681 0.58781 0.90045 |
| Ti1 | 0.11009 0.46714 0.49692 |
| Ti2 | 0.62663 0.23855 0.62965 |
| Ti3 | 0.53900 0.77002 0.28694 |
| Ti4 | 0.10844 0.97045 0.49661 |
| Ti5 | 0.62905 0.73968 0.62979 |
| Ti6 | 0.53331 0.26867 0.29074 |
| Cl1 | 0.78450 0.44425 0.89113 |
| Cl2 | 0.02130 0.53326 0.37416 |
| Cl3 | 0.40957 0.49058 0.78565 |
| Cl4 | 0.68596 0.14602 0.50544 |
| Cl5 | 0.39793 0.24969 0.89593 |
| Cl6 | 0.10070 0.86271 0.01248 |
| Cl7 | 0.43329 0.82356 0.16028 |
| Cl8 | 0.43264 0.54021 0.03124 |
| Cl9 | 0.64714 0.89934 0.37477 |
| Cl10 | 0.78677 0.70095 0.00933 |
| Cl11 | 0.69443 0.65593 0.24960 |
| Cl12 | 0.34406 0.46895 0.50046 |
| Cl13 | 0.06293 0.72659 0.19786 |
| Cl14 | 0.70273 0.39829 0.63023 |
| Cl15 | 0.04450 0.05890 0.62143 |
| Cl16 | 0.07145 0.32948 0.77196 |
| Cl17 | 0.82216 0.93073 0.15199 |
| Cl18 | 0.10843 0.08242 0.89721 |
| Cl19 | 0.78429 0.94564 0.88880 |
| Cl20 | 0.02080 0.03605 0.37346 |
| Cl21 | 0.41017 0.99124 0.78488 |
| Cl22 | 0.69012 0.64559 0.50702 |
| Cl23 | 0.39581 0.74881 0.89533 |
| Cl24 | 0.10105 0.36171 0.01616 |
| Cl25 | 0.42977 0.32343 0.16410 |
| Cl26 | 0.43036 0.04035 0.03024 |
| Cl27 | 0.64783 0.39723 0.37587 |
| Cl28 | 0.78814 0.19937 0.01181 |
| Cl29 | 0.68421 0.15220 0.25115 |
| Cl30 | 0.34228 0.97206 0.49965 |
| Cl31 | 0.06146 0.22635 0.20264 |
| Cl32 | 0.70675 0.89895 0.62949 |
| Cl33 | 0.36482 0.20294 0.36355 |
| Cl34 | 0.07095 0.83225 0.76814 |
| Cl35 | 0.82080 0.42917 0.15432 |
| Cl36 | 0.10875 0.58067 0.90048 |
| Br1 | 0.02117 0.29812 0.49106 |
| Br2 | 0.37845 0.23311 0.63310 |
| Br3 | 0.73057 0.16955 0.75855 |
| Br4 | 0.35992 0.69541 0.36182 |
| Br5 | 0.02106 0.80068 0.48845 |
| Br6 | 0.38069 0.73531 0.63185 |
| Br7 | 0.72893 0.67086 0.75999 |
| Br8 | 0.04428 0.56291 0.62986 |

#### Displaced cells and force constants

Each atom that symmetry doesn't relate to an earlier one was moved by 0.015 Å, in as many directions as its site's symmetry needs, and in both senses unless symmetry turns one into the other. That takes 348 cells, where there would be 348 without symmetry. Our DFT code returned these energies in eV (at zero smearing) and forces along x, y and z in eV/Å, with the shifts in Å:

```
at rest; energy -82653.077660
Na1 0.00012 -0.00060 -0.00046
Na2 0.00033 0.00064 -0.00022
Al1 -0.00046 0.00038 -0.00023
Al2 0.00049 -0.00080 -0.00181
Al3 0.00093 -0.00001 -0.00035
Al4 -0.00104 -0.00035 0.00287
Al5 -0.00108 -0.00006 -0.00246
Al6 -0.00035 -0.00076 -0.00088
Ti1 -0.00108 -0.00061 0.00163
Ti2 0.00095 -0.00100 -0.00012
Ti3 -0.00009 -0.00219 -0.00180
Ti4 -0.00096 -0.00114 0.00039
Ti5 0.00016 0.00168 0.00051
Ti6 0.00096 -0.00017 0.00118
Cl1 -0.00008 0.00023 -0.00094
Cl2 -0.00028 0.00152 -0.00103
Cl3 0.00033 0.00006 -0.00062
Cl4 0.00098 -0.00042 0.00187
Cl5 0.00017 0.00014 -0.00105
Cl6 0.00076 -0.00045 0.00193
Cl7 0.00139 0.00021 -0.00024
Cl8 0.00124 -0.00162 0.00092
Cl9 -0.00058 0.00066 0.00174
Cl10 -0.00010 -0.00167 -0.00093
Cl11 -0.00086 0.00009 0.00089
Cl12 0.00152 -0.00045 -0.00057
Cl13 -0.00157 -0.00020 -0.00189
Cl14 0.00026 0.00145 0.00070
Cl15 -0.00030 0.00074 0.00045
Cl16 -0.00029 0.00073 -0.00010
Cl17 0.00016 0.00029 0.00162
Cl18 -0.00098 0.00016 0.00020
Cl19 -0.00026 0.00075 -0.00027
Cl20 -0.00059 0.00179 -0.00057
Cl21 0.00025 0.00054 0.00062
Cl22 -0.00286 -0.00059 -0.00381
Cl23 0.00051 0.00074 0.00067
Cl24 0.00139 0.00036 0.00062
Cl25 -0.00088 0.00034 -0.00038
Cl26 -0.00034 0.00097 0.00017
Cl27 0.00018 0.00040 -0.00078
Cl28 -0.00089 -0.00086 -0.00139
Cl29 0.00039 -0.00080 -0.00102
Cl30 0.00114 -0.00144 -0.00024
Cl31 0.00011 0.00071 0.00054
Cl32 0.00042 -0.00107 -0.00048
Cl33 -0.00279 0.00059 -0.00104
Cl34 0.00101 0.00055 0.00074
Cl35 0.00033 0.00056 0.00047
Cl36 0.00005 0.00131 -0.00006
Br1 0.00011 -0.00044 0.00025
Br2 -0.00169 0.00085 0.00172
Br3 -0.00002 -0.00068 0.00038
Br4 0.00326 -0.00013 0.00354
Br5 0.00112 0.00072 -0.00070
Br6 -0.00061 0.00025 -0.00112
Br7 -0.00056 -0.00093 0.00108
Br8 0.00055 -0.00094 -0.00019

Na1 moved by 0.01500 0.00000 0.00000; energy -82653.077386
Na1 -0.03670 0.00126 -0.00404
Na2 -0.00026 0.00057 -0.00032
Al1 0.01031 -0.00324 0.00364
Al2 0.00129 -0.00044 -0.00198
Al3 0.00394 -0.00280 0.00402
Al4 -0.00047 0.00003 0.00297
Al5 0.00629 0.00025 -0.00342
Al6 0.00103 0.00469 -0.00126
Ti1 -0.00087 -0.00054 0.00171
Ti2 0.00053 -0.00086 -0.00042
Ti3 -0.00419 0.00005 -0.00610
Ti4 -0.00048 -0.00147 0.00085
Ti5 -0.00088 0.00169 -0.00032
Ti6 0.00035 0.00007 0.00074
Cl1 -0.00046 0.00036 -0.00080
Cl2 -0.00033 0.00153 -0.00107
Cl3 0.00047 -0.00102 -0.00118
Cl4 0.00095 -0.00038 0.00194
Cl5 0.00000 0.00109 -0.00159
Cl6 -0.00113 -0.00088 0.00246
Cl7 0.00751 0.00008 -0.00089
Cl8 0.00153 -0.00257 0.00144
Cl9 0.00009 0.00158 0.00237
Cl10 0.00334 -0.00589 -0.00135
Cl11 0.00052 -0.00082 0.00035
Cl12 0.00138 -0.00048 -0.00057
Cl13 -0.00310 0.00072 -0.00293
Cl14 0.00026 0.00140 0.00070
Cl15 -0.00029 0.00072 0.00040
Cl16 -0.00044 0.00069 -0.00006
Cl17 0.00419 0.00243 0.00600
Cl18 -0.00333 -0.00068 -0.00016
Cl19 0.00119 0.00443 -0.00508
Cl20 -0.00075 0.00204 -0.00099
Cl21 0.00010 0.00096 -0.00061
Cl22 -0.00290 -0.00050 -0.00355
Cl23 0.00642 0.00274 0.00767
Cl24 0.00121 0.00021 0.00076
Cl25 -0.00070 0.00025 0.00006
Cl26 0.00377 -0.00433 -0.00300
Cl27 0.00021 0.00041 -0.00076
Cl28 -0.00096 -0.00116 -0.00151
Cl29 0.00072 -0.00096 -0.00103
Cl30 0.00081 -0.00143 -0.00026
Cl31 -0.00003 0.00059 0.00051
Cl32 0.00051 -0.00088 -0.00037
Cl33 -0.00276 0.00063 -0.00101
Cl34 -0.00025 0.00104 0.00148
Cl35 0.00034 0.00052 0.00039
Cl36 -0.00105 0.00049 -0.00009
Br1 0.00009 -0.00050 0.00024
Br2 -0.00141 0.00086 0.00170
Br3 0.00013 -0.00076 0.00065
Br4 0.00272 -0.00060 0.00407
Br5 0.00114 0.00080 -0.00068
Br6 0.00006 0.00026 -0.00113
Br7 -0.00028 -0.00129 0.00156
Br8 0.00057 -0.00094 -0.00020

Na1 moved by -0.01500 0.00000 0.00000; energy -82653.077384
Na1 0.03662 -0.00237 0.00308
Na2 0.00092 0.00070 -0.00013
Al1 -0.01113 0.00391 -0.00399
Al2 -0.00031 -0.00115 -0.00164
Al3 -0.00208 0.00280 -0.00471
Al4 -0.00161 -0.00073 0.00278
Al5 -0.00844 -0.00035 -0.00154
Al6 -0.00173 -0.00620 -0.00051
Ti1 -0.00129 -0.00067 0.00156
Ti2 0.00137 -0.00114 0.00017
Ti3 0.00401 -0.00443 0.00250
Ti4 -0.00144 -0.00081 -0.00007
Ti5 0.00119 0.00167 0.00134
Ti6 0.00156 -0.00042 0.00162
Cl1 0.00029 0.00010 -0.00108
Cl2 -0.00023 0.00152 -0.00099
Cl3 0.00018 0.00113 -0.00006
Cl4 0.00101 -0.00045 0.00179
Cl5 0.00034 -0.00081 -0.00051
Cl6 0.00267 -0.00002 0.00139
Cl7 -0.00484 0.00027 0.00062
Cl8 0.00095 -0.00067 0.00041
Cl9 -0.00126 -0.00027 0.00111
Cl10 -0.00334 0.00229 -0.00048
Cl11 -0.00224 0.00100 0.00143
Cl12 0.00166 -0.00043 -0.00057
Cl13 -0.00004 -0.00112 -0.00086
Cl14 0.00025 0.00150 0.00070
Cl15 -0.00030 0.00075 0.00050
Cl16 -0.00014 0.00076 -0.00014
Cl17 -0.00364 -0.00179 -0.00248
Cl18 0.00136 0.00100 0.00055
Cl19 -0.00150 -0.00277 0.00428
Cl20 -0.00043 0.00154 -0.00015
Cl21 0.00040 0.00012 0.00184
Cl22 -0.00282 -0.00069 -0.00408
Cl23 -0.00559 -0.00151 -0.00664
Cl24 0.00158 0.00051 0.00048
Cl25 -0.00106 0.00044 -0.00083
Cl26 -0.00461 0.00659 0.00337
Cl27 0.00016 0.00040 -0.00079
Cl28 -0.00083 -0.00056 -0.00126
Cl29 0.00006 -0.00064 -0.00101
Cl30 0.00148 -0.00145 -0.00023
Cl31 0.00024 0.00082 0.00057
Cl32 0.00033 -0.00126 -0.00059
Cl33 -0.00282 0.00055 -0.00107
Cl34 0.00228 0.00005 0.00000
Cl35 0.00033 0.00060 0.00054
Cl36 0.00114 0.00212 -0.00002
Br1 0.00013 -0.00039 0.00025
Br2 -0.00198 0.00084 0.00175
Br3 -0.00018 -0.00060 0.00012
Br4 0.00380 0.00034 0.00302
Br5 0.00109 0.00063 -0.00072
Br6 -0.00127 0.00024 -0.00111
Br7 -0.00084 -0.00057 0.00060
Br8 0.00053 -0.00093 -0.00018

Na1 moved by -0.00052 0.01499 0.00000; energy -82653.077459
Na1 0.00331 -0.02601 -0.00163
Na2 0.00029 0.00209 -0.00016
Al1 -0.00546 -0.00689 -0.00542
Al2 0.00022 0.00132 -0.00177
Al3 -0.00188 0.00408 -0.00686
Al4 -0.00032 0.00164 0.00385
Al5 0.00220 -0.00325 -0.00184
Al6 0.00123 0.00363 0.00067
Ti1 -0.00108 -0.00004 0.00170
Ti2 0.00093 -0.00025 -0.00069
Ti3 -0.00061 -0.00205 -0.00471
Ti4 -0.00089 -0.00180 0.00005
Ti5 0.00023 0.00031 0.00114
Ti6 0.00057 0.00099 0.00217
Cl1 0.00004 -0.00034 -0.00094
Cl2 -0.00025 0.00142 -0.00091
Cl3 0.00049 -0.00086 -0.00139
Cl4 0.00091 -0.00035 0.00199
Cl5 0.00007 -0.00182 -0.00044
Cl6 0.00118 0.00115 0.00078
Cl7 0.00346 0.00025 -0.00063
Cl8 0.00103 -0.00288 0.00092
Cl9 -0.00016 0.00134 0.00229
Cl10 -0.00279 0.00779 0.00128
Cl11 -0.00099 0.00017 0.00117
Cl12 0.00153 -0.00051 -0.00057
Cl13 -0.00110 0.00064 -0.00105
Cl14 0.00012 0.00098 0.00068
Cl15 -0.00039 0.00091 0.00078
Cl16 -0.00014 0.00022 -0.00032
Cl17 0.00105 0.00443 0.00482
Cl18 -0.00007 0.00053 0.00072
Cl19 0.00105 0.00383 -0.00447
Cl20 -0.00062 0.00188 -0.00066
Cl21 0.00060 0.00049 0.00261
Cl22 -0.00281 -0.00062 -0.00387
Cl23 0.00454 0.00260 0.00494
Cl24 0.00116 -0.00029 0.00110
Cl25 -0.00090 0.00013 -0.00048
Cl26 -0.00612 0.00884 0.00467
Cl27 -0.00004 -0.00004 -0.00112
Cl28 -0.00151 -0.00184 -0.00210
Cl29 0.00087 -0.00139 -0.00130
Cl30 0.00109 -0.00140 -0.00020
Cl31 0.00007 0.00037 0.00040
Cl32 0.00067 -0.00026 -0.00038
Cl33 -0.00265 0.00063 -0.00120
Cl34 0.00012 0.00160 0.00133
Cl35 0.00055 -0.00030 0.00019
Cl36 -0.00059 0.00029 -0.00018
Br1 0.00002 -0.00074 0.00023
Br2 -0.00167 0.00083 0.00172
Br3 0.00019 -0.00090 0.00080
Br4 0.00291 -0.00038 0.00382
Br5 0.00121 0.00106 -0.00065
Br6 -0.00066 0.00026 -0.00112
Br7 -0.00087 -0.00042 0.00049
Br8 0.00061 -0.00105 -0.00034

Na1 moved by 0.00052 -0.01499 0.00000; energy -82653.077478
Na1 -0.00289 0.02475 0.00091
Na2 0.00038 -0.00082 -0.00028
Al1 0.00453 0.00771 0.00498
Al2 0.00077 -0.00290 -0.00185
Al3 0.00369 -0.00407 0.00614
Al4 -0.00175 -0.00233 0.00191
Al5 -0.00438 0.00312 -0.00308
Al6 -0.00196 -0.00512 -0.00247
Ti1 -0.00108 -0.00117 0.00156
Ti2 0.00097 -0.00175 0.00045
Ti3 0.00042 -0.00230 0.00109
Ti4 -0.00103 -0.00048 0.00073
Ti5 0.00008 0.00305 -0.00013
Ti6 0.00134 -0.00133 0.00020
Cl1 -0.00021 0.00079 -0.00094
Cl2 -0.00031 0.00163 -0.00115
Cl3 0.00017 0.00096 0.00016
Cl4 0.00105 -0.00049 0.00174
Cl5 0.00026 0.00209 -0.00165
Cl6 0.00035 -0.00206 0.00307
Cl7 -0.00067 0.00019 0.00017
Cl8 0.00145 -0.00036 0.00093
Cl9 -0.00100 -0.00003 0.00119
Cl10 0.00301 -0.01158 -0.00315
Cl11 -0.00072 0.00000 0.00060
Cl12 0.00151 -0.00040 -0.00057
Cl13 -0.00204 -0.00104 -0.00274
Cl14 0.00039 0.00193 0.00072
Cl15 -0.00020 0.00057 0.00012
Cl16 -0.00044 0.00124 0.00012
Cl17 -0.00073 -0.00390 -0.00159
Cl18 -0.00188 -0.00021 -0.00032
Cl19 -0.00148 -0.00235 0.00384
Cl20 -0.00056 0.00170 -0.00048
Cl21 -0.00010 0.00059 -0.00137
Cl22 -0.00290 -0.00057 -0.00375
Cl23 -0.00367 -0.00120 -0.00374
Cl24 0.00162 0.00100 0.00014
Cl25 -0.00085 0.00056 -0.00029
Cl26 0.00496 -0.00638 -0.00426
Cl27 0.00041 0.00084 -0.00044
Cl28 -0.00028 0.00012 -0.00068
Cl29 -0.00008 -0.00021 -0.00075
Cl30 0.00120 -0.00148 -0.00029
Cl31 0.00013 0.00105 0.00068
Cl32 0.00017 -0.00188 -0.00059
Cl33 -0.00293 0.00057 -0.00089
Cl34 0.00191 -0.00051 0.00013
Cl35 0.00011 0.00142 0.00075
Cl36 0.00068 0.00232 0.00006
Br1 0.00020 -0.00015 0.00026
Br2 -0.00172 0.00087 0.00173
Br3 -0.00024 -0.00046 -0.00003
Br4 0.00361 0.00011 0.00327
Br5 0.00102 0.00038 -0.00075
Br6 -0.00056 0.00024 -0.00112
Br7 -0.00025 -0.00144 0.00167
Br8 0.00050 -0.00082 -0.00003

Na1 moved by -0.00124 -0.00163 0.01486; energy -82653.077470
Na1 -0.00064 0.00062 -0.02519
Na2 0.00030 0.00054 -0.00067
Al1 0.00480 -0.00342 -0.00509
Al2 0.00066 -0.00018 -0.00219
Al3 0.00156 -0.00208 -0.00330
Al4 -0.00104 -0.00050 0.00164
Al5 -0.00748 0.00152 -0.00445
Al6 0.00004 0.00429 -0.00249
Ti1 -0.00120 -0.00070 0.00282
Ti2 0.00094 -0.00107 0.00125
Ti3 0.00216 -0.00614 0.00622
Ti4 -0.00100 -0.00107 0.00217
Ti5 0.00019 0.00181 0.00342
Ti6 0.00015 0.00066 0.00136
Cl1 -0.00025 0.00018 -0.00080
Cl2 -0.00042 0.00186 -0.00158
Cl3 0.00040 -0.00077 -0.00079
Cl4 0.00125 -0.00074 0.00115
Cl5 0.00034 0.00055 -0.00056
Cl6 0.00051 -0.00164 0.00447
Cl7 -0.00568 0.00026 0.00095
Cl8 0.00155 -0.00239 0.00225
Cl9 -0.00115 -0.00030 0.00054
Cl10 -0.00002 -0.00059 0.00139
Cl11 -0.00170 0.00124 0.00087
Cl12 0.00161 -0.00040 -0.00067
Cl13 -0.00190 0.00037 -0.00127
Cl14 0.00028 0.00152 0.00064
Cl15 -0.00001 0.00037 -0.00036
Cl16 -0.00032 0.00069 -0.00007
Cl17 0.00306 0.00361 0.00893
Cl18 0.00040 0.00071 0.00069
Cl19 -0.00237 -0.00453 0.00614
Cl20 -0.00084 0.00215 -0.00129
Cl21 -0.00067 0.00186 0.00079
Cl22 -0.00248 -0.00107 -0.00506
Cl23 0.00598 0.00207 0.00640
Cl24 0.00132 0.00016 0.00104
Cl25 -0.00076 0.00016 0.00004
Cl26 -0.00118 0.00211 0.00251
Cl27 0.00010 0.00026 -0.00091
Cl28 -0.00071 -0.00066 -0.00086
Cl29 0.00097 -0.00138 -0.00122
Cl30 0.00118 -0.00146 -0.00039
Cl31 0.00017 0.00053 0.00089
Cl32 0.00045 -0.00107 -0.00080
Cl33 -0.00267 0.00066 -0.00117
Cl34 0.00183 0.00011 0.00042
Cl35 0.00019 0.00083 0.00080
Cl36 -0.00073 0.00038 -0.00001
Br1 0.00010 -0.00044 0.00022
Br2 -0.00174 0.00086 0.00169
Br3 -0.00029 -0.00044 -0.00020
Br4 0.00450 0.00086 0.00248
Br5 0.00110 0.00067 -0.00079
Br6 -0.00072 0.00023 -0.00128
Br7 -0.00090 -0.00049 -0.00007
Br8 0.00075 -0.00118 -0.00071

Na1 moved by 0.00124 0.00163 -0.01486; energy -82653.077483
Na1 0.00075 -0.00182 0.02402
Na2 0.00037 0.00074 0.00023
Al1 -0.00574 0.00416 0.00458
Al2 0.00033 -0.00141 -0.00143
Al3 0.00029 0.00207 0.00268
Al4 -0.00104 -0.00020 0.00410
Al5 0.00534 -0.00164 -0.00047
Al6 -0.00074 -0.00577 0.00073
Ti1 -0.00097 -0.00052 0.00044
Ti2 0.00096 -0.00093 -0.00149
Ti3 -0.00234 0.00173 -0.00976
Ti4 -0.00092 -0.00121 -0.00139
Ti5 0.00012 0.00155 -0.00241
Ti6 0.00176 -0.00100 0.00099
Cl1 0.00008 0.00027 -0.00109
Cl2 -0.00014 0.00118 -0.00048
Cl3 0.00026 0.00088 -0.00045
Cl4 0.00071 -0.00010 0.00258
Cl5 -0.00001 -0.00027 -0.00154
Cl6 0.00101 0.00073 -0.00062
Cl7 0.00813 0.00002 -0.00108
Cl8 0.00092 -0.00086 -0.00041
Cl9 -0.00002 0.00161 0.00293
Cl10 -0.00021 -0.00270 -0.00323
Cl11 -0.00002 -0.00105 0.00090
Cl12 0.00143 -0.00051 -0.00047
Cl13 -0.00123 -0.00078 -0.00251
Cl14 0.00023 0.00138 0.00077
Cl15 -0.00058 0.00110 0.00126
Cl16 -0.00026 0.00076 -0.00013
Cl17 -0.00246 -0.00294 -0.00545
Cl18 -0.00237 -0.00040 -0.00030
Cl19 0.00221 0.00626 -0.00693
Cl20 -0.00034 0.00143 0.00015
Cl21 0.00119 -0.00081 0.00043
Cl22 -0.00324 -0.00011 -0.00256
Cl23 -0.00515 -0.00075 -0.00513
Cl24 0.00147 0.00056 0.00020
Cl25 -0.00099 0.00052 -0.00080
Cl26 0.00054 -0.00021 -0.00222
Cl27 0.00027 0.00055 -0.00064
Cl28 -0.00107 -0.00106 -0.00191
Cl29 -0.00018 -0.00023 -0.00082
Cl30 0.00111 -0.00142 -0.00010
Cl31 0.00004 0.00088 0.00020
Cl32 0.00039 -0.00108 -0.00016
Cl33 -0.00291 0.00053 -0.00092
Cl34 0.00019 0.00099 0.00105
Cl35 0.00047 0.00028 0.00014
Cl36 0.00082 0.00223 -0.00010
Br1 0.00012 -0.00044 0.00027
Br2 -0.00165 0.00084 0.00176
Br3 0.00025 -0.00092 0.00097
Br4 0.00202 -0.00113 0.00460
Br5 0.00114 0.00077 -0.00061
Br6 -0.00049 0.00027 -0.00096
Br7 -0.00023 -0.00137 0.00223
Br8 0.00035 -0.00069 0.00034

Na2 moved by 0.01500 0.00000 0.00000; energy -82653.077391
Na1 -0.00047 -0.00067 -0.00055
Na2 -0.03620 0.00230 -0.00563
Al1 0.00009 0.00071 -0.00016
Al2 0.00785 -0.00050 -0.00276
Al3 0.00239 0.00542 -0.00062
Al4 0.00975 -0.00389 0.00678
Al5 -0.00028 0.00029 -0.00264
Al6 0.00267 -0.00346 0.00345
Ti1 -0.00060 -0.00094 0.00210
Ti2 -0.00008 -0.00099 -0.00091
Ti3 -0.00077 -0.00193 -0.00223
Ti4 -0.00074 -0.00110 0.00049
Ti5 -0.00023 0.00182 0.00022
Ti6 -0.00305 0.00213 -0.00320
Cl1 0.00117 0.00374 -0.00551
Cl2 -0.00044 0.00178 -0.00145
Cl3 0.00018 0.00044 -0.00181
Cl4 0.00095 -0.00034 0.00213
Cl5 0.00619 0.00222 0.00630
Cl6 0.00058 -0.00060 0.00207
Cl7 0.00158 0.00012 0.00021
Cl8 0.00515 -0.00684 -0.00216
Cl9 -0.00056 0.00066 0.00175
Cl10 -0.00016 -0.00196 -0.00103
Cl11 -0.00048 -0.00010 0.00087
Cl12 0.00118 -0.00044 -0.00058
Cl13 -0.00169 -0.00031 -0.00192
Cl14 0.00035 0.00164 0.00081
Cl15 -0.00030 0.00073 0.00042
Cl16 -0.00156 0.00123 0.00064
Cl17 0.00016 0.00028 0.00156
Cl18 -0.00209 -0.00065 0.00015
Cl19 -0.00063 0.00088 -0.00012
Cl20 -0.00064 0.00181 -0.00063
Cl21 0.00039 -0.00053 0.00005
Cl22 -0.00289 -0.00056 -0.00374
Cl23 0.00032 0.00167 0.00013
Cl24 -0.00052 -0.00008 0.00116
Cl25 0.00484 -0.00007 -0.00051
Cl26 -0.00006 0.00000 0.00067
Cl27 0.00092 0.00137 -0.00012
Cl28 0.00241 -0.00486 -0.00184
Cl29 0.00175 -0.00177 -0.00156
Cl30 0.00101 -0.00145 -0.00025
Cl31 -0.00144 0.00161 -0.00052
Cl32 0.00042 -0.00111 -0.00048
Cl33 -0.00338 0.00011 -0.00046
Cl34 0.00086 0.00051 0.00077
Cl35 0.00478 0.00284 0.00538
Cl36 -0.00228 0.00046 -0.00039
Br1 0.00014 -0.00037 0.00026
Br2 -0.00105 0.00087 0.00169
Br3 0.00027 -0.00103 0.00086
Br4 0.00332 -0.00008 0.00356
Br5 0.00109 0.00067 -0.00070
Br6 -0.00034 0.00025 -0.00114
Br7 -0.00043 -0.00101 0.00133
Br8 0.00057 -0.00094 -0.00024

Na2 moved by -0.01500 0.00000 0.00000; energy -82653.077383
Na1 0.00071 -0.00054 -0.00036
Na2 0.03653 -0.00095 0.00515
Al1 -0.00102 0.00004 -0.00029
Al2 -0.00686 -0.00107 -0.00090
Al3 -0.00054 -0.00543 -0.00009
Al4 -0.01173 0.00312 -0.00093
Al5 -0.00188 -0.00041 -0.00228
Al6 -0.00337 0.00195 -0.00520
Ti1 -0.00157 -0.00028 0.00117
Ti2 0.00198 -0.00101 0.00067
Ti3 0.00060 -0.00245 -0.00136
Ti4 -0.00118 -0.00118 0.00029
Ti5 0.00054 0.00155 0.00079
Ti6 0.00496 -0.00247 0.00555
Cl1 -0.00112 -0.00312 0.00339
Cl2 -0.00011 0.00127 -0.00060
Cl3 0.00047 -0.00033 0.00058
Cl4 0.00101 -0.00050 0.00160
Cl5 -0.00605 -0.00221 -0.00870
Cl6 0.00095 -0.00031 0.00179
Cl7 0.00120 0.00031 -0.00070
Cl8 -0.00283 0.00390 0.00402
Cl9 -0.00061 0.00066 0.00173
Cl10 -0.00004 -0.00140 -0.00082
Cl11 -0.00124 0.00028 0.00091
Cl12 0.00186 -0.00046 -0.00056
Cl13 -0.00144 -0.00009 -0.00187
Cl14 0.00016 0.00126 0.00059
Cl15 -0.00030 0.00074 0.00047
Cl16 0.00098 0.00022 -0.00084
Cl17 0.00016 0.00030 0.00169
Cl18 0.00012 0.00096 0.00024
Cl19 0.00011 0.00061 -0.00042
Cl20 -0.00055 0.00177 -0.00052
Cl21 0.00011 0.00160 0.00118
Cl22 -0.00283 -0.00063 -0.00389
Cl23 0.00070 -0.00018 0.00120
Cl24 0.00331 0.00080 0.00008
Cl25 -0.00670 0.00069 -0.00006
Cl26 -0.00062 0.00194 -0.00032
Cl27 -0.00055 -0.00057 -0.00144
Cl28 -0.00398 0.00290 -0.00092
Cl29 -0.00097 0.00017 -0.00048
Cl30 0.00128 -0.00142 -0.00024
Cl31 0.00165 -0.00019 0.00160
Cl32 0.00041 -0.00103 -0.00048
Cl33 -0.00219 0.00108 -0.00162
Cl34 0.00117 0.00058 0.00070
Cl35 -0.00386 -0.00166 -0.00415
Cl36 0.00237 0.00215 0.00028
Br1 0.00008 -0.00052 0.00024
Br2 -0.00234 0.00083 0.00175
Br3 -0.00031 -0.00032 -0.00009
Br4 0.00321 -0.00018 0.00352
Br5 0.00114 0.00076 -0.00070
Br6 -0.00087 0.00025 -0.00110
Br7 -0.00070 -0.00085 0.00082
Br8 0.00053 -0.00093 -0.00013

Na2 moved by -0.00052 0.01499 0.00000; energy -82653.077481
Na1 0.00007 0.00085 -0.00040
Na2 0.00333 -0.02431 -0.00219
Al1 0.00022 0.00237 0.00069
Al2 0.00377 -0.00400 -0.00117
Al3 0.00254 0.00425 0.00133
Al4 -0.00600 -0.00763 -0.00237
Al5 -0.00136 0.00201 -0.00241
Al6 -0.00317 0.00325 -0.00749
Ti1 -0.00099 -0.00128 0.00131
Ti2 0.00102 -0.00232 0.00047
Ti3 -0.00047 -0.00101 -0.00083
Ti4 -0.00096 -0.00059 0.00046
Ti5 0.00015 0.00241 -0.00003
Ti6 0.00049 -0.00006 -0.00171
Cl1 0.00108 0.00327 -0.00501
Cl2 -0.00030 0.00161 -0.00110
Cl3 0.00066 0.00003 0.00137
Cl4 0.00102 -0.00044 0.00182
Cl5 0.00427 0.00203 0.00341
Cl6 0.00054 -0.00109 0.00241
Cl7 0.00136 -0.00002 -0.00034
Cl8 -0.00442 0.00634 0.00539
Cl9 -0.00080 0.00021 0.00140
Cl10 -0.00070 -0.00265 -0.00160
Cl11 -0.00038 -0.00050 0.00061
Cl12 0.00144 -0.00041 -0.00053
Cl13 -0.00158 -0.00056 -0.00201
Cl14 0.00049 0.00224 0.00080
Cl15 -0.00024 0.00063 0.00028
Cl16 -0.00119 0.00179 0.00049
Cl17 0.00038 -0.00058 0.00135
Cl18 -0.00161 -0.00083 0.00007
Cl19 -0.00013 0.00019 -0.00028
Cl20 -0.00055 0.00169 -0.00044
Cl21 0.00041 -0.00035 -0.00016
Cl22 -0.00293 -0.00053 -0.00370
Cl23 0.00043 -0.00121 0.00130
Cl24 0.00181 0.00195 -0.00051
Cl25 0.00090 0.00032 -0.00051
Cl26 -0.00057 -0.00028 0.00011
Cl27 0.00063 0.00110 -0.00022
Cl28 -0.00335 0.00831 0.00087
Cl29 0.00024 -0.00071 -0.00073
Cl30 0.00115 -0.00148 -0.00025
Cl31 0.00056 0.00155 0.00140
Cl32 0.00028 -0.00153 -0.00050
Cl33 -0.00317 0.00033 -0.00072
Cl34 0.00116 0.00005 0.00051
Cl35 0.00136 0.00472 0.00385
Cl36 0.00097 0.00169 0.00047
Br1 0.00021 -0.00010 0.00028
Br2 -0.00173 0.00086 0.00171
Br3 -0.00033 -0.00020 -0.00018
Br4 0.00338 -0.00012 0.00342
Br5 0.00103 0.00043 -0.00072
Br6 -0.00058 0.00023 -0.00113
Br7 -0.00037 -0.00115 0.00148
Br8 0.00045 -0.00075 0.00011

Na2 moved by 0.00052 -0.01499 0.00000; energy -82653.077463
Na1 0.00016 -0.00206 -0.00051
Na2 -0.00247 0.02551 0.00195
Al1 -0.00114 -0.00162 -0.00113
Al2 -0.00281 0.00241 -0.00246
Al3 -0.00072 -0.00424 -0.00207
Al4 0.00390 0.00700 0.00814
Al5 -0.00080 -0.00213 -0.00252
Al6 0.00243 -0.00474 0.00571
Ti1 -0.00117 0.00006 0.00195
Ti2 0.00087 0.00033 -0.00072
Ti3 0.00030 -0.00337 -0.00275
Ti4 -0.00096 -0.00169 0.00032
Ti5 0.00016 0.00095 0.00104
Ti6 0.00140 -0.00025 0.00405
Cl1 -0.00114 -0.00283 0.00304
Cl2 -0.00025 0.00144 -0.00095
Cl3 0.00000 0.00008 -0.00259
Cl4 0.00094 -0.00039 0.00192
Cl5 -0.00408 -0.00183 -0.00564
Cl6 0.00099 0.00018 0.00145
Cl7 0.00141 0.00045 -0.00015
Cl8 0.00642 -0.00906 -0.00348
Cl9 -0.00037 0.00110 0.00208
Cl10 0.00049 -0.00071 -0.00026
Cl11 -0.00134 0.00068 0.00116
Cl12 0.00160 -0.00050 -0.00061
Cl13 -0.00155 0.00016 -0.00178
Cl14 0.00002 0.00066 0.00060
Cl15 -0.00035 0.00085 0.00062
Cl16 0.00062 -0.00033 -0.00069
Cl17 -0.00007 0.00116 0.00189
Cl18 -0.00036 0.00114 0.00032
Cl19 -0.00039 0.00130 -0.00026
Cl20 -0.00063 0.00189 -0.00071
Cl21 0.00009 0.00142 0.00139
Cl22 -0.00279 -0.00066 -0.00393
Cl23 0.00059 0.00270 0.00004
Cl24 0.00098 -0.00124 0.00175
Cl25 -0.00264 0.00038 -0.00023
Cl26 -0.00010 0.00223 0.00024
Cl27 -0.00026 -0.00029 -0.00134
Cl28 0.00197 -0.01045 -0.00366
Cl29 0.00055 -0.00090 -0.00131
Cl30 0.00114 -0.00140 -0.00024
Cl31 -0.00035 -0.00014 -0.00032
Cl32 0.00055 -0.00061 -0.00046
Cl33 -0.00241 0.00085 -0.00137
Cl34 0.00087 0.00105 0.00096
Cl35 -0.00070 -0.00365 -0.00293
Cl36 -0.00086 0.00093 -0.00059
Br1 0.00001 -0.00079 0.00021
Br2 -0.00166 0.00084 0.00173
Br3 0.00029 -0.00116 0.00095
Br4 0.00314 -0.00015 0.00366
Br5 0.00120 0.00100 -0.00068
Br6 -0.00063 0.00027 -0.00111
Br7 -0.00076 -0.00072 0.00068
Br8 0.00065 -0.00112 -0.00048

Na2 moved by -0.00124 -0.00163 0.01486; energy -82653.077472
Na1 0.00008 -0.00070 -0.00091
Na2 -0.00225 0.00097 -0.02503
Al1 -0.00046 0.00020 -0.00148
Al2 -0.00590 0.00077 -0.00389
Al3 0.00139 0.00521 -0.00192
Al4 0.00430 -0.00421 -0.00198
Al5 -0.00091 0.00062 -0.00281
Al6 0.00023 -0.00281 -0.00364
Ti1 -0.00115 -0.00055 0.00340
Ti2 0.00094 -0.00090 0.00278
Ti3 -0.00089 -0.00141 -0.00173
Ti4 -0.00103 -0.00121 0.00156
Ti5 0.00013 0.00164 0.00185
Ti6 0.00313 -0.00415 0.00923
Cl1 -0.00192 -0.00490 0.00533
Cl2 -0.00055 0.00191 -0.00180
Cl3 -0.00055 0.00132 -0.00046
Cl4 0.00135 -0.00088 0.00059
Cl5 0.00597 0.00163 0.00517
Cl6 0.00069 -0.00066 0.00234
Cl7 0.00151 0.00004 0.00020
Cl8 0.00052 -0.00058 0.00318
Cl9 -0.00065 0.00053 0.00162
Cl10 0.00008 -0.00145 -0.00041
Cl11 -0.00029 -0.00047 0.00071
Cl12 0.00163 -0.00047 -0.00071
Cl13 -0.00150 -0.00037 -0.00154
Cl14 0.00029 0.00148 0.00039
Cl15 -0.00009 0.00048 -0.00010
Cl16 0.00052 0.00031 -0.00039
Cl17 0.00002 0.00057 0.00197
Cl18 -0.00178 -0.00080 0.00023
Cl19 -0.00043 0.00069 -0.00013
Cl20 -0.00073 0.00208 -0.00109
Cl21 0.00033 -0.00032 0.00043
Cl22 -0.00259 -0.00091 -0.00450
Cl23 0.00069 0.00115 0.00113
Cl24 0.00112 -0.00081 0.00318
Cl25 -0.00724 0.00075 0.00009
Cl26 -0.00003 0.00016 0.00154
Cl27 -0.00044 -0.00060 -0.00200
Cl28 -0.00086 0.00029 0.00101
Cl29 -0.00047 0.00043 -0.00102
Cl30 0.00117 -0.00141 -0.00033
Cl31 -0.00024 0.00131 0.00114
Cl32 0.00044 -0.00102 -0.00055
Cl33 -0.00147 0.00162 -0.00228
Cl34 0.00099 0.00048 0.00074
Cl35 0.00368 0.00406 0.00825
Cl36 0.00143 0.00188 0.00040
Br1 0.00008 -0.00049 0.00016
Br2 -0.00176 0.00083 0.00158
Br3 -0.00037 -0.00023 -0.00074
Br4 0.00335 -0.00007 0.00347
Br5 0.00111 0.00073 -0.00073
Br6 -0.00066 0.00026 -0.00116
Br7 -0.00080 -0.00070 0.00051
Br8 0.00082 -0.00132 -0.00094

Na2 moved by 0.00124 0.00163 -0.01486; energy -82653.077483
Na1 0.00016 -0.00050 -0.00001
Na2 0.00277 0.00030 0.02434
Al1 -0.00047 0.00055 0.00102
Al2 0.00690 -0.00236 0.00026
Al3 0.00046 -0.00520 0.00121
Al4 -0.00640 0.00350 0.00767
Al5 -0.00125 -0.00074 -0.00211
Al6 -0.00094 0.00130 0.00195
Ti1 -0.00101 -0.00066 -0.00014
Ti2 0.00095 -0.00110 -0.00303
Ti3 0.00072 -0.00297 -0.00188
Ti4 -0.00089 -0.00107 -0.00078
Ti5 0.00018 0.00172 -0.00083
Ti6 -0.00123 0.00378 -0.00682
Cl1 0.00211 0.00558 -0.00746
Cl2 -0.00001 0.00114 -0.00026
Cl3 0.00122 -0.00123 -0.00079
Cl4 0.00061 0.00004 0.00315
Cl5 -0.00585 -0.00154 -0.00735
Cl6 0.00084 -0.00025 0.00151
Cl7 0.00127 0.00039 -0.00068
Cl8 0.00199 -0.00271 -0.00138
Cl9 -0.00051 0.00078 0.00186
Cl10 -0.00028 -0.00190 -0.00145
Cl11 -0.00143 0.00064 0.00107
Cl12 0.00142 -0.00044 -0.00043
Cl13 -0.00164 -0.00003 -0.00225
Cl14 0.00022 0.00142 0.00102
Cl15 -0.00050 0.00099 0.00100
Cl16 -0.00110 0.00114 0.00019
Cl17 0.00030 0.00000 0.00128
Cl18 -0.00019 0.00111 0.00016
Cl19 -0.00009 0.00080 -0.00042
Cl20 -0.00045 0.00150 -0.00006
Cl21 0.00018 0.00139 0.00080
Cl22 -0.00313 -0.00027 -0.00313
Cl23 0.00033 0.00034 0.00020
Cl24 0.00166 0.00154 -0.00194
Cl25 0.00519 -0.00019 -0.00055
Cl26 -0.00065 0.00178 -0.00119
Cl27 0.00080 0.00140 0.00044
Cl28 -0.00095 -0.00195 -0.00376
Cl29 0.00125 -0.00202 -0.00102
Cl30 0.00112 -0.00146 -0.00016
Cl31 0.00046 0.00010 -0.00005
Cl32 0.00040 -0.00112 -0.00042
Cl33 -0.00410 -0.00043 0.00019
Cl34 0.00104 0.00061 0.00073
Cl35 -0.00271 -0.00285 -0.00706
Cl36 -0.00134 0.00074 -0.00052
Br1 0.00014 -0.00040 0.00033
Br2 -0.00163 0.00087 0.00186
Br3 0.00033 -0.00112 0.00152
Br4 0.00317 -0.00019 0.00361
Br5 0.00112 0.00071 -0.00067
Br6 -0.00056 0.00024 -0.00108
Br7 -0.00032 -0.00116 0.00165
Br8 0.00028 -0.00056 0.00056

Al1 moved by 0.01500 0.00000 0.00000; energy -82653.075807
Na1 0.01078 -0.00520 0.00521
Na2 0.00089 0.00134 -0.00009
Al1 -0.24666 0.06661 -0.08519
Al2 -0.00311 -0.00133 -0.00146
Al3 0.00456 0.00169 -0.00037
Al4 -0.00227 -0.00106 0.00332
Al5 -0.01848 0.01116 -0.02323
Al6 0.00220 -0.00218 -0.00047
Ti1 -0.00024 -0.00154 0.00264
Ti2 0.00130 -0.00082 -0.00050
Ti3 0.00889 -0.00220 -0.00369
Ti4 -0.00084 0.00071 -0.00067
Ti5 0.00116 0.00033 0.00153
Ti6 0.00302 -0.00156 0.00058
Cl1 0.00157 -0.00073 -0.00143
Cl2 -0.00075 0.00200 -0.00198
Cl3 -0.00001 0.00021 -0.00069
Cl4 0.00091 -0.00031 0.00214
Cl5 -0.00047 -0.00079 -0.00123
Cl6 0.05244 0.01159 -0.00899
Cl7 -0.00114 0.00081 -0.00119
Cl8 0.00003 -0.00136 0.00045
Cl9 -0.00154 -0.00009 0.00184
Cl10 0.06338 0.04626 0.05589
Cl11 -0.00421 0.00103 0.00269
Cl12 0.00096 -0.00046 -0.00056
Cl13 0.07093 -0.06103 0.07447
Cl14 0.00021 0.00128 0.00070
Cl15 -0.00042 0.00081 0.00084
Cl16 0.00022 0.00065 -0.00025
Cl17 0.05900 -0.06705 -0.02726
Cl18 -0.00255 -0.00455 0.00210
Cl19 0.00662 0.00076 -0.00081
Cl20 -0.00005 0.00092 0.00039
Cl21 -0.00038 0.00047 0.00094
Cl22 -0.00283 -0.00064 -0.00396
Cl23 -0.00131 0.00139 0.00043
Cl24 0.00203 0.00052 0.00048
Cl25 -0.00112 0.00061 -0.00096
Cl26 -0.00205 0.00097 -0.00048
Cl27 0.00034 0.00077 -0.00048
Cl28 -0.00065 -0.00058 -0.00149
Cl29 -0.00081 0.00016 -0.00072
Cl30 0.00093 -0.00151 -0.00030
Cl31 0.00048 0.00101 0.00041
Cl32 0.00071 -0.00047 -0.00042
Cl33 -0.00338 0.00023 -0.00067
Cl34 0.00170 0.00079 0.00642
Cl35 0.00078 0.00049 0.00055
Cl36 0.00052 0.00234 -0.00005
Br1 0.00023 -0.00002 0.00024
Br2 -0.00193 0.00084 0.00173
Br3 -0.00001 -0.00077 0.00049
Br4 0.00163 -0.00138 0.00509
Br5 0.00083 -0.00017 -0.00079
Br6 -0.00142 0.00019 -0.00114
Br7 -0.00116 -0.00010 0.00015
Br8 0.00053 -0.00102 -0.00025

Al1 moved by -0.01500 0.00000 0.00000; energy -82653.075824
Na1 -0.01066 0.00406 -0.00621
Na2 -0.00022 -0.00006 -0.00035
Al1 0.24505 -0.06582 0.08533
Al2 0.00409 -0.00027 -0.00216
Al3 -0.00270 -0.00171 -0.00033
Al4 0.00018 0.00036 0.00243
Al5 0.01629 -0.01126 0.01825
Al6 -0.00289 0.00066 -0.00131
Ti1 -0.00193 0.00032 0.00062
Ti2 0.00060 -0.00117 0.00026
Ti3 -0.00910 -0.00217 0.00018
Ti4 -0.00108 -0.00299 0.00145
Ti5 -0.00085 0.00303 -0.00050
Ti6 -0.00110 0.00121 0.00177
Cl1 -0.00173 0.00119 -0.00046
Cl2 0.00020 0.00105 -0.00007
Cl3 0.00066 -0.00010 -0.00054
Cl4 0.00105 -0.00052 0.00160
Cl5 0.00080 0.00106 -0.00086
Cl6 -0.04889 -0.01109 0.01100
Cl7 0.00391 -0.00037 0.00066
Cl8 0.00244 -0.00188 0.00140
Cl9 0.00037 0.00139 0.00162
Cl10 -0.06478 -0.05174 -0.06041
Cl11 0.00255 -0.00083 -0.00096
Cl12 0.00208 -0.00045 -0.00058
Cl13 -0.07320 0.05832 -0.07536
Cl14 0.00030 0.00162 0.00071
Cl15 -0.00017 0.00066 0.00005
Cl16 -0.00080 0.00081 0.00005
Cl17 -0.05956 0.07048 0.03166
Cl18 0.00057 0.00486 -0.00170
Cl19 -0.00714 0.00072 0.00027
Cl20 -0.00114 0.00266 -0.00154
Cl21 0.00088 0.00061 0.00030
Cl22 -0.00288 -0.00055 -0.00367
Cl23 0.00231 0.00010 0.00091
Cl24 0.00076 0.00020 0.00076
Cl25 -0.00064 0.00008 0.00019
Cl26 0.00137 0.00098 0.00083
Cl27 0.00004 0.00005 -0.00108
Cl28 -0.00113 -0.00113 -0.00128
Cl29 0.00159 -0.00176 -0.00131
Cl30 0.00136 -0.00137 -0.00019
Cl31 -0.00026 0.00041 0.00067
Cl32 0.00013 -0.00167 -0.00054
Cl33 -0.00220 0.00096 -0.00141
Cl34 0.00033 0.00030 -0.00494
Cl35 -0.00012 0.00063 0.00038
Cl36 -0.00042 0.00029 -0.00006
Br1 -0.00001 -0.00087 0.00025
Br2 -0.00146 0.00086 0.00171
Br3 -0.00004 -0.00059 0.00028
Br4 0.00492 0.00113 0.00197
Br5 0.00141 0.00161 -0.00062
Br6 0.00020 0.00031 -0.00111
Br7 0.00004 -0.00176 0.00201
Br8 0.00057 -0.00085 -0.00012

Al1 moved by -0.00052 0.01499 0.00000; energy -82653.075660
Na1 -0.00383 -0.00788 -0.00559
Na2 0.00064 0.00262 -0.00016
Al1 0.07642 -0.26520 -0.01310
Al2 -0.00060 0.00268 -0.00081
Al3 0.00246 0.00243 -0.00273
Al4 -0.00157 0.00563 0.00300
Al5 -0.00272 0.00519 -0.01585
Al6 -0.00110 -0.00253 0.00126
Ti1 -0.00153 0.00120 0.00024
Ti2 0.00086 0.00018 -0.00019
Ti3 -0.00072 -0.01269 -0.00118
Ti4 -0.00006 -0.00481 0.00199
Ti5 0.00073 -0.00073 0.00112
Ti6 -0.00094 0.00361 0.00225
Cl1 0.00032 -0.00065 -0.00115
Cl2 0.00027 0.00087 0.00020
Cl3 0.00065 -0.00008 -0.00133
Cl4 0.00102 -0.00053 0.00163
Cl5 -0.00021 -0.00135 -0.00088
Cl6 0.01942 0.01287 -0.00581
Cl7 0.00237 0.00224 -0.00226
Cl8 0.00094 -0.00191 0.00020
Cl9 0.00136 0.00353 0.00276
Cl10 0.04376 0.05995 0.05242
Cl11 -0.00416 0.00404 0.00206
Cl12 0.00181 -0.00053 -0.00056
Cl13 -0.06210 0.07083 -0.07349
Cl14 0.00004 0.00073 0.00064
Cl15 -0.00033 0.00083 0.00056
Cl16 0.00006 -0.00015 -0.00067
Cl17 -0.07254 0.12122 0.05145
Cl18 -0.00209 -0.00109 0.00077
Cl19 0.00108 0.00087 0.00241
Cl20 -0.00148 0.00332 -0.00273
Cl21 -0.00006 0.00051 0.00143
Cl22 -0.00285 -0.00047 -0.00362
Cl23 -0.00079 0.00284 0.00035
Cl24 0.00115 -0.00085 0.00137
Cl25 -0.00066 -0.00037 0.00053
Cl26 -0.00027 0.00005 0.00135
Cl27 -0.00043 -0.00077 -0.00159
Cl28 -0.00121 -0.00291 -0.00197
Cl29 0.00213 -0.00249 -0.00155
Cl30 0.00066 -0.00133 -0.00019
Cl31 0.00062 -0.00122 0.00105
Cl32 0.00088 0.00026 -0.00032
Cl33 -0.00252 0.00067 -0.00128
Cl34 0.00062 0.00139 0.00449
Cl35 0.00106 -0.00196 -0.00003
Cl36 0.00077 0.00060 -0.00023
Br1 -0.00018 -0.00133 0.00023
Br2 -0.00161 0.00085 0.00170
Br3 0.00016 -0.00089 0.00073
Br4 0.00434 0.00100 0.00256
Br5 0.00166 0.00245 -0.00046
Br6 -0.00109 0.00022 -0.00110
Br7 -0.00114 -0.00002 0.00012
Br8 0.00047 -0.00094 -0.00007

Al1 moved by 0.00052 -0.01499 0.00000; energy -82653.075671
Na1 0.00405 0.00665 0.00467
Na2 0.00002 -0.00135 -0.00029
Al1 -0.07326 0.26169 0.00897
Al2 0.00158 -0.00428 -0.00284
Al3 -0.00061 -0.00247 0.00203
Al4 -0.00051 -0.00634 0.00273
Al5 0.00068 -0.00537 0.01097
Al6 0.00043 0.00103 -0.00302
Ti1 -0.00064 -0.00242 0.00302
Ti2 0.00104 -0.00218 -0.00005
Ti3 0.00053 0.00833 -0.00241
Ti4 -0.00185 0.00252 -0.00120
Ti5 -0.00042 0.00409 -0.00010
Ti6 0.00286 -0.00396 0.00011
Cl1 -0.00048 0.00111 -0.00073
Cl2 -0.00083 0.00218 -0.00226
Cl3 0.00000 0.00019 0.00010
Cl4 0.00094 -0.00030 0.00210
Cl5 0.00054 0.00163 -0.00121
Cl6 -0.01749 -0.01370 0.00923
Cl7 0.00040 -0.00180 0.00178
Cl8 0.00153 -0.00134 0.00165
Cl9 -0.00252 -0.00222 0.00071
Cl10 -0.04580 -0.06389 -0.05630
Cl11 0.00248 -0.00388 -0.00030
Cl12 0.00123 -0.00037 -0.00058
Cl13 0.06133 -0.07203 0.07261
Cl14 0.00047 0.00218 0.00076
Cl15 -0.00027 0.00065 0.00034
Cl16 -0.00064 0.00160 0.00048
Cl17 0.06773 -0.11504 -0.04498
Cl18 0.00011 0.00143 -0.00039
Cl19 -0.00163 0.00063 -0.00293
Cl20 0.00028 0.00026 0.00157
Cl21 0.00056 0.00057 -0.00020
Cl22 -0.00287 -0.00072 -0.00401
Cl23 0.00180 -0.00135 0.00099
Cl24 0.00164 0.00157 -0.00012
Cl25 -0.00110 0.00106 -0.00130
Cl26 -0.00040 0.00190 -0.00100
Cl27 0.00080 0.00158 0.00004
Cl28 -0.00057 0.00120 -0.00080
Cl29 -0.00135 0.00089 -0.00048
Cl30 0.00163 -0.00154 -0.00030
Cl31 -0.00041 0.00263 0.00004
Cl32 -0.00004 -0.00240 -0.00064
Cl33 -0.00306 0.00052 -0.00081
Cl34 0.00141 -0.00030 -0.00305
Cl35 -0.00039 0.00309 0.00097
Cl36 -0.00069 0.00202 0.00012
Br1 0.00040 0.00044 0.00026
Br2 -0.00178 0.00085 0.00174
Br3 -0.00021 -0.00047 0.00004
Br4 0.00219 -0.00126 0.00452
Br5 0.00058 -0.00101 -0.00095
Br6 -0.00013 0.00028 -0.00114
Br7 0.00002 -0.00183 0.00204
Br8 0.00063 -0.00093 -0.00030

Al1 moved by -0.00124 -0.00163 0.01486; energy -82653.075962
Na1 0.00340 -0.00445 -0.00545
Na2 0.00031 0.00126 -0.00139
Al1 -0.07401 0.01151 -0.23326
Al2 -0.00006 0.00239 -0.00236
Al3 -0.00234 -0.00191 -0.00039
Al4 -0.00041 -0.00078 -0.00003
Al5 0.00161 -0.01280 0.01828
Al6 -0.00113 0.00266 -0.00136
Ti1 -0.00062 -0.00153 0.00562
Ti2 0.00109 -0.00085 0.00251
Ti3 -0.00353 0.00104 -0.00129
Ti4 -0.00038 -0.00006 0.00568
Ti5 0.00069 0.00110 0.00550
Ti6 -0.00016 0.00062 0.00052
Cl1 0.00035 -0.00072 -0.00097
Cl2 -0.00113 0.00270 -0.00320
Cl3 0.00069 -0.00070 -0.00126
Cl4 0.00147 -0.00103 0.00057
Cl5 0.00075 0.00101 -0.00084
Cl6 -0.02878 -0.01178 0.02108
Cl7 0.00209 -0.00060 0.00230
Cl8 0.00085 -0.00277 0.00228
Cl9 -0.00079 -0.00011 0.00075
Cl10 0.04710 0.04482 0.06649
Cl11 0.00177 -0.00098 -0.00018
Cl12 0.00126 -0.00036 -0.00075
Cl13 0.07446 -0.07424 0.10257
Cl14 0.00025 0.00141 0.00054
Cl15 0.00053 -0.00030 -0.00182
Cl16 -0.00010 0.00020 -0.00062
Cl17 -0.02433 0.03796 0.03329
Cl18 0.00125 0.00382 -0.00108
Cl19 -0.00339 0.00349 -0.00233
Cl20 -0.00114 0.00257 -0.00265
Cl21 0.00064 0.00086 0.00017
Cl22 -0.00213 -0.00149 -0.00609
Cl23 0.00050 -0.00088 0.00038
Cl24 0.00119 -0.00048 0.00202
Cl25 -0.00059 -0.00004 0.00068
Cl26 0.00119 0.00151 0.00125
Cl27 0.00018 0.00047 -0.00074
Cl28 -0.00072 -0.00062 -0.00032
Cl29 0.00102 -0.00131 -0.00115
Cl30 0.00065 -0.00153 -0.00060
Cl31 0.00017 0.00045 0.00143
Cl32 0.00050 -0.00071 -0.00089
Cl33 -0.00277 0.00064 -0.00105
Cl34 0.00173 0.00042 -0.00382
Cl35 0.00021 0.00111 0.00138
Cl36 0.00009 0.00009 0.00018
Br1 0.00015 -0.00016 0.00019
Br2 -0.00188 0.00085 0.00167
Br3 -0.00047 -0.00020 -0.00075
Br4 0.00325 -0.00060 0.00406
Br5 0.00086 0.00003 -0.00108
Br6 -0.00110 0.00028 -0.00125
Br7 -0.00145 0.00034 -0.00083
Br8 0.00115 -0.00162 -0.00169

Al1 moved by 0.00124 0.00163 -0.01486; energy -82653.075970
Na1 -0.00316 0.00323 0.00457
Na2 0.00035 0.00001 0.00094
Al1 0.06873 -0.00662 0.23261
Al2 0.00103 -0.00399 -0.00126
Al3 0.00419 0.00189 -0.00030
Al4 -0.00167 0.00008 0.00578
Al5 -0.00359 0.01276 -0.02326
Al6 0.00045 -0.00417 -0.00040
Ti1 -0.00154 0.00031 -0.00236
Ti2 0.00081 -0.00115 -0.00275
Ti3 0.00329 -0.00537 -0.00230
Ti4 -0.00152 -0.00221 -0.00489
Ti5 -0.00038 0.00225 -0.00448
Ti6 0.00208 -0.00098 0.00183
Cl1 -0.00051 0.00117 -0.00092
Cl2 0.00057 0.00035 0.00113
Cl3 -0.00004 0.00081 0.00002
Cl4 0.00049 0.00020 0.00317
Cl5 -0.00042 -0.00073 -0.00125
Cl6 0.03222 0.01205 -0.01850
Cl7 0.00068 0.00102 -0.00277
Cl8 0.00162 -0.00047 -0.00044
Cl9 -0.00038 0.00142 0.00273
Cl10 -0.04930 -0.05009 -0.06932
Cl11 -0.00340 0.00115 0.00193
Cl12 0.00178 -0.00055 -0.00039
Cl13 -0.07331 0.07013 -0.10329
Cl14 0.00027 0.00149 0.00087
Cl15 -0.00112 0.00177 0.00271
Cl16 -0.00048 0.00126 0.00042
Cl17 0.02464 -0.03716 -0.03063
Cl18 -0.00322 -0.00349 0.00147
Cl19 0.00286 -0.00202 0.00181
Cl20 -0.00004 0.00101 0.00149
Cl21 -0.00013 0.00022 0.00105
Cl22 -0.00359 0.00031 -0.00153
Cl23 0.00051 0.00236 0.00095
Cl24 0.00160 0.00120 -0.00078
Cl25 -0.00116 0.00073 -0.00144
Cl26 -0.00188 0.00044 -0.00091
Cl27 0.00019 0.00034 -0.00082
Cl28 -0.00106 -0.00110 -0.00245
Cl29 -0.00025 -0.00028 -0.00089
Cl30 0.00163 -0.00135 0.00011
Cl31 0.00004 0.00097 -0.00034
Cl32 0.00034 -0.00142 -0.00008
Cl33 -0.00281 0.00054 -0.00103
Cl34 0.00028 0.00066 0.00527
Cl35 0.00045 0.00001 -0.00045
Cl36 0.00001 0.00254 -0.00030
Br1 0.00007 -0.00073 0.00030
Br2 -0.00151 0.00085 0.00177
Br3 0.00043 -0.00116 0.00153
Br4 0.00328 0.00035 0.00301
Br5 0.00137 0.00140 -0.00032
Br6 -0.00012 0.00022 -0.00099
Br7 0.00032 -0.00220 0.00299
Br8 -0.00004 -0.00025 0.00132

Al2 moved by 0.01500 0.00000 0.00000; energy -82653.075581
Na1 0.00091 -0.00085 -0.00025
Na2 0.00766 0.00417 -0.00566
Al1 -0.00405 -0.00083 -0.00121
Al2 -0.27514 0.04669 0.04160
Al3 0.00185 -0.00112 -0.00041
Al4 -0.01836 -0.00268 0.00364
Al5 -0.00314 -0.00018 -0.00242
Al6 0.01588 0.00539 -0.00016
Ti1 -0.00030 -0.00017 0.00046
Ti2 0.00314 0.00089 0.00295
Ti3 0.00060 -0.00242 -0.00144
Ti4 -0.00037 -0.00153 -0.00013
Ti5 0.00170 0.00084 0.00274
Ti6 0.00187 -0.00013 0.00166
Cl1 0.17989 -0.02736 -0.00409
Cl2 -0.00011 0.00126 -0.00058
Cl3 -0.00424 0.00036 0.00088
Cl4 0.00136 -0.00084 0.00090
Cl5 -0.00083 0.00018 -0.00128
Cl6 0.00173 -0.00029 0.00153
Cl7 0.00121 0.00036 -0.00057
Cl8 -0.00293 -0.00093 -0.00053
Cl9 -0.00067 0.00059 0.00165
Cl10 0.00158 -0.00021 0.00024
Cl11 -0.00115 0.00026 0.00091
Cl12 0.00092 -0.00051 -0.00055
Cl13 -0.00090 -0.00027 -0.00174
Cl14 -0.00007 -0.00020 0.00006
Cl15 -0.00054 0.00093 0.00099
Cl16 0.04135 -0.03958 -0.06639
Cl17 0.00043 0.00090 0.00211
Cl18 -0.00090 0.00053 0.00028
Cl19 0.00056 0.00078 -0.00037
Cl20 -0.00058 0.00180 -0.00058
Cl21 -0.00006 0.00076 0.00094
Cl22 -0.00255 -0.00092 -0.00446
Cl23 -0.00088 -0.00035 0.00050
Cl24 0.03385 -0.01089 0.02586
Cl25 -0.00113 0.00047 -0.00057
Cl26 -0.00064 0.00121 -0.00008
Cl27 -0.00005 0.00019 -0.00095
Cl28 0.00212 -0.00195 0.00129
Cl29 0.00018 -0.00073 -0.00097
Cl30 0.00074 -0.00144 -0.00026
Cl31 0.00159 0.00259 -0.00168
Cl32 0.00054 -0.00061 -0.00054
Cl33 -0.00298 0.00052 -0.00099
Cl34 0.00142 0.00021 0.00084
Cl35 0.00371 -0.00129 0.00204
Cl36 0.01779 0.02709 0.00223
Br1 0.00003 -0.00074 0.00034
Br2 -0.00317 0.00064 0.00150
Br3 -0.00012 -0.00010 -0.00110
Br4 0.00316 -0.00018 0.00357
Br5 0.00114 0.00089 -0.00069
Br6 -0.00177 0.00024 -0.00111
Br7 -0.00150 -0.00068 -0.00046
Br8 0.00016 -0.00075 0.00042

Al2 moved by -0.01500 0.00000 0.00000; energy -82653.075490
Na1 -0.00068 -0.00036 -0.00067
Na2 -0.00705 -0.00291 0.00525
Al1 0.00315 0.00159 0.00076
Al2 0.29138 -0.05073 -0.04526
Al3 -0.00003 0.00106 -0.00029
Al4 0.01639 0.00199 0.00210
Al5 0.00101 0.00006 -0.00250
Al6 -0.01666 -0.00672 -0.00157
Ti1 -0.00188 -0.00104 0.00281
Ti2 -0.00126 -0.00290 -0.00322
Ti3 -0.00078 -0.00196 -0.00215
Ti4 -0.00156 -0.00075 0.00091
Ti5 -0.00140 0.00253 -0.00175
Ti6 0.00003 -0.00021 0.00070
Cl1 -0.19429 0.03026 0.00283
Cl2 -0.00045 0.00179 -0.00148
Cl3 0.00488 -0.00029 -0.00211
Cl4 0.00060 0.00001 0.00284
Cl5 0.00118 0.00013 -0.00081
Cl6 -0.00021 -0.00062 0.00232
Cl7 0.00157 0.00007 0.00008
Cl8 0.00542 -0.00234 0.00237
Cl9 -0.00050 0.00072 0.00182
Cl10 -0.00179 -0.00316 -0.00211
Cl11 -0.00057 -0.00008 0.00087
Cl12 0.00212 -0.00039 -0.00059
Cl13 -0.00224 -0.00013 -0.00205
Cl14 0.00059 0.00312 0.00136
Cl15 -0.00005 0.00054 -0.00010
Cl16 -0.04263 0.04038 0.06512
Cl17 -0.00012 -0.00033 0.00114
Cl18 -0.00106 -0.00021 0.00011
Cl19 -0.00110 0.00071 -0.00018
Cl20 -0.00060 0.00178 -0.00057
Cl21 0.00057 0.00033 0.00029
Cl22 -0.00317 -0.00026 -0.00316
Cl23 0.00194 0.00186 0.00084
Cl24 -0.03140 0.01144 -0.02425
Cl25 -0.00062 0.00022 -0.00019
Cl26 -0.00004 0.00074 0.00042
Cl27 0.00042 0.00062 -0.00061
Cl28 -0.00393 0.00026 -0.00408
Cl29 0.00061 -0.00088 -0.00107
Cl30 0.00155 -0.00143 -0.00023
Cl31 -0.00139 -0.00119 0.00278
Cl32 0.00030 -0.00154 -0.00042
Cl33 -0.00260 0.00067 -0.00110
Cl34 0.00061 0.00088 0.00063
Cl35 -0.00306 0.00241 -0.00113
Cl36 -0.01767 -0.02379 -0.00228
Br1 0.00019 -0.00015 0.00015
Br2 -0.00021 0.00106 0.00195
Br3 0.00009 -0.00125 0.00190
Br4 0.00336 -0.00009 0.00351
Br5 0.00110 0.00055 -0.00071
Br6 0.00056 0.00025 -0.00113
Br7 0.00039 -0.00120 0.00264
Br8 0.00094 -0.00112 -0.00080

Al2 moved by -0.00052 0.01499 0.00000; energy -82653.076183
Na1 0.00045 0.00153 0.00042
Na2 0.00037 -0.00267 0.00121
Al1 -0.00087 0.00388 0.00337
Al2 0.05611 -0.19514 -0.05993
Al3 -0.00070 0.00390 -0.00017
Al4 0.01069 0.00532 -0.00849
Al5 -0.00099 0.00721 -0.00246
Al6 0.03446 -0.00328 -0.00151
Ti1 -0.00078 -0.00441 -0.00009
Ti2 0.00149 -0.00390 0.00241
Ti3 0.00036 -0.00188 -0.00020
Ti4 -0.00139 0.00076 0.00133
Ti5 0.00032 0.00371 -0.00255
Ti6 0.00063 -0.00019 -0.00007
Cl1 -0.03320 0.01604 -0.00136
Cl2 -0.00026 0.00159 -0.00081
Cl3 -0.00451 0.00364 0.00341
Cl4 0.00129 -0.00083 0.00105
Cl5 0.00111 -0.00093 -0.00087
Cl6 0.00100 -0.00209 0.00276
Cl7 0.00112 0.00049 -0.00123
Cl8 -0.00374 0.00187 -0.00315
Cl9 -0.00085 0.00012 0.00129
Cl10 0.00021 -0.00329 -0.00229
Cl11 -0.00083 0.00002 0.00075
Cl12 0.00137 -0.00031 -0.00056
Cl13 -0.00156 -0.00061 -0.00307
Cl14 0.00041 0.00344 0.00075
Cl15 0.00013 0.00018 -0.00053
Cl16 -0.04076 0.06312 0.08363
Cl17 0.00068 -0.00111 0.00083
Cl18 -0.00163 -0.00218 -0.00008
Cl19 -0.00020 -0.00046 -0.00014
Cl20 -0.00053 0.00164 -0.00045
Cl21 0.00069 -0.00082 0.00005
Cl22 -0.00329 -0.00006 -0.00284
Cl23 -0.00505 -0.00443 0.00017
Cl24 -0.01800 0.02240 -0.02828
Cl25 -0.00065 0.00004 0.00031
Cl26 0.00004 -0.00040 0.00061
Cl27 0.00041 0.00085 -0.00036
Cl28 -0.00381 -0.00169 -0.00043
Cl29 0.00036 -0.00087 -0.00094
Cl30 0.00138 -0.00156 -0.00025
Cl31 -0.00014 -0.00126 0.00301
Cl32 -0.00001 -0.00250 -0.00043
Cl33 -0.00288 0.00058 -0.00099
Cl34 0.00145 -0.00167 0.00021
Cl35 -0.00319 0.00285 0.00188
Cl36 0.01193 0.09095 0.00837
Br1 0.00070 0.00159 0.00015
Br2 -0.00175 0.00111 0.00197
Br3 -0.00084 0.00090 -0.00136
Br4 0.00340 -0.00012 0.00343
Br5 0.00086 -0.00022 -0.00076
Br6 -0.00050 0.00024 -0.00111
Br7 -0.00013 -0.00182 0.00293
Br8 -0.00044 0.00073 0.00143

Al2 moved by 0.00052 -0.01499 0.00000; energy -82653.076233
Na1 -0.00021 -0.00273 -0.00134
Na2 0.00031 0.00397 -0.00167
Al1 -0.00006 -0.00312 -0.00381
Al2 -0.06088 0.18819 0.05725
Al3 0.00259 -0.00390 -0.00052
Al4 -0.01267 -0.00594 0.01426
Al5 -0.00117 -0.00735 -0.00246
Al6 -0.03494 0.00179 -0.00025
Ti1 -0.00138 0.00317 0.00334
Ti2 0.00040 0.00194 -0.00267
Ti3 -0.00053 -0.00250 -0.00339
Ti4 -0.00053 -0.00304 -0.00055
Ti5 -0.00001 -0.00034 0.00355
Ti6 0.00128 -0.00015 0.00242
Cl1 0.03392 -0.01616 -0.00053
Cl2 -0.00030 0.00146 -0.00125
Cl3 0.00511 -0.00351 -0.00463
Cl4 0.00067 -0.00001 0.00269
Cl5 -0.00078 0.00119 -0.00122
Cl6 0.00053 0.00119 0.00109
Cl7 0.00165 -0.00006 0.00074
Cl8 0.00616 -0.00510 0.00498
Cl9 -0.00032 0.00119 0.00219
Cl10 -0.00041 -0.00007 0.00043
Cl11 -0.00089 0.00016 0.00103
Cl12 0.00167 -0.00060 -0.00058
Cl13 -0.00158 0.00021 -0.00073
Cl14 0.00010 -0.00055 0.00066
Cl15 -0.00072 0.00130 0.00142
Cl16 0.04152 -0.06186 -0.08664
Cl17 -0.00036 0.00169 0.00241
Cl18 -0.00034 0.00251 0.00048
Cl19 -0.00033 0.00196 -0.00041
Cl20 -0.00066 0.00194 -0.00069
Cl21 -0.00019 0.00189 0.00119
Cl22 -0.00243 -0.00112 -0.00478
Cl23 0.00607 0.00594 0.00117
Cl24 0.02118 -0.02176 0.03064
Cl25 -0.00110 0.00064 -0.00107
Cl26 -0.00072 0.00234 -0.00027
Cl27 -0.00004 -0.00005 -0.00119
Cl28 0.00203 -0.00004 -0.00238
Cl29 0.00042 -0.00074 -0.00110
Cl30 0.00091 -0.00132 -0.00024
Cl31 0.00034 0.00265 -0.00190
Cl32 0.00084 0.00036 -0.00054
Cl33 -0.00269 0.00061 -0.00110
Cl34 0.00058 0.00276 0.00126
Cl35 0.00385 -0.00174 -0.00093
Cl36 -0.00896 -0.08225 -0.00775
Br1 -0.00047 -0.00246 0.00034
Br2 -0.00163 0.00059 0.00148
Br3 0.00082 -0.00228 0.00216
Br4 0.00312 -0.00015 0.00366
Br5 0.00137 0.00166 -0.00064
Br6 -0.00072 0.00026 -0.00113
Br7 -0.00099 -0.00005 -0.00076
Br8 0.00153 -0.00259 -0.00177

Al2 moved by -0.00124 -0.00163 0.01486; energy -82653.075828
Na1 -0.00016 -0.00078 -0.00096
Na2 -0.00123 0.00131 -0.00201
Al1 0.00024 0.00112 -0.00095
Al2 0.05797 -0.03606 -0.24377
Al3 0.00098 0.00000 -0.00366
Al4 -0.02148 -0.01486 0.02160
Al5 -0.00075 -0.00060 -0.00396
Al6 -0.00270 -0.00166 -0.00618
Ti1 -0.00237 -0.00088 0.00822
Ti2 0.00115 0.00094 0.00211
Ti3 -0.00076 -0.00138 -0.00015
Ti4 -0.00155 -0.00060 0.00377
Ti5 0.00008 0.00146 0.00119
Ti6 0.00121 -0.00144 0.00682
Cl1 -0.02031 0.00065 0.01171
Cl2 -0.00113 0.00291 -0.00372
Cl3 0.00149 0.00144 0.00165
Cl4 0.00149 -0.00126 0.00004
Cl5 0.00038 0.00044 0.00084
Cl6 0.00046 -0.00070 0.00266
Cl7 0.00131 0.00032 -0.00060
Cl8 0.00135 -0.00330 0.00372
Cl9 -0.00085 0.00018 0.00124
Cl10 -0.00012 -0.00208 -0.00071
Cl11 -0.00014 -0.00056 0.00054
Cl12 0.00253 -0.00037 -0.00090
Cl13 -0.00154 -0.00073 -0.00186
Cl14 -0.00052 0.00053 0.00055
Cl15 0.00051 -0.00016 -0.00139
Cl16 -0.06224 0.07640 0.13898
Cl17 0.00006 0.00039 0.00170
Cl18 -0.00093 0.00035 0.00016
Cl19 -0.00053 0.00086 0.00025
Cl20 -0.00107 0.00245 -0.00198
Cl21 -0.00001 0.00066 0.00166
Cl22 -0.00280 -0.00065 -0.00425
Cl23 0.00072 0.00107 0.00113
Cl24 0.03889 -0.03041 0.07157
Cl25 -0.00164 0.00180 -0.00320
Cl26 -0.00010 0.00100 0.00123
Cl27 -0.00036 -0.00058 -0.00209
Cl28 0.00439 0.00287 -0.00040
Cl29 0.00063 -0.00070 -0.00147
Cl30 0.00148 -0.00148 -0.00036
Cl31 0.00054 0.00456 -0.00473
Cl32 0.00041 -0.00105 -0.00049
Cl33 -0.00184 0.00126 -0.00197
Cl34 0.00082 0.00089 0.00151
Cl35 0.00526 -0.00027 -0.00239
Cl36 -0.00084 -0.00102 0.00819
Br1 0.00010 -0.00026 -0.00002
Br2 -0.00143 0.00111 0.00202
Br3 -0.00044 -0.00062 0.00012
Br4 0.00357 0.00004 0.00330
Br5 0.00109 0.00049 -0.00075
Br6 -0.00056 0.00025 -0.00119
Br7 -0.00055 -0.00075 0.00077
Br8 0.00177 -0.00254 -0.00321

Al2 moved by 0.00124 0.00163 -0.01486; energy -82653.075875
Na1 0.00039 -0.00043 0.00004
Na2 0.00189 -0.00002 0.00153
Al1 -0.00116 -0.00037 0.00047
Al2 -0.06428 0.04392 0.24166
Al3 0.00087 -0.00002 0.00296
Al4 0.01939 0.01403 -0.01570
Al5 -0.00140 0.00046 -0.00095
Al6 0.00184 0.00014 0.00443
Ti1 0.00023 -0.00037 -0.00500
Ti2 0.00073 -0.00298 -0.00234
Ti3 0.00059 -0.00300 -0.00346
Ti4 -0.00036 -0.00168 -0.00298
Ti5 0.00023 0.00190 -0.00016
Ti6 0.00069 0.00109 -0.00447
Cl1 0.02143 -0.00040 -0.01385
Cl2 0.00057 0.00013 0.00167
Cl3 -0.00084 -0.00135 -0.00292
Cl4 0.00047 0.00042 0.00369
Cl5 -0.00006 -0.00016 -0.00293
Cl6 0.00106 -0.00021 0.00120
Cl7 0.00147 0.00010 0.00013
Cl8 0.00113 0.00004 -0.00184
Cl9 -0.00032 0.00113 0.00224
Cl10 -0.00008 -0.00126 -0.00114
Cl11 -0.00157 0.00073 0.00124
Cl12 0.00050 -0.00054 -0.00024
Cl13 -0.00159 0.00032 -0.00192
Cl14 0.00105 0.00240 0.00086
Cl15 -0.00110 0.00164 0.00228
Cl16 0.06558 -0.08047 -0.14544
Cl17 0.00025 0.00019 0.00155
Cl18 -0.00104 -0.00002 0.00023
Cl19 0.00000 0.00064 -0.00079
Cl20 -0.00012 0.00113 0.00083
Cl21 0.00051 0.00042 -0.00042
Cl22 -0.00292 -0.00054 -0.00338
Cl23 0.00033 0.00045 0.00021
Cl24 -0.03373 0.02823 -0.06547
Cl25 -0.00012 -0.00111 0.00244
Cl26 -0.00058 0.00095 -0.00088
Cl27 0.00073 0.00139 0.00053
Cl28 -0.00615 -0.00456 -0.00236
Cl29 0.00015 -0.00090 -0.00057
Cl30 0.00081 -0.00140 -0.00013
Cl31 -0.00035 -0.00316 0.00583
Cl32 0.00043 -0.00109 -0.00047
Cl33 -0.00374 -0.00007 -0.00012
Cl34 0.00121 0.00021 -0.00005
Cl35 -0.00456 0.00140 0.00331
Cl36 0.00076 0.00290 -0.00834
Br1 0.00012 -0.00062 0.00051
Br2 -0.00196 0.00059 0.00142
Br3 0.00041 -0.00072 0.00064
Br4 0.00295 -0.00031 0.00379
Br5 0.00115 0.00094 -0.00065
Br6 -0.00066 0.00025 -0.00105
Br7 -0.00057 -0.00111 0.00138
Br8 -0.00069 0.00068 0.00289

Al3 moved by 0.01500 0.00000 0.00000; energy -82653.076646
Na1 0.00311 -0.00328 0.00015
Na2 0.00178 0.00232 0.00055
Al1 0.00315 0.00203 -0.00302
Al2 0.00143 -0.00240 -0.00186
Al3 -0.13462 0.02564 0.01518
Al4 0.00141 -0.00091 0.00212
Al5 0.01527 0.03533 0.00044
Al6 -0.00171 -0.00068 -0.00073
Ti1 -0.00169 -0.00035 0.00191
Ti2 0.00128 0.00008 -0.00135
Ti3 0.00058 -0.00266 -0.00101
Ti4 -0.00319 -0.00045 0.00162
Ti5 0.00174 0.00122 0.00087
Ti6 0.00124 0.00029 0.00221
Cl1 -0.00080 0.00031 -0.00091
Cl2 -0.00026 0.00150 -0.00100
Cl3 0.00049 -0.00029 -0.00060
Cl4 0.00083 -0.00030 0.00223
Cl5 0.01379 0.02199 -0.00176
Cl6 -0.00141 -0.00531 0.00618
Cl7 0.00096 0.00072 -0.00117
Cl8 0.00138 -0.00191 0.00080
Cl9 -0.00067 0.00054 0.00168
Cl10 -0.00094 -0.00219 -0.00090
Cl11 -0.00115 0.00029 0.00099
Cl12 0.00196 -0.00046 -0.00054
Cl13 -0.00171 -0.00089 -0.00084
Cl14 0.00007 0.00090 0.00075
Cl15 0.00055 -0.00010 -0.00100
Cl16 -0.00027 0.00166 0.00017
Cl17 -0.00085 0.00050 0.00217
Cl18 0.05749 -0.01947 -0.00083
Cl19 -0.00996 -0.00319 0.00049
Cl20 -0.00060 0.00188 -0.00076
Cl21 0.03178 -0.03333 -0.05050
Cl22 -0.00295 -0.00058 -0.00378
Cl23 0.00098 0.00144 0.00079
Cl24 0.00081 0.00078 0.00053
Cl25 -0.00101 0.00027 -0.00097
Cl26 0.02093 -0.01403 0.03421
Cl27 0.00004 0.00014 -0.00097
Cl28 -0.00306 -0.00086 -0.00166
Cl29 0.00031 -0.00095 -0.00112
Cl30 0.00246 -0.00141 -0.00007
Cl31 -0.00042 0.00101 0.00099
Cl32 0.00032 -0.00110 -0.00051
Cl33 -0.00265 0.00063 -0.00120
Cl34 0.00139 -0.00522 -0.00333
Cl35 -0.00005 0.00061 0.00050
Cl36 0.00065 0.00168 -0.00004
Br1 0.00011 -0.00054 0.00025
Br2 -0.00201 0.00073 0.00187
Br3 0.00085 -0.00100 0.00105
Br4 0.00339 -0.00001 0.00340
Br5 0.00112 0.00067 -0.00072
Br6 -0.00149 0.00035 -0.00097
Br7 -0.00088 -0.00063 0.00052
Br8 0.00071 -0.00105 -0.00055

Al3 moved by -0.01500 0.00000 0.00000; energy -82653.076574
Na1 -0.00291 0.00208 -0.00105
Na2 -0.00116 -0.00105 -0.00101
Al1 -0.00410 -0.00130 0.00260
Al2 -0.00045 0.00083 -0.00177
Al3 0.14526 -0.02410 -0.01524
Al4 -0.00347 0.00026 0.00367
Al5 -0.01758 -0.03569 -0.00537
Al6 0.00104 -0.00084 -0.00104
Ti1 -0.00047 -0.00087 0.00135
Ti2 0.00056 -0.00205 0.00106
Ti3 -0.00077 -0.00172 -0.00260
Ti4 0.00129 -0.00184 -0.00086
Ti5 -0.00145 0.00215 0.00014
Ti6 0.00066 -0.00064 0.00012
Cl1 0.00064 0.00014 -0.00097
Cl2 -0.00029 0.00154 -0.00106
Cl3 0.00016 0.00041 -0.00064
Cl4 0.00113 -0.00053 0.00151
Cl5 -0.01395 -0.02266 -0.00028
Cl6 0.00296 0.00445 -0.00236
Cl7 0.00183 -0.00030 0.00070
Cl8 0.00110 -0.00132 0.00105
Cl9 -0.00050 0.00077 0.00180
Cl10 0.00074 -0.00116 -0.00095
Cl11 -0.00056 -0.00011 0.00079
Cl12 0.00108 -0.00045 -0.00060
Cl13 -0.00142 0.00049 -0.00296
Cl14 0.00044 0.00199 0.00066
Cl15 -0.00115 0.00158 0.00191
Cl16 -0.00032 -0.00023 -0.00037
Cl17 0.00117 0.00007 0.00107
Cl18 -0.06600 0.01962 0.00113
Cl19 0.00940 0.00469 -0.00104
Cl20 -0.00059 0.00170 -0.00039
Cl21 -0.03206 0.03409 0.05129
Cl22 -0.00277 -0.00060 -0.00384
Cl23 0.00002 0.00004 0.00055
Cl24 0.00198 -0.00008 0.00071
Cl25 -0.00074 0.00041 0.00022
Cl26 -0.02221 0.01600 -0.03402
Cl27 0.00033 0.00067 -0.00059
Cl28 0.00127 -0.00089 -0.00114
Cl29 0.00047 -0.00065 -0.00092
Cl30 -0.00018 -0.00146 -0.00042
Cl31 0.00062 0.00040 0.00008
Cl32 0.00053 -0.00104 -0.00046
Cl33 -0.00293 0.00056 -0.00088
Cl34 0.00064 0.00637 0.00483
Cl35 0.00072 0.00049 0.00043
Cl36 -0.00056 0.00093 -0.00008
Br1 0.00011 -0.00035 0.00025
Br2 -0.00135 0.00097 0.00158
Br3 -0.00087 -0.00039 -0.00022
Br4 0.00313 -0.00026 0.00369
Br5 0.00111 0.00077 -0.00068
Br6 0.00029 0.00015 -0.00128
Br7 -0.00024 -0.00124 0.00164
Br8 0.00040 -0.00082 0.00018

Al3 moved by -0.00052 0.01499 0.00000; energy -82653.075374
Na1 -0.00277 0.00347 -0.00235
Na2 0.00572 0.00503 0.00596
Al1 0.00111 0.00283 -0.00162
Al2 -0.00064 0.00313 -0.00146
Al3 0.02839 -0.30613 -0.02415
Al4 -0.00252 -0.00220 0.00602
Al5 0.00446 -0.00383 -0.00312
Al6 -0.00029 0.00852 -0.00065
Ti1 -0.00116 0.00023 0.00141
Ti2 0.00319 -0.00213 -0.00242
Ti3 -0.00107 -0.00063 -0.00305
Ti4 0.00024 -0.00201 0.00118
Ti5 -0.00111 0.00422 0.00126
Ti6 0.00298 -0.00372 0.00292
Cl1 -0.00075 -0.00036 -0.00079
Cl2 -0.00022 0.00132 -0.00084
Cl3 0.00086 -0.00313 -0.00123
Cl4 0.00047 0.00037 0.00314
Cl5 0.02237 0.18046 -0.00927
Cl6 -0.00018 -0.00068 0.00275
Cl7 0.00186 -0.00050 0.00111
Cl8 0.00178 -0.00481 0.00119
Cl9 -0.00052 0.00070 0.00185
Cl10 -0.00049 -0.00266 -0.00111
Cl11 -0.00031 -0.00055 0.00067
Cl12 0.00156 -0.00059 -0.00054
Cl13 -0.00145 -0.00095 -0.00141
Cl14 0.00014 0.00125 0.00090
Cl15 -0.00057 0.00111 0.00050
Cl16 0.00119 -0.00054 -0.00008
Cl17 0.00020 -0.00013 0.00196
Cl18 -0.00654 0.01535 0.00107
Cl19 0.00206 0.00181 -0.00049
Cl20 -0.00078 0.00211 -0.00095
Cl21 -0.03477 0.06879 0.08415
Cl22 -0.00252 -0.00114 -0.00456
Cl23 -0.00043 -0.00419 0.00038
Cl24 0.00279 0.00101 -0.00005
Cl25 -0.00171 0.00222 -0.00360
Cl26 -0.01700 0.03862 -0.05443
Cl27 0.00005 0.00031 -0.00100
Cl28 -0.00200 -0.00008 -0.00209
Cl29 -0.00061 0.00071 -0.00027
Cl30 0.00046 -0.00127 -0.00047
Cl31 -0.00021 0.00155 -0.00060
Cl32 0.00034 -0.00213 -0.00077
Cl33 -0.00241 0.00095 -0.00120
Cl34 -0.00025 0.00036 0.00059
Cl35 0.00062 0.00046 -0.00042
Cl36 -0.00082 -0.00080 -0.00024
Br1 0.00004 -0.00085 0.00027
Br2 -0.00319 0.00104 0.00187
Br3 -0.00015 -0.00040 0.00086
Br4 0.00303 -0.00031 0.00371
Br5 0.00110 0.00084 -0.00079
Br6 0.00006 0.00036 -0.00110
Br7 -0.00027 -0.00139 0.00159
Br8 0.00058 -0.00104 -0.00024

Al3 moved by 0.00052 -0.01499 0.00000; energy -82653.075438
Na1 0.00304 -0.00467 0.00147
Na2 -0.00502 -0.00372 -0.00637
Al1 -0.00204 -0.00207 0.00118
Al2 0.00161 -0.00471 -0.00216
Al3 -0.03114 0.29333 0.02578
Al4 0.00042 0.00148 -0.00026
Al5 -0.00667 0.00387 -0.00180
Al6 -0.00041 -0.01007 -0.00111
Ti1 -0.00100 -0.00145 0.00185
Ti2 -0.00127 0.00012 0.00217
Ti3 0.00089 -0.00375 -0.00055
Ti4 -0.00216 -0.00027 -0.00039
Ti5 0.00142 -0.00084 -0.00025
Ti6 -0.00106 0.00335 -0.00055
Cl1 0.00059 0.00081 -0.00109
Cl2 -0.00034 0.00172 -0.00121
Cl3 -0.00021 0.00325 -0.00001
Cl4 0.00149 -0.00120 0.00060
Cl5 -0.01967 -0.16709 0.00685
Cl6 0.00172 -0.00024 0.00110
Cl7 0.00092 0.00092 -0.00159
Cl8 0.00070 0.00157 0.00065
Cl9 -0.00065 0.00061 0.00163
Cl10 0.00029 -0.00070 -0.00075
Cl11 -0.00141 0.00073 0.00111
Cl12 0.00148 -0.00032 -0.00060
Cl13 -0.00168 0.00055 -0.00238
Cl14 0.00037 0.00166 0.00051
Cl15 -0.00002 0.00037 0.00039
Cl16 -0.00175 0.00198 -0.00011
Cl17 0.00012 0.00070 0.00128
Cl18 0.00512 -0.01513 -0.00067
Cl19 -0.00262 -0.00034 -0.00005
Cl20 -0.00041 0.00148 -0.00020
Cl21 0.03660 -0.06837 -0.08619
Cl22 -0.00320 -0.00005 -0.00306
Cl23 0.00145 0.00571 0.00095
Cl24 0.00002 -0.00028 0.00128
Cl25 -0.00005 -0.00152 0.00280
Cl26 0.01669 -0.03637 0.05598
Cl27 0.00032 0.00050 -0.00056
Cl28 0.00020 -0.00163 -0.00069
Cl29 0.00138 -0.00230 -0.00176
Cl30 0.00183 -0.00161 -0.00002
Cl31 0.00042 -0.00012 0.00168
Cl32 0.00049 -0.00003 -0.00019
Cl33 -0.00317 0.00024 -0.00089
Cl34 0.00230 0.00071 0.00088
Cl35 0.00005 0.00066 0.00135
Cl36 0.00092 0.00342 0.00012
Br1 0.00018 -0.00004 0.00022
Br2 -0.00022 0.00065 0.00160
Br3 0.00009 -0.00096 -0.00009
Br4 0.00349 0.00004 0.00338
Br5 0.00114 0.00060 -0.00061
Br6 -0.00127 0.00014 -0.00114
Br7 -0.00085 -0.00047 0.00057
Br8 0.00052 -0.00083 -0.00012

Al3 moved by -0.00124 -0.00163 0.01486; energy -82653.075414
Na1 0.00452 -0.00712 -0.00362
Na2 -0.00065 0.00168 -0.00238
Al1 -0.00097 -0.00240 -0.00014
Al2 0.00048 -0.00091 -0.00514
Al3 0.02143 0.01171 -0.29950
Al4 -0.00070 0.00201 0.00247
Al5 -0.00228 -0.00266 -0.00801
Al6 -0.00009 -0.00150 -0.00201
Ti1 -0.00095 -0.00085 0.00335
Ti2 -0.00169 -0.00296 0.00320
Ti3 0.00142 -0.00399 0.00361
Ti4 -0.00001 -0.00065 0.00535
Ti5 -0.00206 0.00475 0.00210
Ti6 0.00057 0.00196 0.00679
Cl1 0.00004 0.00016 -0.00026
Cl2 -0.00055 0.00195 -0.00192
Cl3 0.00012 0.00030 0.00007
Cl4 0.00163 -0.00105 0.00000
Cl5 -0.00299 -0.02490 0.01291
Cl6 0.00200 -0.00085 0.00306
Cl7 0.00010 0.00235 -0.00425
Cl8 0.00133 -0.00141 0.00191
Cl9 -0.00113 -0.00028 0.00072
Cl10 0.00036 -0.00071 -0.00023
Cl11 -0.00118 0.00051 0.00080
Cl12 0.00147 -0.00044 -0.00078
Cl13 -0.00176 0.00050 -0.00228
Cl14 0.00069 0.00287 0.00055
Cl15 0.00027 -0.00017 -0.00181
Cl16 -0.00054 0.00132 0.00125
Cl17 -0.00079 0.00150 0.00166
Cl18 -0.00507 0.00089 0.00873
Cl19 -0.00003 0.00084 0.00020
Cl20 -0.00122 0.00279 -0.00248
Cl21 -0.04859 0.07617 0.13371
Cl22 -0.00232 -0.00128 -0.00523
Cl23 0.00067 0.00148 0.00117
Cl24 0.00085 -0.00064 0.00226
Cl25 -0.00151 0.00023 -0.00189
Cl26 0.03474 -0.05501 0.14807
Cl27 -0.00058 -0.00083 -0.00200
Cl28 -0.00153 -0.00183 -0.00153
Cl29 0.00127 -0.00222 -0.00207
Cl30 0.00058 -0.00141 -0.00069
Cl31 0.00057 -0.00007 0.00060
Cl32 0.00037 -0.00230 -0.00091
Cl33 -0.00191 0.00102 -0.00210
Cl34 -0.00061 0.00115 0.00323
Cl35 0.00040 -0.00006 0.00057
Cl36 0.00000 0.00145 0.00027
Br1 0.00013 -0.00033 0.00017
Br2 0.00013 0.00096 0.00179
Br3 -0.00056 0.00003 -0.00080
Br4 0.00420 0.00056 0.00281
Br5 0.00091 0.00018 -0.00090
Br6 0.00044 0.00017 -0.00143
Br7 -0.00021 -0.00146 0.00168
Br8 0.00076 -0.00122 -0.00074

Al3 moved by 0.00124 0.00163 -0.01486; energy -82653.075447
Na1 -0.00425 0.00589 0.00270
Na2 0.00130 -0.00042 0.00190
Al1 0.00005 0.00315 -0.00032
Al2 0.00051 -0.00068 0.00152
Al3 -0.02640 -0.00062 0.29534
Al4 -0.00139 -0.00270 0.00325
Al5 0.00017 0.00269 0.00310
Al6 -0.00060 -0.00003 0.00024
Ti1 -0.00122 -0.00036 -0.00008
Ti2 0.00364 0.00096 -0.00344
Ti3 -0.00159 -0.00040 -0.00720
Ti4 -0.00191 -0.00164 -0.00459
Ti5 0.00237 -0.00138 -0.00107
Ti6 0.00136 -0.00231 -0.00441
Cl1 -0.00020 0.00030 -0.00163
Cl2 0.00000 0.00110 -0.00014
Cl3 0.00053 -0.00018 -0.00131
Cl4 0.00033 0.00022 0.00374
Cl5 0.00317 0.02413 -0.01460
Cl6 -0.00046 -0.00007 0.00082
Cl7 0.00268 -0.00191 0.00376
Cl8 0.00115 -0.00183 -0.00006
Cl9 -0.00004 0.00160 0.00276
Cl10 -0.00056 -0.00264 -0.00162
Cl11 -0.00054 -0.00033 0.00098
Cl12 0.00157 -0.00047 -0.00036
Cl13 -0.00137 -0.00090 -0.00151
Cl14 -0.00019 0.00003 0.00085
Cl15 -0.00087 0.00166 0.00273
Cl16 -0.00004 0.00013 -0.00146
Cl17 0.00110 -0.00092 0.00159
Cl18 0.00364 -0.00067 -0.00837
Cl19 -0.00055 0.00063 -0.00074
Cl20 0.00004 0.00079 0.00133
Cl21 0.05219 -0.08055 -0.13827
Cl22 -0.00339 0.00009 -0.00240
Cl23 0.00034 0.00003 0.00017
Cl24 0.00193 0.00135 -0.00101
Cl25 -0.00025 0.00046 0.00111
Cl26 -0.03209 0.05239 -0.13880
Cl27 0.00095 0.00163 0.00044
Cl28 -0.00025 0.00011 -0.00123
Cl29 -0.00049 0.00061 0.00003
Cl30 0.00171 -0.00147 0.00020
Cl31 -0.00035 0.00147 0.00050
Cl32 0.00047 0.00016 -0.00005
Cl33 -0.00367 0.00017 0.00001
Cl34 0.00265 -0.00008 -0.00178
Cl35 0.00026 0.00117 0.00037
Cl36 0.00009 0.00117 -0.00039
Br1 0.00009 -0.00057 0.00032
Br2 -0.00356 0.00073 0.00166
Br3 0.00051 -0.00139 0.00157
Br4 0.00232 -0.00082 0.00428
Br5 0.00132 0.00127 -0.00050
Br6 -0.00166 0.00033 -0.00081
Br7 -0.00092 -0.00040 0.00047
Br8 0.00035 -0.00066 0.00037

Al4 moved by 0.01500 0.00000 0.00000; energy -82653.075811
Na1 0.00069 0.00014 -0.00033
Na2 0.01101 -0.00391 0.00553
Al1 -0.00169 -0.00020 0.00024
Al2 -0.01690 0.01030 -0.02271
Al3 0.00338 -0.00140 0.00004
Al4 -0.24556 0.06500 -0.08178
Al5 -0.00464 -0.00054 -0.00209
Al6 0.00328 0.00089 -0.00088
Ti1 -0.00091 0.00131 0.00065
Ti2 0.00200 -0.00225 0.00078
Ti3 0.00213 -0.00361 -0.00240
Ti4 -0.00008 -0.00219 0.00159
Ti5 0.00049 0.00184 0.00016
Ti6 0.00993 -0.00033 -0.00045
Cl1 0.00675 0.00025 -0.00146
Cl2 0.00029 0.00061 -0.00003
Cl3 -0.00029 -0.00002 -0.00031
Cl4 0.00099 -0.00045 0.00179
Cl5 -0.00162 0.00075 -0.00128
Cl6 0.00139 -0.00032 0.00180
Cl7 0.00115 0.00046 -0.00080
Cl8 -0.00046 -0.00159 0.00023
Cl9 -0.00046 0.00101 0.00204
Cl10 0.00013 -0.00146 -0.00104
Cl11 -0.00223 0.00113 0.00120
Cl12 0.00124 -0.00054 -0.00063
Cl13 -0.00120 0.00006 -0.00203
Cl14 0.00051 0.00200 0.00076
Cl15 -0.00026 0.00066 0.00032
Cl16 0.00039 0.00099 0.00558
Cl17 0.00063 0.00016 0.00170
Cl18 -0.00050 0.00116 0.00022
Cl19 0.00137 -0.00022 -0.00080
Cl20 -0.00111 0.00233 -0.00167
Cl21 -0.00006 0.00069 0.00053
Cl22 -0.00293 -0.00049 -0.00356
Cl23 -0.00013 -0.00017 0.00049
Cl24 0.05337 0.01269 -0.01022
Cl25 -0.00339 0.00104 -0.00151
Cl26 -0.00154 0.00125 -0.00029
Cl27 -0.00080 -0.00033 -0.00068
Cl28 0.06137 0.04645 0.05494
Cl29 -0.00280 0.00021 0.00066
Cl30 0.00054 -0.00143 -0.00024
Cl31 0.07114 -0.05862 0.07699
Cl32 0.00037 -0.00123 -0.00049
Cl33 -0.00479 -0.00054 0.00030
Cl34 0.00151 0.00049 0.00058
Cl35 0.06009 -0.06715 -0.02820
Cl36 -0.00153 -0.00345 0.00190
Br1 -0.00018 -0.00137 0.00014
Br2 -0.00250 0.00078 0.00171
Br3 -0.00063 0.00008 -0.00047
Br4 0.00268 -0.00051 0.00389
Br5 0.00125 0.00121 -0.00070
Br6 -0.00083 0.00024 -0.00111
Br7 -0.00055 -0.00102 0.00117
Br8 0.00041 -0.00083 0.00013

Al4 moved by -0.01500 0.00000 0.00000; energy -82653.075845
Na1 -0.00045 -0.00134 -0.00059
Na2 -0.01046 0.00525 -0.00606
Al1 0.00076 0.00095 -0.00069
Al2 0.01785 -0.01187 0.01902
Al3 -0.00151 0.00137 -0.00075
Al4 0.24285 -0.06592 0.08812
Al5 0.00248 0.00041 -0.00283
Al6 -0.00397 -0.00241 -0.00088
Ti1 -0.00126 -0.00253 0.00261
Ti2 -0.00010 0.00025 -0.00102
Ti3 -0.00229 -0.00078 -0.00120
Ti4 -0.00184 -0.00009 -0.00081
Ti5 -0.00018 0.00152 0.00086
Ti6 -0.00805 -0.00001 0.00289
Cl1 -0.00691 0.00020 -0.00042
Cl2 -0.00085 0.00243 -0.00203
Cl3 0.00094 0.00013 -0.00092
Cl4 0.00097 -0.00039 0.00194
Cl5 0.00194 -0.00047 -0.00081
Cl6 0.00014 -0.00058 0.00205
Cl7 0.00163 -0.00003 0.00031
Cl8 0.00294 -0.00165 0.00162
Cl9 -0.00071 0.00031 0.00143
Cl10 -0.00033 -0.00189 -0.00081
Cl11 0.00050 -0.00095 0.00058
Cl12 0.00180 -0.00037 -0.00051
Cl13 -0.00193 -0.00046 -0.00176
Cl14 0.00000 0.00091 0.00064
Cl15 -0.00034 0.00082 0.00057
Cl16 -0.00097 0.00046 -0.00576
Cl17 -0.00032 0.00042 0.00155
Cl18 -0.00147 -0.00083 0.00018
Cl19 -0.00189 0.00172 0.00026
Cl20 -0.00008 0.00125 0.00052
Cl21 0.00056 0.00039 0.00070
Cl22 -0.00279 -0.00070 -0.00406
Cl23 0.00114 0.00166 0.00085
Cl24 -0.04854 -0.01054 0.00961
Cl25 0.00162 -0.00033 0.00070
Cl26 0.00085 0.00070 0.00064
Cl27 0.00116 0.00112 -0.00090
Cl28 -0.06426 -0.05023 -0.06031
Cl29 0.00363 -0.00180 -0.00274
Cl30 0.00175 -0.00144 -0.00025
Cl31 -0.07017 0.05784 -0.07308
Cl32 0.00046 -0.00091 -0.00047
Cl33 -0.00076 0.00174 -0.00240
Cl34 0.00052 0.00061 0.00089
Cl35 -0.06036 0.07119 0.03031
Cl36 0.00162 0.00606 -0.00201
Br1 0.00040 0.00048 0.00035
Br2 -0.00090 0.00092 0.00173
Br3 0.00058 -0.00144 0.00125
Br4 0.00383 0.00024 0.00319
Br5 0.00099 0.00023 -0.00070
Br6 -0.00039 0.00026 -0.00113
Br7 -0.00058 -0.00084 0.00099
Br8 0.00069 -0.00104 -0.00050

Al4 moved by -0.00052 0.01499 0.00000; energy -82653.075659
Na1 0.00047 0.00137 -0.00037
Na2 -0.00355 -0.00666 -0.00542
Al1 -0.00112 0.00635 -0.00008
Al2 -0.00118 0.00434 -0.01523
Al3 0.00027 -0.00182 0.00176
Al4 0.07509 -0.26470 -0.00878
Al5 -0.00224 0.00320 -0.00139
Al6 0.00115 0.00167 -0.00331
Ti1 -0.00020 -0.00438 0.00321
Ti2 0.00154 -0.00332 0.00047
Ti3 -0.00207 0.00160 -0.00086
Ti4 -0.00148 0.00071 -0.00117
Ti5 0.00008 0.00286 0.00048
Ti6 -0.00019 -0.01036 0.00156
Cl1 0.00124 0.00038 0.00173
Cl2 -0.00120 0.00310 -0.00319
Cl3 0.00003 0.00003 0.00020
Cl4 0.00098 -0.00029 0.00205
Cl5 -0.00111 0.00221 -0.00133
Cl6 0.00055 -0.00162 0.00262
Cl7 0.00161 -0.00051 0.00068
Cl8 0.00134 -0.00256 0.00213
Cl9 -0.00116 -0.00053 0.00092
Cl10 -0.00041 -0.00368 -0.00150
Cl11 0.00097 -0.00161 0.00040
Cl12 0.00106 -0.00034 -0.00051
Cl13 -0.00100 -0.00214 -0.00136
Cl14 0.00068 0.00273 0.00085
Cl15 -0.00039 0.00079 0.00060
Cl16 -0.00069 0.00160 0.00365
Cl17 0.00090 -0.00228 0.00109
Cl18 -0.00025 -0.00048 0.00002
Cl19 0.00016 -0.00010 -0.00051
Cl20 0.00000 0.00113 0.00075
Cl21 0.00056 0.00042 -0.00009
Cl22 -0.00281 -0.00072 -0.00406
Cl23 0.00014 -0.00075 0.00085
Cl24 0.02025 0.01396 -0.00721
Cl25 0.00018 0.00230 -0.00236
Cl26 -0.00067 0.00072 -0.00058
Cl27 0.00218 0.00320 0.00021
Cl28 0.04231 0.06091 0.05221
Cl29 -0.00274 0.00303 0.00019
Cl30 0.00150 -0.00151 -0.00024
Cl31 -0.05884 0.07064 -0.07141
Cl32 0.00020 -0.00179 -0.00054
Cl33 -0.00136 0.00167 -0.00179
Cl34 0.00136 -0.00028 0.00017
Cl35 -0.07295 0.12108 0.04938
Cl36 -0.00104 0.00006 0.00054
Br1 0.00067 0.00130 0.00048
Br2 -0.00216 0.00082 0.00174
Br3 -0.00062 0.00018 -0.00053
Br4 0.00350 -0.00006 0.00340
Br5 0.00083 -0.00021 -0.00073
Br6 -0.00052 0.00025 -0.00115
Br7 -0.00040 -0.00114 0.00140
Br8 0.00051 -0.00081 -0.00010

Al4 moved by 0.00052 -0.01499 0.00000; energy -82653.075691
Na1 -0.00024 -0.00257 -0.00055
Na2 0.00420 0.00790 0.00498
Al1 0.00021 -0.00561 -0.00038
Al2 0.00228 -0.00599 0.01164
Al3 0.00161 0.00181 -0.00246
Al4 -0.07296 0.25972 0.01099
Al5 0.00008 -0.00334 -0.00355
Al6 -0.00185 -0.00320 0.00155
Ti1 -0.00195 0.00315 0.00006
Ti2 0.00035 0.00131 -0.00070
Ti3 0.00191 -0.00599 -0.00273
Ti4 -0.00044 -0.00299 0.00195
Ti5 0.00023 0.00050 0.00054
Ti6 0.00208 0.01003 0.00080
Cl1 -0.00143 0.00008 -0.00359
Cl2 0.00063 -0.00005 0.00110
Cl3 0.00063 0.00008 -0.00143
Cl4 0.00098 -0.00055 0.00168
Cl5 0.00143 -0.00194 -0.00076
Cl6 0.00098 0.00071 0.00124
Cl7 0.00117 0.00094 -0.00117
Cl8 0.00115 -0.00068 -0.00028
Cl9 -0.00001 0.00184 0.00255
Cl10 0.00021 0.00033 -0.00034
Cl11 -0.00269 0.00179 0.00138
Cl12 0.00197 -0.00057 -0.00063
Cl13 -0.00213 0.00174 -0.00243
Cl14 -0.00016 0.00017 0.00056
Cl15 -0.00020 0.00068 0.00029
Cl16 0.00010 -0.00015 -0.00387
Cl17 -0.00058 0.00287 0.00215
Cl18 -0.00173 0.00080 0.00038
Cl19 -0.00068 0.00159 -0.00003
Cl20 -0.00119 0.00245 -0.00190
Cl21 -0.00006 0.00066 0.00132
Cl22 -0.00291 -0.00046 -0.00357
Cl23 0.00088 0.00224 0.00049
Cl24 -0.01705 -0.01316 0.00801
Cl25 -0.00194 -0.00161 0.00160
Cl26 -0.00002 0.00122 0.00093
Cl27 -0.00180 -0.00239 -0.00177
Cl28 -0.04591 -0.06323 -0.05704
Cl29 0.00356 -0.00466 -0.00225
Cl30 0.00079 -0.00137 -0.00025
Cl31 0.06131 -0.06995 0.07536
Cl32 0.00064 -0.00036 -0.00042
Cl33 -0.00421 -0.00048 -0.00031
Cl34 0.00067 0.00137 0.00131
Cl35 0.06845 -0.11440 -0.04529
Cl36 0.00113 0.00259 -0.00066
Br1 -0.00044 -0.00219 0.00001
Br2 -0.00124 0.00088 0.00171
Br3 0.00058 -0.00153 0.00130
Br4 0.00302 -0.00021 0.00369
Br5 0.00140 0.00164 -0.00067
Br6 -0.00069 0.00025 -0.00110
Br7 -0.00073 -0.00072 0.00076
Br8 0.00059 -0.00106 -0.00027

Al4 moved by -0.00124 -0.00163 0.01486; energy -82653.075984
Na1 0.00013 0.00009 -0.00160
Na2 0.00364 -0.00326 -0.00520
Al1 0.00016 -0.00008 -0.00313
Al2 0.00303 -0.01352 0.01890
Al3 0.00003 0.00340 -0.00072
Al4 -0.07438 0.01198 -0.23353
Al5 -0.00166 0.00330 -0.00282
Al6 -0.00356 -0.00262 -0.00084
Ti1 -0.00046 0.00054 0.00696
Ti2 0.00146 -0.00162 0.00484
Ti3 -0.00123 -0.00147 -0.00263
Ti4 -0.00034 -0.00219 0.00460
Ti5 0.00027 0.00187 0.00306
Ti6 -0.00154 0.00276 0.00182
Cl1 -0.00315 0.00297 -0.00301
Cl2 -0.00089 0.00234 -0.00325
Cl3 0.00069 0.00038 -0.00108
Cl4 0.00169 -0.00129 -0.00043
Cl5 0.00015 -0.00143 -0.00138
Cl6 0.00056 -0.00130 0.00329
Cl7 0.00169 -0.00018 0.00087
Cl8 0.00272 -0.00110 0.00197
Cl9 -0.00058 0.00076 0.00181
Cl10 0.00007 -0.00140 0.00011
Cl11 -0.00022 -0.00040 0.00079
Cl12 0.00112 -0.00055 -0.00092
Cl13 -0.00150 -0.00043 -0.00100
Cl14 0.00035 0.00184 0.00031
Cl15 0.00035 0.00000 -0.00123
Cl16 0.00042 0.00066 -0.00460
Cl17 0.00005 0.00081 0.00257
Cl18 -0.00091 -0.00114 0.00043
Cl19 0.00017 -0.00021 -0.00035
Cl20 -0.00149 0.00292 -0.00278
Cl21 0.00065 -0.00023 -0.00004
Cl22 -0.00236 -0.00120 -0.00506
Cl23 0.00109 0.00160 0.00085
Cl24 -0.02813 -0.01119 0.01985
Cl25 -0.00037 -0.00051 0.00202
Cl26 -0.00073 -0.00018 0.00148
Cl27 0.00000 -0.00025 -0.00167
Cl28 0.04600 0.04598 0.06705
Cl29 0.00267 -0.00169 -0.00204
Cl30 0.00067 -0.00138 -0.00042
Cl31 0.07608 -0.07377 0.10809
Cl32 0.00040 -0.00114 -0.00065
Cl33 -0.00330 0.00020 -0.00091
Cl34 0.00124 -0.00009 0.00013
Cl35 -0.02388 0.03731 0.03155
Cl36 0.00228 0.00500 -0.00140
Br1 -0.00019 -0.00120 -0.00012
Br2 -0.00212 0.00087 0.00162
Br3 -0.00096 0.00059 -0.00153
Br4 0.00328 -0.00006 0.00358
Br5 0.00119 0.00113 -0.00076
Br6 -0.00080 0.00025 -0.00117
Br7 -0.00096 -0.00049 -0.00004
Br8 0.00135 -0.00200 -0.00230

Al4 moved by 0.00124 0.00163 -0.01486; energy -82653.075897
Na1 0.00011 -0.00129 0.00068
Na2 -0.00298 0.00452 0.00480
Al1 -0.00108 0.00082 0.00269
Al2 -0.00188 0.01201 -0.02258
Al3 0.00185 -0.00341 0.00003
Al4 0.06786 -0.00832 0.23888
Al5 -0.00051 -0.00343 -0.00209
Al6 0.00285 0.00110 -0.00091
Ti1 -0.00170 -0.00175 -0.00368
Ti2 0.00044 -0.00039 -0.00508
Ti3 0.00107 -0.00292 -0.00098
Ti4 -0.00158 -0.00009 -0.00382
Ti5 0.00004 0.00150 -0.00205
Ti6 0.00339 -0.00306 0.00054
Cl1 0.00299 -0.00255 0.00115
Cl2 0.00033 0.00070 0.00118
Cl3 -0.00003 -0.00027 -0.00015
Cl4 0.00027 0.00045 0.00416
Cl5 0.00018 0.00170 -0.00071
Cl6 0.00097 0.00039 0.00056
Cl7 0.00109 0.00061 -0.00136
Cl8 -0.00025 -0.00214 -0.00013
Cl9 -0.00059 0.00056 0.00167
Cl10 -0.00027 -0.00195 -0.00196
Cl11 -0.00151 0.00059 0.00100
Cl12 0.00192 -0.00036 -0.00022
Cl13 -0.00164 0.00003 -0.00279
Cl14 0.00016 0.00107 0.00110
Cl15 -0.00094 0.00148 0.00212
Cl16 -0.00102 0.00079 0.00439
Cl17 0.00027 -0.00023 0.00068
Cl18 -0.00106 0.00146 -0.00004
Cl19 -0.00069 0.00170 -0.00020
Cl20 0.00030 0.00066 0.00163
Cl21 -0.00015 0.00131 0.00127
Cl22 -0.00336 0.00001 -0.00257
Cl23 -0.00007 -0.00011 0.00048
Cl24 0.03282 0.01308 -0.01987
Cl25 -0.00140 0.00119 -0.00277
Cl26 0.00004 0.00213 -0.00113
Cl27 0.00037 0.00106 0.00011
Cl28 -0.04980 -0.04966 -0.07086
Cl29 -0.00181 0.00008 -0.00003
Cl30 0.00162 -0.00149 -0.00007
Cl31 -0.07150 0.07138 -0.10369
Cl32 0.00043 -0.00101 -0.00031
Cl33 -0.00227 0.00100 -0.00119
Cl34 0.00079 0.00118 0.00134
Cl35 0.02457 -0.03602 -0.03120
Cl36 -0.00219 -0.00236 0.00127
Br1 0.00040 0.00031 0.00061
Br2 -0.00127 0.00083 0.00183
Br3 0.00091 -0.00195 0.00230
Br4 0.00324 -0.00021 0.00351
Br5 0.00104 0.00031 -0.00064
Br6 -0.00041 0.00025 -0.00107
Br7 -0.00016 -0.00138 0.00220
Br8 -0.00024 0.00012 0.00192

Al5 moved by 0.01500 0.00000 0.00000; energy -82653.075558
Na1 0.00746 0.00294 -0.00591
Na2 0.00113 0.00038 -0.00001
Al1 -0.01779 -0.00192 0.00069
Al2 -0.00157 -0.00078 -0.00165
Al3 0.01732 0.00622 0.00047
Al4 -0.00459 -0.00163 0.00186
Al5 -0.27670 0.04622 0.04165
Al6 0.00050 -0.00191 -0.00095
Ti1 -0.00047 -0.00097 0.00107
Ti2 0.00267 -0.00192 0.00218
Ti3 0.00079 -0.00210 -0.00134
Ti4 -0.00022 -0.00066 -0.00092
Ti5 0.00232 0.00358 0.00373
Ti6 0.00162 -0.00041 0.00158
Cl1 0.00075 0.00025 -0.00104
Cl2 -0.00025 0.00150 -0.00098
Cl3 0.00002 0.00027 -0.00028
Cl4 0.00128 -0.00074 0.00120
Cl5 -0.00123 -0.00098 -0.00122
Cl6 0.03339 -0.01208 0.02738
Cl7 0.00113 0.00033 -0.00042
Cl8 0.00095 -0.00138 0.00067
Cl9 -0.00081 0.00042 0.00155
Cl10 0.00291 -0.00278 0.00168
Cl11 -0.00107 0.00015 0.00095
Cl12 0.00107 -0.00046 -0.00059
Cl13 -0.00012 0.00174 -0.00417
Cl14 0.00038 0.00196 0.00064
Cl15 -0.00053 0.00083 0.00124
Cl16 0.00015 0.00027 -0.00003
Cl17 0.00353 -0.00155 0.00315
Cl18 0.01676 0.02621 0.00240
Cl19 0.17965 -0.02631 -0.00435
Cl20 -0.00043 0.00153 -0.00017
Cl21 -0.00441 0.00088 0.00210
Cl22 -0.00244 -0.00106 -0.00482
Cl23 -0.00044 0.00085 0.00042
Cl24 0.00236 0.00053 0.00020
Cl25 -0.00106 0.00049 -0.00072
Cl26 -0.00450 0.00166 -0.00129
Cl27 0.00009 0.00034 -0.00086
Cl28 0.00079 0.00061 -0.00019
Cl29 0.00013 -0.00065 -0.00101
Cl30 0.00058 -0.00149 -0.00021
Cl31 0.00077 0.00065 0.00073
Cl32 0.00013 -0.00275 -0.00112
Cl33 -0.00290 0.00055 -0.00104
Cl34 0.04238 -0.03892 -0.06560
Cl35 0.00059 0.00120 0.00096
Cl36 0.00014 0.00164 0.00002
Br1 0.00014 -0.00023 0.00026
Br2 -0.00295 0.00083 0.00174
Br3 -0.00109 -0.00042 -0.00121
Br4 0.00312 -0.00022 0.00362
Br5 0.00103 0.00043 -0.00058
Br6 -0.00211 0.00006 -0.00136
Br7 -0.00064 -0.00035 -0.00050
Br8 0.00025 -0.00087 0.00032

Al5 moved by -0.01500 0.00000 0.00000; energy -82653.075514
Na1 -0.00727 -0.00415 0.00502
Na2 -0.00047 0.00089 -0.00044
Al1 0.01698 0.00269 -0.00115
Al2 0.00258 -0.00082 -0.00197
Al3 -0.01555 -0.00605 -0.00114
Al4 0.00253 0.00094 0.00389
Al5 0.28982 -0.04875 -0.04671
Al6 -0.00123 0.00036 -0.00081
Ti1 -0.00170 -0.00025 0.00219
Ti2 -0.00078 -0.00008 -0.00244
Ti3 -0.00097 -0.00228 -0.00226
Ti4 -0.00171 -0.00162 0.00172
Ti5 -0.00202 -0.00023 -0.00275
Ti6 0.00028 0.00007 0.00078
Cl1 -0.00092 0.00020 -0.00084
Cl2 -0.00031 0.00155 -0.00108
Cl3 0.00064 -0.00015 -0.00095
Cl4 0.00068 -0.00009 0.00254
Cl5 0.00160 0.00127 -0.00087
Cl6 -0.03221 0.01099 -0.02315
Cl7 0.00165 0.00009 -0.00006
Cl8 0.00153 -0.00186 0.00117
Cl9 -0.00035 0.00089 0.00193
Cl10 -0.00314 -0.00055 -0.00356
Cl11 -0.00064 0.00003 0.00083
Cl12 0.00197 -0.00045 -0.00055
Cl13 -0.00303 -0.00215 0.00041
Cl14 0.00013 0.00094 0.00077
Cl15 -0.00005 0.00064 -0.00035
Cl16 -0.00073 0.00119 -0.00016
Cl17 -0.00323 0.00214 0.00007
Cl18 -0.01870 -0.02521 -0.00193
Cl19 -0.19442 0.03020 0.00452
Cl20 -0.00076 0.00205 -0.00098
Cl21 0.00490 0.00016 -0.00087
Cl22 -0.00328 -0.00013 -0.00280
Cl23 0.00147 0.00068 0.00091
Cl24 0.00042 0.00019 0.00104
Cl25 -0.00070 0.00020 -0.00005
Cl26 0.00383 0.00026 0.00163
Cl27 0.00027 0.00046 -0.00070
Cl28 -0.00258 -0.00235 -0.00260
Cl29 0.00065 -0.00096 -0.00103
Cl30 0.00172 -0.00138 -0.00028
Cl31 -0.00056 0.00076 0.00035
Cl32 0.00072 0.00062 0.00018
Cl33 -0.00267 0.00064 -0.00105
Cl34 -0.04106 0.03938 0.06600
Cl35 0.00007 -0.00009 -0.00002
Cl36 -0.00004 0.00098 -0.00014
Br1 0.00008 -0.00066 0.00023
Br2 -0.00043 0.00087 0.00171
Br3 0.00106 -0.00096 0.00201
Br4 0.00340 -0.00005 0.00346
Br5 0.00120 0.00101 -0.00083
Br6 0.00090 0.00044 -0.00088
Br7 -0.00047 -0.00150 0.00268
Br8 0.00086 -0.00100 -0.00069

Al5 moved by -0.00052 0.01499 0.00000; energy -82653.076198
Na1 0.00017 -0.00389 0.00099
Na2 0.00066 0.00273 0.00072
Al1 0.01140 0.00616 -0.01158
Al2 0.00044 0.00647 -0.00157
Al3 0.03595 -0.00283 -0.00041
Al4 -0.00139 0.00296 0.00663
Al5 0.05332 -0.19404 -0.05931
Al6 -0.00175 0.00323 -0.00067
Ti1 -0.00155 0.00124 0.00255
Ti2 0.00107 0.00109 -0.00341
Ti3 -0.00036 -0.00225 -0.00294
Ti4 -0.00076 -0.00490 -0.00124
Ti5 0.00073 -0.00110 0.00298
Ti6 0.00139 0.00008 0.00276
Cl1 0.00004 -0.00098 -0.00084
Cl2 -0.00025 0.00140 -0.00097
Cl3 0.00072 -0.00131 -0.00118
Cl4 0.00052 0.00016 0.00296
Cl5 -0.00543 -0.00498 -0.00169
Cl6 -0.01907 0.02224 -0.02765
Cl7 0.00159 -0.00004 0.00037
Cl8 0.00159 -0.00300 0.00134
Cl9 -0.00038 0.00109 0.00214
Cl10 -0.00303 -0.00252 -0.00006
Cl11 -0.00091 0.00004 0.00098
Cl12 0.00185 -0.00058 -0.00056
Cl13 -0.00182 -0.00223 0.00056
Cl14 -0.00017 -0.00003 0.00076
Cl15 -0.00128 0.00244 0.00235
Cl16 0.00023 -0.00163 -0.00071
Cl17 -0.00338 0.00256 0.00306
Cl18 0.01099 0.09059 0.00811
Cl19 -0.03275 0.01630 -0.00051
Cl20 -0.00061 0.00191 -0.00048
Cl21 -0.00468 0.00421 0.00459
Cl22 -0.00256 -0.00101 -0.00459
Cl23 0.00138 -0.00042 0.00083
Cl24 0.00167 -0.00121 0.00130
Cl25 -0.00113 0.00064 -0.00137
Cl26 -0.00527 0.00452 -0.00395
Cl27 -0.00008 -0.00012 -0.00121
Cl28 -0.00059 -0.00243 -0.00282
Cl29 0.00041 -0.00085 -0.00114
Cl30 0.00120 -0.00128 -0.00022
Cl31 0.00006 0.00039 -0.00066
Cl32 0.00053 0.00085 -0.00047
Cl33 -0.00262 0.00064 -0.00119
Cl34 -0.03877 0.06148 0.08363
Cl35 0.00084 -0.00081 -0.00035
Cl36 -0.00064 -0.00108 -0.00037
Br1 -0.00016 -0.00146 0.00020
Br2 -0.00159 0.00084 0.00174
Br3 0.00049 -0.00162 0.00232
Br4 0.00318 -0.00012 0.00356
Br5 0.00163 0.00255 -0.00084
Br6 -0.00068 0.00052 -0.00088
Br7 -0.00136 0.00059 -0.00063
Br8 0.00094 -0.00122 -0.00099

Al5 moved by 0.00052 -0.01499 0.00000; energy -82653.076225
Na1 0.00008 0.00271 -0.00193
Na2 0.00001 -0.00145 -0.00116
Al1 -0.01223 -0.00534 0.01116
Al2 0.00054 -0.00808 -0.00206
Al3 -0.03388 0.00283 -0.00029
Al4 -0.00069 -0.00364 -0.00087
Al5 -0.06123 0.18847 0.05520
Al6 0.00108 -0.00472 -0.00109
Ti1 -0.00062 -0.00245 0.00071
Ti2 0.00083 -0.00308 0.00315
Ti3 0.00018 -0.00212 -0.00066
Ti4 -0.00115 0.00260 0.00201
Ti5 -0.00043 0.00451 -0.00199
Ti6 0.00052 -0.00042 -0.00040
Cl1 -0.00020 0.00143 -0.00104
Cl2 -0.00031 0.00165 -0.00109
Cl3 -0.00007 0.00142 -0.00005
Cl4 0.00144 -0.00100 0.00079
Cl5 0.00577 0.00526 -0.00040
Cl6 0.02101 -0.02324 0.03266
Cl7 0.00118 0.00046 -0.00085
Cl8 0.00088 -0.00025 0.00050
Cl9 -0.00079 0.00022 0.00133
Cl10 0.00283 -0.00085 -0.00184
Cl11 -0.00080 0.00013 0.00080
Cl12 0.00119 -0.00033 -0.00058
Cl13 -0.00133 0.00180 -0.00432
Cl14 0.00068 0.00293 0.00065
Cl15 0.00068 -0.00095 -0.00143
Cl16 -0.00081 0.00309 0.00052
Cl17 0.00369 -0.00199 0.00020
Cl18 -0.01007 -0.08416 -0.00698
Cl19 0.03313 -0.01537 -0.00004
Cl20 -0.00057 0.00168 -0.00066
Cl21 0.00513 -0.00312 -0.00335
Cl22 -0.00316 -0.00018 -0.00303
Cl23 -0.00038 0.00190 0.00050
Cl24 0.00112 0.00193 -0.00007
Cl25 -0.00062 0.00005 0.00060
Cl26 0.00454 -0.00255 0.00428
Cl27 0.00045 0.00092 -0.00034
Cl28 -0.00118 0.00071 0.00004
Cl29 0.00038 -0.00075 -0.00090
Cl30 0.00109 -0.00159 -0.00027
Cl31 0.00015 0.00102 0.00173
Cl32 0.00031 -0.00301 -0.00050
Cl33 -0.00296 0.00055 -0.00090
Cl34 0.04209 -0.06051 -0.08487
Cl35 -0.00018 0.00192 0.00128
Cl36 0.00073 0.00371 0.00026
Br1 0.00038 0.00056 0.00030
Br2 -0.00180 0.00086 0.00171
Br3 -0.00053 0.00025 -0.00153
Br4 0.00334 -0.00015 0.00353
Br5 0.00061 -0.00110 -0.00056
Br6 -0.00052 -0.00002 -0.00136
Br7 0.00025 -0.00247 0.00283
Br8 0.00017 -0.00065 0.00062

Al5 moved by -0.00124 -0.00163 0.01486; energy -82653.075803
Na1 -0.00145 0.00005 -0.00217
Na2 0.00005 0.00048 -0.00070
Al1 -0.02080 -0.01412 0.01853
Al2 0.00072 -0.00160 -0.00335
Al3 -0.00149 -0.00078 -0.00579
Al4 -0.00033 0.00049 0.00232
Al5 0.05726 -0.03390 -0.24630
Al6 -0.00009 -0.00089 -0.00408
Ti1 -0.00178 -0.00015 0.00503
Ti2 0.00087 -0.00123 0.00064
Ti3 0.00002 -0.00336 0.00358
Ti4 -0.00234 -0.00166 0.00722
Ti5 0.00050 0.00401 0.00251
Ti6 0.00032 0.00068 0.00301
Cl1 -0.00031 0.00037 -0.00044
Cl2 -0.00079 0.00228 -0.00251
Cl3 0.00003 0.00023 0.00045
Cl4 0.00106 -0.00049 0.00140
Cl5 0.00044 0.00050 -0.00055
Cl6 0.03857 -0.03205 0.07326
Cl7 0.00064 0.00164 -0.00302
Cl8 0.00145 -0.00156 0.00191
Cl9 -0.00107 -0.00030 0.00045
Cl10 0.00516 0.00202 0.00003
Cl11 -0.00052 0.00012 0.00042
Cl12 0.00205 -0.00046 -0.00068
Cl13 -0.00115 0.00371 -0.00715
Cl14 0.00024 0.00147 0.00069
Cl15 0.00096 -0.00045 -0.00298
Cl16 -0.00048 0.00109 0.00073
Cl17 0.00505 -0.00052 -0.00129
Cl18 -0.00178 -0.00240 0.00855
Cl19 -0.02155 0.00130 0.01238
Cl20 -0.00140 0.00313 -0.00311
Cl21 0.00146 0.00191 0.00295
Cl22 -0.00235 -0.00144 -0.00556
Cl23 0.00061 0.00108 0.00249
Cl24 0.00110 0.00017 0.00130
Cl25 -0.00097 0.00045 -0.00076
Cl26 -0.00026 -0.00073 0.00298
Cl27 -0.00011 -0.00011 -0.00130
Cl28 -0.00092 -0.00132 -0.00121
Cl29 0.00107 -0.00145 -0.00139
Cl30 0.00203 -0.00136 -0.00057
Cl31 0.00011 0.00020 0.00050
Cl32 -0.00049 -0.00224 -0.00062
Cl33 -0.00243 0.00079 -0.00143
Cl34 -0.06103 0.07518 0.14111
Cl35 0.00025 0.00060 0.00050
Cl36 0.00010 0.00162 -0.00007
Br1 0.00004 -0.00081 0.00017
Br2 -0.00164 0.00086 0.00166
Br3 -0.00003 -0.00049 0.00004
Br4 0.00417 0.00049 0.00290
Br5 0.00116 0.00098 -0.00102
Br6 -0.00040 0.00050 -0.00084
Br7 -0.00096 -0.00104 0.00099
Br8 0.00135 -0.00146 -0.00189

Al5 moved by 0.00124 0.00163 -0.01486; energy -82653.075867
Na1 0.00169 -0.00123 0.00122
Na2 0.00062 0.00079 0.00025
Al1 0.01986 0.01474 -0.01883
Al2 0.00027 -0.00001 -0.00027
Al3 0.00318 0.00077 0.00509
Al4 -0.00175 -0.00118 0.00340
Al5 -0.06675 0.04327 0.24310
Al6 -0.00061 -0.00063 0.00232
Ti1 -0.00039 -0.00107 -0.00176
Ti2 0.00102 -0.00077 -0.00087
Ti3 -0.00020 -0.00103 -0.00717
Ti4 0.00044 -0.00064 -0.00648
Ti5 -0.00021 -0.00069 -0.00147
Ti6 0.00159 -0.00101 -0.00066
Cl1 0.00014 0.00009 -0.00145
Cl2 0.00023 0.00077 0.00044
Cl3 0.00062 -0.00011 -0.00168
Cl4 0.00091 -0.00035 0.00233
Cl5 -0.00007 -0.00019 -0.00153
Cl6 -0.03466 0.02820 -0.06456
Cl7 0.00213 -0.00122 0.00253
Cl8 0.00103 -0.00168 -0.00007
Cl9 -0.00009 0.00161 0.00302
Cl10 -0.00533 -0.00535 -0.00188
Cl11 -0.00120 0.00006 0.00135
Cl12 0.00099 -0.00045 -0.00046
Cl13 -0.00200 -0.00413 0.00338
Cl14 0.00027 0.00144 0.00071
Cl15 -0.00157 0.00193 0.00392
Cl16 -0.00010 0.00038 -0.00093
Cl17 -0.00471 0.00111 0.00452
Cl18 -0.00037 0.00197 -0.00819
Cl19 0.02229 0.00000 -0.01320
Cl20 0.00022 0.00045 0.00197
Cl21 -0.00095 -0.00085 -0.00175
Cl22 -0.00336 0.00026 -0.00206
Cl23 0.00038 0.00042 -0.00115
Cl24 0.00168 0.00055 -0.00006
Cl25 -0.00079 0.00024 0.00000
Cl26 -0.00041 0.00266 -0.00260
Cl27 0.00048 0.00091 -0.00025
Cl28 -0.00086 -0.00039 -0.00155
Cl29 -0.00028 -0.00016 -0.00065
Cl30 0.00024 -0.00152 0.00008
Cl31 0.00010 0.00121 0.00059
Cl32 0.00135 0.00013 -0.00034
Cl33 -0.00315 0.00040 -0.00065
Cl34 0.06702 -0.07961 -0.14606
Cl35 0.00042 0.00052 0.00044
Cl36 -0.00001 0.00101 -0.00005
Br1 0.00018 -0.00008 0.00032
Br2 -0.00175 0.00084 0.00178
Br3 -0.00001 -0.00087 0.00073
Br4 0.00235 -0.00075 0.00419
Br5 0.00108 0.00047 -0.00038
Br6 -0.00081 0.00000 -0.00140
Br7 -0.00015 -0.00080 0.00116
Br8 -0.00024 -0.00040 0.00151

Al6 moved by 0.01500 0.00000 0.00000; energy -82653.076636
Na1 0.00148 0.00105 0.00023
Na2 0.00334 -0.00206 0.00033
Al1 0.00209 -0.00028 -0.00087
Al2 0.01668 0.03437 0.00112
Al3 -0.00044 0.00000 -0.00021
Al4 0.00257 0.00127 0.00013
Al5 -0.00021 -0.00144 -0.00228
Al6 -0.13470 0.02615 0.01405
Ti1 -0.00330 0.00019 0.00280
Ti2 0.00248 -0.00151 0.00022
Ti3 0.00026 -0.00174 -0.00071
Ti4 -0.00157 -0.00086 0.00062
Ti5 0.00042 0.00277 -0.00084
Ti6 0.00158 -0.00062 0.00200
Cl1 -0.00978 -0.00370 -0.00024
Cl2 -0.00030 0.00165 -0.00131
Cl3 0.03137 -0.03341 -0.05135
Cl4 0.00089 -0.00041 0.00189
Cl5 0.00065 0.00087 -0.00091
Cl6 0.00021 -0.00003 0.00176
Cl7 0.00124 0.00012 -0.00087
Cl8 0.02304 -0.01685 0.03617
Cl9 -0.00072 0.00040 0.00155
Cl10 -0.00230 -0.00168 -0.00126
Cl11 -0.00097 -0.00004 0.00078
Cl12 0.00295 -0.00042 -0.00041
Cl13 -0.00215 0.00017 -0.00143
Cl14 0.00018 0.00146 0.00068
Cl15 -0.00015 0.00059 0.00009
Cl16 0.00005 -0.00494 -0.00410
Cl17 -0.00022 0.00033 0.00164
Cl18 -0.00041 0.00047 0.00020
Cl19 -0.00092 0.00080 -0.00027
Cl20 -0.00056 0.00174 -0.00050
Cl21 0.00041 0.00023 0.00063
Cl22 -0.00304 -0.00044 -0.00340
Cl23 0.01375 0.02102 -0.00010
Cl24 -0.00076 -0.00448 0.00486
Cl25 -0.00128 0.00085 -0.00132
Cl26 -0.00020 0.00073 0.00004
Cl27 0.00009 0.00026 -0.00086
Cl28 -0.00173 -0.00136 -0.00136
Cl29 0.00012 -0.00060 -0.00092
Cl30 0.00156 -0.00144 -0.00022
Cl31 -0.00005 0.00005 0.00157
Cl32 0.00023 -0.00163 -0.00043
Cl33 -0.00262 0.00072 -0.00119
Cl34 0.00108 0.00131 0.00088
Cl35 -0.00069 0.00078 0.00100
Cl36 0.05776 -0.01789 -0.00207
Br1 0.00007 -0.00059 0.00024
Br2 -0.00254 0.00095 0.00188
Br3 -0.00035 -0.00036 -0.00017
Br4 0.00336 -0.00010 0.00337
Br5 0.00113 0.00064 -0.00070
Br6 -0.00087 0.00014 -0.00101
Br7 0.00036 -0.00132 0.00182
Br8 0.00144 -0.00186 -0.00131

Al6 moved by -0.01500 0.00000 0.00000; energy -82653.076603
Na1 -0.00128 -0.00225 -0.00116
Na2 -0.00271 0.00333 -0.00076
Al1 -0.00300 0.00108 0.00046
Al2 -0.01585 -0.03620 -0.00475
Al3 0.00231 -0.00003 -0.00049
Al4 -0.00468 -0.00198 0.00564
Al5 -0.00194 0.00134 -0.00264
Al6 0.14270 -0.02600 -0.01538
Ti1 0.00116 -0.00142 0.00045
Ti2 -0.00060 -0.00049 -0.00047
Ti3 -0.00044 -0.00264 -0.00290
Ti4 -0.00035 -0.00142 0.00016
Ti5 -0.00016 0.00062 0.00181
Ti6 0.00031 0.00029 0.00034
Cl1 0.00958 0.00416 -0.00165
Cl2 -0.00026 0.00140 -0.00075
Cl3 -0.03151 0.03323 0.04972
Cl4 0.00107 -0.00043 0.00184
Cl5 -0.00033 -0.00060 -0.00119
Cl6 0.00131 -0.00089 0.00210
Cl7 0.00154 0.00030 0.00040
Cl8 -0.02117 0.01360 -0.03441
Cl9 -0.00045 0.00091 0.00193
Cl10 0.00209 -0.00170 -0.00062
Cl11 -0.00075 0.00022 0.00099
Cl12 0.00008 -0.00049 -0.00073
Cl13 -0.00099 -0.00057 -0.00238
Cl14 0.00033 0.00144 0.00073
Cl15 -0.00044 0.00088 0.00080
Cl16 -0.00063 0.00645 0.00393
Cl17 0.00054 0.00023 0.00160
Cl18 -0.00157 -0.00016 0.00020
Cl19 0.00040 0.00069 -0.00027
Cl20 -0.00062 0.00184 -0.00065
Cl21 0.00009 0.00086 0.00060
Cl22 -0.00268 -0.00074 -0.00422
Cl23 -0.01321 -0.02052 0.00150
Cl24 0.00356 0.00525 -0.00366
Cl25 -0.00047 -0.00017 0.00057
Cl26 -0.00048 0.00123 0.00031
Cl27 0.00029 0.00055 -0.00069
Cl28 -0.00005 -0.00035 -0.00141
Cl29 0.00067 -0.00101 -0.00112
Cl30 0.00073 -0.00143 -0.00027
Cl31 0.00026 0.00137 -0.00049
Cl32 0.00061 -0.00052 -0.00053
Cl33 -0.00296 0.00047 -0.00090
Cl34 0.00095 -0.00023 0.00060
Cl35 0.00136 0.00033 -0.00007
Cl36 -0.06415 0.02029 0.00195
Br1 0.00015 -0.00030 0.00025
Br2 -0.00084 0.00075 0.00156
Br3 0.00031 -0.00100 0.00095
Br4 0.00316 -0.00017 0.00371
Br5 0.00110 0.00080 -0.00070
Br6 -0.00031 0.00036 -0.00123
Br7 -0.00146 -0.00058 0.00039
Br8 -0.00034 0.00000 0.00097

Al6 moved by -0.00052 0.01499 0.00000; energy -82653.075366
Na1 0.00553 0.00393 0.00556
Na2 -0.00246 0.00464 -0.00210
Al1 -0.00198 -0.00144 0.00293
Al2 0.00595 -0.00427 -0.00257
Al3 0.00105 0.00927 -0.00007
Al4 0.00047 0.00209 0.00151
Al5 -0.00225 0.00393 -0.00226
Al6 0.02837 -0.30644 -0.02361
Ti1 0.00008 -0.00139 0.00232
Ti2 -0.00027 0.00153 0.00066
Ti3 0.00197 -0.00571 0.00012
Ti4 -0.00103 -0.00024 0.00013
Ti5 0.00235 0.00059 -0.00176
Ti6 -0.00002 0.00142 -0.00002
Cl1 0.00220 0.00124 -0.00113
Cl2 -0.00044 0.00183 -0.00141
Cl3 -0.03432 0.06820 0.08315
Cl4 0.00131 -0.00095 0.00111
Cl5 -0.00081 -0.00478 -0.00140
Cl6 0.00218 0.00015 0.00132
Cl7 0.00045 0.00216 -0.00362
Cl8 -0.01579 0.03543 -0.05297
Cl9 -0.00072 0.00054 0.00149
Cl10 -0.00124 -0.00092 -0.00162
Cl11 -0.00182 0.00151 0.00160
Cl12 0.00080 -0.00028 -0.00078
Cl13 -0.00186 0.00064 -0.00303
Cl14 0.00018 0.00037 0.00041
Cl15 -0.00025 0.00050 0.00041
Cl16 -0.00153 0.00051 -0.00027
Cl17 0.00047 0.00016 0.00073
Cl18 -0.00185 -0.00194 0.00000
Cl19 -0.00087 0.00015 -0.00009
Cl20 -0.00051 0.00159 -0.00039
Cl21 0.00078 -0.00264 -0.00001
Cl22 -0.00339 0.00021 -0.00256
Cl23 0.02110 0.18136 -0.00931
Cl24 0.00047 0.00011 0.00145
Cl25 -0.00043 -0.00035 0.00094
Cl26 0.00019 -0.00219 0.00045
Cl27 0.00026 0.00045 -0.00067
Cl28 -0.00127 -0.00184 -0.00157
Cl29 0.00096 -0.00148 -0.00126
Cl30 0.00117 -0.00157 -0.00022
Cl31 0.00022 -0.00003 0.00103
Cl32 0.00031 -0.00129 -0.00029
Cl33 -0.00302 0.00039 -0.00089
Cl34 0.00243 -0.00070 0.00081
Cl35 0.00039 0.00013 0.00080
Cl36 -0.00514 0.01633 0.00089
Br1 0.00009 -0.00028 0.00018
Br2 -0.00107 0.00095 0.00174
Br3 0.00027 -0.00113 0.00088
Br4 0.00365 0.00021 0.00336
Br5 0.00105 0.00034 -0.00066
Br6 -0.00208 0.00043 -0.00100
Br7 -0.00067 -0.00070 0.00158
Br8 0.00033 -0.00077 -0.00011

Al6 moved by 0.00052 -0.01499 0.00000; energy -82653.075452
Na1 -0.00526 -0.00509 -0.00645
Na2 0.00315 -0.00336 0.00169
Al1 0.00104 0.00216 -0.00337
Al2 -0.00503 0.00284 -0.00105
Al3 0.00079 -0.00933 -0.00063
Al4 -0.00256 -0.00278 0.00425
Al5 0.00008 -0.00404 -0.00266
Al6 -0.03350 0.29204 0.02441
Ti1 -0.00224 0.00018 0.00095
Ti2 0.00216 -0.00351 -0.00091
Ti3 -0.00212 0.00131 -0.00370
Ti4 -0.00089 -0.00204 0.00065
Ti5 -0.00202 0.00276 0.00277
Ti6 0.00193 -0.00175 0.00237
Cl1 -0.00240 -0.00081 -0.00076
Cl2 -0.00012 0.00122 -0.00065
Cl3 0.03628 -0.06873 -0.08765
Cl4 0.00065 0.00011 0.00263
Cl5 0.00115 0.00509 -0.00070
Cl6 -0.00063 -0.00106 0.00252
Cl7 0.00232 -0.00172 0.00310
Cl8 0.01863 -0.03836 0.05597
Cl9 -0.00045 0.00077 0.00198
Cl10 0.00102 -0.00242 -0.00023
Cl11 0.00009 -0.00133 0.00018
Cl12 0.00224 -0.00063 -0.00036
Cl13 -0.00127 -0.00103 -0.00076
Cl14 0.00033 0.00253 0.00100
Cl15 -0.00035 0.00097 0.00049
Cl16 0.00097 0.00093 0.00006
Cl17 -0.00016 0.00042 0.00251
Cl18 -0.00012 0.00226 0.00039
Cl19 0.00035 0.00134 -0.00045
Cl20 -0.00067 0.00199 -0.00075
Cl21 -0.00028 0.00373 0.00124
Cl22 -0.00233 -0.00140 -0.00506
Cl23 -0.01785 -0.16673 0.01014
Cl24 0.00232 0.00059 -0.00020
Cl25 -0.00132 0.00103 -0.00170
Cl26 -0.00087 0.00414 -0.00011
Cl27 0.00011 0.00036 -0.00089
Cl28 -0.00051 0.00012 -0.00121
Cl29 -0.00017 -0.00013 -0.00078
Cl30 0.00112 -0.00131 -0.00027
Cl31 -0.00001 0.00145 0.00005
Cl32 0.00053 -0.00085 -0.00067
Cl33 -0.00256 0.00080 -0.00120
Cl34 -0.00039 0.00178 0.00066
Cl35 0.00028 0.00098 0.00013
Cl36 0.00577 -0.01380 -0.00102
Br1 0.00012 -0.00061 0.00031
Br2 -0.00232 0.00075 0.00171
Br3 -0.00032 -0.00023 -0.00010
Br4 0.00287 -0.00047 0.00373
Br5 0.00119 0.00109 -0.00074
Br6 0.00084 0.00006 -0.00122
Br7 -0.00048 -0.00116 0.00058
Br8 0.00077 -0.00111 -0.00026

Al6 moved by -0.00124 -0.00163 0.01486; energy -82653.075404
Na1 -0.00096 0.00030 -0.00266
Na2 0.00467 -0.00597 -0.00321
Al1 -0.00011 0.00277 -0.00074
Al2 -0.00079 -0.00398 -0.00729
Al3 0.00118 -0.00080 -0.00148
Al4 -0.00151 -0.00316 0.00303
Al5 -0.00109 -0.00018 -0.00568
Al6 0.01940 0.01168 -0.30059
Ti1 -0.00039 -0.00012 0.00655
Ti2 -0.00125 0.00211 0.00149
Ti3 -0.00044 -0.00004 0.00359
Ti4 -0.00080 -0.00128 0.00208
Ti5 -0.00217 -0.00025 0.00378
Ti6 0.00242 -0.00195 0.00670
Cl1 0.00020 0.00042 -0.00049
Cl2 -0.00092 0.00260 -0.00305
Cl3 -0.04825 0.07596 0.13321
Cl4 0.00150 -0.00109 0.00041
Cl5 0.00034 0.00092 -0.00051
Cl6 0.00018 -0.00145 0.00356
Cl7 0.00075 0.00005 -0.00176
Cl8 0.03764 -0.05659 0.14808
Cl9 -0.00129 -0.00054 0.00055
Cl10 -0.00070 -0.00265 -0.00106
Cl11 0.00001 -0.00130 -0.00014
Cl12 0.00115 -0.00039 -0.00099
Cl13 -0.00107 -0.00101 -0.00179
Cl14 0.00020 0.00017 0.00026
Cl15 -0.00008 0.00042 -0.00013
Cl16 -0.00190 0.00146 0.00246
Cl17 0.00022 -0.00032 0.00174
Cl18 -0.00102 0.00030 0.00052
Cl19 -0.00013 0.00068 0.00040
Cl20 -0.00086 0.00216 -0.00141
Cl21 0.00004 0.00082 0.00130
Cl22 -0.00225 -0.00120 -0.00556
Cl23 -0.00255 -0.02592 0.01493
Cl24 0.00261 0.00006 0.00165
Cl25 -0.00209 0.00239 -0.00428
Cl26 -0.00026 0.00119 0.00117
Cl27 -0.00041 -0.00057 -0.00182
Cl28 -0.00045 0.00012 -0.00070
Cl29 0.00005 -0.00034 -0.00111
Cl30 0.00104 -0.00146 -0.00044
Cl31 -0.00011 0.00142 0.00011
Cl32 0.00084 0.00028 -0.00063
Cl33 -0.00178 0.00129 -0.00197
Cl34 0.00076 0.00113 0.00200
Cl35 -0.00065 0.00178 0.00047
Cl36 -0.00487 0.00230 0.00848
Br1 -0.00011 -0.00102 0.00006
Br2 -0.00065 0.00077 0.00143
Br3 0.00035 -0.00121 0.00100
Br4 0.00405 0.00022 0.00277
Br5 0.00114 0.00080 -0.00077
Br6 0.00094 0.00034 -0.00108
Br7 -0.00115 -0.00019 -0.00020
Br8 0.00134 -0.00192 -0.00230

Al6 moved by 0.00124 0.00163 -0.01486; energy -82653.075447
Na1 0.00119 -0.00152 0.00171
Na2 -0.00398 0.00722 0.00276
Al1 -0.00082 -0.00202 0.00025
Al2 0.00182 0.00254 0.00367
Al3 0.00067 0.00076 0.00078
Al4 -0.00056 0.00246 0.00271
Al5 -0.00106 0.00005 0.00076
Al6 -0.02699 -0.00219 0.29549
Ti1 -0.00177 -0.00111 -0.00330
Ti2 0.00315 -0.00411 -0.00172
Ti3 0.00029 -0.00435 -0.00717
Ti4 -0.00112 -0.00099 -0.00129
Ti5 0.00253 0.00362 -0.00275
Ti6 -0.00051 0.00160 -0.00434
Cl1 -0.00042 0.00001 -0.00140
Cl2 0.00036 0.00045 0.00099
Cl3 0.05199 -0.08134 -0.14030
Cl4 0.00046 0.00025 0.00332
Cl5 0.00000 -0.00063 -0.00158
Cl6 0.00134 0.00054 0.00030
Cl7 0.00202 0.00037 0.00126
Cl8 -0.03175 0.04886 -0.13737
Cl9 0.00012 0.00185 0.00292
Cl10 0.00049 -0.00070 -0.00078
Cl11 -0.00173 0.00147 0.00192
Cl12 0.00189 -0.00052 -0.00014
Cl13 -0.00205 0.00060 -0.00199
Cl14 0.00031 0.00274 0.00114
Cl15 -0.00051 0.00105 0.00102
Cl16 0.00133 -0.00002 -0.00268
Cl17 0.00010 0.00090 0.00151
Cl18 -0.00095 0.00002 -0.00013
Cl19 -0.00039 0.00082 -0.00095
Cl20 -0.00033 0.00142 0.00027
Cl21 0.00046 0.00027 -0.00007
Cl22 -0.00346 0.00001 -0.00207
Cl23 0.00343 0.02642 -0.01317
Cl24 0.00019 0.00064 -0.00039
Cl25 0.00034 -0.00170 0.00351
Cl26 -0.00042 0.00077 -0.00081
Cl27 0.00078 0.00138 0.00026
Cl28 -0.00133 -0.00184 -0.00207
Cl29 0.00073 -0.00126 -0.00093
Cl30 0.00125 -0.00142 -0.00005
Cl31 0.00032 -0.00001 0.00098
Cl32 -0.00001 -0.00243 -0.00033
Cl33 -0.00380 -0.00010 -0.00012
Cl34 0.00126 -0.00004 -0.00054
Cl35 0.00131 -0.00066 0.00047
Cl36 0.00547 0.00023 -0.00865
Br1 0.00033 0.00014 0.00043
Br2 -0.00274 0.00093 0.00201
Br3 -0.00040 -0.00015 -0.00024
Br4 0.00247 -0.00049 0.00432
Br5 0.00109 0.00064 -0.00063
Br6 -0.00219 0.00015 -0.00116
Br7 0.00001 -0.00168 0.00235
Br8 -0.00023 0.00005 0.00195

Ti1 moved by 0.01500 0.00000 0.00000; energy -82653.075054
Na1 0.00033 -0.00060 -0.00055
Na2 0.00082 0.00075 -0.00024
Al1 0.00039 -0.00005 0.00027
Al2 0.00129 -0.00046 -0.00303
Al3 0.00031 -0.00011 -0.00028
Al4 -0.00086 0.00054 0.00362
Al5 -0.00046 -0.00051 -0.00317
Al6 -0.00260 0.00034 -0.00025
Ti1 -0.34941 0.00250 -0.00959
Ti2 0.00583 -0.00158 0.00059
Ti3 0.00344 -0.00129 -0.00336
Ti4 -0.00324 -0.00093 0.00005
Ti5 0.00462 0.00307 0.00113
Ti6 0.00490 -0.00165 -0.00210
Cl1 -0.00053 0.00020 -0.00085
Cl2 0.04007 -0.03060 0.05276
Cl3 0.00154 -0.00094 -0.00139
Cl4 0.00046 -0.00003 0.00229
Cl5 0.00030 0.00020 -0.00106
Cl6 0.00068 -0.00035 0.00191
Cl7 0.00143 -0.00009 0.00042
Cl8 0.00145 -0.00174 0.00062
Cl9 -0.00087 0.00010 0.00129
Cl10 -0.00033 -0.00166 -0.00102
Cl11 -0.00186 0.00102 0.00138
Cl12 0.23643 0.00114 0.00526
Cl13 -0.00200 0.00012 -0.00230
Cl14 -0.00022 0.00100 0.00022
Cl15 -0.00032 0.00034 0.00060
Cl16 -0.00056 0.00043 0.00049
Cl17 -0.00014 0.00045 0.00160
Cl18 -0.00072 0.00041 0.00030
Cl19 -0.00057 0.00081 -0.00021
Cl20 -0.00055 0.00117 -0.00054
Cl21 0.00042 0.00057 0.00044
Cl22 -0.00347 -0.00086 -0.00328
Cl23 0.00075 0.00059 0.00059
Cl24 0.00132 0.00026 0.00080
Cl25 -0.00104 0.00020 0.00045
Cl26 -0.00027 0.00098 0.00024
Cl27 -0.00043 0.00067 -0.00042
Cl28 -0.00110 -0.00113 -0.00157
Cl29 -0.00061 0.00007 -0.00058
Cl30 0.00281 -0.00149 -0.00022
Cl31 0.00017 0.00044 0.00030
Cl32 0.00003 -0.00178 -0.00047
Cl33 -0.00433 0.00093 0.00007
Cl34 0.00065 0.00079 0.00129
Cl35 0.00003 0.00019 0.00010
Cl36 0.00077 0.00121 0.00026
Br1 0.03414 0.05385 0.00283
Br2 -0.00401 0.00106 0.00150
Br3 -0.00047 -0.00029 -0.00027
Br4 0.00097 -0.00046 0.00393
Br5 0.00147 0.00093 -0.00064
Br6 -0.00261 -0.00019 -0.00126
Br7 -0.00096 -0.00066 0.00030
Br8 0.03668 -0.02786 -0.04934

Ti1 moved by -0.01500 0.00000 0.00000; energy -82653.075178
Na1 -0.00009 -0.00061 -0.00036
Na2 -0.00015 0.00053 -0.00020
Al1 -0.00129 0.00079 -0.00071
Al2 -0.00029 -0.00112 -0.00061
Al3 0.00153 0.00009 -0.00042
Al4 -0.00121 -0.00122 0.00215
Al5 -0.00168 0.00037 -0.00177
Al6 0.00186 -0.00183 -0.00150
Ti1 0.32901 -0.00410 0.01235
Ti2 -0.00389 -0.00049 -0.00083
Ti3 -0.00357 -0.00307 -0.00026
Ti4 0.00127 -0.00134 0.00072
Ti5 -0.00427 0.00033 -0.00005
Ti6 -0.00298 0.00123 0.00436
Cl1 0.00036 0.00025 -0.00103
Cl2 -0.03977 0.03419 -0.05572
Cl3 -0.00087 0.00104 0.00014
Cl4 0.00150 -0.00079 0.00145
Cl5 0.00004 0.00008 -0.00103
Cl6 0.00085 -0.00055 0.00194
Cl7 0.00135 0.00051 -0.00090
Cl8 0.00103 -0.00151 0.00122
Cl9 -0.00030 0.00121 0.00218
Cl10 0.00012 -0.00169 -0.00084
Cl11 0.00013 -0.00084 0.00041
Cl12 -0.21732 -0.00189 -0.00595
Cl13 -0.00115 -0.00051 -0.00150
Cl14 0.00073 0.00196 0.00117
Cl15 -0.00027 0.00112 0.00030
Cl16 -0.00003 0.00102 -0.00067
Cl17 0.00045 0.00014 0.00164
Cl18 -0.00124 -0.00009 0.00009
Cl19 0.00004 0.00068 -0.00033
Cl20 -0.00064 0.00239 -0.00060
Cl21 0.00009 0.00051 0.00078
Cl22 -0.00225 -0.00037 -0.00438
Cl23 0.00027 0.00090 0.00074
Cl24 0.00146 0.00046 0.00044
Cl25 -0.00071 0.00048 -0.00119
Cl26 -0.00041 0.00097 0.00010
Cl27 0.00080 0.00020 -0.00108
Cl28 -0.00069 -0.00059 -0.00121
Cl29 0.00137 -0.00165 -0.00144
Cl30 -0.00048 -0.00139 -0.00027
Cl31 0.00004 0.00097 0.00077
Cl32 0.00080 -0.00038 -0.00050
Cl33 -0.00126 0.00028 -0.00214
Cl34 0.00137 0.00031 0.00019
Cl35 0.00063 0.00092 0.00083
Cl36 -0.00066 0.00141 -0.00037
Br1 -0.03319 -0.05560 -0.00237
Br2 0.00059 0.00067 0.00193
Br3 0.00042 -0.00105 0.00102
Br4 0.00551 0.00015 0.00319
Br5 0.00078 0.00051 -0.00075
Br6 0.00137 0.00065 -0.00100
Br7 -0.00017 -0.00120 0.00183
Br8 -0.03495 0.02654 0.04999

Ti1 moved by -0.00052 0.01499 0.00000; energy -82653.075310
Na1 0.00018 -0.00004 -0.00048
Na2 -0.00002 -0.00004 -0.00027
Al1 -0.00142 0.00216 -0.00106
Al2 0.00090 -0.00456 -0.00240
Al3 0.00121 0.00085 -0.00049
Al4 0.00086 -0.00406 0.00376
Al5 -0.00146 0.00178 -0.00180
Al6 0.00053 -0.00156 -0.00043
Ti1 0.01804 -0.31054 0.01538
Ti2 0.00069 -0.00216 -0.00359
Ti3 0.00105 0.00103 -0.00233
Ti4 -0.00107 0.00964 0.00023
Ti5 0.00153 0.00383 0.00127
Ti6 -0.00068 -0.00289 0.00442
Cl1 -0.00025 0.00082 -0.00074
Cl2 -0.03582 0.06914 -0.08775
Cl3 -0.00026 0.00075 -0.00063
Cl4 -0.00043 -0.00036 0.00317
Cl5 0.00005 -0.00013 -0.00091
Cl6 0.00079 -0.00087 0.00222
Cl7 0.00169 -0.00032 0.00062
Cl8 0.00105 -0.00127 0.00081
Cl9 -0.00126 -0.00074 0.00077
Cl10 0.00001 -0.00198 -0.00084
Cl11 -0.00061 -0.00027 0.00074
Cl12 -0.00469 0.01567 -0.00098
Cl13 -0.00098 -0.00092 -0.00126
Cl14 -0.00007 0.00352 0.00119
Cl15 0.00056 -0.00164 -0.00159
Cl16 -0.00102 0.00330 0.00064
Cl17 0.00050 -0.00048 0.00153
Cl18 -0.00127 -0.00054 0.00006
Cl19 -0.00003 0.00033 -0.00034
Cl20 0.00033 -0.00086 0.00192
Cl21 0.00022 0.00011 0.00060
Cl22 -0.00266 -0.00091 -0.00434
Cl23 0.00045 0.00087 0.00053
Cl24 0.00129 0.00087 0.00063
Cl25 -0.00127 0.00114 -0.00204
Cl26 -0.00029 0.00065 0.00020
Cl27 0.00021 0.00102 -0.00054
Cl28 -0.00109 -0.00024 -0.00143
Cl29 0.00057 -0.00080 -0.00135
Cl30 0.00101 -0.00186 -0.00025
Cl31 -0.00074 0.00208 -0.00093
Cl32 -0.00017 -0.00303 -0.00049
Cl33 -0.00114 0.00227 -0.00217
Cl34 0.00126 -0.00006 0.00018
Cl35 0.00013 0.00218 0.00131
Cl36 0.00000 0.00244 -0.00026
Br1 0.05242 0.17064 0.00641
Br2 -0.00049 0.00171 0.00085
Br3 0.00059 -0.00159 0.00197
Br4 0.00288 -0.00018 0.00395
Br5 -0.00084 -0.00337 -0.00094
Br6 -0.00150 0.00127 -0.00066
Br7 -0.00057 -0.00089 0.00091
Br8 -0.02892 0.04908 0.06694

Ti1 moved by 0.00052 -0.01499 0.00000; energy -82653.075275
Na1 0.00006 -0.00117 -0.00044
Na2 0.00068 0.00132 -0.00017
Al1 0.00050 -0.00142 0.00060
Al2 0.00008 0.00301 -0.00122
Al3 0.00064 -0.00086 -0.00021
Al4 -0.00296 0.00340 0.00198
Al5 -0.00070 -0.00191 -0.00312
Al6 -0.00123 0.00003 -0.00135
Ti1 -0.01219 0.32003 -0.01056
Ti2 0.00122 0.00020 0.00336
Ti3 -0.00122 -0.00544 -0.00128
Ti4 -0.00080 -0.01192 0.00056
Ti5 -0.00119 -0.00052 -0.00026
Ti6 0.00260 0.00262 -0.00206
Cl1 0.00009 -0.00037 -0.00114
Cl2 0.03387 -0.06583 0.08265
Cl3 0.00091 -0.00064 -0.00060
Cl4 0.00241 -0.00048 0.00054
Cl5 0.00028 0.00041 -0.00119
Cl6 0.00074 -0.00004 0.00163
Cl7 0.00109 0.00075 -0.00111
Cl8 0.00143 -0.00197 0.00104
Cl9 0.00010 0.00207 0.00272
Cl10 -0.00021 -0.00136 -0.00101
Cl11 -0.00111 0.00045 0.00104
Cl12 0.00661 -0.01683 -0.00022
Cl13 -0.00216 0.00052 -0.00252
Cl14 0.00059 -0.00065 0.00021
Cl15 -0.00116 0.00314 0.00248
Cl16 0.00045 -0.00187 -0.00086
Cl17 -0.00018 0.00106 0.00172
Cl18 -0.00069 0.00086 0.00033
Cl19 -0.00049 0.00117 -0.00021
Cl20 -0.00153 0.00448 -0.00307
Cl21 0.00029 0.00097 0.00062
Cl22 -0.00306 -0.00026 -0.00327
Cl23 0.00056 0.00063 0.00081
Cl24 0.00150 -0.00016 0.00061
Cl25 -0.00048 -0.00046 0.00128
Cl26 -0.00039 0.00130 0.00014
Cl27 0.00018 -0.00024 -0.00104
Cl28 -0.00069 -0.00148 -0.00134
Cl29 0.00023 -0.00082 -0.00069
Cl30 0.00126 -0.00101 -0.00024
Cl31 0.00096 -0.00067 0.00204
Cl32 0.00101 0.00091 -0.00047
Cl33 -0.00447 -0.00110 0.00010
Cl34 0.00077 0.00115 0.00129
Cl35 0.00054 -0.00108 -0.00038
Cl36 0.00010 0.00017 0.00015
Br1 -0.05664 -0.18229 -0.00642
Br2 -0.00294 -0.00002 0.00260
Br3 -0.00063 0.00023 -0.00121
Br4 0.00364 -0.00009 0.00314
Br5 0.00307 0.00477 -0.00046
Br6 0.00025 -0.00077 -0.00158
Br7 -0.00057 -0.00096 0.00124
Br8 0.02897 -0.05098 -0.06527

Ti1 moved by -0.00124 -0.00163 0.01486; energy -82653.075244
Na1 0.00017 -0.00059 0.00076
Na2 0.00078 0.00039 0.00156
Al1 0.00056 -0.00112 0.00374
Al2 -0.00079 -0.00215 0.00470
Al3 0.00123 -0.00031 0.00137
Al4 -0.00223 0.00149 0.00811
Al5 -0.00165 0.00067 0.00098
Al6 0.00092 -0.00004 0.00412
Ti1 0.01996 0.04006 -0.32046
Ti2 0.00136 -0.00403 -0.00168
Ti3 -0.00044 -0.00585 -0.00162
Ti4 -0.00108 -0.00237 -0.00072
Ti5 0.00043 0.00268 -0.00314
Ti6 0.00045 0.00241 0.00177
Cl1 0.00075 0.00052 -0.00215
Cl2 0.05279 -0.08157 0.15497
Cl3 -0.00006 -0.00027 -0.00260
Cl4 0.00036 0.00026 0.00351
Cl5 0.00004 0.00030 -0.00153
Cl6 0.00105 0.00041 0.00006
Cl7 0.00089 0.00097 -0.00174
Cl8 0.00071 -0.00108 -0.00110
Cl9 0.00023 0.00204 0.00288
Cl10 -0.00059 -0.00186 -0.00216
Cl11 -0.00175 0.00105 0.00149
Cl12 -0.01360 -0.00250 0.01677
Cl13 -0.00264 0.00097 -0.00365
Cl14 0.00051 0.00356 0.00099
Cl15 -0.00057 0.00119 0.00148
Cl16 0.00035 0.00102 -0.00241
Cl17 0.00004 0.00051 0.00097
Cl18 -0.00114 -0.00017 -0.00025
Cl19 0.00009 0.00064 -0.00093
Cl20 -0.00066 0.00192 -0.00022
Cl21 0.00031 0.00039 0.00009
Cl22 -0.00262 0.00014 -0.00140
Cl23 0.00019 0.00009 -0.00025
Cl24 0.00196 0.00159 -0.00217
Cl25 -0.00081 0.00024 -0.00075
Cl26 -0.00056 0.00122 -0.00077
Cl27 -0.00009 -0.00066 -0.00148
Cl28 -0.00125 -0.00159 -0.00284
Cl29 0.00092 -0.00147 -0.00109
Cl30 0.00129 -0.00141 0.00000
Cl31 -0.00008 0.00010 -0.00095
Cl32 0.00013 -0.00222 -0.00031
Cl33 -0.00292 0.00022 -0.00076
Cl34 0.00169 -0.00023 -0.00094
Cl35 0.00036 -0.00077 -0.00159
Cl36 -0.00025 0.00158 -0.00108
Br1 -0.00612 -0.01785 0.01458
Br2 -0.00170 0.00037 0.00206
Br3 -0.00020 -0.00044 0.00006
Br4 0.00367 -0.00039 0.00280
Br5 0.00148 0.00117 -0.00131
Br6 -0.00123 0.00114 -0.00085
Br7 0.00031 -0.00180 0.00233
Br8 -0.05097 0.06140 0.13266

Ti1 moved by 0.00124 0.00163 -0.01486; energy -82653.075178
Na1 0.00007 -0.00061 -0.00167
Na2 -0.00013 0.00087 -0.00201
Al1 -0.00150 0.00189 -0.00420
Al2 0.00176 0.00056 -0.00829
Al3 0.00063 0.00028 -0.00208
Al4 0.00015 -0.00222 -0.00238
Al5 -0.00051 -0.00079 -0.00590
Al6 -0.00160 -0.00146 -0.00587
Ti1 -0.01357 -0.05280 0.32586
Ti2 0.00054 0.00203 0.00138
Ti3 0.00027 0.00149 -0.00196
Ti4 -0.00083 0.00016 0.00150
Ti5 -0.00014 0.00068 0.00414
Ti6 0.00147 -0.00276 0.00066
Cl1 -0.00090 -0.00007 0.00026
Cl2 -0.05770 0.09059 -0.16492
Cl3 0.00070 0.00038 0.00136
Cl4 0.00157 -0.00109 0.00026
Cl5 0.00029 -0.00001 -0.00056
Cl6 0.00047 -0.00132 0.00379
Cl7 0.00189 -0.00054 0.00125
Cl8 0.00176 -0.00216 0.00294
Cl9 -0.00140 -0.00074 0.00059
Cl10 0.00039 -0.00149 0.00031
Cl11 0.00004 -0.00088 0.00028
Cl12 0.01560 0.00187 -0.01783
Cl13 -0.00049 -0.00138 -0.00013
Cl14 0.00000 -0.00064 0.00042
Cl15 -0.00002 0.00028 -0.00059
Cl16 -0.00091 0.00044 0.00219
Cl17 0.00028 0.00006 0.00227
Cl18 -0.00083 0.00048 0.00064
Cl19 -0.00062 0.00085 0.00038
Cl20 -0.00052 0.00165 -0.00091
Cl21 0.00019 0.00069 0.00115
Cl22 -0.00307 -0.00133 -0.00623
Cl23 0.00082 0.00139 0.00159
Cl24 0.00083 -0.00086 0.00340
Cl25 -0.00096 0.00046 -0.00004
Cl26 -0.00012 0.00073 0.00112
Cl27 0.00046 0.00146 -0.00010
Cl28 -0.00052 -0.00011 0.00007
Cl29 -0.00013 -0.00013 -0.00096
Cl30 0.00100 -0.00147 -0.00049
Cl31 0.00029 0.00134 0.00204
Cl32 0.00071 0.00008 -0.00065
Cl33 -0.00264 0.00098 -0.00134
Cl34 0.00034 0.00132 0.00241
Cl35 0.00032 0.00191 0.00255
Cl36 0.00034 0.00104 0.00094
Br1 0.00636 0.01785 -0.01430
Br2 -0.00169 0.00133 0.00139
Br3 0.00016 -0.00093 0.00073
Br4 0.00285 0.00012 0.00430
Br5 0.00074 0.00018 -0.00009
Br6 0.00001 -0.00064 -0.00139
Br7 -0.00142 -0.00008 -0.00016
Br8 0.04888 -0.05885 -0.12719

Ti2 moved by 0.01500 0.00000 0.00000; energy -82653.075374
Na1 -0.00030 -0.00063 -0.00050
Na2 -0.00069 0.00067 -0.00030
Al1 -0.00012 0.00030 -0.00006
Al2 0.00266 -0.00016 -0.00132
Al3 0.00128 0.00222 -0.00275
Al4 -0.00001 0.00027 0.00354
Al5 0.00063 0.00012 -0.00237
Al6 0.00119 -0.00191 -0.00309
Ti1 0.00377 -0.00066 0.00244
Ti2 -0.30318 -0.00323 0.00681
Ti3 -0.00122 -0.00307 -0.00251
Ti4 0.00419 0.00060 0.00137
Ti5 -0.00158 0.00139 0.00044
Ti6 -0.00394 -0.00064 0.00015
Cl1 -0.00089 -0.00004 -0.00134
Cl2 -0.00055 0.00175 -0.00141
Cl3 -0.00045 0.00067 0.00087
Cl4 0.04014 -0.03289 -0.05484
Cl5 0.00103 -0.00080 0.00010
Cl6 0.00053 -0.00045 0.00187
Cl7 0.00152 0.00007 0.00007
Cl8 0.00122 -0.00160 0.00160
Cl9 -0.00001 0.00137 0.00234
Cl10 -0.00017 -0.00167 -0.00103
Cl11 -0.00091 0.00018 0.00097
Cl12 -0.00128 0.00011 -0.00120
Cl13 -0.00166 -0.00017 -0.00197
Cl14 0.03475 0.06205 0.00123
Cl15 -0.00111 0.00033 0.00097
Cl16 -0.00076 0.00086 0.00023
Cl17 0.00008 0.00032 0.00155
Cl18 -0.00183 -0.00040 0.00025
Cl19 -0.00101 0.00100 -0.00050
Cl20 -0.00126 0.00212 -0.00139
Cl21 0.00131 0.00018 0.00180
Cl22 -0.00288 -0.00086 -0.00379
Cl23 0.00046 0.00143 0.00101
Cl24 0.00107 0.00027 0.00059
Cl25 -0.00070 0.00028 -0.00014
Cl26 -0.00016 0.00051 0.00086
Cl27 0.00093 0.00108 0.00023
Cl28 -0.00136 -0.00128 -0.00204
Cl29 0.00117 -0.00161 -0.00065
Cl30 -0.00136 -0.00250 -0.00076
Cl31 -0.00019 0.00075 0.00029
Cl32 0.00077 -0.00030 -0.00047
Cl33 0.00051 0.00152 -0.00166
Cl34 0.00069 0.00057 0.00085
Cl35 0.00029 0.00036 0.00028
Cl36 -0.00075 0.00105 0.00006
Br1 0.00009 -0.00136 -0.00039
Br2 0.18716 0.00624 -0.00282
Br3 0.03818 -0.03279 0.05363
Br4 0.00372 0.00007 0.00329
Br5 0.00073 -0.00018 -0.00077
Br6 0.00056 0.00023 -0.00113
Br7 -0.00052 -0.00115 0.00117
Br8 0.00013 -0.00059 0.00027

Ti2 moved by -0.01500 0.00000 0.00000; energy -82653.075267
Na1 0.00054 -0.00057 -0.00041
Na2 0.00137 0.00060 -0.00014
Al1 -0.00082 0.00046 -0.00039
Al2 -0.00174 -0.00140 -0.00225
Al3 0.00057 -0.00227 0.00208
Al4 -0.00211 -0.00099 0.00219
Al5 -0.00283 -0.00025 -0.00255
Al6 -0.00189 0.00042 0.00135
Ti1 -0.00596 -0.00047 0.00083
Ti2 0.32077 0.00239 -0.00751
Ti3 0.00107 -0.00129 -0.00107
Ti4 -0.00614 -0.00292 -0.00065
Ti5 0.00193 0.00197 0.00058
Ti6 0.00594 0.00030 0.00224
Cl1 0.00075 0.00050 -0.00055
Cl2 0.00000 0.00128 -0.00063
Cl3 0.00112 -0.00058 -0.00213
Cl4 -0.03896 0.03144 0.05754
Cl5 -0.00070 0.00110 -0.00223
Cl6 0.00100 -0.00046 0.00198
Cl7 0.00126 0.00036 -0.00056
Cl8 0.00125 -0.00164 0.00023
Cl9 -0.00117 -0.00008 0.00112
Cl10 -0.00003 -0.00168 -0.00082
Cl11 -0.00081 0.00000 0.00081
Cl12 0.00433 -0.00105 0.00008
Cl13 -0.00147 -0.00023 -0.00182
Cl14 -0.03521 -0.05848 0.00019
Cl15 0.00052 0.00118 -0.00004
Cl16 0.00021 0.00056 -0.00048
Cl17 0.00024 0.00025 0.00170
Cl18 -0.00013 0.00073 0.00014
Cl19 0.00050 0.00049 -0.00004
Cl20 0.00008 0.00146 0.00026
Cl21 -0.00081 0.00091 -0.00059
Cl22 -0.00284 -0.00032 -0.00384
Cl23 0.00055 0.00005 0.00032
Cl24 0.00173 0.00045 0.00064
Cl25 -0.00106 0.00042 -0.00064
Cl26 -0.00052 0.00145 -0.00053
Cl27 -0.00057 -0.00028 -0.00180
Cl28 -0.00041 -0.00042 -0.00071
Cl29 -0.00040 0.00002 -0.00140
Cl30 0.00367 -0.00035 0.00030
Cl31 0.00041 0.00066 0.00080
Cl32 0.00006 -0.00185 -0.00049
Cl33 -0.00614 -0.00035 -0.00039
Cl34 0.00135 0.00052 0.00061
Cl35 0.00038 0.00076 0.00066
Cl36 0.00085 0.00156 -0.00018
Br1 0.00011 0.00039 0.00091
Br2 -0.20394 -0.00505 0.00660
Br3 -0.03884 0.03076 -0.05177
Br4 0.00279 -0.00034 0.00380
Br5 0.00151 0.00163 -0.00063
Br6 -0.00180 0.00027 -0.00111
Br7 -0.00061 -0.00070 0.00098
Br8 0.00098 -0.00130 -0.00066

Ti2 moved by -0.00052 0.01499 0.00000; energy -82653.075031
Na1 0.00028 0.00016 -0.00043
Na2 0.00037 -0.00070 -0.00026
Al1 -0.00030 0.00157 0.00007
Al2 0.00233 -0.00370 -0.00001
Al3 0.00198 -0.00115 -0.00227
Al4 -0.00233 -0.00274 0.00186
Al5 -0.00205 0.00200 -0.00255
Al6 -0.00091 0.00180 0.00258
Ti1 -0.00180 -0.00183 -0.00165
Ti2 0.00482 -0.35181 -0.00874
Ti3 0.00084 0.00055 -0.00094
Ti4 0.00015 0.00102 0.00183
Ti5 0.00008 0.01164 0.00012
Ti6 0.00068 -0.00793 0.00065
Cl1 -0.00084 0.00200 -0.00170
Cl2 0.00011 0.00058 0.00039
Cl3 0.00075 -0.00106 -0.00263
Cl4 -0.03152 0.06076 0.07743
Cl5 -0.00052 0.00119 -0.00058
Cl6 0.00084 -0.00090 0.00229
Cl7 0.00136 0.00016 -0.00037
Cl8 0.00114 -0.00157 -0.00012
Cl9 -0.00140 -0.00071 0.00078
Cl10 -0.00030 -0.00221 -0.00124
Cl11 -0.00037 -0.00047 0.00074
Cl12 0.00303 0.00011 -0.00093
Cl13 -0.00152 -0.00048 -0.00190
Cl14 0.06068 0.21675 0.00173
Cl15 0.00032 0.00040 -0.00051
Cl16 -0.00010 0.00272 -0.00065
Cl17 0.00029 -0.00015 0.00150
Cl18 -0.00102 -0.00009 0.00026
Cl19 0.00014 0.00026 -0.00025
Cl20 -0.00045 0.00202 -0.00087
Cl21 -0.00057 0.00088 0.00137
Cl22 -0.00218 -0.00260 -0.00534
Cl23 0.00038 -0.00058 0.00013
Cl24 0.00136 0.00116 -0.00017
Cl25 -0.00081 0.00050 -0.00013
Cl26 -0.00030 0.00087 0.00078
Cl27 0.00200 0.00466 0.00146
Cl28 -0.00012 0.00034 -0.00002
Cl29 -0.00107 0.00088 -0.00150
Cl30 -0.00002 -0.00072 0.00000
Cl31 0.00037 0.00104 0.00083
Cl32 -0.00138 -0.00619 -0.00038
Cl33 -0.00267 0.00155 -0.00212
Cl34 0.00117 -0.00021 0.00037
Cl35 0.00020 0.00136 0.00071
Cl36 0.00041 0.00138 -0.00046
Br1 -0.00018 0.00115 0.00046
Br2 -0.00187 0.01590 0.00178
Br3 -0.03212 0.05505 -0.06792
Br4 0.00267 -0.00054 0.00395
Br5 0.00062 -0.00096 -0.00081
Br6 -0.00055 0.00005 -0.00109
Br7 0.00041 -0.00263 0.00317
Br8 -0.00050 -0.00046 0.00126

Ti2 moved by 0.00052 -0.01499 0.00000; energy -82653.075127
Na1 -0.00004 -0.00135 -0.00048
Na2 0.00029 0.00195 -0.00018
Al1 -0.00062 -0.00081 -0.00051
Al2 -0.00131 0.00206 -0.00362
Al3 -0.00013 0.00118 0.00157
Al4 0.00024 0.00202 0.00388
Al5 -0.00009 -0.00209 -0.00237
Al6 0.00021 -0.00330 -0.00431
Ti1 -0.00037 0.00056 0.00488
Ti2 -0.01130 0.33645 0.00870
Ti3 -0.00101 -0.00491 -0.00266
Ti4 -0.00208 -0.00324 -0.00103
Ti5 0.00020 -0.00827 0.00089
Ti6 0.00120 0.00748 0.00171
Cl1 0.00065 -0.00153 -0.00021
Cl2 -0.00067 0.00246 -0.00244
Cl3 -0.00009 0.00116 0.00137
Cl4 0.03475 -0.06169 -0.07636
Cl5 0.00085 -0.00092 -0.00150
Cl6 0.00069 -0.00002 0.00156
Cl7 0.00142 0.00027 -0.00011
Cl8 0.00133 -0.00167 0.00195
Cl9 0.00023 0.00203 0.00270
Cl10 0.00009 -0.00115 -0.00062
Cl11 -0.00134 0.00064 0.00104
Cl12 0.00004 -0.00101 -0.00021
Cl13 -0.00162 0.00008 -0.00188
Cl14 -0.05516 -0.20039 -0.00026
Cl15 -0.00090 0.00106 0.00138
Cl16 -0.00050 -0.00124 0.00046
Cl17 0.00003 0.00072 0.00174
Cl18 -0.00095 0.00039 0.00013
Cl19 -0.00067 0.00123 -0.00030
Cl20 -0.00073 0.00156 -0.00027
Cl21 0.00108 0.00018 -0.00015
Cl22 -0.00354 0.00140 -0.00228
Cl23 0.00063 0.00206 0.00120
Cl24 0.00143 -0.00044 0.00141
Cl25 -0.00095 0.00020 -0.00064
Cl26 -0.00038 0.00107 -0.00043
Cl27 -0.00160 -0.00380 -0.00295
Cl28 -0.00166 -0.00204 -0.00273
Cl29 0.00185 -0.00247 -0.00055
Cl30 0.00233 -0.00217 -0.00049
Cl31 -0.00016 0.00038 0.00026
Cl32 0.00222 0.00407 -0.00058
Cl33 -0.00289 -0.00035 0.00002
Cl34 0.00085 0.00129 0.00110
Cl35 0.00047 -0.00023 0.00023
Cl36 -0.00031 0.00125 0.00034
Br1 0.00037 -0.00200 0.00004
Br2 -0.00065 -0.01388 0.00165
Br3 0.03334 -0.05662 0.07109
Br4 0.00385 0.00027 0.00314
Br5 0.00161 0.00238 -0.00059
Br6 -0.00064 0.00045 -0.00115
Br7 -0.00153 0.00074 -0.00101
Br8 0.00158 -0.00141 -0.00161

Ti2 moved by -0.00124 -0.00163 0.01486; energy -82653.075245
Na1 -0.00015 -0.00126 0.00083
Na2 -0.00037 0.00135 0.00269
Al1 -0.00089 0.00017 0.00232
Al2 0.00318 0.00210 0.00070
Al3 -0.00043 -0.00241 0.00303
Al4 -0.00009 0.00048 0.00803
Al5 0.00117 -0.00348 -0.00187
Al6 -0.00008 -0.00015 0.00064
Ti1 -0.00072 -0.00389 0.00010
Ti2 0.02993 0.03377 -0.31867
Ti3 0.00140 0.00011 0.00141
Ti4 -0.00091 -0.00069 -0.00355
Ti5 0.00021 0.00013 -0.00143
Ti6 0.00286 -0.00370 0.01176
Cl1 -0.00123 -0.00086 -0.00116
Cl2 -0.00046 0.00187 -0.00153
Cl3 0.00043 -0.00045 -0.00106
Cl4 -0.05397 0.07030 0.14684
Cl5 0.00116 0.00088 -0.00164
Cl6 0.00076 0.00041 0.00067
Cl7 0.00097 0.00088 -0.00187
Cl8 0.00113 -0.00162 0.00003
Cl9 -0.00182 -0.00123 0.00017
Cl10 -0.00022 -0.00176 -0.00171
Cl11 -0.00029 -0.00044 0.00058
Cl12 0.00149 -0.00068 -0.00020
Cl13 -0.00173 0.00005 -0.00270
Cl14 -0.00892 -0.02696 0.01743
Cl15 -0.00033 0.00174 0.00310
Cl16 -0.00149 -0.00107 -0.00050
Cl17 0.00044 0.00005 0.00077
Cl18 -0.00099 0.00099 0.00015
Cl19 -0.00111 0.00193 -0.00092
Cl20 0.00041 0.00078 0.00074
Cl21 0.00153 0.00128 0.00001
Cl22 -0.00334 0.00011 -0.00249
Cl23 0.00038 0.00058 0.00043
Cl24 0.00135 0.00076 -0.00083
Cl25 -0.00182 0.00192 -0.00392
Cl26 -0.00072 0.00192 -0.00173
Cl27 -0.00031 0.00064 -0.00213
Cl28 -0.00195 -0.00186 -0.00389
Cl29 0.00078 -0.00089 -0.00258
Cl30 0.00015 -0.00078 0.00010
Cl31 -0.00058 0.00126 -0.00123
Cl32 0.00067 -0.00020 -0.00052
Cl33 -0.00286 0.00150 -0.00258
Cl34 0.00065 0.00143 0.00144
Cl35 0.00075 -0.00006 -0.00090
Cl36 -0.00056 0.00054 -0.00037
Br1 -0.00002 0.00148 0.00061
Br2 -0.02112 -0.00149 0.01631
Br3 0.05458 -0.07457 0.13591
Br4 0.00293 -0.00041 0.00375
Br5 0.00111 0.00032 -0.00064
Br6 -0.00050 0.00027 -0.00102
Br7 -0.00045 -0.00094 0.00165
Br8 -0.00005 -0.00013 0.00144

Ti2 moved by 0.00124 0.00163 -0.01486; energy -82653.075247
Na1 0.00039 0.00005 -0.00175
Na2 0.00103 -0.00006 -0.00313
Al1 -0.00003 0.00057 -0.00277
Al2 -0.00216 -0.00367 -0.00436
Al3 0.00226 0.00236 -0.00374
Al4 -0.00197 -0.00115 -0.00227
Al5 -0.00332 0.00334 -0.00307
Al6 -0.00062 -0.00137 -0.00243
Ti1 -0.00144 0.00268 0.00322
Ti2 -0.03638 -0.02461 0.31911
Ti3 -0.00159 -0.00451 -0.00499
Ti4 -0.00099 -0.00159 0.00436
Ti5 0.00010 0.00317 0.00245
Ti6 -0.00096 0.00340 -0.00947
Cl1 0.00103 0.00130 -0.00072
Cl2 -0.00011 0.00119 -0.00055
Cl3 0.00022 0.00057 -0.00016
Cl4 0.05964 -0.07655 -0.14994
Cl5 -0.00080 -0.00058 -0.00045
Cl6 0.00077 -0.00131 0.00318
Cl7 0.00180 -0.00044 0.00138
Cl8 0.00135 -0.00163 0.00183
Cl9 0.00066 0.00256 0.00331
Cl10 0.00001 -0.00159 -0.00014
Cl11 -0.00142 0.00062 0.00119
Cl12 0.00155 -0.00023 -0.00095
Cl13 -0.00141 -0.00045 -0.00109
Cl14 0.00944 0.02900 -0.01571
Cl15 -0.00029 -0.00027 -0.00221
Cl16 0.00089 0.00252 0.00032
Cl17 -0.00012 0.00054 0.00247
Cl18 -0.00098 -0.00067 0.00025
Cl19 0.00057 -0.00043 0.00038
Cl20 -0.00161 0.00281 -0.00191
Cl21 -0.00102 -0.00019 0.00123
Cl22 -0.00238 -0.00128 -0.00513
Cl23 0.00064 0.00091 0.00091
Cl24 0.00143 -0.00005 0.00208
Cl25 0.00007 -0.00124 0.00316
Cl26 0.00004 0.00004 0.00207
Cl27 0.00067 0.00014 0.00059
Cl28 0.00015 0.00013 0.00109
Cl29 0.00001 -0.00072 0.00056
Cl30 0.00214 -0.00210 -0.00059
Cl31 0.00079 0.00016 0.00231
Cl32 0.00018 -0.00188 -0.00044
Cl33 -0.00270 -0.00032 0.00052
Cl34 0.00138 -0.00033 0.00004
Cl35 -0.00009 0.00117 0.00183
Cl36 0.00065 0.00207 0.00025
Br1 0.00023 -0.00240 -0.00012
Br2 0.01850 0.00298 -0.01308
Br3 -0.05076 0.06854 -0.12902
Br4 0.00360 0.00015 0.00333
Br5 0.00112 0.00112 -0.00076
Br6 -0.00071 0.00023 -0.00123
Br7 -0.00068 -0.00091 0.00050
Br8 0.00117 -0.00174 -0.00183

Ti3 moved by 0.01500 0.00000 0.00000; energy -82653.075082
Na1 -0.00400 -0.00126 0.00141
Na2 -0.00035 0.00023 -0.00114
Al1 0.00854 0.00006 -0.00300
Al2 0.00118 -0.00033 -0.00239
Al3 0.00161 -0.00097 0.00113
Al4 0.00117 -0.00227 0.00169
Al5 -0.00020 -0.00030 -0.00231
Al6 0.00000 0.00131 -0.00099
Ti1 0.00242 0.00064 0.00171
Ti2 -0.00019 -0.00012 0.00138
Ti3 -0.34350 0.00644 -0.00722
Ti4 0.00247 -0.00230 0.00024
Ti5 -0.00446 0.00115 0.00177
Ti6 -0.00155 -0.00035 0.00102
Cl1 -0.00042 0.00019 -0.00069
Cl2 -0.00079 0.00160 -0.00155
Cl3 0.00034 -0.00024 -0.00061
Cl4 0.00153 -0.00109 0.00056
Cl5 0.00022 0.00077 -0.00119
Cl6 -0.00015 -0.00051 0.00227
Cl7 0.04741 -0.02772 0.05511
Cl8 0.00182 -0.00267 0.00142
Cl9 0.05084 0.06208 0.05278
Cl10 -0.00116 -0.00223 0.00045
Cl11 0.12971 -0.10443 -0.03739
Cl12 -0.00080 -0.00127 -0.00014
Cl13 -0.00504 0.00090 -0.00269
Cl14 0.00018 0.00110 0.00067
Cl15 -0.00051 0.00088 0.00065
Cl16 -0.00044 0.00071 0.00007
Cl17 -0.00160 -0.00025 0.00399
Cl18 -0.00132 0.00023 0.00007
Cl19 -0.00055 0.00072 -0.00007
Cl20 -0.00134 0.00238 -0.00129
Cl21 0.00022 0.00065 0.00030
Cl22 -0.00116 -0.00147 -0.00530
Cl23 0.00033 -0.00039 -0.00014
Cl24 0.00084 0.00018 0.00125
Cl25 -0.00044 0.00019 -0.00001
Cl26 -0.00082 0.00200 -0.00117
Cl27 0.00065 0.00094 -0.00038
Cl28 -0.00086 -0.00027 -0.00077
Cl29 0.00107 -0.00129 -0.00119
Cl30 -0.00013 -0.00112 0.00026
Cl31 -0.00050 0.00113 0.00036
Cl32 0.00075 0.00024 -0.00103
Cl33 -0.00205 0.00098 -0.00140
Cl34 0.00086 0.00063 0.00073
Cl35 -0.00082 0.00195 0.00104
Cl36 -0.00025 0.00084 0.00002
Br1 -0.00021 -0.00128 0.00024
Br2 -0.00099 0.00088 0.00173
Br3 -0.00011 -0.00058 0.00019
Br4 0.11955 0.06363 -0.06096
Br5 0.00086 0.00071 -0.00027
Br6 0.00212 0.00024 -0.00048
Br7 -0.00044 -0.00101 0.00109
Br8 0.00038 -0.00086 0.00012

Ti3 moved by -0.01500 0.00000 0.00000; energy -82653.075085
Na1 0.00420 0.00005 -0.00231
Na2 0.00101 0.00104 0.00069
Al1 -0.00944 0.00070 0.00246
Al2 -0.00020 -0.00126 -0.00124
Al3 0.00026 0.00095 -0.00182
Al4 -0.00325 0.00156 0.00406
Al5 -0.00196 0.00018 -0.00262
Al6 -0.00069 -0.00281 -0.00077
Ti1 -0.00458 -0.00188 0.00157
Ti2 0.00210 -0.00189 -0.00164
Ti3 0.34344 -0.00233 0.00193
Ti4 -0.00441 0.00005 0.00056
Ti5 0.00478 0.00226 -0.00074
Ti6 0.00347 -0.00002 0.00133
Cl1 0.00026 0.00026 -0.00120
Cl2 0.00022 0.00146 -0.00053
Cl3 0.00031 0.00035 -0.00062
Cl4 0.00043 0.00026 0.00320
Cl5 0.00012 -0.00049 -0.00090
Cl6 0.00167 -0.00040 0.00160
Cl7 -0.04449 0.02865 -0.05699
Cl8 0.00066 -0.00057 0.00044
Cl9 -0.05216 -0.05949 -0.04801
Cl10 0.00096 -0.00112 -0.00228
Cl11 -0.12680 0.09851 0.03704
Cl12 0.00384 0.00037 -0.00101
Cl13 0.00189 -0.00133 -0.00105
Cl14 0.00033 0.00181 0.00073
Cl15 -0.00007 0.00059 0.00023
Cl16 -0.00014 0.00075 -0.00027
Cl17 0.00188 0.00078 -0.00068
Cl18 -0.00065 0.00009 0.00032
Cl19 0.00002 0.00077 -0.00047
Cl20 0.00016 0.00119 0.00014
Cl21 0.00028 0.00043 0.00092
Cl22 -0.00456 0.00028 -0.00238
Cl23 0.00068 0.00187 0.00147
Cl24 0.00194 0.00054 -0.00001
Cl25 -0.00131 0.00051 -0.00076
Cl26 0.00014 -0.00005 0.00150
Cl27 -0.00028 -0.00012 -0.00117
Cl28 -0.00092 -0.00145 -0.00200
Cl29 -0.00030 -0.00030 -0.00085
Cl30 0.00243 -0.00177 -0.00077
Cl31 0.00071 0.00029 0.00073
Cl32 0.00009 -0.00241 0.00007
Cl33 -0.00353 0.00021 -0.00069
Cl34 0.00117 0.00046 0.00074
Cl35 0.00148 -0.00082 -0.00010
Cl36 0.00034 0.00177 -0.00014
Br1 0.00043 0.00040 0.00025
Br2 -0.00241 0.00082 0.00171
Br3 0.00006 -0.00078 0.00059
Br4 -0.11773 -0.06802 0.07199
Br5 0.00139 0.00070 -0.00114
Br6 -0.00335 0.00025 -0.00177
Br7 -0.00068 -0.00085 0.00106
Br8 0.00072 -0.00101 -0.00050

Ti3 moved by -0.00052 0.01499 0.00000; energy -82653.075019
Na1 0.00248 -0.00039 -0.00427
Na2 0.00062 0.00184 0.00075
Al1 -0.00077 -0.01014 0.00195
Al2 0.00024 -0.00050 -0.00097
Al3 0.00043 0.00156 -0.00207
Al4 -0.00253 0.00346 0.00394
Al5 -0.00101 -0.00012 -0.00363
Al6 0.00009 -0.00431 0.00094
Ti1 -0.00031 0.00262 -0.00165
Ti2 0.00010 0.00167 0.00239
Ti3 0.01289 -0.34978 -0.02703
Ti4 -0.00243 -0.00407 0.00258
Ti5 -0.00054 -0.00563 -0.00335
Ti6 0.00048 0.00778 0.00191
Cl1 0.00014 0.00012 -0.00121
Cl2 0.00039 0.00017 0.00132
Cl3 0.00033 0.00029 -0.00112
Cl4 0.00191 -0.00159 -0.00017
Cl5 0.00008 -0.00085 -0.00098
Cl6 0.00068 0.00022 0.00210
Cl7 -0.03243 0.04831 -0.06456
Cl8 0.00052 0.00000 -0.00082
Cl9 0.06028 0.12888 0.09444
Cl10 0.00015 0.00077 -0.00198
Cl11 -0.10360 0.11415 0.03661
Cl12 0.00106 -0.00064 -0.00048
Cl13 -0.00002 0.00301 -0.00400
Cl14 -0.00015 0.00002 0.00068
Cl15 -0.00005 0.00034 -0.00032
Cl16 -0.00018 0.00045 -0.00041
Cl17 -0.00307 0.00386 0.00336
Cl18 -0.00081 0.00008 0.00039
Cl19 -0.00035 0.00084 0.00002
Cl20 -0.00159 0.00229 -0.00192
Cl21 0.00025 0.00044 0.00100
Cl22 -0.00422 0.00189 0.00043
Cl23 0.00069 0.00264 0.00160
Cl24 0.00162 0.00025 0.00021
Cl25 -0.00042 -0.00082 0.00080
Cl26 0.00018 0.00011 0.00140
Cl27 -0.00114 -0.00230 -0.00261
Cl28 -0.00114 -0.00203 -0.00207
Cl29 0.00261 -0.00345 -0.00188
Cl30 0.00313 -0.00092 -0.00003
Cl31 0.00061 -0.00040 0.00085
Cl32 0.00159 0.00311 -0.00132
Cl33 -0.00381 -0.00043 -0.00040
Cl34 0.00094 0.00082 0.00112
Cl35 0.00130 -0.00127 -0.00018
Cl36 -0.00006 0.00154 -0.00030
Br1 -0.00040 -0.00209 0.00026
Br2 -0.00120 0.00082 0.00174
Br3 -0.00015 -0.00054 0.00006
Br4 0.06582 0.05599 -0.03413
Br5 0.00102 0.00320 -0.00079
Br6 -0.00012 0.00027 -0.00050
Br7 -0.00041 -0.00099 0.00164
Br8 0.00024 -0.00058 0.00055

Ti3 moved by 0.00052 -0.01499 0.00000; energy -82653.075086
Na1 -0.00228 -0.00084 0.00338
Na2 0.00005 -0.00057 -0.00120
Al1 -0.00013 0.01085 -0.00240
Al2 0.00075 -0.00108 -0.00266
Al3 0.00142 -0.00159 0.00139
Al4 0.00045 -0.00417 0.00180
Al5 -0.00114 -0.00001 -0.00127
Al6 -0.00079 0.00283 -0.00272
Ti1 -0.00184 -0.00382 0.00490
Ti2 0.00179 -0.00366 -0.00262
Ti3 -0.01991 0.34482 0.02092
Ti4 0.00048 0.00177 -0.00180
Ti5 0.00081 0.00901 0.00439
Ti6 0.00142 -0.00812 0.00044
Cl1 -0.00031 0.00033 -0.00068
Cl2 -0.00096 0.00288 -0.00337
Cl3 0.00033 -0.00019 -0.00011
Cl4 0.00006 0.00074 0.00388
Cl5 0.00026 0.00114 -0.00112
Cl6 0.00084 -0.00112 0.00175
Cl7 0.03450 -0.04781 0.06224
Cl8 0.00196 -0.00326 0.00269
Cl9 -0.05787 -0.12317 -0.08585
Cl10 -0.00036 -0.00412 0.00013
Cl11 0.10773 -0.11760 -0.03679
Cl12 0.00197 -0.00028 -0.00065
Cl13 -0.00312 -0.00340 0.00021
Cl14 0.00066 0.00289 0.00072
Cl15 -0.00054 0.00113 0.00121
Cl16 -0.00040 0.00100 0.00021
Cl17 0.00335 -0.00326 -0.00008
Cl18 -0.00116 0.00024 0.00000
Cl19 -0.00018 0.00066 -0.00057
Cl20 0.00040 0.00130 0.00077
Cl21 0.00025 0.00064 0.00023
Cl22 -0.00149 -0.00308 -0.00813
Cl23 0.00032 -0.00117 -0.00028
Cl24 0.00116 0.00047 0.00103
Cl25 -0.00134 0.00151 -0.00156
Cl26 -0.00087 0.00185 -0.00107
Cl27 0.00151 0.00312 0.00104
Cl28 -0.00064 0.00032 -0.00069
Cl29 -0.00182 0.00184 -0.00016
Cl30 -0.00080 -0.00196 -0.00047
Cl31 -0.00040 0.00182 0.00024
Cl32 -0.00075 -0.00525 0.00034
Cl33 -0.00177 0.00161 -0.00169
Cl34 0.00109 0.00027 0.00035
Cl35 -0.00065 0.00240 0.00112
Cl36 0.00015 0.00107 0.00018
Br1 0.00062 0.00119 0.00023
Br2 -0.00219 0.00088 0.00171
Br3 0.00011 -0.00082 0.00071
Br4 -0.06110 -0.05657 0.04243
Br5 0.00122 -0.00175 -0.00061
Br6 -0.00107 0.00023 -0.00175
Br7 -0.00071 -0.00087 0.00051
Br8 0.00086 -0.00129 -0.00092

Ti3 moved by -0.00124 -0.00163 0.01486; energy -82653.075234
Na1 -0.00402 -0.00358 0.00707
Na2 -0.00007 0.00148 -0.00010
Al1 -0.00311 0.00206 0.00020
Al2 0.00081 0.00072 0.00001
Al3 0.00170 -0.00130 0.00504
Al4 -0.00167 0.00032 0.00210
Al5 -0.00071 -0.00114 0.00294
Al6 0.00065 0.00137 0.00460
Ti1 -0.00301 -0.00164 0.00193
Ti2 0.00043 -0.00055 0.00269
Ti3 0.02683 0.00871 -0.32084
Ti4 -0.00376 0.00206 0.00099
Ti5 -0.00058 0.00163 0.01042
Ti6 0.00093 -0.00030 -0.00216
Cl1 -0.00001 0.00004 -0.00143
Cl2 0.00006 0.00179 -0.00089
Cl3 0.00076 -0.00069 -0.00272
Cl4 0.00169 -0.00124 0.00044
Cl5 0.00019 0.00088 -0.00185
Cl6 0.00090 0.00032 0.00008
Cl7 0.06116 -0.06161 0.13945
Cl8 0.00112 -0.00247 -0.00133
Cl9 0.03951 0.07450 0.07917
Cl10 0.00119 -0.00225 -0.00147
Cl11 -0.03814 0.03153 0.02922
Cl12 0.00291 -0.00004 -0.00076
Cl13 -0.00101 -0.00179 -0.00019
Cl14 0.00030 0.00145 0.00060
Cl15 0.00029 -0.00015 -0.00119
Cl16 -0.00017 0.00027 -0.00106
Cl17 0.00322 0.00109 0.00154
Cl18 -0.00127 0.00041 -0.00058
Cl19 -0.00024 0.00111 -0.00150
Cl20 -0.00047 0.00081 0.00077
Cl21 0.00054 0.00025 -0.00134
Cl22 -0.00187 -0.00134 -0.00933
Cl23 0.00009 -0.00067 -0.00171
Cl24 0.00138 0.00025 0.00044
Cl25 -0.00049 -0.00026 0.00125
Cl26 -0.00145 0.00299 -0.00320
Cl27 0.00051 0.00096 -0.00013
Cl28 -0.00081 -0.00086 -0.00131
Cl29 0.00023 -0.00071 -0.00069
Cl30 0.00320 -0.00150 -0.00021
Cl31 0.00037 0.00059 0.00110
Cl32 0.00030 -0.00100 -0.00131
Cl33 -0.00342 0.00033 -0.00040
Cl34 0.00120 0.00009 -0.00126
Cl35 0.00068 0.00010 0.00066
Cl36 -0.00083 0.00041 -0.00057
Br1 0.00028 0.00010 0.00025
Br2 -0.00146 0.00082 0.00169
Br3 -0.00046 -0.00021 -0.00069
Br4 -0.08417 -0.05397 0.07057
Br5 0.00084 -0.00024 -0.00102
Br6 -0.00006 0.00040 -0.00154
Br7 -0.00176 0.00060 -0.00198
Br8 0.00073 -0.00095 -0.00057

Ti3 moved by 0.00124 0.00163 -0.01486; energy -82653.075252
Na1 0.00430 0.00241 -0.00806
Na2 0.00074 -0.00021 -0.00033
Al1 0.00220 -0.00137 -0.00061
Al2 0.00017 -0.00233 -0.00363
Al3 0.00014 0.00130 -0.00576
Al4 -0.00043 -0.00099 0.00368
Al5 -0.00145 0.00103 -0.00787
Al6 -0.00136 -0.00292 -0.00638
Ti1 0.00083 0.00043 0.00128
Ti2 0.00148 -0.00147 -0.00296
Ti3 -0.01975 -0.01828 0.32292
Ti4 0.00182 -0.00435 -0.00023
Ti5 0.00086 0.00179 -0.00930
Ti6 0.00099 -0.00003 0.00453
Cl1 -0.00016 0.00042 -0.00046
Cl2 -0.00062 0.00124 -0.00114
Cl3 -0.00011 0.00081 0.00149
Cl4 0.00026 0.00042 0.00332
Cl5 0.00014 -0.00062 -0.00024
Cl6 0.00063 -0.00123 0.00378
Cl7 -0.06301 0.06640 -0.14740
Cl8 0.00135 -0.00075 0.00318
Cl9 -0.03948 -0.07050 -0.07509
Cl10 -0.00141 -0.00109 -0.00040
Cl11 0.03624 -0.03133 -0.02705
Cl12 0.00014 -0.00086 -0.00039
Cl13 -0.00208 0.00141 -0.00361
Cl14 0.00022 0.00146 0.00080
Cl15 -0.00089 0.00163 0.00209
Cl16 -0.00041 0.00118 0.00087
Cl17 -0.00297 -0.00052 0.00171
Cl18 -0.00070 -0.00009 0.00097
Cl19 -0.00029 0.00038 0.00095
Cl20 -0.00071 0.00277 -0.00191
Cl21 -0.00003 0.00082 0.00257
Cl22 -0.00386 0.00019 0.00155
Cl23 0.00093 0.00218 0.00306
Cl24 0.00142 0.00048 0.00079
Cl25 -0.00126 0.00095 -0.00203
Cl26 0.00078 -0.00107 0.00357
Cl27 -0.00014 -0.00016 -0.00143
Cl28 -0.00097 -0.00087 -0.00147
Cl29 0.00056 -0.00090 -0.00135
Cl30 -0.00090 -0.00138 -0.00028
Cl31 -0.00015 0.00082 -0.00002
Cl32 0.00053 -0.00117 0.00034
Cl33 -0.00216 0.00085 -0.00169
Cl34 0.00083 0.00100 0.00273
Cl35 0.00001 0.00099 0.00026
Cl36 0.00094 0.00222 0.00046
Br1 -0.00006 -0.00099 0.00024
Br2 -0.00194 0.00088 0.00176
Br3 0.00042 -0.00116 0.00147
Br4 0.08707 0.05176 -0.06264
Br5 0.00140 0.00168 -0.00038
Br6 -0.00114 0.00010 -0.00071
Br7 0.00062 -0.00246 0.00412
Br8 0.00037 -0.00091 0.00022

Ti4 moved by 0.01500 0.00000 0.00000; energy -82653.074992
Na1 0.00060 -0.00051 -0.00044
Na2 0.00055 0.00064 -0.00027
Al1 -0.00034 0.00128 0.00047
Al2 0.00110 -0.00121 -0.00241
Al3 -0.00133 0.00112 0.00055
Al4 -0.00015 -0.00084 0.00353
Al5 -0.00032 0.00016 -0.00379
Al6 -0.00097 -0.00085 -0.00078
Ti1 -0.00337 -0.00082 0.00129
Ti2 0.00614 0.00032 0.00052
Ti3 0.00336 -0.00356 -0.00452
Ti4 -0.35785 0.00907 -0.00043
Ti5 0.00516 0.00165 0.00117
Ti6 0.00430 0.00097 -0.00062
Cl1 -0.00037 0.00029 -0.00090
Cl2 -0.00022 0.00102 -0.00101
Cl3 0.00050 0.00006 -0.00079
Cl4 0.00020 -0.00057 0.00255
Cl5 0.00039 -0.00005 -0.00118
Cl6 0.00069 -0.00055 0.00212
Cl7 0.00121 0.00009 0.00046
Cl8 0.00131 -0.00161 0.00097
Cl9 -0.00107 0.00099 0.00210
Cl10 -0.00029 -0.00194 -0.00110
Cl11 -0.00186 0.00089 0.00128
Cl12 0.00318 -0.00049 -0.00054
Cl13 -0.00149 -0.00047 -0.00209
Cl14 -0.00019 0.00062 0.00072
Cl15 0.04374 -0.03134 -0.05903
Cl16 -0.00063 0.00087 0.00037
Cl17 -0.00011 -0.00010 0.00125
Cl18 -0.00021 0.00012 0.00041
Cl19 -0.00072 0.00073 -0.00017
Cl20 0.04000 -0.03059 0.05338
Cl21 0.00133 -0.00042 -0.00037
Cl22 -0.00333 -0.00025 -0.00343
Cl23 0.00064 0.00081 0.00065
Cl24 0.00132 0.00049 0.00054
Cl25 -0.00081 0.00007 0.00020
Cl26 -0.00013 0.00087 -0.00021
Cl27 -0.00009 -0.00010 -0.00115
Cl28 -0.00114 -0.00085 -0.00152
Cl29 -0.00045 -0.00003 -0.00056
Cl30 0.23750 0.00039 0.00481
Cl31 -0.00038 0.00109 0.00003
Cl32 -0.00015 -0.00198 -0.00093
Cl33 -0.00502 -0.00035 -0.00007
Cl34 0.00075 0.00028 0.00139
Cl35 0.00002 0.00074 0.00043
Cl36 0.00031 0.00155 0.00003
Br1 0.00051 -0.00013 0.00030
Br2 -0.00434 0.00029 0.00157
Br3 -0.00062 -0.00023 -0.00060
Br4 0.00202 -0.00006 0.00425
Br5 0.03466 0.05375 0.00238
Br6 -0.00314 0.00042 -0.00133
Br7 -0.00098 -0.00059 0.00048
Br8 0.00050 -0.00118 -0.00002

Ti4 moved by -0.01500 0.00000 0.00000; energy -82653.075114
Na1 -0.00036 -0.00069 -0.00047
Na2 0.00012 0.00063 -0.00017
Al1 -0.00057 -0.00051 -0.00090
Al2 -0.00009 -0.00039 -0.00122
Al3 0.00315 -0.00112 -0.00124
Al4 -0.00191 0.00013 0.00224
Al5 -0.00181 -0.00028 -0.00116
Al6 0.00025 -0.00067 -0.00098
Ti1 0.00115 -0.00040 0.00196
Ti2 -0.00419 -0.00227 -0.00070
Ti3 -0.00352 -0.00089 0.00083
Ti4 0.33738 -0.01194 0.00044
Ti5 -0.00481 0.00163 -0.00014
Ti6 -0.00235 -0.00129 0.00295
Cl1 0.00020 0.00017 -0.00099
Cl2 -0.00033 0.00200 -0.00104
Cl3 0.00015 0.00005 -0.00044
Cl4 0.00176 -0.00031 0.00115
Cl5 -0.00005 0.00033 -0.00092
Cl6 0.00083 -0.00036 0.00174
Cl7 0.00157 0.00033 -0.00093
Cl8 0.00117 -0.00163 0.00087
Cl9 -0.00009 0.00038 0.00143
Cl10 0.00008 -0.00141 -0.00076
Cl11 0.00012 -0.00069 0.00051
Cl12 -0.00011 -0.00042 -0.00059
Cl13 -0.00164 0.00007 -0.00170
Cl14 0.00069 0.00226 0.00068
Cl15 -0.04361 0.03354 0.06127
Cl16 0.00004 0.00059 -0.00055
Cl17 0.00042 0.00067 0.00198
Cl18 -0.00175 0.00019 -0.00001
Cl19 0.00018 0.00076 -0.00038
Cl20 -0.04029 0.03470 -0.05539
Cl21 -0.00081 0.00149 0.00158
Cl22 -0.00239 -0.00092 -0.00418
Cl23 0.00038 0.00068 0.00068
Cl24 0.00147 0.00023 0.00069
Cl25 -0.00095 0.00061 -0.00096
Cl26 -0.00054 0.00108 0.00055
Cl27 0.00045 0.00090 -0.00041
Cl28 -0.00065 -0.00087 -0.00125
Cl29 0.00123 -0.00157 -0.00147
Cl30 -0.21902 -0.00313 -0.00492
Cl31 0.00057 0.00034 0.00104
Cl32 0.00100 -0.00010 -0.00005
Cl33 -0.00059 0.00150 -0.00199
Cl34 0.00127 0.00081 0.00009
Cl35 0.00064 0.00038 0.00051
Cl36 -0.00021 0.00108 -0.00015
Br1 -0.00028 -0.00074 0.00019
Br2 0.00091 0.00136 0.00185
Br3 0.00057 -0.00112 0.00134
Br4 0.00449 -0.00019 0.00285
Br5 -0.03168 -0.05310 -0.00381
Br6 0.00189 0.00011 -0.00093
Br7 -0.00016 -0.00126 0.00165
Br8 0.00060 -0.00070 -0.00035

Ti4 moved by -0.00052 0.01499 0.00000; energy -82653.075245
Na1 -0.00022 -0.00128 -0.00049
Na2 0.00037 0.00119 -0.00022
Al1 0.00137 -0.00324 0.00059
Al2 0.00008 0.00110 -0.00107
Al3 0.00170 -0.00090 0.00007
Al4 -0.00212 0.00148 0.00190
Al5 -0.00063 -0.00378 -0.00329
Al6 -0.00005 0.00016 -0.00091
Ti1 -0.00077 0.01019 0.00157
Ti2 0.00254 0.00112 0.00069
Ti3 -0.00137 -0.00507 0.00111
Ti4 0.02572 -0.31837 0.00141
Ti5 0.00003 0.00077 -0.00295
Ti6 0.00234 0.00301 0.00039
Cl1 0.00016 -0.00019 -0.00103
Cl2 0.00064 -0.00106 0.00147
Cl3 0.00030 -0.00039 -0.00068
Cl4 0.00123 -0.00074 0.00137
Cl5 0.00014 0.00030 -0.00120
Cl6 0.00065 0.00003 0.00200
Cl7 0.00096 0.00104 -0.00197
Cl8 0.00128 -0.00194 0.00091
Cl9 -0.00053 0.00143 0.00207
Cl10 -0.00027 -0.00107 -0.00096
Cl11 -0.00068 0.00015 0.00053
Cl12 0.00125 -0.00085 -0.00058
Cl13 -0.00235 0.00109 -0.00330
Cl14 -0.00032 -0.00053 0.00068
Cl15 -0.03556 0.05808 0.07849
Cl16 0.00000 0.00004 -0.00072
Cl17 -0.00004 0.00190 0.00246
Cl18 -0.00098 0.00130 0.00016
Cl19 -0.00048 0.00134 -0.00004
Cl20 -0.03621 0.07023 -0.08837
Cl21 -0.00024 0.00124 0.00065
Cl22 -0.00421 -0.00053 -0.00249
Cl23 0.00038 0.00043 0.00078
Cl24 0.00142 -0.00006 0.00092
Cl25 -0.00061 -0.00016 0.00042
Cl26 -0.00052 0.00134 0.00007
Cl27 -0.00046 -0.00085 -0.00161
Cl28 -0.00075 -0.00115 -0.00127
Cl29 0.00064 -0.00117 -0.00118
Cl30 -0.00471 0.01500 -0.00060
Cl31 0.00076 -0.00004 0.00126
Cl32 -0.00002 0.00068 0.00001
Cl33 -0.00382 0.00007 -0.00025
Cl34 0.00029 0.00292 0.00167
Cl35 0.00072 -0.00023 0.00039
Cl36 -0.00026 0.00057 -0.00020
Br1 -0.00209 -0.00495 0.00006
Br2 -0.00285 0.00188 0.00225
Br3 -0.00006 -0.00057 0.00012
Br4 0.00431 0.00176 0.00285
Br5 0.05199 0.17106 0.00767
Br6 0.00042 0.00107 -0.00195
Br7 0.00006 -0.00185 0.00267
Br8 0.00138 -0.00297 -0.00239

Ti4 moved by 0.00052 -0.01499 0.00000; energy -82653.075225
Na1 0.00046 0.00008 -0.00043
Na2 0.00030 0.00008 -0.00022
Al1 -0.00232 0.00403 -0.00105
Al2 0.00090 -0.00270 -0.00255
Al3 0.00015 0.00087 -0.00079
Al4 0.00004 -0.00219 0.00384
Al5 -0.00153 0.00370 -0.00162
Al6 -0.00065 -0.00167 -0.00085
Ti1 -0.00134 -0.01140 0.00170
Ti2 -0.00062 -0.00317 -0.00094
Ti3 0.00121 0.00076 -0.00470
Ti4 -0.01950 0.32708 0.00088
Ti5 0.00028 0.00264 0.00399
Ti6 -0.00043 -0.00338 0.00196
Cl1 -0.00033 0.00065 -0.00086
Cl2 -0.00121 0.00413 -0.00353
Cl3 0.00035 0.00050 -0.00056
Cl4 0.00072 -0.00008 0.00239
Cl5 0.00020 -0.00002 -0.00089
Cl6 0.00088 -0.00094 0.00185
Cl7 0.00182 -0.00061 0.00148
Cl8 0.00120 -0.00130 0.00093
Cl9 -0.00062 -0.00015 0.00139
Cl10 0.00007 -0.00229 -0.00089
Cl11 -0.00102 0.00002 0.00125
Cl12 0.00176 -0.00006 -0.00056
Cl13 -0.00078 -0.00150 -0.00047
Cl14 0.00083 0.00346 0.00073
Cl15 0.03371 -0.05673 -0.07520
Cl16 -0.00058 0.00142 0.00052
Cl17 0.00036 -0.00134 0.00078
Cl18 -0.00099 -0.00099 0.00024
Cl19 -0.00004 0.00015 -0.00050
Cl20 0.03362 -0.06640 0.08413
Cl21 0.00074 -0.00015 0.00059
Cl22 -0.00148 -0.00066 -0.00516
Cl23 0.00063 0.00106 0.00056
Cl24 0.00136 0.00078 0.00032
Cl25 -0.00114 0.00085 -0.00118
Cl26 -0.00016 0.00061 0.00029
Cl27 0.00084 0.00167 0.00006
Cl28 -0.00103 -0.00056 -0.00150
Cl29 0.00013 -0.00042 -0.00085
Cl30 0.00585 -0.01814 0.00004
Cl31 -0.00055 0.00146 -0.00017
Cl32 0.00088 -0.00285 -0.00098
Cl33 -0.00176 0.00112 -0.00184
Cl34 0.00175 -0.00185 -0.00023
Cl35 -0.00005 0.00135 0.00055
Cl36 0.00036 0.00206 0.00008
Br1 0.00230 0.00401 0.00043
Br2 -0.00057 -0.00019 0.00120
Br3 0.00000 -0.00078 0.00064
Br4 0.00218 -0.00205 0.00425
Br5 -0.05409 -0.18043 -0.00977
Br6 -0.00167 -0.00057 -0.00029
Br7 -0.00118 -0.00001 -0.00052
Br8 -0.00028 0.00112 0.00202

Ti4 moved by -0.00124 -0.00163 0.01486; energy -82653.075023
Na1 0.00057 -0.00086 0.00133
Na2 0.00041 0.00065 0.00097
Al1 -0.00173 0.00222 0.00499
Al2 -0.00004 -0.00005 0.00159
Al3 0.00227 0.00082 0.00470
Al4 0.00018 -0.00200 0.00706
Al5 -0.00251 -0.00133 0.00432
Al6 -0.00010 -0.00110 0.00078
Ti1 -0.00124 -0.00190 0.00051
Ti2 0.00132 0.00010 -0.00399
Ti3 -0.00040 0.00041 -0.00101
Ti4 0.03085 0.02697 -0.34968
Ti5 0.00042 -0.00171 -0.00108
Ti6 0.00026 -0.00393 0.00120
Cl1 0.00025 0.00013 -0.00159
Cl2 -0.00036 0.00159 -0.00065
Cl3 0.00040 -0.00009 -0.00112
Cl4 0.00104 0.00036 0.00436
Cl5 -0.00016 -0.00056 -0.00197
Cl6 0.00135 0.00080 -0.00094
Cl7 0.00142 0.00012 -0.00063
Cl8 0.00103 -0.00138 0.00000
Cl9 -0.00089 -0.00051 0.00095
Cl10 -0.00045 -0.00240 -0.00236
Cl11 -0.00035 -0.00054 0.00082
Cl12 0.00167 -0.00045 -0.00031
Cl13 -0.00172 -0.00078 -0.00335
Cl14 -0.00004 0.00028 0.00087
Cl15 -0.06282 0.07336 0.15747
Cl16 0.00037 -0.00002 -0.00169
Cl17 0.00022 -0.00107 -0.00045
Cl18 -0.00135 0.00042 -0.00081
Cl19 0.00063 0.00103 -0.00151
Cl20 0.05186 -0.08196 0.15795
Cl21 -0.00011 0.00016 -0.00142
Cl22 -0.00355 0.00013 -0.00213
Cl23 0.00039 0.00094 0.00019
Cl24 0.00168 0.00125 -0.00129
Cl25 -0.00128 0.00105 -0.00172
Cl26 -0.00087 0.00151 -0.00188
Cl27 0.00098 0.00168 0.00028
Cl28 -0.00143 -0.00104 -0.00267
Cl29 -0.00055 0.00026 -0.00032
Cl30 -0.01386 -0.00352 0.01792
Cl31 -0.00108 0.00196 -0.00136
Cl32 0.00073 0.00131 -0.00019
Cl33 -0.00164 0.00099 -0.00181
Cl34 0.00175 0.00080 -0.00178
Cl35 0.00014 0.00084 -0.00018
Cl36 -0.00008 0.00102 -0.00048
Br1 0.00051 0.00024 -0.00045
Br2 -0.00244 0.00185 0.00205
Br3 0.00088 -0.00162 0.00175
Br4 0.00300 -0.00041 0.00374
Br5 -0.00459 -0.01459 0.01420
Br6 -0.00051 -0.00022 -0.00079
Br7 -0.00073 -0.00067 0.00075
Br8 0.00027 -0.00053 0.00084

Ti4 moved by 0.00124 0.00163 -0.01486; energy -82653.074997
Na1 -0.00034 -0.00035 -0.00225
Na2 0.00025 0.00062 -0.00141
Al1 0.00080 -0.00150 -0.00545
Al2 0.00101 -0.00153 -0.00522
Al3 -0.00040 -0.00082 -0.00538
Al4 -0.00228 0.00132 -0.00132
Al5 0.00033 0.00121 -0.00921
Al6 -0.00059 -0.00042 -0.00255
Ti1 -0.00091 0.00076 0.00275
Ti2 0.00056 -0.00211 0.00372
Ti3 0.00023 -0.00479 -0.00251
Ti4 -0.02340 -0.04178 0.35155
Ti5 -0.00011 0.00507 0.00204
Ti6 0.00165 0.00361 0.00118
Cl1 -0.00041 0.00032 -0.00030
Cl2 -0.00020 0.00144 -0.00139
Cl3 0.00025 0.00020 -0.00011
Cl4 0.00094 -0.00119 -0.00062
Cl5 0.00049 0.00083 -0.00012
Cl6 0.00018 -0.00171 0.00478
Cl7 0.00135 0.00033 0.00011
Cl8 0.00145 -0.00186 0.00184
Cl9 -0.00028 0.00181 0.00251
Cl10 0.00026 -0.00094 0.00051
Cl11 -0.00136 0.00072 0.00095
Cl12 0.00137 -0.00046 -0.00083
Cl13 -0.00141 0.00040 -0.00043
Cl14 0.00055 0.00262 0.00054
Cl15 0.05820 -0.06654 -0.14941
Cl16 -0.00095 0.00146 0.00149
Cl17 0.00011 0.00166 0.00372
Cl18 -0.00062 -0.00010 0.00119
Cl19 -0.00115 0.00046 0.00096
Cl20 -0.05741 0.09160 -0.16721
Cl21 0.00060 0.00092 0.00264
Cl22 -0.00219 -0.00131 -0.00546
Cl23 0.00062 0.00055 0.00115
Cl24 0.00111 -0.00053 0.00254
Cl25 -0.00048 -0.00036 0.00095
Cl26 0.00019 0.00043 0.00222
Cl27 -0.00062 -0.00089 -0.00185
Cl28 -0.00035 -0.00068 -0.00010
Cl29 0.00134 -0.00188 -0.00172
Cl30 0.01515 0.00093 -0.01832
Cl31 0.00130 -0.00056 0.00246
Cl32 0.00012 -0.00344 -0.00077
Cl33 -0.00395 0.00020 -0.00027
Cl34 0.00030 0.00030 0.00322
Cl35 0.00054 0.00027 0.00112
Cl36 0.00017 0.00160 0.00036
Br1 -0.00030 -0.00122 0.00094
Br2 -0.00096 -0.00015 0.00140
Br3 -0.00091 0.00025 -0.00096
Br4 0.00353 0.00015 0.00334
Br5 0.00682 0.01690 -0.01576
Br6 -0.00070 0.00072 -0.00145
Br7 -0.00038 -0.00121 0.00143
Br8 0.00084 -0.00135 -0.00122

Ti5 moved by 0.01500 0.00000 0.00000; energy -82653.075363
Na1 -0.00091 -0.00057 -0.00050
Na2 -0.00005 0.00062 -0.00028
Al1 0.00053 0.00097 0.00046
Al2 0.00203 -0.00058 -0.00173
Al3 0.00251 -0.00121 -0.00257
Al4 -0.00071 -0.00041 0.00301
Al5 0.00106 0.00061 -0.00182
Al6 -0.00006 0.00142 -0.00298
Ti1 0.00335 0.00089 0.00242
Ti2 -0.00079 -0.00112 -0.00022
Ti3 -0.00466 -0.00303 -0.00299
Ti4 0.00401 -0.00105 0.00108
Ti5 -0.30386 -0.00084 0.00924
Ti6 -0.00023 -0.00106 0.00045
Cl1 -0.00076 0.00043 -0.00114
Cl2 -0.00089 0.00180 -0.00173
Cl3 0.00130 -0.00023 0.00042
Cl4 0.00098 -0.00071 0.00188
Cl5 0.00012 0.00084 -0.00069
Cl6 0.00046 -0.00053 0.00186
Cl7 0.00153 0.00022 -0.00011
Cl8 0.00142 -0.00207 0.00155
Cl9 0.00016 0.00150 0.00290
Cl10 -0.00057 -0.00209 -0.00158
Cl11 0.00004 -0.00074 0.00117
Cl12 -0.00088 -0.00140 -0.00097
Cl13 -0.00185 -0.00016 -0.00213
Cl14 0.00055 0.00211 0.00073
Cl15 -0.00089 0.00106 0.00093
Cl16 -0.00057 0.00072 -0.00001
Cl17 0.00014 0.00010 0.00142
Cl18 -0.00181 -0.00011 0.00030
Cl19 -0.00103 0.00049 -0.00069
Cl20 -0.00088 0.00200 -0.00093
Cl21 -0.00056 0.00119 0.00215
Cl22 0.03694 -0.03423 -0.06148
Cl23 0.00138 -0.00026 0.00170
Cl24 0.00118 0.00036 0.00057
Cl25 -0.00074 0.00018 -0.00003
Cl26 -0.00037 0.00100 0.00085
Cl27 0.00080 0.00110 -0.00020
Cl28 -0.00096 -0.00086 -0.00148
Cl29 0.00031 -0.00067 -0.00092
Cl30 -0.00170 -0.00090 -0.00087
Cl31 0.00002 0.00074 0.00047
Cl32 0.03595 0.06101 -0.00041
Cl33 -0.00228 0.00080 -0.00134
Cl34 0.00055 0.00066 0.00098
Cl35 0.00026 0.00058 0.00041
Cl36 -0.00073 0.00078 0.00000
Br1 -0.00022 -0.00124 0.00019
Br2 -0.00053 0.00084 0.00170
Br3 0.00007 -0.00095 0.00052
Br4 0.00639 0.00084 0.00359
Br5 0.00118 -0.00024 -0.00139
Br6 0.18845 0.00428 -0.00440
Br7 0.03504 -0.03145 0.05230
Br8 0.00076 -0.00146 0.00028

Ti5 moved by -0.01500 0.00000 0.00000; energy -82653.075279
Na1 0.00116 -0.00064 -0.00041
Na2 0.00072 0.00066 -0.00017
Al1 -0.00148 -0.00024 -0.00092
Al2 -0.00108 -0.00102 -0.00189
Al3 -0.00067 0.00121 0.00190
Al4 -0.00138 -0.00028 0.00273
Al5 -0.00328 -0.00070 -0.00304
Al6 -0.00064 -0.00297 0.00124
Ti1 -0.00554 -0.00214 0.00078
Ti2 0.00272 -0.00088 -0.00002
Ti3 0.00458 -0.00135 -0.00058
Ti4 -0.00596 -0.00115 -0.00029
Ti5 0.31998 0.00511 -0.00830
Ti6 0.00217 0.00073 0.00192
Cl1 0.00062 0.00002 -0.00074
Cl2 0.00034 0.00124 -0.00030
Cl3 -0.00065 0.00036 -0.00168
Cl4 0.00098 -0.00012 0.00186
Cl5 0.00021 -0.00057 -0.00140
Cl6 0.00108 -0.00038 0.00198
Cl7 0.00124 0.00021 -0.00039
Cl8 0.00105 -0.00116 0.00028
Cl9 -0.00134 -0.00020 0.00056
Cl10 0.00038 -0.00125 -0.00025
Cl11 -0.00177 0.00093 0.00059
Cl12 0.00394 0.00052 -0.00015
Cl13 -0.00128 -0.00024 -0.00165
Cl14 -0.00005 0.00078 0.00068
Cl15 0.00030 0.00039 -0.00006
Cl16 0.00000 0.00073 -0.00019
Cl17 0.00019 0.00049 0.00183
Cl18 -0.00015 0.00042 0.00009
Cl19 0.00053 0.00101 0.00015
Cl20 -0.00030 0.00156 -0.00020
Cl21 0.00107 -0.00014 -0.00094
Cl22 -0.04342 0.03237 0.05273
Cl23 -0.00037 0.00176 -0.00040
Cl24 0.00161 0.00036 0.00067
Cl25 -0.00102 0.00051 -0.00074
Cl26 -0.00031 0.00094 -0.00051
Cl27 -0.00044 -0.00031 -0.00137
Cl28 -0.00082 -0.00086 -0.00129
Cl29 0.00048 -0.00094 -0.00112
Cl30 0.00401 -0.00200 0.00039
Cl31 0.00020 0.00068 0.00061
Cl32 -0.03608 -0.06238 -0.00056
Cl33 -0.00331 0.00039 -0.00074
Cl34 0.00151 0.00040 0.00042
Cl35 0.00041 0.00053 0.00053
Cl36 0.00084 0.00185 -0.00012
Br1 0.00044 0.00037 0.00031
Br2 -0.00289 0.00086 0.00174
Br3 -0.00011 -0.00040 0.00024
Br4 0.00008 -0.00112 0.00354
Br5 0.00104 0.00161 0.00001
Br6 -0.20309 -0.00418 0.00236
Br7 -0.03685 0.02901 -0.04920
Br8 0.00035 -0.00037 -0.00061

Ti5 moved by -0.00052 0.01499 0.00000; energy -82653.075065
Na1 0.00016 -0.00198 -0.00047
Na2 0.00048 0.00137 -0.00017
Al1 -0.00185 -0.00212 -0.00122
Al2 -0.00041 0.00121 -0.00189
Al3 0.00040 0.00255 0.00307
Al4 -0.00089 0.00084 0.00320
Al5 0.00077 -0.00285 -0.00025
Al6 0.00071 -0.00186 -0.00278
Ti1 0.00012 0.00159 0.00298
Ti2 0.00070 0.00896 -0.00059
Ti3 -0.00049 -0.00955 -0.00269
Ti4 -0.00112 -0.00210 -0.00317
Ti5 0.00380 -0.34993 -0.00806
Ti6 0.00186 0.00264 0.00196
Cl1 0.00029 -0.00026 -0.00091
Cl2 -0.00013 0.00176 -0.00134
Cl3 -0.00048 0.00033 0.00015
Cl4 0.00164 -0.00240 0.00040
Cl5 0.00003 -0.00117 -0.00160
Cl6 0.00074 0.00040 0.00104
Cl7 0.00147 0.00037 -0.00002
Cl8 0.00128 -0.00173 0.00151
Cl9 0.00112 0.00484 0.00420
Cl10 0.00071 -0.00044 0.00052
Cl11 -0.00231 0.00166 0.00048
Cl12 0.00049 0.00017 -0.00045
Cl13 -0.00130 0.00014 -0.00162
Cl14 -0.00148 -0.00365 0.00077
Cl15 -0.00173 0.00104 0.00205
Cl16 -0.00015 0.00000 -0.00043
Cl17 0.00003 0.00111 0.00185
Cl18 -0.00068 0.00016 -0.00022
Cl19 -0.00097 0.00255 -0.00110
Cl20 -0.00022 0.00086 0.00081
Cl21 0.00066 -0.00058 -0.00135
Cl22 -0.03663 0.06281 0.07312
Cl23 -0.00021 0.00179 0.00111
Cl24 0.00146 -0.00007 0.00097
Cl25 -0.00092 0.00031 -0.00056
Cl26 -0.00044 0.00102 -0.00087
Cl27 -0.00067 -0.00093 -0.00166
Cl28 -0.00109 -0.00139 -0.00171
Cl29 0.00092 -0.00143 -0.00119
Cl30 0.00254 -0.00090 -0.00062
Cl31 0.00016 0.00042 0.00053
Cl32 0.06230 0.21304 -0.00075
Cl33 -0.00337 0.00009 -0.00056
Cl34 0.00110 0.00251 -0.00008
Cl35 0.00047 0.00011 0.00034
Cl36 0.00000 0.00105 0.00001
Br1 -0.00042 -0.00217 0.00019
Br2 -0.00157 0.00065 0.00174
Br3 0.00105 -0.00243 0.00253
Br4 0.00356 0.00058 0.00265
Br5 0.00071 0.00222 -0.00036
Br6 -0.00211 0.01530 -0.00105
Br7 -0.03068 0.05458 -0.06748
Br8 0.00057 -0.00113 -0.00103

Ti5 moved by 0.00052 -0.01499 0.00000; energy -82653.075079
Na1 0.00007 0.00076 -0.00044
Na2 0.00018 -0.00010 -0.00027
Al1 0.00091 0.00284 0.00076
Al2 0.00140 -0.00277 -0.00173
Al3 0.00145 -0.00256 -0.00374
Al4 -0.00119 -0.00153 0.00255
Al5 -0.00289 0.00268 -0.00467
Al6 -0.00141 0.00039 0.00102
Ti1 -0.00231 -0.00276 0.00030
Ti2 0.00116 -0.01094 0.00033
Ti3 0.00029 0.00507 -0.00090
Ti4 -0.00080 -0.00023 0.00392
Ti5 -0.01200 0.34006 0.00949
Ti6 0.00005 -0.00296 0.00040
Cl1 -0.00046 0.00071 -0.00098
Cl2 -0.00042 0.00128 -0.00071
Cl3 0.00114 -0.00024 -0.00140
Cl4 0.00033 0.00154 0.00334
Cl5 0.00030 0.00145 -0.00050
Cl6 0.00078 -0.00129 0.00280
Cl7 0.00131 0.00006 -0.00047
Cl8 0.00120 -0.00152 0.00033
Cl9 -0.00227 -0.00347 -0.00066
Cl10 -0.00091 -0.00289 -0.00235
Cl11 0.00059 -0.00147 0.00129
Cl12 0.00258 -0.00108 -0.00069
Cl13 -0.00183 -0.00054 -0.00216
Cl14 0.00199 0.00657 0.00064
Cl15 0.00112 0.00044 -0.00113
Cl16 -0.00043 0.00145 0.00023
Cl17 0.00028 -0.00052 0.00140
Cl18 -0.00129 0.00016 0.00061
Cl19 0.00042 -0.00104 0.00053
Cl20 -0.00097 0.00272 -0.00195
Cl21 -0.00015 0.00165 0.00256
Cl22 0.03228 -0.06420 -0.08355
Cl23 0.00122 -0.00031 0.00024
Cl24 0.00133 0.00079 0.00027
Cl25 -0.00084 0.00038 -0.00020
Cl26 -0.00024 0.00093 0.00121
Cl27 0.00103 0.00174 0.00010
Cl28 -0.00070 -0.00033 -0.00107
Cl29 -0.00013 -0.00018 -0.00085
Cl30 -0.00022 -0.00197 0.00013
Cl31 0.00005 0.00099 0.00056
Cl32 -0.05637 -0.20186 -0.00025
Cl33 -0.00221 0.00109 -0.00153
Cl34 0.00091 -0.00139 0.00155
Cl35 0.00020 0.00100 0.00060
Cl36 0.00010 0.00156 -0.00013
Br1 0.00064 0.00126 0.00030
Br2 -0.00180 0.00105 0.00170
Br3 -0.00108 0.00104 -0.00175
Br4 0.00298 -0.00084 0.00442
Br5 0.00149 -0.00076 -0.00103
Br6 0.00177 -0.01451 -0.00121
Br7 0.03076 -0.05666 0.07205
Br8 0.00054 -0.00075 0.00064

Ti5 moved by -0.00124 -0.00163 0.01486; energy -82653.075257
Na1 -0.00062 0.00015 0.00247
Na2 0.00007 0.00001 0.00103
Al1 0.00062 0.00125 0.00498
Al2 0.00268 -0.00399 -0.00128
Al3 0.00121 0.00057 0.00115
Al4 -0.00143 -0.00052 0.00535
Al5 0.00176 0.00276 -0.00024
Al6 -0.00181 -0.00313 0.00241
Ti1 -0.00101 -0.00020 -0.00208
Ti2 0.00106 -0.00249 -0.00205
Ti3 0.00159 -0.00509 0.00793
Ti4 -0.00072 -0.00446 -0.00114
Ti5 0.03077 0.03660 -0.31726
Ti6 0.00251 0.00200 0.00416
Cl1 -0.00093 0.00137 -0.00157
Cl2 0.00074 0.00040 0.00047
Cl3 0.00167 0.00083 -0.00120
Cl4 0.00053 0.00027 0.00319
Cl5 0.00004 -0.00002 -0.00128
Cl6 0.00070 -0.00008 0.00054
Cl7 0.00050 0.00173 -0.00371
Cl8 0.00088 -0.00071 -0.00092
Cl9 -0.00110 0.00071 0.00033
Cl10 -0.00124 -0.00270 -0.00347
Cl11 -0.00045 -0.00002 -0.00059
Cl12 0.00041 0.00007 -0.00031
Cl13 -0.00229 0.00038 -0.00370
Cl14 0.00048 0.00223 0.00065
Cl15 -0.00087 0.00154 0.00216
Cl16 -0.00062 0.00150 0.00056
Cl17 0.00056 -0.00034 0.00024
Cl18 -0.00160 -0.00055 -0.00012
Cl19 -0.00148 -0.00038 -0.00039
Cl20 -0.00081 0.00221 -0.00119
Cl21 0.00035 0.00004 0.00017
Cl22 -0.05873 0.07119 0.13875
Cl23 0.00154 0.00149 0.00010
Cl24 0.00138 0.00118 -0.00060
Cl25 -0.00128 0.00099 -0.00196
Cl26 -0.00044 0.00098 -0.00070
Cl27 -0.00109 -0.00135 -0.00218
Cl28 -0.00101 -0.00095 -0.00217
Cl29 0.00092 -0.00132 -0.00131
Cl30 0.00128 -0.00164 0.00012
Cl31 -0.00006 0.00095 -0.00024
Cl32 -0.00936 -0.03040 0.01635
Cl33 -0.00314 0.00035 -0.00082
Cl34 -0.00022 -0.00116 0.00059
Cl35 0.00060 0.00032 -0.00035
Cl36 0.00010 0.00211 -0.00006
Br1 0.00016 -0.00066 0.00028
Br2 -0.00165 0.00087 0.00182
Br3 0.00011 -0.00069 0.00095
Br4 0.00352 0.00054 0.00271
Br5 0.00087 0.00260 -0.00023
Br6 -0.01803 -0.00185 0.01309
Br7 0.05160 -0.07548 0.13850
Br8 0.00073 -0.00004 0.00203

Ti5 moved by 0.00124 0.00163 -0.01486; energy -82653.075250
Na1 0.00085 -0.00134 -0.00337
Na2 0.00060 0.00125 -0.00147
Al1 -0.00152 -0.00047 -0.00542
Al2 -0.00169 0.00238 -0.00236
Al3 0.00065 -0.00060 -0.00188
Al4 -0.00065 -0.00019 0.00040
Al5 -0.00388 -0.00287 -0.00473
Al6 0.00109 0.00159 -0.00418
Ti1 -0.00115 -0.00102 0.00537
Ti2 0.00084 0.00043 0.00181
Ti3 -0.00177 0.00075 -0.01158
Ti4 -0.00120 0.00219 0.00197
Ti5 -0.03874 -0.02200 0.31831
Ti6 -0.00061 -0.00236 -0.00179
Cl1 0.00076 -0.00092 -0.00031
Cl2 -0.00131 0.00265 -0.00255
Cl3 -0.00100 -0.00071 -0.00002
Cl4 0.00142 -0.00110 0.00055
Cl5 0.00029 0.00030 -0.00081
Cl6 0.00082 -0.00084 0.00332
Cl7 0.00228 -0.00131 0.00323
Cl8 0.00160 -0.00252 0.00277
Cl9 -0.00007 0.00058 0.00316
Cl10 0.00102 -0.00066 0.00159
Cl11 -0.00127 0.00019 0.00238
Cl12 0.00263 -0.00098 -0.00083
Cl13 -0.00085 -0.00078 -0.00009
Cl14 0.00004 0.00072 0.00076
Cl15 0.00030 -0.00007 -0.00129
Cl16 0.00004 -0.00004 -0.00075
Cl17 -0.00024 0.00091 0.00300
Cl18 -0.00038 0.00086 0.00052
Cl19 0.00092 0.00186 -0.00015
Cl20 -0.00039 0.00138 0.00002
Cl21 0.00015 0.00104 0.00108
Cl22 0.05673 -0.07779 -0.15291
Cl23 -0.00050 0.00002 0.00125
Cl24 0.00140 -0.00046 0.00184
Cl25 -0.00048 -0.00030 0.00119
Cl26 -0.00023 0.00096 0.00106
Cl27 0.00146 0.00217 0.00063
Cl28 -0.00077 -0.00076 -0.00060
Cl29 -0.00013 -0.00029 -0.00073
Cl30 0.00100 -0.00124 -0.00062
Cl31 0.00027 0.00047 0.00132
Cl32 0.01022 0.02742 -0.01697
Cl33 -0.00243 0.00085 -0.00127
Cl34 0.00224 0.00224 0.00091
Cl35 0.00006 0.00081 0.00129
Cl36 0.00000 0.00051 -0.00006
Br1 0.00006 -0.00023 0.00021
Br2 -0.00174 0.00083 0.00162
Br3 -0.00016 -0.00066 -0.00019
Br4 0.00302 -0.00081 0.00441
Br5 0.00135 -0.00118 -0.00117
Br6 0.01762 0.00214 -0.01549
Br7 -0.04896 0.06884 -0.12999
Br8 0.00033 -0.00183 -0.00239

Ti6 moved by 0.01500 0.00000 0.00000; energy -82653.074934
Na1 -0.00049 -0.00100 -0.00137
Na2 -0.00369 0.00004 0.00159
Al1 0.00160 -0.00145 -0.00139
Al2 0.00141 -0.00109 -0.00150
Al3 0.00122 0.00203 -0.00050
Al4 0.00796 -0.00116 0.00099
Al5 -0.00041 0.00040 -0.00299
Al6 0.00029 -0.00171 0.00056
Ti1 0.00285 -0.00210 0.00129
Ti2 -0.00398 -0.00141 0.00136
Ti3 -0.00259 -0.00276 -0.00210
Ti4 0.00237 0.00035 0.00014
Ti5 -0.00104 0.00253 0.00207
Ti6 -0.36410 -0.00510 0.01038
Cl1 -0.00039 0.00022 -0.00078
Cl2 -0.00109 0.00219 -0.00178
Cl3 0.00030 0.00016 -0.00092
Cl4 0.00278 -0.00134 -0.00021
Cl5 0.00002 -0.00097 -0.00182
Cl6 0.00024 -0.00063 0.00253
Cl7 0.00178 0.00012 0.00010
Cl8 0.00078 -0.00061 -0.00039
Cl9 -0.00005 0.00146 0.00225
Cl10 -0.00007 -0.00111 -0.00035
Cl11 -0.00021 -0.00035 0.00076
Cl12 0.00006 0.00000 0.00005
Cl13 -0.00213 0.00019 -0.00204
Cl14 0.00057 0.00274 0.00011
Cl15 -0.00054 0.00081 0.00081
Cl16 -0.00044 0.00079 -0.00015
Cl17 -0.00091 0.00158 0.00216
Cl18 -0.00124 -0.00029 0.00026
Cl19 -0.00059 0.00071 -0.00004
Cl20 -0.00107 0.00172 -0.00089
Cl21 0.00027 0.00025 0.00064
Cl22 -0.00228 -0.00130 -0.00515
Cl23 0.00056 0.00137 0.00053
Cl24 0.00050 0.00038 0.00081
Cl25 0.04515 -0.02794 0.05477
Cl26 0.00025 -0.00007 0.00070
Cl27 0.05731 0.06650 0.05217
Cl28 -0.00211 -0.00139 -0.00025
Cl29 0.12584 -0.10435 -0.04093
Cl30 -0.00094 -0.00209 0.00009
Cl31 -0.00340 0.00203 -0.00062
Cl32 0.00035 -0.00139 -0.00052
Cl33 0.13459 0.07225 -0.07933
Cl34 0.00087 0.00053 0.00090
Cl35 -0.00146 0.00025 0.00263
Cl36 -0.00025 0.00141 -0.00019
Br1 -0.00019 -0.00040 0.00066
Br2 0.00113 0.00086 0.00224
Br3 0.00006 -0.00070 0.00029
Br4 0.00398 0.00030 0.00318
Br5 0.00080 -0.00017 -0.00072
Br6 0.00012 0.00027 -0.00111
Br7 -0.00066 -0.00082 0.00085
Br8 0.00031 -0.00073 0.00013

Ti6 moved by -0.01500 0.00000 0.00000; energy -82653.074898
Na1 0.00072 -0.00020 0.00045
Na2 0.00431 0.00122 -0.00201
Al1 -0.00252 0.00220 0.00093
Al2 -0.00043 -0.00050 -0.00212
Al3 0.00064 -0.00203 -0.00020
Al4 -0.01002 0.00049 0.00466
Al5 -0.00174 -0.00052 -0.00193
Al6 -0.00098 0.00019 -0.00229
Ti1 -0.00503 0.00091 0.00199
Ti2 0.00589 -0.00054 -0.00158
Ti3 0.00242 -0.00164 -0.00150
Ti4 -0.00428 -0.00265 0.00066
Ti5 0.00136 0.00081 -0.00107
Ti6 0.36752 0.01336 -0.01105
Cl1 0.00022 0.00024 -0.00111
Cl2 0.00054 0.00085 -0.00028
Cl3 0.00035 -0.00005 -0.00032
Cl4 -0.00082 0.00050 0.00388
Cl5 0.00032 0.00123 -0.00029
Cl6 0.00129 -0.00028 0.00133
Cl7 0.00099 0.00032 -0.00059
Cl8 0.00169 -0.00262 0.00222
Cl9 -0.00112 -0.00013 0.00123
Cl10 -0.00013 -0.00224 -0.00151
Cl11 -0.00152 0.00053 0.00103
Cl12 0.00299 -0.00092 -0.00121
Cl13 -0.00101 -0.00059 -0.00174
Cl14 -0.00007 0.00014 0.00129
Cl15 -0.00005 0.00066 0.00008
Cl16 -0.00014 0.00066 -0.00005
Cl17 0.00122 -0.00100 0.00109
Cl18 -0.00073 0.00061 0.00013
Cl19 0.00007 0.00078 -0.00050
Cl20 -0.00013 0.00188 -0.00028
Cl21 0.00023 0.00082 0.00059
Cl22 -0.00344 0.00012 -0.00246
Cl23 0.00046 0.00012 0.00081
Cl24 0.00228 0.00033 0.00044
Cl25 -0.04676 0.02915 -0.05690
Cl26 -0.00093 0.00202 -0.00035
Cl27 -0.05690 -0.06406 -0.05219
Cl28 0.00034 -0.00032 -0.00249
Cl29 -0.12084 0.09685 0.03673
Cl30 0.00323 -0.00078 -0.00059
Cl31 0.00360 -0.00064 0.00176
Cl32 0.00049 -0.00074 -0.00045
Cl33 -0.14596 -0.07586 0.08228
Cl34 0.00116 0.00057 0.00057
Cl35 0.00210 0.00082 -0.00163
Cl36 0.00034 0.00121 0.00007
Br1 0.00042 -0.00052 -0.00018
Br2 -0.00453 0.00084 0.00120
Br3 -0.00010 -0.00066 0.00048
Br4 0.00254 -0.00056 0.00391
Br5 0.00143 0.00162 -0.00068
Br6 -0.00134 0.00023 -0.00113
Br7 -0.00046 -0.00105 0.00131
Br8 0.00079 -0.00114 -0.00051

Ti6 moved by -0.00052 0.01499 0.00000; energy -82653.074970
Na1 0.00038 0.00058 0.00055
Na2 0.00275 0.00082 -0.00406
Al1 -0.00192 0.00417 0.00091
Al2 0.00050 -0.00081 -0.00309
Al3 0.00138 -0.00358 0.00146
Al4 -0.00150 -0.01054 0.00474
Al5 -0.00134 0.00017 -0.00159
Al6 -0.00082 0.00084 -0.00258
Ti1 -0.00267 -0.00338 0.00382
Ti2 0.00063 -0.00869 -0.00463
Ti3 -0.00017 0.00577 -0.00107
Ti4 0.00006 0.00206 -0.00296
Ti5 -0.00070 0.00442 0.00289
Ti6 0.00094 -0.35854 -0.01716
Cl1 -0.00013 0.00031 -0.00063
Cl2 -0.00128 0.00197 -0.00233
Cl3 0.00032 -0.00005 -0.00024
Cl4 -0.00045 0.00229 0.00686
Cl5 0.00034 0.00204 -0.00012
Cl6 0.00100 -0.00054 0.00149
Cl7 0.00186 -0.00096 0.00093
Cl8 0.00176 -0.00252 0.00217
Cl9 -0.00194 -0.00230 -0.00029
Cl10 -0.00035 -0.00284 -0.00163
Cl11 0.00123 -0.00234 0.00017
Cl12 0.00369 0.00005 -0.00037
Cl13 -0.00107 -0.00130 -0.00162
Cl14 0.00144 0.00576 -0.00012
Cl15 -0.00064 0.00114 0.00129
Cl16 -0.00036 0.00101 0.00030
Cl17 0.00110 -0.00153 0.00096
Cl18 -0.00110 0.00041 -0.00005
Cl19 -0.00004 0.00065 -0.00054
Cl20 -0.00001 0.00048 0.00176
Cl21 0.00024 0.00079 0.00012
Cl22 -0.00192 -0.00179 -0.00578
Cl23 0.00042 -0.00027 0.00074
Cl24 0.00135 0.00098 0.00087
Cl25 -0.03446 0.05002 -0.06591
Cl26 -0.00105 0.00261 -0.00157
Cl27 0.06558 0.12816 0.08903
Cl28 -0.00050 0.00159 -0.00231
Cl29 -0.10192 0.11831 0.03765
Cl30 0.00055 -0.00165 -0.00010
Cl31 0.00170 0.00381 -0.00131
Cl32 -0.00001 -0.00254 -0.00049
Cl33 0.06716 0.06165 -0.04444
Cl34 0.00112 0.00028 0.00041
Cl35 -0.00276 0.00400 0.00214
Cl36 0.00020 0.00121 0.00012
Br1 0.00002 0.00183 0.00006
Br2 -0.00146 0.00086 0.00219
Br3 0.00015 -0.00077 0.00103
Br4 0.00198 -0.00113 0.00427
Br5 0.00059 -0.00100 -0.00072
Br6 -0.00011 0.00022 -0.00110
Br7 -0.00066 -0.00082 0.00079
Br8 0.00084 -0.00136 -0.00099

Ti6 moved by 0.00052 -0.01499 0.00000; energy -82653.074976
Na1 -0.00015 -0.00178 -0.00148
Na2 -0.00213 0.00043 0.00365
Al1 0.00100 -0.00342 -0.00137
Al2 0.00049 -0.00079 -0.00052
Al3 0.00047 0.00360 -0.00217
Al4 -0.00056 0.00980 0.00101
Al5 -0.00081 -0.00028 -0.00334
Al6 0.00013 -0.00236 0.00084
Ti1 0.00048 0.00214 -0.00056
Ti2 0.00122 0.00671 0.00441
Ti3 -0.00001 -0.01016 -0.00253
Ti4 -0.00196 -0.00431 0.00373
Ti5 0.00101 -0.00105 -0.00185
Ti6 -0.00622 0.35798 0.01751
Cl1 -0.00004 0.00015 -0.00126
Cl2 0.00071 0.00108 0.00026
Cl3 0.00034 0.00016 -0.00099
Cl4 0.00242 -0.00314 -0.00322
Cl5 -0.00001 -0.00178 -0.00198
Cl6 0.00052 -0.00037 0.00237
Cl7 0.00092 0.00139 -0.00141
Cl8 0.00071 -0.00071 -0.00034
Cl9 0.00077 0.00362 0.00376
Cl10 0.00015 -0.00051 -0.00022
Cl11 -0.00294 0.00251 0.00161
Cl12 -0.00061 -0.00096 -0.00079
Cl13 -0.00206 0.00090 -0.00216
Cl14 -0.00093 -0.00285 0.00151
Cl15 0.00005 0.00033 -0.00039
Cl16 -0.00022 0.00045 -0.00050
Cl17 -0.00079 0.00212 0.00229
Cl18 -0.00087 -0.00010 0.00045
Cl19 -0.00049 0.00084 -0.00001
Cl20 -0.00118 0.00309 -0.00290
Cl21 0.00026 0.00029 0.00111
Cl22 -0.00380 0.00058 -0.00186
Cl23 0.00060 0.00176 0.00060
Cl24 0.00143 -0.00025 0.00036
Cl25 0.03202 -0.04922 0.06322
Cl26 0.00038 -0.00067 0.00194
Cl27 -0.06138 -0.12302 -0.08569
Cl28 -0.00128 -0.00331 -0.00046
Cl29 0.10873 -0.12392 -0.04190
Cl30 0.00174 -0.00124 -0.00038
Cl31 -0.00150 -0.00238 0.00239
Cl32 0.00085 0.00039 -0.00048
Cl33 -0.07463 -0.06061 0.04366
Cl34 0.00090 0.00081 0.00106
Cl35 0.00339 -0.00287 -0.00117
Cl36 -0.00011 0.00142 -0.00025
Br1 0.00020 -0.00270 0.00043
Br2 -0.00191 0.00084 0.00126
Br3 -0.00020 -0.00059 -0.00027
Br4 0.00454 0.00085 0.00281
Br5 0.00164 0.00242 -0.00068
Br6 -0.00110 0.00028 -0.00114
Br7 -0.00047 -0.00104 0.00136
Br8 0.00026 -0.00051 0.00062

Ti6 moved by -0.00124 -0.00163 0.01486; energy -82653.075150
Na1 -0.00029 0.00027 -0.00023
Na2 -0.00390 -0.00233 0.00735
Al1 -0.00108 0.00117 -0.00083
Al2 0.00089 -0.00198 0.00385
Al3 0.00188 0.00195 0.00534
Al4 -0.00342 0.00112 0.00338
Al5 -0.00071 0.00145 -0.00047
Al6 0.00047 -0.00199 0.00463
Ti1 -0.00446 0.00292 0.00204
Ti2 0.00036 -0.00065 0.01077
Ti3 -0.00001 -0.00228 -0.00512
Ti4 -0.00313 -0.00246 0.00052
Ti5 -0.00037 0.00205 0.00310
Ti6 0.04683 0.02047 -0.33185
Cl1 -0.00009 0.00060 -0.00221
Cl2 -0.00010 0.00045 0.00045
Cl3 0.00061 -0.00025 -0.00263
Cl4 0.00179 -0.00105 -0.00459
Cl5 -0.00023 -0.00123 -0.00348
Cl6 0.00074 -0.00054 0.00166
Cl7 0.00180 -0.00044 0.00145
Cl8 0.00011 0.00040 -0.00250
Cl9 -0.00028 0.00114 0.00240
Cl10 -0.00005 -0.00173 -0.00093
Cl11 -0.00110 0.00029 0.00125
Cl12 0.00400 -0.00061 -0.00054
Cl13 -0.00132 -0.00034 -0.00138
Cl14 0.00005 0.00125 -0.00012
Cl15 -0.00019 0.00084 0.00006
Cl16 -0.00011 0.00028 -0.00216
Cl17 0.00051 -0.00023 0.00177
Cl18 -0.00186 -0.00074 -0.00033
Cl19 -0.00020 0.00058 -0.00080
Cl20 -0.00023 0.00198 -0.00023
Cl21 0.00072 -0.00019 -0.00155
Cl22 -0.00218 -0.00137 -0.00508
Cl23 0.00052 0.00145 -0.00016
Cl24 0.00149 0.00120 -0.00136
Cl25 0.05766 -0.06288 0.14011
Cl26 -0.00045 0.00022 -0.00219
Cl27 0.04162 0.07179 0.07371
Cl28 0.00032 -0.00140 -0.00204
Cl29 -0.03748 0.03221 0.02865
Cl30 0.00263 -0.00102 -0.00041
Cl31 0.00031 -0.00072 0.00204
Cl32 0.00048 -0.00100 -0.00058
Cl33 -0.10784 -0.06101 0.08114
Cl34 0.00115 0.00004 -0.00030
Cl35 0.00323 0.00139 0.00048
Cl36 -0.00022 0.00160 -0.00089
Br1 -0.00020 -0.00155 -0.00006
Br2 -0.00115 0.00102 0.00119
Br3 -0.00133 0.00094 -0.00287
Br4 0.00261 -0.00036 0.00403
Br5 0.00132 0.00139 -0.00069
Br6 -0.00039 0.00022 -0.00113
Br7 -0.00095 -0.00050 0.00004
Br8 0.00117 -0.00183 -0.00176

Ti6 moved by 0.00124 0.00163 -0.01486; energy -82653.075090
Na1 0.00054 -0.00147 -0.00067
Na2 0.00460 0.00363 -0.00786
Al1 0.00013 -0.00039 0.00040
Al2 0.00010 0.00040 -0.00748
Al3 -0.00004 -0.00200 -0.00605
Al4 0.00134 -0.00188 0.00240
Al5 -0.00144 -0.00159 -0.00445
Al6 -0.00117 0.00050 -0.00642
Ti1 0.00227 -0.00414 0.00120
Ti2 0.00151 -0.00128 -0.01089
Ti3 -0.00015 -0.00209 0.00154
Ti4 0.00120 0.00018 0.00021
Ti5 0.00069 0.00129 -0.00212
Ti6 -0.03668 -0.02548 0.33991
Cl1 -0.00008 -0.00015 0.00032
Cl2 -0.00045 0.00259 -0.00250
Cl3 0.00005 0.00036 0.00140
Cl4 0.00014 0.00026 0.00814
Cl5 0.00057 0.00152 0.00140
Cl6 0.00079 -0.00037 0.00218
Cl7 0.00097 0.00087 -0.00194
Cl8 0.00237 -0.00367 0.00437
Cl9 -0.00089 0.00016 0.00107
Cl10 -0.00016 -0.00163 -0.00094
Cl11 -0.00062 -0.00011 0.00053
Cl12 -0.00094 -0.00030 -0.00061
Cl13 -0.00181 -0.00007 -0.00241
Cl14 0.00045 0.00162 0.00153
Cl15 -0.00041 0.00064 0.00085
Cl16 -0.00047 0.00118 0.00197
Cl17 -0.00018 0.00079 0.00146
Cl18 -0.00010 0.00107 0.00073
Cl19 -0.00032 0.00092 0.00025
Cl20 -0.00096 0.00159 -0.00090
Cl21 -0.00021 0.00128 0.00279
Cl22 -0.00355 0.00020 -0.00252
Cl23 0.00049 0.00003 0.00149
Cl24 0.00130 -0.00048 0.00260
Cl25 -0.06399 0.06807 -0.14845
Cl26 -0.00023 0.00175 0.00255
Cl27 -0.04008 -0.06848 -0.07483
Cl28 -0.00212 -0.00031 -0.00075
Cl29 0.03813 -0.03387 -0.03032
Cl30 -0.00033 -0.00185 -0.00008
Cl31 -0.00006 0.00216 -0.00097
Cl32 0.00036 -0.00114 -0.00039
Cl33 0.09760 0.05982 -0.08201
Cl34 0.00087 0.00106 0.00177
Cl35 -0.00264 -0.00028 0.00046
Cl36 0.00031 0.00102 0.00077
Br1 0.00042 0.00067 0.00055
Br2 -0.00222 0.00068 0.00225
Br3 0.00129 -0.00229 0.00362
Br4 0.00391 0.00009 0.00305
Br5 0.00091 0.00005 -0.00071
Br6 -0.00083 0.00028 -0.00111
Br7 -0.00017 -0.00137 0.00212
Br8 -0.00007 -0.00004 0.00140

Cl1 moved by 0.01500 0.00000 0.00000; energy -82653.075962
Na1 -0.00026 -0.00049 -0.00065
Na2 0.00135 0.00171 -0.00192
Al1 0.00120 0.00083 0.00040
Al2 0.19462 -0.02910 -0.01059
Al3 0.00021 -0.00069 -0.00037
Al4 0.00581 0.00121 0.00053
Al5 -0.00024 0.00009 -0.00260
Al6 -0.01003 0.00120 -0.00116
Ti1 -0.00152 -0.00080 0.00241
Ti2 0.00012 -0.00177 -0.00142
Ti3 -0.00043 -0.00198 -0.00173
Ti4 -0.00124 -0.00091 0.00072
Ti5 -0.00054 0.00204 -0.00037
Ti6 0.00064 -0.00023 0.00114
Cl1 -0.22871 0.02812 0.00916
Cl2 -0.00038 0.00170 -0.00133
Cl3 0.00410 -0.00131 -0.00052
Cl4 0.00088 -0.00030 0.00216
Cl5 0.00106 0.00114 -0.00082
Cl6 0.00032 -0.00064 0.00212
Cl7 0.00145 0.00015 -0.00016
Cl8 0.00416 -0.00295 0.00163
Cl9 -0.00058 0.00063 0.00172
Cl10 -0.00125 -0.00254 -0.00174
Cl11 -0.00068 -0.00005 0.00085
Cl12 0.00186 -0.00042 -0.00059
Cl13 -0.00189 -0.00012 -0.00200
Cl14 0.00028 0.00204 0.00134
Cl15 -0.00016 0.00061 0.00014
Cl16 0.00916 -0.00416 -0.00593
Cl17 0.00006 -0.00006 0.00135
Cl18 -0.00083 0.00015 0.00018
Cl19 -0.00055 0.00071 -0.00020
Cl20 -0.00061 0.00180 -0.00061
Cl21 0.00035 0.00065 0.00062
Cl22 -0.00300 -0.00045 -0.00355
Cl23 0.00224 0.00174 0.00085
Cl24 0.00700 -0.00534 0.00861
Cl25 -0.00068 0.00032 -0.00040
Cl26 -0.00023 0.00105 0.00018
Cl27 0.00027 0.00048 -0.00073
Cl28 -0.00296 -0.00019 -0.00230
Cl29 0.00047 -0.00083 -0.00104
Cl30 0.00133 -0.00144 -0.00024
Cl31 -0.00063 0.00023 0.00119
Cl32 0.00036 -0.00131 -0.00045
Cl33 -0.00270 0.00064 -0.00110
Cl34 0.00084 0.00064 0.00074
Cl35 -0.00168 0.00151 -0.00050
Cl36 0.01747 0.00819 0.00070
Br1 0.00014 -0.00032 0.00020
Br2 -0.00094 0.00095 0.00182
Br3 -0.00005 -0.00035 0.00114
Br4 0.00334 -0.00010 0.00350
Br5 0.00110 0.00062 -0.00071
Br6 -0.00012 0.00026 -0.00115
Br7 -0.00009 -0.00139 0.00193
Br8 0.00074 -0.00115 -0.00053

Cl1 moved by -0.01500 0.00000 0.00000; energy -82653.076036
Na1 0.00049 -0.00071 -0.00027
Na2 -0.00093 -0.00059 0.00171
Al1 -0.00210 -0.00007 -0.00084
Al2 -0.17956 0.02513 0.00635
Al3 0.00165 0.00070 -0.00034
Al4 -0.00784 -0.00193 0.00524
Al5 -0.00190 -0.00021 -0.00232
Al6 0.00933 -0.00273 -0.00060
Ti1 -0.00064 -0.00042 0.00086
Ti2 0.00176 -0.00023 0.00117
Ti3 0.00025 -0.00240 -0.00187
Ti4 -0.00067 -0.00137 0.00006
Ti5 0.00084 0.00133 0.00137
Ti6 0.00126 -0.00011 0.00121
Cl1 0.21430 -0.02516 -0.01067
Cl2 -0.00017 0.00135 -0.00073
Cl3 -0.00355 0.00145 -0.00076
Cl4 0.00108 -0.00053 0.00158
Cl5 -0.00074 -0.00089 -0.00127
Cl6 0.00120 -0.00027 0.00174
Cl7 0.00133 0.00028 -0.00032
Cl8 -0.00173 -0.00028 0.00023
Cl9 -0.00059 0.00069 0.00176
Cl10 0.00104 -0.00085 -0.00013
Cl11 -0.00104 0.00023 0.00093
Cl12 0.00118 -0.00048 -0.00055
Cl13 -0.00125 -0.00028 -0.00179
Cl14 0.00024 0.00087 0.00007
Cl15 -0.00043 0.00087 0.00075
Cl16 -0.00964 0.00553 0.00565
Cl17 0.00025 0.00063 0.00189
Cl18 -0.00114 0.00016 0.00021
Cl19 0.00002 0.00079 -0.00034
Cl20 -0.00058 0.00178 -0.00054
Cl21 0.00016 0.00043 0.00060
Cl22 -0.00271 -0.00074 -0.00407
Cl23 -0.00121 -0.00022 0.00049
Cl24 -0.00412 0.00597 -0.00726
Cl25 -0.00107 0.00036 -0.00035
Cl26 -0.00045 0.00089 0.00017
Cl27 0.00010 0.00034 -0.00083
Cl28 0.00117 -0.00148 -0.00050
Cl29 0.00031 -0.00077 -0.00100
Cl30 0.00096 -0.00143 -0.00025
Cl31 0.00084 0.00119 -0.00011
Cl32 0.00048 -0.00084 -0.00052
Cl33 -0.00288 0.00055 -0.00099
Cl34 0.00119 0.00045 0.00073
Cl35 0.00235 -0.00038 0.00139
Cl36 -0.01709 -0.00541 -0.00081
Br1 0.00008 -0.00057 0.00029
Br2 -0.00244 0.00075 0.00162
Br3 0.00001 -0.00100 -0.00035
Br4 0.00318 -0.00017 0.00359
Br5 0.00113 0.00082 -0.00069
Br6 -0.00109 0.00024 -0.00109
Br7 -0.00103 -0.00049 0.00024
Br8 0.00037 -0.00072 0.00016

Cl1 moved by -0.00052 0.01499 0.00000; energy -82653.077413
Na1 0.00026 -0.00117 -0.00055
Na2 0.00368 0.00379 -0.00478
Al1 -0.00149 -0.00055 -0.00139
Al2 -0.03513 0.01557 -0.00172
Al3 0.00103 -0.00057 -0.00048
Al4 -0.00126 -0.00026 0.00577
Al5 -0.00108 -0.00128 -0.00245
Al6 -0.00393 0.00005 -0.00090
Ti1 -0.00109 0.00000 0.00197
Ti2 0.00071 0.00078 -0.00100
Ti3 -0.00011 -0.00230 -0.00201
Ti4 -0.00089 -0.00157 0.00024
Ti5 0.00039 0.00119 0.00166
Ti6 0.00096 -0.00009 0.00157
Cl1 0.03461 -0.03205 0.00239
Cl2 -0.00029 0.00152 -0.00109
Cl3 0.00037 -0.00023 -0.00119
Cl4 0.00088 -0.00034 0.00214
Cl5 0.00009 0.00026 -0.00100
Cl6 0.00090 -0.00013 0.00171
Cl7 0.00140 0.00018 -0.00011
Cl8 0.00161 -0.00206 0.00151
Cl9 -0.00054 0.00076 0.00181
Cl10 0.00028 0.00255 0.00172
Cl11 -0.00089 0.00011 0.00090
Cl12 0.00152 -0.00049 -0.00058
Cl13 -0.00141 -0.00017 -0.00162
Cl14 0.00002 0.00065 0.00065
Cl15 -0.00037 0.00085 0.00064
Cl16 -0.00545 -0.00024 0.00287
Cl17 0.00008 0.00099 0.00207
Cl18 -0.00089 0.00052 0.00023
Cl19 -0.00028 0.00104 -0.00030
Cl20 -0.00062 0.00184 -0.00062
Cl21 0.00019 0.00076 0.00073
Cl22 -0.00263 -0.00086 -0.00423
Cl23 0.00126 0.00144 0.00075
Cl24 -0.00301 0.00060 -0.00260
Cl25 -0.00094 0.00043 -0.00060
Cl26 -0.00035 0.00120 0.00016
Cl27 0.00011 0.00026 -0.00091
Cl28 -0.00089 0.00222 -0.00386
Cl29 0.00046 -0.00084 -0.00107
Cl30 0.00111 -0.00141 -0.00025
Cl31 -0.00005 0.00090 0.00001
Cl32 0.00059 -0.00051 -0.00051
Cl33 -0.00274 0.00061 -0.00108
Cl34 0.00097 0.00085 0.00084
Cl35 0.00074 -0.00011 -0.00043
Cl36 0.01028 0.00307 0.00027
Br1 0.00002 -0.00077 0.00025
Br2 -0.00163 0.00080 0.00167
Br3 0.00062 0.00052 0.00265
Br4 0.00324 -0.00012 0.00355
Br5 0.00117 0.00093 -0.00069
Br6 -0.00093 0.00023 -0.00108
Br7 -0.00136 0.00182 -0.00133
Br8 0.00062 -0.00118 -0.00040

Cl1 moved by 0.00052 -0.01499 0.00000; energy -82653.077411
Na1 -0.00002 -0.00004 -0.00037
Na2 -0.00310 -0.00247 0.00439
Al1 0.00054 0.00131 0.00093
Al2 0.03538 -0.01652 -0.00189
Al3 0.00082 0.00054 -0.00022
Al4 -0.00084 -0.00046 0.00000
Al5 -0.00108 0.00114 -0.00247
Al6 0.00326 -0.00158 -0.00087
Ti1 -0.00107 -0.00121 0.00130
Ti2 0.00119 -0.00278 0.00075
Ti3 -0.00006 -0.00208 -0.00159
Ti4 -0.00103 -0.00072 0.00054
Ti5 -0.00007 0.00217 -0.00064
Ti6 0.00096 -0.00026 0.00079
Cl1 -0.03397 0.03165 -0.00439
Cl2 -0.00027 0.00152 -0.00097
Cl3 0.00027 0.00035 -0.00004
Cl4 0.00108 -0.00049 0.00159
Cl5 0.00025 0.00002 -0.00109
Cl6 0.00064 -0.00077 0.00214
Cl7 0.00137 0.00024 -0.00037
Cl8 0.00085 -0.00118 0.00034
Cl9 -0.00063 0.00055 0.00166
Cl10 -0.00048 -0.00574 -0.00347
Cl11 -0.00083 0.00007 0.00087
Cl12 0.00152 -0.00042 -0.00056
Cl13 -0.00172 -0.00023 -0.00216
Cl14 0.00049 0.00225 0.00077
Cl15 -0.00023 0.00062 0.00026
Cl16 0.00487 0.00173 -0.00308
Cl17 0.00024 -0.00040 0.00118
Cl18 -0.00108 -0.00019 0.00016
Cl19 -0.00024 0.00046 -0.00025
Cl20 -0.00057 0.00175 -0.00053
Cl21 0.00031 0.00032 0.00050
Cl22 -0.00308 -0.00033 -0.00340
Cl23 -0.00025 0.00005 0.00059
Cl24 0.00580 0.00016 0.00383
Cl25 -0.00082 0.00026 -0.00017
Cl26 -0.00033 0.00075 0.00019
Cl27 0.00026 0.00055 -0.00065
Cl28 -0.00089 -0.00404 0.00115
Cl29 0.00032 -0.00076 -0.00097
Cl30 0.00118 -0.00147 -0.00024
Cl31 0.00026 0.00052 0.00107
Cl32 0.00025 -0.00163 -0.00045
Cl33 -0.00284 0.00058 -0.00101
Cl34 0.00106 0.00024 0.00064
Cl35 -0.00007 0.00122 0.00135
Cl36 -0.01013 -0.00046 -0.00038
Br1 0.00020 -0.00012 0.00024
Br2 -0.00176 0.00089 0.00178
Br3 -0.00068 -0.00196 -0.00194
Br4 0.00328 -0.00014 0.00354
Br5 0.00106 0.00051 -0.00071
Br6 -0.00029 0.00027 -0.00116
Br7 0.00021 -0.00357 0.00341
Br8 0.00048 -0.00069 0.00002

Cl1 moved by -0.00124 -0.00163 0.01486; energy -82653.077413
Na1 0.00027 -0.00055 -0.00027
Na2 -0.00471 -0.00405 0.00610
Al1 -0.00098 0.00021 -0.00024
Al2 -0.01578 -0.00065 0.01145
Al3 0.00101 0.00026 0.00037
Al4 -0.00215 0.00213 0.00095
Al5 -0.00125 0.00015 -0.00194
Al6 0.00161 -0.00118 -0.00036
Ti1 -0.00095 -0.00046 0.00035
Ti2 0.00065 -0.00188 -0.00026
Ti3 0.00020 -0.00245 -0.00227
Ti4 -0.00090 -0.00120 -0.00027
Ti5 -0.00001 0.00173 -0.00018
Ti6 0.00115 0.00014 -0.00008
Cl1 0.02585 0.00519 -0.02966
Cl2 -0.00008 0.00120 -0.00042
Cl3 0.00022 0.00002 -0.00063
Cl4 0.00080 -0.00017 0.00238
Cl5 -0.00007 -0.00018 -0.00143
Cl6 0.00089 -0.00036 0.00172
Cl7 0.00139 0.00019 -0.00018
Cl8 0.00059 -0.00105 0.00032
Cl9 -0.00051 0.00079 0.00188
Cl10 -0.00005 0.00020 -0.00020
Cl11 -0.00110 0.00029 0.00098
Cl12 0.00141 -0.00046 -0.00051
Cl13 -0.00151 -0.00013 -0.00189
Cl14 0.00092 0.00255 0.00274
Cl15 -0.00043 0.00090 0.00077
Cl16 -0.00868 0.00496 0.00150
Cl17 0.00021 0.00033 0.00170
Cl18 -0.00102 0.00007 0.00016
Cl19 -0.00016 0.00070 -0.00046
Cl20 -0.00050 0.00165 -0.00028
Cl21 0.00032 0.00044 0.00033
Cl22 -0.00300 -0.00042 -0.00350
Cl23 0.00016 0.00054 0.00055
Cl24 0.00758 -0.00208 0.00197
Cl25 -0.00080 0.00005 0.00021
Cl26 -0.00042 0.00093 -0.00006
Cl27 0.00025 0.00058 -0.00047
Cl28 -0.00082 -0.00374 -0.00026
Cl29 0.00026 -0.00080 -0.00088
Cl30 0.00112 -0.00143 -0.00022
Cl31 0.00049 0.00023 0.00106
Cl32 0.00039 -0.00120 -0.00046
Cl33 -0.00303 0.00042 -0.00082
Cl34 0.00108 0.00041 0.00052
Cl35 0.00061 -0.00075 0.00453
Cl36 -0.00340 0.00011 -0.00204
Br1 0.00011 -0.00051 0.00028
Br2 -0.00159 0.00080 0.00166
Br3 0.00008 0.00012 0.00107
Br4 0.00316 -0.00020 0.00362
Br5 0.00112 0.00075 -0.00069
Br6 -0.00040 0.00026 -0.00113
Br7 -0.00007 -0.00281 0.00257
Br8 0.00044 -0.00059 0.00023

Cl1 moved by 0.00124 0.00163 -0.01486; energy -82653.077444
Na1 -0.00004 -0.00066 -0.00064
Na2 0.00504 0.00512 -0.00635
Al1 0.00005 0.00054 -0.00021
Al2 0.01566 -0.00078 -0.01486
Al3 0.00085 -0.00028 -0.00107
Al4 0.00002 -0.00282 0.00483
Al5 -0.00091 -0.00028 -0.00298
Al6 -0.00224 -0.00035 -0.00141
Ti1 -0.00121 -0.00076 0.00291
Ti2 0.00124 -0.00012 0.00000
Ti3 -0.00037 -0.00193 -0.00132
Ti4 -0.00102 -0.00109 0.00105
Ti5 0.00032 0.00163 0.00120
Ti6 0.00077 -0.00048 0.00243
Cl1 -0.02455 -0.00454 0.02734
Cl2 -0.00048 0.00184 -0.00163
Cl3 0.00041 0.00010 -0.00061
Cl4 0.00116 -0.00067 0.00135
Cl5 0.00040 0.00045 -0.00067
Cl6 0.00064 -0.00054 0.00213
Cl7 0.00139 0.00024 -0.00031
Cl8 0.00187 -0.00219 0.00153
Cl9 -0.00066 0.00052 0.00159
Cl10 -0.00015 -0.00353 -0.00165
Cl11 -0.00062 -0.00011 0.00080
Cl12 0.00163 -0.00045 -0.00063
Cl13 -0.00163 -0.00027 -0.00190
Cl14 -0.00043 0.00033 -0.00145
Cl15 -0.00016 0.00058 0.00012
Cl16 0.00816 -0.00356 -0.00168
Cl17 0.00011 0.00024 0.00155
Cl18 -0.00095 0.00025 0.00023
Cl19 -0.00036 0.00079 -0.00009
Cl20 -0.00069 0.00193 -0.00086
Cl21 0.00018 0.00064 0.00090
Cl22 -0.00272 -0.00076 -0.00413
Cl23 0.00084 0.00095 0.00079
Cl24 -0.00474 0.00279 -0.00076
Cl25 -0.00095 0.00064 -0.00098
Cl26 -0.00026 0.00101 0.00040
Cl27 0.00011 0.00023 -0.00109
Cl28 -0.00095 0.00198 -0.00250
Cl29 0.00053 -0.00080 -0.00116
Cl30 0.00117 -0.00144 -0.00027
Cl31 -0.00028 0.00119 0.00002
Cl32 0.00045 -0.00094 -0.00051
Cl33 -0.00255 0.00077 -0.00127
Cl34 0.00095 0.00068 0.00095
Cl35 0.00007 0.00182 -0.00345
Cl36 0.00339 0.00247 0.00193
Br1 0.00011 -0.00038 0.00021
Br2 -0.00180 0.00090 0.00179
Br3 -0.00012 -0.00149 -0.00030
Br4 0.00337 -0.00006 0.00347
Br5 0.00111 0.00069 -0.00071
Br6 -0.00082 0.00024 -0.00111
Br7 -0.00107 0.00100 -0.00043
Br8 0.00066 -0.00129 -0.00060

Cl2 moved by 0.01500 0.00000 0.00000; energy -82653.077360
Na1 0.00007 -0.00057 -0.00060
Na2 0.00017 0.00061 -0.00051
Al1 -0.00094 0.00091 -0.00106
Al2 0.00066 -0.00077 -0.00265
Al3 0.00094 0.00005 -0.00062
Al4 -0.00048 -0.00123 0.00221
Al5 -0.00104 -0.00003 -0.00296
Al6 -0.00037 -0.00091 -0.00154
Ti1 0.03853 -0.03421 0.05725
Ti2 0.00067 -0.00062 -0.00028
Ti3 -0.00057 -0.00154 -0.00144
Ti4 -0.00090 -0.00022 0.00041
Ti5 -0.00046 0.00180 0.00149
Ti6 0.00015 -0.00118 0.00118
Cl1 -0.00019 0.00021 -0.00075
Cl2 -0.03965 0.03602 -0.06206
Cl3 0.00028 0.00018 -0.00032
Cl4 0.00092 -0.00051 0.00177
Cl5 0.00017 0.00012 -0.00096
Cl6 0.00073 -0.00066 0.00229
Cl7 0.00138 0.00018 -0.00022
Cl8 0.00129 -0.00168 0.00121
Cl9 -0.00067 0.00051 0.00163
Cl10 0.00004 -0.00168 -0.00072
Cl11 -0.00004 -0.00057 0.00093
Cl12 0.00465 -0.00381 0.00550
Cl13 -0.00114 -0.00050 -0.00148
Cl14 0.00016 0.00127 0.00078
Cl15 -0.00018 0.00049 0.00015
Cl16 -0.00037 0.00077 0.00026
Cl17 0.00028 0.00015 0.00170
Cl18 -0.00099 0.00015 0.00026
Cl19 -0.00029 0.00073 -0.00018
Cl20 -0.00044 0.00150 -0.00039
Cl21 0.00023 0.00054 0.00071
Cl22 -0.00247 -0.00102 -0.00478
Cl23 0.00053 0.00082 0.00079
Cl24 0.00130 0.00025 0.00099
Cl25 -0.00084 0.00035 -0.00038
Cl26 -0.00031 0.00093 0.00030
Cl27 0.00133 0.00153 -0.00023
Cl28 -0.00088 -0.00063 -0.00117
Cl29 0.00027 -0.00064 -0.00102
Cl30 0.00100 -0.00145 -0.00029
Cl31 -0.00003 0.00095 0.00053
Cl32 0.00042 -0.00107 -0.00049
Cl33 -0.00231 0.00089 -0.00138
Cl34 0.00093 0.00064 0.00097
Cl35 0.00079 0.00131 0.00200
Cl36 0.00005 0.00132 0.00006
Br1 -0.00314 -0.00358 -0.00298
Br2 -0.00149 0.00082 0.00172
Br3 0.00008 -0.00080 0.00059
Br4 0.00504 0.00074 0.00353
Br5 0.00086 0.00020 -0.00067
Br6 -0.00019 0.00023 -0.00119
Br7 -0.00070 -0.00074 0.00084
Br8 -0.00290 0.00345 0.00115

Cl2 moved by -0.01500 0.00000 0.00000; energy -82653.077365
Na1 0.00017 -0.00063 -0.00032
Na2 0.00050 0.00067 0.00007
Al1 0.00002 -0.00017 0.00062
Al2 0.00032 -0.00082 -0.00096
Al3 0.00091 -0.00007 -0.00008
Al4 -0.00163 0.00056 0.00354
Al5 -0.00111 -0.00010 -0.00195
Al6 -0.00032 -0.00060 -0.00022
Ti1 -0.04132 0.03270 -0.05349
Ti2 0.00123 -0.00138 0.00004
Ti3 0.00044 -0.00285 -0.00218
Ti4 -0.00101 -0.00207 0.00036
Ti5 0.00078 0.00155 -0.00050
Ti6 0.00178 0.00086 0.00119
Cl1 0.00002 0.00024 -0.00114
Cl2 0.03964 -0.03264 0.05942
Cl3 0.00037 -0.00007 -0.00091
Cl4 0.00104 -0.00033 0.00197
Cl5 0.00016 0.00015 -0.00113
Cl6 0.00080 -0.00024 0.00155
Cl7 0.00139 0.00025 -0.00026
Cl8 0.00118 -0.00156 0.00063
Cl9 -0.00050 0.00080 0.00184
Cl10 -0.00024 -0.00167 -0.00114
Cl11 -0.00172 0.00078 0.00084
Cl12 -0.00154 0.00279 -0.00644
Cl13 -0.00200 0.00010 -0.00232
Cl14 0.00035 0.00163 0.00062
Cl15 -0.00042 0.00099 0.00075
Cl16 -0.00021 0.00069 -0.00046
Cl17 0.00004 0.00043 0.00154
Cl18 -0.00097 0.00017 0.00013
Cl19 -0.00024 0.00076 -0.00037
Cl20 -0.00075 0.00209 -0.00076
Cl21 0.00027 0.00054 0.00052
Cl22 -0.00328 -0.00015 -0.00281
Cl23 0.00048 0.00067 0.00055
Cl24 0.00149 0.00047 0.00024
Cl25 -0.00092 0.00034 -0.00039
Cl26 -0.00037 0.00102 0.00005
Cl27 -0.00102 -0.00076 -0.00134
Cl28 -0.00090 -0.00110 -0.00161
Cl29 0.00051 -0.00097 -0.00102
Cl30 0.00129 -0.00142 -0.00020
Cl31 0.00025 0.00046 0.00055
Cl32 0.00041 -0.00107 -0.00047
Cl33 -0.00328 0.00029 -0.00070
Cl34 0.00110 0.00045 0.00049
Cl35 -0.00012 -0.00021 -0.00110
Cl36 0.00004 0.00130 -0.00018
Br1 0.00339 0.00273 0.00344
Br2 -0.00190 0.00088 0.00173
Br3 -0.00012 -0.00055 0.00017
Br4 0.00152 -0.00098 0.00357
Br5 0.00137 0.00122 -0.00074
Br6 -0.00103 0.00027 -0.00106
Br7 -0.00042 -0.00112 0.00132
Br8 0.00402 -0.00532 -0.00157

Cl2 moved by -0.00052 0.01499 0.00000; energy -82653.077140
Na1 0.00012 -0.00071 -0.00012
Na2 0.00059 0.00073 0.00021
Al1 0.00003 -0.00029 0.00097
Al2 0.00022 -0.00074 -0.00040
Al3 0.00091 -0.00022 0.00006
Al4 -0.00198 0.00123 0.00380
Al5 -0.00111 -0.00019 -0.00170
Al6 -0.00022 -0.00044 0.00027
Ti1 -0.03434 0.06672 -0.08116
Ti2 0.00119 -0.00195 0.00014
Ti3 0.00001 -0.00358 -0.00167
Ti4 -0.00146 -0.00381 0.00014
Ti5 0.00046 0.00193 -0.00061
Ti6 0.00165 0.00032 0.00020
Cl1 0.00009 0.00023 -0.00126
Cl2 0.03491 -0.06961 0.08750
Cl3 0.00035 -0.00014 -0.00114
Cl4 0.00102 -0.00021 0.00210
Cl5 0.00017 0.00022 -0.00117
Cl6 0.00083 -0.00013 0.00136
Cl7 0.00112 0.00053 -0.00085
Cl8 0.00114 -0.00156 0.00044
Cl9 -0.00024 0.00124 0.00219
Cl10 -0.00026 -0.00168 -0.00127
Cl11 -0.00143 0.00060 0.00095
Cl12 -0.00556 -0.00173 0.00049
Cl13 -0.00189 0.00083 -0.00299
Cl14 0.00043 0.00191 0.00065
Cl15 -0.00062 0.00151 0.00130
Cl16 -0.00012 0.00058 -0.00070
Cl17 0.00005 0.00049 0.00146
Cl18 -0.00096 0.00020 0.00011
Cl19 -0.00024 0.00079 -0.00043
Cl20 -0.00088 0.00233 -0.00110
Cl21 0.00028 0.00057 0.00048
Cl22 -0.00304 -0.00029 -0.00300
Cl23 0.00045 0.00056 0.00045
Cl24 0.00156 0.00054 0.00001
Cl25 -0.00083 0.00016 -0.00004
Cl26 -0.00040 0.00109 -0.00004
Cl27 0.00037 0.00061 -0.00077
Cl28 -0.00092 -0.00123 -0.00173
Cl29 0.00025 -0.00074 -0.00087
Cl30 0.00163 -0.00141 -0.00015
Cl31 0.00039 0.00025 0.00055
Cl32 0.00038 -0.00123 -0.00044
Cl33 -0.00323 0.00031 -0.00069
Cl34 0.00113 0.00042 0.00038
Cl35 0.00073 -0.00021 0.00033
Cl36 0.00000 0.00126 -0.00028
Br1 -0.00046 0.00634 -0.00467
Br2 -0.00196 0.00082 0.00177
Br3 -0.00021 -0.00043 -0.00001
Br4 0.00439 0.00074 0.00303
Br5 0.00157 0.00502 0.00048
Br6 -0.00091 0.00020 -0.00116
Br7 -0.00025 -0.00124 0.00141
Br8 0.00504 -0.00751 -0.00289

Cl2 moved by 0.00052 -0.01499 0.00000; energy -82653.077092
Na1 0.00011 -0.00050 -0.00079
Na2 0.00007 0.00054 -0.00065
Al1 -0.00095 0.00103 -0.00140
Al2 0.00077 -0.00085 -0.00323
Al3 0.00095 0.00019 -0.00076
Al4 -0.00012 -0.00192 0.00191
Al5 -0.00105 0.00006 -0.00322
Al6 -0.00047 -0.00107 -0.00203
Ti1 0.03324 -0.06832 0.08715
Ti2 0.00070 -0.00006 -0.00038
Ti3 -0.00017 -0.00082 -0.00192
Ti4 -0.00048 0.00148 0.00065
Ti5 -0.00015 0.00143 0.00162
Ti6 0.00026 -0.00068 0.00214
Cl1 -0.00026 0.00022 -0.00063
Cl2 -0.03651 0.07295 -0.09245
Cl3 0.00030 0.00025 -0.00010
Cl4 0.00094 -0.00062 0.00163
Cl5 0.00017 0.00006 -0.00092
Cl6 0.00070 -0.00077 0.00249
Cl7 0.00165 -0.00010 0.00036
Cl8 0.00134 -0.00169 0.00141
Cl9 -0.00092 0.00008 0.00129
Cl10 0.00005 -0.00167 -0.00059
Cl11 -0.00031 -0.00041 0.00083
Cl12 0.00858 0.00082 -0.00166
Cl13 -0.00125 -0.00120 -0.00084
Cl14 0.00008 0.00100 0.00075
Cl15 0.00003 -0.00002 -0.00039
Cl16 -0.00046 0.00088 0.00050
Cl17 0.00027 0.00009 0.00178
Cl18 -0.00101 0.00012 0.00028
Cl19 -0.00029 0.00071 -0.00011
Cl20 -0.00031 0.00127 -0.00007
Cl21 0.00022 0.00051 0.00075
Cl22 -0.00269 -0.00089 -0.00462
Cl23 0.00056 0.00092 0.00089
Cl24 0.00122 0.00018 0.00123
Cl25 -0.00092 0.00053 -0.00072
Cl26 -0.00028 0.00086 0.00039
Cl27 0.00001 0.00021 -0.00078
Cl28 -0.00086 -0.00048 -0.00104
Cl29 0.00053 -0.00085 -0.00116
Cl30 0.00067 -0.00146 -0.00033
Cl31 -0.00017 0.00117 0.00055
Cl32 0.00046 -0.00091 -0.00053
Cl33 -0.00235 0.00088 -0.00140
Cl34 0.00090 0.00067 0.00109
Cl35 -0.00006 0.00132 0.00061
Cl36 0.00009 0.00136 0.00016
Br1 0.00073 -0.00738 0.00536
Br2 -0.00143 0.00088 0.00167
Br3 0.00016 -0.00093 0.00078
Br4 0.00216 -0.00099 0.00404
Br5 0.00066 -0.00342 -0.00181
Br6 -0.00031 0.00030 -0.00108
Br7 -0.00088 -0.00062 0.00075
Br8 -0.00399 0.00567 0.00249

Cl2 moved by -0.00124 -0.00163 0.01486; energy -82653.076341
Na1 0.00008 -0.00048 -0.00103
Na2 -0.00010 0.00054 -0.00106
Al1 -0.00141 0.00158 -0.00239
Al2 0.00095 -0.00057 -0.00452
Al3 0.00096 0.00020 -0.00124
Al4 0.00000 -0.00252 0.00048
Al5 -0.00103 0.00001 -0.00396
Al6 -0.00064 -0.00117 -0.00303
Ti1 0.05497 -0.09048 0.16523
Ti2 0.00056 0.00046 -0.00051
Ti3 -0.00055 0.00021 -0.00152
Ti4 -0.00088 0.00158 0.00105
Ti5 -0.00054 0.00131 0.00198
Ti6 0.00020 -0.00146 0.00254
Cl1 -0.00039 0.00016 -0.00036
Cl2 -0.06299 0.09623 -0.17232
Cl3 0.00034 0.00034 0.00031
Cl4 0.00084 -0.00072 0.00153
Cl5 0.00018 0.00007 -0.00079
Cl6 0.00065 -0.00101 0.00295
Cl7 0.00172 -0.00022 0.00052
Cl8 0.00145 -0.00181 0.00183
Cl9 -0.00112 -0.00030 0.00100
Cl10 0.00020 -0.00166 -0.00030
Cl11 0.00014 -0.00086 0.00056
Cl12 0.01340 0.00165 -0.00415
Cl13 -0.00087 -0.00160 -0.00024
Cl14 0.00000 0.00069 0.00076
Cl15 0.00007 -0.00005 -0.00046
Cl16 -0.00056 0.00077 0.00101
Cl17 0.00037 -0.00005 0.00189
Cl18 -0.00100 0.00014 0.00038
Cl19 -0.00032 0.00070 0.00003
Cl20 -0.00038 0.00122 -0.00032
Cl21 0.00018 0.00056 0.00093
Cl22 -0.00273 -0.00086 -0.00474
Cl23 0.00060 0.00100 0.00107
Cl24 0.00112 -0.00010 0.00178
Cl25 -0.00097 0.00063 -0.00089
Cl26 -0.00024 0.00081 0.00060
Cl27 0.00040 0.00065 -0.00061
Cl28 -0.00074 -0.00024 -0.00067
Cl29 0.00044 -0.00074 -0.00120
Cl30 0.00096 -0.00153 -0.00035
Cl31 -0.00006 0.00139 0.00089
Cl32 0.00052 -0.00077 -0.00056
Cl33 -0.00207 0.00103 -0.00161
Cl34 0.00081 0.00078 0.00139
Cl35 0.00144 0.00231 0.00376
Cl36 0.00013 0.00130 0.00040
Br1 -0.00402 -0.00999 -0.00220
Br2 -0.00133 0.00086 0.00168
Br3 0.00026 -0.00105 0.00099
Br4 0.00286 -0.00056 0.00419
Br5 0.00051 0.00016 -0.00005
Br6 -0.00006 0.00024 -0.00118
Br7 -0.00091 -0.00060 0.00075
Br8 -0.00143 0.00182 0.00968

Cl2 moved by 0.00124 0.00163 -0.01486; energy -82653.076415
Na1 0.00016 -0.00073 0.00011
Na2 0.00077 0.00073 0.00062
Al1 0.00051 -0.00085 0.00195
Al2 0.00003 -0.00102 0.00091
Al3 0.00090 -0.00021 0.00054
Al4 -0.00209 0.00185 0.00528
Al5 -0.00112 -0.00013 -0.00095
Al6 -0.00006 -0.00035 0.00127
Ti1 -0.05306 0.08364 -0.15423
Ti2 0.00133 -0.00246 0.00027
Ti3 0.00039 -0.00460 -0.00210
Ti4 -0.00101 -0.00380 -0.00028
Ti5 0.00084 0.00206 -0.00092
Ti6 0.00170 0.00110 -0.00021
Cl1 0.00022 0.00030 -0.00153
Cl2 0.05837 -0.08757 0.16265
Cl3 0.00032 -0.00023 -0.00155
Cl4 0.00112 -0.00011 0.00220
Cl5 0.00015 0.00020 -0.00131
Cl6 0.00088 0.00011 0.00089
Cl7 0.00105 0.00065 -0.00101
Cl8 0.00103 -0.00144 0.00002
Cl9 -0.00004 0.00162 0.00248
Cl10 -0.00041 -0.00169 -0.00155
Cl11 -0.00187 0.00105 0.00122
Cl12 -0.01022 -0.00247 0.00288
Cl13 -0.00227 0.00125 -0.00358
Cl14 0.00051 0.00221 0.00064
Cl15 -0.00065 0.00152 0.00134
Cl16 -0.00002 0.00068 -0.00121
Cl17 -0.00006 0.00063 0.00135
Cl18 -0.00096 0.00018 0.00001
Cl19 -0.00020 0.00079 -0.00058
Cl20 -0.00080 0.00235 -0.00080
Cl21 0.00032 0.00052 0.00030
Cl22 -0.00298 -0.00034 -0.00292
Cl23 0.00041 0.00049 0.00026
Cl24 0.00167 0.00082 -0.00054
Cl25 -0.00078 0.00005 0.00014
Cl26 -0.00044 0.00114 -0.00026
Cl27 -0.00001 0.00019 -0.00093
Cl28 -0.00105 -0.00149 -0.00210
Cl29 0.00035 -0.00087 -0.00084
Cl30 0.00131 -0.00135 -0.00014
Cl31 0.00027 0.00002 0.00019
Cl32 0.00032 -0.00138 -0.00040
Cl33 -0.00351 0.00016 -0.00048
Cl34 0.00122 0.00031 0.00008
Cl35 -0.00083 -0.00124 -0.00293
Cl36 -0.00004 0.00132 -0.00052
Br1 0.00415 0.00902 0.00259
Br2 -0.00206 0.00084 0.00176
Br3 -0.00030 -0.00031 -0.00022
Br4 0.00365 0.00028 0.00290
Br5 0.00171 0.00123 -0.00136
Br6 -0.00115 0.00026 -0.00106
Br7 -0.00022 -0.00125 0.00139
Br8 0.00253 -0.00368 -0.00982

Cl3 moved by 0.01500 0.00000 0.00000; energy -82653.077336
Na1 0.00027 -0.00043 -0.00035
Na2 0.00019 0.00096 -0.00109
Al1 -0.00080 0.00069 0.00015
Al2 -0.00408 -0.00575 -0.00155
Al3 0.00109 0.00054 -0.00049
Al4 -0.00166 -0.00067 0.00315
Al5 -0.00139 0.00032 -0.00274
Al6 0.03145 -0.03478 -0.05228
Ti1 0.00012 -0.00115 0.00129
Ti2 0.00016 -0.00060 -0.00003
Ti3 -0.00007 -0.00219 -0.00135
Ti4 -0.00078 -0.00116 0.00048
Ti5 0.00114 0.00090 0.00186
Ti6 0.00093 -0.00018 0.00146
Cl1 0.00379 0.00040 -0.00068
Cl2 -0.00033 0.00155 -0.00102
Cl3 -0.04355 0.03639 0.05844
Cl4 0.00110 -0.00053 0.00163
Cl5 -0.00001 -0.00024 -0.00108
Cl6 0.00086 -0.00059 0.00202
Cl7 0.00133 0.00030 -0.00047
Cl8 -0.00225 -0.00167 0.00146
Cl9 -0.00064 0.00056 0.00163
Cl10 0.00016 -0.00188 -0.00109
Cl11 -0.00081 0.00003 0.00082
Cl12 0.00091 -0.00045 -0.00075
Cl13 -0.00151 -0.00026 -0.00204
Cl14 0.00094 0.00106 0.00009
Cl15 -0.00031 0.00073 0.00047
Cl16 0.00285 0.00337 0.00042
Cl17 0.00022 0.00020 0.00156
Cl18 -0.00114 -0.00001 0.00022
Cl19 -0.00017 0.00070 -0.00019
Cl20 -0.00062 0.00183 -0.00065
Cl21 0.00023 0.00043 0.00069
Cl22 -0.00272 -0.00075 -0.00413
Cl23 -0.00225 -0.00033 -0.00033
Cl24 0.00200 0.00091 0.00020
Cl25 -0.00090 0.00040 -0.00049
Cl26 -0.00031 0.00077 0.00029
Cl27 0.00015 0.00036 -0.00084
Cl28 -0.00072 -0.00079 -0.00131
Cl29 0.00043 -0.00083 -0.00106
Cl30 0.00102 -0.00145 -0.00027
Cl31 0.00014 0.00082 0.00040
Cl32 0.00048 -0.00067 -0.00053
Cl33 -0.00274 0.00063 -0.00109
Cl34 0.00114 0.00046 0.00083
Cl35 0.00045 0.00058 0.00046
Cl36 0.01209 0.00023 -0.00665
Br1 0.00012 -0.00035 0.00021
Br2 -0.00116 0.00075 0.00154
Br3 0.00014 -0.00079 0.00066
Br4 0.00333 -0.00009 0.00349
Br5 0.00110 0.00072 -0.00071
Br6 -0.00104 0.00025 -0.00106
Br7 0.00086 0.00145 -0.00047
Br8 0.00072 -0.00068 0.00081

Cl3 moved by -0.01500 0.00000 0.00000; energy -82653.077329
Na1 -0.00002 -0.00077 -0.00056
Na2 0.00048 0.00031 0.00064
Al1 -0.00013 0.00006 -0.00060
Al2 0.00503 0.00418 -0.00205
Al3 0.00076 -0.00055 -0.00022
Al4 -0.00042 -0.00002 0.00259
Al5 -0.00077 -0.00044 -0.00218
Al6 -0.03143 0.03362 0.05104
Ti1 -0.00228 -0.00007 0.00197
Ti2 0.00173 -0.00138 -0.00020
Ti3 -0.00010 -0.00219 -0.00223
Ti4 -0.00113 -0.00112 0.00031
Ti5 -0.00080 0.00245 -0.00083
Ti6 0.00098 -0.00016 0.00091
Cl1 -0.00386 0.00003 -0.00118
Cl2 -0.00023 0.00150 -0.00104
Cl3 0.04362 -0.03663 -0.06019
Cl4 0.00086 -0.00031 0.00209
Cl5 0.00034 0.00053 -0.00102
Cl6 0.00067 -0.00032 0.00183
Cl7 0.00145 0.00013 -0.00002
Cl8 0.00474 -0.00158 0.00028
Cl9 -0.00053 0.00075 0.00184
Cl10 -0.00037 -0.00147 -0.00076
Cl11 -0.00091 0.00014 0.00096
Cl12 0.00211 -0.00046 -0.00039
Cl13 -0.00162 -0.00014 -0.00175
Cl14 -0.00040 0.00182 0.00129
Cl15 -0.00028 0.00075 0.00042
Cl16 -0.00351 -0.00199 -0.00063
Cl17 0.00009 0.00037 0.00168
Cl18 -0.00083 0.00033 0.00017
Cl19 -0.00035 0.00079 -0.00035
Cl20 -0.00057 0.00175 -0.00050
Cl21 0.00027 0.00065 0.00054
Cl22 -0.00299 -0.00044 -0.00350
Cl23 0.00329 0.00174 0.00162
Cl24 0.00080 -0.00020 0.00104
Cl25 -0.00085 0.00029 -0.00028
Cl26 -0.00037 0.00117 0.00006
Cl27 0.00022 0.00045 -0.00072
Cl28 -0.00107 -0.00093 -0.00146
Cl29 0.00035 -0.00077 -0.00098
Cl30 0.00127 -0.00142 -0.00022
Cl31 0.00007 0.00059 0.00069
Cl32 0.00036 -0.00147 -0.00043
Cl33 -0.00284 0.00056 -0.00100
Cl34 0.00089 0.00063 0.00064
Cl35 0.00021 0.00053 0.00048
Cl36 -0.01222 0.00248 0.00670
Br1 0.00010 -0.00054 0.00028
Br2 -0.00223 0.00095 0.00191
Br3 -0.00018 -0.00057 0.00011
Br4 0.00319 -0.00018 0.00359
Br5 0.00113 0.00072 -0.00069
Br6 -0.00019 0.00025 -0.00118
Br7 -0.00193 -0.00324 0.00260
Br8 0.00036 -0.00118 -0.00120

Cl3 moved by -0.00052 0.01499 0.00000; energy -82653.077019
Na1 -0.00096 -0.00155 -0.00149
Na2 0.00073 0.00061 0.00112
Al1 -0.00029 0.00024 -0.00100
Al2 0.00097 0.00294 0.00000
Al3 0.00058 -0.00322 -0.00048
Al4 -0.00110 -0.00037 0.00318
Al5 -0.00085 -0.00143 -0.00241
Al6 -0.03544 0.06809 0.08650
Ti1 -0.00211 0.00006 0.00131
Ti2 0.00159 -0.00209 -0.00070
Ti3 -0.00038 -0.00195 -0.00257
Ti4 -0.00096 -0.00158 0.00019
Ti5 -0.00017 0.00200 0.00123
Ti6 0.00106 -0.00027 0.00086
Cl1 -0.00159 -0.00011 -0.00114
Cl2 -0.00015 0.00133 -0.00076
Cl3 0.03902 -0.08433 -0.09882
Cl4 0.00074 -0.00010 0.00242
Cl5 0.00076 0.00451 -0.00181
Cl6 0.00054 -0.00038 0.00191
Cl7 0.00157 -0.00007 0.00042
Cl8 0.00127 -0.00523 0.00075
Cl9 -0.00048 0.00083 0.00191
Cl10 0.00003 -0.00159 -0.00070
Cl11 -0.00079 0.00002 0.00088
Cl12 0.00211 -0.00047 -0.00036
Cl13 -0.00152 -0.00026 -0.00164
Cl14 0.00004 0.00218 0.00115
Cl15 -0.00036 0.00088 0.00061
Cl16 0.00224 0.00135 -0.00074
Cl17 0.00007 0.00046 0.00183
Cl18 -0.00054 0.00090 0.00027
Cl19 -0.00016 0.00097 -0.00035
Cl20 -0.00059 0.00182 -0.00055
Cl21 0.00014 0.00146 0.00082
Cl22 -0.00271 -0.00089 -0.00418
Cl23 -0.00064 0.01272 0.00946
Cl24 0.00122 0.00021 0.00044
Cl25 -0.00085 0.00030 -0.00031
Cl26 -0.00055 0.00220 -0.00025
Cl27 0.00021 0.00046 -0.00071
Cl28 -0.00097 -0.00082 -0.00151
Cl29 0.00030 -0.00070 -0.00095
Cl30 0.00115 -0.00137 -0.00023
Cl31 0.00008 0.00075 0.00049
Cl32 0.00052 -0.00074 -0.00050
Cl33 -0.00285 0.00055 -0.00097
Cl34 0.00082 0.00090 0.00076
Cl35 0.00040 0.00046 0.00036
Cl36 -0.00473 -0.00171 0.00189
Br1 0.00008 -0.00060 0.00027
Br2 -0.00219 0.00221 0.00280
Br3 -0.00008 -0.00054 0.00019
Br4 0.00314 -0.00019 0.00363
Br5 0.00117 0.00092 -0.00069
Br6 0.00002 0.00084 -0.00147
Br7 0.00079 0.00054 0.00019
Br8 0.00060 -0.00112 -0.00060

Cl3 moved by 0.00052 -0.01499 0.00000; energy -82653.077021
Na1 0.00119 0.00035 0.00057
Na2 -0.00006 0.00065 -0.00158
Al1 -0.00063 0.00052 0.00055
Al2 0.00000 -0.00457 -0.00364
Al3 0.00128 0.00323 -0.00021
Al4 -0.00099 -0.00033 0.00256
Al5 -0.00130 0.00132 -0.00251
Al6 0.03340 -0.06891 -0.08488
Ti1 -0.00004 -0.00130 0.00195
Ti2 0.00029 0.00011 0.00047
Ti3 0.00021 -0.00242 -0.00102
Ti4 -0.00096 -0.00069 0.00059
Ti5 0.00049 0.00139 -0.00024
Ti6 0.00085 -0.00008 0.00150
Cl1 0.00143 0.00057 -0.00074
Cl2 -0.00041 0.00172 -0.00130
Cl3 -0.03704 0.08374 0.09419
Cl4 0.00123 -0.00074 0.00131
Cl5 -0.00044 -0.00438 -0.00022
Cl6 0.00099 -0.00053 0.00195
Cl7 0.00120 0.00050 -0.00091
Cl8 0.00121 0.00196 0.00099
Cl9 -0.00068 0.00048 0.00157
Cl10 -0.00024 -0.00177 -0.00116
Cl11 -0.00092 0.00016 0.00089
Cl12 0.00092 -0.00044 -0.00079
Cl13 -0.00162 -0.00014 -0.00215
Cl14 0.00048 0.00072 0.00024
Cl15 -0.00023 0.00059 0.00028
Cl16 -0.00287 0.00010 0.00056
Cl17 0.00025 0.00011 0.00142
Cl18 -0.00144 -0.00059 0.00013
Cl19 -0.00036 0.00052 -0.00020
Cl20 -0.00059 0.00176 -0.00059
Cl21 0.00036 -0.00039 0.00041
Cl22 -0.00301 -0.00029 -0.00344
Cl23 0.00162 -0.01099 -0.00792
Cl24 0.00158 0.00051 0.00080
Cl25 -0.00091 0.00039 -0.00045
Cl26 -0.00013 -0.00026 0.00060
Cl27 0.00015 0.00035 -0.00084
Cl28 -0.00081 -0.00089 -0.00126
Cl29 0.00048 -0.00090 -0.00109
Cl30 0.00114 -0.00151 -0.00026
Cl31 0.00013 0.00067 0.00059
Cl32 0.00031 -0.00142 -0.00046
Cl33 -0.00272 0.00064 -0.00112
Cl34 0.00121 0.00018 0.00070
Cl35 0.00027 0.00066 0.00058
Cl36 0.00487 0.00431 -0.00202
Br1 0.00014 -0.00029 0.00022
Br2 -0.00119 -0.00057 0.00059
Br3 0.00004 -0.00082 0.00059
Br4 0.00338 -0.00008 0.00346
Br5 0.00107 0.00052 -0.00071
Br6 -0.00124 -0.00032 -0.00079
Br7 -0.00188 -0.00238 0.00196
Br8 0.00050 -0.00075 0.00024

Cl3 moved by -0.00124 -0.00163 0.01486; energy -82653.076504
Na1 -0.00033 -0.00129 -0.00065
Na2 -0.00088 0.00253 0.00000
Al1 -0.00052 -0.00035 -0.00089
Al2 0.00231 0.00325 0.00082
Al3 0.00097 -0.00033 0.00030
Al4 -0.00068 0.00050 0.00248
Al5 -0.00075 -0.00049 -0.00141
Al6 -0.05100 0.08048 0.13888
Ti1 -0.00182 -0.00068 -0.00035
Ti2 0.00242 -0.00283 -0.00061
Ti3 -0.00005 -0.00272 -0.00390
Ti4 -0.00115 -0.00116 -0.00012
Ti5 0.00113 0.00252 -0.00011
Ti6 0.00065 0.00020 -0.00081
Cl1 -0.00013 -0.00032 -0.00100
Cl2 0.00000 0.00104 -0.00016
Cl3 0.06034 -0.09041 -0.16083
Cl4 0.00068 -0.00005 0.00260
Cl5 0.00002 -0.00142 -0.00073
Cl6 0.00072 -0.00018 0.00159
Cl7 0.00165 0.00009 0.00060
Cl8 0.00049 0.00062 0.01747
Cl9 -0.00033 0.00110 0.00219
Cl10 0.00001 -0.00131 -0.00066
Cl11 -0.00109 0.00050 0.00125
Cl12 0.00203 -0.00051 -0.00020
Cl13 -0.00158 -0.00008 -0.00167
Cl14 -0.00024 0.00251 0.00147
Cl15 -0.00035 0.00085 0.00057
Cl16 0.00008 -0.00020 -0.00191
Cl17 0.00009 0.00057 0.00179
Cl18 -0.00099 0.00024 0.00009
Cl19 -0.00028 0.00084 -0.00055
Cl20 -0.00050 0.00167 -0.00027
Cl21 0.00034 0.00065 0.00020
Cl22 -0.00300 -0.00048 -0.00336
Cl23 0.00002 0.00555 0.00054
Cl24 0.00103 0.00001 0.00060
Cl25 -0.00050 -0.00026 0.00079
Cl26 -0.00041 0.00123 -0.00005
Cl27 0.00041 0.00077 -0.00039
Cl28 -0.00104 -0.00112 -0.00153
Cl29 0.00038 -0.00082 -0.00091
Cl30 0.00127 -0.00140 -0.00016
Cl31 0.00016 0.00047 0.00080
Cl32 0.00023 -0.00166 -0.00046
Cl33 -0.00314 0.00036 -0.00072
Cl34 0.00086 0.00055 0.00027
Cl35 0.00050 0.00026 0.00055
Cl36 -0.00749 0.00186 0.00119
Br1 0.00020 -0.00021 0.00031
Br2 -0.00261 0.00182 0.00261
Br3 -0.00037 -0.00025 -0.00021
Br4 0.00292 -0.00029 0.00384
Br5 0.00111 0.00073 -0.00069
Br6 -0.00136 -0.00042 -0.00074
Br7 -0.00115 -0.00179 0.00133
Br8 0.00069 -0.00077 0.00085

Cl3 moved by 0.00124 0.00163 -0.01486; energy -82653.076552
Na1 0.00057 0.00009 -0.00026
Na2 0.00155 -0.00126 -0.00041
Al1 -0.00040 0.00110 0.00045
Al2 -0.00133 -0.00486 -0.00444
Al3 0.00088 0.00027 -0.00101
Al4 -0.00141 -0.00120 0.00329
Al5 -0.00141 0.00036 -0.00351
Al6 0.04719 -0.07647 -0.13476
Ti1 -0.00032 -0.00054 0.00362
Ti2 -0.00055 0.00086 0.00036
Ti3 -0.00012 -0.00167 0.00032
Ti4 -0.00077 -0.00113 0.00090
Ti5 -0.00085 0.00084 0.00111
Ti6 0.00126 -0.00054 0.00318
Cl1 -0.00004 0.00077 -0.00088
Cl2 -0.00056 0.00201 -0.00190
Cl3 -0.05657 0.08497 0.15342
Cl4 0.00128 -0.00079 0.00113
Cl5 0.00032 0.00170 -0.00135
Cl6 0.00081 -0.00073 0.00226
Cl7 0.00112 0.00035 -0.00109
Cl8 0.00197 -0.00379 -0.01523
Cl9 -0.00084 0.00021 0.00129
Cl10 -0.00021 -0.00204 -0.00119
Cl11 -0.00063 -0.00032 0.00053
Cl12 0.00099 -0.00039 -0.00098
Cl13 -0.00156 -0.00032 -0.00212
Cl14 0.00078 0.00036 -0.00009
Cl15 -0.00025 0.00062 0.00033
Cl16 -0.00063 0.00168 0.00172
Cl17 0.00023 0.00001 0.00145
Cl18 -0.00098 0.00008 0.00031
Cl19 -0.00025 0.00065 0.00000
Cl20 -0.00069 0.00191 -0.00088
Cl21 0.00016 0.00043 0.00104
Cl22 -0.00272 -0.00071 -0.00426
Cl23 0.00100 -0.00412 0.00073
Cl24 0.00176 0.00072 0.00062
Cl25 -0.00125 0.00096 -0.00156
Cl26 -0.00027 0.00072 0.00039
Cl27 -0.00004 0.00003 -0.00117
Cl28 -0.00074 -0.00060 -0.00125
Cl29 0.00041 -0.00079 -0.00113
Cl30 0.00101 -0.00147 -0.00033
Cl31 0.00005 0.00095 0.00028
Cl32 0.00061 -0.00048 -0.00050
Cl33 -0.00243 0.00083 -0.00137
Cl34 0.00117 0.00054 0.00120
Cl35 0.00017 0.00085 0.00038
Cl36 0.00756 0.00079 -0.00134
Br1 0.00002 -0.00069 0.00018
Br2 -0.00076 -0.00015 0.00082
Br3 0.00033 -0.00112 0.00099
Br4 0.00360 0.00003 0.00324
Br5 0.00112 0.00071 -0.00071
Br6 0.00016 0.00095 -0.00152
Br7 0.00003 -0.00008 0.00086
Br8 0.00041 -0.00109 -0.00123

Cl4 moved by 0.01500 0.00000 0.00000; energy -82653.077345
Na1 0.00009 -0.00068 -0.00020
Na2 0.00030 0.00068 0.00016
Al1 -0.00054 0.00041 0.00027
Al2 0.00088 -0.00047 -0.00123
Al3 0.00078 -0.00053 0.00024
Al4 -0.00103 -0.00035 0.00359
Al5 -0.00077 -0.00052 -0.00241
Al6 -0.00044 -0.00043 -0.00033
Ti1 -0.00161 -0.00206 0.00082
Ti2 0.04079 -0.03259 -0.05728
Ti3 0.00047 -0.00124 -0.00092
Ti4 -0.00176 -0.00091 0.00040
Ti5 0.00016 0.00234 0.00013
Ti6 0.00277 -0.00154 0.00199
Cl1 -0.00018 0.00012 -0.00114
Cl2 -0.00034 0.00156 -0.00118
Cl3 0.00044 -0.00018 -0.00094
Cl4 -0.04303 0.03324 0.06016
Cl5 0.00022 0.00033 -0.00132
Cl6 0.00078 -0.00033 0.00172
Cl7 0.00128 0.00038 -0.00065
Cl8 0.00122 -0.00163 0.00068
Cl9 -0.00115 0.00004 0.00122
Cl10 -0.00014 -0.00172 -0.00110
Cl11 -0.00064 -0.00013 0.00079
Cl12 0.00223 -0.00040 -0.00048
Cl13 -0.00159 -0.00017 -0.00205
Cl14 -0.00293 -0.00306 0.00363
Cl15 0.00105 0.00023 0.00069
Cl16 -0.00046 0.00050 -0.00035
Cl17 0.00022 0.00023 0.00146
Cl18 -0.00094 0.00031 0.00018
Cl19 -0.00040 0.00098 -0.00041
Cl20 -0.00013 0.00159 -0.00045
Cl21 0.00036 0.00069 0.00047
Cl22 -0.00286 -0.00069 -0.00374
Cl23 0.00049 0.00059 0.00057
Cl24 0.00140 0.00046 0.00035
Cl25 -0.00107 0.00053 -0.00075
Cl26 -0.00041 0.00115 -0.00014
Cl27 0.00021 0.00063 -0.00078
Cl28 -0.00099 -0.00095 -0.00172
Cl29 -0.00011 -0.00018 -0.00159
Cl30 0.00216 -0.00107 -0.00022
Cl31 0.00005 0.00078 0.00032
Cl32 0.00032 -0.00145 -0.00047
Cl33 -0.00098 -0.00028 0.00092
Cl34 0.00096 0.00064 0.00084
Cl35 0.00039 0.00049 0.00027
Cl36 0.00001 0.00119 -0.00014
Br1 0.00293 0.00279 0.00019
Br2 0.00194 -0.00181 -0.00312
Br3 -0.00382 0.00365 -0.00086
Br4 0.00306 -0.00028 0.00367
Br5 0.00110 0.00061 -0.00069
Br6 -0.00061 0.00023 -0.00109
Br7 -0.00044 -0.00113 0.00138
Br8 0.00028 -0.00064 0.00055

Cl4 moved by -0.01500 0.00000 0.00000; energy -82653.077318
Na1 0.00015 -0.00053 -0.00071
Na2 0.00037 0.00060 -0.00060
Al1 -0.00039 0.00034 -0.00072
Al2 0.00012 -0.00111 -0.00239
Al3 0.00107 0.00051 -0.00093
Al4 -0.00105 -0.00035 0.00216
Al5 -0.00138 0.00039 -0.00251
Al6 -0.00026 -0.00108 -0.00143
Ti1 -0.00056 0.00081 0.00244
Ti2 -0.03831 0.03093 0.05764
Ti3 -0.00063 -0.00313 -0.00266
Ti4 -0.00020 -0.00136 0.00039
Ti5 0.00015 0.00103 0.00088
Ti6 -0.00082 0.00120 0.00033
Cl1 0.00001 0.00033 -0.00075
Cl2 -0.00022 0.00149 -0.00089
Cl3 0.00021 0.00029 -0.00030
Cl4 0.04444 -0.03454 -0.05708
Cl5 0.00012 -0.00006 -0.00077
Cl6 0.00075 -0.00058 0.00213
Cl7 0.00150 0.00005 0.00016
Cl8 0.00126 -0.00161 0.00116
Cl9 -0.00002 0.00127 0.00225
Cl10 -0.00007 -0.00163 -0.00076
Cl11 -0.00108 0.00031 0.00098
Cl12 0.00082 -0.00051 -0.00066
Cl13 -0.00154 -0.00023 -0.00174
Cl14 0.00343 0.00593 -0.00226
Cl15 -0.00158 0.00121 0.00022
Cl16 -0.00013 0.00095 0.00016
Cl17 0.00009 0.00035 0.00178
Cl18 -0.00102 0.00001 0.00021
Cl19 -0.00013 0.00051 -0.00014
Cl20 -0.00103 0.00198 -0.00070
Cl21 0.00014 0.00039 0.00076
Cl22 -0.00286 -0.00050 -0.00389
Cl23 0.00053 0.00090 0.00077
Cl24 0.00139 0.00025 0.00089
Cl25 -0.00068 0.00016 -0.00001
Cl26 -0.00027 0.00080 0.00049
Cl27 0.00015 0.00017 -0.00077
Cl28 -0.00079 -0.00077 -0.00105
Cl29 0.00087 -0.00141 -0.00043
Cl30 0.00014 -0.00183 -0.00027
Cl31 0.00016 0.00063 0.00076
Cl32 0.00051 -0.00069 -0.00049
Cl33 -0.00468 0.00148 -0.00305
Cl34 0.00107 0.00045 0.00063
Cl35 0.00028 0.00062 0.00066
Cl36 0.00008 0.00143 0.00002
Br1 -0.00260 -0.00357 0.00029
Br2 -0.00542 0.00361 0.00675
Br3 0.00375 -0.00502 0.00159
Br4 0.00346 0.00001 0.00341
Br5 0.00113 0.00083 -0.00071
Br6 -0.00061 0.00027 -0.00115
Br7 -0.00068 -0.00074 0.00078
Br8 0.00082 -0.00122 -0.00091

Cl4 moved by -0.00052 0.01499 0.00000; energy -82653.077151
Na1 0.00016 -0.00053 -0.00078
Na2 0.00041 0.00061 -0.00070
Al1 -0.00035 0.00027 -0.00086
Al2 0.00006 -0.00123 -0.00276
Al3 0.00105 0.00079 -0.00092
Al4 -0.00107 -0.00022 0.00198
Al5 -0.00141 0.00052 -0.00250
Al6 -0.00034 -0.00129 -0.00163
Ti1 -0.00068 -0.00046 0.00238
Ti2 -0.03306 0.06029 0.08096
Ti3 -0.00077 -0.00340 -0.00284
Ti4 -0.00106 -0.00148 0.00112
Ti5 -0.00013 -0.00030 0.00097
Ti6 -0.00003 0.00255 0.00067
Cl1 0.00003 0.00031 -0.00067
Cl2 -0.00036 0.00172 -0.00131
Cl3 0.00021 0.00038 -0.00020
Cl4 0.03684 -0.06616 -0.08326
Cl5 0.00006 -0.00014 -0.00074
Cl6 0.00074 -0.00060 0.00216
Cl7 0.00152 -0.00001 0.00028
Cl8 0.00127 -0.00160 0.00124
Cl9 0.00011 0.00391 0.00397
Cl10 -0.00006 -0.00159 -0.00071
Cl11 -0.00120 0.00042 0.00104
Cl12 0.00112 -0.00042 -0.00066
Cl13 -0.00155 -0.00021 -0.00170
Cl14 -0.00054 0.00694 0.00521
Cl15 -0.00100 0.00072 -0.00035
Cl16 -0.00016 0.00100 0.00027
Cl17 0.00008 0.00039 0.00183
Cl18 -0.00099 -0.00004 0.00019
Cl19 -0.00012 0.00047 -0.00011
Cl20 -0.00104 0.00206 -0.00077
Cl21 0.00012 0.00022 0.00072
Cl22 -0.00295 -0.00036 -0.00370
Cl23 0.00056 0.00099 0.00079
Cl24 0.00138 0.00020 0.00102
Cl25 -0.00071 0.00003 0.00012
Cl26 -0.00025 0.00074 0.00052
Cl27 -0.00012 0.00068 -0.00166
Cl28 -0.00077 -0.00077 -0.00098
Cl29 0.00111 -0.00167 -0.00108
Cl30 0.00214 -0.00137 -0.00030
Cl31 0.00020 0.00055 0.00085
Cl32 0.00082 0.00103 -0.00086
Cl33 -0.00366 0.00039 -0.00157
Cl34 0.00106 0.00043 0.00060
Cl35 0.00027 0.00059 0.00069
Cl36 0.00012 0.00151 0.00008
Br1 0.00169 0.00043 0.00001
Br2 -0.00772 -0.00026 0.00032
Br3 0.00462 -0.00697 0.00205
Br4 0.00357 0.00006 0.00332
Br5 0.00126 0.00112 -0.00070
Br6 -0.00044 0.00026 -0.00116
Br7 -0.00082 -0.00050 0.00049
Br8 0.00075 -0.00098 -0.00044

Cl4 moved by 0.00052 -0.01499 0.00000; energy -82653.077165
Na1 0.00008 -0.00068 -0.00014
Na2 0.00025 0.00066 0.00025
Al1 -0.00057 0.00049 0.00042
Al2 0.00093 -0.00035 -0.00086
Al3 0.00081 -0.00082 0.00022
Al4 -0.00101 -0.00048 0.00376
Al5 -0.00075 -0.00065 -0.00243
Al6 -0.00036 -0.00021 -0.00013
Ti1 -0.00148 -0.00071 0.00089
Ti2 0.03402 -0.06213 -0.07889
Ti3 0.00061 -0.00096 -0.00073
Ti4 -0.00086 -0.00080 -0.00035
Ti5 0.00046 0.00370 0.00005
Ti6 0.00194 -0.00291 0.00161
Cl1 -0.00020 0.00014 -0.00122
Cl2 -0.00019 0.00132 -0.00074
Cl3 0.00044 -0.00027 -0.00103
Cl4 -0.03397 0.06524 0.08465
Cl5 0.00027 0.00043 -0.00136
Cl6 0.00079 -0.00031 0.00169
Cl7 0.00125 0.00045 -0.00077
Cl8 0.00120 -0.00165 0.00060
Cl9 -0.00129 -0.00273 -0.00059
Cl10 -0.00014 -0.00176 -0.00114
Cl11 -0.00051 -0.00025 0.00074
Cl12 0.00191 -0.00049 -0.00048
Cl13 -0.00159 -0.00019 -0.00209
Cl14 0.00099 -0.00392 -0.00362
Cl15 0.00043 0.00076 0.00126
Cl16 -0.00042 0.00046 -0.00047
Cl17 0.00024 0.00019 0.00141
Cl18 -0.00097 0.00036 0.00020
Cl19 -0.00041 0.00103 -0.00044
Cl20 -0.00014 0.00152 -0.00038
Cl21 0.00039 0.00086 0.00052
Cl22 -0.00276 -0.00083 -0.00394
Cl23 0.00046 0.00050 0.00054
Cl24 0.00140 0.00052 0.00021
Cl25 -0.00104 0.00065 -0.00088
Cl26 -0.00043 0.00121 -0.00017
Cl27 0.00050 0.00017 0.00010
Cl28 -0.00101 -0.00094 -0.00179
Cl29 -0.00034 0.00008 -0.00093
Cl30 0.00012 -0.00152 -0.00019
Cl31 0.00002 0.00086 0.00023
Cl32 0.00001 -0.00325 -0.00007
Cl33 -0.00191 0.00079 -0.00051
Cl34 0.00097 0.00066 0.00087
Cl35 0.00040 0.00052 0.00025
Cl36 -0.00003 0.00111 -0.00020
Br1 -0.00146 -0.00135 0.00048
Br2 0.00436 0.00196 0.00310
Br3 -0.00461 0.00558 -0.00131
Br4 0.00294 -0.00033 0.00377
Br5 0.00097 0.00031 -0.00070
Br6 -0.00079 0.00024 -0.00109
Br7 -0.00030 -0.00137 0.00168
Br8 0.00035 -0.00090 0.00006

Cl4 moved by -0.00124 -0.00163 0.01486; energy -82653.076525
Na1 0.00019 -0.00048 -0.00113
Na2 0.00059 0.00059 -0.00147
Al1 -0.00020 0.00016 -0.00150
Al2 -0.00046 -0.00162 -0.00375
Al3 0.00129 0.00122 -0.00203
Al4 -0.00112 -0.00019 0.00063
Al5 -0.00173 0.00097 -0.00286
Al6 -0.00032 -0.00148 -0.00238
Ti1 -0.00066 0.00082 0.00342
Ti2 -0.05627 0.07194 0.15141
Ti3 -0.00136 -0.00419 -0.00353
Ti4 -0.00019 -0.00161 0.00276
Ti5 0.00019 0.00035 0.00164
Ti6 -0.00108 0.00453 -0.00479
Cl1 0.00020 0.00051 -0.00039
Cl2 -0.00036 0.00173 -0.00130
Cl3 0.00010 0.00058 0.00014
Cl4 0.06076 -0.07999 -0.15939
Cl5 -0.00011 -0.00026 -0.00038
Cl6 0.00072 -0.00077 0.00248
Cl7 0.00162 -0.00014 0.00063
Cl8 0.00134 -0.00168 0.00164
Cl9 0.00043 0.00349 0.00366
Cl10 -0.00001 -0.00151 -0.00047
Cl11 -0.00128 0.00051 0.00108
Cl12 0.00082 -0.00041 -0.00079
Cl13 -0.00153 -0.00024 -0.00153
Cl14 0.00537 0.01200 -0.00314
Cl15 -0.00043 -0.00003 -0.00057
Cl16 -0.00003 0.00126 0.00061
Cl17 -0.00004 0.00052 0.00204
Cl18 -0.00104 -0.00016 0.00025
Cl19 -0.00001 0.00032 0.00003
Cl20 -0.00154 0.00248 -0.00136
Cl21 -0.00004 0.00016 0.00104
Cl22 -0.00276 -0.00049 -0.00418
Cl23 0.00057 0.00107 0.00093
Cl24 0.00134 -0.00001 0.00154
Cl25 -0.00040 -0.00055 0.00135
Cl26 -0.00015 0.00055 0.00107
Cl27 0.00004 -0.00212 -0.00009
Cl28 -0.00056 -0.00060 -0.00026
Cl29 0.00047 -0.00163 0.00331
Cl30 0.00129 -0.00180 -0.00039
Cl31 0.00037 0.00036 0.00132
Cl32 0.00068 -0.00069 -0.00018
Cl33 0.00038 -0.00077 0.00175
Cl34 0.00110 0.00035 0.00059
Cl35 0.00014 0.00067 0.00104
Cl36 0.00021 0.00164 0.00020
Br1 -0.00064 -0.00206 -0.00009
Br2 -0.01244 -0.00032 -0.00006
Br3 0.00194 -0.00283 0.01098
Br4 0.00375 0.00020 0.00320
Br5 0.00116 0.00112 -0.00072
Br6 -0.00066 0.00028 -0.00118
Br7 -0.00085 -0.00046 0.00038
Br8 0.00114 -0.00131 -0.00127

Cl4 moved by 0.00124 0.00163 -0.01486; energy -82653.076502
Na1 0.00004 -0.00073 0.00022
Na2 0.00008 0.00068 0.00103
Al1 -0.00073 0.00059 0.00105
Al2 0.00143 0.00003 0.00014
Al3 0.00057 -0.00123 0.00135
Al4 -0.00097 -0.00052 0.00513
Al5 -0.00042 -0.00109 -0.00205
Al6 -0.00038 -0.00004 0.00062
Ti1 -0.00150 -0.00203 -0.00016
Ti2 0.05473 -0.06893 -0.14493
Ti3 0.00120 -0.00019 -0.00006
Ti4 -0.00174 -0.00068 -0.00206
Ti5 0.00011 0.00294 -0.00064
Ti6 0.00307 -0.00496 0.00724
Cl1 -0.00036 -0.00006 -0.00150
Cl2 -0.00020 0.00132 -0.00075
Cl3 0.00055 -0.00047 -0.00137
Cl4 -0.05536 0.07410 0.15653
Cl5 0.00044 0.00053 -0.00172
Cl6 0.00081 -0.00013 0.00137
Cl7 0.00116 0.00058 -0.00112
Cl8 0.00113 -0.00156 0.00020
Cl9 -0.00160 -0.00221 -0.00019
Cl10 -0.00019 -0.00184 -0.00138
Cl11 -0.00043 -0.00034 0.00070
Cl12 0.00221 -0.00050 -0.00035
Cl13 -0.00161 -0.00015 -0.00225
Cl14 -0.00475 -0.00901 0.00442
Cl15 -0.00020 0.00153 0.00149
Cl16 -0.00054 0.00019 -0.00081
Cl17 0.00036 0.00006 0.00120
Cl18 -0.00093 0.00048 0.00014
Cl19 -0.00052 0.00117 -0.00058
Cl20 0.00038 0.00107 0.00025
Cl21 0.00054 0.00092 0.00018
Cl22 -0.00296 -0.00069 -0.00343
Cl23 0.00044 0.00042 0.00040
Cl24 0.00145 0.00073 -0.00031
Cl25 -0.00136 0.00125 -0.00213
Cl26 -0.00053 0.00140 -0.00073
Cl27 0.00033 0.00300 -0.00149
Cl28 -0.00122 -0.00112 -0.00251
Cl29 0.00032 0.00005 -0.00556
Cl30 0.00101 -0.00108 -0.00010
Cl31 -0.00016 0.00106 -0.00024
Cl32 0.00018 -0.00140 -0.00078
Cl33 -0.00606 0.00198 -0.00387
Cl34 0.00093 0.00074 0.00087
Cl35 0.00053 0.00045 -0.00010
Cl36 -0.00011 0.00098 -0.00032
Br1 0.00084 0.00116 0.00058
Br2 0.00896 0.00197 0.00343
Br3 -0.00199 0.00149 -0.00994
Br4 0.00277 -0.00047 0.00389
Br5 0.00108 0.00033 -0.00068
Br6 -0.00055 0.00022 -0.00106
Br7 -0.00028 -0.00140 0.00177
Br8 -0.00004 -0.00056 0.00090

Cl5 moved by 0.01500 0.00000 0.00000; energy -82653.077418
Na1 -0.00005 -0.00071 -0.00030
Na2 0.00653 0.00516 0.00688
Al1 -0.00110 -0.00002 0.00027
Al2 -0.00052 0.00012 -0.00157
Al3 0.01500 0.02190 0.00003
Al4 -0.00282 -0.00168 0.00256
Al5 -0.00250 -0.00570 -0.00294
Al6 0.00015 -0.00173 -0.00078
Ti1 -0.00095 -0.00072 0.00150
Ti2 0.00182 -0.00165 0.00087
Ti3 -0.00003 -0.00228 -0.00178
Ti4 -0.00074 -0.00116 0.00007
Ti5 0.00011 0.00154 0.00036
Ti6 0.00081 0.00000 0.00078
Cl1 0.00083 0.00018 -0.00111
Cl2 -0.00027 0.00153 -0.00101
Cl3 0.00015 0.00066 -0.00072
Cl4 0.00103 -0.00052 0.00158
Cl5 -0.03240 -0.03108 -0.00827
Cl6 0.00103 0.00042 0.00112
Cl7 0.00139 0.00026 -0.00029
Cl8 0.00103 -0.00107 0.00086
Cl9 -0.00059 0.00066 0.00173
Cl10 0.00004 -0.00151 -0.00092
Cl11 -0.00089 0.00014 0.00090
Cl12 0.00143 -0.00044 -0.00057
Cl13 -0.00154 -0.00005 -0.00208
Cl14 0.00034 0.00169 0.00070
Cl15 -0.00042 0.00081 0.00064
Cl16 0.00276 -0.00115 0.00120
Cl17 0.00028 0.00028 0.00150
Cl18 0.00819 0.01303 0.00070
Cl19 0.00146 0.00157 -0.00040
Cl20 -0.00057 0.00174 -0.00049
Cl21 -0.00249 -0.00059 -0.00020
Cl22 -0.00288 -0.00054 -0.00374
Cl23 0.00050 0.00113 0.00067
Cl24 0.00454 -0.00037 -0.00082
Cl25 -0.00085 0.00020 0.00018
Cl26 -0.00342 -0.00012 0.00087
Cl27 0.00022 0.00048 -0.00072
Cl28 0.00152 -0.00053 -0.00010
Cl29 0.00043 -0.00086 -0.00103
Cl30 0.00101 -0.00146 -0.00024
Cl31 0.00047 0.00072 0.00072
Cl32 0.00043 -0.00100 -0.00044
Cl33 -0.00287 0.00054 -0.00099
Cl34 0.00088 0.00149 0.00139
Cl35 0.00079 0.00067 0.00053
Cl36 -0.00008 0.00125 -0.00008
Br1 0.00011 -0.00040 0.00025
Br2 -0.00215 0.00077 0.00155
Br3 0.00107 -0.00056 -0.00166
Br4 0.00326 -0.00014 0.00355
Br5 0.00112 0.00071 -0.00069
Br6 -0.00058 0.00025 -0.00113
Br7 -0.00055 -0.00093 0.00112
Br8 0.00050 -0.00089 -0.00007

Cl5 moved by -0.01500 0.00000 0.00000; energy -82653.077415
Na1 0.00029 -0.00051 -0.00061
Na2 -0.00571 -0.00364 -0.00703
Al1 0.00018 0.00077 -0.00072
Al2 0.00148 -0.00170 -0.00205
Al3 -0.01273 -0.02113 -0.00077
Al4 0.00073 0.00098 0.00318
Al5 0.00033 0.00560 -0.00198
Al6 -0.00083 0.00019 -0.00099
Ti1 -0.00121 -0.00050 0.00176
Ti2 0.00009 -0.00035 -0.00110
Ti3 -0.00013 -0.00211 -0.00181
Ti4 -0.00118 -0.00112 0.00070
Ti5 0.00020 0.00181 0.00066
Ti6 0.00111 -0.00034 0.00158
Cl1 -0.00098 0.00028 -0.00078
Cl2 -0.00028 0.00152 -0.00105
Cl3 0.00050 -0.00054 -0.00051
Cl4 0.00093 -0.00032 0.00215
Cl5 0.03247 0.03028 0.00595
Cl6 0.00050 -0.00134 0.00274
Cl7 0.00138 0.00018 -0.00020
Cl8 0.00144 -0.00216 0.00099
Cl9 -0.00058 0.00066 0.00175
Cl10 -0.00024 -0.00183 -0.00093
Cl11 -0.00083 0.00004 0.00088
Cl12 0.00161 -0.00047 -0.00057
Cl13 -0.00159 -0.00035 -0.00171
Cl14 0.00017 0.00121 0.00070
Cl15 -0.00017 0.00066 0.00025
Cl16 -0.00343 0.00266 -0.00147
Cl17 0.00003 0.00030 0.00175
Cl18 -0.01032 -0.01294 -0.00031
Cl19 -0.00200 -0.00008 -0.00015
Cl20 -0.00062 0.00184 -0.00065
Cl21 0.00298 0.00175 0.00146
Cl22 -0.00284 -0.00064 -0.00388
Cl23 0.00051 0.00038 0.00067
Cl24 -0.00185 0.00114 0.00212
Cl25 -0.00090 0.00049 -0.00095
Cl26 0.00272 0.00216 -0.00057
Cl27 0.00014 0.00033 -0.00084
Cl28 -0.00324 -0.00119 -0.00264
Cl29 0.00036 -0.00074 -0.00100
Cl30 0.00128 -0.00142 -0.00025
Cl31 -0.00026 0.00070 0.00037
Cl32 0.00041 -0.00114 -0.00052
Cl33 -0.00271 0.00065 -0.00110
Cl34 0.00115 -0.00040 0.00008
Cl35 -0.00012 0.00044 0.00041
Cl36 0.00018 0.00137 -0.00004
Br1 0.00011 -0.00049 0.00025
Br2 -0.00125 0.00092 0.00191
Br3 -0.00106 -0.00081 0.00237
Br4 0.00327 -0.00013 0.00353
Br5 0.00112 0.00072 -0.00071
Br6 -0.00064 0.00026 -0.00111
Br7 -0.00057 -0.00093 0.00104
Br8 0.00060 -0.00098 -0.00030

Cl5 moved by -0.00052 0.01499 0.00000; energy -82653.076137
Na1 0.00107 -0.00252 -0.00019
Na2 0.00241 0.00254 0.00161
Al1 -0.00136 -0.00113 0.00039
Al2 0.00056 -0.00188 -0.00163
Al3 0.02155 0.16734 -0.00396
Al4 -0.00036 0.00181 0.00159
Al5 -0.00215 -0.00503 -0.00276
Al6 0.00038 -0.00564 -0.00058
Ti1 -0.00103 -0.00087 0.00177
Ti2 -0.00003 0.00006 0.00061
Ti3 0.00054 -0.00316 -0.00110
Ti4 -0.00116 -0.00099 -0.00030
Ti5 0.00086 0.00040 0.00027
Ti6 -0.00013 0.00169 -0.00007
Cl1 0.00091 0.00038 -0.00116
Cl2 -0.00030 0.00160 -0.00109
Cl3 -0.00005 0.00454 -0.00177
Cl4 0.00117 -0.00069 0.00147
Cl5 -0.02815 -0.20221 0.00279
Cl6 0.00116 0.00052 0.00094
Cl7 0.00107 0.00094 -0.00125
Cl8 0.00071 0.00123 0.00097
Cl9 -0.00061 0.00064 0.00169
Cl10 0.00016 -0.00104 -0.00077
Cl11 -0.00121 0.00051 0.00104
Cl12 0.00149 -0.00040 -0.00058
Cl13 -0.00161 0.00025 -0.00216
Cl14 0.00020 0.00120 0.00059
Cl15 -0.00036 0.00077 0.00073
Cl16 -0.00234 0.00131 -0.00143
Cl17 0.00010 0.00062 0.00145
Cl18 0.00816 0.00908 0.00054
Cl19 0.00064 0.00143 -0.00032
Cl20 -0.00050 0.00162 -0.00035
Cl21 -0.00060 0.01201 0.00660
Cl22 -0.00302 -0.00035 -0.00347
Cl23 0.00086 0.00321 0.00080
Cl24 -0.00062 -0.00016 0.00199
Cl25 -0.00042 -0.00068 0.00171
Cl26 -0.00152 0.01275 -0.00784
Cl27 0.00028 0.00051 -0.00062
Cl28 -0.00054 -0.00191 -0.00145
Cl29 0.00096 -0.00155 -0.00134
Cl30 0.00125 -0.00151 -0.00017
Cl31 0.00031 0.00011 0.00095
Cl32 0.00049 -0.00055 -0.00035
Cl33 -0.00309 0.00033 -0.00086
Cl34 0.00108 0.00150 0.00126
Cl35 0.00034 0.00034 0.00098
Cl36 0.00024 0.00210 -0.00005
Br1 0.00012 -0.00034 0.00023
Br2 -0.00129 0.00073 0.00136
Br3 0.00000 -0.00102 0.00082
Br4 0.00340 -0.00002 0.00345
Br5 0.00115 0.00074 -0.00066
Br6 -0.00100 0.00040 -0.00100
Br7 -0.00075 -0.00067 0.00075
Br8 0.00055 -0.00092 -0.00019

Cl5 moved by 0.00052 -0.01499 0.00000; energy -82653.076068
Na1 -0.00084 0.00132 -0.00073
Na2 -0.00159 -0.00116 -0.00190
Al1 0.00044 0.00188 -0.00084
Al2 0.00043 0.00031 -0.00199
Al3 -0.02210 -0.18026 0.00358
Al4 -0.00170 -0.00247 0.00417
Al5 0.00000 0.00490 -0.00216
Al6 -0.00106 0.00410 -0.00118
Ti1 -0.00113 -0.00034 0.00150
Ti2 0.00193 -0.00204 -0.00087
Ti3 -0.00072 -0.00122 -0.00250
Ti4 -0.00076 -0.00130 0.00108
Ti5 -0.00056 0.00296 0.00075
Ti6 0.00205 -0.00204 0.00244
Cl1 -0.00106 0.00007 -0.00073
Cl2 -0.00026 0.00144 -0.00097
Cl3 0.00070 -0.00428 0.00047
Cl4 0.00079 -0.00014 0.00227
Cl5 0.03089 0.21555 -0.00537
Cl6 0.00037 -0.00142 0.00291
Cl7 0.00171 -0.00051 0.00077
Cl8 0.00176 -0.00442 0.00090
Cl9 -0.00056 0.00068 0.00179
Cl10 -0.00036 -0.00231 -0.00108
Cl11 -0.00050 -0.00033 0.00074
Cl12 0.00155 -0.00051 -0.00056
Cl13 -0.00152 -0.00065 -0.00163
Cl14 0.00030 0.00169 0.00081
Cl15 -0.00024 0.00071 0.00017
Cl16 0.00175 0.00012 0.00122
Cl17 0.00022 -0.00004 0.00179
Cl18 -0.01025 -0.00882 -0.00014
Cl19 -0.00117 0.00006 -0.00023
Cl20 -0.00068 0.00196 -0.00080
Cl21 0.00111 -0.01113 -0.00549
Cl22 -0.00270 -0.00084 -0.00415
Cl23 0.00015 -0.00171 0.00054
Cl24 0.00339 0.00085 -0.00072
Cl25 -0.00134 0.00137 -0.00250
Cl26 0.00085 -0.01099 0.00834
Cl27 0.00009 0.00029 -0.00094
Cl28 -0.00128 0.00018 -0.00134
Cl29 -0.00018 -0.00005 -0.00070
Cl30 0.00104 -0.00136 -0.00032
Cl31 -0.00010 0.00130 0.00013
Cl32 0.00035 -0.00159 -0.00062
Cl33 -0.00249 0.00086 -0.00123
Cl34 0.00095 -0.00041 0.00021
Cl35 0.00033 0.00076 -0.00005
Cl36 -0.00015 0.00051 -0.00007
Br1 0.00010 -0.00055 0.00026
Br2 -0.00211 0.00096 0.00210
Br3 -0.00004 -0.00034 -0.00002
Br4 0.00312 -0.00025 0.00364
Br5 0.00109 0.00070 -0.00074
Br6 -0.00021 0.00010 -0.00125
Br7 -0.00038 -0.00119 0.00141
Br8 0.00055 -0.00095 -0.00019

Cl5 moved by -0.00124 -0.00163 0.01486; energy -82653.077402
Na1 -0.00050 0.00019 0.00001
Na2 0.00711 0.00489 0.00640
Al1 -0.00049 0.00072 -0.00012
Al2 0.00034 -0.00059 0.00002
Al3 -0.00331 -0.02831 0.01261
Al4 -0.00119 -0.00075 0.00266
Al5 -0.00102 0.00030 -0.00198
Al6 -0.00033 -0.00050 -0.00042
Ti1 -0.00111 -0.00043 0.00116
Ti2 0.00213 -0.00056 -0.00074
Ti3 -0.00030 -0.00202 -0.00268
Ti4 -0.00108 -0.00131 -0.00046
Ti5 0.00044 0.00130 0.00028
Ti6 0.00033 0.00052 -0.00105
Cl1 -0.00004 0.00027 -0.00126
Cl2 -0.00019 0.00139 -0.00077
Cl3 0.00035 -0.00124 -0.00027
Cl4 0.00069 -0.00008 0.00261
Cl5 -0.00108 0.02876 -0.03046
Cl6 0.00068 -0.00034 0.00173
Cl7 0.00160 -0.00018 0.00043
Cl8 0.00114 -0.00153 0.00064
Cl9 -0.00048 0.00084 0.00192
Cl10 -0.00014 -0.00180 -0.00104
Cl11 -0.00085 0.00007 0.00092
Cl12 0.00153 -0.00046 -0.00052
Cl13 -0.00154 -0.00027 -0.00187
Cl14 0.00012 0.00090 0.00072
Cl15 -0.00046 0.00092 0.00081
Cl16 0.00159 -0.00044 0.00006
Cl17 0.00031 0.00011 0.00159
Cl18 -0.00177 -0.00094 -0.00141
Cl19 -0.00030 0.00072 -0.00036
Cl20 -0.00049 0.00162 -0.00024
Cl21 -0.00032 0.00791 0.00086
Cl22 -0.00294 -0.00050 -0.00359
Cl23 0.00047 0.00061 0.00054
Cl24 -0.00016 0.00131 0.00073
Cl25 -0.00034 -0.00014 0.00259
Cl26 0.00098 -0.00979 0.00271
Cl27 0.00046 0.00078 -0.00037
Cl28 -0.00006 -0.00075 -0.00106
Cl29 0.00053 -0.00088 -0.00095
Cl30 0.00122 -0.00143 -0.00019
Cl31 0.00010 0.00079 0.00061
Cl32 0.00045 -0.00090 -0.00044
Cl33 -0.00322 0.00031 -0.00063
Cl34 0.00118 0.00039 0.00041
Cl35 0.00033 0.00071 0.00054
Cl36 0.00000 0.00123 -0.00021
Br1 0.00009 -0.00053 0.00026
Br2 -0.00315 0.00061 0.00488
Br3 -0.00074 -0.00060 0.00148
Br4 0.00312 -0.00024 0.00366
Br5 0.00115 0.00083 -0.00067
Br6 -0.00075 0.00030 -0.00105
Br7 -0.00060 -0.00087 0.00101
Br8 0.00050 -0.00088 -0.00006

Cl5 moved by 0.00124 0.00163 -0.01486; energy -82653.077430
Na1 0.00074 -0.00140 -0.00093
Na2 -0.00625 -0.00344 -0.00681
Al1 -0.00044 0.00002 -0.00032
Al2 0.00065 -0.00100 -0.00367
Al3 0.00529 0.02916 -0.01377
Al4 -0.00089 0.00006 0.00309
Al5 -0.00115 -0.00046 -0.00294
Al6 -0.00037 -0.00104 -0.00135
Ti1 -0.00105 -0.00079 0.00211
Ti2 -0.00025 -0.00143 0.00047
Ti3 0.00013 -0.00237 -0.00091
Ti4 -0.00083 -0.00097 0.00124
Ti5 -0.00012 0.00206 0.00073
Ti6 0.00158 -0.00085 0.00342
Cl1 -0.00012 0.00019 -0.00062
Cl2 -0.00036 0.00165 -0.00129
Cl3 0.00030 0.00140 -0.00097
Cl4 0.00128 -0.00076 0.00112
Cl5 0.00100 -0.02949 0.02891
Cl6 0.00085 -0.00056 0.00212
Cl7 0.00118 0.00062 -0.00092
Cl8 0.00133 -0.00171 0.00121
Cl9 -0.00069 0.00047 0.00155
Cl10 -0.00006 -0.00155 -0.00081
Cl11 -0.00087 0.00011 0.00086
Cl12 0.00151 -0.00045 -0.00062
Cl13 -0.00160 -0.00013 -0.00192
Cl14 0.00039 0.00200 0.00069
Cl15 -0.00013 0.00056 0.00009
Cl16 -0.00221 0.00191 -0.00026
Cl17 0.00001 0.00047 0.00165
Cl18 -0.00014 0.00134 0.00180
Cl19 -0.00022 0.00078 -0.00018
Cl20 -0.00070 0.00196 -0.00091
Cl21 0.00084 -0.00685 0.00040
Cl22 -0.00278 -0.00069 -0.00403
Cl23 0.00055 0.00089 0.00080
Cl24 0.00292 -0.00058 0.00052
Cl25 -0.00141 0.00083 -0.00328
Cl26 -0.00164 0.01160 -0.00234
Cl27 -0.00009 0.00003 -0.00119
Cl28 -0.00171 -0.00097 -0.00172
Cl29 0.00026 -0.00073 -0.00109
Cl30 0.00107 -0.00145 -0.00030
Cl31 0.00011 0.00062 0.00047
Cl32 0.00039 -0.00124 -0.00052
Cl33 -0.00236 0.00088 -0.00146
Cl34 0.00085 0.00071 0.00106
Cl35 0.00033 0.00041 0.00040
Cl36 0.00009 0.00139 0.00009
Br1 0.00013 -0.00035 0.00023
Br2 -0.00020 0.00109 -0.00160
Br3 0.00072 -0.00077 -0.00072
Br4 0.00341 -0.00003 0.00343
Br5 0.00108 0.00060 -0.00073
Br6 -0.00047 0.00020 -0.00119
Br7 -0.00052 -0.00099 0.00115
Br8 0.00061 -0.00100 -0.00031

Cl6 moved by 0.01500 0.00000 0.00000; energy -82653.076895
Na1 -0.00179 -0.00026 -0.00083
Na2 0.00015 0.00041 -0.00034
Al1 0.04927 0.01983 -0.02356
Al2 0.00146 -0.00052 -0.00200
Al3 -0.00123 -0.00105 0.00062
Al4 -0.00042 -0.00054 0.00270
Al5 0.03194 -0.01879 0.03481
Al6 -0.00090 0.00064 -0.00136
Ti1 -0.00117 -0.00058 0.00192
Ti2 0.00071 -0.00093 -0.00014
Ti3 -0.00100 -0.00230 -0.00176
Ti4 -0.00102 -0.00126 0.00096
Ti5 -0.00016 0.00165 0.00041
Ti6 0.00043 0.00005 0.00113
Cl1 -0.00052 0.00034 -0.00084
Cl2 -0.00032 0.00159 -0.00114
Cl3 0.00042 -0.00017 -0.00068
Cl4 0.00099 -0.00044 0.00182
Cl5 0.00043 0.00054 -0.00107
Cl6 -0.10245 -0.00522 -0.00349
Cl7 0.00280 -0.00019 0.00087
Cl8 0.00162 -0.00172 0.00130
Cl9 -0.00039 0.00084 0.00166
Cl10 0.00816 0.00537 -0.00174
Cl11 -0.00056 -0.00002 0.00072
Cl12 0.00159 -0.00045 -0.00058
Cl13 -0.00361 -0.00064 -0.00154
Cl14 0.00025 0.00143 0.00070
Cl15 -0.00019 0.00064 0.00018
Cl16 -0.00045 0.00077 -0.00012
Cl17 0.00844 -0.00113 -0.00580
Cl18 -0.00191 0.00448 -0.00165
Cl19 0.00544 -0.00353 0.00595
Cl20 -0.00068 0.00195 -0.00082
Cl21 0.00086 0.00037 0.00028
Cl22 -0.00286 -0.00060 -0.00385
Cl23 0.00402 -0.00139 -0.00097
Cl24 0.00121 0.00031 0.00074
Cl25 -0.00079 0.00028 -0.00017
Cl26 0.00224 0.00248 0.00018
Cl27 0.00019 0.00038 -0.00080
Cl28 -0.00105 -0.00085 -0.00136
Cl29 0.00069 -0.00105 -0.00110
Cl30 0.00120 -0.00143 -0.00027
Cl31 -0.00006 0.00079 0.00058
Cl32 0.00040 -0.00097 -0.00045
Cl33 -0.00267 0.00067 -0.00111
Cl34 -0.00164 -0.00002 -0.00336
Cl35 0.00018 0.00071 0.00050
Cl36 -0.00012 0.00088 -0.00005
Br1 0.00010 -0.00047 0.00024
Br2 -0.00154 0.00085 0.00172
Br3 0.00007 -0.00068 0.00049
Br4 0.00332 -0.00007 0.00346
Br5 0.00113 0.00077 -0.00074
Br6 -0.00037 0.00028 -0.00109
Br7 -0.00052 -0.00104 0.00111
Br8 0.00063 -0.00099 -0.00034

Cl6 moved by -0.01500 0.00000 0.00000; energy -82653.076864
Na1 0.00201 -0.00095 -0.00008
Na2 0.00051 0.00087 -0.00010
Al1 -0.05205 -0.02065 0.02515
Al2 -0.00048 -0.00106 -0.00162
Al3 0.00313 0.00100 -0.00128
Al4 -0.00166 -0.00015 0.00305
Al5 -0.03366 0.01901 -0.04038
Al6 0.00021 -0.00212 -0.00040
Ti1 -0.00099 -0.00063 0.00134
Ti2 0.00118 -0.00106 -0.00011
Ti3 0.00082 -0.00207 -0.00186
Ti4 -0.00089 -0.00102 -0.00019
Ti5 0.00047 0.00171 0.00060
Ti6 0.00148 -0.00039 0.00122
Cl1 0.00035 0.00011 -0.00105
Cl2 -0.00024 0.00146 -0.00092
Cl3 0.00023 0.00027 -0.00056
Cl4 0.00097 -0.00040 0.00192
Cl5 -0.00010 -0.00026 -0.00103
Cl6 0.10564 0.00563 0.00582
Cl7 0.00003 0.00059 -0.00129
Cl8 0.00085 -0.00153 0.00055
Cl9 -0.00077 0.00048 0.00182
Cl10 -0.00851 -0.00887 -0.00010
Cl11 -0.00116 0.00019 0.00106
Cl12 0.00145 -0.00046 -0.00056
Cl13 0.00046 0.00029 -0.00231
Cl14 0.00026 0.00147 0.00070
Cl15 -0.00040 0.00084 0.00072
Cl16 -0.00013 0.00069 -0.00008
Cl17 -0.00826 0.00175 0.00921
Cl18 -0.00014 -0.00424 0.00209
Cl19 -0.00607 0.00511 -0.00662
Cl20 -0.00050 0.00163 -0.00032
Cl21 -0.00037 0.00071 0.00095
Cl22 -0.00286 -0.00058 -0.00377
Cl23 -0.00289 0.00280 0.00222
Cl24 0.00158 0.00041 0.00050
Cl25 -0.00096 0.00041 -0.00059
Cl26 -0.00284 -0.00046 0.00016
Cl27 0.00018 0.00043 -0.00076
Cl28 -0.00073 -0.00087 -0.00141
Cl29 0.00009 -0.00055 -0.00094
Cl30 0.00109 -0.00144 -0.00022
Cl31 0.00027 0.00062 0.00050
Cl32 0.00044 -0.00117 -0.00052
Cl33 -0.00291 0.00052 -0.00098
Cl34 0.00364 0.00110 0.00493
Cl35 0.00049 0.00041 0.00043
Cl36 0.00021 0.00174 -0.00007
Br1 0.00012 -0.00042 0.00025
Br2 -0.00185 0.00085 0.00173
Br3 -0.00011 -0.00068 0.00028
Br4 0.00319 -0.00020 0.00363
Br5 0.00110 0.00066 -0.00066
Br6 -0.00084 0.00022 -0.00115
Br7 -0.00060 -0.00083 0.00105
Br8 0.00047 -0.00088 -0.00003

Cl6 moved by -0.00052 0.01499 0.00000; energy -82653.077229
Na1 -0.00025 0.00097 -0.00150
Na2 0.00020 0.00000 -0.00051
Al1 0.00892 0.01330 -0.00874
Al2 0.00063 -0.00244 -0.00222
Al3 -0.00389 -0.00036 -0.00123
Al4 -0.00093 -0.00150 0.00191
Al5 -0.01391 0.02296 -0.03322
Al6 0.00010 -0.00019 -0.00177
Ti1 -0.00098 -0.00102 0.00245
Ti2 0.00096 -0.00144 0.00070
Ti3 -0.00012 -0.00152 -0.00095
Ti4 -0.00105 -0.00066 0.00168
Ti5 0.00009 0.00252 0.00098
Ti6 0.00080 -0.00027 0.00107
Cl1 -0.00025 0.00054 -0.00084
Cl2 -0.00049 0.00183 -0.00157
Cl3 0.00019 0.00013 -0.00034
Cl4 0.00111 -0.00056 0.00154
Cl5 0.00104 0.00113 -0.00075
Cl6 -0.00067 -0.05705 0.06212
Cl7 0.00095 0.00036 -0.00074
Cl8 0.00145 -0.00154 0.00126
Cl9 -0.00081 0.00025 0.00139
Cl10 0.00954 0.00244 -0.00081
Cl11 -0.00053 -0.00020 0.00069
Cl12 0.00146 -0.00043 -0.00060
Cl13 0.00025 0.00571 -0.01179
Cl14 0.00034 0.00174 0.00068
Cl15 -0.00003 0.00039 -0.00025
Cl16 -0.00047 0.00142 0.00022
Cl17 -0.00079 -0.00224 0.00308
Cl18 0.00300 0.01197 -0.00717
Cl19 -0.00624 0.00090 -0.00344
Cl20 -0.00069 0.00195 -0.00098
Cl21 0.00080 0.00040 0.00032
Cl22 -0.00275 -0.00075 -0.00418
Cl23 -0.00052 0.00035 0.00164
Cl24 0.00135 0.00066 0.00058
Cl25 -0.00084 0.00033 -0.00025
Cl26 0.00147 0.00148 0.00106
Cl27 0.00022 0.00048 -0.00074
Cl28 -0.00079 -0.00040 -0.00094
Cl29 0.00045 -0.00084 -0.00104
Cl30 0.00117 -0.00146 -0.00033
Cl31 0.00010 0.00081 0.00075
Cl32 0.00026 -0.00152 -0.00063
Cl33 -0.00277 0.00062 -0.00107
Cl34 0.00060 -0.00179 -0.00081
Cl35 0.00015 0.00110 0.00073
Cl36 0.00002 0.00288 0.00041
Br1 0.00016 -0.00026 0.00024
Br2 -0.00174 0.00085 0.00172
Br3 -0.00019 -0.00046 -0.00007
Br4 0.00327 -0.00017 0.00358
Br5 0.00103 0.00045 -0.00080
Br6 -0.00054 0.00026 -0.00115
Br7 -0.00055 -0.00111 0.00105
Br8 0.00066 -0.00103 -0.00046

Cl6 moved by 0.00052 -0.01499 0.00000; energy -82653.077243
Na1 0.00048 -0.00218 0.00058
Na2 0.00047 0.00127 0.00006
Al1 -0.01020 -0.01266 0.00871
Al2 0.00037 0.00085 -0.00141
Al3 0.00571 0.00035 0.00052
Al4 -0.00115 0.00081 0.00384
Al5 0.01145 -0.02303 0.02716
Al6 -0.00080 -0.00133 0.00001
Ti1 -0.00118 -0.00019 0.00081
Ti2 0.00093 -0.00056 -0.00094
Ti3 -0.00007 -0.00286 -0.00265
Ti4 -0.00087 -0.00163 -0.00090
Ti5 0.00022 0.00084 0.00004
Ti6 0.00111 -0.00007 0.00129
Cl1 0.00009 -0.00008 -0.00105
Cl2 -0.00007 0.00121 -0.00048
Cl3 0.00047 -0.00002 -0.00089
Cl4 0.00085 -0.00028 0.00219
Cl5 -0.00070 -0.00085 -0.00134
Cl6 0.00290 0.05612 -0.05747
Cl7 0.00183 0.00007 0.00026
Cl8 0.00103 -0.00170 0.00059
Cl9 -0.00035 0.00106 0.00208
Cl10 -0.00988 -0.00581 -0.00104
Cl11 -0.00118 0.00038 0.00108
Cl12 0.00158 -0.00048 -0.00054
Cl13 -0.00343 -0.00619 0.00819
Cl14 0.00018 0.00116 0.00072
Cl15 -0.00056 0.00108 0.00114
Cl16 -0.00011 0.00004 -0.00042
Cl17 0.00119 0.00281 0.00011
Cl18 -0.00491 -0.01135 0.00736
Cl19 0.00569 0.00055 0.00289
Cl20 -0.00050 0.00164 -0.00017
Cl21 -0.00029 0.00067 0.00091
Cl22 -0.00296 -0.00043 -0.00344
Cl23 0.00153 0.00115 -0.00031
Cl24 0.00143 0.00006 0.00066
Cl25 -0.00091 0.00036 -0.00051
Cl26 -0.00211 0.00049 -0.00070
Cl27 0.00015 0.00032 -0.00082
Cl28 -0.00099 -0.00132 -0.00183
Cl29 0.00034 -0.00077 -0.00100
Cl30 0.00112 -0.00142 -0.00016
Cl31 0.00011 0.00060 0.00034
Cl32 0.00058 -0.00062 -0.00034
Cl33 -0.00280 0.00057 -0.00102
Cl34 0.00142 0.00286 0.00233
Cl35 0.00052 0.00001 0.00021
Cl36 0.00008 -0.00033 -0.00056
Br1 0.00006 -0.00063 0.00025
Br2 -0.00165 0.00085 0.00173
Br3 0.00015 -0.00090 0.00084
Br4 0.00325 -0.00010 0.00351
Br5 0.00120 0.00098 -0.00060
Br6 -0.00068 0.00024 -0.00109
Br7 -0.00057 -0.00075 0.00111
Br8 0.00044 -0.00084 0.00009

Cl6 moved by -0.00124 -0.00163 0.01486; energy -82653.076669
Na1 0.00085 -0.00191 0.00215
Na2 0.00050 0.00120 0.00030
Al1 -0.01672 -0.01116 0.02158
Al2 0.00000 0.00016 -0.00097
Al3 0.00585 0.00108 0.00123
Al4 -0.00123 0.00047 0.00442
Al5 0.02142 -0.02853 0.06308
Al6 -0.00051 -0.00155 0.00080
Ti1 -0.00110 -0.00027 -0.00032
Ti2 0.00091 -0.00060 -0.00143
Ti3 0.00032 -0.00207 -0.00369
Ti4 -0.00076 -0.00110 -0.00263
Ti5 0.00013 0.00072 -0.00103
Ti6 0.00161 -0.00060 0.00094
Cl1 0.00016 -0.00002 -0.00118
Cl2 0.00011 0.00094 0.00004
Cl3 0.00043 0.00005 -0.00097
Cl4 0.00077 -0.00017 0.00247
Cl5 -0.00075 -0.00100 -0.00145
Cl6 0.00741 0.06445 -0.12702
Cl7 0.00216 -0.00045 0.00097
Cl8 0.00105 -0.00162 0.00022
Cl9 -0.00042 0.00106 0.00242
Cl10 -0.00468 -0.00400 -0.00426
Cl11 -0.00120 0.00020 0.00116
Cl12 0.00150 -0.00049 -0.00049
Cl13 -0.00436 -0.01188 0.01195
Cl14 0.00019 0.00119 0.00075
Cl15 -0.00077 0.00124 0.00181
Cl16 -0.00008 0.00021 -0.00040
Cl17 -0.01230 0.00306 0.00674
Cl18 -0.00406 -0.00992 0.00380
Cl19 0.00783 -0.00185 0.00121
Cl20 -0.00023 0.00119 0.00055
Cl21 -0.00028 0.00038 0.00059
Cl22 -0.00314 -0.00018 -0.00285
Cl23 -0.00123 0.00233 0.00084
Cl24 0.00153 0.00029 0.00027
Cl25 -0.00096 0.00042 -0.00067
Cl26 -0.00158 0.00110 -0.00135
Cl27 0.00025 0.00050 -0.00067
Cl28 -0.00104 -0.00130 -0.00204
Cl29 -0.00007 -0.00039 -0.00085
Cl30 0.00103 -0.00144 -0.00007
Cl31 0.00009 0.00074 0.00014
Cl32 0.00068 -0.00062 -0.00025
Cl33 -0.00293 0.00048 -0.00092
Cl34 0.00102 -0.00008 0.01782
Cl35 0.00052 -0.00002 0.00008
Cl36 0.00010 0.00138 -0.00001
Br1 0.00008 -0.00055 0.00028
Br2 -0.00163 0.00085 0.00174
Br3 0.00023 -0.00100 0.00104
Br4 0.00303 -0.00023 0.00363
Br5 0.00115 0.00075 -0.00043
Br6 -0.00067 0.00018 -0.00113
Br7 -0.00048 -0.00098 0.00139
Br8 0.00021 -0.00065 0.00060

Cl6 moved by 0.00124 0.00163 -0.01486; energy -82653.076596
Na1 -0.00062 0.00072 -0.00306
Na2 0.00016 0.00006 -0.00074
Al1 0.01391 0.01077 -0.02073
Al2 0.00098 -0.00178 -0.00266
Al3 -0.00403 -0.00110 -0.00195
Al4 -0.00085 -0.00117 0.00132
Al5 -0.02580 0.03129 -0.07263
Al6 -0.00018 0.00002 -0.00257
Ti1 -0.00106 -0.00094 0.00358
Ti2 0.00099 -0.00140 0.00119
Ti3 -0.00050 -0.00231 0.00011
Ti4 -0.00117 -0.00118 0.00342
Ti5 0.00018 0.00265 0.00204
Ti6 0.00030 0.00025 0.00142
Cl1 -0.00033 0.00047 -0.00071
Cl2 -0.00067 0.00211 -0.00210
Cl3 0.00022 0.00006 -0.00026
Cl4 0.00120 -0.00066 0.00126
Cl5 0.00109 0.00128 -0.00064
Cl6 -0.00165 -0.06705 0.13434
Cl7 0.00064 0.00088 -0.00145
Cl8 0.00143 -0.00162 0.00162
Cl9 -0.00074 0.00025 0.00106
Cl10 0.00460 0.00072 0.00237
Cl11 -0.00051 -0.00002 0.00062
Cl12 0.00154 -0.00042 -0.00065
Cl13 0.00115 0.01119 -0.01544
Cl14 0.00032 0.00171 0.00066
Cl15 0.00018 0.00024 -0.00091
Cl16 -0.00050 0.00126 0.00021
Cl17 0.01247 -0.00245 -0.00349
Cl18 0.00209 0.01041 -0.00343
Cl19 -0.00840 0.00335 -0.00171
Cl20 -0.00096 0.00239 -0.00170
Cl21 0.00079 0.00070 0.00065
Cl22 -0.00258 -0.00101 -0.00477
Cl23 0.00226 -0.00085 0.00050
Cl24 0.00126 0.00044 0.00097
Cl25 -0.00079 0.00027 -0.00010
Cl26 0.00090 0.00083 0.00172
Cl27 0.00012 0.00031 -0.00089
Cl28 -0.00074 -0.00042 -0.00073
Cl29 0.00086 -0.00121 -0.00119
Cl30 0.00126 -0.00144 -0.00042
Cl31 0.00012 0.00068 0.00094
Cl32 0.00016 -0.00153 -0.00071
Cl33 -0.00264 0.00071 -0.00117
Cl34 0.00099 0.00117 -0.01680
Cl35 0.00014 0.00113 0.00086
Cl36 0.00000 0.00125 -0.00010
Br1 0.00014 -0.00034 0.00021
Br2 -0.00176 0.00085 0.00171
Br3 -0.00028 -0.00036 -0.00027
Br4 0.00349 -0.00004 0.00346
Br5 0.00109 0.00069 -0.00097
Br6 -0.00054 0.00032 -0.00111
Br7 -0.00064 -0.00089 0.00077
Br8 0.00089 -0.00122 -0.00097

Cl7 moved by 0.01500 0.00000 0.00000; energy -82653.077271
Na1 0.00633 0.00173 -0.00679
Na2 0.00052 0.00062 -0.00009
Al1 -0.00296 0.00127 0.00038
Al2 0.00031 -0.00106 -0.00194
Al3 0.00049 0.00045 -0.00163
Al4 -0.00128 -0.00014 0.00318
Al5 -0.00133 0.00013 -0.00320
Al6 -0.00050 -0.00169 -0.00164
Ti1 -0.00104 -0.00030 0.00117
Ti2 0.00108 -0.00103 -0.00053
Ti3 0.04567 -0.03433 0.06171
Ti4 -0.00113 -0.00158 0.00036
Ti5 0.00030 0.00177 -0.00037
Ti6 0.00134 0.00031 0.00168
Cl1 -0.00003 0.00024 -0.00094
Cl2 -0.00028 0.00125 -0.00072
Cl3 0.00027 0.00024 -0.00034
Cl4 0.00087 -0.00029 0.00210
Cl5 0.00017 -0.00018 -0.00087
Cl6 0.00212 -0.00084 0.00274
Cl7 -0.05309 0.02975 -0.06183
Cl8 0.00109 -0.00119 0.00113
Cl9 0.00096 0.00233 0.00493
Cl10 0.00011 -0.00175 -0.00109
Cl11 0.00197 -0.00314 0.00411
Cl12 0.00149 -0.00050 -0.00055
Cl13 0.00146 0.00064 -0.00235
Cl14 0.00024 0.00143 0.00072
Cl15 -0.00035 0.00083 0.00063
Cl16 -0.00028 0.00078 0.00000
Cl17 0.00355 0.00101 0.00080
Cl18 -0.00081 0.00015 0.00033
Cl19 -0.00008 0.00070 -0.00019
Cl20 -0.00056 0.00184 -0.00067
Cl21 0.00022 0.00057 0.00101
Cl22 -0.00304 -0.00043 -0.00342
Cl23 0.00053 0.00126 0.00134
Cl24 0.00148 0.00040 0.00054
Cl25 -0.00096 0.00038 -0.00061
Cl26 -0.00015 0.00030 0.00117
Cl27 0.00003 0.00012 -0.00100
Cl28 -0.00093 -0.00094 -0.00150
Cl29 0.00036 -0.00096 -0.00109
Cl30 0.00115 -0.00140 -0.00024
Cl31 0.00015 0.00068 0.00049
Cl32 0.00041 -0.00115 -0.00034
Cl33 -0.00288 0.00051 -0.00103
Cl34 0.00102 0.00060 0.00099
Cl35 0.00044 0.00039 0.00035
Cl36 0.00024 0.00151 -0.00003
Br1 0.00008 -0.00056 0.00025
Br2 -0.00176 0.00085 0.00173
Br3 0.00004 -0.00075 0.00053
Br4 -0.00360 -0.00012 0.00092
Br5 0.00118 0.00100 -0.00066
Br6 -0.00071 0.00024 -0.00105
Br7 -0.00045 -0.00107 0.00138
Br8 0.00049 -0.00088 -0.00004

Cl7 moved by -0.01500 0.00000 0.00000; energy -82653.077228
Na1 -0.00602 -0.00283 0.00562
Na2 0.00014 0.00065 -0.00036
Al1 0.00209 -0.00053 -0.00082
Al2 0.00068 -0.00052 -0.00169
Al3 0.00136 -0.00047 0.00094
Al4 -0.00080 -0.00056 0.00256
Al5 -0.00081 -0.00026 -0.00170
Al6 -0.00020 0.00019 -0.00012
Ti1 -0.00112 -0.00091 0.00210
Ti2 0.00082 -0.00097 0.00030
Ti3 -0.04623 0.02941 -0.06419
Ti4 -0.00078 -0.00070 0.00041
Ti5 0.00001 0.00159 0.00139
Ti6 0.00056 -0.00065 0.00068
Cl1 -0.00014 0.00021 -0.00095
Cl2 -0.00028 0.00179 -0.00134
Cl3 0.00038 -0.00013 -0.00090
Cl4 0.00109 -0.00055 0.00163
Cl5 0.00016 0.00046 -0.00122
Cl6 -0.00065 -0.00005 0.00106
Cl7 0.05631 -0.02876 0.06036
Cl8 0.00139 -0.00205 0.00073
Cl9 -0.00213 -0.00107 -0.00144
Cl10 -0.00033 -0.00161 -0.00076
Cl11 -0.00368 0.00327 -0.00222
Cl12 0.00155 -0.00041 -0.00060
Cl13 -0.00474 -0.00109 -0.00143
Cl14 0.00027 0.00147 0.00068
Cl15 -0.00024 0.00064 0.00026
Cl16 -0.00030 0.00068 -0.00019
Cl17 -0.00317 -0.00039 0.00244
Cl18 -0.00115 0.00017 0.00006
Cl19 -0.00046 0.00080 -0.00036
Cl20 -0.00063 0.00174 -0.00047
Cl21 0.00028 0.00051 0.00022
Cl22 -0.00267 -0.00075 -0.00421
Cl23 0.00048 0.00022 0.00000
Cl24 0.00131 0.00031 0.00070
Cl25 -0.00080 0.00030 -0.00015
Cl26 -0.00053 0.00164 -0.00083
Cl27 0.00034 0.00069 -0.00055
Cl28 -0.00086 -0.00077 -0.00127
Cl29 0.00042 -0.00065 -0.00095
Cl30 0.00113 -0.00147 -0.00025
Cl31 0.00006 0.00074 0.00059
Cl32 0.00043 -0.00099 -0.00062
Cl33 -0.00269 0.00068 -0.00106
Cl34 0.00101 0.00049 0.00047
Cl35 0.00022 0.00073 0.00059
Cl36 -0.00015 0.00111 -0.00009
Br1 0.00014 -0.00032 0.00024
Br2 -0.00163 0.00085 0.00172
Br3 -0.00008 -0.00061 0.00024
Br4 0.01009 -0.00017 0.00617
Br5 0.00105 0.00044 -0.00074
Br6 -0.00050 0.00026 -0.00120
Br7 -0.00067 -0.00079 0.00078
Br8 0.00062 -0.00099 -0.00033

Cl7 moved by -0.00052 0.01499 0.00000; energy -82653.077281
Na1 -0.00021 -0.00065 -0.00012
Na2 0.00023 0.00039 -0.00044
Al1 0.00022 0.00240 -0.00080
Al2 0.00064 -0.00051 -0.00166
Al3 0.00146 -0.00072 0.00182
Al4 -0.00078 -0.00108 0.00241
Al5 -0.00095 -0.00032 -0.00100
Al6 -0.00044 0.00122 -0.00083
Ti1 -0.00138 -0.00117 0.00233
Ti2 0.00080 -0.00106 0.00054
Ti3 -0.02956 0.04608 -0.06500
Ti4 -0.00107 -0.00030 0.00036
Ti5 0.00016 0.00184 0.00209
Ti6 0.00084 -0.00138 0.00036
Cl1 -0.00015 0.00019 -0.00097
Cl2 -0.00031 0.00185 -0.00144
Cl3 0.00042 -0.00023 -0.00078
Cl4 0.00115 -0.00065 0.00148
Cl5 0.00021 0.00088 -0.00138
Cl6 0.00032 -0.00031 0.00121
Cl7 0.03220 -0.04956 0.07177
Cl8 0.00131 -0.00131 0.00186
Cl9 -0.00133 -0.00901 0.00247
Cl10 -0.00002 -0.00217 -0.00091
Cl11 -0.00536 0.00398 -0.00125
Cl12 0.00172 -0.00034 -0.00063
Cl13 -0.00161 -0.00075 -0.00156
Cl14 0.00029 0.00153 0.00067
Cl15 -0.00020 0.00059 0.00015
Cl16 -0.00030 0.00069 -0.00023
Cl17 0.00193 -0.00017 0.00175
Cl18 -0.00120 0.00022 -0.00005
Cl19 -0.00027 0.00083 -0.00057
Cl20 -0.00057 0.00159 -0.00027
Cl21 0.00031 0.00049 -0.00004
Cl22 -0.00269 -0.00090 -0.00468
Cl23 0.00036 -0.00035 0.00007
Cl24 0.00133 0.00035 0.00069
Cl25 -0.00084 0.00040 -0.00022
Cl26 -0.00106 0.00474 -0.00357
Cl27 0.00045 0.00091 -0.00038
Cl28 -0.00081 -0.00058 -0.00117
Cl29 0.00004 -0.00059 -0.00087
Cl30 0.00133 -0.00149 -0.00028
Cl31 0.00004 0.00089 0.00061
Cl32 0.00037 -0.00115 -0.00063
Cl33 -0.00273 0.00067 -0.00103
Cl34 0.00107 0.00040 0.00021
Cl35 0.00011 0.00095 0.00068
Cl36 -0.00009 0.00100 -0.00010
Br1 0.00019 -0.00018 0.00024
Br2 -0.00163 0.00085 0.00171
Br3 -0.00014 -0.00055 0.00011
Br4 0.00587 0.00269 -0.00090
Br5 0.00099 0.00030 -0.00074
Br6 -0.00061 0.00027 -0.00129
Br7 -0.00077 -0.00066 0.00053
Br8 0.00066 -0.00103 -0.00043

Cl7 moved by 0.00052 -0.01499 0.00000; energy -82653.077277
Na1 0.00042 -0.00056 -0.00078
Na2 0.00043 0.00087 -0.00001
Al1 -0.00113 -0.00161 0.00033
Al2 0.00034 -0.00109 -0.00197
Al3 0.00041 0.00069 -0.00249
Al4 -0.00130 0.00037 0.00334
Al5 -0.00120 0.00019 -0.00390
Al6 -0.00027 -0.00272 -0.00097
Ti1 -0.00078 -0.00006 0.00094
Ti2 0.00110 -0.00094 -0.00078
Ti3 0.02999 -0.05029 0.06283
Ti4 -0.00085 -0.00197 0.00041
Ti5 0.00015 0.00153 -0.00107
Ti6 0.00107 0.00102 0.00199
Cl1 -0.00002 0.00026 -0.00091
Cl2 -0.00025 0.00120 -0.00062
Cl3 0.00024 0.00034 -0.00045
Cl4 0.00081 -0.00019 0.00225
Cl5 0.00013 -0.00059 -0.00072
Cl6 0.00120 -0.00060 0.00264
Cl7 -0.03011 0.04973 -0.07373
Cl8 0.00117 -0.00196 -0.00002
Cl9 0.00018 0.01039 0.00100
Cl10 -0.00019 -0.00119 -0.00094
Cl11 0.00370 -0.00384 0.00313
Cl12 0.00132 -0.00057 -0.00051
Cl13 -0.00152 0.00034 -0.00221
Cl14 0.00022 0.00137 0.00073
Cl15 -0.00039 0.00088 0.00074
Cl16 -0.00028 0.00077 0.00003
Cl17 -0.00161 0.00073 0.00150
Cl18 -0.00078 0.00009 0.00044
Cl19 -0.00025 0.00067 0.00002
Cl20 -0.00061 0.00199 -0.00087
Cl21 0.00019 0.00059 0.00126
Cl22 -0.00303 -0.00029 -0.00294
Cl23 0.00066 0.00183 0.00127
Cl24 0.00146 0.00037 0.00055
Cl25 -0.00092 0.00030 -0.00055
Cl26 0.00036 -0.00266 0.00379
Cl27 -0.00008 -0.00010 -0.00117
Cl28 -0.00097 -0.00113 -0.00160
Cl29 0.00073 -0.00100 -0.00116
Cl30 0.00095 -0.00139 -0.00021
Cl31 0.00017 0.00053 0.00048
Cl32 0.00046 -0.00100 -0.00033
Cl33 -0.00284 0.00052 -0.00106
Cl34 0.00096 0.00069 0.00126
Cl35 0.00055 0.00018 0.00025
Cl36 0.00018 0.00162 -0.00002
Br1 0.00003 -0.00070 0.00025
Br2 -0.00176 0.00085 0.00173
Br3 0.00009 -0.00081 0.00065
Br4 0.00068 -0.00296 0.00806
Br5 0.00124 0.00114 -0.00066
Br6 -0.00060 0.00023 -0.00096
Br7 -0.00036 -0.00120 0.00163
Br8 0.00045 -0.00084 0.00005

Cl7 moved by -0.00124 -0.00163 0.01486; energy -82653.076454
Na1 -0.00097 -0.00114 0.00076
Na2 0.00078 0.00059 0.00025
Al1 -0.00125 -0.00195 0.00198
Al2 0.00017 -0.00179 -0.00232
Al3 -0.00002 0.00133 -0.00440
Al4 -0.00160 0.00061 0.00406
Al5 -0.00125 0.00054 -0.00528
Al6 -0.00095 -0.00422 -0.00276
Ti1 -0.00040 0.00031 0.00026
Ti2 0.00126 -0.00111 -0.00177
Ti3 0.05688 -0.06769 0.14468
Ti4 -0.00025 -0.00288 -0.00009
Ti5 0.00028 0.00189 -0.00302
Ti6 0.00128 0.00110 0.00308
Cl1 0.00000 0.00036 -0.00085
Cl2 -0.00025 0.00091 -0.00031
Cl3 0.00010 0.00072 0.00027
Cl4 0.00057 0.00010 0.00279
Cl5 0.00012 -0.00091 -0.00047
Cl6 0.00175 -0.00090 0.00318
Cl7 -0.06017 0.07512 -0.15973
Cl8 0.00094 0.00006 0.00143
Cl9 0.00431 0.00833 0.00854
Cl10 -0.00098 -0.00091 -0.00138
Cl11 0.00760 -0.00700 -0.00714
Cl12 0.00105 -0.00071 -0.00042
Cl13 -0.00070 0.00082 -0.00298
Cl14 0.00022 0.00140 0.00078
Cl15 -0.00058 0.00117 0.00128
Cl16 -0.00029 0.00093 0.00029
Cl17 -0.00174 0.00056 0.00071
Cl18 -0.00063 0.00002 0.00067
Cl19 -0.00033 0.00054 0.00033
Cl20 -0.00062 0.00217 -0.00112
Cl21 0.00013 0.00061 0.00185
Cl22 -0.00322 -0.00005 -0.00208
Cl23 0.00113 0.00306 0.00418
Cl24 0.00159 0.00050 0.00036
Cl25 -0.00110 0.00049 -0.00116
Cl26 0.00084 -0.00312 0.00450
Cl27 -0.00025 -0.00042 -0.00144
Cl28 -0.00104 -0.00129 -0.00184
Cl29 0.00068 -0.00125 -0.00126
Cl30 0.00050 -0.00134 -0.00021
Cl31 0.00020 0.00048 0.00027
Cl32 0.00040 -0.00125 -0.00009
Cl33 -0.00269 0.00055 -0.00124
Cl34 0.00092 0.00079 0.00178
Cl35 0.00074 -0.00011 -0.00003
Cl36 0.00059 0.00203 0.00008
Br1 -0.00001 -0.00086 0.00026
Br2 -0.00183 0.00085 0.00175
Br3 0.00024 -0.00096 0.00100
Br4 -0.00314 -0.00649 0.01064
Br5 0.00136 0.00150 -0.00054
Br6 -0.00066 0.00021 -0.00084
Br7 -0.00006 -0.00159 0.00235
Br8 0.00032 -0.00073 0.00036

Cl7 moved by 0.00124 0.00163 -0.01486; energy -82653.076499
Na1 0.00153 0.00009 -0.00205
Na2 -0.00011 0.00068 -0.00070
Al1 0.00030 0.00271 -0.00251
Al2 0.00082 0.00020 -0.00131
Al3 0.00188 -0.00135 0.00372
Al4 -0.00049 -0.00130 0.00168
Al5 -0.00091 -0.00067 0.00035
Al6 0.00025 0.00275 0.00098
Ti1 -0.00176 -0.00152 0.00301
Ti2 0.00063 -0.00089 0.00153
Ti3 -0.05280 0.05915 -0.14110
Ti4 -0.00168 0.00059 0.00089
Ti5 0.00003 0.00147 0.00403
Ti6 0.00064 -0.00142 -0.00072
Cl1 -0.00016 0.00009 -0.00103
Cl2 -0.00031 0.00213 -0.00175
Cl3 0.00056 -0.00061 -0.00151
Cl4 0.00139 -0.00094 0.00095
Cl5 0.00021 0.00119 -0.00163
Cl6 -0.00025 -0.00001 0.00067
Cl7 0.05830 -0.07068 0.15259
Cl8 0.00153 -0.00332 0.00043
Cl9 -0.00541 -0.00691 -0.00497
Cl10 0.00080 -0.00243 -0.00046
Cl11 -0.00923 0.00710 0.00870
Cl12 0.00198 -0.00020 -0.00072
Cl13 -0.00237 -0.00122 -0.00077
Cl14 0.00029 0.00149 0.00063
Cl15 0.00000 0.00030 -0.00040
Cl16 -0.00029 0.00053 -0.00048
Cl17 0.00203 0.00002 0.00256
Cl18 -0.00134 0.00030 -0.00028
Cl19 -0.00019 0.00095 -0.00087
Cl20 -0.00056 0.00141 -0.00003
Cl21 0.00037 0.00047 -0.00062
Cl22 -0.00250 -0.00114 -0.00555
Cl23 -0.00013 -0.00161 -0.00295
Cl24 0.00120 0.00022 0.00089
Cl25 -0.00065 0.00019 0.00040
Cl26 -0.00153 0.00516 -0.00421
Cl27 0.00061 0.00122 -0.00012
Cl28 -0.00074 -0.00043 -0.00093
Cl29 0.00011 -0.00036 -0.00078
Cl30 0.00179 -0.00154 -0.00028
Cl31 0.00001 0.00094 0.00081
Cl32 0.00043 -0.00090 -0.00087
Cl33 -0.00289 0.00063 -0.00085
Cl34 0.00111 0.00031 -0.00031
Cl35 -0.00007 0.00122 0.00096
Cl36 -0.00050 0.00059 -0.00020
Br1 0.00023 -0.00003 0.00024
Br2 -0.00156 0.00085 0.00170
Br3 -0.00028 -0.00039 -0.00024
Br4 0.00957 0.00608 -0.00339
Br5 0.00088 -0.00004 -0.00086
Br6 -0.00055 0.00029 -0.00141
Br7 -0.00107 -0.00028 -0.00019
Br8 0.00079 -0.00115 -0.00073

Cl8 moved by 0.01500 0.00000 0.00000; energy -82653.077421
Na1 0.00041 -0.00080 -0.00013
Na2 0.00438 -0.00479 -0.00122
Al1 -0.00167 0.00003 -0.00076
Al2 -0.00369 -0.00588 -0.00261
Al3 0.00106 0.00054 -0.00019
Al4 -0.00274 -0.00031 0.00423
Al5 -0.00137 0.00029 -0.00223
Al6 0.02203 -0.01718 0.03411
Ti1 -0.00087 -0.00079 0.00109
Ti2 0.00094 -0.00110 -0.00025
Ti3 0.00050 -0.00290 -0.00195
Ti4 -0.00089 -0.00110 0.00019
Ti5 0.00034 0.00173 0.00016
Ti6 0.00049 0.00035 0.00005
Cl1 0.00288 0.00071 -0.00129
Cl2 -0.00023 0.00143 -0.00082
Cl3 -0.00317 -0.00004 -0.00161
Cl4 0.00096 -0.00038 0.00198
Cl5 -0.00004 -0.00039 -0.00122
Cl6 0.00115 -0.00023 0.00179
Cl7 0.00123 0.00028 -0.00055
Cl8 -0.03318 0.02406 -0.04141
Cl9 -0.00055 0.00077 0.00181
Cl10 0.00163 -0.00053 -0.00041
Cl11 -0.00095 0.00061 0.00140
Cl12 0.00137 -0.00046 -0.00055
Cl13 -0.00131 -0.00027 -0.00183
Cl14 0.00027 0.00153 0.00073
Cl15 -0.00033 0.00077 0.00055
Cl16 0.00001 0.00143 0.00033
Cl17 0.00026 0.00040 0.00170
Cl18 -0.00110 0.00001 0.00016
Cl19 -0.00016 0.00074 -0.00034
Cl20 -0.00057 0.00174 -0.00049
Cl21 0.00029 0.00033 0.00052
Cl22 -0.00293 -0.00051 -0.00363
Cl23 -0.00244 -0.00072 0.00171
Cl24 0.00373 0.00209 -0.00024
Cl25 -0.00068 -0.00029 0.00070
Cl26 -0.00035 0.00087 0.00008
Cl27 0.00029 0.00059 -0.00061
Cl28 -0.00037 -0.00086 -0.00146
Cl29 0.00055 -0.00098 -0.00105
Cl30 0.00110 -0.00145 -0.00023
Cl31 0.00025 0.00073 0.00030
Cl32 0.00040 -0.00114 -0.00047
Cl33 -0.00299 0.00044 -0.00085
Cl34 0.00109 0.00034 0.00065
Cl35 0.00125 0.00002 0.00040
Cl36 0.01189 0.00145 0.00806
Br1 0.00014 -0.00036 0.00026
Br2 -0.00169 0.00084 0.00172
Br3 -0.00001 -0.00069 0.00040
Br4 0.00320 -0.00015 0.00365
Br5 0.00111 0.00069 -0.00070
Br6 -0.00069 0.00024 -0.00109
Br7 -0.00064 -0.00103 0.00128
Br8 0.00038 -0.00073 0.00012

Cl8 moved by -0.01500 0.00000 0.00000; energy -82653.077386
Na1 -0.00017 -0.00040 -0.00077
Na2 -0.00359 0.00577 0.00076
Al1 0.00074 0.00071 0.00030
Al2 0.00466 0.00431 -0.00102
Al3 0.00078 -0.00055 -0.00051
Al4 0.00065 -0.00038 0.00151
Al5 -0.00079 -0.00041 -0.00268
Al6 -0.02219 0.01571 -0.03591
Ti1 -0.00129 -0.00043 0.00216
Ti2 0.00097 -0.00090 0.00000
Ti3 -0.00066 -0.00150 -0.00165
Ti4 -0.00103 -0.00118 0.00059
Ti5 -0.00002 0.00164 0.00085
Ti6 0.00141 -0.00068 0.00229
Cl1 -0.00301 -0.00026 -0.00060
Cl2 -0.00033 0.00162 -0.00123
Cl3 0.00382 0.00015 0.00048
Cl4 0.00100 -0.00045 0.00176
Cl5 0.00037 0.00067 -0.00088
Cl6 0.00038 -0.00068 0.00206
Cl7 0.00154 0.00015 0.00006
Cl8 0.03516 -0.02703 0.04336
Cl9 -0.00061 0.00055 0.00167
Cl10 -0.00178 -0.00278 -0.00144
Cl11 -0.00077 -0.00041 0.00040
Cl12 0.00167 -0.00045 -0.00059
Cl13 -0.00183 -0.00013 -0.00195
Cl14 0.00024 0.00138 0.00068
Cl15 -0.00026 0.00070 0.00035
Cl16 -0.00058 0.00002 -0.00053
Cl17 0.00006 0.00018 0.00154
Cl18 -0.00087 0.00031 0.00023
Cl19 -0.00036 0.00075 -0.00020
Cl20 -0.00062 0.00184 -0.00066
Cl21 0.00022 0.00075 0.00071
Cl22 -0.00279 -0.00068 -0.00399
Cl23 0.00348 0.00213 -0.00033
Cl24 -0.00100 -0.00142 0.00148
Cl25 -0.00107 0.00098 -0.00146
Cl26 -0.00032 0.00108 0.00026
Cl27 0.00008 0.00022 -0.00095
Cl28 -0.00141 -0.00086 -0.00131
Cl29 0.00024 -0.00063 -0.00099
Cl30 0.00119 -0.00143 -0.00026
Cl31 -0.00004 0.00068 0.00078
Cl32 0.00044 -0.00101 -0.00050
Cl33 -0.00259 0.00074 -0.00123
Cl34 0.00094 0.00075 0.00082
Cl35 -0.00056 0.00108 0.00054
Cl36 -0.01202 0.00123 -0.00837
Br1 0.00008 -0.00053 0.00023
Br2 -0.00170 0.00086 0.00172
Br3 -0.00004 -0.00067 0.00037
Br4 0.00332 -0.00012 0.00344
Br5 0.00113 0.00074 -0.00070
Br6 -0.00053 0.00025 -0.00115
Br7 -0.00049 -0.00083 0.00088
Br8 0.00073 -0.00114 -0.00048

Cl8 moved by -0.00052 0.01499 0.00000; energy -82653.077199
Na1 -0.00084 -0.00189 -0.00146
Na2 -0.00495 0.00808 0.00124
Al1 -0.00016 0.00012 -0.00137
Al2 0.00133 0.00287 -0.00302
Al3 0.00063 -0.00322 -0.00052
Al4 -0.00096 -0.00129 0.00325
Al5 -0.00083 -0.00143 -0.00254
Al6 -0.01654 0.03607 -0.05319
Ti1 -0.00121 -0.00026 0.00222
Ti2 0.00097 -0.00095 -0.00011
Ti3 -0.00115 -0.00057 -0.00256
Ti4 -0.00095 -0.00146 0.00060
Ti5 -0.00031 0.00157 0.00138
Ti6 0.00197 -0.00105 0.00324
Cl1 -0.00152 -0.00027 -0.00053
Cl2 -0.00034 0.00159 -0.00122
Cl3 0.00041 -0.00354 0.00130
Cl4 0.00097 -0.00039 0.00181
Cl5 0.00072 0.00297 -0.00060
Cl6 0.00065 -0.00039 0.00193
Cl7 0.00182 0.00057 0.00156
Cl8 0.02793 -0.05866 0.06385
Cl9 -0.00051 0.00068 0.00183
Cl10 0.00083 -0.00106 -0.00046
Cl11 -0.00035 -0.00052 0.00064
Cl12 0.00162 -0.00049 -0.00060
Cl13 -0.00152 -0.00031 -0.00155
Cl14 0.00023 0.00138 0.00069
Cl15 -0.00029 0.00077 0.00041
Cl16 -0.00038 0.00030 0.00004
Cl17 0.00002 0.00053 0.00189
Cl18 -0.00059 0.00087 0.00026
Cl19 -0.00020 0.00098 -0.00028
Cl20 -0.00064 0.00190 -0.00073
Cl21 0.00005 0.00175 0.00100
Cl22 -0.00268 -0.00082 -0.00424
Cl23 -0.00072 0.01241 -0.00895
Cl24 0.00263 0.00077 0.00095
Cl25 -0.00146 0.00366 -0.00395
Cl26 -0.00044 0.00177 0.00012
Cl27 -0.00005 -0.00004 -0.00115
Cl28 -0.00090 -0.00042 -0.00128
Cl29 0.00003 -0.00039 -0.00091
Cl30 0.00114 -0.00140 -0.00027
Cl31 -0.00004 0.00098 0.00038
Cl32 0.00049 -0.00086 -0.00052
Cl33 -0.00241 0.00087 -0.00138
Cl34 0.00071 0.00094 0.00078
Cl35 -0.00017 0.00091 0.00027
Cl36 -0.00447 -0.00208 -0.00255
Br1 0.00006 -0.00062 0.00022
Br2 -0.00170 0.00083 0.00169
Br3 -0.00002 -0.00069 0.00041
Br4 0.00316 -0.00023 0.00354
Br5 0.00115 0.00086 -0.00070
Br6 -0.00033 0.00024 -0.00117
Br7 -0.00065 -0.00080 0.00077
Br8 0.00070 -0.00113 -0.00052

Cl8 moved by 0.00052 -0.01499 0.00000; energy -82653.077246
Na1 0.00108 0.00069 0.00055
Na2 0.00607 -0.00731 -0.00173
Al1 -0.00076 0.00065 0.00093
Al2 -0.00037 -0.00451 -0.00060
Al3 0.00123 0.00322 -0.00019
Al4 -0.00113 0.00060 0.00250
Al5 -0.00132 0.00132 -0.00238
Al6 0.01544 -0.03781 0.05012
Ti1 -0.00096 -0.00096 0.00103
Ti2 0.00093 -0.00105 -0.00014
Ti3 0.00099 -0.00380 -0.00101
Ti4 -0.00096 -0.00081 0.00017
Ti5 0.00062 0.00180 -0.00037
Ti6 -0.00008 0.00072 -0.00092
Cl1 0.00136 0.00073 -0.00137
Cl2 -0.00022 0.00145 -0.00083
Cl3 0.00025 0.00365 -0.00242
Cl4 0.00099 -0.00044 0.00193
Cl5 -0.00039 -0.00275 -0.00151
Cl6 0.00087 -0.00052 0.00192
Cl7 0.00095 -0.00010 -0.00202
Cl8 -0.02554 0.05608 -0.06066
Cl9 -0.00066 0.00063 0.00164
Cl10 -0.00102 -0.00229 -0.00140
Cl11 -0.00137 0.00070 0.00113
Cl12 0.00142 -0.00042 -0.00054
Cl13 -0.00161 -0.00009 -0.00224
Cl14 0.00028 0.00152 0.00072
Cl15 -0.00030 0.00071 0.00048
Cl16 -0.00020 0.00116 -0.00024
Cl17 0.00030 0.00004 0.00136
Cl18 -0.00138 -0.00056 0.00014
Cl19 -0.00033 0.00051 -0.00026
Cl20 -0.00054 0.00168 -0.00042
Cl21 0.00045 -0.00067 0.00023
Cl22 -0.00304 -0.00037 -0.00339
Cl23 0.00171 -0.01070 0.01006
Cl24 0.00013 -0.00006 0.00028
Cl25 -0.00029 -0.00308 0.00330
Cl26 -0.00024 0.00017 0.00023
Cl27 0.00043 0.00085 -0.00040
Cl28 -0.00088 -0.00130 -0.00150
Cl29 0.00076 -0.00122 -0.00113
Cl30 0.00114 -0.00147 -0.00022
Cl31 0.00025 0.00044 0.00070
Cl32 0.00035 -0.00129 -0.00044
Cl33 -0.00318 0.00031 -0.00070
Cl34 0.00132 0.00015 0.00069
Cl35 0.00085 0.00020 0.00067
Cl36 0.00463 0.00468 0.00247
Br1 0.00016 -0.00026 0.00027
Br2 -0.00169 0.00087 0.00176
Br3 -0.00002 -0.00066 0.00036
Br4 0.00336 -0.00003 0.00355
Br5 0.00108 0.00057 -0.00070
Br6 -0.00088 0.00026 -0.00108
Br7 -0.00047 -0.00107 0.00139
Br8 0.00040 -0.00073 0.00016

Cl8 moved by -0.00124 -0.00163 0.01486; energy -82653.076413
Na1 0.00071 -0.00043 0.00100
Na2 -0.00248 0.00455 0.00224
Al1 -0.00085 -0.00030 0.00120
Al2 -0.00067 -0.00485 0.00060
Al3 0.00082 0.00054 0.00066
Al4 -0.00160 0.00092 0.00385
Al5 -0.00132 0.00046 -0.00146
Al6 0.03276 -0.05390 0.13720
Ti1 -0.00138 -0.00075 -0.00045
Ti2 0.00162 -0.00200 -0.00108
Ti3 0.00047 -0.00405 -0.00411
Ti4 -0.00091 -0.00112 -0.00054
Ti5 0.00082 0.00229 -0.00129
Ti6 -0.00042 0.00108 -0.00238
Cl1 0.00050 0.00085 -0.00144
Cl2 0.00001 0.00105 -0.00015
Cl3 0.00119 0.00035 0.01547
Cl4 0.00074 -0.00011 0.00260
Cl5 0.00006 -0.00008 -0.00137
Cl6 0.00111 -0.00014 0.00130
Cl7 0.00155 0.00112 0.00020
Cl8 -0.03899 0.06042 -0.16397
Cl9 -0.00025 0.00128 0.00229
Cl10 -0.00006 -0.00166 -0.00138
Cl11 -0.00111 0.00132 0.00208
Cl12 0.00167 -0.00048 -0.00035
Cl13 -0.00175 0.00016 -0.00241
Cl14 0.00030 0.00191 0.00087
Cl15 -0.00044 0.00092 0.00084
Cl16 0.00002 0.00126 -0.00042
Cl17 0.00029 0.00034 0.00132
Cl18 -0.00100 -0.00001 0.00006
Cl19 -0.00027 0.00070 -0.00049
Cl20 -0.00047 0.00160 -0.00018
Cl21 0.00038 0.00002 0.00032
Cl22 -0.00317 -0.00025 -0.00292
Cl23 0.00168 -0.00825 0.00341
Cl24 0.00105 0.00101 -0.00075
Cl25 0.00007 -0.00337 0.00383
Cl26 -0.00042 0.00085 -0.00043
Cl27 0.00058 0.00112 -0.00016
Cl28 -0.00099 -0.00130 -0.00188
Cl29 0.00083 -0.00129 -0.00109
Cl30 0.00111 -0.00144 -0.00015
Cl31 0.00024 0.00044 0.00046
Cl32 0.00028 -0.00151 -0.00038
Cl33 -0.00344 0.00013 -0.00045
Cl34 0.00128 0.00018 0.00045
Cl35 0.00124 -0.00029 0.00025
Cl36 0.00744 0.00186 0.00204
Br1 0.00020 -0.00024 0.00032
Br2 -0.00206 0.00089 0.00182
Br3 -0.00006 -0.00060 0.00037
Br4 0.00294 -0.00031 0.00382
Br5 0.00111 0.00071 -0.00067
Br6 -0.00097 0.00020 -0.00105
Br7 -0.00028 -0.00129 0.00178
Br8 0.00025 -0.00053 0.00065

Cl8 moved by 0.00124 0.00163 -0.01486; energy -82653.076338
Na1 -0.00047 -0.00077 -0.00191
Na2 0.00313 -0.00327 -0.00260
Al1 -0.00006 0.00105 -0.00162
Al2 0.00167 0.00324 -0.00423
Al3 0.00103 -0.00059 -0.00135
Al4 -0.00049 -0.00162 0.00193
Al5 -0.00083 -0.00059 -0.00346
Al6 -0.03691 0.05691 -0.14769
Ti1 -0.00077 -0.00046 0.00371
Ti2 0.00027 0.00000 0.00082
Ti3 -0.00063 -0.00037 0.00050
Ti4 -0.00100 -0.00117 0.00131
Ti5 -0.00051 0.00107 0.00229
Ti6 0.00231 -0.00142 0.00471
Cl1 -0.00069 -0.00039 -0.00045
Cl2 -0.00057 0.00199 -0.00191
Cl3 -0.00056 -0.00026 -0.01708
Cl4 0.00122 -0.00072 0.00114
Cl5 0.00028 0.00039 -0.00072
Cl6 0.00041 -0.00077 0.00255
Cl7 0.00122 -0.00067 -0.00070
Cl8 0.04499 -0.06819 0.17475
Cl9 -0.00091 0.00004 0.00119
Cl10 -0.00016 -0.00171 -0.00049
Cl11 -0.00060 -0.00111 -0.00027
Cl12 0.00137 -0.00043 -0.00079
Cl13 -0.00139 -0.00056 -0.00139
Cl14 0.00021 0.00099 0.00054
Cl15 -0.00015 0.00056 0.00005
Cl16 -0.00061 0.00020 0.00023
Cl17 0.00003 0.00023 0.00192
Cl18 -0.00096 0.00033 0.00033
Cl19 -0.00026 0.00079 -0.00006
Cl20 -0.00071 0.00198 -0.00096
Cl21 0.00012 0.00106 0.00091
Cl22 -0.00254 -0.00093 -0.00470
Cl23 -0.00069 0.00981 -0.00208
Cl24 0.00175 -0.00028 0.00198
Cl25 -0.00182 0.00397 -0.00454
Cl26 -0.00027 0.00111 0.00077
Cl27 -0.00021 -0.00030 -0.00139
Cl28 -0.00080 -0.00041 -0.00090
Cl29 -0.00004 -0.00032 -0.00095
Cl30 0.00117 -0.00144 -0.00034
Cl31 -0.00003 0.00098 0.00061
Cl32 0.00056 -0.00063 -0.00058
Cl33 -0.00214 0.00105 -0.00163
Cl34 0.00075 0.00091 0.00102
Cl35 -0.00056 0.00140 0.00068
Cl36 -0.00737 0.00077 -0.00214
Br1 0.00002 -0.00065 0.00017
Br2 -0.00133 0.00081 0.00163
Br3 0.00002 -0.00077 0.00041
Br4 0.00359 0.00004 0.00327
Br5 0.00112 0.00073 -0.00073
Br6 -0.00025 0.00030 -0.00119
Br7 -0.00084 -0.00058 0.00038
Br8 0.00085 -0.00134 -0.00101

Cl9 moved by 0.01500 0.00000 0.00000; energy -82653.077257
Na1 0.00080 -0.00016 -0.00093
Na2 0.00036 0.00042 -0.00031
Al1 -0.00142 0.00230 -0.00030
Al2 0.00041 -0.00106 -0.00212
Al3 0.00084 0.00005 -0.00091
Al4 -0.00091 -0.00092 0.00283
Al5 -0.00131 0.00014 -0.00295
Al6 -0.00048 -0.00090 -0.00162
Ti1 -0.00137 -0.00130 0.00236
Ti2 0.00154 -0.00180 -0.00143
Ti3 0.05161 0.05818 0.04861
Ti4 -0.00148 -0.00111 0.00004
Ti5 0.00091 0.00341 0.00025
Ti6 0.00150 -0.00151 0.00138
Cl1 -0.00008 0.00027 -0.00086
Cl2 -0.00036 0.00186 -0.00155
Cl3 0.00027 0.00015 -0.00035
Cl4 0.00041 0.00026 0.00292
Cl5 0.00016 0.00011 -0.00094
Cl6 0.00095 -0.00068 0.00208
Cl7 0.00294 -0.00051 0.00472
Cl8 0.00127 -0.00155 0.00127
Cl9 -0.05310 -0.06407 -0.04970
Cl10 -0.00017 -0.00201 -0.00080
Cl11 -0.01067 0.00020 -0.00151
Cl12 0.00170 -0.00036 -0.00064
Cl13 -0.00137 -0.00074 -0.00148
Cl14 0.00035 0.00184 0.00073
Cl15 -0.00033 0.00079 0.00058
Cl16 -0.00030 0.00083 0.00004
Cl17 0.00128 -0.00020 -0.00021
Cl18 -0.00094 0.00013 0.00027
Cl19 -0.00018 0.00068 -0.00021
Cl20 0.00059 0.00202 -0.00022
Cl21 0.00022 0.00057 0.00082
Cl22 -0.00281 -0.00088 -0.00396
Cl23 0.00055 0.00083 0.00095
Cl24 0.00140 0.00040 0.00067
Cl25 -0.00104 0.00060 -0.00079
Cl26 -0.00025 0.00076 0.00052
Cl27 0.00033 0.00077 -0.00058
Cl28 -0.00085 -0.00069 -0.00131
Cl29 -0.00009 -0.00020 -0.00091
Cl30 0.00386 -0.00199 -0.00197
Cl31 0.00006 0.00086 0.00047
Cl32 0.00004 -0.00233 0.00000
Cl33 -0.00275 0.00078 -0.00116
Cl34 0.00103 0.00054 0.00090
Cl35 0.00020 0.00088 0.00056
Cl36 0.00017 0.00144 0.00001
Br1 0.00022 -0.00008 0.00024
Br2 -0.00204 0.00086 0.00172
Br3 0.00010 -0.00081 0.00066
Br4 0.00697 0.00423 0.00459
Br5 0.00214 0.00063 -0.00044
Br6 -0.00108 0.00018 -0.00113
Br7 -0.00044 -0.00112 0.00135
Br8 0.00062 -0.00102 -0.00035

Cl9 moved by -0.01500 0.00000 0.00000; energy -82653.077277
Na1 -0.00055 -0.00105 0.00001
Na2 0.00031 0.00085 -0.00013
Al1 0.00049 -0.00153 -0.00015
Al2 0.00058 -0.00053 -0.00151
Al3 0.00101 -0.00007 0.00020
Al4 -0.00117 0.00022 0.00292
Al5 -0.00085 -0.00026 -0.00197
Al6 -0.00022 -0.00062 -0.00014
Ti1 -0.00080 0.00008 0.00091
Ti2 0.00037 -0.00021 0.00116
Ti3 -0.05139 -0.06365 -0.05310
Ti4 -0.00050 -0.00117 0.00073
Ti5 -0.00059 -0.00003 0.00078
Ti6 0.00043 0.00116 0.00097
Cl1 -0.00009 0.00018 -0.00103
Cl2 -0.00019 0.00119 -0.00051
Cl3 0.00039 -0.00004 -0.00088
Cl4 0.00154 -0.00110 0.00082
Cl5 0.00017 0.00016 -0.00115
Cl6 0.00058 -0.00023 0.00177
Cl7 -0.00015 0.00089 -0.00520
Cl8 0.00121 -0.00170 0.00058
Cl9 0.05148 0.06661 0.05410
Cl10 -0.00003 -0.00135 -0.00105
Cl11 0.00900 -0.00005 0.00330
Cl12 0.00134 -0.00055 -0.00050
Cl13 -0.00176 0.00034 -0.00231
Cl14 0.00016 0.00107 0.00068
Cl15 -0.00026 0.00068 0.00031
Cl16 -0.00028 0.00063 -0.00024
Cl17 -0.00095 0.00078 0.00341
Cl18 -0.00103 0.00019 0.00012
Cl19 -0.00034 0.00081 -0.00034
Cl20 -0.00171 0.00158 -0.00090
Cl21 0.00029 0.00051 0.00041
Cl22 -0.00291 -0.00030 -0.00368
Cl23 0.00047 0.00066 0.00039
Cl24 0.00139 0.00032 0.00057
Cl25 -0.00072 0.00009 0.00002
Cl26 -0.00043 0.00119 -0.00017
Cl27 0.00004 0.00004 -0.00098
Cl28 -0.00093 -0.00102 -0.00146
Cl29 0.00086 -0.00140 -0.00113
Cl30 -0.00161 -0.00087 0.00154
Cl31 0.00015 0.00056 0.00061
Cl32 0.00078 0.00017 -0.00097
Cl33 -0.00283 0.00040 -0.00093
Cl34 0.00100 0.00055 0.00057
Cl35 0.00047 0.00023 0.00038
Cl36 -0.00007 0.00118 -0.00013
Br1 0.00000 -0.00080 0.00025
Br2 -0.00135 0.00084 0.00173
Br3 -0.00015 -0.00055 0.00011
Br4 -0.00047 -0.00460 0.00240
Br5 0.00014 0.00081 -0.00094
Br6 -0.00014 0.00032 -0.00112
Br7 -0.00068 -0.00075 0.00081
Br8 0.00048 -0.00085 -0.00002

Cl9 moved by -0.00052 0.01499 0.00000; energy -82653.076699
Na1 0.00102 0.00010 -0.00125
Na2 0.00033 0.00020 -0.00039
Al1 -0.00116 0.00316 -0.00075
Al2 0.00043 -0.00133 -0.00235
Al3 0.00082 0.00003 -0.00128
Al4 -0.00070 -0.00150 0.00288
Al5 -0.00130 0.00036 -0.00338
Al6 -0.00060 -0.00088 -0.00209
Ti1 -0.00163 -0.00202 0.00281
Ti2 0.00166 -0.00232 -0.00209
Ti3 0.05718 0.12174 0.08624
Ti4 -0.00064 -0.00031 -0.00067
Ti5 0.00097 0.00580 0.00115
Ti6 0.00174 -0.00307 0.00141
Cl1 -0.00011 0.00033 -0.00080
Cl2 -0.00042 0.00209 -0.00192
Cl3 0.00024 0.00022 -0.00017
Cl4 0.00038 0.00291 0.00507
Cl5 0.00017 0.00012 -0.00087
Cl6 0.00093 -0.00084 0.00230
Cl7 0.00305 -0.00932 0.00634
Cl8 0.00134 -0.00160 0.00154
Cl9 -0.06236 -0.13042 -0.09280
Cl10 -0.00025 -0.00219 -0.00064
Cl11 -0.00541 0.00725 0.00479
Cl12 0.00187 -0.00026 -0.00068
Cl13 -0.00121 -0.00105 -0.00138
Cl14 0.00045 0.00220 0.00075
Cl15 -0.00052 0.00109 0.00111
Cl16 -0.00033 0.00093 0.00017
Cl17 0.00078 -0.00108 0.00064
Cl18 -0.00095 0.00007 0.00033
Cl19 -0.00019 0.00061 -0.00011
Cl20 0.00053 0.00200 -0.00017
Cl21 0.00020 0.00059 0.00097
Cl22 -0.00261 -0.00056 -0.00599
Cl23 0.00058 0.00086 0.00104
Cl24 0.00138 0.00045 0.00070
Cl25 -0.00118 0.00086 -0.00120
Cl26 -0.00017 0.00055 0.00082
Cl27 0.00057 0.00123 -0.00027
Cl28 -0.00083 -0.00056 -0.00127
Cl29 -0.00056 0.00097 -0.00095
Cl30 -0.00080 -0.00147 0.00017
Cl31 -0.00004 0.00104 0.00034
Cl32 -0.00033 -0.00353 -0.00008
Cl33 -0.00237 0.00073 -0.00131
Cl34 0.00101 0.00052 0.00106
Cl35 0.00005 0.00120 0.00062
Cl36 0.00026 0.00153 0.00008
Br1 0.00035 0.00030 0.00024
Br2 -0.00213 0.00085 0.00169
Br3 0.00018 -0.00090 0.00082
Br4 0.01010 0.00446 -0.00013
Br5 0.00116 -0.00008 -0.00076
Br6 -0.00117 0.00020 -0.00126
Br7 -0.00045 -0.00117 0.00129
Br8 0.00065 -0.00106 -0.00040

Cl9 moved by 0.00052 -0.01499 0.00000; energy -82653.076658
Na1 -0.00079 -0.00130 0.00034
Na2 0.00033 0.00107 -0.00005
Al1 0.00025 -0.00241 0.00029
Al2 0.00056 -0.00027 -0.00128
Al3 0.00104 -0.00005 0.00059
Al4 -0.00139 0.00080 0.00287
Al5 -0.00085 -0.00048 -0.00154
Al6 -0.00010 -0.00064 0.00033
Ti1 -0.00054 0.00079 0.00045
Ti2 0.00025 0.00031 0.00182
Ti3 -0.06070 -0.13030 -0.09477
Ti4 -0.00128 -0.00191 0.00143
Ti5 -0.00067 -0.00245 -0.00007
Ti6 0.00019 0.00270 0.00094
Cl1 -0.00005 0.00013 -0.00109
Cl2 -0.00014 0.00096 -0.00013
Cl3 0.00042 -0.00011 -0.00107
Cl4 0.00157 -0.00363 -0.00122
Cl5 0.00017 0.00016 -0.00123
Cl6 0.00059 -0.00006 0.00155
Cl7 -0.00026 0.00991 -0.00687
Cl8 0.00113 -0.00164 0.00030
Cl9 0.06457 0.13582 0.10125
Cl10 0.00005 -0.00116 -0.00121
Cl11 0.00372 -0.00721 -0.00312
Cl12 0.00117 -0.00065 -0.00046
Cl13 -0.00192 0.00065 -0.00241
Cl14 0.00006 0.00071 0.00066
Cl15 -0.00006 0.00038 -0.00023
Cl16 -0.00025 0.00053 -0.00037
Cl17 -0.00047 0.00165 0.00263
Cl18 -0.00102 0.00024 0.00006
Cl19 -0.00033 0.00088 -0.00044
Cl20 -0.00169 0.00157 -0.00095
Cl21 0.00030 0.00049 0.00026
Cl22 -0.00310 -0.00065 -0.00164
Cl23 0.00043 0.00063 0.00029
Cl24 0.00141 0.00027 0.00054
Cl25 -0.00058 -0.00017 0.00042
Cl26 -0.00051 0.00140 -0.00048
Cl27 -0.00019 -0.00041 -0.00128
Cl28 -0.00095 -0.00115 -0.00150
Cl29 0.00133 -0.00251 -0.00110
Cl30 0.00308 -0.00141 -0.00066
Cl31 0.00025 0.00038 0.00074
Cl32 0.00116 0.00138 -0.00091
Cl33 -0.00321 0.00046 -0.00078
Cl34 0.00102 0.00057 0.00041
Cl35 0.00062 -0.00009 0.00032
Cl36 -0.00016 0.00109 -0.00019
Br1 -0.00012 -0.00118 0.00025
Br2 -0.00127 0.00085 0.00176
Br3 -0.00022 -0.00047 -0.00004
Br4 -0.00365 -0.00478 0.00725
Br5 0.00106 0.00148 -0.00065
Br6 -0.00003 0.00030 -0.00099
Br7 -0.00069 -0.00068 0.00085
Br8 0.00045 -0.00081 0.00003

Cl9 moved by -0.00124 -0.00163 0.01486; energy -82653.077161
Na1 0.00059 -0.00015 -0.00141
Na2 0.00034 0.00037 -0.00035
Al1 -0.00018 0.00091 -0.00104
Al2 0.00042 -0.00117 -0.00229
Al3 0.00088 0.00009 -0.00122
Al4 -0.00078 -0.00097 0.00288
Al5 -0.00122 0.00027 -0.00359
Al6 -0.00050 -0.00098 -0.00192
Ti1 -0.00144 -0.00138 0.00245
Ti2 0.00144 -0.00173 -0.00143
Ti3 0.03834 0.06880 0.07503
Ti4 -0.00062 -0.00089 -0.00017
Ti5 0.00116 0.00355 -0.00059
Ti6 0.00132 -0.00172 0.00163
Cl1 -0.00010 0.00029 -0.00081
Cl2 -0.00036 0.00188 -0.00159
Cl3 0.00024 0.00019 -0.00023
Cl4 0.00058 0.00143 0.00357
Cl5 0.00016 0.00009 -0.00089
Cl6 0.00065 -0.00074 0.00252
Cl7 0.00419 0.00210 0.00567
Cl8 0.00129 -0.00154 0.00140
Cl9 -0.03990 -0.07603 -0.08048
Cl10 -0.00015 -0.00175 -0.00055
Cl11 -0.00512 0.00436 0.00225
Cl12 0.00173 -0.00032 -0.00066
Cl13 -0.00150 -0.00054 -0.00168
Cl14 0.00035 0.00182 0.00073
Cl15 -0.00053 0.00099 0.00094
Cl16 -0.00032 0.00087 0.00013
Cl17 -0.00142 -0.00060 0.00366
Cl18 -0.00098 0.00007 0.00034
Cl19 -0.00023 0.00064 0.00001
Cl20 -0.00025 0.00177 -0.00042
Cl21 0.00020 0.00059 0.00095
Cl22 -0.00292 -0.00132 -0.00313
Cl23 0.00055 0.00090 0.00103
Cl24 0.00138 0.00039 0.00071
Cl25 -0.00107 0.00067 -0.00091
Cl26 -0.00020 0.00067 0.00065
Cl27 0.00034 0.00080 -0.00058
Cl28 -0.00086 -0.00071 -0.00132
Cl29 -0.00014 -0.00051 -0.00070
Cl30 -0.00125 -0.00115 0.00045
Cl31 0.00001 0.00089 0.00040
Cl32 0.00035 -0.00267 0.00263
Cl33 -0.00259 0.00081 -0.00123
Cl34 0.00099 0.00059 0.00111
Cl35 0.00015 0.00094 0.00056
Cl36 0.00020 0.00149 0.00005
Br1 0.00025 -0.00003 0.00024
Br2 -0.00199 0.00084 0.00170
Br3 0.00013 -0.00086 0.00071
Br4 0.00770 -0.00038 -0.00463
Br5 0.00161 0.00012 -0.00049
Br6 -0.00125 0.00025 -0.00139
Br7 -0.00036 -0.00126 0.00159
Br8 0.00063 -0.00105 -0.00037

Cl9 moved by 0.00124 0.00163 -0.01486; energy -82653.077110
Na1 -0.00035 -0.00106 0.00048
Na2 0.00032 0.00090 -0.00010
Al1 -0.00072 -0.00018 0.00056
Al2 0.00056 -0.00043 -0.00134
Al3 0.00097 -0.00011 0.00050
Al4 -0.00129 0.00028 0.00286
Al5 -0.00094 -0.00039 -0.00136
Al6 -0.00020 -0.00053 0.00014
Ti1 -0.00073 0.00016 0.00082
Ti2 0.00047 -0.00028 0.00116
Ti3 -0.03974 -0.07543 -0.07907
Ti4 -0.00130 -0.00141 0.00097
Ti5 -0.00084 -0.00015 0.00160
Ti6 0.00057 0.00140 0.00074
Cl1 -0.00007 0.00017 -0.00107
Cl2 -0.00020 0.00117 -0.00048
Cl3 0.00042 -0.00008 -0.00100
Cl4 0.00137 -0.00222 0.00019
Cl5 0.00017 0.00018 -0.00120
Cl6 0.00088 -0.00017 0.00135
Cl7 -0.00150 -0.00179 -0.00626
Cl8 0.00119 -0.00171 0.00045
Cl9 0.04007 0.07964 0.08432
Cl10 -0.00005 -0.00160 -0.00129
Cl11 0.00338 -0.00418 -0.00047
Cl12 0.00130 -0.00059 -0.00049
Cl13 -0.00164 0.00014 -0.00210
Cl14 0.00016 0.00108 0.00068
Cl15 -0.00007 0.00049 -0.00005
Cl16 -0.00026 0.00059 -0.00032
Cl17 0.00177 0.00121 -0.00047
Cl18 -0.00099 0.00024 0.00006
Cl19 -0.00030 0.00085 -0.00055
Cl20 -0.00093 0.00182 -0.00074
Cl21 0.00030 0.00049 0.00029
Cl22 -0.00279 0.00011 -0.00449
Cl23 0.00046 0.00060 0.00031
Cl24 0.00141 0.00032 0.00054
Cl25 -0.00069 0.00002 0.00015
Cl26 -0.00047 0.00127 -0.00030
Cl27 0.00002 0.00000 -0.00099
Cl28 -0.00092 -0.00100 -0.00145
Cl29 0.00093 -0.00110 -0.00135
Cl30 0.00348 -0.00171 -0.00093
Cl31 0.00020 0.00053 0.00069
Cl32 0.00050 0.00048 -0.00343
Cl33 -0.00298 0.00038 -0.00086
Cl34 0.00104 0.00051 0.00036
Cl35 0.00051 0.00017 0.00038
Cl36 -0.00010 0.00113 -0.00017
Br1 -0.00002 -0.00085 0.00025
Br2 -0.00140 0.00086 0.00174
Br3 -0.00017 -0.00051 0.00006
Br4 -0.00122 0.00014 0.01177
Br5 0.00063 0.00132 -0.00091
Br6 0.00003 0.00025 -0.00086
Br7 -0.00076 -0.00061 0.00058
Br8 0.00048 -0.00083 -0.00001

Cl10 moved by 0.01500 0.00000 0.00000; energy -82653.077036
Na1 0.00335 -0.00324 -0.00040
Na2 0.00027 0.00004 -0.00011
Al1 0.06422 0.04858 0.06033
Al2 0.00218 -0.00043 -0.00166
Al3 0.00009 -0.00043 -0.00001
Al4 -0.00081 -0.00065 0.00303
Al5 0.00197 -0.00288 0.00278
Al6 -0.00253 -0.00196 -0.00179
Ti1 -0.00131 -0.00051 0.00113
Ti2 0.00088 -0.00120 -0.00027
Ti3 -0.00115 -0.00197 -0.00055
Ti4 -0.00114 -0.00132 0.00000
Ti5 -0.00032 0.00247 -0.00058
Ti6 0.00098 -0.00042 0.00121
Cl1 -0.00122 0.00058 -0.00094
Cl2 -0.00014 0.00138 -0.00073
Cl3 0.00059 0.00020 -0.00047
Cl4 0.00095 -0.00038 0.00196
Cl5 0.00030 0.00041 -0.00105
Cl6 0.00918 0.00965 -0.00097
Cl7 0.00160 0.00031 -0.00110
Cl8 0.00291 -0.00066 0.00122
Cl9 -0.00065 0.00050 0.00167
Cl10 -0.08328 -0.05576 -0.07032
Cl11 0.00006 -0.00018 -0.00034
Cl12 0.00166 -0.00045 -0.00055
Cl13 0.00361 0.00113 0.00751
Cl14 0.00030 0.00159 0.00072
Cl15 -0.00034 0.00080 0.00054
Cl16 -0.00053 0.00073 -0.00005
Cl17 -0.00401 -0.00045 0.00081
Cl18 -0.00074 0.00100 -0.00026
Cl19 -0.00234 0.00067 -0.00038
Cl20 -0.00058 0.00176 -0.00042
Cl21 0.00043 0.00046 0.00046
Cl22 -0.00297 -0.00046 -0.00343
Cl23 0.00291 0.00121 0.00173
Cl24 0.00123 0.00045 0.00047
Cl25 -0.00091 0.00042 -0.00051
Cl26 0.00019 0.00099 0.00011
Cl27 0.00023 0.00046 -0.00074
Cl28 -0.00094 -0.00072 -0.00144
Cl29 0.00029 -0.00067 -0.00096
Cl30 0.00131 -0.00143 -0.00020
Cl31 0.00000 0.00083 0.00048
Cl32 0.00025 -0.00149 -0.00047
Cl33 -0.00274 0.00063 -0.00107
Cl34 0.00097 0.00040 -0.00028
Cl35 0.00019 0.00067 0.00041
Cl36 0.00198 0.00059 -0.00057
Br1 0.00011 -0.00046 0.00025
Br2 -0.00164 0.00085 0.00173
Br3 -0.00001 -0.00067 0.00041
Br4 0.00395 0.00026 0.00316
Br5 0.00116 0.00083 -0.00066
Br6 -0.00025 0.00028 -0.00112
Br7 -0.00032 -0.00150 0.00222
Br8 0.00051 -0.00085 -0.00003

Cl10 moved by -0.01500 0.00000 0.00000; energy -82653.077044
Na1 -0.00333 0.00233 -0.00053
Na2 0.00039 0.00124 -0.00033
Al1 -0.06393 -0.04555 -0.05803
Al2 -0.00119 -0.00117 -0.00198
Al3 0.00177 0.00041 -0.00069
Al4 -0.00127 -0.00004 0.00272
Al5 -0.00408 0.00277 -0.00769
Al6 0.00186 0.00046 0.00004
Ti1 -0.00086 -0.00071 0.00214
Ti2 0.00102 -0.00080 0.00002
Ti3 0.00096 -0.00241 -0.00305
Ti4 -0.00077 -0.00097 0.00079
Ti5 0.00063 0.00088 0.00160
Ti6 0.00092 0.00008 0.00115
Cl1 0.00107 -0.00010 -0.00093
Cl2 -0.00042 0.00167 -0.00133
Cl3 0.00006 -0.00009 -0.00077
Cl4 0.00101 -0.00046 0.00178
Cl5 0.00003 -0.00013 -0.00104
Cl6 -0.00748 -0.01036 0.00481
Cl7 0.00117 0.00012 0.00064
Cl8 -0.00050 -0.00263 0.00062
Cl9 -0.00051 0.00081 0.00181
Cl10 0.08192 0.04980 0.06571
Cl11 -0.00177 0.00035 0.00212
Cl12 0.00138 -0.00046 -0.00059
Cl13 -0.00673 -0.00151 -0.01117
Cl14 0.00021 0.00131 0.00068
Cl15 -0.00025 0.00067 0.00035
Cl16 -0.00005 0.00072 -0.00015
Cl17 0.00431 0.00090 0.00234
Cl18 -0.00123 -0.00068 0.00065
Cl19 0.00181 0.00080 -0.00015
Cl20 -0.00061 0.00183 -0.00074
Cl21 0.00007 0.00062 0.00077
Cl22 -0.00275 -0.00073 -0.00419
Cl23 -0.00197 0.00028 -0.00043
Cl24 0.00155 0.00027 0.00077
Cl25 -0.00085 0.00027 -0.00025
Cl26 -0.00087 0.00096 0.00023
Cl27 0.00014 0.00034 -0.00082
Cl28 -0.00084 -0.00100 -0.00133
Cl29 0.00050 -0.00094 -0.00108
Cl30 0.00098 -0.00145 -0.00029
Cl31 0.00021 0.00058 0.00061
Cl32 0.00059 -0.00065 -0.00049
Cl33 -0.00284 0.00056 -0.00102
Cl34 0.00106 0.00069 0.00175
Cl35 0.00048 0.00045 0.00053
Cl36 -0.00184 0.00200 0.00042
Br1 0.00011 -0.00043 0.00024
Br2 -0.00175 0.00085 0.00172
Br3 -0.00003 -0.00069 0.00036
Br4 0.00257 -0.00053 0.00393
Br5 0.00107 0.00061 -0.00074
Br6 -0.00096 0.00022 -0.00112
Br7 -0.00081 -0.00036 -0.00005
Br8 0.00059 -0.00102 -0.00034

Cl10 moved by -0.00052 0.01499 0.00000; energy -82653.076972
Na1 -0.00431 0.00926 0.00132
Na2 0.00006 -0.00032 -0.00013
Al1 0.04722 0.06266 0.05772
Al2 0.00189 -0.00236 -0.00228
Al3 0.00044 -0.00099 0.00046
Al4 -0.00084 -0.00232 0.00295
Al5 -0.00229 -0.00082 0.00087
Al6 -0.00025 0.00002 -0.00174
Ti1 -0.00106 -0.00092 0.00143
Ti2 0.00096 -0.00152 -0.00025
Ti3 -0.00060 0.00023 -0.00220
Ti4 -0.00122 -0.00053 -0.00029
Ti5 -0.00025 0.00286 -0.00038
Ti6 0.00152 -0.00131 0.00105
Cl1 -0.00088 0.00425 0.00127
Cl2 -0.00029 0.00153 -0.00102
Cl3 0.00011 0.00013 -0.00027
Cl4 0.00093 -0.00034 0.00203
Cl5 0.00032 0.00077 -0.00109
Cl6 0.00763 0.00357 0.00073
Cl7 0.00131 -0.00028 0.00049
Cl8 0.00228 -0.00101 0.00110
Cl9 -0.00091 0.00013 0.00158
Cl10 -0.05072 -0.09200 -0.07021
Cl11 0.00030 -0.00098 0.00000
Cl12 0.00150 -0.00045 -0.00055
Cl13 -0.00277 -0.00346 -0.00397
Cl14 0.00035 0.00178 0.00074
Cl15 -0.00035 0.00079 0.00056
Cl16 -0.00059 0.00113 0.00026
Cl17 0.00162 0.01162 0.01338
Cl18 -0.00049 0.00069 -0.00002
Cl19 0.00048 0.00396 -0.00280
Cl20 -0.00037 0.00143 0.00002
Cl21 0.00031 0.00058 0.00037
Cl22 -0.00295 -0.00051 -0.00355
Cl23 0.00078 -0.00029 0.00068
Cl24 0.00142 0.00082 0.00021
Cl25 -0.00096 0.00060 -0.00078
Cl26 -0.00035 0.00141 -0.00021
Cl27 0.00036 0.00070 -0.00058
Cl28 -0.00075 -0.00019 -0.00122
Cl29 -0.00019 -0.00018 -0.00081
Cl30 0.00132 -0.00145 -0.00023
Cl31 -0.00009 0.00130 0.00031
Cl32 0.00018 -0.00175 -0.00051
Cl33 -0.00284 0.00058 -0.00100
Cl34 0.00132 0.00010 -0.00013
Cl35 0.00003 0.00149 0.00055
Cl36 -0.00108 0.00166 0.00025
Br1 0.00017 -0.00027 0.00026
Br2 -0.00171 0.00085 0.00173
Br3 -0.00009 -0.00060 0.00030
Br4 0.00320 -0.00024 0.00362
Br5 0.00104 0.00044 -0.00072
Br6 -0.00025 0.00027 -0.00112
Br7 -0.00018 -0.00175 0.00178
Br8 0.00050 -0.00083 -0.00002

Cl10 moved by 0.00052 -0.01499 0.00000; energy -82653.077028
Na1 0.00410 -0.01003 -0.00222
Na2 0.00061 0.00160 -0.00031
Al1 -0.04620 -0.06132 -0.05601
Al2 -0.00094 0.00078 -0.00134
Al3 0.00141 0.00098 -0.00117
Al4 -0.00125 0.00164 0.00280
Al5 0.00015 0.00073 -0.00583
Al6 -0.00043 -0.00157 0.00000
Ti1 -0.00110 -0.00030 0.00184
Ti2 0.00094 -0.00047 0.00002
Ti3 0.00044 -0.00461 -0.00138
Ti4 -0.00070 -0.00174 0.00107
Ti5 0.00056 0.00050 0.00140
Ti6 0.00040 0.00097 0.00131
Cl1 0.00074 -0.00395 -0.00326
Cl2 -0.00027 0.00152 -0.00104
Cl3 0.00054 -0.00002 -0.00097
Cl4 0.00103 -0.00050 0.00170
Cl5 0.00001 -0.00050 -0.00100
Cl6 -0.00602 -0.00449 0.00314
Cl7 0.00146 0.00071 -0.00099
Cl8 0.00015 -0.00225 0.00074
Cl9 -0.00026 0.00117 0.00189
Cl10 0.04895 0.08749 0.06613
Cl11 -0.00202 0.00117 0.00177
Cl12 0.00154 -0.00046 -0.00059
Cl13 -0.00044 0.00305 0.00010
Cl14 0.00016 0.00112 0.00066
Cl15 -0.00024 0.00068 0.00033
Cl16 0.00001 0.00032 -0.00046
Cl17 -0.00128 -0.01083 -0.00987
Cl18 -0.00149 -0.00038 0.00042
Cl19 -0.00101 -0.00239 0.00220
Cl20 -0.00081 0.00215 -0.00117
Cl21 0.00019 0.00050 0.00086
Cl22 -0.00276 -0.00068 -0.00408
Cl23 0.00025 0.00180 0.00066
Cl24 0.00137 -0.00011 0.00103
Cl25 -0.00079 0.00008 0.00001
Cl26 -0.00032 0.00053 0.00056
Cl27 0.00001 0.00011 -0.00097
Cl28 -0.00103 -0.00153 -0.00155
Cl29 0.00098 -0.00143 -0.00123
Cl30 0.00096 -0.00143 -0.00027
Cl31 0.00031 0.00011 0.00077
Cl32 0.00066 -0.00040 -0.00045
Cl33 -0.00274 0.00061 -0.00109
Cl34 0.00071 0.00099 0.00161
Cl35 0.00064 -0.00039 0.00039
Cl36 0.00120 0.00096 -0.00037
Br1 0.00005 -0.00062 0.00023
Br2 -0.00168 0.00085 0.00171
Br3 0.00004 -0.00076 0.00047
Br4 0.00332 -0.00003 0.00347
Br5 0.00120 0.00099 -0.00068
Br6 -0.00097 0.00023 -0.00112
Br7 -0.00095 -0.00012 0.00040
Br8 0.00060 -0.00104 -0.00035

Cl10 moved by -0.00124 -0.00163 0.01486; energy -82653.077083
Na1 -0.00013 0.00075 0.00184
Na2 0.00026 0.00012 0.00019
Al1 0.04756 0.04645 0.06780
Al2 0.00135 -0.00196 -0.00161
Al3 0.00108 -0.00004 0.00021
Al4 -0.00119 -0.00069 0.00381
Al5 0.00138 0.00124 -0.00202
Al6 -0.00048 -0.00144 -0.00096
Ti1 -0.00115 -0.00050 0.00047
Ti2 0.00085 -0.00123 -0.00092
Ti3 0.00142 -0.00348 -0.00237
Ti4 -0.00108 -0.00123 -0.00095
Ti5 -0.00042 0.00287 -0.00172
Ti6 0.00147 -0.00070 0.00117
Cl1 -0.00069 0.00228 -0.00025
Cl2 -0.00008 0.00121 -0.00045
Cl3 0.00016 0.00026 -0.00039
Cl4 0.00082 -0.00022 0.00230
Cl5 0.00014 0.00020 -0.00114
Cl6 -0.00154 -0.00170 -0.00104
Cl7 0.00122 0.00027 -0.00072
Cl8 0.00149 -0.00129 0.00053
Cl9 -0.00042 0.00101 0.00217
Cl10 -0.05598 -0.05826 -0.08797
Cl11 -0.00309 0.00018 0.00404
Cl12 0.00155 -0.00048 -0.00051
Cl13 0.00693 0.00115 0.00440
Cl14 0.00030 0.00158 0.00075
Cl15 -0.00050 0.00099 0.00099
Cl16 -0.00047 0.00097 0.00010
Cl17 0.00117 0.01057 0.00475
Cl18 -0.00131 0.00005 0.00006
Cl19 -0.00106 -0.00204 0.00079
Cl20 -0.00042 0.00152 0.00001
Cl21 0.00030 0.00042 0.00050
Cl22 -0.00319 -0.00020 -0.00272
Cl23 0.00153 0.00082 0.00101
Cl24 0.00143 0.00073 0.00008
Cl25 -0.00097 0.00051 -0.00074
Cl26 -0.00046 0.00103 -0.00026
Cl27 0.00025 0.00049 -0.00071
Cl28 -0.00096 -0.00077 -0.00170
Cl29 -0.00001 -0.00041 -0.00087
Cl30 0.00126 -0.00142 -0.00015
Cl31 0.00005 0.00095 0.00026
Cl32 0.00016 -0.00172 -0.00044
Cl33 -0.00285 0.00055 -0.00099
Cl34 0.00080 0.00046 0.00074
Cl35 0.00033 0.00053 0.00022
Cl36 -0.00074 0.00183 0.00013
Br1 0.00012 -0.00045 0.00027
Br2 -0.00160 0.00085 0.00174
Br3 0.00011 -0.00080 0.00070
Br4 0.00317 -0.00019 0.00365
Br5 0.00114 0.00079 -0.00063
Br6 -0.00005 0.00029 -0.00110
Br7 0.00061 -0.00199 0.00733
Br8 0.00039 -0.00070 0.00027

Cl10 moved by 0.00124 0.00163 -0.01486; energy -82653.077107
Na1 0.00039 -0.00200 -0.00279
Na2 0.00040 0.00115 -0.00064
Al1 -0.04638 -0.04373 -0.06728
Al2 -0.00039 0.00038 -0.00202
Al3 0.00078 0.00003 -0.00092
Al4 -0.00088 -0.00001 0.00193
Al5 -0.00356 -0.00136 -0.00295
Al6 -0.00021 -0.00007 -0.00081
Ti1 -0.00101 -0.00071 0.00281
Ti2 0.00105 -0.00076 0.00069
Ti3 -0.00159 -0.00092 -0.00118
Ti4 -0.00083 -0.00105 0.00174
Ti5 0.00073 0.00046 0.00276
Ti6 0.00044 0.00036 0.00119
Cl1 0.00054 -0.00186 -0.00163
Cl2 -0.00048 0.00184 -0.00161
Cl3 0.00049 -0.00015 -0.00084
Cl4 0.00114 -0.00062 0.00143
Cl5 0.00019 0.00007 -0.00095
Cl6 0.00301 0.00073 0.00494
Cl7 0.00156 0.00016 0.00022
Cl8 0.00099 -0.00196 0.00133
Cl9 -0.00075 0.00030 0.00130
Cl10 0.05363 0.05297 0.08526
Cl11 0.00133 -0.00003 -0.00215
Cl12 0.00149 -0.00043 -0.00063
Cl13 -0.00993 -0.00152 -0.00812
Cl14 0.00021 0.00132 0.00065
Cl15 -0.00009 0.00048 -0.00009
Cl16 -0.00011 0.00048 -0.00030
Cl17 -0.00084 -0.00991 -0.00154
Cl18 -0.00066 0.00026 0.00034
Cl19 0.00054 0.00359 -0.00134
Cl20 -0.00077 0.00207 -0.00116
Cl21 0.00020 0.00066 0.00073
Cl22 -0.00252 -0.00099 -0.00492
Cl23 -0.00054 0.00067 0.00033
Cl24 0.00136 -0.00002 0.00116
Cl25 -0.00078 0.00018 -0.00002
Cl26 -0.00022 0.00091 0.00061
Cl27 0.00012 0.00031 -0.00085
Cl28 -0.00083 -0.00094 -0.00107
Cl29 0.00079 -0.00119 -0.00117
Cl30 0.00103 -0.00146 -0.00034
Cl31 0.00016 0.00046 0.00082
Cl32 0.00069 -0.00041 -0.00052
Cl33 -0.00273 0.00064 -0.00110
Cl34 0.00123 0.00064 0.00074
Cl35 0.00033 0.00059 0.00072
Cl36 0.00086 0.00078 -0.00024
Br1 0.00010 -0.00044 0.00022
Br2 -0.00179 0.00085 0.00171
Br3 -0.00015 -0.00056 0.00007
Br4 0.00335 -0.00007 0.00343
Br5 0.00109 0.00065 -0.00077
Br6 -0.00118 0.00021 -0.00114
Br7 -0.00177 0.00014 -0.00544
Br8 0.00071 -0.00117 -0.00065

Cl11 moved by 0.01500 0.00000 0.00000; energy -82653.076642
Na1 0.00150 -0.00068 -0.00120
Na2 0.00072 0.00112 0.00044
Al1 -0.00384 -0.00308 0.00176
Al2 0.00020 -0.00078 -0.00112
Al3 0.00063 0.00053 -0.00064
Al4 -0.00241 0.00144 0.00361
Al5 -0.00129 -0.00012 -0.00214
Al6 -0.00047 -0.00170 -0.00014
Ti1 -0.00208 -0.00039 0.00066
Ti2 0.00090 -0.00052 0.00050
Ti3 0.12596 -0.10058 -0.03869
Ti4 -0.00195 -0.00101 0.00083
Ti5 0.00105 0.00027 0.00085
Ti6 0.00161 0.00192 0.00122
Cl1 0.00009 0.00021 -0.00118
Cl2 0.00057 0.00098 0.00001
Cl3 0.00038 0.00012 -0.00083
Cl4 0.00120 -0.00075 0.00142
Cl5 0.00014 -0.00021 -0.00108
Cl6 0.00106 -0.00012 0.00164
Cl7 0.00420 -0.00421 0.00796
Cl8 0.00115 -0.00112 0.00073
Cl9 -0.01032 -0.00425 -0.00388
Cl10 0.00080 -0.00048 -0.00296
Cl11 -0.13417 0.10772 0.04270
Cl12 0.00221 -0.00024 -0.00065
Cl13 0.00396 0.00107 -0.00284
Cl14 0.00019 0.00120 0.00070
Cl15 -0.00017 0.00054 0.00009
Cl16 -0.00020 0.00062 -0.00036
Cl17 0.00000 0.00180 0.00145
Cl18 -0.00085 0.00015 0.00019
Cl19 -0.00019 0.00083 -0.00042
Cl20 -0.00068 0.00163 -0.00051
Cl21 0.00030 0.00045 0.00058
Cl22 -0.00330 0.00009 -0.00370
Cl23 0.00055 0.00130 0.00087
Cl24 0.00172 0.00043 0.00017
Cl25 -0.00092 0.00003 -0.00013
Cl26 -0.00019 0.00062 0.00057
Cl27 -0.00025 -0.00043 -0.00138
Cl28 -0.00099 -0.00148 -0.00190
Cl29 0.00077 -0.00136 -0.00115
Cl30 0.00196 -0.00154 -0.00034
Cl31 0.00054 0.00020 0.00075
Cl32 0.00059 -0.00044 -0.00069
Cl33 -0.00329 0.00025 -0.00072
Cl34 0.00107 0.00052 0.00058
Cl35 0.00197 -0.00263 -0.00093
Cl36 0.00013 0.00143 -0.00017
Br1 0.00010 -0.00053 0.00024
Br2 -0.00168 0.00084 0.00173
Br3 -0.00010 -0.00060 0.00021
Br4 0.01145 0.00127 -0.00116
Br5 0.00106 0.00090 -0.00103
Br6 -0.00117 0.00027 -0.00127
Br7 -0.00076 -0.00067 0.00069
Br8 0.00050 -0.00080 -0.00005

Cl11 moved by -0.01500 0.00000 0.00000; energy -82653.076647
Na1 -0.00126 -0.00051 0.00029
Na2 -0.00005 0.00014 -0.00089
Al1 0.00291 0.00379 -0.00215
Al2 0.00078 -0.00082 -0.00251
Al3 0.00122 -0.00055 -0.00007
Al4 0.00032 -0.00213 0.00214
Al5 -0.00086 0.00000 -0.00277
Al6 -0.00025 0.00022 -0.00166
Ti1 -0.00009 -0.00082 0.00258
Ti2 0.00100 -0.00149 -0.00074
Ti3 -0.13054 0.10192 0.03724
Ti4 0.00003 -0.00128 -0.00006
Ti5 -0.00075 0.00311 0.00018
Ti6 0.00030 -0.00229 0.00114
Cl1 -0.00026 0.00025 -0.00071
Cl2 -0.00110 0.00204 -0.00204
Cl3 0.00028 -0.00001 -0.00039
Cl4 0.00076 -0.00008 0.00232
Cl5 0.00019 0.00050 -0.00101
Cl6 0.00046 -0.00079 0.00221
Cl7 -0.00145 0.00467 -0.00852
Cl8 0.00134 -0.00214 0.00114
Cl9 0.00934 0.00557 0.00742
Cl10 -0.00102 -0.00286 0.00108
Cl11 0.13666 -0.11334 -0.04309
Cl12 0.00083 -0.00067 -0.00049
Cl13 -0.00690 -0.00141 -0.00100
Cl14 0.00032 0.00170 0.00071
Cl15 -0.00042 0.00094 0.00080
Cl16 -0.00038 0.00084 0.00016
Cl17 0.00031 -0.00121 0.00179
Cl18 -0.00111 0.00017 0.00020
Cl19 -0.00034 0.00066 -0.00013
Cl20 -0.00050 0.00194 -0.00063
Cl21 0.00020 0.00063 0.00065
Cl22 -0.00240 -0.00129 -0.00396
Cl23 0.00047 0.00018 0.00047
Cl24 0.00107 0.00029 0.00107
Cl25 -0.00084 0.00067 -0.00064
Cl26 -0.00049 0.00133 -0.00023
Cl27 0.00063 0.00126 -0.00018
Cl28 -0.00079 -0.00024 -0.00088
Cl29 0.00001 -0.00023 -0.00089
Cl30 0.00032 -0.00134 -0.00015
Cl31 -0.00032 0.00121 0.00033
Cl32 0.00024 -0.00172 -0.00027
Cl33 -0.00228 0.00095 -0.00137
Cl34 0.00096 0.00057 0.00089
Cl35 -0.00130 0.00371 0.00184
Cl36 -0.00003 0.00118 0.00006
Br1 0.00013 -0.00035 0.00025
Br2 -0.00170 0.00086 0.00172
Br3 0.00005 -0.00076 0.00055
Br4 -0.00510 -0.00148 0.00834
Br5 0.00118 0.00056 -0.00037
Br6 -0.00003 0.00023 -0.00097
Br7 -0.00037 -0.00119 0.00146
Br8 0.00060 -0.00107 -0.00032

Cl11 moved by -0.00052 0.01499 0.00000; energy -82653.076703
Na1 -0.00085 -0.00054 0.00065
Na2 0.00013 0.00002 -0.00088
Al1 0.00063 0.00451 -0.00089
Al2 0.00068 -0.00087 -0.00248
Al3 0.00114 -0.00065 0.00003
Al4 0.00004 -0.00207 0.00226
Al5 -0.00101 -0.00010 -0.00245
Al6 -0.00048 0.00069 -0.00216
Ti1 -0.00011 -0.00094 0.00267
Ti2 0.00104 -0.00157 -0.00073
Ti3 -0.10875 0.11539 0.03610
Ti4 -0.00013 -0.00104 -0.00018
Ti5 -0.00072 0.00327 0.00049
Ti6 0.00050 -0.00267 0.00108
Cl1 -0.00023 0.00024 -0.00075
Cl2 -0.00098 0.00201 -0.00202
Cl3 0.00027 -0.00002 -0.00020
Cl4 0.00075 -0.00007 0.00233
Cl5 0.00021 0.00057 -0.00102
Cl6 0.00064 -0.00076 0.00201
Cl7 -0.00193 0.00418 -0.00752
Cl8 0.00175 -0.00222 0.00213
Cl9 -0.00015 0.00813 0.00709
Cl10 -0.00041 -0.00280 -0.00087
Cl11 0.11710 -0.12424 -0.04000
Cl12 0.00082 -0.00073 -0.00044
Cl13 -0.00234 -0.00107 -0.00176
Cl14 0.00034 0.00174 0.00071
Cl15 -0.00042 0.00093 0.00079
Cl16 -0.00037 0.00085 0.00015
Cl17 0.00131 0.00010 0.00076
Cl18 -0.00105 0.00022 0.00018
Cl19 -0.00029 0.00070 -0.00026
Cl20 -0.00045 0.00184 -0.00050
Cl21 0.00021 0.00064 0.00062
Cl22 -0.00224 -0.00137 -0.00458
Cl23 0.00045 0.00001 0.00052
Cl24 0.00113 0.00032 0.00101
Cl25 -0.00100 0.00054 -0.00080
Cl26 -0.00051 0.00137 -0.00027
Cl27 0.00074 0.00168 -0.00022
Cl28 -0.00077 -0.00019 -0.00089
Cl29 -0.00016 -0.00011 -0.00083
Cl30 0.00035 -0.00139 -0.00018
Cl31 -0.00029 0.00126 0.00033
Cl32 0.00022 -0.00179 -0.00029
Cl33 -0.00227 0.00096 -0.00138
Cl34 0.00101 0.00054 0.00078
Cl35 -0.00246 0.00526 0.00271
Cl36 0.00013 0.00119 0.00010
Br1 0.00015 -0.00030 0.00024
Br2 -0.00173 0.00086 0.00172
Br3 0.00004 -0.00074 0.00052
Br4 -0.00088 -0.01025 0.00708
Br5 0.00102 0.00042 -0.00061
Br6 -0.00006 0.00024 -0.00097
Br7 -0.00042 -0.00112 0.00133
Br8 0.00061 -0.00107 -0.00033

Cl11 moved by 0.00052 -0.01499 0.00000; energy -82653.076717
Na1 0.00107 -0.00066 -0.00158
Na2 0.00054 0.00125 0.00045
Al1 -0.00146 -0.00372 0.00036
Al2 0.00031 -0.00074 -0.00114
Al3 0.00072 0.00064 -0.00073
Al4 -0.00214 0.00139 0.00350
Al5 -0.00114 -0.00002 -0.00248
Al6 -0.00022 -0.00221 0.00040
Ti1 -0.00204 -0.00027 0.00057
Ti2 0.00086 -0.00043 0.00048
Ti3 0.10301 -0.11634 -0.03772
Ti4 -0.00178 -0.00122 0.00097
Ti5 0.00102 0.00010 0.00053
Ti6 0.00142 0.00236 0.00129
Cl1 0.00006 0.00021 -0.00114
Cl2 0.00043 0.00102 -0.00002
Cl3 0.00038 0.00013 -0.00103
Cl4 0.00121 -0.00076 0.00141
Cl5 0.00012 -0.00030 -0.00107
Cl6 0.00088 -0.00016 0.00185
Cl7 0.00467 -0.00372 0.00697
Cl8 0.00072 -0.00101 -0.00029
Cl9 -0.00108 -0.00668 -0.00352
Cl10 0.00019 -0.00055 -0.00094
Cl11 -0.11329 0.12112 0.03985
Cl12 0.00221 -0.00018 -0.00070
Cl13 -0.00084 0.00067 -0.00202
Cl14 0.00017 0.00116 0.00069
Cl15 -0.00017 0.00054 0.00010
Cl16 -0.00021 0.00061 -0.00035
Cl17 -0.00099 0.00047 0.00249
Cl18 -0.00092 0.00010 0.00022
Cl19 -0.00024 0.00079 -0.00028
Cl20 -0.00073 0.00173 -0.00064
Cl21 0.00029 0.00044 0.00061
Cl22 -0.00347 0.00019 -0.00306
Cl23 0.00057 0.00148 0.00082
Cl24 0.00167 0.00040 0.00021
Cl25 -0.00075 0.00015 0.00004
Cl26 -0.00017 0.00058 0.00061
Cl27 -0.00038 -0.00092 -0.00134
Cl28 -0.00102 -0.00154 -0.00189
Cl29 0.00095 -0.00151 -0.00121
Cl30 0.00192 -0.00149 -0.00031
Cl31 0.00051 0.00015 0.00076
Cl32 0.00061 -0.00036 -0.00067
Cl33 -0.00332 0.00022 -0.00070
Cl34 0.00102 0.00055 0.00069
Cl35 0.00324 -0.00431 -0.00187
Cl36 -0.00004 0.00143 -0.00022
Br1 0.00007 -0.00059 0.00025
Br2 -0.00166 0.00084 0.00173
Br3 -0.00008 -0.00062 0.00025
Br4 0.00740 0.00982 0.00003
Br5 0.00122 0.00102 -0.00080
Br6 -0.00115 0.00026 -0.00127
Br7 -0.00071 -0.00075 0.00083
Br8 0.00049 -0.00080 -0.00003

Cl11 moved by -0.00124 -0.00163 0.01486; energy -82653.077453
Na1 -0.00043 -0.00034 -0.00055
Na2 0.00031 0.00039 -0.00041
Al1 0.00151 0.00144 -0.00109
Al2 0.00052 -0.00093 -0.00216
Al3 0.00103 -0.00020 -0.00047
Al4 -0.00075 -0.00078 0.00275
Al5 -0.00100 0.00004 -0.00294
Al6 -0.00043 -0.00014 -0.00176
Ti1 -0.00062 -0.00072 0.00223
Ti2 0.00102 -0.00112 -0.00042
Ti3 -0.03630 0.02891 0.02603
Ti4 -0.00059 -0.00150 0.00035
Ti5 0.00046 0.00124 -0.00101
Ti6 0.00082 -0.00080 0.00145
Cl1 -0.00013 0.00024 -0.00085
Cl2 -0.00023 0.00158 -0.00133
Cl3 0.00026 0.00005 -0.00029
Cl4 0.00089 -0.00028 0.00205
Cl5 0.00018 0.00027 -0.00100
Cl6 0.00058 -0.00065 0.00217
Cl7 0.00461 -0.00187 -0.00805
Cl8 0.00167 -0.00183 0.00198
Cl9 -0.00221 0.00411 0.00321
Cl10 -0.00134 -0.00255 0.00207
Cl11 0.04065 -0.03412 -0.02900
Cl12 0.00121 -0.00052 -0.00056
Cl13 -0.00354 -0.00048 -0.00181
Cl14 0.00026 0.00149 0.00070
Cl15 -0.00035 0.00084 0.00061
Cl16 -0.00032 0.00080 0.00005
Cl17 -0.00014 -0.00068 0.00197
Cl18 -0.00103 0.00015 0.00024
Cl19 -0.00029 0.00069 -0.00012
Cl20 -0.00062 0.00194 -0.00076
Cl21 0.00021 0.00060 0.00073
Cl22 -0.00345 -0.00062 -0.00014
Cl23 0.00050 0.00048 0.00069
Cl24 0.00132 0.00034 0.00075
Cl25 -0.00092 0.00048 -0.00058
Cl26 -0.00036 0.00106 0.00013
Cl27 0.00025 0.00045 -0.00055
Cl28 -0.00085 -0.00068 -0.00123
Cl29 0.00030 -0.00065 -0.00100
Cl30 0.00082 -0.00140 -0.00021
Cl31 -0.00003 0.00086 0.00045
Cl32 0.00048 -0.00096 -0.00039
Cl33 -0.00260 0.00073 -0.00118
Cl34 0.00099 0.00059 0.00092
Cl35 -0.00073 0.00253 0.00111
Cl36 0.00014 0.00130 0.00003
Br1 0.00011 -0.00042 0.00024
Br2 -0.00173 0.00086 0.00172
Br3 0.00002 -0.00072 0.00048
Br4 -0.00062 0.00175 0.00517
Br5 0.00096 0.00075 -0.00074
Br6 -0.00075 0.00023 -0.00108
Br7 -0.00035 -0.00119 0.00162
Br8 0.00058 -0.00102 -0.00031

Cl11 moved by 0.00124 0.00163 -0.01486; energy -82653.077421
Na1 0.00067 -0.00087 -0.00037
Na2 0.00036 0.00089 -0.00002
Al1 -0.00246 -0.00073 0.00065
Al2 0.00047 -0.00066 -0.00146
Al3 0.00082 0.00018 -0.00023
Al4 -0.00135 0.00011 0.00301
Al5 -0.00115 -0.00016 -0.00198
Al6 -0.00027 -0.00138 0.00002
Ti1 -0.00155 -0.00050 0.00103
Ti2 0.00088 -0.00088 0.00018
Ti3 0.03654 -0.03354 -0.03032
Ti4 -0.00134 -0.00077 0.00043
Ti5 -0.00015 0.00212 0.00205
Ti6 0.00109 0.00046 0.00089
Cl1 -0.00004 0.00021 -0.00104
Cl2 -0.00032 0.00147 -0.00073
Cl3 0.00040 0.00006 -0.00095
Cl4 0.00107 -0.00056 0.00168
Cl5 0.00016 0.00000 -0.00109
Cl6 0.00095 -0.00026 0.00168
Cl7 -0.00188 0.00234 0.00756
Cl8 0.00078 -0.00142 -0.00017
Cl9 0.00096 -0.00280 0.00022
Cl10 0.00119 -0.00075 -0.00407
Cl11 -0.04267 0.03445 0.03157
Cl12 0.00183 -0.00038 -0.00058
Cl13 0.00044 0.00010 -0.00197
Cl14 0.00025 0.00142 0.00070
Cl15 -0.00024 0.00064 0.00028
Cl16 -0.00025 0.00066 -0.00025
Cl17 0.00045 0.00128 0.00127
Cl18 -0.00093 0.00017 0.00015
Cl19 -0.00024 0.00081 -0.00042
Cl20 -0.00057 0.00164 -0.00038
Cl21 0.00029 0.00048 0.00050
Cl22 -0.00228 -0.00059 -0.00738
Cl23 0.00052 0.00102 0.00064
Cl24 0.00147 0.00037 0.00048
Cl25 -0.00083 0.00021 -0.00017
Cl26 -0.00031 0.00089 0.00021
Cl27 0.00012 0.00035 -0.00100
Cl28 -0.00094 -0.00104 -0.00154
Cl29 0.00048 -0.00095 -0.00104
Cl30 0.00147 -0.00148 -0.00028
Cl31 0.00024 0.00055 0.00063
Cl32 0.00036 -0.00118 -0.00058
Cl33 -0.00298 0.00046 -0.00091
Cl34 0.00104 0.00050 0.00054
Cl35 0.00141 -0.00145 -0.00017
Cl36 -0.00005 0.00131 -0.00015
Br1 0.00011 -0.00047 0.00025
Br2 -0.00166 0.00084 0.00172
Br3 -0.00007 -0.00064 0.00028
Br4 0.00711 -0.00193 0.00189
Br5 0.00127 0.00068 -0.00067
Br6 -0.00047 0.00027 -0.00117
Br7 -0.00078 -0.00067 0.00053
Br8 0.00052 -0.00085 -0.00007

Cl12 moved by 0.01500 0.00000 0.00000; energy -82653.075909
Na1 -0.00002 -0.00059 -0.00037
Na2 0.00000 0.00055 -0.00015
Al1 -0.00102 0.00065 -0.00051
Al2 -0.00011 -0.00097 -0.00086
Al3 0.00136 0.00005 -0.00036
Al4 -0.00132 -0.00081 0.00240
Al5 -0.00153 0.00025 -0.00193
Al6 0.00108 -0.00142 -0.00120
Ti1 0.21792 0.00155 0.00585
Ti2 -0.00182 0.00042 -0.00024
Ti3 -0.00238 -0.00272 -0.00066
Ti4 0.00068 -0.00134 0.00066
Ti5 -0.00221 0.00054 -0.00096
Ti6 -0.00047 0.00196 0.00378
Cl1 0.00026 0.00024 -0.00103
Cl2 0.00283 -0.00538 0.01028
Cl3 -0.00027 0.00063 -0.00009
Cl4 0.00169 -0.00079 0.00119
Cl5 0.00007 0.00011 -0.00105
Cl6 0.00083 -0.00051 0.00191
Cl7 0.00136 0.00041 -0.00069
Cl8 0.00109 -0.00152 0.00107
Cl9 -0.00041 0.00101 0.00201
Cl10 0.00004 -0.00169 -0.00088
Cl11 -0.00017 -0.00058 0.00056
Cl12 -0.23245 -0.00190 -0.00534
Cl13 -0.00130 -0.00043 -0.00163
Cl14 0.00136 0.00074 0.00129
Cl15 -0.00033 0.00104 0.00040
Cl16 -0.00008 0.00085 -0.00059
Cl17 0.00036 0.00018 0.00163
Cl18 -0.00117 -0.00001 0.00011
Cl19 -0.00005 0.00070 -0.00032
Cl20 -0.00072 0.00230 -0.00066
Cl21 0.00013 0.00051 0.00072
Cl22 -0.00194 0.00037 -0.00344
Cl23 0.00035 0.00083 0.00069
Cl24 0.00146 0.00043 0.00046
Cl25 -0.00090 0.00058 -0.00115
Cl26 -0.00040 0.00098 0.00010
Cl27 0.00324 -0.00152 -0.00335
Cl28 -0.00072 -0.00068 -0.00126
Cl29 0.00121 -0.00163 -0.00141
Cl30 0.00001 -0.00141 -0.00026
Cl31 0.00016 0.00083 0.00077
Cl32 0.00069 -0.00054 -0.00047
Cl33 -0.00196 -0.00010 -0.00174
Cl34 0.00128 0.00035 0.00031
Cl35 0.00059 0.00081 0.00070
Cl36 -0.00045 0.00136 -0.00028
Br1 0.00322 0.01202 0.00065
Br2 -0.00026 0.00010 0.00242
Br3 0.00030 -0.00098 0.00086
Br4 0.00503 0.00087 0.00283
Br5 0.00084 0.00045 -0.00074
Br6 0.00057 0.00133 -0.00082
Br7 -0.00001 -0.00141 0.00185
Br8 0.00440 -0.00704 -0.01115

Cl12 moved by -0.01500 0.00000 0.00000; energy -82653.075786
Na1 0.00026 -0.00061 -0.00054
Na2 0.00067 0.00073 -0.00029
Al1 0.00010 0.00010 0.00006
Al2 0.00109 -0.00062 -0.00277
Al3 0.00049 -0.00007 -0.00034
Al4 -0.00077 0.00012 0.00335
Al5 -0.00063 -0.00038 -0.00300
Al6 -0.00179 -0.00008 -0.00055
Ti1 -0.23583 -0.00293 -0.00296
Ti2 0.00379 -0.00237 -0.00002
Ti3 0.00225 -0.00165 -0.00295
Ti4 -0.00261 -0.00094 0.00012
Ti5 0.00260 0.00279 0.00194
Ti6 0.00246 -0.00225 -0.00142
Cl1 -0.00042 0.00021 -0.00086
Cl2 -0.00336 0.00856 -0.01256
Cl3 0.00093 -0.00053 -0.00116
Cl4 0.00027 -0.00005 0.00255
Cl5 0.00026 0.00017 -0.00104
Cl6 0.00070 -0.00040 0.00194
Cl7 0.00142 0.00001 0.00021
Cl8 0.00139 -0.00172 0.00077
Cl9 -0.00076 0.00030 0.00146
Cl10 -0.00024 -0.00166 -0.00097
Cl11 -0.00155 0.00077 0.00122
Cl12 0.25099 0.00118 0.00470
Cl13 -0.00184 0.00003 -0.00216
Cl14 -0.00082 0.00211 0.00014
Cl15 -0.00026 0.00043 0.00049
Cl16 -0.00050 0.00060 0.00039
Cl17 -0.00005 0.00040 0.00162
Cl18 -0.00080 0.00033 0.00028
Cl19 -0.00048 0.00080 -0.00023
Cl20 -0.00047 0.00127 -0.00048
Cl21 0.00037 0.00057 0.00051
Cl22 -0.00375 -0.00150 -0.00416
Cl23 0.00066 0.00066 0.00064
Cl24 0.00132 0.00029 0.00078
Cl25 -0.00086 0.00012 0.00038
Cl26 -0.00028 0.00097 0.00025
Cl27 -0.00277 0.00226 0.00168
Cl28 -0.00106 -0.00104 -0.00151
Cl29 -0.00043 0.00002 -0.00063
Cl30 0.00228 -0.00146 -0.00023
Cl31 0.00005 0.00058 0.00032
Cl32 0.00014 -0.00161 -0.00049
Cl33 -0.00366 0.00129 -0.00031
Cl34 0.00074 0.00075 0.00116
Cl35 0.00008 0.00030 0.00023
Cl36 0.00055 0.00126 0.00016
Br1 -0.00298 -0.01313 -0.00017
Br2 -0.00319 0.00162 0.00102
Br3 -0.00035 -0.00038 -0.00009
Br4 0.00146 -0.00117 0.00427
Br5 0.00139 0.00099 -0.00066
Br6 -0.00183 -0.00085 -0.00144
Br7 -0.00112 -0.00045 0.00030
Br8 -0.00330 0.00528 0.01097

Cl12 moved by -0.00052 0.01499 0.00000; energy -82653.077501
Na1 0.00010 -0.00065 -0.00041
Na2 0.00035 0.00068 -0.00023
Al1 -0.00045 0.00029 -0.00013
Al2 0.00045 -0.00065 -0.00175
Al3 0.00091 -0.00014 -0.00035
Al4 -0.00112 -0.00022 0.00280
Al5 -0.00107 -0.00020 -0.00250
Al6 -0.00036 -0.00056 -0.00078
Ti1 -0.00668 0.01561 0.00120
Ti2 0.00163 -0.00046 -0.00023
Ti3 -0.00083 -0.00238 -0.00151
Ti4 -0.00105 -0.00153 0.00033
Ti5 -0.00072 0.00231 0.00107
Ti6 0.00147 0.00029 0.00103
Cl1 -0.00006 0.00019 -0.00095
Cl2 -0.00370 0.00034 0.00025
Cl3 0.00035 0.00002 -0.00070
Cl4 0.00101 -0.00037 0.00195
Cl5 0.00018 0.00020 -0.00105
Cl6 0.00077 -0.00043 0.00190
Cl7 0.00135 0.00032 -0.00048
Cl8 0.00124 -0.00166 0.00089
Cl9 -0.00050 0.00084 0.00190
Cl10 -0.00010 -0.00167 -0.00095
Cl11 -0.00066 -0.00016 0.00082
Cl12 0.00768 -0.02041 -0.00083
Cl13 -0.00157 -0.00018 -0.00193
Cl14 0.00013 0.00128 0.00061
Cl15 -0.00033 0.00077 0.00055
Cl16 -0.00029 0.00065 -0.00012
Cl17 0.00016 0.00033 0.00161
Cl18 -0.00096 0.00021 0.00021
Cl19 -0.00027 0.00078 -0.00027
Cl20 -0.00060 0.00178 -0.00065
Cl21 0.00024 0.00061 0.00064
Cl22 -0.00255 -0.00057 -0.00410
Cl23 0.00049 0.00066 0.00065
Cl24 0.00140 0.00034 0.00062
Cl25 -0.00085 0.00028 -0.00025
Cl26 -0.00035 0.00102 0.00016
Cl27 -0.00056 0.00042 -0.00043
Cl28 -0.00089 -0.00087 -0.00137
Cl29 0.00025 -0.00071 -0.00096
Cl30 0.00120 -0.00143 -0.00024
Cl31 0.00013 0.00067 0.00058
Cl32 0.00051 -0.00092 -0.00051
Cl33 -0.00342 0.00153 -0.00017
Cl34 0.00102 0.00057 0.00076
Cl35 0.00036 0.00049 0.00046
Cl36 0.00003 0.00126 -0.00010
Br1 0.00631 -0.00360 0.00017
Br2 -0.00259 0.00283 0.00070
Br3 -0.00013 -0.00060 0.00022
Br4 0.00391 0.00196 0.00207
Br5 0.00124 0.00085 -0.00068
Br6 0.00048 0.00256 0.00038
Br7 -0.00053 -0.00103 0.00117
Br8 -0.00221 -0.00157 -0.00115

Cl12 moved by 0.00052 -0.01499 0.00000; energy -82653.077515
Na1 0.00014 -0.00055 -0.00050
Na2 0.00031 0.00059 -0.00021
Al1 -0.00048 0.00047 -0.00032
Al2 0.00053 -0.00095 -0.00187
Al3 0.00095 0.00013 -0.00035
Al4 -0.00097 -0.00048 0.00295
Al5 -0.00109 0.00008 -0.00242
Al6 -0.00033 -0.00095 -0.00098
Ti1 0.00605 -0.01685 0.00209
Ti2 0.00027 -0.00153 -0.00001
Ti3 0.00065 -0.00200 -0.00208
Ti4 -0.00086 -0.00075 0.00045
Ti5 0.00103 0.00106 -0.00005
Ti6 0.00045 -0.00062 0.00134
Cl1 -0.00010 0.00026 -0.00094
Cl2 0.00311 0.00264 -0.00226
Cl3 0.00030 0.00009 -0.00053
Cl4 0.00095 -0.00047 0.00179
Cl5 0.00015 0.00008 -0.00104
Cl6 0.00076 -0.00048 0.00195
Cl7 0.00143 0.00011 -0.00001
Cl8 0.00123 -0.00158 0.00096
Cl9 -0.00067 0.00047 0.00158
Cl10 -0.00010 -0.00168 -0.00090
Cl11 -0.00105 0.00033 0.00096
Cl12 -0.00604 0.01960 -0.00037
Cl13 -0.00156 -0.00022 -0.00186
Cl14 0.00038 0.00161 0.00080
Cl15 -0.00026 0.00070 0.00034
Cl16 -0.00029 0.00080 -0.00008
Cl17 0.00016 0.00025 0.00164
Cl18 -0.00101 0.00010 0.00018
Cl19 -0.00025 0.00071 -0.00027
Cl20 -0.00059 0.00180 -0.00050
Cl21 0.00026 0.00047 0.00059
Cl22 -0.00316 -0.00061 -0.00352
Cl23 0.00052 0.00083 0.00069
Cl24 0.00139 0.00038 0.00061
Cl25 -0.00091 0.00041 -0.00052
Cl26 -0.00033 0.00093 0.00018
Cl27 0.00092 0.00038 -0.00114
Cl28 -0.00090 -0.00084 -0.00140
Cl29 0.00054 -0.00090 -0.00108
Cl30 0.00108 -0.00145 -0.00025
Cl31 0.00008 0.00075 0.00051
Cl32 0.00033 -0.00122 -0.00046
Cl33 -0.00215 -0.00040 -0.00196
Cl34 0.00101 0.00052 0.00070
Cl35 0.00031 0.00062 0.00047
Cl36 0.00006 0.00136 -0.00002
Br1 -0.00623 0.00270 0.00032
Br2 -0.00079 -0.00122 0.00280
Br3 0.00009 -0.00076 0.00055
Br4 0.00263 -0.00214 0.00495
Br5 0.00099 0.00059 -0.00072
Br6 -0.00168 -0.00197 -0.00256
Br7 -0.00059 -0.00084 0.00099
Br8 0.00329 -0.00035 0.00073

Cl12 moved by -0.00124 -0.00163 0.01486; energy -82653.077524
Na1 0.00013 -0.00060 -0.00057
Na2 0.00035 0.00067 -0.00036
Al1 -0.00041 0.00037 -0.00039
Al2 0.00057 -0.00078 -0.00222
Al3 0.00092 0.00003 -0.00055
Al4 -0.00107 -0.00027 0.00257
Al5 -0.00107 -0.00007 -0.00262
Al6 -0.00032 -0.00092 -0.00129
Ti1 -0.01369 -0.00274 0.01899
Ti2 0.00048 -0.00155 0.00018
Ti3 0.00062 -0.00202 -0.00206
Ti4 -0.00106 -0.00109 0.00063
Ti5 0.00005 0.00181 0.00080
Ti6 0.00165 -0.00016 0.00109
Cl1 -0.00013 0.00022 -0.00088
Cl2 0.00569 0.00353 -0.00502
Cl3 0.00019 0.00022 -0.00025
Cl4 0.00100 -0.00048 0.00170
Cl5 0.00017 0.00013 -0.00100
Cl6 0.00075 -0.00048 0.00200
Cl7 0.00142 0.00013 -0.00004
Cl8 0.00127 -0.00166 0.00113
Cl9 -0.00067 0.00050 0.00160
Cl10 -0.00009 -0.00165 -0.00086
Cl11 -0.00102 0.00030 0.00094
Cl12 0.01600 0.00140 -0.01604
Cl13 -0.00158 -0.00019 -0.00187
Cl14 0.00044 0.00154 0.00084
Cl15 -0.00024 0.00065 0.00034
Cl16 -0.00031 0.00080 0.00003
Cl17 0.00012 0.00031 0.00166
Cl18 -0.00098 0.00016 0.00022
Cl19 -0.00027 0.00074 -0.00024
Cl20 -0.00062 0.00184 -0.00066
Cl21 0.00024 0.00054 0.00069
Cl22 -0.00297 -0.00069 -0.00389
Cl23 0.00052 0.00082 0.00073
Cl24 0.00137 0.00027 0.00080
Cl25 -0.00089 0.00030 -0.00031
Cl26 -0.00032 0.00094 0.00028
Cl27 -0.00186 0.00091 0.00002
Cl28 -0.00086 -0.00085 -0.00129
Cl29 0.00026 -0.00068 -0.00096
Cl30 0.00121 -0.00144 -0.00026
Cl31 0.00015 0.00065 0.00063
Cl32 0.00045 -0.00100 -0.00051
Cl33 -0.00335 0.00131 -0.00054
Cl34 0.00100 0.00055 0.00078
Cl35 0.00031 0.00055 0.00051
Cl36 0.00005 0.00132 0.00000
Br1 -0.00053 -0.00109 -0.00007
Br2 -0.00087 -0.00046 0.00236
Br3 0.00002 -0.00070 0.00045
Br4 0.00273 -0.00166 0.00465
Br5 0.00112 0.00073 -0.00068
Br6 -0.00054 0.00125 -0.00049
Br7 -0.00066 -0.00092 0.00100
Br8 -0.00493 -0.00131 -0.00176

Cl12 moved by 0.00124 0.00163 -0.01486; energy -82653.077543
Na1 0.00010 -0.00060 -0.00035
Na2 0.00031 0.00060 -0.00008
Al1 -0.00052 0.00038 -0.00006
Al2 0.00041 -0.00081 -0.00139
Al3 0.00093 -0.00005 -0.00015
Al4 -0.00101 -0.00043 0.00317
Al5 -0.00109 -0.00006 -0.00230
Al6 -0.00038 -0.00059 -0.00046
Ti1 0.01297 0.00154 -0.01583
Ti2 0.00141 -0.00044 -0.00042
Ti3 -0.00080 -0.00236 -0.00152
Ti4 -0.00085 -0.00120 0.00015
Ti5 0.00026 0.00154 0.00020
Ti6 0.00026 -0.00016 0.00129
Cl1 -0.00003 0.00023 -0.00101
Cl2 -0.00635 -0.00047 0.00299
Cl3 0.00046 -0.00010 -0.00097
Cl4 0.00096 -0.00036 0.00204
Cl5 0.00016 0.00015 -0.00109
Cl6 0.00078 -0.00042 0.00185
Cl7 0.00136 0.00030 -0.00045
Cl8 0.00121 -0.00159 0.00071
Cl9 -0.00049 0.00082 0.00188
Cl10 -0.00011 -0.00170 -0.00099
Cl11 -0.00070 -0.00013 0.00084
Cl12 -0.01428 -0.00241 0.01499
Cl13 -0.00156 -0.00021 -0.00191
Cl14 0.00007 0.00135 0.00057
Cl15 -0.00035 0.00083 0.00055
Cl16 -0.00027 0.00066 -0.00023
Cl17 0.00019 0.00027 0.00158
Cl18 -0.00099 0.00016 0.00017
Cl19 -0.00025 0.00075 -0.00031
Cl20 -0.00056 0.00175 -0.00049
Cl21 0.00027 0.00054 0.00054
Cl22 -0.00275 -0.00049 -0.00372
Cl23 0.00049 0.00067 0.00060
Cl24 0.00142 0.00044 0.00044
Cl25 -0.00087 0.00039 -0.00046
Cl26 -0.00036 0.00100 0.00007
Cl27 0.00228 -0.00013 -0.00160
Cl28 -0.00092 -0.00087 -0.00148
Cl29 0.00053 -0.00093 -0.00108
Cl30 0.00107 -0.00144 -0.00023
Cl31 0.00006 0.00077 0.00045
Cl32 0.00039 -0.00114 -0.00046
Cl33 -0.00223 -0.00014 -0.00155
Cl34 0.00103 0.00054 0.00069
Cl35 0.00035 0.00057 0.00042
Cl36 0.00005 0.00130 -0.00012
Br1 0.00076 0.00029 0.00056
Br2 -0.00251 0.00212 0.00111
Br3 -0.00006 -0.00066 0.00033
Br4 0.00381 0.00145 0.00241
Br5 0.00111 0.00071 -0.00072
Br6 -0.00068 -0.00073 -0.00175
Br7 -0.00047 -0.00095 0.00117
Br8 0.00592 -0.00055 0.00134

Cl13 moved by 0.01500 0.00000 0.00000; energy -82653.076975
Na1 -0.00142 -0.00019 -0.00087
Na2 0.00021 0.00062 -0.00016
Al1 0.07117 -0.05766 0.07233
Al2 0.00117 -0.00076 -0.00173
Al3 0.00079 0.00010 -0.00055
Al4 -0.00068 0.00023 0.00304
Al5 0.00036 -0.00025 -0.00195
Al6 -0.00093 -0.00107 -0.00047
Ti1 -0.00151 -0.00003 0.00057
Ti2 0.00086 -0.00095 -0.00028
Ti3 -0.00356 -0.00076 -0.00139
Ti4 -0.00088 -0.00192 0.00015
Ti5 -0.00013 0.00193 -0.00022
Ti6 0.00039 0.00030 0.00143
Cl1 -0.00040 0.00037 -0.00090
Cl2 0.00015 0.00122 -0.00032
Cl3 0.00038 0.00011 -0.00062
Cl4 0.00095 -0.00040 0.00191
Cl5 0.00019 0.00010 -0.00102
Cl6 -0.00127 0.00128 -0.00078
Cl7 0.00455 0.00030 0.00087
Cl8 0.00150 -0.00157 0.00077
Cl9 -0.00039 0.00102 0.00187
Cl10 0.00506 -0.00266 0.00784
Cl11 0.00451 -0.00050 -0.00071
Cl12 0.00179 -0.00045 -0.00056
Cl13 -0.08960 0.06298 -0.08540
Cl14 0.00025 0.00143 0.00071
Cl15 -0.00036 0.00083 0.00061
Cl16 -0.00037 0.00072 -0.00006
Cl17 0.00479 -0.00736 0.00471
Cl18 -0.00096 0.00043 0.00010
Cl19 -0.00099 0.00057 0.00003
Cl20 -0.00072 0.00205 -0.00072
Cl21 0.00028 0.00052 0.00067
Cl22 -0.00291 -0.00050 -0.00350
Cl23 0.00088 0.00097 0.00071
Cl24 0.00123 0.00034 0.00059
Cl25 -0.00083 0.00027 -0.00028
Cl26 -0.00020 0.00084 0.00030
Cl27 0.00013 0.00026 -0.00089
Cl28 -0.00100 -0.00108 -0.00148
Cl29 0.00078 -0.00116 -0.00115
Cl30 0.00119 -0.00142 -0.00020
Cl31 0.00003 0.00055 0.00050
Cl32 0.00037 -0.00118 -0.00045
Cl33 -0.00263 0.00068 -0.00115
Cl34 0.00088 0.00054 0.00057
Cl35 0.00025 0.00041 0.00035
Cl36 0.00000 0.00119 -0.00012
Br1 0.00004 -0.00070 0.00026
Br2 -0.00162 0.00085 0.00172
Br3 0.00003 -0.00072 0.00049
Br4 0.00716 -0.00002 0.00495
Br5 0.00127 0.00107 -0.00070
Br6 -0.00039 0.00026 -0.00111
Br7 -0.00035 -0.00123 0.00156
Br8 0.00046 -0.00081 0.00007

Cl13 moved by -0.01500 0.00000 0.00000; energy -82653.077018
Na1 0.00165 -0.00102 -0.00003
Na2 0.00046 0.00066 -0.00028
Al1 -0.07296 0.06080 -0.07580
Al2 -0.00018 -0.00083 -0.00190
Al3 0.00108 -0.00012 -0.00015
Al4 -0.00140 -0.00093 0.00271
Al5 -0.00255 0.00014 -0.00301
Al6 0.00023 -0.00045 -0.00129
Ti1 -0.00066 -0.00118 0.00269
Ti2 0.00104 -0.00105 0.00004
Ti3 0.00338 -0.00362 -0.00221
Ti4 -0.00103 -0.00036 0.00063
Ti5 0.00044 0.00143 0.00123
Ti6 0.00152 -0.00064 0.00093
Cl1 0.00024 0.00009 -0.00099
Cl2 -0.00071 0.00183 -0.00174
Cl3 0.00027 0.00001 -0.00062
Cl4 0.00101 -0.00044 0.00183
Cl5 0.00014 0.00018 -0.00107
Cl6 0.00280 -0.00226 0.00474
Cl7 -0.00164 0.00017 -0.00134
Cl8 0.00098 -0.00167 0.00107
Cl9 -0.00077 0.00030 0.00161
Cl10 -0.00529 -0.00069 -0.00982
Cl11 -0.00635 0.00062 0.00252
Cl12 0.00125 -0.00046 -0.00058
Cl13 0.08727 -0.06580 0.08459
Cl14 0.00026 0.00147 0.00069
Cl15 -0.00023 0.00064 0.00029
Cl16 -0.00021 0.00073 -0.00013
Cl17 -0.00447 0.00804 -0.00150
Cl18 -0.00101 -0.00012 0.00030
Cl19 0.00047 0.00092 -0.00057
Cl20 -0.00047 0.00153 -0.00043
Cl21 0.00022 0.00056 0.00056
Cl22 -0.00280 -0.00069 -0.00412
Cl23 0.00013 0.00052 0.00062
Cl24 0.00156 0.00038 0.00065
Cl25 -0.00093 0.00042 -0.00049
Cl26 -0.00048 0.00110 0.00005
Cl27 0.00024 0.00055 -0.00067
Cl28 -0.00078 -0.00063 -0.00129
Cl29 0.00001 -0.00044 -0.00088
Cl30 0.00109 -0.00146 -0.00029
Cl31 0.00018 0.00087 0.00058
Cl32 0.00047 -0.00097 -0.00051
Cl33 -0.00295 0.00051 -0.00094
Cl34 0.00115 0.00055 0.00091
Cl35 0.00042 0.00071 0.00058
Cl36 0.00009 0.00143 0.00000
Br1 0.00018 -0.00019 0.00023
Br2 -0.00177 0.00085 0.00172
Br3 -0.00007 -0.00063 0.00028
Br4 -0.00055 -0.00026 0.00221
Br5 0.00096 0.00037 -0.00070
Br6 -0.00082 0.00024 -0.00113
Br7 -0.00077 -0.00063 0.00060
Br8 0.00064 -0.00106 -0.00044

Cl13 moved by -0.00052 0.01499 0.00000; energy -82653.077030
Na1 0.00109 0.00026 0.00031
Na2 0.00023 0.00027 -0.00044
Al1 -0.06384 0.07220 -0.07449
Al2 0.00040 -0.00122 -0.00239
Al3 0.00024 -0.00079 0.00022
Al4 -0.00080 -0.00229 0.00245
Al5 0.00082 -0.00200 0.00142
Al6 0.00004 0.00009 -0.00158
Ti1 -0.00075 -0.00133 0.00279
Ti2 0.00098 -0.00128 0.00011
Ti3 0.00114 0.00099 -0.00296
Ti4 -0.00123 0.00018 -0.00007
Ti5 0.00021 0.00201 0.00116
Ti6 0.00137 -0.00127 0.00095
Cl1 0.00001 0.00025 -0.00087
Cl2 -0.00059 0.00252 -0.00238
Cl3 0.00026 0.00000 -0.00051
Cl4 0.00101 -0.00043 0.00182
Cl5 0.00031 0.00059 -0.00106
Cl6 0.00038 0.00544 -0.00906
Cl7 0.00214 -0.00030 0.00075
Cl8 0.00116 -0.00173 0.00127
Cl9 -0.00113 -0.00022 0.00125
Cl10 0.00108 -0.00486 -0.00009
Cl11 0.00020 -0.00072 0.00066
Cl12 0.00129 -0.00044 -0.00058
Cl13 0.06713 -0.08161 0.08646
Cl14 0.00031 0.00162 0.00070
Cl15 -0.00024 0.00065 0.00030
Cl16 -0.00033 0.00088 0.00002
Cl17 -0.00916 0.00677 -0.00261
Cl18 -0.00056 0.00108 -0.00016
Cl19 -0.00074 0.00093 -0.00079
Cl20 -0.00035 0.00133 0.00007
Cl21 0.00037 0.00058 0.00039
Cl22 -0.00278 -0.00075 -0.00421
Cl23 0.00050 0.00013 0.00070
Cl24 0.00150 0.00049 0.00065
Cl25 -0.00091 0.00053 -0.00060
Cl26 -0.00030 0.00124 -0.00006
Cl27 0.00035 0.00074 -0.00055
Cl28 -0.00076 -0.00024 -0.00106
Cl29 -0.00010 -0.00026 -0.00084
Cl30 0.00128 -0.00147 -0.00029
Cl31 -0.00005 0.00122 0.00046
Cl32 0.00035 -0.00126 -0.00055
Cl33 -0.00282 0.00060 -0.00101
Cl34 0.00110 0.00032 -0.00069
Cl35 0.00020 0.00143 0.00075
Cl36 -0.00009 0.00137 0.00006
Br1 0.00023 -0.00007 0.00024
Br2 -0.00173 0.00085 0.00172
Br3 -0.00010 -0.00059 0.00021
Br4 0.00137 -0.00087 0.00341
Br5 0.00090 0.00010 -0.00072
Br6 -0.00064 0.00026 -0.00114
Br7 -0.00063 -0.00085 0.00089
Br8 0.00068 -0.00108 -0.00049

Cl13 moved by 0.00052 -0.01499 0.00000; energy -82653.077040
Na1 -0.00086 -0.00145 -0.00122
Na2 0.00044 0.00100 0.00000
Al1 0.06048 -0.07063 0.07102
Al2 0.00059 -0.00038 -0.00123
Al3 0.00161 0.00077 -0.00092
Al4 -0.00129 0.00161 0.00331
Al5 -0.00297 0.00188 -0.00636
Al6 -0.00074 -0.00162 -0.00018
Ti1 -0.00142 0.00012 0.00045
Ti2 0.00091 -0.00071 -0.00035
Ti3 -0.00133 -0.00540 -0.00059
Ti4 -0.00069 -0.00246 0.00087
Ti5 0.00010 0.00135 -0.00015
Ti6 0.00054 0.00094 0.00141
Cl1 -0.00017 0.00020 -0.00102
Cl2 0.00004 0.00049 0.00037
Cl3 0.00039 0.00012 -0.00073
Cl4 0.00095 -0.00041 0.00191
Cl5 0.00002 -0.00032 -0.00103
Cl6 0.00116 -0.00631 0.01279
Cl7 0.00063 0.00073 -0.00126
Cl8 0.00132 -0.00151 0.00057
Cl9 -0.00004 0.00154 0.00223
Cl10 -0.00120 0.00149 -0.00168
Cl11 -0.00190 0.00090 0.00111
Cl12 0.00176 -0.00047 -0.00056
Cl13 -0.06777 0.08031 -0.08714
Cl14 0.00020 0.00128 0.00071
Cl15 -0.00035 0.00082 0.00059
Cl16 -0.00025 0.00057 -0.00022
Cl17 0.00932 -0.00611 0.00579
Cl18 -0.00141 -0.00077 0.00055
Cl19 0.00022 0.00056 0.00025
Cl20 -0.00083 0.00226 -0.00122
Cl21 0.00013 0.00050 0.00084
Cl22 -0.00293 -0.00043 -0.00341
Cl23 0.00052 0.00136 0.00064
Cl24 0.00129 0.00023 0.00059
Cl25 -0.00084 0.00016 -0.00016
Cl26 -0.00038 0.00071 0.00041
Cl27 0.00002 0.00007 -0.00101
Cl28 -0.00102 -0.00148 -0.00171
Cl29 0.00089 -0.00134 -0.00120
Cl30 0.00101 -0.00140 -0.00020
Cl31 0.00026 0.00019 0.00063
Cl32 0.00049 -0.00088 -0.00041
Cl33 -0.00276 0.00059 -0.00108
Cl34 0.00093 0.00077 0.00215
Cl35 0.00046 -0.00034 0.00018
Cl36 0.00019 0.00125 -0.00018
Br1 -0.00001 -0.00082 0.00025
Br2 -0.00166 0.00085 0.00172
Br3 0.00006 -0.00077 0.00056
Br4 0.00517 0.00063 0.00366
Br5 0.00134 0.00133 -0.00069
Br6 -0.00057 0.00024 -0.00110
Br7 -0.00050 -0.00101 0.00127
Br8 0.00042 -0.00078 0.00012

Cl13 moved by -0.00124 -0.00163 0.01486; energy -82653.076725
Na1 -0.00089 0.00007 0.00011
Na2 0.00033 0.00056 0.00014
Al1 0.07215 -0.07022 0.10121
Al2 0.00060 -0.00191 -0.00185
Al3 0.00206 0.00058 -0.00064
Al4 -0.00123 0.00034 0.00385
Al5 -0.00366 0.00251 -0.00812
Al6 0.00013 -0.00193 -0.00084
Ti1 -0.00148 0.00004 -0.00014
Ti2 0.00088 -0.00099 -0.00094
Ti3 -0.00074 -0.00480 -0.00025
Ti4 -0.00113 -0.00264 -0.00117
Ti5 -0.00007 0.00188 -0.00130
Ti6 0.00081 0.00017 0.00172
Cl1 -0.00017 0.00048 -0.00093
Cl2 0.00013 0.00037 0.00067
Cl3 0.00018 0.00030 -0.00039
Cl4 0.00083 -0.00023 0.00224
Cl5 -0.00003 -0.00017 -0.00107
Cl6 0.00137 -0.01101 0.01586
Cl7 0.00057 0.00058 -0.00157
Cl8 0.00128 -0.00127 0.00043
Cl9 -0.00013 0.00125 0.00208
Cl10 0.00852 -0.00293 0.00505
Cl11 -0.00235 0.00032 0.00106
Cl12 0.00179 -0.00048 -0.00053
Cl13 -0.08334 0.08419 -0.12128
Cl14 0.00025 0.00143 0.00075
Cl15 -0.00061 0.00116 0.00127
Cl16 -0.00035 0.00091 0.00013
Cl17 0.00184 -0.00085 -0.00061
Cl18 -0.00168 -0.00133 0.00080
Cl19 0.00052 0.00025 0.00026
Cl20 -0.00063 0.00181 -0.00035
Cl21 0.00008 0.00049 0.00087
Cl22 -0.00308 -0.00027 -0.00297
Cl23 0.00064 0.00121 0.00077
Cl24 0.00144 0.00055 0.00023
Cl25 -0.00092 0.00039 -0.00061
Cl26 -0.00061 0.00080 0.00005
Cl27 0.00010 0.00019 -0.00095
Cl28 -0.00096 -0.00115 -0.00173
Cl29 0.00059 -0.00101 -0.00111
Cl30 0.00136 -0.00140 -0.00013
Cl31 0.00008 0.00058 0.00028
Cl32 0.00038 -0.00119 -0.00035
Cl33 -0.00266 0.00064 -0.00114
Cl34 0.00091 0.00075 0.00247
Cl35 0.00042 0.00023 0.00015
Cl36 0.00000 0.00175 -0.00008
Br1 0.00004 -0.00073 0.00026
Br2 -0.00161 0.00085 0.00173
Br3 0.00012 -0.00084 0.00076
Br4 0.00688 0.00004 0.00476
Br5 0.00137 0.00151 -0.00020
Br6 -0.00042 0.00025 -0.00109
Br7 -0.00022 -0.00141 0.00190
Br8 0.00030 -0.00064 0.00042

Cl13 moved by 0.00124 0.00163 -0.01486; energy -82653.076760
Na1 0.00112 -0.00128 -0.00104
Na2 0.00034 0.00071 -0.00058
Al1 -0.07740 0.07474 -0.10474
Al2 0.00038 0.00031 -0.00179
Al3 -0.00021 -0.00060 -0.00007
Al4 -0.00085 -0.00104 0.00190
Al5 0.00154 -0.00263 0.00321
Al6 -0.00082 0.00042 -0.00095
Ti1 -0.00069 -0.00124 0.00338
Ti2 0.00102 -0.00101 0.00070
Ti3 0.00055 0.00037 -0.00326
Ti4 -0.00079 0.00033 0.00195
Ti5 0.00038 0.00148 0.00231
Ti6 0.00110 -0.00051 0.00065
Cl1 0.00000 -0.00002 -0.00095
Cl2 -0.00069 0.00264 -0.00269
Cl3 0.00047 -0.00019 -0.00084
Cl4 0.00113 -0.00060 0.00150
Cl5 0.00037 0.00045 -0.00102
Cl6 0.00017 0.01036 -0.01228
Cl7 0.00218 -0.00014 0.00105
Cl8 0.00119 -0.00197 0.00142
Cl9 -0.00103 0.00007 0.00139
Cl10 -0.00885 -0.00041 -0.00695
Cl11 0.00064 -0.00014 0.00070
Cl12 0.00125 -0.00043 -0.00061
Cl13 0.08450 -0.08851 0.12074
Cl14 0.00026 0.00147 0.00065
Cl15 0.00002 0.00032 -0.00038
Cl16 -0.00023 0.00055 -0.00032
Cl17 -0.00145 0.00136 0.00391
Cl18 -0.00028 0.00167 -0.00041
Cl19 -0.00105 0.00124 -0.00081
Cl20 -0.00056 0.00178 -0.00080
Cl21 0.00042 0.00059 0.00037
Cl22 -0.00263 -0.00091 -0.00465
Cl23 0.00037 0.00028 0.00057
Cl24 0.00135 0.00017 0.00101
Cl25 -0.00083 0.00030 -0.00016
Cl26 -0.00007 0.00115 0.00030
Cl27 0.00027 0.00061 -0.00061
Cl28 -0.00082 -0.00057 -0.00104
Cl29 0.00020 -0.00060 -0.00093
Cl30 0.00093 -0.00148 -0.00036
Cl31 0.00012 0.00084 0.00080
Cl32 0.00045 -0.00096 -0.00061
Cl33 -0.00291 0.00055 -0.00095
Cl34 0.00112 0.00034 -0.00100
Cl35 0.00024 0.00089 0.00079
Cl36 0.00009 0.00088 -0.00004
Br1 0.00018 -0.00016 0.00023
Br2 -0.00177 0.00085 0.00171
Br3 -0.00017 -0.00052 0.00001
Br4 -0.00025 -0.00030 0.00235
Br5 0.00087 -0.00005 -0.00117
Br6 -0.00080 0.00025 -0.00115
Br7 -0.00090 -0.00045 0.00026
Br8 0.00080 -0.00123 -0.00078

Cl14 moved by 0.01500 0.00000 0.00000; energy -82653.077385
Na1 0.00012 -0.00074 -0.00045
Na2 0.00043 0.00087 -0.00016
Al1 -0.00051 0.00016 -0.00026
Al2 0.00016 -0.00065 -0.00262
Al3 0.00074 -0.00013 0.00007
Al4 -0.00079 0.00008 0.00304
Al5 -0.00095 -0.00049 -0.00251
Al6 -0.00043 -0.00083 -0.00095
Ti1 -0.00157 -0.00096 0.00181
Ti2 0.03628 0.05806 0.00001
Ti3 -0.00016 -0.00260 -0.00181
Ti4 -0.00140 -0.00173 -0.00001
Ti5 0.00046 -0.00006 0.00057
Ti6 0.00128 0.00103 0.00113
Cl1 -0.00007 -0.00001 -0.00029
Cl2 -0.00037 0.00170 -0.00128
Cl3 0.00098 -0.00014 -0.00109
Cl4 -0.00222 -0.00127 0.00663
Cl5 0.00026 0.00009 -0.00118
Cl6 0.00076 -0.00037 0.00187
Cl7 0.00138 0.00025 -0.00027
Cl8 0.00125 -0.00164 0.00096
Cl9 -0.00049 0.00086 0.00186
Cl10 -0.00006 -0.00158 -0.00087
Cl11 -0.00093 0.00017 0.00089
Cl12 0.00261 -0.00054 -0.00031
Cl13 -0.00157 -0.00015 -0.00190
Cl14 -0.03700 -0.06290 0.00080
Cl15 -0.00034 0.00096 0.00068
Cl16 0.00026 0.00035 0.00065
Cl17 0.00014 0.00037 0.00164
Cl18 -0.00093 0.00027 0.00019
Cl19 -0.00032 0.00092 -0.00029
Cl20 -0.00059 0.00175 -0.00048
Cl21 0.00030 0.00065 0.00043
Cl22 -0.00295 -0.00018 -0.00353
Cl23 0.00051 0.00081 0.00070
Cl24 0.00138 0.00021 0.00083
Cl25 -0.00089 0.00031 -0.00042
Cl26 -0.00036 0.00104 0.00004
Cl27 -0.00021 -0.00035 -0.00095
Cl28 -0.00105 -0.00108 -0.00166
Cl29 0.00057 -0.00101 -0.00095
Cl30 0.00146 -0.00132 -0.00017
Cl31 0.00006 0.00065 0.00049
Cl32 0.00067 -0.00025 -0.00050
Cl33 -0.00303 0.00036 -0.00082
Cl34 0.00100 0.00069 0.00083
Cl35 0.00034 0.00042 0.00044
Cl36 0.00021 0.00136 -0.00004
Br1 0.00179 -0.00021 -0.00050
Br2 0.00154 0.00764 0.00175
Br3 -0.00337 -0.00165 -0.00391
Br4 0.00334 -0.00006 0.00347
Br5 0.00123 0.00109 -0.00067
Br6 -0.00082 0.00034 -0.00113
Br7 -0.00074 -0.00061 0.00069
Br8 0.00255 0.00004 -0.00057

Cl14 moved by -0.01500 0.00000 0.00000; energy -82653.077381
Na1 0.00011 -0.00047 -0.00047
Na2 0.00024 0.00040 -0.00029
Al1 -0.00041 0.00059 -0.00019
Al2 0.00082 -0.00094 -0.00102
Al3 0.00111 0.00011 -0.00076
Al4 -0.00129 -0.00077 0.00271
Al5 -0.00120 0.00036 -0.00241
Al6 -0.00028 -0.00067 -0.00080
Ti1 -0.00062 -0.00026 0.00145
Ti2 -0.03368 -0.06024 -0.00025
Ti3 -0.00001 -0.00179 -0.00179
Ti4 -0.00052 -0.00055 0.00079
Ti5 -0.00014 0.00339 0.00045
Ti6 0.00063 -0.00136 0.00123
Cl1 -0.00010 0.00046 -0.00160
Cl2 -0.00019 0.00135 -0.00078
Cl3 -0.00036 0.00025 -0.00013
Cl4 0.00415 0.00047 -0.00287
Cl5 0.00008 0.00019 -0.00091
Cl6 0.00077 -0.00053 0.00198
Cl7 0.00140 0.00018 -0.00021
Cl8 0.00123 -0.00160 0.00088
Cl9 -0.00068 0.00046 0.00162
Cl10 -0.00014 -0.00177 -0.00098
Cl11 -0.00079 0.00001 0.00088
Cl12 0.00043 -0.00036 -0.00085
Cl13 -0.00156 -0.00025 -0.00189
Cl14 0.03683 0.06609 0.00061
Cl15 -0.00025 0.00051 0.00022
Cl16 -0.00081 0.00109 -0.00081
Cl17 0.00018 0.00021 0.00160
Cl18 -0.00104 0.00004 0.00020
Cl19 -0.00021 0.00058 -0.00025
Cl20 -0.00060 0.00183 -0.00067
Cl21 0.00020 0.00043 0.00080
Cl22 -0.00277 -0.00100 -0.00409
Cl23 0.00050 0.00068 0.00063
Cl24 0.00140 0.00050 0.00041
Cl25 -0.00087 0.00038 -0.00035
Cl26 -0.00032 0.00090 0.00031
Cl27 0.00058 0.00115 -0.00060
Cl28 -0.00074 -0.00063 -0.00111
Cl29 0.00021 -0.00059 -0.00109
Cl30 0.00083 -0.00156 -0.00032
Cl31 0.00015 0.00077 0.00059
Cl32 0.00017 -0.00188 -0.00047
Cl33 -0.00255 0.00083 -0.00127
Cl34 0.00103 0.00040 0.00065
Cl35 0.00033 0.00070 0.00049
Cl36 -0.00011 0.00126 -0.00008
Br1 -0.00150 -0.00069 0.00095
Br2 -0.00502 -0.00617 0.00170
Br3 0.00329 0.00032 0.00466
Br4 0.00318 -0.00021 0.00361
Br5 0.00100 0.00035 -0.00073
Br6 -0.00040 0.00016 -0.00112
Br7 -0.00039 -0.00125 0.00146
Br8 -0.00136 -0.00187 0.00018

Cl14 moved by -0.00052 0.01499 0.00000; energy -82653.076075
Na1 0.00007 -0.00107 -0.00045
Na2 0.00051 0.00142 -0.00009
Al1 -0.00063 -0.00035 -0.00036
Al2 -0.00115 0.00115 -0.00263
Al3 0.00039 -0.00024 0.00099
Al4 -0.00051 0.00093 0.00345
Al5 -0.00057 -0.00151 -0.00257
Al6 -0.00033 -0.00183 -0.00229
Ti1 -0.00154 0.00151 0.00395
Ti2 0.05755 0.20101 -0.00027
Ti3 -0.00044 -0.00362 -0.00198
Ti4 -0.00176 -0.00314 -0.00106
Ti5 0.00081 -0.00335 0.00077
Ti6 0.00224 0.00412 0.00157
Cl1 0.00049 -0.00055 0.00010
Cl2 -0.00045 0.00197 -0.00175
Cl3 -0.00008 0.00078 0.00053
Cl4 -0.00336 0.00485 0.01241
Cl5 0.00040 -0.00010 -0.00160
Cl6 0.00074 -0.00017 0.00170
Cl7 0.00137 0.00029 -0.00028
Cl8 0.00131 -0.00169 0.00138
Cl9 -0.00021 0.00141 0.00222
Cl10 0.00003 -0.00135 -0.00075
Cl11 -0.00111 0.00037 0.00093
Cl12 0.00080 -0.00064 -0.00056
Cl13 -0.00158 -0.00003 -0.00190
Cl14 -0.06049 -0.21286 -0.00079
Cl15 -0.00058 0.00139 0.00142
Cl16 0.00005 -0.00047 -0.00024
Cl17 0.00010 0.00055 0.00168
Cl18 -0.00086 0.00048 0.00019
Cl19 -0.00052 0.00133 -0.00037
Cl20 -0.00060 0.00165 -0.00031
Cl21 0.00065 0.00090 0.00007
Cl22 -0.00323 0.00160 -0.00325
Cl23 0.00057 0.00127 0.00090
Cl24 0.00150 -0.00006 0.00097
Cl25 -0.00096 0.00029 -0.00061
Cl26 -0.00041 0.00119 -0.00027
Cl27 -0.00111 -0.00205 -0.00259
Cl28 -0.00128 -0.00151 -0.00210
Cl29 0.00106 -0.00156 -0.00091
Cl30 0.00181 -0.00124 -0.00011
Cl31 0.00000 0.00053 0.00039
Cl32 0.00125 0.00166 -0.00053
Cl33 -0.00360 -0.00015 -0.00021
Cl34 0.00095 0.00105 0.00103
Cl35 0.00043 0.00010 0.00034
Cl36 -0.00008 0.00120 0.00010
Br1 0.00008 -0.00191 0.00056
Br2 0.01083 -0.00175 0.00162
Br3 -0.00436 0.00490 -0.00899
Br4 0.00356 0.00008 0.00333
Br5 0.00148 0.00191 -0.00061
Br6 -0.00105 0.00030 -0.00114
Br7 -0.00112 0.00174 0.00061
Br8 0.00286 -0.00072 -0.00168

Cl14 moved by 0.00052 -0.01499 0.00000; energy -82653.075968
Na1 0.00017 -0.00013 -0.00047
Na2 0.00015 -0.00015 -0.00035
Al1 -0.00029 0.00110 -0.00009
Al2 0.00215 -0.00272 -0.00095
Al3 0.00147 0.00021 -0.00170
Al4 -0.00158 -0.00164 0.00230
Al5 -0.00159 0.00139 -0.00236
Al6 -0.00036 0.00033 0.00053
Ti1 -0.00061 -0.00264 -0.00066
Ti2 -0.06051 -0.21619 -0.00001
Ti3 0.00027 -0.00075 -0.00160
Ti4 -0.00015 0.00086 0.00185
Ti5 -0.00049 0.00670 0.00025
Ti6 -0.00034 -0.00450 0.00077
Cl1 -0.00067 0.00100 -0.00202
Cl2 -0.00010 0.00107 -0.00030
Cl3 0.00073 -0.00067 -0.00176
Cl4 0.00540 -0.00575 -0.00886
Cl5 -0.00007 0.00038 -0.00049
Cl6 0.00079 -0.00074 0.00216
Cl7 0.00141 0.00014 -0.00021
Cl8 0.00117 -0.00156 0.00046
Cl9 -0.00096 -0.00009 0.00125
Cl10 -0.00024 -0.00200 -0.00111
Cl11 -0.00061 -0.00020 0.00084
Cl12 0.00223 -0.00027 -0.00059
Cl13 -0.00155 -0.00037 -0.00189
Cl14 0.06587 0.22872 0.00223
Cl15 -0.00001 0.00009 -0.00053
Cl16 -0.00065 0.00192 0.00002
Cl17 0.00022 0.00003 0.00157
Cl18 -0.00110 -0.00016 0.00020
Cl19 -0.00001 0.00017 -0.00017
Cl20 -0.00059 0.00193 -0.00084
Cl21 -0.00015 0.00018 0.00117
Cl22 -0.00249 -0.00272 -0.00439
Cl23 0.00044 0.00021 0.00044
Cl24 0.00128 0.00078 0.00026
Cl25 -0.00080 0.00040 -0.00015
Cl26 -0.00027 0.00076 0.00062
Cl27 0.00149 0.00288 0.00108
Cl28 -0.00050 -0.00020 -0.00067
Cl29 -0.00028 -0.00003 -0.00113
Cl30 0.00047 -0.00164 -0.00038
Cl31 0.00021 0.00089 0.00069
Cl32 -0.00042 -0.00380 -0.00043
Cl33 -0.00197 0.00134 -0.00188
Cl34 0.00108 0.00005 0.00045
Cl35 0.00023 0.00101 0.00059
Cl36 0.00017 0.00141 -0.00022
Br1 0.00010 0.00098 -0.00006
Br2 -0.01440 0.00362 0.00183
Br3 0.00439 -0.00633 0.00992
Br4 0.00296 -0.00035 0.00376
Br5 0.00076 -0.00047 -0.00079
Br6 -0.00018 0.00020 -0.00111
Br7 0.00000 -0.00351 0.00159
Br8 -0.00170 -0.00115 0.00128

Cl14 moved by -0.00124 -0.00163 0.01486; energy -82653.077510
Na1 0.00013 -0.00056 -0.00053
Na2 0.00041 0.00064 -0.00053
Al1 -0.00044 0.00041 -0.00038
Al2 0.00007 -0.00099 -0.00185
Al3 0.00104 0.00022 -0.00065
Al4 -0.00106 -0.00037 0.00243
Al5 -0.00121 0.00018 -0.00245
Al6 -0.00037 -0.00093 -0.00120
Ti1 -0.00146 -0.00033 0.00167
Ti2 -0.00778 -0.02714 0.01645
Ti3 -0.00007 -0.00202 -0.00188
Ti4 -0.00081 -0.00090 0.00074
Ti5 0.00009 0.00242 0.00043
Ti6 0.00021 -0.00155 0.00018
Cl1 0.00049 0.00030 0.00108
Cl2 -0.00017 0.00141 -0.00087
Cl3 -0.00030 0.00043 0.00009
Cl4 0.00465 0.00352 -0.00273
Cl5 0.00014 0.00006 -0.00097
Cl6 0.00077 -0.00051 0.00200
Cl7 0.00141 0.00018 -0.00016
Cl8 0.00125 -0.00163 0.00103
Cl9 -0.00061 0.00060 0.00171
Cl10 -0.00010 -0.00168 -0.00089
Cl11 -0.00083 0.00006 0.00088
Cl12 0.00207 -0.00050 -0.00042
Cl13 -0.00155 -0.00023 -0.00184
Cl14 0.01019 0.02898 -0.01655
Cl15 -0.00024 0.00061 0.00025
Cl16 -0.00008 0.00072 0.00013
Cl17 0.00014 0.00030 0.00167
Cl18 -0.00103 0.00009 0.00020
Cl19 -0.00019 0.00064 -0.00023
Cl20 -0.00060 0.00185 -0.00068
Cl21 0.00016 0.00048 0.00071
Cl22 -0.00282 -0.00123 -0.00362
Cl23 0.00054 0.00082 0.00070
Cl24 0.00142 0.00028 0.00077
Cl25 -0.00073 0.00020 0.00004
Cl26 -0.00032 0.00090 0.00032
Cl27 0.00084 0.00116 0.00253
Cl28 -0.00082 -0.00079 -0.00124
Cl29 0.00010 -0.00050 -0.00094
Cl30 0.00104 -0.00150 -0.00029
Cl31 0.00015 0.00067 0.00068
Cl32 0.00030 -0.00148 -0.00049
Cl33 -0.00257 0.00074 -0.00130
Cl34 0.00103 0.00046 0.00067
Cl35 0.00027 0.00060 0.00064
Cl36 0.00001 0.00138 -0.00002
Br1 -0.00076 -0.00024 0.00086
Br2 -0.00347 0.00040 0.00135
Br3 -0.00202 -0.00559 -0.00061
Br4 0.00321 -0.00015 0.00357
Br5 0.00106 0.00057 -0.00071
Br6 -0.00056 0.00023 -0.00111
Br7 -0.00048 -0.00049 0.00163
Br8 0.00025 -0.00118 -0.00032

Cl14 moved by 0.00124 0.00163 -0.01486; energy -82653.077492
Na1 0.00011 -0.00065 -0.00039
Na2 0.00025 0.00064 0.00010
Al1 -0.00048 0.00034 -0.00007
Al2 0.00093 -0.00059 -0.00176
Al3 0.00081 -0.00024 -0.00004
Al4 -0.00102 -0.00032 0.00333
Al5 -0.00095 -0.00031 -0.00247
Al6 -0.00033 -0.00059 -0.00057
Ti1 -0.00071 -0.00088 0.00161
Ti2 0.01005 0.02637 -0.01700
Ti3 -0.00010 -0.00237 -0.00171
Ti4 -0.00111 -0.00139 0.00003
Ti5 0.00023 0.00091 0.00058
Ti6 0.00172 0.00124 0.00219
Cl1 -0.00064 0.00016 -0.00287
Cl2 -0.00039 0.00164 -0.00119
Cl3 0.00093 -0.00031 -0.00131
Cl4 -0.00269 -0.00443 0.00649
Cl5 0.00020 0.00022 -0.00112
Cl6 0.00076 -0.00040 0.00185
Cl7 0.00137 0.00025 -0.00032
Cl8 0.00122 -0.00161 0.00081
Cl9 -0.00056 0.00071 0.00177
Cl10 -0.00010 -0.00167 -0.00096
Cl11 -0.00089 0.00012 0.00090
Cl12 0.00096 -0.00041 -0.00072
Cl13 -0.00158 -0.00017 -0.00194
Cl14 -0.01010 -0.02713 0.01831
Cl15 -0.00035 0.00087 0.00065
Cl16 -0.00050 0.00072 -0.00033
Cl17 0.00017 0.00028 0.00158
Cl18 -0.00094 0.00023 0.00019
Cl19 -0.00033 0.00086 -0.00031
Cl20 -0.00058 0.00173 -0.00047
Cl21 0.00035 0.00060 0.00052
Cl22 -0.00291 0.00008 -0.00400
Cl23 0.00047 0.00067 0.00064
Cl24 0.00137 0.00044 0.00046
Cl25 -0.00103 0.00049 -0.00081
Cl26 -0.00036 0.00105 0.00002
Cl27 -0.00049 -0.00037 -0.00424
Cl28 -0.00096 -0.00093 -0.00154
Cl29 0.00069 -0.00110 -0.00110
Cl30 0.00125 -0.00137 -0.00019
Cl31 0.00006 0.00074 0.00040
Cl32 0.00055 -0.00065 -0.00048
Cl33 -0.00302 0.00045 -0.00077
Cl34 0.00100 0.00063 0.00080
Cl35 0.00039 0.00052 0.00030
Cl36 0.00008 0.00123 -0.00010
Br1 0.00100 -0.00067 -0.00038
Br2 0.00017 0.00128 0.00209
Br3 0.00194 0.00411 0.00134
Br4 0.00332 -0.00011 0.00351
Br5 0.00117 0.00087 -0.00069
Br6 -0.00065 0.00027 -0.00113
Br7 -0.00064 -0.00136 0.00052
Br8 0.00085 -0.00070 -0.00006

Cl15 moved by 0.01500 0.00000 0.00000; energy -82653.077316
Na1 0.00012 -0.00070 -0.00019
Na2 0.00033 0.00069 -0.00001
Al1 -0.00059 0.00034 0.00059
Al2 0.00025 -0.00038 -0.00098
Al3 0.00177 -0.00025 0.00028
Al4 -0.00100 -0.00044 0.00351
Al5 -0.00132 -0.00104 -0.00132
Al6 -0.00020 -0.00070 -0.00065
Ti1 -0.00110 0.00025 0.00145
Ti2 0.00016 -0.00042 -0.00015
Ti3 -0.00031 -0.00196 -0.00120
Ti4 0.04246 -0.03449 -0.06103
Ti5 -0.00043 0.00025 -0.00028
Ti6 0.00071 -0.00052 0.00124
Cl1 0.00005 0.00016 -0.00108
Cl2 -0.00016 0.00120 -0.00069
Cl3 0.00032 -0.00001 -0.00067
Cl4 0.00226 -0.00107 0.00178
Cl5 0.00004 0.00007 -0.00123
Cl6 0.00087 -0.00018 0.00149
Cl7 0.00134 0.00030 -0.00053
Cl8 0.00120 -0.00162 0.00077
Cl9 -0.00062 0.00043 0.00148
Cl10 -0.00015 -0.00173 -0.00114
Cl11 -0.00073 -0.00003 0.00083
Cl12 0.00148 -0.00049 -0.00052
Cl13 -0.00163 -0.00015 -0.00221
Cl14 0.00021 0.00117 0.00072
Cl15 -0.04549 0.03472 0.06648
Cl16 0.00000 0.00048 -0.00057
Cl17 0.00018 0.00020 0.00135
Cl18 -0.00118 0.00040 -0.00001
Cl19 -0.00010 0.00085 -0.00041
Cl20 -0.00463 0.00682 -0.00266
Cl21 0.00020 0.00070 0.00067
Cl22 -0.00316 -0.00037 -0.00318
Cl23 0.00046 0.00073 0.00060
Cl24 0.00147 0.00048 0.00028
Cl25 -0.00093 0.00043 -0.00058
Cl26 -0.00050 0.00112 -0.00009
Cl27 0.00026 0.00051 -0.00067
Cl28 -0.00095 -0.00092 -0.00158
Cl29 0.00033 -0.00072 -0.00096
Cl30 0.00512 -0.00406 -0.00580
Cl31 -0.00001 0.00087 0.00026
Cl32 0.00198 0.00123 -0.00040
Cl33 -0.00252 0.00069 -0.00113
Cl34 0.00089 0.00110 0.00050
Cl35 0.00036 0.00052 0.00034
Cl36 -0.00005 0.00112 -0.00017
Br1 -0.00003 -0.00081 0.00014
Br2 0.00062 0.00193 0.00174
Br3 0.00112 -0.00130 0.00041
Br4 0.00340 -0.00009 0.00344
Br5 -0.00223 -0.00358 0.00192
Br6 -0.00005 0.00034 -0.00112
Br7 -0.00055 -0.00096 0.00112
Br8 0.00062 -0.00113 -0.00024

Cl15 moved by -0.01500 0.00000 0.00000; energy -82653.077322
Na1 0.00012 -0.00050 -0.00073
Na2 0.00033 0.00058 -0.00044
Al1 -0.00034 0.00041 -0.00105
Al2 0.00074 -0.00122 -0.00266
Al3 0.00007 0.00024 -0.00096
Al4 -0.00108 -0.00026 0.00223
Al5 -0.00084 0.00093 -0.00361
Al6 -0.00050 -0.00081 -0.00112
Ti1 -0.00106 -0.00147 0.00182
Ti2 0.00179 -0.00159 -0.00010
Ti3 0.00014 -0.00243 -0.00240
Ti4 -0.04490 0.03175 0.06097
Ti5 0.00075 0.00314 0.00131
Ti6 0.00120 0.00019 0.00113
Cl1 -0.00022 0.00029 -0.00081
Cl2 -0.00040 0.00185 -0.00137
Cl3 0.00034 0.00013 -0.00056
Cl4 -0.00036 0.00027 0.00195
Cl5 0.00029 0.00020 -0.00087
Cl6 0.00066 -0.00073 0.00237
Cl7 0.00144 0.00012 0.00005
Cl8 0.00128 -0.00163 0.00107
Cl9 -0.00055 0.00089 0.00200
Cl10 -0.00006 -0.00162 -0.00071
Cl11 -0.00099 0.00021 0.00095
Cl12 0.00156 -0.00042 -0.00062
Cl13 -0.00151 -0.00025 -0.00158
Cl14 0.00030 0.00174 0.00068
Cl15 0.04541 -0.03278 -0.06464
Cl16 -0.00058 0.00098 0.00038
Cl17 0.00014 0.00038 0.00190
Cl18 -0.00078 -0.00009 0.00040
Cl19 -0.00043 0.00064 -0.00013
Cl20 0.00346 -0.00322 0.00155
Cl21 0.00031 0.00037 0.00056
Cl22 -0.00255 -0.00082 -0.00446
Cl23 0.00055 0.00076 0.00073
Cl24 0.00132 0.00024 0.00096
Cl25 -0.00083 0.00025 -0.00018
Cl26 -0.00017 0.00083 0.00044
Cl27 0.00010 0.00030 -0.00089
Cl28 -0.00083 -0.00080 -0.00118
Cl29 0.00046 -0.00088 -0.00108
Cl30 -0.00276 0.00108 0.00511
Cl31 0.00023 0.00055 0.00082
Cl32 -0.00121 -0.00345 -0.00056
Cl33 -0.00306 0.00050 -0.00096
Cl34 0.00114 -0.00001 0.00096
Cl35 0.00031 0.00060 0.00060
Cl36 0.00014 0.00150 0.00005
Br1 0.00025 -0.00008 0.00036
Br2 -0.00399 -0.00019 0.00171
Br3 -0.00121 -0.00004 0.00037
Br4 0.00312 -0.00018 0.00365
Br5 0.00448 0.00505 -0.00328
Br6 -0.00118 0.00016 -0.00112
Br7 -0.00057 -0.00091 0.00105
Br8 0.00048 -0.00075 -0.00013

Cl15 moved by -0.00052 0.01499 0.00000; energy -82653.077211
Na1 0.00010 -0.00043 -0.00082
Na2 0.00033 0.00053 -0.00050
Al1 -0.00038 0.00047 -0.00128
Al2 0.00070 -0.00137 -0.00280
Al3 0.00005 0.00035 -0.00133
Al4 -0.00112 -0.00029 0.00211
Al5 -0.00098 0.00168 -0.00348
Al6 -0.00050 -0.00100 -0.00125
Ti1 -0.00148 -0.00306 0.00179
Ti2 0.00056 -0.00136 0.00083
Ti3 0.00007 -0.00259 -0.00274
Ti4 -0.03448 0.05631 0.07549
Ti5 0.00051 0.00202 0.00141
Ti6 0.00104 0.00025 0.00133
Cl1 -0.00022 0.00034 -0.00078
Cl2 -0.00054 0.00229 -0.00178
Cl3 0.00032 0.00021 -0.00048
Cl4 0.00044 -0.00043 0.00103
Cl5 0.00025 0.00017 -0.00085
Cl6 0.00066 -0.00081 0.00239
Cl7 0.00148 0.00007 0.00020
Cl8 0.00128 -0.00159 0.00112
Cl9 -0.00053 0.00103 0.00204
Cl10 -0.00003 -0.00161 -0.00065
Cl11 -0.00106 0.00028 0.00100
Cl12 0.00183 -0.00041 -0.00064
Cl13 -0.00147 -0.00028 -0.00146
Cl14 0.00048 0.00212 0.00067
Cl15 0.03462 -0.05935 -0.07865
Cl16 -0.00053 0.00137 0.00062
Cl17 0.00015 0.00036 0.00195
Cl18 -0.00079 -0.00024 0.00048
Cl19 -0.00041 0.00048 -0.00003
Cl20 0.00447 -0.00544 0.00215
Cl21 0.00053 0.00029 0.00076
Cl22 -0.00257 -0.00060 -0.00415
Cl23 0.00056 0.00083 0.00074
Cl24 0.00132 0.00023 0.00101
Cl25 -0.00083 0.00026 -0.00021
Cl26 -0.00014 0.00075 0.00056
Cl27 0.00009 0.00027 -0.00093
Cl28 -0.00080 -0.00077 -0.00112
Cl29 0.00056 -0.00098 -0.00114
Cl30 -0.00563 -0.00235 -0.00139
Cl31 0.00025 0.00052 0.00088
Cl32 0.00107 -0.00095 -0.00063
Cl33 -0.00302 0.00052 -0.00095
Cl34 0.00123 0.00105 -0.00011
Cl35 0.00030 0.00063 0.00062
Cl36 0.00018 0.00160 0.00010
Br1 0.00061 0.00275 -0.00041
Br2 0.00009 0.00141 0.00166
Br3 -0.00068 -0.00030 0.00034
Br4 0.00312 -0.00026 0.00366
Br5 0.00031 0.00619 0.00375
Br6 -0.00099 0.00019 -0.00111
Br7 -0.00072 -0.00075 0.00073
Br8 0.00035 -0.00059 0.00019

Cl15 moved by 0.00052 -0.01499 0.00000; energy -82653.077189
Na1 0.00013 -0.00078 -0.00010
Na2 0.00034 0.00074 0.00005
Al1 -0.00054 0.00028 0.00083
Al2 0.00029 -0.00023 -0.00084
Al3 0.00179 -0.00035 0.00063
Al4 -0.00096 -0.00040 0.00364
Al5 -0.00119 -0.00178 -0.00139
Al6 -0.00020 -0.00052 -0.00052
Ti1 -0.00070 0.00180 0.00146
Ti2 0.00134 -0.00064 -0.00106
Ti3 -0.00024 -0.00180 -0.00086
Ti4 0.03343 -0.05855 -0.07670
Ti5 -0.00020 0.00130 -0.00039
Ti6 0.00087 -0.00059 0.00103
Cl1 0.00005 0.00011 -0.00111
Cl2 -0.00002 0.00076 -0.00029
Cl3 0.00033 -0.00009 -0.00075
Cl4 0.00151 -0.00041 0.00269
Cl5 0.00009 0.00010 -0.00124
Cl6 0.00087 -0.00010 0.00145
Cl7 0.00129 0.00036 -0.00068
Cl8 0.00120 -0.00165 0.00073
Cl9 -0.00064 0.00029 0.00144
Cl10 -0.00017 -0.00173 -0.00120
Cl11 -0.00066 -0.00010 0.00078
Cl12 0.00122 -0.00050 -0.00050
Cl13 -0.00166 -0.00012 -0.00233
Cl14 0.00003 0.00079 0.00074
Cl15 -0.03603 0.06076 0.08168
Cl16 -0.00005 0.00012 -0.00079
Cl17 0.00017 0.00021 0.00129
Cl18 -0.00118 0.00055 -0.00010
Cl19 -0.00011 0.00101 -0.00052
Cl20 -0.00571 0.00905 -0.00327
Cl21 -0.00003 0.00078 0.00046
Cl22 -0.00314 -0.00058 -0.00346
Cl23 0.00045 0.00066 0.00060
Cl24 0.00146 0.00048 0.00024
Cl25 -0.00092 0.00043 -0.00056
Cl26 -0.00054 0.00119 -0.00022
Cl27 0.00028 0.00054 -0.00063
Cl28 -0.00098 -0.00095 -0.00165
Cl29 0.00022 -0.00063 -0.00089
Cl30 0.00789 -0.00052 0.00092
Cl31 -0.00004 0.00090 0.00021
Cl32 -0.00023 -0.00118 -0.00034
Cl33 -0.00255 0.00066 -0.00114
Cl34 0.00081 -0.00001 0.00159
Cl35 0.00037 0.00049 0.00032
Cl36 -0.00008 0.00103 -0.00021
Br1 -0.00038 -0.00352 0.00085
Br2 -0.00344 0.00031 0.00179
Br3 0.00063 -0.00106 0.00044
Br4 0.00340 -0.00001 0.00343
Br5 0.00198 -0.00485 -0.00533
Br6 -0.00022 0.00031 -0.00113
Br7 -0.00041 -0.00111 0.00142
Br8 0.00074 -0.00127 -0.00055

Cl15 moved by -0.00124 -0.00163 0.01486; energy -82653.076511
Na1 0.00007 -0.00029 -0.00122
Na2 0.00031 0.00047 -0.00078
Al1 -0.00007 0.00049 -0.00241
Al2 0.00104 -0.00172 -0.00367
Al3 -0.00051 -0.00002 -0.00269
Al4 -0.00116 -0.00020 0.00123
Al5 -0.00027 0.00175 -0.00564
Al6 -0.00070 -0.00078 -0.00147
Ti1 -0.00088 -0.00239 0.00246
Ti2 0.00157 -0.00193 0.00242
Ti3 0.00012 -0.00292 -0.00346
Ti4 -0.05882 0.06713 0.15046
Ti5 0.00066 0.00336 0.00242
Ti6 0.00133 0.00066 0.00087
Cl1 -0.00038 0.00040 -0.00063
Cl2 -0.00056 0.00229 -0.00180
Cl3 0.00035 0.00021 -0.00049
Cl4 0.00117 -0.00116 0.00085
Cl5 0.00036 0.00043 -0.00064
Cl6 0.00050 -0.00114 0.00318
Cl7 0.00157 -0.00006 0.00056
Cl8 0.00134 -0.00165 0.00131
Cl9 -0.00045 0.00131 0.00231
Cl10 -0.00001 -0.00156 -0.00038
Cl11 -0.00119 0.00040 0.00106
Cl12 0.00144 -0.00036 -0.00066
Cl13 -0.00141 -0.00034 -0.00109
Cl14 0.00046 0.00237 0.00063
Cl15 0.06292 -0.07039 -0.15642
Cl16 -0.00082 0.00145 0.00109
Cl17 0.00011 0.00051 0.00234
Cl18 -0.00061 -0.00032 0.00157
Cl19 -0.00070 0.00049 0.00014
Cl20 0.00091 -0.00104 0.00914
Cl21 0.00099 0.00027 0.00149
Cl22 -0.00209 -0.00088 -0.00496
Cl23 0.00062 0.00071 0.00081
Cl24 0.00123 0.00007 0.00142
Cl25 -0.00074 0.00011 0.00014
Cl26 0.00001 0.00063 0.00106
Cl27 0.00003 0.00021 -0.00098
Cl28 -0.00072 -0.00068 -0.00085
Cl29 0.00055 -0.00099 -0.00117
Cl30 -0.01040 -0.00269 -0.00298
Cl31 0.00040 0.00037 0.00121
Cl32 -0.00016 -0.00284 -0.00075
Cl33 -0.00332 0.00038 -0.00080
Cl34 0.00091 -0.00183 0.00263
Cl35 0.00027 0.00068 0.00081
Cl36 0.00025 0.00172 0.00018
Br1 0.00038 -0.00048 0.00105
Br2 -0.00182 0.00035 0.00155
Br3 -0.00149 0.00037 -0.00033
Br4 0.00301 -0.00029 0.00375
Br5 0.00590 0.01043 -0.00319
Br6 -0.00133 0.00029 -0.00111
Br7 -0.00073 -0.00070 0.00064
Br8 0.00054 -0.00066 -0.00025

Cl15 moved by 0.00124 0.00163 -0.01486; energy -82653.076465
Na1 0.00017 -0.00092 0.00031
Na2 0.00035 0.00080 0.00034
Al1 -0.00085 0.00026 0.00195
Al2 -0.00005 0.00013 0.00004
Al3 0.00233 0.00000 0.00198
Al4 -0.00092 -0.00050 0.00451
Al5 -0.00187 -0.00185 0.00068
Al6 0.00000 -0.00072 -0.00029
Ti1 -0.00127 0.00124 0.00082
Ti2 0.00034 -0.00007 -0.00258
Ti3 -0.00030 -0.00147 -0.00014
Ti4 0.06066 -0.07442 -0.15673
Ti5 -0.00035 0.00000 -0.00140
Ti6 0.00059 -0.00100 0.00147
Cl1 0.00021 0.00006 -0.00126
Cl2 0.00001 0.00075 -0.00024
Cl3 0.00030 -0.00010 -0.00075
Cl4 0.00082 0.00030 0.00285
Cl5 -0.00003 -0.00015 -0.00145
Cl6 0.00103 0.00023 0.00068
Cl7 0.00121 0.00049 -0.00105
Cl8 0.00114 -0.00159 0.00053
Cl9 -0.00071 0.00001 0.00117
Cl10 -0.00020 -0.00179 -0.00148
Cl11 -0.00052 -0.00023 0.00072
Cl12 0.00158 -0.00055 -0.00048
Cl13 -0.00172 -0.00007 -0.00270
Cl14 0.00005 0.00052 0.00078
Cl15 -0.06727 0.07692 0.16432
Cl16 0.00024 0.00002 -0.00127
Cl17 0.00020 0.00006 0.00091
Cl18 -0.00134 0.00063 -0.00110
Cl19 0.00017 0.00100 -0.00069
Cl20 -0.00208 0.00461 -0.01052
Cl21 -0.00047 0.00080 -0.00025
Cl22 -0.00362 -0.00031 -0.00266
Cl23 0.00039 0.00077 0.00052
Cl24 0.00156 0.00065 -0.00018
Cl25 -0.00101 0.00058 -0.00090
Cl26 -0.00068 0.00132 -0.00071
Cl27 0.00035 0.00061 -0.00058
Cl28 -0.00106 -0.00104 -0.00192
Cl29 0.00023 -0.00061 -0.00087
Cl30 0.01280 -0.00012 0.00259
Cl31 -0.00019 0.00105 -0.00012
Cl32 0.00100 0.00071 -0.00021
Cl33 -0.00226 0.00081 -0.00129
Cl34 0.00112 0.00286 -0.00112
Cl35 0.00039 0.00044 0.00013
Cl36 -0.00015 0.00090 -0.00030
Br1 -0.00018 -0.00044 -0.00058
Br2 -0.00161 0.00134 0.00190
Br3 0.00141 -0.00169 0.00107
Br4 0.00350 0.00001 0.00334
Br5 -0.00377 -0.00906 0.00190
Br6 0.00012 0.00021 -0.00113
Br7 -0.00040 -0.00116 0.00152
Br8 0.00057 -0.00123 -0.00014

Cl16 moved by 0.01500 0.00000 0.00000; energy -82653.077224
Na1 -0.00004 -0.00046 -0.00049
Na2 -0.00094 -0.00031 0.00038
Al1 0.00005 0.00074 0.00005
Al2 0.04279 -0.04012 -0.06653
Al3 0.00096 0.00148 -0.00044
Al4 -0.00038 -0.00073 0.00362
Al5 -0.00064 0.00047 -0.00256
Al6 0.00002 -0.00200 -0.00263
Ti1 -0.00135 -0.00136 0.00217
Ti2 0.00044 -0.00083 -0.00135
Ti3 -0.00023 -0.00209 -0.00168
Ti4 -0.00130 -0.00086 0.00107
Ti5 -0.00013 0.00181 0.00016
Ti6 0.00080 -0.00024 0.00134
Cl1 0.00924 -0.00456 -0.00912
Cl2 -0.00036 0.00169 -0.00129
Cl3 0.00356 0.00277 0.00031
Cl4 0.00082 -0.00029 0.00213
Cl5 0.00332 -0.00183 0.00096
Cl6 0.00061 -0.00064 0.00211
Cl7 0.00140 0.00020 -0.00025
Cl8 0.00153 -0.00170 0.00126
Cl9 -0.00059 0.00062 0.00170
Cl10 -0.00034 -0.00198 -0.00116
Cl11 -0.00076 0.00001 0.00085
Cl12 0.00173 -0.00045 -0.00057
Cl13 -0.00165 -0.00024 -0.00197
Cl14 0.00078 0.00182 0.00100
Cl15 0.00000 0.00050 -0.00009
Cl16 -0.05798 0.04264 0.06982
Cl17 0.00014 0.00014 0.00152
Cl18 -0.00114 -0.00026 0.00016
Cl19 -0.00045 0.00069 -0.00022
Cl20 -0.00066 0.00188 -0.00074
Cl21 0.00038 0.00034 0.00044
Cl22 -0.00291 -0.00055 -0.00373
Cl23 0.00037 0.00079 0.00083
Cl24 -0.00123 -0.00014 0.00031
Cl25 -0.00088 0.00040 -0.00047
Cl26 -0.00026 0.00065 0.00043
Cl27 0.00020 0.00040 -0.00080
Cl28 -0.00092 -0.00055 -0.00157
Cl29 0.00044 -0.00081 -0.00104
Cl30 0.00136 -0.00143 -0.00024
Cl31 -0.00003 0.00079 0.00043
Cl32 0.00041 -0.00112 -0.00048
Cl33 -0.00271 0.00064 -0.00109
Cl34 0.00096 0.00046 0.00075
Cl35 0.00010 0.00078 0.00014
Cl36 -0.00254 0.00255 0.00052
Br1 0.00027 -0.00006 0.00011
Br2 0.00020 0.00053 0.00114
Br3 0.00352 0.00084 0.00194
Br4 0.00331 -0.00011 0.00351
Br5 0.00109 0.00058 -0.00072
Br6 -0.00039 0.00025 -0.00112
Br7 -0.00043 -0.00094 0.00132
Br8 0.00041 -0.00079 -0.00018

Cl16 moved by -0.01500 0.00000 0.00000; energy -82653.077235
Na1 0.00027 -0.00075 -0.00043
Na2 0.00160 0.00159 -0.00083
Al1 -0.00097 0.00001 -0.00050
Al2 -0.04118 0.03925 0.06407
Al3 0.00091 -0.00147 -0.00027
Al4 -0.00174 0.00001 0.00214
Al5 -0.00152 -0.00059 -0.00237
Al6 -0.00065 0.00048 0.00084
Ti1 -0.00081 0.00012 0.00110
Ti2 0.00141 -0.00119 0.00109
Ti3 0.00006 -0.00229 -0.00191
Ti4 -0.00063 -0.00141 -0.00027
Ti5 0.00044 0.00155 0.00085
Ti6 0.00111 -0.00010 0.00102
Cl1 -0.00956 0.00512 0.00738
Cl2 -0.00020 0.00136 -0.00077
Cl3 -0.00281 -0.00256 -0.00152
Cl4 0.00114 -0.00054 0.00161
Cl5 -0.00287 0.00204 -0.00297
Cl6 0.00092 -0.00027 0.00175
Cl7 0.00137 0.00023 -0.00024
Cl8 0.00094 -0.00154 0.00059
Cl9 -0.00058 0.00069 0.00177
Cl10 0.00014 -0.00137 -0.00069
Cl11 -0.00095 0.00017 0.00092
Cl12 0.00131 -0.00046 -0.00057
Cl13 -0.00148 -0.00016 -0.00182
Cl14 -0.00029 0.00109 0.00040
Cl15 -0.00058 0.00097 0.00098
Cl16 0.05680 -0.04186 -0.07122
Cl17 0.00017 0.00043 0.00172
Cl18 -0.00083 0.00058 0.00023
Cl19 -0.00008 0.00080 -0.00032
Cl20 -0.00053 0.00171 -0.00041
Cl21 0.00012 0.00074 0.00079
Cl22 -0.00280 -0.00064 -0.00389
Cl23 0.00063 0.00069 0.00051
Cl24 0.00405 0.00087 0.00083
Cl25 -0.00088 0.00029 -0.00030
Cl26 -0.00042 0.00129 -0.00008
Cl27 0.00017 0.00041 -0.00076
Cl28 -0.00085 -0.00116 -0.00120
Cl29 0.00035 -0.00080 -0.00100
Cl30 0.00093 -0.00145 -0.00025
Cl31 0.00024 0.00063 0.00065
Cl32 0.00043 -0.00102 -0.00049
Cl33 -0.00287 0.00055 -0.00100
Cl34 0.00106 0.00063 0.00072
Cl35 0.00057 0.00033 0.00080
Cl36 0.00261 0.00000 -0.00068
Br1 -0.00005 -0.00082 0.00038
Br2 -0.00353 0.00115 0.00227
Br3 -0.00367 -0.00228 -0.00118
Br4 0.00322 -0.00015 0.00357
Br5 0.00115 0.00086 -0.00068
Br6 -0.00083 0.00025 -0.00112
Br7 -0.00070 -0.00092 0.00084
Br8 0.00069 -0.00109 -0.00018

Cl16 moved by -0.00052 0.01499 0.00000; energy -82653.077089
Na1 0.00009 -0.00112 -0.00055
Na2 0.00088 0.00174 -0.00050
Al1 -0.00055 -0.00051 -0.00088
Al2 -0.04161 0.06180 0.08436
Al3 0.00186 -0.00128 0.00019
Al4 -0.00082 0.00053 0.00291
Al5 -0.00154 -0.00245 -0.00239
Al6 -0.00607 -0.00110 -0.00058
Ti1 -0.00137 0.00199 0.00215
Ti2 0.00111 0.00096 -0.00165
Ti3 -0.00010 -0.00247 -0.00229
Ti4 -0.00081 -0.00183 -0.00043
Ti5 0.00016 0.00096 0.00122
Ti6 0.00103 0.00011 0.00076
Cl1 -0.00524 -0.00078 0.00311
Cl2 -0.00023 0.00137 -0.00099
Cl3 0.00290 0.00068 -0.00130
Cl4 0.00076 -0.00016 0.00241
Cl5 -0.00183 0.00074 -0.00239
Cl6 0.00081 0.00024 0.00147
Cl7 0.00144 0.00017 -0.00004
Cl8 0.00194 -0.00202 0.00146
Cl9 -0.00048 0.00086 0.00191
Cl10 -0.00009 -0.00126 -0.00063
Cl11 -0.00097 0.00021 0.00096
Cl12 0.00163 -0.00052 -0.00050
Cl13 -0.00157 -0.00005 -0.00169
Cl14 -0.00013 0.00024 0.00053
Cl15 -0.00056 0.00135 0.00122
Cl16 0.04460 -0.07540 -0.09408
Cl17 0.00007 0.00059 0.00177
Cl18 -0.00086 0.00217 -0.00008
Cl19 -0.00013 0.00107 -0.00038
Cl20 -0.00053 0.00172 -0.00040
Cl21 0.00013 0.00091 0.00068
Cl22 -0.00278 -0.00069 -0.00397
Cl23 0.00144 0.00172 0.00066
Cl24 0.00093 -0.00196 -0.00029
Cl25 -0.00083 0.00022 -0.00018
Cl26 -0.00057 0.00138 -0.00021
Cl27 0.00018 0.00037 -0.00074
Cl28 -0.00103 -0.00132 -0.00156
Cl29 0.00038 -0.00082 -0.00098
Cl30 0.00106 -0.00141 -0.00024
Cl31 0.00010 0.00049 0.00071
Cl32 0.00056 -0.00058 -0.00050
Cl33 -0.00291 0.00049 -0.00092
Cl34 0.00095 0.00113 0.00088
Cl35 0.00048 0.00021 0.00061
Cl36 0.00353 0.01153 0.00759
Br1 -0.00025 -0.00151 0.00053
Br2 -0.00228 0.00076 0.00189
Br3 0.00283 -0.00012 0.00176
Br4 0.00322 -0.00014 0.00358
Br5 0.00123 0.00110 -0.00066
Br6 -0.00065 0.00024 -0.00112
Br7 -0.00070 -0.00072 0.00056
Br8 0.00115 0.00017 -0.00285

Cl16 moved by 0.00052 -0.01499 0.00000; energy -82653.077069
Na1 0.00015 -0.00008 -0.00037
Na2 -0.00022 -0.00048 0.00006
Al1 -0.00036 0.00127 0.00042
Al2 0.04125 -0.06315 -0.08505
Al3 -0.00003 0.00126 -0.00091
Al4 -0.00130 -0.00126 0.00285
Al5 -0.00060 0.00234 -0.00252
Al6 0.00534 -0.00038 -0.00116
Ti1 -0.00079 -0.00322 0.00108
Ti2 0.00078 -0.00300 0.00142
Ti3 -0.00007 -0.00191 -0.00130
Ti4 -0.00111 -0.00044 0.00123
Ti5 0.00015 0.00241 -0.00021
Ti6 0.00088 -0.00046 0.00160
Cl1 0.00509 0.00118 -0.00500
Cl2 -0.00032 0.00168 -0.00107
Cl3 -0.00222 -0.00057 0.00006
Cl4 0.00120 -0.00068 0.00132
Cl5 0.00219 -0.00045 0.00032
Cl6 0.00072 -0.00116 0.00239
Cl7 0.00134 0.00025 -0.00044
Cl8 0.00054 -0.00122 0.00038
Cl9 -0.00069 0.00045 0.00156
Cl10 -0.00012 -0.00209 -0.00123
Cl11 -0.00075 -0.00003 0.00081
Cl12 0.00140 -0.00039 -0.00064
Cl13 -0.00157 -0.00035 -0.00210
Cl14 0.00065 0.00269 0.00088
Cl15 -0.00003 0.00010 -0.00036
Cl16 -0.04388 0.07647 0.09089
Cl17 0.00025 -0.00001 0.00147
Cl18 -0.00110 -0.00193 0.00050
Cl19 -0.00040 0.00042 -0.00017
Cl20 -0.00066 0.00187 -0.00075
Cl21 0.00037 0.00016 0.00055
Cl22 -0.00294 -0.00050 -0.00365
Cl23 -0.00042 -0.00024 0.00067
Cl24 0.00189 0.00269 0.00142
Cl25 -0.00093 0.00047 -0.00059
Cl26 -0.00011 0.00057 0.00056
Cl27 0.00019 0.00043 -0.00082
Cl28 -0.00074 -0.00038 -0.00121
Cl29 0.00041 -0.00078 -0.00106
Cl30 0.00123 -0.00147 -0.00025
Cl31 0.00011 0.00094 0.00037
Cl32 0.00027 -0.00157 -0.00046
Cl33 -0.00267 0.00070 -0.00117
Cl34 0.00108 -0.00004 0.00058
Cl35 0.00020 0.00090 0.00032
Cl36 -0.00340 -0.00871 -0.00753
Br1 0.00047 0.00063 -0.00003
Br2 -0.00110 0.00094 0.00156
Br3 -0.00292 -0.00124 -0.00100
Br4 0.00330 -0.00013 0.00351
Br5 0.00100 0.00033 -0.00074
Br6 -0.00056 0.00026 -0.00112
Br7 -0.00043 -0.00115 0.00160
Br8 -0.00005 -0.00197 0.00243

Cl16 moved by -0.00124 -0.00163 0.01486; energy -82653.076453
Na1 0.00017 -0.00078 -0.00044
Na2 0.00112 0.00121 -0.00040
Al1 -0.00065 -0.00014 -0.00076
Al2 -0.06580 0.08079 0.14354
Al3 0.00110 0.00000 0.00098
Al4 0.00452 0.00352 -0.00079
Al5 -0.00100 -0.00047 -0.00170
Al6 -0.00373 -0.00091 0.00145
Ti1 -0.00045 -0.00007 -0.00063
Ti2 0.00132 -0.00176 -0.00031
Ti3 0.00010 -0.00247 -0.00273
Ti4 -0.00049 -0.00168 -0.00119
Ti5 0.00027 0.00142 0.00108
Ti6 0.00091 0.00020 -0.00081
Cl1 -0.00607 0.00351 0.00072
Cl2 0.00008 0.00095 0.00006
Cl3 0.00028 -0.00088 -0.00246
Cl4 0.00077 -0.00010 0.00251
Cl5 0.00144 -0.00102 -0.00094
Cl6 0.00076 -0.00020 0.00169
Cl7 0.00148 0.00010 0.00011
Cl8 0.00156 -0.00142 0.00056
Cl9 -0.00045 0.00091 0.00199
Cl10 -0.00003 -0.00133 -0.00069
Cl11 -0.00111 0.00032 0.00104
Cl12 0.00101 -0.00049 -0.00050
Cl13 -0.00153 -0.00009 -0.00167
Cl14 0.00097 0.00145 0.00097
Cl15 -0.00076 0.00136 0.00162
Cl16 0.07174 -0.08678 -0.16678
Cl17 0.00012 0.00044 0.00177
Cl18 -0.00093 -0.00027 0.00044
Cl19 -0.00023 0.00083 -0.00048
Cl20 -0.00040 0.00152 -0.00001
Cl21 0.00033 0.00057 0.00018
Cl22 -0.00276 -0.00072 -0.00393
Cl23 0.00106 0.00118 0.00043
Cl24 -0.00244 -0.00097 0.01778
Cl25 -0.00063 -0.00015 0.00059
Cl26 -0.00042 0.00102 -0.00013
Cl27 0.00037 0.00074 -0.00035
Cl28 -0.00188 -0.00173 -0.00155
Cl29 0.00027 -0.00078 -0.00085
Cl30 0.00086 -0.00141 -0.00022
Cl31 -0.00006 -0.00066 0.00209
Cl32 0.00049 -0.00086 -0.00050
Cl33 -0.00314 0.00034 -0.00070
Cl34 0.00105 0.00062 0.00039
Cl35 -0.00089 0.00074 0.00128
Cl36 0.00175 0.00669 0.00097
Br1 0.00000 -0.00102 0.00106
Br2 -0.00309 0.00095 0.00197
Br3 -0.00003 -0.00041 -0.00040
Br4 0.00310 -0.00021 0.00367
Br5 0.00117 0.00097 -0.00068
Br6 -0.00073 0.00026 -0.00111
Br7 -0.00072 -0.00079 0.00071
Br8 0.00026 -0.00206 0.00198

Cl16 moved by 0.00124 0.00163 -0.01486; energy -82653.076489
Na1 0.00007 -0.00043 -0.00047
Na2 -0.00045 0.00006 -0.00003
Al1 -0.00028 0.00089 0.00033
Al2 0.06287 -0.07685 -0.14089
Al3 0.00078 -0.00006 -0.00168
Al4 -0.00654 -0.00419 0.00654
Al5 -0.00116 0.00032 -0.00323
Al6 0.00306 -0.00059 -0.00320
Ti1 -0.00171 -0.00116 0.00390
Ti2 0.00057 -0.00022 0.00003
Ti3 -0.00027 -0.00191 -0.00085
Ti4 -0.00143 -0.00059 0.00198
Ti5 0.00004 0.00194 -0.00007
Ti6 0.00100 -0.00054 0.00318
Cl1 0.00590 -0.00303 -0.00266
Cl2 -0.00064 0.00210 -0.00213
Cl3 0.00034 0.00097 0.00123
Cl4 0.00119 -0.00073 0.00122
Cl5 -0.00111 0.00131 -0.00116
Cl6 0.00077 -0.00071 0.00216
Cl7 0.00130 0.00033 -0.00060
Cl8 0.00091 -0.00183 0.00128
Cl9 -0.00071 0.00040 0.00148
Cl10 -0.00017 -0.00202 -0.00116
Cl11 -0.00061 -0.00014 0.00074
Cl12 0.00204 -0.00042 -0.00064
Cl13 -0.00161 -0.00030 -0.00212
Cl14 -0.00047 0.00146 0.00043
Cl15 0.00018 0.00010 -0.00074
Cl16 -0.06841 0.08262 0.16007
Cl17 0.00020 0.00014 0.00147
Cl18 -0.00104 0.00059 -0.00004
Cl19 -0.00029 0.00067 -0.00007
Cl20 -0.00079 0.00206 -0.00114
Cl21 0.00017 0.00051 0.00106
Cl22 -0.00296 -0.00047 -0.00369
Cl23 -0.00005 0.00030 0.00091
Cl24 0.00518 0.00170 -0.01610
Cl25 -0.00113 0.00084 -0.00137
Cl26 -0.00026 0.00094 0.00047
Cl27 0.00000 0.00006 -0.00121
Cl28 0.00009 0.00001 -0.00124
Cl29 0.00052 -0.00083 -0.00119
Cl30 0.00143 -0.00146 -0.00027
Cl31 0.00026 0.00206 -0.00100
Cl32 0.00035 -0.00129 -0.00046
Cl33 -0.00243 0.00085 -0.00139
Cl34 0.00097 0.00048 0.00108
Cl35 0.00154 0.00038 -0.00035
Cl36 -0.00168 -0.00407 -0.00114
Br1 0.00022 0.00015 -0.00061
Br2 -0.00025 0.00074 0.00146
Br3 0.00002 -0.00095 0.00121
Br4 0.00343 -0.00005 0.00342
Br5 0.00107 0.00046 -0.00072
Br6 -0.00048 0.00024 -0.00114
Br7 -0.00040 -0.00108 0.00146
Br8 0.00083 0.00024 -0.00238

Cl17 moved by 0.01500 0.00000 0.00000; energy -82653.077069
Na1 0.00391 0.00039 0.00261
Na2 0.00033 0.00086 -0.00034
Al1 0.05927 -0.06918 -0.02809
Al2 0.00077 -0.00027 -0.00183
Al3 -0.00008 -0.00001 -0.00138
Al4 -0.00057 0.00041 0.00288
Al5 0.00233 -0.00348 0.00237
Al6 -0.00073 -0.00045 -0.00082
Ti1 -0.00138 -0.00028 0.00152
Ti2 0.00087 -0.00088 0.00017
Ti3 -0.00183 -0.00544 0.00080
Ti4 -0.00122 -0.00135 0.00040
Ti5 0.00013 0.00156 0.00089
Ti6 -0.00010 0.00073 0.00154
Cl1 -0.00018 0.00015 -0.00091
Cl2 -0.00016 0.00142 -0.00082
Cl3 0.00039 -0.00003 -0.00069
Cl4 0.00104 -0.00050 0.00167
Cl5 0.00029 0.00009 -0.00089
Cl6 0.00920 -0.00118 -0.01006
Cl7 0.00469 0.00207 -0.00164
Cl8 0.00134 -0.00175 0.00104
Cl9 0.00052 0.00132 0.00031
Cl10 -0.00426 -0.00030 -0.00007
Cl11 -0.00100 0.00122 0.00070
Cl12 0.00172 -0.00045 -0.00059
Cl13 0.00306 -0.00934 -0.00084
Cl14 0.00024 0.00139 0.00068
Cl15 -0.00027 0.00073 0.00040
Cl16 -0.00031 0.00064 -0.00015
Cl17 -0.07910 0.08017 0.03353
Cl18 -0.00046 0.00099 0.00006
Cl19 -0.00228 0.00108 -0.00011
Cl20 -0.00019 0.00219 0.00056
Cl21 0.00037 0.00061 0.00079
Cl22 -0.00280 -0.00066 -0.00399
Cl23 0.00096 0.00073 0.00070
Cl24 0.00123 0.00016 0.00079
Cl25 -0.00076 0.00013 0.00002
Cl26 0.00054 0.00053 0.00105
Cl27 0.00003 0.00011 -0.00101
Cl28 -0.00104 -0.00120 -0.00143
Cl29 0.00203 -0.00347 -0.00230
Cl30 0.00136 -0.00141 -0.00024
Cl31 0.00001 0.00058 0.00061
Cl32 0.00042 -0.00098 -0.00053
Cl33 -0.00247 0.00081 -0.00128
Cl34 0.00078 0.00068 -0.00050
Cl35 0.00027 0.00031 0.00042
Cl36 0.00004 0.00109 -0.00007
Br1 0.00007 -0.00059 0.00024
Br2 -0.00164 0.00085 0.00171
Br3 -0.00004 -0.00065 0.00031
Br4 0.00409 0.00054 0.00292
Br5 0.00115 0.00088 -0.00071
Br6 -0.00058 0.00026 -0.00113
Br7 -0.00062 -0.00084 0.00092
Br8 0.00059 -0.00097 -0.00026

Cl17 moved by -0.01500 0.00000 0.00000; energy -82653.077067
Na1 -0.00392 -0.00167 -0.00385
Na2 0.00033 0.00041 -0.00010
Al1 -0.05930 0.06693 0.02637
Al2 0.00022 -0.00133 -0.00180
Al3 0.00194 -0.00002 0.00069
Al4 -0.00152 -0.00110 0.00286
Al5 -0.00444 0.00335 -0.00729
Al6 0.00003 -0.00106 -0.00095
Ti1 -0.00078 -0.00094 0.00174
Ti2 0.00103 -0.00113 -0.00042
Ti3 0.00165 0.00111 -0.00444
Ti4 -0.00069 -0.00094 0.00039
Ti5 0.00018 0.00181 0.00012
Ti6 0.00203 -0.00109 0.00081
Cl1 0.00001 0.00031 -0.00098
Cl2 -0.00040 0.00163 -0.00124
Cl3 0.00026 0.00015 -0.00054
Cl4 0.00092 -0.00034 0.00207
Cl5 0.00004 0.00019 -0.00120
Cl6 -0.00750 0.00022 0.01370
Cl7 -0.00203 -0.00171 0.00119
Cl8 0.00114 -0.00149 0.00080
Cl9 -0.00170 -0.00001 0.00320
Cl10 0.00406 -0.00293 -0.00169
Cl11 -0.00070 -0.00106 0.00107
Cl12 0.00131 -0.00046 -0.00055
Cl13 -0.00620 0.00883 -0.00294
Cl14 0.00028 0.00151 0.00073
Cl15 -0.00032 0.00075 0.00049
Cl16 -0.00028 0.00082 -0.00004
Cl17 0.07874 -0.07647 -0.02866
Cl18 -0.00151 -0.00067 0.00033
Cl19 0.00175 0.00041 -0.00041
Cl20 -0.00101 0.00141 -0.00170
Cl21 0.00013 0.00047 0.00044
Cl22 -0.00292 -0.00053 -0.00363
Cl23 0.00005 0.00075 0.00064
Cl24 0.00156 0.00056 0.00045
Cl25 -0.00099 0.00057 -0.00079
Cl26 -0.00124 0.00143 -0.00073
Cl27 0.00034 0.00071 -0.00055
Cl28 -0.00073 -0.00052 -0.00134
Cl29 -0.00127 0.00193 0.00029
Cl30 0.00092 -0.00147 -0.00025
Cl31 0.00020 0.00083 0.00048
Cl32 0.00042 -0.00117 -0.00043
Cl33 -0.00312 0.00037 -0.00080
Cl34 0.00125 0.00041 0.00196
Cl35 0.00039 0.00081 0.00051
Cl36 0.00006 0.00153 -0.00005
Br1 0.00015 -0.00029 0.00025
Br2 -0.00175 0.00085 0.00173
Br3 0.00000 -0.00071 0.00046
Br4 0.00243 -0.00081 0.00418
Br5 0.00108 0.00056 -0.00069
Br6 -0.00063 0.00024 -0.00111
Br7 -0.00050 -0.00103 0.00125
Br8 0.00052 -0.00090 -0.00011

Cl17 moved by -0.00052 0.01499 0.00000; energy -82653.076584
Na1 0.00208 0.00363 0.00336
Na2 0.00032 -0.00024 -0.00002
Al1 -0.06872 0.11571 0.04398
Al2 0.00110 -0.00220 -0.00181
Al3 0.00118 -0.00041 0.00088
Al4 -0.00119 -0.00297 0.00311
Al5 -0.00304 0.00228 -0.00338
Al6 -0.00029 -0.00090 -0.00151
Ti1 -0.00092 -0.00139 0.00179
Ti2 0.00099 -0.00144 -0.00043
Ti3 -0.00056 0.00143 -0.00070
Ti4 -0.00133 0.00048 -0.00085
Ti5 -0.00004 0.00249 -0.00006
Ti6 0.00230 -0.00200 0.00056
Cl1 -0.00042 0.00091 -0.00085
Cl2 -0.00043 0.00173 -0.00137
Cl3 0.00024 0.00023 -0.00032
Cl4 0.00092 -0.00032 0.00211
Cl5 0.00015 0.00047 -0.00120
Cl6 -0.00099 -0.00300 0.00475
Cl7 0.00198 -0.00027 0.00008
Cl8 0.00135 -0.00137 0.00101
Cl9 -0.00110 -0.00074 0.00067
Cl10 -0.00063 0.00939 0.01043
Cl11 0.00065 -0.00008 0.00002
Cl12 0.00141 -0.00042 -0.00056
Cl13 -0.00936 0.00625 -0.00300
Cl14 0.00034 0.00172 0.00075
Cl15 -0.00039 0.00081 0.00068
Cl16 -0.00043 0.00103 0.00008
Cl17 0.07869 -0.14006 -0.05947
Cl18 -0.00115 -0.00030 0.00021
Cl19 0.00074 0.00011 -0.00154
Cl20 0.00012 0.00105 0.00111
Cl21 0.00027 0.00043 0.00030
Cl22 -0.00293 -0.00055 -0.00370
Cl23 0.00061 0.00056 0.00081
Cl24 0.00157 0.00094 0.00008
Cl25 -0.00105 0.00074 -0.00105
Cl26 -0.00089 0.00131 -0.00070
Cl27 0.00055 0.00108 -0.00027
Cl28 -0.00078 0.00026 -0.00133
Cl29 -0.00280 0.00363 0.00127
Cl30 0.00142 -0.00149 -0.00024
Cl31 -0.00001 0.00163 0.00032
Cl32 0.00027 -0.00154 -0.00050
Cl33 -0.00312 0.00037 -0.00079
Cl34 0.00124 0.00021 0.00094
Cl35 0.00008 0.00146 0.00059
Cl36 -0.00005 0.00165 -0.00003
Br1 0.00024 -0.00006 0.00025
Br2 -0.00172 0.00085 0.00174
Br3 -0.00004 -0.00066 0.00041
Br4 0.00292 -0.00048 0.00373
Br5 0.00089 -0.00004 -0.00074
Br6 -0.00044 0.00025 -0.00113
Br7 -0.00031 -0.00131 0.00153
Br8 0.00051 -0.00086 -0.00005

Cl17 moved by 0.00052 -0.01499 0.00000; energy -82653.076547
Na1 -0.00186 -0.00477 -0.00430
Na2 0.00035 0.00151 -0.00042
Al1 0.07297 -0.12050 -0.04769
Al2 -0.00012 0.00059 -0.00181
Al3 0.00068 0.00040 -0.00157
Al4 -0.00090 0.00225 0.00264
Al5 0.00089 -0.00238 -0.00158
Al6 -0.00041 -0.00063 -0.00025
Ti1 -0.00125 0.00016 0.00147
Ti2 0.00091 -0.00056 0.00018
Ti3 0.00035 -0.00587 -0.00284
Ti4 -0.00059 -0.00275 0.00162
Ti5 0.00035 0.00087 0.00108
Ti6 -0.00036 0.00163 0.00179
Cl1 0.00026 -0.00046 -0.00104
Cl2 -0.00013 0.00132 -0.00069
Cl3 0.00041 -0.00012 -0.00091
Cl4 0.00104 -0.00052 0.00162
Cl5 0.00018 -0.00019 -0.00089
Cl6 0.00246 0.00211 -0.00082
Cl7 0.00082 0.00072 -0.00059
Cl8 0.00113 -0.00187 0.00083
Cl9 -0.00005 0.00206 0.00278
Cl10 0.00044 -0.01292 -0.01252
Cl11 -0.00238 0.00025 0.00177
Cl12 0.00163 -0.00049 -0.00058
Cl13 0.00635 -0.00672 -0.00077
Cl14 0.00017 0.00119 0.00066
Cl15 -0.00021 0.00067 0.00022
Cl16 -0.00015 0.00043 -0.00027
Cl17 -0.08349 0.14622 0.06606
Cl18 -0.00083 0.00061 0.00019
Cl19 -0.00127 0.00137 0.00102
Cl20 -0.00130 0.00252 -0.00226
Cl21 0.00023 0.00064 0.00093
Cl22 -0.00278 -0.00063 -0.00392
Cl23 0.00040 0.00094 0.00053
Cl24 0.00122 -0.00021 0.00115
Cl25 -0.00071 -0.00004 0.00027
Cl26 0.00021 0.00064 0.00103
Cl27 -0.00018 -0.00026 -0.00128
Cl28 -0.00100 -0.00195 -0.00144
Cl29 0.00347 -0.00509 -0.00322
Cl30 0.00087 -0.00139 -0.00025
Cl31 0.00022 -0.00020 0.00076
Cl32 0.00057 -0.00060 -0.00046
Cl33 -0.00247 0.00081 -0.00129
Cl34 0.00079 0.00088 0.00054
Cl35 0.00058 -0.00033 0.00035
Cl36 0.00015 0.00097 -0.00009
Br1 -0.00002 -0.00083 0.00024
Br2 -0.00167 0.00085 0.00171
Br3 0.00000 -0.00070 0.00036
Br4 0.00362 0.00023 0.00335
Br5 0.00134 0.00147 -0.00066
Br6 -0.00077 0.00025 -0.00111
Br7 -0.00081 -0.00055 0.00063
Br8 0.00059 -0.00101 -0.00032

Cl17 moved by -0.00124 -0.00163 0.01486; energy -82653.077326
Na1 0.00362 0.00212 0.00664
Na2 0.00027 0.00044 0.00008
Al1 -0.02701 0.03998 0.03211
Al2 0.00088 -0.00146 -0.00178
Al3 0.00153 0.00039 -0.00028
Al4 -0.00099 -0.00065 0.00375
Al5 0.00037 0.00146 -0.00541
Al6 -0.00031 -0.00165 -0.00080
Ti1 -0.00109 -0.00065 0.00096
Ti2 0.00088 -0.00108 -0.00099
Ti3 0.00244 -0.00050 -0.00183
Ti4 -0.00126 -0.00047 -0.00151
Ti5 -0.00002 0.00183 -0.00084
Ti6 0.00144 -0.00070 0.00134
Cl1 -0.00031 0.00059 -0.00086
Cl2 -0.00019 0.00136 -0.00075
Cl3 0.00027 0.00025 -0.00046
Cl4 0.00082 -0.00022 0.00229
Cl5 0.00003 -0.00006 -0.00110
Cl6 -0.00714 0.00108 0.00727
Cl7 0.00022 0.00020 -0.00115
Cl8 0.00129 -0.00137 0.00063
Cl9 -0.00245 -0.00032 0.00382
Cl10 -0.00045 0.00845 0.00212
Cl11 -0.00117 -0.00086 0.00124
Cl12 0.00152 -0.00047 -0.00053
Cl13 0.00195 -0.00416 -0.00433
Cl14 0.00027 0.00148 0.00075
Cl15 -0.00056 0.00105 0.00116
Cl16 -0.00037 0.00085 0.00004
Cl17 0.02902 -0.05179 -0.04987
Cl18 -0.00159 -0.00043 0.00026
Cl19 -0.00110 -0.00012 0.00360
Cl20 0.00075 0.00175 0.00249
Cl21 0.00022 0.00044 0.00070
Cl22 -0.00306 -0.00037 -0.00324
Cl23 0.00051 0.00129 0.00077
Cl24 0.00143 0.00058 0.00029
Cl25 -0.00098 0.00054 -0.00083
Cl26 -0.00044 0.00078 -0.00007
Cl27 0.00026 0.00052 -0.00069
Cl28 -0.00095 -0.00089 -0.00163
Cl29 -0.00083 0.00112 -0.00033
Cl30 0.00137 -0.00143 -0.00018
Cl31 0.00002 0.00092 0.00026
Cl32 0.00041 -0.00115 -0.00032
Cl33 -0.00285 0.00053 -0.00100
Cl34 0.00068 0.00072 0.00165
Cl35 0.00032 0.00059 0.00026
Cl36 0.00004 0.00154 -0.00008
Br1 0.00015 -0.00039 0.00025
Br2 -0.00162 0.00085 0.00174
Br3 0.00013 -0.00082 0.00075
Br4 0.00294 -0.00035 0.00366
Br5 0.00100 0.00049 -0.00075
Br6 -0.00046 0.00025 -0.00109
Br7 -0.00033 -0.00126 0.00161
Br8 0.00043 -0.00080 0.00013

Cl17 moved by 0.00124 0.00163 -0.01486; energy -82653.077281
Na1 -0.00368 -0.00343 -0.00777
Na2 0.00039 0.00083 -0.00052
Al1 0.02622 -0.03959 -0.03195
Al2 0.00010 -0.00014 -0.00185
Al3 0.00032 -0.00041 -0.00043
Al4 -0.00109 -0.00004 0.00201
Al5 -0.00253 -0.00157 0.00046
Al6 -0.00039 0.00013 -0.00096
Ti1 -0.00107 -0.00057 0.00230
Ti2 0.00102 -0.00092 0.00074
Ti3 -0.00258 -0.00384 -0.00175
Ti4 -0.00066 -0.00179 0.00227
Ti5 0.00033 0.00154 0.00185
Ti6 0.00049 0.00034 0.00102
Cl1 0.00014 -0.00013 -0.00103
Cl2 -0.00037 0.00169 -0.00131
Cl3 0.00038 -0.00013 -0.00077
Cl4 0.00113 -0.00061 0.00145
Cl5 0.00030 0.00034 -0.00099
Cl6 0.00879 -0.00203 -0.00343
Cl7 0.00255 0.00023 0.00064
Cl8 0.00118 -0.00187 0.00121
Cl9 0.00121 0.00159 -0.00026
Cl10 0.00024 -0.01188 -0.00394
Cl11 -0.00054 0.00102 0.00054
Cl12 0.00152 -0.00044 -0.00061
Cl13 -0.00511 0.00380 0.00051
Cl14 0.00024 0.00142 0.00065
Cl15 -0.00003 0.00043 -0.00026
Cl16 -0.00021 0.00061 -0.00024
Cl17 -0.02861 0.05286 0.05270
Cl18 -0.00038 0.00074 0.00013
Cl19 0.00058 0.00163 -0.00427
Cl20 -0.00188 0.00185 -0.00354
Cl21 0.00028 0.00064 0.00054
Cl22 -0.00266 -0.00082 -0.00439
Cl23 0.00051 0.00020 0.00057
Cl24 0.00136 0.00014 0.00095
Cl25 -0.00077 0.00016 0.00005
Cl26 -0.00024 0.00117 0.00042
Cl27 0.00011 0.00029 -0.00086
Cl28 -0.00084 -0.00083 -0.00115
Cl29 0.00159 -0.00268 -0.00171
Cl30 0.00092 -0.00145 -0.00031
Cl31 0.00019 0.00050 0.00082
Cl32 0.00042 -0.00100 -0.00065
Cl33 -0.00273 0.00066 -0.00109
Cl34 0.00135 0.00037 -0.00017
Cl35 0.00035 0.00052 0.00067
Cl36 0.00005 0.00108 -0.00004
Br1 0.00008 -0.00050 0.00024
Br2 -0.00177 0.00085 0.00171
Br3 -0.00018 -0.00054 0.00002
Br4 0.00358 0.00007 0.00342
Br5 0.00123 0.00093 -0.00065
Br6 -0.00076 0.00025 -0.00115
Br7 -0.00080 -0.00061 0.00055
Br8 0.00067 -0.00107 -0.00050

Cl18 moved by 0.01500 0.00000 0.00000; energy -82653.076694
Na1 -0.00223 0.00023 0.00083
Na2 -0.00077 -0.00003 -0.00119
Al1 -0.00205 -0.00079 0.00179
Al2 0.00057 -0.00144 -0.00182
Al3 0.06576 -0.00355 0.00004
Al4 -0.00056 0.00041 0.00308
Al5 0.01655 0.01065 -0.00050
Al6 0.00024 -0.00161 -0.00096
Ti1 -0.00082 -0.00089 0.00146
Ti2 0.00010 -0.00106 -0.00020
Ti3 -0.00042 -0.00203 -0.00209
Ti4 -0.00018 -0.00110 0.00009
Ti5 -0.00068 0.00196 -0.00014
Ti6 0.00070 -0.00030 0.00025
Cl1 0.00008 0.00033 -0.00096
Cl2 -0.00029 0.00155 -0.00105
Cl3 0.00017 0.00050 -0.00058
Cl4 0.00102 -0.00043 0.00181
Cl5 0.00952 0.00977 -0.00005
Cl6 -0.00009 0.00353 -0.00086
Cl7 0.00156 0.00001 0.00011
Cl8 0.00112 -0.00123 0.00093
Cl9 -0.00054 0.00069 0.00175
Cl10 0.00015 -0.00116 -0.00118
Cl11 -0.00073 0.00003 0.00084
Cl12 0.00133 -0.00044 -0.00058
Cl13 -0.00154 0.00023 -0.00256
Cl14 0.00031 0.00158 0.00067
Cl15 -0.00049 0.00092 0.00082
Cl16 -0.00044 0.00084 -0.00004
Cl17 0.00069 0.00014 0.00104
Cl18 -0.12879 -0.02517 -0.00289
Cl19 0.01677 0.01139 -0.00116
Cl20 -0.00059 0.00175 -0.00051
Cl21 0.01281 -0.00410 -0.00648
Cl22 -0.00290 -0.00051 -0.00364
Cl23 0.00037 0.00094 0.00063
Cl24 0.00122 0.00031 0.00066
Cl25 -0.00070 0.00021 0.00015
Cl26 0.01139 -0.00320 0.00820
Cl27 0.00031 0.00063 -0.00059
Cl28 0.00094 -0.00189 -0.00217
Cl29 0.00045 -0.00070 -0.00091
Cl30 0.00066 -0.00147 -0.00029
Cl31 0.00005 0.00058 0.00048
Cl32 0.00059 -0.00115 -0.00051
Cl33 -0.00291 0.00054 -0.00091
Cl34 -0.00158 0.00411 0.00268
Cl35 0.00033 0.00044 0.00044
Cl36 -0.00001 0.00161 -0.00003
Br1 0.00014 -0.00030 0.00025
Br2 -0.00110 0.00086 0.00173
Br3 0.00026 -0.00080 0.00073
Br4 0.00323 -0.00018 0.00360
Br5 0.00108 0.00059 -0.00069
Br6 -0.00019 0.00020 -0.00120
Br7 -0.00038 -0.00115 0.00158
Br8 0.00046 -0.00084 0.00003

Cl18 moved by -0.01500 0.00000 0.00000; energy -82653.076755
Na1 0.00246 -0.00142 -0.00176
Na2 0.00143 0.00129 0.00074
Al1 0.00106 0.00152 -0.00221
Al2 0.00041 -0.00016 -0.00181
Al3 -0.05770 0.00381 -0.00064
Al4 -0.00153 -0.00110 0.00267
Al5 -0.01891 -0.01163 -0.00449
Al6 -0.00093 0.00009 -0.00080
Ti1 -0.00134 -0.00033 0.00180
Ti2 0.00180 -0.00094 -0.00003
Ti3 0.00025 -0.00235 -0.00150
Ti4 -0.00172 -0.00117 0.00069
Ti5 0.00098 0.00141 0.00116
Ti6 0.00121 -0.00004 0.00210
Cl1 -0.00024 0.00013 -0.00093
Cl2 -0.00027 0.00150 -0.00101
Cl3 0.00048 -0.00039 -0.00065
Cl4 0.00094 -0.00041 0.00192
Cl5 -0.00900 -0.00930 -0.00203
Cl6 0.00168 -0.00432 0.00463
Cl7 0.00122 0.00042 -0.00059
Cl8 0.00135 -0.00201 0.00091
Cl9 -0.00063 0.00062 0.00173
Cl10 -0.00034 -0.00218 -0.00067
Cl11 -0.00099 0.00015 0.00093
Cl12 0.00170 -0.00047 -0.00056
Cl13 -0.00159 -0.00062 -0.00124
Cl14 0.00020 0.00133 0.00073
Cl15 -0.00010 0.00055 0.00008
Cl16 -0.00014 0.00061 -0.00015
Cl17 -0.00036 0.00043 0.00220
Cl18 0.12061 0.02606 0.00321
Cl19 -0.01763 -0.01015 0.00060
Cl20 -0.00059 0.00183 -0.00064
Cl21 -0.01209 0.00508 0.00756
Cl22 -0.00282 -0.00068 -0.00398
Cl23 0.00064 0.00055 0.00070
Cl24 0.00156 0.00040 0.00058
Cl25 -0.00106 0.00047 -0.00091
Cl26 -0.01187 0.00507 -0.00769
Cl27 0.00006 0.00018 -0.00097
Cl28 -0.00278 0.00020 -0.00056
Cl29 0.00033 -0.00090 -0.00113
Cl30 0.00162 -0.00141 -0.00020
Cl31 0.00016 0.00083 0.00060
Cl32 0.00025 -0.00100 -0.00046
Cl33 -0.00267 0.00065 -0.00118
Cl34 0.00364 -0.00290 -0.00115
Cl35 0.00034 0.00067 0.00049
Cl36 0.00010 0.00101 -0.00009
Br1 0.00008 -0.00058 0.00024
Br2 -0.00229 0.00084 0.00171
Br3 -0.00033 -0.00055 0.00002
Br4 0.00329 -0.00009 0.00349
Br5 0.00115 0.00084 -0.00071
Br6 -0.00102 0.00030 -0.00104
Br7 -0.00075 -0.00071 0.00058
Br8 0.00064 -0.00103 -0.00039

Cl18 moved by -0.00052 0.01499 0.00000; energy -82653.076703
Na1 -0.00063 -0.00030 0.00003
Na2 -0.00043 -0.00035 -0.00133
Al1 -0.00509 -0.00101 0.00283
Al2 0.00086 -0.00311 -0.00185
Al3 -0.02083 0.01484 0.00039
Al4 -0.00006 -0.00098 0.00156
Al5 0.02251 0.08492 0.00673
Al6 -0.00006 -0.00282 -0.00094
Ti1 -0.00084 -0.00129 0.00126
Ti2 0.00041 -0.00126 0.00065
Ti3 0.00000 -0.00228 -0.00154
Ti4 -0.00103 0.00000 0.00078
Ti5 -0.00008 0.00165 -0.00020
Ti6 0.00051 0.00007 0.00029
Cl1 -0.00010 0.00058 -0.00100
Cl2 -0.00028 0.00156 -0.00104
Cl3 0.00016 0.00078 -0.00047
Cl4 0.00113 -0.00061 0.00154
Cl5 0.01293 0.00925 -0.00012
Cl6 0.00511 0.01108 -0.00648
Cl7 0.00137 0.00029 -0.00039
Cl8 0.00109 -0.00092 0.00081
Cl9 -0.00062 0.00057 0.00164
Cl10 0.00072 -0.00113 -0.00089
Cl11 -0.00087 0.00015 0.00089
Cl12 0.00135 -0.00040 -0.00058
Cl13 -0.00129 0.00072 -0.00325
Cl14 0.00037 0.00177 0.00067
Cl15 -0.00004 0.00035 -0.00006
Cl16 -0.00071 0.00280 -0.00036
Cl17 0.00097 -0.00013 0.00108
Cl18 -0.02061 -0.12765 -0.00932
Cl19 0.00581 0.00233 -0.00065
Cl20 -0.00057 0.00172 -0.00055
Cl21 -0.00144 -0.00233 0.00104
Cl22 -0.00298 -0.00040 -0.00349
Cl23 0.00046 0.00155 0.00067
Cl24 0.00094 0.00195 0.00090
Cl25 -0.00069 0.00004 0.00030
Cl26 -0.00076 -0.00217 0.00001
Cl27 0.00031 0.00062 -0.00058
Cl28 -0.00163 -0.00052 -0.00083
Cl29 0.00052 -0.00093 -0.00104
Cl30 0.00114 -0.00149 -0.00025
Cl31 0.00002 0.00073 0.00098
Cl32 0.00049 -0.00113 -0.00041
Cl33 -0.00289 0.00054 -0.00095
Cl34 0.00238 0.01057 0.00733
Cl35 0.00012 0.00088 0.00073
Cl36 0.00037 0.00226 0.00003
Br1 0.00021 -0.00007 0.00027
Br2 -0.00142 0.00082 0.00175
Br3 -0.00005 -0.00048 0.00006
Br4 0.00327 -0.00015 0.00356
Br5 0.00095 0.00015 -0.00068
Br6 -0.00053 0.00019 -0.00120
Br7 -0.00039 -0.00108 0.00137
Br8 0.00037 -0.00074 0.00022

Cl18 moved by 0.00052 -0.01499 0.00000; energy -82653.076670
Na1 0.00089 -0.00093 -0.00094
Na2 0.00110 0.00162 0.00089
Al1 0.00421 0.00176 -0.00331
Al2 0.00013 0.00151 -0.00178
Al3 0.02254 -0.01453 -0.00109
Al4 -0.00201 0.00028 0.00417
Al5 -0.02767 -0.09083 -0.01236
Al6 -0.00065 0.00129 -0.00082
Ti1 -0.00132 0.00007 0.00201
Ti2 0.00149 -0.00074 -0.00088
Ti3 -0.00016 -0.00211 -0.00205
Ti4 -0.00090 -0.00228 0.00000
Ti5 0.00040 0.00170 0.00122
Ti6 0.00140 -0.00041 0.00207
Cl1 -0.00007 -0.00012 -0.00089
Cl2 -0.00027 0.00148 -0.00102
Cl3 0.00049 -0.00066 -0.00076
Cl4 0.00083 -0.00022 0.00219
Cl5 -0.01239 -0.00889 -0.00197
Cl6 -0.00366 -0.01227 0.01053
Cl7 0.00140 0.00015 -0.00010
Cl8 0.00139 -0.00232 0.00103
Cl9 -0.00055 0.00075 0.00184
Cl10 -0.00093 -0.00222 -0.00096
Cl11 -0.00085 0.00003 0.00089
Cl12 0.00169 -0.00050 -0.00056
Cl13 -0.00184 -0.00112 -0.00052
Cl14 0.00014 0.00113 0.00073
Cl15 -0.00055 0.00113 0.00097
Cl16 0.00012 -0.00127 0.00014
Cl17 -0.00066 0.00072 0.00217
Cl18 0.02193 0.13360 0.01040
Cl19 -0.00639 -0.00085 0.00010
Cl20 -0.00061 0.00186 -0.00059
Cl21 0.00184 0.00346 0.00023
Cl22 -0.00274 -0.00078 -0.00413
Cl23 0.00056 -0.00005 0.00067
Cl24 0.00184 -0.00116 0.00037
Cl25 -0.00106 0.00065 -0.00107
Cl26 -0.00004 0.00416 0.00027
Cl27 0.00006 0.00019 -0.00098
Cl28 -0.00017 -0.00119 -0.00193
Cl29 0.00027 -0.00068 -0.00100
Cl30 0.00115 -0.00138 -0.00024
Cl31 0.00019 0.00068 0.00011
Cl32 0.00035 -0.00100 -0.00056
Cl33 -0.00269 0.00065 -0.00114
Cl34 -0.00037 -0.00966 -0.00601
Cl35 0.00054 0.00024 0.00021
Cl36 -0.00027 0.00036 -0.00015
Br1 0.00001 -0.00082 0.00022
Br2 -0.00198 0.00088 0.00169
Br3 0.00000 -0.00088 0.00071
Br4 0.00325 -0.00012 0.00353
Br5 0.00128 0.00129 -0.00072
Br6 -0.00069 0.00031 -0.00104
Br7 -0.00074 -0.00078 0.00079
Br8 0.00073 -0.00114 -0.00059

Cl18 moved by -0.00124 -0.00163 0.01486; energy -82653.077486
Na1 0.00005 -0.00020 -0.00010
Na2 0.00046 0.00067 0.00000
Al1 0.00206 0.00126 -0.00178
Al2 0.00054 -0.00078 -0.00186
Al3 -0.00326 -0.00040 0.00813
Al4 -0.00117 -0.00052 0.00321
Al5 -0.00311 -0.00266 0.00573
Al6 -0.00043 -0.00066 -0.00056
Ti1 -0.00102 -0.00064 0.00124
Ti2 0.00114 -0.00091 -0.00023
Ti3 -0.00019 -0.00201 -0.00257
Ti4 -0.00081 -0.00130 -0.00061
Ti5 0.00036 0.00125 0.00029
Ti6 0.00109 -0.00043 0.00081
Cl1 -0.00011 0.00022 -0.00097
Cl2 -0.00022 0.00143 -0.00085
Cl3 0.00038 0.00001 -0.00073
Cl4 0.00095 -0.00040 0.00196
Cl5 -0.00151 -0.00132 -0.00276
Cl6 -0.00149 -0.00940 0.00577
Cl7 0.00151 -0.00002 0.00020
Cl8 0.00123 -0.00167 0.00080
Cl9 -0.00051 0.00080 0.00191
Cl10 -0.00066 -0.00201 -0.00111
Cl11 -0.00088 0.00007 0.00093
Cl12 0.00147 -0.00045 -0.00055
Cl13 -0.00170 -0.00069 -0.00113
Cl14 0.00023 0.00140 0.00071
Cl15 -0.00051 0.00104 0.00180
Cl16 -0.00027 0.00022 0.00012
Cl17 -0.00011 0.00035 0.00178
Cl18 0.00917 0.00639 -0.02224
Cl19 -0.00160 0.00004 -0.00204
Cl20 -0.00048 0.00161 -0.00021
Cl21 -0.00729 0.00302 0.00195
Cl22 -0.00293 -0.00048 -0.00360
Cl23 0.00051 0.00067 0.00052
Cl24 0.00146 0.00070 0.00071
Cl25 -0.00088 0.00035 -0.00037
Cl26 0.00685 -0.00060 0.00208
Cl27 0.00024 0.00050 -0.00068
Cl28 -0.00149 -0.00051 -0.00119
Cl29 0.00026 -0.00064 -0.00092
Cl30 0.00106 -0.00146 -0.00020
Cl31 0.00008 0.00081 0.00046
Cl32 0.00042 -0.00090 -0.00043
Cl33 -0.00286 0.00056 -0.00097
Cl34 0.00167 0.00697 0.00191
Cl35 0.00035 0.00056 0.00042
Cl36 0.00005 0.00127 -0.00005
Br1 0.00011 -0.00041 0.00025
Br2 -0.00178 0.00088 0.00168
Br3 0.00006 -0.00072 0.00046
Br4 0.00314 -0.00022 0.00363
Br5 0.00116 0.00081 -0.00067
Br6 -0.00071 0.00024 -0.00111
Br7 -0.00057 -0.00087 0.00101
Br8 0.00046 -0.00084 0.00002

Cl18 moved by 0.00124 0.00163 -0.01486; energy -82653.077478
Na1 0.00019 -0.00100 -0.00081
Na2 0.00020 0.00060 -0.00045
Al1 -0.00298 -0.00052 0.00133
Al2 0.00045 -0.00084 -0.00176
Al3 0.00460 0.00050 -0.00877
Al4 -0.00091 -0.00017 0.00253
Al5 0.00111 0.00326 -0.01062
Al6 -0.00027 -0.00086 -0.00120
Ti1 -0.00114 -0.00058 0.00203
Ti2 0.00076 -0.00110 0.00000
Ti3 0.00002 -0.00237 -0.00103
Ti4 -0.00111 -0.00098 0.00139
Ti5 -0.00005 0.00210 0.00073
Ti6 0.00082 0.00009 0.00155
Cl1 -0.00006 0.00024 -0.00092
Cl2 -0.00034 0.00161 -0.00121
Cl3 0.00027 0.00010 -0.00050
Cl4 0.00101 -0.00043 0.00178
Cl5 0.00185 0.00159 0.00067
Cl6 0.00302 0.00835 -0.00189
Cl7 0.00127 0.00045 -0.00069
Cl8 0.00125 -0.00157 0.00104
Cl9 -0.00066 0.00051 0.00157
Cl10 0.00046 -0.00134 -0.00074
Cl11 -0.00084 0.00011 0.00084
Cl12 0.00157 -0.00046 -0.00059
Cl13 -0.00144 0.00029 -0.00266
Cl14 0.00028 0.00150 0.00070
Cl15 -0.00008 0.00043 -0.00095
Cl16 -0.00031 0.00126 -0.00033
Cl17 0.00043 0.00022 0.00146
Cl18 -0.01093 -0.00667 0.02256
Cl19 0.00109 0.00145 0.00149
Cl20 -0.00071 0.00197 -0.00094
Cl21 0.00785 -0.00199 -0.00071
Cl22 -0.00279 -0.00070 -0.00403
Cl23 0.00050 0.00083 0.00081
Cl24 0.00132 0.00002 0.00053
Cl25 -0.00087 0.00034 -0.00039
Cl26 -0.00746 0.00253 -0.00173
Cl27 0.00013 0.00030 -0.00087
Cl28 -0.00031 -0.00119 -0.00157
Cl29 0.00052 -0.00097 -0.00111
Cl30 0.00123 -0.00142 -0.00029
Cl31 0.00014 0.00061 0.00063
Cl32 0.00042 -0.00124 -0.00053
Cl33 -0.00272 0.00063 -0.00112
Cl34 0.00036 -0.00592 -0.00043
Cl35 0.00031 0.00056 0.00052
Cl36 0.00005 0.00136 -0.00007
Br1 0.00011 -0.00048 0.00024
Br2 -0.00162 0.00082 0.00176
Br3 -0.00010 -0.00064 0.00031
Br4 0.00339 -0.00005 0.00345
Br5 0.00107 0.00063 -0.00073
Br6 -0.00050 0.00026 -0.00113
Br7 -0.00056 -0.00099 0.00115
Br8 0.00064 -0.00103 -0.00039

Cl19 moved by 0.01500 0.00000 0.00000; energy -82653.075958
Na1 0.00134 0.00063 -0.00239
Na2 -0.00004 0.00075 -0.00041
Al1 0.00645 0.00196 -0.00262
Al2 0.00133 -0.00070 -0.00200
Al3 -0.00875 0.00199 -0.00067
Al4 0.00060 0.00014 0.00350
Al5 0.19300 -0.02773 -0.01228
Al6 -0.00101 -0.00137 -0.00087
Ti1 -0.00138 -0.00039 0.00199
Ti2 0.00019 -0.00062 -0.00100
Ti3 -0.00038 -0.00228 -0.00181
Ti4 -0.00140 -0.00138 0.00123
Ti5 -0.00064 0.00096 -0.00084
Ti6 0.00062 0.00004 0.00123
Cl1 -0.00037 0.00019 -0.00087
Cl2 -0.00031 0.00155 -0.00109
Cl3 0.00042 0.00016 -0.00061
Cl4 0.00084 -0.00028 0.00213
Cl5 0.00190 0.00112 -0.00083
Cl6 0.00657 -0.00627 0.01002
Cl7 0.00158 0.00021 -0.00029
Cl8 0.00134 -0.00155 0.00094
Cl9 -0.00050 0.00073 0.00179
Cl10 -0.00217 -0.00098 -0.00185
Cl11 -0.00078 0.00007 0.00087
Cl12 0.00173 -0.00046 -0.00056
Cl13 -0.00230 -0.00071 -0.00122
Cl14 0.00020 0.00119 0.00074
Cl15 -0.00013 0.00059 0.00000
Cl16 -0.00048 0.00086 -0.00007
Cl17 -0.00186 0.00123 0.00068
Cl18 0.01636 0.00694 0.00101
Cl19 -0.22911 0.02792 0.01099
Cl20 -0.00069 0.00196 -0.00085
Cl21 0.00420 -0.00090 0.00077
Cl22 -0.00297 -0.00047 -0.00351
Cl23 0.00135 0.00167 0.00087
Cl24 0.00095 0.00017 0.00082
Cl25 -0.00082 0.00028 -0.00029
Cl26 0.00251 -0.00031 0.00087
Cl27 0.00019 0.00037 -0.00080
Cl28 -0.00205 -0.00171 -0.00222
Cl29 0.00056 -0.00094 -0.00106
Cl30 0.00147 -0.00141 -0.00027
Cl31 -0.00021 0.00078 0.00042
Cl32 0.00040 -0.00052 0.00019
Cl33 -0.00270 0.00063 -0.00109
Cl34 0.01042 -0.00427 -0.00518
Cl35 0.00025 0.00020 0.00019
Cl36 0.00019 0.00131 -0.00007
Br1 0.00009 -0.00057 0.00023
Br2 -0.00118 0.00087 0.00169
Br3 0.00047 -0.00120 0.00129
Br4 0.00333 -0.00008 0.00349
Br5 0.00115 0.00086 -0.00076
Br6 0.00013 0.00034 -0.00102
Br7 -0.00062 -0.00057 0.00188
Br8 0.00072 -0.00101 -0.00048

Cl19 moved by -0.01500 0.00000 0.00000; energy -82653.076037
Na1 -0.00135 -0.00200 0.00173
Na2 0.00070 0.00052 -0.00003
Al1 -0.00731 -0.00123 0.00219
Al2 -0.00033 -0.00089 -0.00162
Al3 0.01060 -0.00203 -0.00002
Al4 -0.00266 -0.00082 0.00226
Al5 -0.18108 0.02527 0.00665
Al6 0.00031 -0.00011 -0.00089
Ti1 -0.00078 -0.00083 0.00128
Ti2 0.00170 -0.00138 0.00074
Ti3 0.00019 -0.00210 -0.00179
Ti4 -0.00051 -0.00091 -0.00044
Ti5 0.00093 0.00240 0.00186
Ti6 0.00128 -0.00039 0.00112
Cl1 0.00020 0.00026 -0.00102
Cl2 -0.00025 0.00150 -0.00097
Cl3 0.00024 -0.00005 -0.00062
Cl4 0.00112 -0.00055 0.00161
Cl5 -0.00155 -0.00081 -0.00126
Cl6 -0.00494 0.00527 -0.00606
Cl7 0.00120 0.00021 -0.00018
Cl8 0.00114 -0.00169 0.00091
Cl9 -0.00066 0.00058 0.00169
Cl10 0.00197 -0.00233 -0.00003
Cl11 -0.00093 0.00011 0.00091
Cl12 0.00131 -0.00045 -0.00058
Cl13 -0.00084 0.00031 -0.00257
Cl14 0.00031 0.00171 0.00067
Cl15 -0.00046 0.00088 0.00089
Cl16 -0.00010 0.00060 -0.00013
Cl17 0.00218 -0.00064 0.00252
Cl18 -0.01804 -0.00646 -0.00061
Cl19 0.21433 -0.02396 -0.01108
Cl20 -0.00049 0.00162 -0.00030
Cl21 -0.00380 0.00201 0.00042
Cl22 -0.00275 -0.00072 -0.00411
Cl23 -0.00035 -0.00021 0.00047
Cl24 0.00183 0.00054 0.00042
Cl25 -0.00093 0.00041 -0.00047
Cl26 -0.00323 0.00227 -0.00050
Cl27 0.00018 0.00044 -0.00076
Cl28 0.00027 -0.00005 -0.00058
Cl29 0.00023 -0.00067 -0.00098
Cl30 0.00082 -0.00147 -0.00022
Cl31 0.00042 0.00064 0.00066
Cl32 0.00045 -0.00161 -0.00114
Cl33 -0.00288 0.00056 -0.00100
Cl34 -0.00829 0.00529 0.00656
Cl35 0.00042 0.00091 0.00074
Cl36 -0.00010 0.00130 -0.00005
Br1 0.00013 -0.00032 0.00026
Br2 -0.00220 0.00083 0.00176
Br3 -0.00051 -0.00017 -0.00051
Br4 0.00319 -0.00019 0.00360
Br5 0.00108 0.00058 -0.00064
Br6 -0.00133 0.00016 -0.00123
Br7 -0.00049 -0.00129 0.00030
Br8 0.00039 -0.00087 0.00011

Cl19 moved by -0.00052 0.01499 0.00000; energy -82653.077419
Na1 0.00363 0.00260 -0.00515
Na2 0.00048 0.00008 -0.00032
Al1 -0.00069 0.00043 0.00266
Al2 0.00050 -0.00201 -0.00182
Al3 -0.00266 0.00085 -0.00046
Al4 -0.00208 -0.00124 0.00171
Al5 -0.03615 0.01603 -0.00219
Al6 -0.00027 -0.00133 -0.00101
Ti1 -0.00100 -0.00104 0.00147
Ti2 0.00123 -0.00149 0.00108
Ti3 -0.00010 -0.00210 -0.00142
Ti4 -0.00096 -0.00053 0.00071
Ti5 -0.00008 0.00349 -0.00040
Ti6 0.00093 -0.00027 0.00099
Cl1 -0.00011 0.00052 -0.00096
Cl2 -0.00029 0.00156 -0.00107
Cl3 0.00028 0.00028 -0.00050
Cl4 0.00122 -0.00070 0.00141
Cl5 0.00093 0.00082 -0.00094
Cl6 -0.00375 -0.00020 -0.00134
Cl7 0.00133 0.00029 -0.00045
Cl8 0.00123 -0.00139 0.00090
Cl9 -0.00065 0.00051 0.00161
Cl10 -0.00009 0.00142 -0.00336
Cl11 -0.00078 0.00005 0.00083
Cl12 0.00146 -0.00042 -0.00057
Cl13 -0.00172 0.00000 -0.00242
Cl14 0.00043 0.00205 0.00067
Cl15 -0.00020 0.00048 0.00019
Cl16 -0.00034 0.00105 0.00001
Cl17 0.00056 -0.00036 0.00072
Cl18 0.00921 0.00189 0.00057
Cl19 0.03375 -0.03188 0.00318
Cl20 -0.00060 0.00178 -0.00061
Cl21 0.00028 0.00024 0.00004
Cl22 -0.00297 -0.00051 -0.00353
Cl23 0.00042 0.00087 0.00072
Cl24 0.00152 0.00067 0.00042
Cl25 -0.00087 0.00031 -0.00026
Cl26 0.00003 0.00053 0.00076
Cl27 0.00023 0.00050 -0.00071
Cl28 -0.00049 0.00334 0.00139
Cl29 0.00037 -0.00079 -0.00101
Cl30 0.00111 -0.00148 -0.00025
Cl31 0.00027 0.00072 0.00082
Cl32 0.00018 -0.00188 -0.00050
Cl33 -0.00281 0.00060 -0.00104
Cl34 -0.00402 -0.00047 0.00368
Cl35 0.00026 0.00125 0.00091
Cl36 0.00015 0.00167 -0.00002
Br1 0.00017 -0.00021 0.00025
Br2 -0.00205 0.00082 0.00177
Br3 -0.00093 0.00248 -0.00235
Br4 0.00331 -0.00012 0.00352
Br5 0.00104 0.00042 -0.00069
Br6 -0.00052 0.00020 -0.00118
Br7 0.00010 0.00046 0.00347
Br8 0.00050 -0.00086 -0.00002

Cl19 moved by 0.00052 -0.01499 0.00000; energy -82653.077400
Na1 -0.00347 -0.00374 0.00429
Na2 0.00019 0.00119 -0.00013
Al1 -0.00025 0.00029 -0.00309
Al2 0.00048 0.00041 -0.00180
Al3 0.00454 -0.00089 -0.00024
Al4 -0.00003 0.00055 0.00403
Al5 0.03324 -0.01552 -0.00271
Al6 -0.00043 -0.00019 -0.00075
Ti1 -0.00116 -0.00018 0.00179
Ti2 0.00067 -0.00051 -0.00131
Ti3 -0.00007 -0.00229 -0.00217
Ti4 -0.00096 -0.00174 0.00007
Ti5 0.00039 -0.00013 0.00141
Ti6 0.00098 -0.00007 0.00137
Cl1 -0.00005 -0.00006 -0.00092
Cl2 -0.00026 0.00148 -0.00099
Cl3 0.00038 -0.00017 -0.00073
Cl4 0.00074 -0.00014 0.00232
Cl5 -0.00060 -0.00054 -0.00115
Cl6 0.00529 -0.00066 0.00518
Cl7 0.00144 0.00013 -0.00004
Cl8 0.00124 -0.00185 0.00094
Cl9 -0.00052 0.00080 0.00187
Cl10 -0.00010 -0.00487 0.00157
Cl11 -0.00094 0.00013 0.00095
Cl12 0.00157 -0.00049 -0.00057
Cl13 -0.00142 -0.00040 -0.00138
Cl14 0.00009 0.00086 0.00073
Cl15 -0.00040 0.00099 0.00071
Cl16 -0.00024 0.00041 -0.00021
Cl17 -0.00024 0.00094 0.00251
Cl18 -0.01112 -0.00157 -0.00017
Cl19 -0.03344 0.03252 -0.00383
Cl20 -0.00059 0.00180 -0.00053
Cl21 0.00020 0.00084 0.00119
Cl22 -0.00275 -0.00067 -0.00409
Cl23 0.00059 0.00062 0.00062
Cl24 0.00127 0.00005 0.00082
Cl25 -0.00089 0.00038 -0.00051
Cl26 -0.00073 0.00142 -0.00041
Cl27 0.00014 0.00031 -0.00085
Cl28 -0.00129 -0.00490 -0.00405
Cl29 0.00041 -0.00082 -0.00103
Cl30 0.00117 -0.00140 -0.00024
Cl31 -0.00005 0.00069 0.00026
Cl32 0.00066 -0.00027 -0.00045
Cl33 -0.00277 0.00059 -0.00105
Cl34 0.00604 0.00160 -0.00221
Cl35 0.00041 -0.00013 0.00003
Cl36 -0.00006 0.00095 -0.00010
Br1 0.00005 -0.00067 0.00024
Br2 -0.00135 0.00088 0.00168
Br3 0.00086 -0.00372 0.00302
Br4 0.00321 -0.00014 0.00356
Br5 0.00119 0.00102 -0.00071
Br6 -0.00069 0.00030 -0.00107
Br7 -0.00124 -0.00240 -0.00137
Br8 0.00061 -0.00101 -0.00035

Cl19 moved by -0.00124 -0.00163 0.01486; energy -82653.077415
Na1 -0.00519 -0.00545 0.00601
Na2 0.00050 0.00068 -0.00004
Al1 -0.00159 0.00285 -0.00214
Al2 0.00033 -0.00054 -0.00127
Al3 0.00295 -0.00048 0.00020
Al4 -0.00160 -0.00055 0.00280
Al5 -0.01836 0.00020 0.01082
Al6 -0.00030 -0.00046 -0.00017
Ti1 -0.00100 -0.00065 0.00096
Ti2 0.00076 -0.00096 -0.00084
Ti3 0.00014 -0.00189 -0.00301
Ti4 -0.00081 -0.00095 -0.00092
Ti5 -0.00017 0.00072 0.00046
Ti6 0.00122 -0.00044 0.00066
Cl1 0.00001 0.00018 -0.00113
Cl2 -0.00018 0.00136 -0.00072
Cl3 0.00040 -0.00005 -0.00090
Cl4 0.00083 -0.00024 0.00220
Cl5 -0.00019 -0.00007 -0.00118
Cl6 0.00701 -0.00290 0.00323
Cl7 0.00146 -0.00008 0.00036
Cl8 0.00116 -0.00167 0.00070
Cl9 -0.00052 0.00083 0.00205
Cl10 -0.00003 -0.00458 0.00021
Cl11 -0.00102 0.00010 0.00104
Cl12 0.00146 -0.00046 -0.00054
Cl13 -0.00119 -0.00068 -0.00139
Cl14 0.00022 0.00131 0.00073
Cl15 -0.00046 0.00101 0.00095
Cl16 -0.00022 0.00058 -0.00033
Cl17 0.00045 -0.00100 0.00568
Cl18 -0.00450 -0.00103 -0.00179
Cl19 0.02686 0.00596 -0.02987
Cl20 -0.00040 0.00149 0.00000
Cl21 0.00014 0.00051 0.00060
Cl22 -0.00304 -0.00034 -0.00332
Cl23 0.00030 0.00042 0.00030
Cl24 0.00153 0.00045 0.00041
Cl25 -0.00087 0.00033 -0.00031
Cl26 -0.00097 0.00154 -0.00043
Cl27 0.00027 0.00055 -0.00063
Cl28 -0.00081 0.00114 -0.00053
Cl29 0.00016 -0.00061 -0.00092
Cl30 0.00106 -0.00145 -0.00019
Cl31 0.00017 0.00078 0.00056
Cl32 0.00113 0.00013 0.00179
Cl33 -0.00290 0.00052 -0.00093
Cl34 -0.00742 0.00476 0.00246
Cl35 0.00038 0.00064 0.00056
Cl36 0.00001 0.00121 -0.00010
Br1 0.00012 -0.00040 0.00026
Br2 -0.00147 0.00087 0.00171
Br3 0.00055 -0.00286 0.00205
Br4 0.00303 -0.00030 0.00371
Br5 0.00110 0.00064 -0.00066
Br6 -0.00049 0.00020 -0.00118
Br7 -0.00046 -0.00003 0.00175
Br8 0.00042 -0.00082 0.00013

Cl19 moved by 0.00124 0.00163 -0.01486; energy -82653.077427
Na1 0.00509 0.00403 -0.00673
Na2 0.00017 0.00059 -0.00040
Al1 0.00062 -0.00210 0.00172
Al2 0.00066 -0.00105 -0.00236
Al3 -0.00102 0.00044 -0.00090
Al4 -0.00049 -0.00015 0.00295
Al5 0.01512 -0.00017 -0.01551
Al6 -0.00040 -0.00105 -0.00159
Ti1 -0.00116 -0.00057 0.00230
Ti2 0.00114 -0.00104 0.00061
Ti3 -0.00031 -0.00248 -0.00058
Ti4 -0.00110 -0.00133 0.00169
Ti5 0.00048 0.00264 0.00053
Ti6 0.00069 0.00009 0.00170
Cl1 -0.00018 0.00028 -0.00076
Cl2 -0.00038 0.00168 -0.00133
Cl3 0.00025 0.00016 -0.00033
Cl4 0.00113 -0.00060 0.00153
Cl5 0.00052 0.00034 -0.00091
Cl6 -0.00543 0.00199 0.00059
Cl7 0.00132 0.00051 -0.00084
Cl8 0.00132 -0.00158 0.00114
Cl9 -0.00065 0.00048 0.00142
Cl10 -0.00016 0.00118 -0.00205
Cl11 -0.00070 0.00008 0.00074
Cl12 0.00158 -0.00045 -0.00060
Cl13 -0.00194 0.00028 -0.00240
Cl14 0.00029 0.00160 0.00068
Cl15 -0.00014 0.00046 -0.00005
Cl16 -0.00036 0.00088 0.00013
Cl17 -0.00012 0.00154 -0.00229
Cl18 0.00243 0.00131 0.00220
Cl19 -0.02593 -0.00427 0.02888
Cl20 -0.00078 0.00209 -0.00115
Cl21 0.00033 0.00057 0.00062
Cl22 -0.00268 -0.00085 -0.00431
Cl23 0.00071 0.00106 0.00103
Cl24 0.00126 0.00027 0.00083
Cl25 -0.00088 0.00036 -0.00045
Cl26 0.00027 0.00041 0.00078
Cl27 0.00010 0.00026 -0.00093
Cl28 -0.00097 -0.00283 -0.00224
Cl29 0.00062 -0.00100 -0.00112
Cl30 0.00123 -0.00143 -0.00030
Cl31 0.00004 0.00064 0.00052
Cl32 -0.00031 -0.00229 -0.00288
Cl33 -0.00268 0.00067 -0.00116
Cl34 0.00951 -0.00371 -0.00098
Cl35 0.00028 0.00048 0.00037
Cl36 0.00008 0.00141 -0.00002
Br1 0.00010 -0.00049 0.00023
Br2 -0.00192 0.00083 0.00174
Br3 -0.00060 0.00156 -0.00131
Br4 0.00349 0.00003 0.00338
Br5 0.00113 0.00080 -0.00074
Br6 -0.00072 0.00030 -0.00106
Br7 -0.00066 -0.00184 0.00041
Br8 0.00068 -0.00105 -0.00050

Cl20 moved by 0.01500 0.00000 0.00000; energy -82653.077363
Na1 -0.00004 -0.00064 -0.00072
Na2 0.00028 0.00067 -0.00036
Al1 0.00008 -0.00047 -0.00082
Al2 0.00050 -0.00073 -0.00228
Al3 0.00092 -0.00020 -0.00100
Al4 -0.00155 0.00022 0.00200
Al5 -0.00092 -0.00007 -0.00326
Al6 -0.00032 -0.00068 -0.00113
Ti1 -0.00103 0.00032 0.00167
Ti2 0.00028 -0.00088 0.00085
Ti3 -0.00082 -0.00320 -0.00184
Ti4 0.03886 -0.03479 0.05537
Ti5 -0.00013 0.00205 0.00032
Ti6 0.00050 0.00040 0.00156
Cl1 -0.00010 0.00020 -0.00085
Cl2 -0.00013 0.00125 -0.00084
Cl3 0.00030 0.00005 -0.00052
Cl4 0.00142 -0.00085 0.00090
Cl5 0.00019 0.00023 -0.00093
Cl6 0.00068 -0.00055 0.00227
Cl7 0.00142 0.00024 -0.00027
Cl8 0.00126 -0.00167 0.00104
Cl9 0.00054 0.00178 0.00230
Cl10 -0.00009 -0.00146 -0.00072
Cl11 -0.00095 0.00023 0.00087
Cl12 0.00139 -0.00047 -0.00061
Cl13 -0.00169 0.00003 -0.00191
Cl14 0.00026 0.00145 0.00069
Cl15 -0.00433 0.00569 0.00214
Cl16 -0.00036 0.00079 0.00010
Cl17 0.00057 0.00100 0.00305
Cl18 -0.00098 0.00018 0.00031
Cl19 -0.00036 0.00074 -0.00009
Cl20 -0.03894 0.03669 -0.06153
Cl21 0.00020 0.00068 0.00092
Cl22 -0.00292 -0.00068 -0.00389
Cl23 0.00051 0.00072 0.00075
Cl24 0.00136 0.00015 0.00099
Cl25 -0.00086 0.00030 -0.00033
Cl26 -0.00030 0.00092 0.00046
Cl27 0.00008 0.00024 -0.00090
Cl28 -0.00074 -0.00086 -0.00117
Cl29 0.00112 -0.00136 -0.00099
Cl30 0.00457 -0.00511 0.00621
Cl31 0.00053 0.00045 0.00095
Cl32 0.00033 -0.00123 -0.00040
Cl33 -0.00189 0.00099 -0.00108
Cl34 0.00093 0.00061 0.00108
Cl35 0.00047 0.00040 0.00055
Cl36 0.00003 0.00128 0.00000
Br1 -0.00021 -0.00103 0.00026
Br2 -0.00123 0.00084 0.00165
Br3 -0.00013 -0.00052 0.00018
Br4 0.00367 0.00019 0.00328
Br5 -0.00212 -0.00249 -0.00397
Br6 -0.00039 0.00022 -0.00113
Br7 -0.00046 -0.00106 0.00130
Br8 0.00067 -0.00117 -0.00049

Cl20 moved by -0.01500 0.00000 0.00000; energy -82653.077377
Na1 0.00028 -0.00057 -0.00019
Na2 0.00038 0.00060 -0.00008
Al1 -0.00102 0.00125 0.00038
Al2 0.00048 -0.00086 -0.00134
Al3 0.00093 0.00018 0.00031
Al4 -0.00052 -0.00093 0.00377
Al5 -0.00125 -0.00005 -0.00165
Al6 -0.00038 -0.00084 -0.00062
Ti1 -0.00112 -0.00154 0.00159
Ti2 0.00162 -0.00112 -0.00111
Ti3 0.00067 -0.00116 -0.00174
Ti4 -0.04144 0.03224 -0.05415
Ti5 0.00044 0.00131 0.00070
Ti6 0.00145 -0.00075 0.00078
Cl1 -0.00007 0.00025 -0.00104
Cl2 -0.00043 0.00180 -0.00122
Cl3 0.00035 0.00006 -0.00071
Cl4 0.00052 0.00003 0.00286
Cl5 0.00014 0.00005 -0.00116
Cl6 0.00085 -0.00035 0.00157
Cl7 0.00135 0.00019 -0.00022
Cl8 0.00121 -0.00157 0.00080
Cl9 -0.00176 -0.00052 0.00116
Cl10 -0.00012 -0.00190 -0.00113
Cl11 -0.00077 -0.00005 0.00091
Cl12 0.00164 -0.00044 -0.00053
Cl13 -0.00144 -0.00044 -0.00188
Cl14 0.00025 0.00145 0.00071
Cl15 0.00377 -0.00421 -0.00129
Cl16 -0.00022 0.00067 -0.00030
Cl17 -0.00025 -0.00045 0.00017
Cl18 -0.00098 0.00014 0.00008
Cl19 -0.00016 0.00075 -0.00046
Cl20 0.03834 -0.03278 0.05984
Cl21 0.00030 0.00040 0.00031
Cl22 -0.00280 -0.00050 -0.00374
Cl23 0.00051 0.00077 0.00059
Cl24 0.00143 0.00057 0.00024
Cl25 -0.00089 0.00039 -0.00043
Cl26 -0.00039 0.00102 -0.00012
Cl27 0.00028 0.00057 -0.00066
Cl28 -0.00104 -0.00085 -0.00160
Cl29 -0.00038 -0.00021 -0.00105
Cl30 -0.00221 0.00212 -0.00649
Cl31 -0.00033 0.00098 0.00013
Cl32 0.00051 -0.00091 -0.00057
Cl33 -0.00367 0.00022 -0.00099
Cl34 0.00110 0.00048 0.00039
Cl35 0.00020 0.00072 0.00038
Cl36 0.00007 0.00134 -0.00012
Br1 0.00043 0.00013 0.00022
Br2 -0.00216 0.00086 0.00179
Br3 0.00009 -0.00084 0.00059
Br4 0.00284 -0.00046 0.00381
Br5 0.00438 0.00399 0.00254
Br6 -0.00083 0.00028 -0.00111
Br7 -0.00067 -0.00080 0.00086
Br8 0.00043 -0.00070 0.00012

Cl20 moved by -0.00052 0.01499 0.00000; energy -82653.077135
Na1 0.00037 -0.00050 -0.00006
Na2 0.00035 0.00053 0.00007
Al1 -0.00135 0.00191 0.00066
Al2 0.00050 -0.00095 -0.00114
Al3 0.00102 0.00032 0.00072
Al4 -0.00048 -0.00101 0.00403
Al5 -0.00135 0.00005 -0.00110
Al6 -0.00040 -0.00097 -0.00053
Ti1 -0.00170 -0.00335 0.00143
Ti2 0.00130 -0.00076 -0.00113
Ti3 0.00053 -0.00165 -0.00269
Ti4 -0.03448 0.06703 -0.08302
Ti5 0.00038 0.00074 0.00085
Ti6 0.00089 -0.00151 0.00121
Cl1 -0.00008 0.00027 -0.00108
Cl2 -0.00058 0.00206 -0.00159
Cl3 0.00036 0.00009 -0.00073
Cl4 0.00077 -0.00014 0.00263
Cl5 0.00011 -0.00004 -0.00125
Cl6 0.00093 -0.00029 0.00135
Cl7 0.00144 0.00002 0.00012
Cl8 0.00119 -0.00151 0.00074
Cl9 -0.00040 0.00084 0.00174
Cl10 -0.00013 -0.00204 -0.00125
Cl11 -0.00101 0.00014 0.00104
Cl12 0.00205 -0.00045 -0.00048
Cl13 -0.00130 -0.00066 -0.00190
Cl14 0.00021 0.00131 0.00074
Cl15 0.00484 -0.00649 -0.00284
Cl16 -0.00020 0.00065 -0.00038
Cl17 0.00054 -0.00046 0.00148
Cl18 -0.00103 0.00009 0.00000
Cl19 -0.00009 0.00074 -0.00057
Cl20 0.03498 -0.07058 0.08924
Cl21 0.00029 0.00033 0.00012
Cl22 -0.00281 -0.00040 -0.00363
Cl23 0.00052 0.00083 0.00056
Cl24 0.00145 0.00068 0.00006
Cl25 -0.00107 0.00061 -0.00086
Cl26 -0.00042 0.00103 -0.00028
Cl27 0.00050 0.00090 -0.00040
Cl28 -0.00106 -0.00085 -0.00171
Cl29 -0.00017 -0.00027 -0.00091
Cl30 -0.00609 -0.00274 0.00082
Cl31 -0.00021 0.00207 -0.00088
Cl32 0.00060 -0.00061 -0.00054
Cl33 -0.00202 0.00115 -0.00140
Cl34 0.00119 0.00038 0.00015
Cl35 0.00018 0.00078 0.00033
Cl36 0.00009 0.00137 -0.00013
Br1 0.00059 0.00462 0.00174
Br2 -0.00203 0.00080 0.00167
Br3 0.00021 -0.00093 0.00067
Br4 0.00291 -0.00048 0.00380
Br5 0.00052 0.00800 -0.00582
Br6 -0.00087 0.00022 -0.00107
Br7 -0.00076 -0.00067 0.00066
Br8 0.00023 -0.00021 0.00067

Cl20 moved by 0.00052 -0.01499 0.00000; energy -82653.077079
Na1 -0.00014 -0.00070 -0.00086
Na2 0.00031 0.00074 -0.00051
Al1 0.00042 -0.00115 -0.00114
Al2 0.00049 -0.00065 -0.00248
Al3 0.00084 -0.00033 -0.00142
Al4 -0.00159 0.00031 0.00174
Al5 -0.00081 -0.00017 -0.00383
Al6 -0.00030 -0.00055 -0.00124
Ti1 -0.00048 0.00209 0.00185
Ti2 0.00060 -0.00123 0.00088
Ti3 -0.00071 -0.00275 -0.00092
Ti4 0.03361 -0.06967 0.08652
Ti5 -0.00007 0.00261 0.00017
Ti6 0.00102 0.00115 0.00115
Cl1 -0.00009 0.00018 -0.00080
Cl2 0.00002 0.00100 -0.00049
Cl3 0.00029 0.00002 -0.00050
Cl4 0.00119 -0.00069 0.00111
Cl5 0.00022 0.00031 -0.00085
Cl6 0.00060 -0.00062 0.00251
Cl7 0.00134 0.00041 -0.00060
Cl8 0.00129 -0.00173 0.00111
Cl9 -0.00076 0.00049 0.00175
Cl10 -0.00007 -0.00131 -0.00060
Cl11 -0.00071 0.00005 0.00074
Cl12 0.00101 -0.00046 -0.00066
Cl13 -0.00183 0.00026 -0.00187
Cl14 0.00030 0.00159 0.00066
Cl15 -0.00549 0.00800 0.00370
Cl16 -0.00038 0.00080 0.00018
Cl17 -0.00021 0.00104 0.00177
Cl18 -0.00094 0.00023 0.00040
Cl19 -0.00043 0.00075 0.00003
Cl20 -0.03718 0.07442 -0.09328
Cl21 0.00021 0.00075 0.00111
Cl22 -0.00291 -0.00078 -0.00399
Cl23 0.00050 0.00066 0.00078
Cl24 0.00134 0.00005 0.00117
Cl25 -0.00069 0.00008 0.00008
Cl26 -0.00025 0.00092 0.00062
Cl27 -0.00012 -0.00008 -0.00115
Cl28 -0.00073 -0.00086 -0.00106
Cl29 0.00094 -0.00132 -0.00113
Cl30 0.00835 -0.00013 -0.00134
Cl31 0.00042 -0.00061 0.00192
Cl32 0.00024 -0.00152 -0.00042
Cl33 -0.00353 0.00006 -0.00070
Cl34 0.00084 0.00071 0.00132
Cl35 0.00048 0.00034 0.00061
Cl36 0.00001 0.00125 0.00001
Br1 -0.00036 -0.00533 -0.00117
Br2 -0.00136 0.00090 0.00178
Br3 -0.00025 -0.00043 0.00010
Br4 0.00361 0.00021 0.00329
Br5 0.00176 -0.00672 0.00463
Br6 -0.00035 0.00028 -0.00118
Br7 -0.00037 -0.00119 0.00149
Br8 0.00087 -0.00165 -0.00103

Cl20 moved by -0.00124 -0.00163 0.01486; energy -82653.076323
Na1 -0.00031 -0.00071 -0.00124
Na2 0.00028 0.00077 -0.00074
Al1 0.00054 -0.00180 -0.00248
Al2 0.00049 -0.00067 -0.00323
Al3 0.00073 -0.00041 -0.00237
Al4 -0.00214 0.00095 0.00068
Al5 -0.00066 0.00003 -0.00503
Al6 -0.00027 -0.00056 -0.00171
Ti1 -0.00098 0.00212 0.00227
Ti2 0.00015 -0.00135 0.00115
Ti3 -0.00080 -0.00353 -0.00058
Ti4 0.05525 -0.09218 0.16674
Ti5 -0.00021 0.00311 0.00000
Ti6 0.00070 0.00222 0.00169
Cl1 -0.00012 0.00017 -0.00066
Cl2 -0.00007 0.00098 -0.00078
Cl3 0.00025 0.00007 -0.00031
Cl4 0.00110 -0.00061 0.00104
Cl5 0.00025 0.00038 -0.00067
Cl6 0.00051 -0.00087 0.00302
Cl7 0.00129 0.00053 -0.00080
Cl8 0.00132 -0.00178 0.00131
Cl9 -0.00036 0.00094 0.00193
Cl10 0.00006 -0.00106 -0.00025
Cl11 -0.00078 0.00014 0.00070
Cl12 0.00137 -0.00053 -0.00068
Cl13 -0.00173 0.00046 -0.00161
Cl14 0.00036 0.00173 0.00063
Cl15 -0.00260 0.00371 0.01071
Cl16 -0.00046 0.00090 0.00048
Cl17 0.00117 0.00199 0.00476
Cl18 -0.00092 0.00019 0.00058
Cl19 -0.00054 0.00070 0.00029
Cl20 -0.06340 0.09791 -0.17504
Cl21 0.00021 0.00084 0.00149
Cl22 -0.00302 -0.00088 -0.00406
Cl23 0.00051 0.00067 0.00091
Cl24 0.00129 -0.00022 0.00166
Cl25 -0.00063 -0.00003 0.00024
Cl26 -0.00016 0.00081 0.00102
Cl27 -0.00034 -0.00047 -0.00146
Cl28 -0.00056 -0.00085 -0.00077
Cl29 0.00138 -0.00178 -0.00142
Cl30 0.01338 0.00063 -0.00378
Cl31 0.00085 -0.00109 0.00256
Cl32 0.00016 -0.00182 -0.00041
Cl33 -0.00329 0.00022 -0.00060
Cl34 0.00074 0.00066 0.00179
Cl35 0.00061 0.00017 0.00072
Cl36 0.00000 0.00126 0.00011
Br1 -0.00055 -0.00081 0.00103
Br2 -0.00108 0.00085 0.00167
Br3 -0.00026 -0.00043 0.00013
Br4 0.00390 0.00034 0.00315
Br5 -0.00300 -0.00927 -0.00332
Br6 -0.00024 0.00026 -0.00118
Br7 -0.00027 -0.00132 0.00171
Br8 0.00088 -0.00166 -0.00106

Cl20 moved by 0.00124 0.00163 -0.01486; energy -82653.076385
Na1 0.00055 -0.00049 0.00033
Na2 0.00039 0.00050 0.00030
Al1 -0.00147 0.00258 0.00204
Al2 0.00050 -0.00092 -0.00038
Al3 0.00112 0.00039 0.00167
Al4 0.00007 -0.00166 0.00509
Al5 -0.00150 -0.00015 0.00012
Al6 -0.00043 -0.00095 -0.00005
Ti1 -0.00116 -0.00327 0.00099
Ti2 0.00174 -0.00064 -0.00134
Ti3 0.00062 -0.00087 -0.00305
Ti4 -0.05307 0.08418 -0.15803
Ti5 0.00052 0.00025 0.00101
Ti6 0.00122 -0.00257 0.00064
Cl1 -0.00005 0.00028 -0.00123
Cl2 -0.00048 0.00205 -0.00126
Cl3 0.00041 0.00004 -0.00092
Cl4 0.00087 -0.00024 0.00267
Cl5 0.00008 -0.00010 -0.00143
Cl6 0.00102 -0.00003 0.00083
Cl7 0.00149 -0.00010 0.00032
Cl8 0.00115 -0.00146 0.00053
Cl9 -0.00079 0.00040 0.00157
Cl10 -0.00026 -0.00230 -0.00161
Cl11 -0.00094 0.00004 0.00108
Cl12 0.00165 -0.00038 -0.00046
Cl13 -0.00140 -0.00087 -0.00218
Cl14 0.00015 0.00117 0.00077
Cl15 0.00200 -0.00223 -0.00959
Cl16 -0.00012 0.00056 -0.00068
Cl17 -0.00091 -0.00146 -0.00161
Cl18 -0.00105 0.00013 -0.00019
Cl19 0.00002 0.00080 -0.00084
Cl20 0.05812 -0.08865 0.16611
Cl21 0.00030 0.00024 -0.00026
Cl22 -0.00270 -0.00031 -0.00356
Cl23 0.00050 0.00081 0.00043
Cl24 0.00150 0.00094 -0.00044
Cl25 -0.00112 0.00072 -0.00100
Cl26 -0.00052 0.00114 -0.00068
Cl27 0.00071 0.00129 -0.00009
Cl28 -0.00123 -0.00086 -0.00201
Cl29 -0.00061 0.00019 -0.00062
Cl30 -0.01095 -0.00341 0.00316
Cl31 -0.00064 0.00257 -0.00152
Cl32 0.00068 -0.00032 -0.00055
Cl33 -0.00230 0.00096 -0.00148
Cl34 0.00129 0.00043 -0.00033
Cl35 0.00005 0.00095 0.00022
Cl36 0.00009 0.00136 -0.00023
Br1 0.00075 -0.00012 -0.00054
Br2 -0.00230 0.00085 0.00177
Br3 0.00021 -0.00092 0.00062
Br4 0.00262 -0.00062 0.00395
Br5 0.00515 0.01063 0.00182
Br6 -0.00097 0.00024 -0.00107
Br7 -0.00085 -0.00054 0.00044
Br8 0.00023 -0.00022 0.00067

Cl21 moved by 0.01500 0.00000 0.00000; energy -82653.077330
Na1 -0.00002 -0.00026 -0.00138
Na2 0.00048 0.00081 -0.00011
Al1 -0.00109 0.00004 0.00007
Al2 0.00018 -0.00037 -0.00205
Al3 0.03320 -0.03439 -0.05201
Al4 -0.00135 -0.00005 0.00329
Al5 -0.00575 -0.00512 -0.00218
Al6 -0.00019 -0.00022 -0.00103
Ti1 -0.00092 -0.00064 0.00170
Ti2 0.00202 -0.00180 0.00118
Ti3 -0.00011 -0.00219 -0.00151
Ti4 0.00012 -0.00159 0.00007
Ti5 -0.00067 0.00206 0.00059
Ti6 0.00098 -0.00018 0.00166
Cl1 0.00001 0.00017 -0.00087
Cl2 -0.00030 0.00156 -0.00110
Cl3 0.00031 -0.00005 -0.00054
Cl4 0.00109 -0.00055 0.00157
Cl5 -0.00256 -0.00085 -0.00199
Cl6 0.00138 0.00011 0.00151
Cl7 0.00136 0.00028 -0.00036
Cl8 0.00127 -0.00182 0.00104
Cl9 -0.00062 0.00060 0.00167
Cl10 0.00008 -0.00161 -0.00085
Cl11 -0.00081 0.00005 0.00085
Cl12 0.00140 -0.00047 -0.00060
Cl13 -0.00154 -0.00008 -0.00205
Cl14 0.00030 0.00185 0.00065
Cl15 -0.00036 0.00102 0.00121
Cl16 -0.00016 0.00061 -0.00002
Cl17 0.00028 0.00031 0.00160
Cl18 0.01134 -0.00100 -0.00646
Cl19 0.00379 0.00092 0.00000
Cl20 -0.00064 0.00183 -0.00062
Cl21 -0.04426 0.03709 0.06025
Cl22 -0.00274 -0.00071 -0.00404
Cl23 0.00035 0.00038 0.00064
Cl24 0.00150 0.00022 0.00070
Cl25 -0.00094 0.00043 -0.00061
Cl26 -0.00387 0.00092 0.00054
Cl27 0.00012 0.00031 -0.00089
Cl28 -0.00064 -0.00106 -0.00157
Cl29 0.00044 -0.00086 -0.00110
Cl30 0.00060 -0.00143 -0.00039
Cl31 0.00015 0.00066 0.00039
Cl32 0.00105 -0.00141 -0.00103
Cl33 -0.00272 0.00065 -0.00112
Cl34 0.00429 0.00327 0.00131
Cl35 0.00040 0.00047 0.00040
Cl36 -0.00011 0.00113 -0.00004
Br1 0.00010 -0.00043 0.00024
Br2 -0.00219 0.00082 0.00181
Br3 0.00145 0.00174 -0.00116
Br4 0.00332 -0.00010 0.00351
Br5 0.00111 0.00077 -0.00073
Br6 -0.00006 0.00014 -0.00132
Br7 -0.00040 -0.00103 0.00136
Br8 0.00053 -0.00095 -0.00016

Cl21 moved by -0.01500 0.00000 0.00000; energy -82653.077326
Na1 0.00027 -0.00095 0.00045
Na2 0.00020 0.00047 -0.00033
Al1 0.00017 0.00071 -0.00053
Al2 0.00080 -0.00122 -0.00158
Al3 -0.03064 0.03475 0.05187
Al4 -0.00073 -0.00065 0.00246
Al5 0.00356 0.00502 -0.00272
Al6 -0.00051 -0.00129 -0.00074
Ti1 -0.00125 -0.00058 0.00156
Ti2 -0.00010 -0.00021 -0.00140
Ti3 -0.00006 -0.00219 -0.00208
Ti4 -0.00203 -0.00069 0.00070
Ti5 0.00097 0.00131 0.00044
Ti6 0.00094 -0.00016 0.00072
Cl1 -0.00018 0.00028 -0.00102
Cl2 -0.00026 0.00149 -0.00096
Cl3 0.00035 0.00016 -0.00069
Cl4 0.00087 -0.00029 0.00216
Cl5 0.00291 0.00104 -0.00015
Cl6 0.00015 -0.00102 0.00235
Cl7 0.00142 0.00015 -0.00013
Cl8 0.00120 -0.00143 0.00081
Cl9 -0.00055 0.00071 0.00180
Cl10 -0.00028 -0.00174 -0.00100
Cl11 -0.00091 0.00012 0.00093
Cl12 0.00164 -0.00044 -0.00054
Cl13 -0.00160 -0.00032 -0.00174
Cl14 0.00021 0.00106 0.00075
Cl15 -0.00024 0.00046 -0.00032
Cl16 -0.00042 0.00084 -0.00017
Cl17 0.00004 0.00026 0.00164
Cl18 -0.01355 0.00141 0.00702
Cl19 -0.00422 0.00055 -0.00051
Cl20 -0.00054 0.00175 -0.00053
Cl21 0.04418 -0.03638 -0.05958
Cl22 -0.00298 -0.00048 -0.00359
Cl23 0.00066 0.00112 0.00070
Cl24 0.00129 0.00049 0.00054
Cl25 -0.00082 0.00026 -0.00016
Cl26 0.00320 0.00102 -0.00030
Cl27 0.00025 0.00049 -0.00067
Cl28 -0.00115 -0.00065 -0.00120
Cl29 0.00035 -0.00075 -0.00094
Cl30 0.00168 -0.00145 -0.00010
Cl31 0.00006 0.00076 0.00069
Cl32 -0.00018 -0.00075 0.00003
Cl33 -0.00286 0.00054 -0.00097
Cl34 -0.00234 -0.00226 0.00014
Cl35 0.00027 0.00065 0.00053
Cl36 0.00020 0.00149 -0.00008
Br1 0.00012 -0.00046 0.00025
Br2 -0.00122 0.00087 0.00164
Br3 -0.00143 -0.00302 0.00190
Br4 0.00321 -0.00017 0.00357
Br5 0.00113 0.00067 -0.00067
Br6 -0.00115 0.00036 -0.00092
Br7 -0.00072 -0.00083 0.00080
Br8 0.00057 -0.00092 -0.00021

Cl21 moved by -0.00052 0.01499 0.00000; energy -82653.077027
Na1 0.00054 -0.00066 0.00094
Na2 -0.00074 -0.00029 -0.00128
Al1 -0.00051 0.00035 0.00008
Al2 0.00072 -0.00215 -0.00181
Al3 -0.03458 0.06896 0.08673
Al4 -0.00088 -0.00047 0.00208
Al5 -0.00056 0.00377 -0.00065
Al6 -0.00066 -0.00396 -0.00097
Ti1 -0.00106 -0.00103 0.00143
Ti2 0.00056 -0.00062 0.00057
Ti3 0.00002 -0.00229 -0.00209
Ti4 -0.00195 -0.00047 0.00001
Ti5 0.00084 0.00059 -0.00006
Ti6 0.00067 0.00007 0.00043
Cl1 0.00002 0.00045 -0.00101
Cl2 -0.00028 0.00155 -0.00101
Cl3 0.00022 0.00098 -0.00042
Cl4 0.00113 -0.00073 0.00148
Cl5 -0.00093 0.01182 0.00770
Cl6 0.00057 -0.00061 0.00175
Cl7 0.00142 0.00016 -0.00017
Cl8 0.00103 -0.00042 0.00051
Cl9 -0.00056 0.00071 0.00180
Cl10 -0.00018 -0.00164 -0.00105
Cl11 -0.00096 0.00018 0.00096
Cl12 0.00149 -0.00038 -0.00056
Cl13 -0.00159 -0.00016 -0.00194
Cl14 0.00037 0.00180 0.00069
Cl15 -0.00013 0.00050 0.00015
Cl16 -0.00050 0.00110 -0.00005
Cl17 0.00022 0.00019 0.00151
Cl18 -0.00598 -0.00287 0.00224
Cl19 -0.00185 0.00040 -0.00047
Cl20 -0.00045 0.00159 -0.00028
Cl21 0.03921 -0.08377 -0.09739
Cl22 -0.00311 -0.00027 -0.00327
Cl23 0.00108 0.00492 -0.00004
Cl24 0.00118 0.00042 0.00062
Cl25 -0.00071 0.00007 0.00025
Cl26 -0.00029 -0.00265 -0.00003
Cl27 0.00029 0.00057 -0.00062
Cl28 -0.00076 -0.00077 -0.00115
Cl29 0.00046 -0.00088 -0.00103
Cl30 0.00170 -0.00146 -0.00004
Cl31 0.00016 0.00064 0.00080
Cl32 0.00023 -0.00038 -0.00006
Cl33 -0.00291 0.00052 -0.00095
Cl34 0.00361 0.00117 0.00013
Cl35 0.00025 0.00073 0.00067
Cl36 0.00049 0.00206 0.00001
Br1 0.00016 -0.00023 0.00025
Br2 -0.00096 0.00165 0.00123
Br3 0.00137 0.00078 -0.00049
Br4 0.00320 -0.00018 0.00359
Br5 0.00110 0.00060 -0.00067
Br6 -0.00113 0.00168 0.00003
Br7 -0.00062 -0.00078 0.00087
Br8 0.00049 -0.00083 -0.00003

Cl21 moved by 0.00052 -0.01499 0.00000; energy -82653.077015
Na1 -0.00031 -0.00056 -0.00187
Na2 0.00140 0.00157 0.00083
Al1 -0.00041 0.00039 -0.00053
Al2 0.00027 0.00057 -0.00181
Al3 0.03507 -0.06827 -0.08405
Al4 -0.00120 -0.00021 0.00367
Al5 -0.00161 -0.00394 -0.00429
Al6 -0.00002 0.00247 -0.00078
Ti1 -0.00111 -0.00018 0.00184
Ti2 0.00136 -0.00135 -0.00084
Ti3 -0.00019 -0.00210 -0.00150
Ti4 0.00004 -0.00183 0.00076
Ti5 -0.00055 0.00279 0.00109
Ti6 0.00124 -0.00040 0.00193
Cl1 -0.00019 0.00000 -0.00088
Cl2 -0.00028 0.00150 -0.00105
Cl3 0.00043 -0.00087 -0.00082
Cl4 0.00083 -0.00010 0.00226
Cl5 0.00123 -0.01130 -0.00960
Cl6 0.00096 -0.00029 0.00210
Cl7 0.00136 0.00027 -0.00032
Cl8 0.00145 -0.00284 0.00134
Cl9 -0.00061 0.00060 0.00168
Cl10 -0.00002 -0.00171 -0.00080
Cl11 -0.00076 -0.00001 0.00082
Cl12 0.00154 -0.00053 -0.00058
Cl13 -0.00154 -0.00024 -0.00185
Cl14 0.00014 0.00109 0.00072
Cl15 -0.00046 0.00099 0.00076
Cl16 -0.00008 0.00035 -0.00015
Cl17 0.00009 0.00039 0.00173
Cl18 0.00406 0.00316 -0.00186
Cl19 0.00133 0.00111 -0.00007
Cl20 -0.00073 0.00200 -0.00087
Cl21 -0.03735 0.08412 0.09523
Cl22 -0.00261 -0.00092 -0.00437
Cl23 -0.00008 -0.00357 0.00143
Cl24 0.00161 0.00029 0.00062
Cl25 -0.00105 0.00062 -0.00102
Cl26 -0.00039 0.00458 0.00027
Cl27 0.00008 0.00023 -0.00094
Cl28 -0.00103 -0.00095 -0.00163
Cl29 0.00032 -0.00072 -0.00101
Cl30 0.00059 -0.00142 -0.00045
Cl31 0.00005 0.00077 0.00028
Cl32 0.00061 -0.00177 -0.00091
Cl33 -0.00266 0.00066 -0.00114
Cl34 -0.00163 -0.00008 0.00135
Cl35 0.00042 0.00038 0.00026
Cl36 -0.00041 0.00055 -0.00013
Br1 0.00006 -0.00066 0.00024
Br2 -0.00243 0.00009 0.00219
Br3 -0.00137 -0.00213 0.00126
Br4 0.00333 -0.00008 0.00350
Br5 0.00114 0.00084 -0.00073
Br6 -0.00007 -0.00124 -0.00233
Br7 -0.00051 -0.00108 0.00129
Br8 0.00062 -0.00104 -0.00035

Cl21 moved by -0.00124 -0.00163 0.01486; energy -82653.076527
Na1 -0.00113 0.00130 -0.00022
Na2 -0.00012 -0.00007 -0.00043
Al1 -0.00009 0.00122 -0.00060
Al2 0.00082 -0.00124 -0.00079
Al3 -0.05009 0.08099 0.13861
Al4 -0.00112 -0.00106 0.00220
Al5 0.00073 0.00393 0.00023
Al6 -0.00032 -0.00109 -0.00024
Ti1 -0.00126 -0.00058 0.00110
Ti2 0.00207 -0.00018 -0.00074
Ti3 -0.00040 -0.00181 -0.00372
Ti4 -0.00190 -0.00118 -0.00165
Ti5 0.00167 -0.00010 0.00003
Ti6 0.00101 -0.00069 -0.00100
Cl1 -0.00009 0.00032 -0.00121
Cl2 -0.00018 0.00139 -0.00071
Cl3 0.00041 0.00017 -0.00103
Cl4 0.00081 -0.00028 0.00237
Cl5 -0.00031 0.00490 -0.00113
Cl6 0.00040 -0.00078 0.00188
Cl7 0.00178 -0.00041 0.00096
Cl8 0.00116 -0.00135 0.00069
Cl9 -0.00038 0.00101 0.00212
Cl10 -0.00026 -0.00194 -0.00108
Cl11 -0.00088 0.00008 0.00100
Cl12 0.00163 -0.00043 -0.00048
Cl13 -0.00152 -0.00043 -0.00165
Cl14 0.00006 0.00083 0.00072
Cl15 -0.00026 0.00090 0.00131
Cl16 -0.00046 0.00075 -0.00055
Cl17 0.00031 -0.00001 0.00169
Cl18 -0.00848 0.00077 0.00131
Cl19 -0.00027 0.00021 -0.00033
Cl20 -0.00030 0.00134 0.00025
Cl21 0.06089 -0.08973 -0.15867
Cl22 -0.00317 -0.00022 -0.00310
Cl23 0.00036 -0.00068 0.00096
Cl24 0.00136 0.00063 0.00029
Cl25 -0.00062 0.00021 0.00043
Cl26 -0.00124 0.00325 0.01683
Cl27 0.00046 0.00086 -0.00032
Cl28 -0.00077 -0.00050 -0.00111
Cl29 0.00017 -0.00038 -0.00065
Cl30 0.00171 -0.00148 0.00021
Cl31 0.00010 0.00082 0.00077
Cl32 -0.00003 -0.00010 0.00023
Cl33 -0.00316 0.00040 -0.00064
Cl34 0.00145 -0.00032 -0.00111
Cl35 0.00027 0.00083 0.00063
Cl36 0.00005 0.00140 -0.00017
Br1 0.00010 -0.00045 0.00026
Br2 -0.00258 0.00000 0.00220
Br3 -0.00065 -0.00156 0.00059
Br4 0.00293 -0.00037 0.00379
Br5 0.00120 0.00095 -0.00063
Br6 -0.00155 0.00127 -0.00019
Br7 -0.00089 -0.00050 0.00050
Br8 0.00051 -0.00085 -0.00006

Cl21 moved by 0.00124 0.00163 -0.01486; energy -82653.076540
Na1 0.00137 -0.00251 -0.00066
Na2 0.00079 0.00134 -0.00001
Al1 -0.00084 -0.00048 0.00017
Al2 0.00016 -0.00036 -0.00284
Al3 0.04882 -0.07552 -0.13350
Al4 -0.00097 0.00036 0.00357
Al5 -0.00289 -0.00408 -0.00515
Al6 -0.00039 -0.00046 -0.00153
Ti1 -0.00089 -0.00064 0.00216
Ti2 -0.00020 -0.00183 0.00048
Ti3 0.00023 -0.00257 0.00014
Ti4 0.00001 -0.00111 0.00244
Ti5 -0.00138 0.00349 0.00098
Ti6 0.00090 0.00034 0.00336
Cl1 -0.00007 0.00013 -0.00068
Cl2 -0.00038 0.00166 -0.00134
Cl3 0.00024 -0.00005 -0.00019
Cl4 0.00115 -0.00055 0.00137
Cl5 0.00064 -0.00468 -0.00103
Cl6 0.00113 -0.00011 0.00196
Cl7 0.00100 0.00084 -0.00145
Cl8 0.00131 -0.00188 0.00114
Cl9 -0.00079 0.00030 0.00135
Cl10 0.00006 -0.00141 -0.00078
Cl11 -0.00083 0.00010 0.00078
Cl12 0.00140 -0.00047 -0.00066
Cl13 -0.00162 0.00004 -0.00215
Cl14 0.00046 0.00208 0.00068
Cl15 -0.00034 0.00058 -0.00042
Cl16 -0.00012 0.00070 0.00036
Cl17 0.00001 0.00058 0.00155
Cl18 0.00649 -0.00042 -0.00095
Cl19 -0.00027 0.00129 -0.00021
Cl20 -0.00089 0.00225 -0.00140
Cl21 -0.05727 0.08527 0.15381
Cl22 -0.00255 -0.00098 -0.00453
Cl23 0.00065 0.00217 0.00038
Cl24 0.00143 0.00009 0.00095
Cl25 -0.00113 0.00048 -0.00120
Cl26 0.00054 -0.00123 -0.01607
Cl27 -0.00010 -0.00005 -0.00124
Cl28 -0.00101 -0.00122 -0.00166
Cl29 0.00062 -0.00122 -0.00139
Cl30 0.00056 -0.00139 -0.00073
Cl31 0.00011 0.00060 0.00031
Cl32 0.00090 -0.00207 -0.00121
Cl33 -0.00241 0.00079 -0.00145
Cl34 0.00061 0.00144 0.00260
Cl35 0.00040 0.00028 0.00030
Cl36 0.00005 0.00122 0.00005
Br1 0.00012 -0.00044 0.00023
Br2 -0.00080 0.00173 0.00123
Br3 0.00062 0.00019 0.00021
Br4 0.00360 0.00010 0.00330
Br5 0.00103 0.00048 -0.00078
Br6 0.00035 -0.00081 -0.00207
Br7 -0.00023 -0.00137 0.00168
Br8 0.00059 -0.00102 -0.00031

Cl22 moved by 0.01500 0.00000 0.00000; energy -82653.077275
Na1 0.00008 -0.00056 -0.00007
Na2 0.00030 0.00057 0.00004
Al1 -0.00044 0.00039 0.00051
Al2 0.00081 -0.00122 -0.00177
Al3 0.00084 0.00033 0.00022
Al4 -0.00111 -0.00030 0.00338
Al5 -0.00066 0.00025 -0.00188
Al6 -0.00053 -0.00130 -0.00034
Ti1 -0.00171 -0.00043 0.00183
Ti2 0.00093 -0.00032 -0.00053
Ti3 0.00164 -0.00349 -0.00081
Ti4 -0.00143 -0.00254 -0.00049
Ti5 0.04061 -0.03118 -0.05764
Ti6 0.00154 0.00079 0.00203
Cl1 -0.00023 0.00045 -0.00107
Cl2 0.00014 0.00136 -0.00089
Cl3 0.00046 0.00021 -0.00073
Cl4 0.00098 -0.00051 0.00196
Cl5 0.00014 -0.00002 -0.00115
Cl6 0.00077 -0.00035 0.00166
Cl7 0.00120 0.00038 -0.00060
Cl8 0.00117 -0.00144 0.00062
Cl9 -0.00054 0.00090 0.00171
Cl10 -0.00021 -0.00177 -0.00129
Cl11 -0.00132 0.00070 0.00033
Cl12 0.00243 -0.00013 -0.00057
Cl13 -0.00162 -0.00013 -0.00212
Cl14 0.00016 0.00108 0.00070
Cl15 -0.00060 0.00102 0.00123
Cl16 -0.00034 0.00081 0.00001
Cl17 0.00022 0.00022 0.00142
Cl18 -0.00102 0.00004 0.00011
Cl19 -0.00037 0.00063 -0.00048
Cl20 -0.00066 0.00184 -0.00074
Cl21 0.00037 0.00029 0.00029
Cl22 -0.04854 0.03484 0.05472
Cl23 0.00057 0.00096 0.00041
Cl24 0.00140 0.00048 0.00042
Cl25 -0.00099 0.00051 -0.00080
Cl26 -0.00036 0.00096 -0.00007
Cl27 -0.00040 -0.00017 -0.00125
Cl28 -0.00093 -0.00091 -0.00156
Cl29 0.00062 -0.00104 -0.00112
Cl30 0.00188 -0.00138 -0.00016
Cl31 0.00008 0.00074 0.00039
Cl32 -0.00292 -0.00564 0.00252
Cl33 -0.00300 0.00045 -0.00089
Cl34 0.00083 0.00034 0.00049
Cl35 0.00040 0.00050 0.00031
Cl36 0.00009 0.00145 -0.00006
Br1 0.00008 -0.00057 0.00025
Br2 -0.00168 0.00083 0.00175
Br3 0.00012 -0.00089 0.00070
Br4 0.00545 -0.00102 0.00563
Br5 0.00378 0.00390 -0.00074
Br6 0.00311 -0.00249 -0.00562
Br7 -0.00413 0.00338 -0.00054
Br8 0.00248 -0.00177 0.00030

Cl22 moved by -0.01500 0.00000 0.00000; energy -82653.077364
Na1 0.00016 -0.00065 -0.00084
Na2 0.00036 0.00071 -0.00048
Al1 -0.00049 0.00037 -0.00096
Al2 0.00018 -0.00038 -0.00185
Al3 0.00101 -0.00035 -0.00092
Al4 -0.00097 -0.00039 0.00237
Al5 -0.00149 -0.00037 -0.00304
Al6 -0.00017 -0.00022 -0.00142
Ti1 -0.00049 -0.00078 0.00145
Ti2 0.00097 -0.00167 0.00028
Ti3 -0.00176 -0.00088 -0.00282
Ti4 -0.00049 0.00023 0.00127
Ti5 -0.03974 0.03494 0.05933
Ti6 0.00038 -0.00112 0.00034
Cl1 0.00006 0.00000 -0.00082
Cl2 -0.00067 0.00168 -0.00117
Cl3 0.00019 -0.00010 -0.00050
Cl4 0.00098 -0.00032 0.00178
Cl5 0.00019 0.00030 -0.00095
Cl6 0.00076 -0.00056 0.00220
Cl7 0.00158 0.00005 0.00012
Cl8 0.00130 -0.00180 0.00122
Cl9 -0.00063 0.00040 0.00177
Cl10 0.00001 -0.00158 -0.00057
Cl11 -0.00042 -0.00050 0.00146
Cl12 0.00062 -0.00080 -0.00057
Cl13 -0.00151 -0.00027 -0.00167
Cl14 0.00035 0.00183 0.00070
Cl15 0.00000 0.00047 -0.00032
Cl16 -0.00024 0.00065 -0.00020
Cl17 0.00010 0.00036 0.00183
Cl18 -0.00094 0.00028 0.00028
Cl19 -0.00016 0.00086 -0.00007
Cl20 -0.00053 0.00175 -0.00042
Cl21 0.00013 0.00078 0.00094
Cl22 0.04227 -0.03654 -0.06308
Cl23 0.00044 0.00053 0.00093
Cl24 0.00138 0.00024 0.00082
Cl25 -0.00077 0.00018 0.00003
Cl26 -0.00032 0.00098 0.00042
Cl27 0.00076 0.00099 -0.00031
Cl28 -0.00085 -0.00080 -0.00121
Cl29 0.00017 -0.00057 -0.00092
Cl30 0.00043 -0.00150 -0.00033
Cl31 0.00013 0.00068 0.00070
Cl32 0.00375 0.00346 -0.00352
Cl33 -0.00258 0.00074 -0.00119
Cl34 0.00120 0.00075 0.00098
Cl35 0.00027 0.00062 0.00062
Cl36 0.00000 0.00117 -0.00006
Br1 0.00014 -0.00032 0.00024
Br2 -0.00170 0.00087 0.00169
Br3 -0.00016 -0.00047 0.00007
Br4 0.00098 0.00077 0.00141
Br5 -0.00145 -0.00236 -0.00066
Br6 -0.00441 0.00309 0.00356
Br7 0.00299 -0.00526 0.00265
Br8 -0.00129 -0.00014 -0.00065

Cl22 moved by -0.00052 0.01499 0.00000; energy -82653.077135
Na1 0.00021 -0.00063 -0.00095
Na2 0.00037 0.00070 -0.00054
Al1 -0.00050 0.00050 -0.00115
Al2 0.00015 -0.00026 -0.00184
Al3 0.00094 -0.00056 -0.00111
Al4 -0.00093 -0.00048 0.00224
Al5 -0.00156 -0.00050 -0.00342
Al6 -0.00019 0.00007 -0.00141
Ti1 -0.00130 -0.00095 0.00231
Ti2 0.00069 -0.00301 0.00035
Ti3 -0.00102 0.00030 -0.00244
Ti4 -0.00061 -0.00099 0.00118
Ti5 -0.03505 0.06531 0.08292
Ti6 0.00023 -0.00140 0.00018
Cl1 0.00007 -0.00004 -0.00079
Cl2 -0.00072 0.00181 -0.00130
Cl3 0.00017 -0.00025 -0.00054
Cl4 0.00089 -0.00018 0.00198
Cl5 0.00022 0.00039 -0.00092
Cl6 0.00076 -0.00062 0.00233
Cl7 0.00156 -0.00009 0.00030
Cl8 0.00132 -0.00185 0.00126
Cl9 -0.00087 0.00070 0.00100
Cl10 0.00003 -0.00158 -0.00049
Cl11 -0.00016 -0.00068 0.00088
Cl12 0.00241 -0.00042 -0.00059
Cl13 -0.00147 -0.00036 -0.00157
Cl14 0.00066 0.00359 0.00033
Cl15 -0.00006 0.00072 0.00014
Cl16 -0.00024 0.00063 -0.00023
Cl17 0.00009 0.00033 0.00185
Cl18 -0.00090 0.00036 0.00034
Cl19 -0.00013 0.00083 0.00001
Cl20 -0.00068 0.00197 -0.00084
Cl21 0.00013 0.00087 0.00103
Cl22 0.03490 -0.06830 -0.08994
Cl23 0.00039 0.00044 0.00098
Cl24 0.00137 0.00022 0.00085
Cl25 -0.00075 0.00011 0.00015
Cl26 -0.00030 0.00099 0.00050
Cl27 0.00092 0.00343 0.00125
Cl28 -0.00085 -0.00077 -0.00116
Cl29 0.00005 -0.00044 -0.00086
Cl30 0.00073 -0.00141 -0.00033
Cl31 0.00013 0.00070 0.00073
Cl32 -0.00029 0.00463 0.00395
Cl33 -0.00247 0.00081 -0.00130
Cl34 0.00117 0.00079 0.00109
Cl35 0.00025 0.00066 0.00067
Cl36 0.00003 0.00112 -0.00008
Br1 0.00025 -0.00009 0.00024
Br2 -0.00152 0.00086 0.00169
Br3 -0.00030 -0.00023 -0.00022
Br4 0.00226 -0.00032 0.00300
Br5 0.00270 0.00161 -0.00098
Br6 -0.00682 -0.00084 -0.00274
Br7 0.00398 -0.00737 0.00301
Br8 -0.00037 -0.00085 -0.00106

Cl22 moved by 0.00052 -0.01499 0.00000; energy -82653.077151
Na1 0.00002 -0.00058 0.00003
Na2 0.00029 0.00057 0.00010
Al1 -0.00042 0.00026 0.00069
Al2 0.00083 -0.00133 -0.00179
Al3 0.00091 0.00055 0.00042
Al4 -0.00115 -0.00022 0.00351
Al5 -0.00060 0.00038 -0.00149
Al6 -0.00051 -0.00159 -0.00035
Ti1 -0.00086 -0.00027 0.00095
Ti2 0.00122 0.00105 -0.00059
Ti3 0.00084 -0.00470 -0.00122
Ti4 -0.00131 -0.00124 -0.00040
Ti5 0.03434 -0.06169 -0.07945
Ti6 0.00169 0.00109 0.00220
Cl1 -0.00023 0.00050 -0.00110
Cl2 0.00017 0.00123 -0.00076
Cl3 0.00049 0.00037 -0.00069
Cl4 0.00108 -0.00066 0.00175
Cl5 0.00012 -0.00012 -0.00117
Cl6 0.00077 -0.00029 0.00152
Cl7 0.00122 0.00052 -0.00078
Cl8 0.00115 -0.00139 0.00058
Cl9 -0.00029 0.00065 0.00248
Cl10 -0.00024 -0.00177 -0.00136
Cl11 -0.00157 0.00088 0.00092
Cl12 0.00060 -0.00050 -0.00055
Cl13 -0.00166 -0.00004 -0.00221
Cl14 -0.00016 -0.00078 0.00111
Cl15 -0.00053 0.00075 0.00074
Cl16 -0.00034 0.00082 0.00004
Cl17 0.00023 0.00025 0.00139
Cl18 -0.00107 -0.00004 0.00006
Cl19 -0.00039 0.00066 -0.00056
Cl20 -0.00050 0.00160 -0.00030
Cl21 0.00037 0.00021 0.00019
Cl22 -0.03963 0.06692 0.07981
Cl23 0.00063 0.00106 0.00036
Cl24 0.00141 0.00050 0.00039
Cl25 -0.00101 0.00058 -0.00093
Cl26 -0.00038 0.00095 -0.00016
Cl27 -0.00057 -0.00274 -0.00290
Cl28 -0.00093 -0.00095 -0.00161
Cl29 0.00074 -0.00117 -0.00118
Cl30 0.00155 -0.00147 -0.00016
Cl31 0.00008 0.00071 0.00036
Cl32 0.00107 -0.00666 -0.00472
Cl33 -0.00312 0.00038 -0.00078
Cl34 0.00086 0.00030 0.00038
Cl35 0.00042 0.00045 0.00026
Cl36 0.00007 0.00150 -0.00004
Br1 -0.00003 -0.00081 0.00025
Br2 -0.00188 0.00084 0.00176
Br3 0.00026 -0.00114 0.00100
Br4 0.00427 0.00004 0.00411
Br5 -0.00044 -0.00019 -0.00043
Br6 0.00562 0.00134 0.00047
Br7 -0.00505 0.00547 -0.00088
Br8 0.00150 -0.00102 0.00070

Cl22 moved by -0.00124 -0.00163 0.01486; energy -82653.076466
Na1 0.00038 -0.00066 -0.00167
Na2 0.00040 0.00075 -0.00087
Al1 -0.00060 0.00055 -0.00246
Al2 -0.00014 0.00012 -0.00219
Al3 0.00096 -0.00073 -0.00181
Al4 -0.00080 -0.00057 0.00165
Al5 -0.00206 -0.00085 -0.00432
Al6 0.00005 0.00046 -0.00243
Ti1 -0.00047 -0.00110 0.00390
Ti2 0.00100 -0.00239 0.00101
Ti3 -0.00155 0.00181 -0.00687
Ti4 -0.00058 0.00030 0.00222
Ti5 -0.05788 0.07588 0.14936
Ti6 -0.00034 -0.00211 -0.00039
Cl1 0.00017 -0.00017 -0.00066
Cl2 -0.00123 0.00226 -0.00190
Cl3 0.00002 -0.00030 -0.00024
Cl4 0.00106 -0.00031 0.00150
Cl5 0.00023 0.00047 -0.00079
Cl6 0.00072 -0.00081 0.00282
Cl7 0.00178 -0.00061 0.00139
Cl8 0.00141 -0.00203 0.00177
Cl9 -0.00070 -0.00150 0.00225
Cl10 0.00027 -0.00140 0.00022
Cl11 -0.00076 -0.00062 0.00440
Cl12 0.00171 -0.00076 -0.00065
Cl13 -0.00127 -0.00057 -0.00109
Cl14 0.00050 0.00184 0.00102
Cl15 0.00034 0.00039 -0.00072
Cl16 -0.00021 0.00058 -0.00022
Cl17 -0.00002 0.00040 0.00219
Cl18 -0.00082 0.00047 0.00045
Cl19 0.00003 0.00104 0.00026
Cl20 -0.00065 0.00194 -0.00077
Cl21 0.00003 0.00106 0.00136
Cl22 0.05714 -0.08101 -0.16223
Cl23 0.00021 0.00032 0.00130
Cl24 0.00135 0.00006 0.00114
Cl25 -0.00066 -0.00001 0.00048
Cl26 -0.00024 0.00092 0.00087
Cl27 0.00122 0.00301 0.00094
Cl28 -0.00080 -0.00069 -0.00094
Cl29 -0.00003 -0.00036 -0.00083
Cl30 0.00037 -0.00141 -0.00045
Cl31 0.00014 0.00067 0.00088
Cl32 0.00564 0.00924 -0.00435
Cl33 -0.00228 0.00093 -0.00144
Cl34 0.00130 0.00101 0.00138
Cl35 0.00015 0.00078 0.00086
Cl36 -0.00002 0.00101 -0.00004
Br1 0.00014 -0.00011 0.00021
Br2 -0.00174 0.00088 0.00167
Br3 -0.00034 -0.00019 -0.00032
Br4 0.00638 -0.00134 0.00638
Br5 0.00038 -0.00097 -0.00107
Br6 -0.01126 -0.00088 -0.00303
Br7 0.00129 -0.00292 0.01166
Br8 0.00065 -0.00179 -0.00086

Cl22 moved by 0.00124 0.00163 -0.01486; energy -82653.076601
Na1 -0.00014 -0.00055 0.00076
Na2 0.00026 0.00052 0.00043
Al1 -0.00033 0.00020 0.00202
Al2 0.00112 -0.00171 -0.00142
Al3 0.00089 0.00070 0.00112
Al4 -0.00129 -0.00012 0.00410
Al5 -0.00010 0.00072 -0.00059
Al6 -0.00075 -0.00196 0.00069
Ti1 -0.00170 -0.00012 -0.00073
Ti2 0.00088 0.00032 -0.00126
Ti3 0.00144 -0.00626 0.00336
Ti4 -0.00133 -0.00258 -0.00144
Ti5 0.05478 -0.06751 -0.14191
Ti6 0.00227 0.00177 0.00275
Cl1 -0.00034 0.00062 -0.00123
Cl2 0.00070 0.00076 -0.00013
Cl3 0.00064 0.00041 -0.00100
Cl4 0.00089 -0.00052 0.00226
Cl5 0.00010 -0.00019 -0.00131
Cl6 0.00081 -0.00009 0.00103
Cl7 0.00099 0.00105 -0.00190
Cl8 0.00106 -0.00122 0.00007
Cl9 -0.00047 0.00287 0.00122
Cl10 -0.00047 -0.00195 -0.00207
Cl11 -0.00095 0.00082 -0.00280
Cl12 0.00135 -0.00015 -0.00049
Cl13 -0.00187 0.00018 -0.00270
Cl14 0.00003 0.00110 0.00039
Cl15 -0.00093 0.00108 0.00161
Cl16 -0.00037 0.00088 0.00002
Cl17 0.00034 0.00018 0.00106
Cl18 -0.00115 -0.00015 -0.00006
Cl19 -0.00055 0.00046 -0.00081
Cl20 -0.00053 0.00164 -0.00037
Cl21 0.00047 0.00002 -0.00013
Cl22 -0.05941 0.07477 0.14826
Cl23 0.00080 0.00116 0.00003
Cl24 0.00144 0.00066 0.00009
Cl25 -0.00110 0.00071 -0.00125
Cl26 -0.00044 0.00103 -0.00053
Cl27 -0.00086 -0.00223 -0.00251
Cl28 -0.00098 -0.00102 -0.00183
Cl29 0.00081 -0.00124 -0.00121
Cl30 0.00192 -0.00147 -0.00004
Cl31 0.00007 0.00074 0.00020
Cl32 -0.00469 -0.01130 0.00327
Cl33 -0.00330 0.00025 -0.00064
Cl34 0.00073 0.00008 0.00008
Cl35 0.00052 0.00033 0.00007
Cl36 0.00012 0.00160 -0.00008
Br1 0.00009 -0.00077 0.00028
Br2 -0.00164 0.00082 0.00177
Br3 0.00029 -0.00117 0.00108
Br4 0.00004 0.00109 0.00068
Br5 0.00184 0.00239 -0.00033
Br6 0.00996 0.00132 0.00072
Br7 -0.00242 0.00108 -0.00922
Br8 0.00042 -0.00005 0.00053

Cl23 moved by 0.01500 0.00000 0.00000; energy -82653.077427
Na1 0.00620 0.00384 0.00627
Na2 0.00015 0.00054 -0.00007
Al1 -0.00227 -0.00099 -0.00054
Al2 -0.00092 -0.00640 -0.00235
Al3 0.00141 -0.00095 -0.00025
Al4 -0.00168 -0.00074 0.00336
Al5 -0.00205 0.00079 -0.00233
Al6 0.01332 0.01962 -0.00061
Ti1 -0.00084 -0.00065 0.00133
Ti2 0.00090 -0.00113 -0.00027
Ti3 -0.00026 -0.00201 -0.00222
Ti4 -0.00083 -0.00126 0.00027
Ti5 0.00104 0.00099 0.00154
Ti6 0.00101 -0.00026 0.00119
Cl1 0.00164 0.00104 -0.00105
Cl2 -0.00025 0.00147 -0.00094
Cl3 -0.00245 -0.00113 -0.00146
Cl4 0.00096 -0.00037 0.00194
Cl5 0.00016 0.00050 -0.00105
Cl6 0.00417 -0.00133 0.00038
Cl7 0.00141 0.00006 0.00038
Cl8 -0.00173 -0.00289 0.00170
Cl9 -0.00055 0.00073 0.00180
Cl10 0.00237 -0.00133 0.00038
Cl11 -0.00082 0.00003 0.00088
Cl12 0.00137 -0.00048 -0.00057
Cl13 -0.00119 -0.00020 -0.00172
Cl14 0.00026 0.00152 0.00074
Cl15 -0.00034 0.00079 0.00056
Cl16 -0.00042 0.00165 0.00055
Cl17 0.00061 0.00041 0.00167
Cl18 -0.00112 0.00010 0.00018
Cl19 0.00059 0.00069 -0.00042
Cl20 -0.00059 0.00180 -0.00057
Cl21 0.00009 0.00112 0.00052
Cl22 -0.00279 -0.00071 -0.00412
Cl23 -0.03161 -0.02861 -0.00554
Cl24 0.00166 0.00125 -0.00019
Cl25 -0.00087 0.00038 -0.00042
Cl26 -0.00054 0.00151 0.00011
Cl27 0.00018 0.00041 -0.00079
Cl28 -0.00075 -0.00070 -0.00138
Cl29 0.00036 -0.00075 -0.00100
Cl30 0.00106 -0.00143 -0.00025
Cl31 0.00013 0.00085 0.00036
Cl32 0.00052 -0.00081 -0.00048
Cl33 -0.00280 0.00059 -0.00103
Cl34 0.00371 -0.00119 0.00193
Cl35 0.00046 0.00055 0.00034
Cl36 0.00917 0.01424 0.00029
Br1 0.00012 -0.00044 0.00025
Br2 -0.00167 0.00085 0.00171
Br3 -0.00001 -0.00068 0.00043
Br4 0.00319 -0.00019 0.00360
Br5 0.00112 0.00076 -0.00070
Br6 -0.00103 0.00019 -0.00130
Br7 0.00064 -0.00079 -0.00107
Br8 0.00038 -0.00086 -0.00007

Cl23 moved by -0.01500 0.00000 0.00000; energy -82653.077413
Na1 -0.00581 -0.00480 -0.00691
Na2 0.00053 0.00072 -0.00038
Al1 0.00134 0.00173 0.00007
Al2 0.00190 0.00483 -0.00127
Al3 0.00045 0.00090 -0.00046
Al4 -0.00040 0.00004 0.00238
Al5 -0.00013 -0.00090 -0.00259
Al6 -0.01363 -0.02030 -0.00119
Ti1 -0.00133 -0.00056 0.00193
Ti2 0.00100 -0.00088 0.00003
Ti3 0.00009 -0.00237 -0.00137
Ti4 -0.00109 -0.00102 0.00051
Ti5 -0.00071 0.00237 -0.00051
Ti6 0.00091 -0.00009 0.00117
Cl1 -0.00182 -0.00059 -0.00084
Cl2 -0.00030 0.00158 -0.00112
Cl3 0.00309 0.00132 0.00026
Cl4 0.00100 -0.00047 0.00180
Cl5 0.00017 -0.00021 -0.00104
Cl6 -0.00274 0.00048 0.00353
Cl7 0.00136 0.00036 -0.00087
Cl8 0.00418 -0.00026 0.00009
Cl9 -0.00062 0.00058 0.00168
Cl10 -0.00251 -0.00203 -0.00219
Cl11 -0.00090 0.00015 0.00090
Cl12 0.00167 -0.00043 -0.00057
Cl13 -0.00194 -0.00021 -0.00206
Cl14 0.00025 0.00139 0.00066
Cl15 -0.00025 0.00068 0.00033
Cl16 -0.00016 -0.00020 -0.00075
Cl17 -0.00030 0.00017 0.00157
Cl18 -0.00085 0.00021 0.00021
Cl19 -0.00111 0.00080 -0.00013
Cl20 -0.00059 0.00178 -0.00058
Cl21 0.00040 -0.00003 0.00071
Cl22 -0.00292 -0.00047 -0.00351
Cl23 0.03236 0.02898 0.00667
Cl24 0.00113 -0.00054 0.00144
Cl25 -0.00088 0.00031 -0.00035
Cl26 -0.00014 0.00045 0.00024
Cl27 0.00019 0.00040 -0.00077
Cl28 -0.00103 -0.00102 -0.00139
Cl29 0.00042 -0.00085 -0.00103
Cl30 0.00123 -0.00145 -0.00024
Cl31 0.00008 0.00056 0.00073
Cl32 0.00032 -0.00133 -0.00048
Cl33 -0.00278 0.00060 -0.00106
Cl34 -0.00176 0.00233 -0.00051
Cl35 0.00021 0.00057 0.00059
Cl36 -0.00923 -0.01185 -0.00041
Br1 0.00011 -0.00045 0.00024
Br2 -0.00173 0.00086 0.00173
Br3 -0.00003 -0.00067 0.00034
Br4 0.00333 -0.00008 0.00349
Br5 0.00112 0.00067 -0.00070
Br6 -0.00019 0.00031 -0.00093
Br7 -0.00171 -0.00109 0.00317
Br8 0.00073 -0.00102 -0.00031

Cl23 moved by -0.00052 0.01499 0.00000; energy -82653.076144
Na1 0.00211 0.00128 0.00120
Na2 0.00126 -0.00128 0.00005
Al1 0.00025 0.00256 -0.00156
Al2 -0.00056 -0.00583 -0.00215
Al3 0.00162 -0.00492 -0.00010
Al4 -0.00193 -0.00186 0.00347
Al5 -0.00095 -0.00123 -0.00225
Al6 0.01881 0.16683 -0.00618
Ti1 -0.00125 -0.00050 0.00098
Ti2 0.00164 -0.00229 -0.00037
Ti3 -0.00120 -0.00034 -0.00311
Ti4 -0.00090 -0.00145 0.00056
Ti5 -0.00088 0.00273 0.00124
Ti6 0.00158 -0.00116 0.00184
Cl1 0.00083 0.00093 -0.00099
Cl2 -0.00020 0.00135 -0.00079
Cl3 -0.00060 0.01181 0.00544
Cl4 0.00083 -0.00018 0.00221
Cl5 0.00054 0.00261 -0.00089
Cl6 -0.00146 -0.00090 0.00337
Cl7 0.00190 -0.00085 0.00200
Cl8 -0.00008 0.00984 -0.00700
Cl9 -0.00050 0.00077 0.00191
Cl10 0.00026 -0.00272 -0.00098
Cl11 -0.00030 -0.00062 0.00059
Cl12 0.00161 -0.00053 -0.00050
Cl13 -0.00136 -0.00081 -0.00148
Cl14 0.00032 0.00199 0.00084
Cl15 -0.00031 0.00082 0.00042
Cl16 -0.00024 0.00168 0.00043
Cl17 0.00013 0.00009 0.00215
Cl18 -0.00079 0.00097 0.00022
Cl19 0.00065 0.00090 -0.00050
Cl20 -0.00062 0.00188 -0.00064
Cl21 -0.00012 0.00482 -0.00042
Cl22 -0.00265 -0.00089 -0.00423
Cl23 -0.02601 -0.20175 0.00606
Cl24 0.00178 0.00134 -0.00037
Cl25 -0.00117 0.00103 -0.00135
Cl26 -0.00086 0.00377 0.00022
Cl27 0.00016 0.00039 -0.00083
Cl28 -0.00063 -0.00022 -0.00122
Cl29 0.00003 -0.00036 -0.00085
Cl30 0.00112 -0.00138 -0.00025
Cl31 0.00006 0.00115 0.00028
Cl32 0.00037 -0.00130 -0.00060
Cl33 -0.00265 0.00072 -0.00114
Cl34 -0.00090 0.00115 -0.00052
Cl35 0.00026 0.00090 0.00030
Cl36 0.00928 0.01043 0.00016
Br1 0.00014 -0.00042 0.00028
Br2 -0.00208 0.00100 0.00184
Br3 -0.00021 -0.00042 0.00006
Br4 0.00297 -0.00038 0.00373
Br5 0.00113 0.00082 -0.00072
Br6 -0.00013 0.00015 -0.00149
Br7 -0.00057 -0.00128 0.00152
Br8 0.00044 -0.00082 0.00003

Cl23 moved by 0.00052 -0.01499 0.00000; energy -82653.076057
Na1 -0.00172 -0.00237 -0.00197
Na2 -0.00060 0.00255 -0.00049
Al1 -0.00116 -0.00177 0.00112
Al2 0.00155 0.00423 -0.00148
Al3 0.00026 0.00487 -0.00060
Al4 -0.00015 0.00116 0.00227
Al5 -0.00120 0.00114 -0.00267
Al6 -0.02177 -0.18132 0.00492
Ti1 -0.00091 -0.00073 0.00228
Ti2 0.00025 0.00029 0.00013
Ti3 0.00104 -0.00405 -0.00047
Ti4 -0.00102 -0.00083 0.00022
Ti5 0.00120 0.00065 -0.00024
Ti6 0.00033 0.00082 0.00051
Cl1 -0.00100 -0.00048 -0.00090
Cl2 -0.00036 0.00170 -0.00127
Cl3 0.00127 -0.01191 -0.00679
Cl4 0.00113 -0.00066 0.00152
Cl5 -0.00021 -0.00232 -0.00121
Cl6 0.00296 -0.00003 0.00050
Cl7 0.00087 0.00128 -0.00251
Cl8 0.00257 -0.01326 0.00900
Cl9 -0.00067 0.00054 0.00157
Cl10 -0.00050 -0.00064 -0.00089
Cl11 -0.00142 0.00080 0.00119
Cl12 0.00143 -0.00037 -0.00064
Cl13 -0.00178 0.00041 -0.00231
Cl14 0.00019 0.00092 0.00056
Cl15 -0.00028 0.00066 0.00047
Cl16 -0.00034 -0.00022 -0.00063
Cl17 0.00019 0.00048 0.00110
Cl18 -0.00118 -0.00066 0.00017
Cl19 -0.00116 0.00059 -0.00005
Cl20 -0.00057 0.00170 -0.00051
Cl21 0.00062 -0.00361 0.00159
Cl22 -0.00307 -0.00029 -0.00338
Cl23 0.02929 0.21637 -0.00538
Cl24 0.00101 -0.00062 0.00161
Cl25 -0.00059 -0.00034 0.00059
Cl26 0.00018 -0.00176 0.00015
Cl27 0.00022 0.00042 -0.00073
Cl28 -0.00115 -0.00150 -0.00155
Cl29 0.00075 -0.00124 -0.00118
Cl30 0.00117 -0.00150 -0.00024
Cl31 0.00015 0.00026 0.00081
Cl32 0.00047 -0.00085 -0.00037
Cl33 -0.00292 0.00047 -0.00095
Cl34 0.00291 -0.00008 0.00197
Cl35 0.00040 0.00022 0.00063
Cl36 -0.00932 -0.00787 -0.00027
Br1 0.00008 -0.00047 0.00021
Br2 -0.00131 0.00070 0.00160
Br3 0.00017 -0.00094 0.00071
Br4 0.00356 0.00011 0.00336
Br5 0.00110 0.00061 -0.00068
Br6 -0.00110 0.00035 -0.00074
Br7 -0.00056 -0.00059 0.00066
Br8 0.00067 -0.00105 -0.00040

Cl23 moved by -0.00124 -0.00163 0.01486; energy -82653.077425
Na1 0.00656 0.00345 0.00566
Na2 -0.00028 0.00146 0.00022
Al1 -0.00062 -0.00006 -0.00039
Al2 0.00056 -0.00028 -0.00134
Al3 0.00093 0.00031 0.00009
Al4 -0.00107 0.00002 0.00296
Al5 -0.00125 0.00015 -0.00068
Al6 -0.00445 -0.03063 0.01238
Ti1 -0.00116 -0.00076 0.00079
Ti2 0.00122 -0.00137 -0.00035
Ti3 -0.00075 -0.00150 -0.00397
Ti4 -0.00099 -0.00099 -0.00008
Ti5 0.00123 0.00210 -0.00011
Ti6 0.00075 0.00001 0.00028
Cl1 -0.00015 0.00017 -0.00103
Cl2 -0.00017 0.00133 -0.00067
Cl3 -0.00029 0.00744 -0.00043
Cl4 0.00090 -0.00033 0.00209
Cl5 0.00012 -0.00003 -0.00118
Cl6 -0.00089 0.00059 0.00205
Cl7 0.00200 -0.00022 0.00306
Cl8 0.00266 -0.01221 0.00353
Cl9 -0.00032 0.00102 0.00214
Cl10 0.00072 -0.00155 -0.00060
Cl11 -0.00072 0.00003 0.00095
Cl12 0.00155 -0.00046 -0.00051
Cl13 -0.00158 -0.00010 -0.00185
Cl14 0.00028 0.00162 0.00074
Cl15 -0.00035 0.00079 0.00059
Cl16 -0.00013 0.00055 -0.00043
Cl17 0.00015 0.00044 0.00168
Cl18 -0.00103 0.00007 0.00005
Cl19 -0.00024 0.00079 -0.00058
Cl20 -0.00051 0.00167 -0.00033
Cl21 0.00028 -0.00068 0.00094
Cl22 -0.00314 -0.00025 -0.00309
Cl23 0.00003 0.03090 -0.02858
Cl24 0.00131 0.00044 0.00045
Cl25 -0.00068 -0.00004 0.00027
Cl26 -0.00042 0.00102 -0.00010
Cl27 0.00030 0.00059 -0.00059
Cl28 -0.00093 -0.00099 -0.00150
Cl29 0.00041 -0.00083 -0.00099
Cl30 0.00116 -0.00144 -0.00020
Cl31 0.00014 0.00063 0.00058
Cl32 0.00028 -0.00159 -0.00046
Cl33 -0.00295 0.00049 -0.00090
Cl34 0.00275 -0.00058 0.00090
Cl35 0.00049 0.00037 0.00044
Cl36 -0.00096 -0.00008 -0.00167
Br1 0.00015 -0.00032 0.00027
Br2 -0.00183 0.00089 0.00179
Br3 -0.00006 -0.00063 0.00032
Br4 0.00285 -0.00040 0.00387
Br5 0.00110 0.00065 -0.00068
Br6 -0.00203 0.00000 0.00181
Br7 -0.00133 -0.00087 0.00223
Br8 0.00035 -0.00079 0.00013

Cl23 moved by 0.00124 0.00163 -0.01486; energy -82653.077406
Na1 -0.00615 -0.00450 -0.00656
Na2 0.00095 -0.00019 -0.00066
Al1 -0.00030 0.00082 -0.00005
Al2 0.00042 -0.00135 -0.00229
Al3 0.00093 -0.00036 -0.00080
Al4 -0.00102 -0.00072 0.00280
Al5 -0.00090 -0.00027 -0.00426
Al6 0.00386 0.02993 -0.01463
Ti1 -0.00100 -0.00046 0.00247
Ti2 0.00068 -0.00064 0.00011
Ti3 0.00057 -0.00287 0.00038
Ti4 -0.00093 -0.00129 0.00087
Ti5 -0.00093 0.00128 0.00110
Ti6 0.00117 -0.00035 0.00208
Cl1 -0.00001 0.00029 -0.00086
Cl2 -0.00038 0.00171 -0.00138
Cl3 0.00096 -0.00735 -0.00078
Cl4 0.00106 -0.00051 0.00164
Cl5 0.00021 0.00031 -0.00091
Cl6 0.00238 -0.00148 0.00181
Cl7 0.00078 0.00066 -0.00346
Cl8 -0.00016 0.00884 -0.00167
Cl9 -0.00084 0.00029 0.00134
Cl10 -0.00092 -0.00181 -0.00125
Cl11 -0.00099 0.00015 0.00083
Cl12 0.00149 -0.00045 -0.00063
Cl13 -0.00156 -0.00030 -0.00194
Cl14 0.00023 0.00129 0.00066
Cl15 -0.00024 0.00068 0.00031
Cl16 -0.00046 0.00091 0.00024
Cl17 0.00016 0.00014 0.00156
Cl18 -0.00094 0.00025 0.00035
Cl19 -0.00029 0.00070 0.00003
Cl20 -0.00067 0.00191 -0.00082
Cl21 0.00023 0.00180 0.00028
Cl22 -0.00257 -0.00094 -0.00454
Cl23 0.00060 -0.03037 0.03048
Cl24 0.00148 0.00028 0.00078
Cl25 -0.00107 0.00073 -0.00103
Cl26 -0.00026 0.00093 0.00046
Cl27 0.00007 0.00022 -0.00097
Cl28 -0.00085 -0.00072 -0.00127
Cl29 0.00038 -0.00077 -0.00105
Cl30 0.00112 -0.00143 -0.00029
Cl31 0.00007 0.00079 0.00051
Cl32 0.00056 -0.00055 -0.00050
Cl33 -0.00263 0.00070 -0.00119
Cl34 -0.00076 0.00169 0.00056
Cl35 0.00018 0.00075 0.00049
Cl36 0.00111 0.00277 0.00154
Br1 0.00007 -0.00057 0.00022
Br2 -0.00156 0.00081 0.00166
Br3 0.00002 -0.00073 0.00045
Br4 0.00367 0.00014 0.00322
Br5 0.00114 0.00079 -0.00072
Br6 0.00085 0.00051 -0.00422
Br7 0.00023 -0.00101 -0.00009
Br8 0.00075 -0.00108 -0.00050

Cl24 moved by 0.01500 0.00000 0.00000; energy -82653.076906
Na1 -0.00007 -0.00084 -0.00058
Na2 -0.00159 0.00098 -0.00061
Al1 0.00018 0.00016 -0.00040
Al2 0.03333 -0.01908 0.03518
Al3 0.00035 0.00138 -0.00079
Al4 0.04897 0.01930 -0.02038
Al5 -0.00010 0.00025 -0.00264
Al6 -0.00248 -0.00177 0.00007
Ti1 -0.00115 -0.00072 0.00217
Ti2 0.00062 -0.00105 -0.00019
Ti3 -0.00064 -0.00198 -0.00184
Ti4 -0.00103 -0.00111 0.00067
Ti5 -0.00006 0.00174 0.00048
Ti6 0.00006 -0.00024 0.00118
Cl1 0.00543 -0.00395 0.00521
Cl2 -0.00037 0.00169 -0.00129
Cl3 0.00092 -0.00010 -0.00096
Cl4 0.00099 -0.00043 0.00182
Cl5 0.00342 -0.00179 -0.00258
Cl6 0.00058 -0.00050 0.00205
Cl7 0.00147 0.00015 -0.00004
Cl8 0.00364 -0.00025 0.00091
Cl9 -0.00058 0.00064 0.00172
Cl10 -0.00026 -0.00166 -0.00090
Cl11 -0.00054 -0.00017 0.00082
Cl12 0.00159 -0.00045 -0.00059
Cl13 -0.00173 -0.00010 -0.00186
Cl14 0.00025 0.00156 0.00074
Cl15 -0.00022 0.00067 0.00028
Cl16 -0.00295 0.00015 -0.00417
Cl17 0.00000 0.00045 0.00166
Cl18 -0.00116 -0.00030 0.00020
Cl19 -0.00070 0.00086 -0.00016
Cl20 -0.00063 0.00185 -0.00067
Cl21 0.00035 0.00032 0.00056
Cl22 -0.00285 -0.00061 -0.00386
Cl23 0.00077 0.00114 0.00065
Cl24 -0.10166 -0.00531 -0.00477
Cl25 0.00068 -0.00013 0.00091
Cl26 0.00005 0.00087 0.00055
Cl27 0.00039 0.00060 -0.00085
Cl28 0.00745 0.00630 -0.00215
Cl29 0.00070 -0.00093 -0.00119
Cl30 0.00119 -0.00143 -0.00025
Cl31 -0.00195 0.00032 0.00083
Cl32 0.00042 -0.00109 -0.00048
Cl33 -0.00272 0.00065 -0.00113
Cl34 0.00087 0.00055 0.00071
Cl35 0.00877 -0.00086 -0.00693
Cl36 -0.00089 0.00566 -0.00195
Br1 0.00012 -0.00039 0.00021
Br2 -0.00146 0.00088 0.00175
Br3 0.00003 -0.00077 0.00042
Br4 0.00337 -0.00006 0.00348
Br5 0.00111 0.00070 -0.00071
Br6 -0.00047 0.00025 -0.00113
Br7 -0.00048 -0.00093 0.00118
Br8 0.00066 -0.00105 -0.00041

Cl24 moved by -0.01500 0.00000 0.00000; energy -82653.076855
Na1 0.00031 -0.00036 -0.00034
Na2 0.00224 0.00029 0.00017
Al1 -0.00110 0.00060 -0.00004
Al2 -0.03192 0.01783 -0.03945
Al3 0.00152 -0.00136 0.00010
Al4 -0.05293 -0.02158 0.02818
Al5 -0.00205 -0.00036 -0.00228
Al6 0.00184 0.00023 -0.00180
Ti1 -0.00101 -0.00050 0.00108
Ti2 0.00127 -0.00095 -0.00005
Ti3 0.00046 -0.00240 -0.00176
Ti4 -0.00088 -0.00117 0.00010
Ti5 0.00037 0.00162 0.00053
Ti6 0.00184 -0.00009 0.00115
Cl1 -0.00569 0.00448 -0.00722
Cl2 -0.00018 0.00136 -0.00076
Cl3 -0.00027 0.00022 -0.00028
Cl4 0.00097 -0.00041 0.00192
Cl5 -0.00297 0.00200 0.00041
Cl6 0.00095 -0.00041 0.00181
Cl7 0.00131 0.00028 -0.00044
Cl8 -0.00109 -0.00292 0.00092
Cl9 -0.00059 0.00067 0.00175
Cl10 0.00006 -0.00170 -0.00095
Cl11 -0.00118 0.00035 0.00096
Cl12 0.00145 -0.00046 -0.00055
Cl13 -0.00140 -0.00030 -0.00193
Cl14 0.00027 0.00134 0.00067
Cl15 -0.00037 0.00081 0.00062
Cl16 0.00234 0.00129 0.00407
Cl17 0.00032 0.00012 0.00158
Cl18 -0.00082 0.00061 0.00019
Cl19 0.00018 0.00063 -0.00038
Cl20 -0.00056 0.00173 -0.00047
Cl21 0.00015 0.00075 0.00067
Cl22 -0.00287 -0.00057 -0.00377
Cl23 0.00024 0.00035 0.00068
Cl24 0.10615 0.00738 0.00446
Cl25 -0.00238 0.00079 -0.00160
Cl26 -0.00073 0.00107 -0.00020
Cl27 -0.00002 0.00021 -0.00071
Cl28 -0.00938 -0.00818 -0.00061
Cl29 0.00009 -0.00068 -0.00085
Cl30 0.00109 -0.00144 -0.00023
Cl31 0.00215 0.00115 0.00019
Cl32 0.00042 -0.00105 -0.00048
Cl33 -0.00286 0.00054 -0.00096
Cl34 0.00116 0.00054 0.00076
Cl35 -0.00825 0.00202 0.00803
Cl36 0.00090 -0.00312 0.00188
Br1 0.00009 -0.00050 0.00028
Br2 -0.00193 0.00082 0.00170
Br3 -0.00007 -0.00059 0.00035
Br4 0.00315 -0.00021 0.00361
Br5 0.00112 0.00074 -0.00070
Br6 -0.00075 0.00025 -0.00111
Br7 -0.00064 -0.00093 0.00098
Br8 0.00044 -0.00082 0.00005

Cl24 moved by -0.00052 0.01499 0.00000; energy -82653.077245
Na1 -0.00003 -0.00124 -0.00074
Na2 -0.00005 0.00220 -0.00126
Al1 -0.00033 -0.00082 -0.00119
Al2 -0.01195 0.02156 -0.03177
Al3 0.00138 0.00060 -0.00123
Al4 0.00860 0.01285 -0.00581
Al5 -0.00094 -0.00164 -0.00280
Al6 -0.00516 -0.00113 -0.00166
Ti1 -0.00118 -0.00009 0.00290
Ti2 0.00087 -0.00020 0.00037
Ti3 -0.00025 -0.00231 -0.00194
Ti4 -0.00083 -0.00156 0.00124
Ti5 0.00016 0.00125 0.00129
Ti6 0.00100 0.00045 0.00210
Cl1 -0.00594 0.00037 -0.00409
Cl2 -0.00039 0.00169 -0.00148
Cl3 0.00087 -0.00007 -0.00093
Cl4 0.00108 -0.00058 0.00149
Cl5 -0.00070 -0.00032 -0.00017
Cl6 0.00072 -0.00016 0.00188
Cl7 0.00143 0.00021 -0.00011
Cl8 0.00293 -0.00118 0.00177
Cl9 -0.00055 0.00074 0.00179
Cl10 0.00000 -0.00121 -0.00049
Cl11 -0.00080 0.00006 0.00088
Cl12 0.00159 -0.00047 -0.00065
Cl13 -0.00158 -0.00008 -0.00169
Cl14 0.00011 0.00102 0.00056
Cl15 -0.00018 0.00062 0.00016
Cl16 -0.00071 -0.00161 -0.00157
Cl17 -0.00003 0.00085 0.00189
Cl18 -0.00102 0.00169 0.00069
Cl19 -0.00043 0.00105 -0.00017
Cl20 -0.00080 0.00210 -0.00114
Cl21 0.00011 0.00060 0.00088
Cl22 -0.00274 -0.00073 -0.00411
Cl23 0.00139 0.00175 0.00094
Cl24 -0.00096 -0.05561 0.05998
Cl25 -0.00139 0.00051 -0.00095
Cl26 -0.00012 0.00104 0.00051
Cl27 -0.00005 0.00001 -0.00112
Cl28 0.00888 0.00334 -0.00122
Cl29 0.00069 -0.00107 -0.00122
Cl30 0.00105 -0.00142 -0.00027
Cl31 0.00196 0.00636 -0.00912
Cl32 0.00050 -0.00079 -0.00050
Cl33 -0.00280 0.00059 -0.00110
Cl34 0.00085 0.00117 0.00102
Cl35 -0.00065 -0.00198 0.00194
Cl36 0.00403 0.01325 -0.00758
Br1 0.00001 -0.00074 0.00015
Br2 -0.00162 0.00086 0.00170
Br3 -0.00001 -0.00083 0.00035
Br4 0.00327 -0.00011 0.00353
Br5 0.00117 0.00092 -0.00071
Br6 -0.00065 0.00025 -0.00113
Br7 -0.00071 -0.00072 0.00064
Br8 0.00082 -0.00130 -0.00079

Cl24 moved by 0.00052 -0.01499 0.00000; energy -82653.077236
Na1 0.00026 0.00004 -0.00017
Na2 0.00070 -0.00093 0.00081
Al1 -0.00060 0.00157 0.00073
Al2 0.01265 -0.02312 0.02705
Al3 0.00048 -0.00063 0.00053
Al4 -0.01106 -0.01365 0.01199
Al5 -0.00121 0.00151 -0.00213
Al6 0.00442 -0.00038 -0.00011
Ti1 -0.00098 -0.00112 0.00037
Ti2 0.00103 -0.00180 -0.00061
Ti3 0.00007 -0.00207 -0.00166
Ti4 -0.00109 -0.00072 -0.00047
Ti5 0.00015 0.00211 -0.00027
Ti6 0.00090 -0.00079 0.00025
Cl1 0.00576 0.00004 0.00219
Cl2 -0.00017 0.00136 -0.00058
Cl3 -0.00021 0.00018 -0.00030
Cl4 0.00088 -0.00026 0.00225
Cl5 0.00103 0.00061 -0.00193
Cl6 0.00080 -0.00075 0.00198
Cl7 0.00135 0.00022 -0.00038
Cl8 -0.00042 -0.00204 0.00008
Cl9 -0.00062 0.00057 0.00169
Cl10 -0.00020 -0.00215 -0.00136
Cl11 -0.00091 0.00012 0.00090
Cl12 0.00145 -0.00044 -0.00049
Cl13 -0.00155 -0.00032 -0.00209
Cl14 0.00040 0.00188 0.00084
Cl15 -0.00041 0.00086 0.00073
Cl16 0.00012 0.00304 0.00143
Cl17 0.00035 -0.00027 0.00136
Cl18 -0.00094 -0.00144 -0.00033
Cl19 -0.00009 0.00044 -0.00038
Cl20 -0.00038 0.00148 -0.00001
Cl21 0.00039 0.00048 0.00035
Cl22 -0.00298 -0.00046 -0.00351
Cl23 -0.00037 -0.00026 0.00040
Cl24 0.00445 0.05631 -0.05799
Cl25 -0.00036 0.00018 0.00020
Cl26 -0.00056 0.00091 -0.00017
Cl27 0.00043 0.00080 -0.00044
Cl28 -0.01080 -0.00508 -0.00156
Cl29 0.00009 -0.00053 -0.00082
Cl30 0.00124 -0.00146 -0.00022
Cl31 -0.00179 -0.00502 0.01039
Cl32 0.00034 -0.00135 -0.00046
Cl33 -0.00277 0.00060 -0.00099
Cl34 0.00117 -0.00008 0.00045
Cl35 0.00140 0.00309 -0.00105
Cl36 -0.00388 -0.01032 0.00725
Br1 0.00021 -0.00015 0.00034
Br2 -0.00177 0.00084 0.00174
Br3 -0.00004 -0.00053 0.00042
Br4 0.00325 -0.00016 0.00356
Br5 0.00106 0.00052 -0.00069
Br6 -0.00056 0.00025 -0.00112
Br7 -0.00041 -0.00115 0.00152
Br8 0.00029 -0.00057 0.00042

Cl24 moved by -0.00124 -0.00163 0.01486; energy -82653.076651
Na1 0.00029 -0.00003 0.00007
Na2 0.00107 -0.00066 0.00241
Al1 -0.00067 0.00126 0.00136
Al2 0.02275 -0.02856 0.06332
Al3 0.00085 -0.00086 0.00133
Al4 -0.01727 -0.01201 0.02476
Al5 -0.00160 0.00074 -0.00169
Al6 0.00456 0.00033 0.00060
Ti1 -0.00089 -0.00064 -0.00132
Ti2 0.00096 -0.00186 -0.00172
Ti3 0.00060 -0.00258 -0.00194
Ti4 -0.00104 -0.00080 -0.00162
Ti5 0.00012 0.00207 -0.00076
Ti6 0.00121 0.00003 -0.00085
Cl1 0.00791 -0.00234 0.00058
Cl2 0.00011 0.00090 0.00016
Cl3 -0.00020 -0.00011 -0.00062
Cl4 0.00070 -0.00001 0.00286
Cl5 -0.00146 0.00164 -0.00089
Cl6 0.00091 -0.00052 0.00158
Cl7 0.00130 0.00029 -0.00054
Cl8 0.00000 -0.00149 -0.00056
Cl9 -0.00054 0.00073 0.00183
Cl10 -0.00025 -0.00214 -0.00157
Cl11 -0.00134 0.00050 0.00104
Cl12 0.00135 -0.00045 -0.00040
Cl13 -0.00158 -0.00019 -0.00231
Cl14 0.00048 0.00185 0.00093
Cl15 -0.00065 0.00113 0.00130
Cl16 -0.00028 0.00018 0.01702
Cl17 0.00036 -0.00031 0.00121
Cl18 -0.00093 0.00030 0.00026
Cl19 -0.00001 0.00052 -0.00050
Cl20 -0.00020 0.00122 0.00052
Cl21 0.00033 0.00055 0.00027
Cl22 -0.00307 -0.00035 -0.00324
Cl23 -0.00042 -0.00040 0.00030
Cl24 0.00816 0.06449 -0.12795
Cl25 0.00008 -0.00038 0.00099
Cl26 -0.00054 0.00100 -0.00055
Cl27 0.00036 0.00079 -0.00011
Cl28 -0.00544 -0.00315 -0.00480
Cl29 0.00011 -0.00074 -0.00076
Cl30 0.00123 -0.00145 -0.00017
Cl31 -0.00276 -0.01066 0.01419
Cl32 0.00035 -0.00132 -0.00044
Cl33 -0.00298 0.00045 -0.00078
Cl34 0.00120 0.00011 0.00048
Cl35 -0.01213 0.00331 0.00542
Cl36 -0.00303 -0.00893 0.00371
Br1 0.00016 -0.00039 0.00049
Br2 -0.00178 0.00078 0.00170
Br3 0.00008 -0.00077 0.00073
Br4 0.00313 -0.00025 0.00361
Br5 0.00107 0.00056 -0.00067
Br6 -0.00053 0.00025 -0.00110
Br7 -0.00033 -0.00124 0.00172
Br8 0.00009 -0.00036 0.00102

Cl24 moved by 0.00124 0.00163 -0.01486; energy -82653.076621
Na1 -0.00005 -0.00118 -0.00098
Na2 -0.00041 0.00194 -0.00285
Al1 -0.00025 -0.00051 -0.00181
Al2 -0.02398 0.02982 -0.07158
Al3 0.00102 0.00083 -0.00204
Al4 0.01331 0.01018 -0.01772
Al5 -0.00056 -0.00088 -0.00323
Al6 -0.00529 -0.00185 -0.00237
Ti1 -0.00128 -0.00058 0.00459
Ti2 0.00094 -0.00013 0.00147
Ti3 -0.00077 -0.00180 -0.00165
Ti4 -0.00088 -0.00148 0.00240
Ti5 0.00019 0.00129 0.00177
Ti6 0.00070 -0.00037 0.00322
Cl1 -0.00812 0.00279 -0.00243
Cl2 -0.00067 0.00215 -0.00223
Cl3 0.00085 0.00022 -0.00061
Cl4 0.00126 -0.00083 0.00087
Cl5 0.00182 -0.00138 -0.00120
Cl6 0.00062 -0.00039 0.00227
Cl7 0.00148 0.00014 0.00005
Cl8 0.00247 -0.00177 0.00242
Cl9 -0.00063 0.00059 0.00164
Cl10 0.00004 -0.00121 -0.00028
Cl11 -0.00038 -0.00032 0.00074
Cl12 0.00170 -0.00045 -0.00074
Cl13 -0.00155 -0.00021 -0.00148
Cl14 0.00003 0.00105 0.00048
Cl15 0.00006 0.00035 -0.00041
Cl16 -0.00031 0.00128 -0.01767
Cl17 -0.00004 0.00089 0.00203
Cl18 -0.00104 0.00003 0.00013
Cl19 -0.00052 0.00098 -0.00004
Cl20 -0.00099 0.00236 -0.00167
Cl21 0.00016 0.00053 0.00096
Cl22 -0.00265 -0.00083 -0.00438
Cl23 0.00143 0.00190 0.00104
Cl24 -0.00116 -0.06543 0.13269
Cl25 -0.00180 0.00106 -0.00175
Cl26 -0.00014 0.00095 0.00090
Cl27 0.00001 0.00001 -0.00145
Cl28 0.00377 0.00151 0.00199
Cl29 0.00067 -0.00087 -0.00128
Cl30 0.00106 -0.00143 -0.00032
Cl31 0.00290 0.01178 -0.01282
Cl32 0.00049 -0.00082 -0.00053
Cl33 -0.00259 0.00074 -0.00131
Cl34 0.00083 0.00099 0.00099
Cl35 0.01265 -0.00217 -0.00448
Cl36 0.00313 0.01172 -0.00386
Br1 0.00006 -0.00049 0.00000
Br2 -0.00160 0.00092 0.00175
Br3 -0.00012 -0.00059 0.00004
Br4 0.00339 -0.00002 0.00347
Br5 0.00116 0.00088 -0.00073
Br6 -0.00068 0.00025 -0.00114
Br7 -0.00079 -0.00063 0.00043
Br8 0.00102 -0.00151 -0.00140

Cl25 moved by 0.01500 0.00000 0.00000; energy -82653.077242
Na1 0.00030 -0.00062 -0.00033
Na2 0.00614 0.00265 -0.00591
Al1 -0.00070 0.00059 0.00006
Al2 0.00024 -0.00058 -0.00257
Al3 0.00079 -0.00084 -0.00109
Al4 -0.00352 0.00062 0.00329
Al5 -0.00125 -0.00032 -0.00259
Al6 -0.00075 -0.00033 -0.00209
Ti1 -0.00125 -0.00101 0.00165
Ti2 0.00113 -0.00093 -0.00105
Ti3 0.00034 -0.00171 -0.00132
Ti4 -0.00089 -0.00087 0.00002
Ti5 0.00029 0.00165 0.00012
Ti6 0.04670 -0.03207 0.06340
Cl1 0.00011 0.00017 -0.00086
Cl2 -0.00024 0.00157 -0.00112
Cl3 0.00030 0.00008 -0.00024
Cl4 0.00078 -0.00026 0.00235
Cl5 0.00019 0.00060 -0.00045
Cl6 0.00085 -0.00041 0.00185
Cl7 0.00131 0.00025 -0.00047
Cl8 0.00144 -0.00220 0.00183
Cl9 -0.00074 0.00035 0.00150
Cl10 -0.00013 -0.00176 -0.00103
Cl11 -0.00090 -0.00004 0.00083
Cl12 0.00150 -0.00042 -0.00058
Cl13 -0.00152 -0.00023 -0.00194
Cl14 0.00025 0.00137 0.00085
Cl15 -0.00035 0.00078 0.00058
Cl16 -0.00029 0.00078 0.00016
Cl17 0.00027 0.00012 0.00151
Cl18 -0.00080 0.00035 0.00023
Cl19 -0.00021 0.00076 -0.00026
Cl20 -0.00058 0.00160 -0.00035
Cl21 0.00019 0.00071 0.00089
Cl22 -0.00297 -0.00047 -0.00359
Cl23 0.00051 0.00046 0.00083
Cl24 0.00289 -0.00009 0.00162
Cl25 -0.05467 0.03070 -0.06221
Cl26 -0.00048 0.00137 0.00039
Cl27 0.00195 0.00187 0.00273
Cl28 -0.00068 -0.00091 -0.00149
Cl29 0.00341 -0.00444 0.00232
Cl30 0.00110 -0.00148 -0.00022
Cl31 0.00343 0.00152 0.00023
Cl32 0.00041 -0.00109 -0.00046
Cl33 -0.01074 0.00050 -0.00341
Cl34 0.00102 0.00060 0.00083
Cl35 0.00354 0.00118 -0.00029
Cl36 0.00020 0.00129 0.00007
Br1 0.00018 -0.00019 0.00027
Br2 -0.00182 0.00083 0.00179
Br3 0.00010 -0.00083 0.00069
Br4 0.00314 -0.00022 0.00360
Br5 0.00108 0.00060 -0.00070
Br6 -0.00068 0.00025 -0.00112
Br7 -0.00051 -0.00099 0.00122
Br8 0.00050 -0.00085 -0.00003

Cl25 moved by -0.01500 0.00000 0.00000; energy -82653.077266
Na1 -0.00006 -0.00058 -0.00059
Na2 -0.00540 -0.00129 0.00523
Al1 -0.00022 0.00016 -0.00052
Al2 0.00075 -0.00102 -0.00104
Al3 0.00106 0.00084 0.00039
Al4 0.00149 -0.00133 0.00246
Al5 -0.00090 0.00020 -0.00233
Al6 0.00006 -0.00119 0.00034
Ti1 -0.00091 -0.00020 0.00161
Ti2 0.00077 -0.00107 0.00081
Ti3 -0.00052 -0.00267 -0.00228
Ti4 -0.00103 -0.00141 0.00076
Ti5 0.00001 0.00172 0.00091
Ti6 -0.04521 0.03122 -0.06001
Cl1 -0.00028 0.00028 -0.00103
Cl2 -0.00032 0.00148 -0.00094
Cl3 0.00035 0.00003 -0.00100
Cl4 0.00118 -0.00058 0.00138
Cl5 0.00014 -0.00033 -0.00164
Cl6 0.00068 -0.00049 0.00200
Cl7 0.00147 0.00018 -0.00001
Cl8 0.00104 -0.00105 0.00002
Cl9 -0.00042 0.00097 0.00198
Cl10 -0.00007 -0.00159 -0.00082
Cl11 -0.00081 0.00021 0.00095
Cl12 0.00154 -0.00049 -0.00056
Cl13 -0.00162 -0.00017 -0.00185
Cl14 0.00026 0.00153 0.00056
Cl15 -0.00025 0.00070 0.00031
Cl16 -0.00029 0.00068 -0.00036
Cl17 0.00004 0.00046 0.00174
Cl18 -0.00116 -0.00003 0.00017
Cl19 -0.00032 0.00073 -0.00028
Cl20 -0.00061 0.00198 -0.00080
Cl21 0.00031 0.00037 0.00034
Cl22 -0.00275 -0.00072 -0.00404
Cl23 0.00050 0.00104 0.00050
Cl24 -0.00017 0.00083 -0.00043
Cl25 0.05341 -0.02946 0.06053
Cl26 -0.00020 0.00058 -0.00004
Cl27 -0.00160 -0.00112 -0.00427
Cl28 -0.00112 -0.00081 -0.00128
Cl29 -0.00262 0.00278 -0.00425
Cl30 0.00119 -0.00140 -0.00027
Cl31 -0.00337 -0.00015 0.00087
Cl32 0.00043 -0.00105 -0.00050
Cl33 0.00512 0.00067 0.00133
Cl34 0.00100 0.00049 0.00064
Cl35 -0.00282 -0.00002 0.00122
Cl36 -0.00010 0.00133 -0.00019
Br1 0.00003 -0.00070 0.00022
Br2 -0.00156 0.00087 0.00165
Br3 -0.00014 -0.00053 0.00007
Br4 0.00338 -0.00005 0.00349
Br5 0.00115 0.00083 -0.00070
Br6 -0.00054 0.00025 -0.00112
Br7 -0.00062 -0.00087 0.00094
Br8 0.00060 -0.00102 -0.00034

Cl25 moved by -0.00052 0.01499 0.00000; energy -82653.077276
Na1 0.00002 -0.00082 -0.00068
Na2 -0.00026 0.00052 0.00042
Al1 -0.00019 -0.00034 -0.00068
Al2 0.00063 -0.00110 -0.00033
Al3 0.00086 0.00190 -0.00026
Al4 -0.00026 0.00161 0.00227
Al5 -0.00092 0.00025 -0.00230
Al6 0.00018 -0.00145 0.00121
Ti1 -0.00122 0.00020 0.00159
Ti2 0.00087 -0.00085 0.00152
Ti3 -0.00026 -0.00338 -0.00257
Ti4 -0.00123 -0.00167 0.00104
Ti5 -0.00001 0.00164 0.00116
Ti6 -0.02887 0.04962 -0.06328
Cl1 -0.00011 0.00031 -0.00124
Cl2 -0.00027 0.00133 -0.00075
Cl3 0.00038 0.00001 -0.00125
Cl4 0.00117 -0.00073 0.00093
Cl5 0.00002 -0.00092 -0.00168
Cl6 0.00069 -0.00047 0.00200
Cl7 0.00143 0.00027 -0.00007
Cl8 0.00059 0.00180 -0.00256
Cl9 -0.00032 0.00119 0.00215
Cl10 -0.00002 -0.00141 -0.00072
Cl11 -0.00118 0.00028 0.00102
Cl12 0.00175 -0.00051 -0.00060
Cl13 -0.00164 -0.00002 -0.00184
Cl14 0.00022 0.00139 0.00054
Cl15 -0.00020 0.00066 0.00020
Cl16 -0.00024 0.00060 -0.00062
Cl17 -0.00007 0.00068 0.00184
Cl18 -0.00112 -0.00016 0.00016
Cl19 -0.00033 0.00071 -0.00030
Cl20 -0.00064 0.00206 -0.00094
Cl21 0.00034 0.00026 0.00045
Cl22 -0.00269 -0.00083 -0.00419
Cl23 0.00054 0.00145 0.00035
Cl24 0.00087 0.00052 -0.00017
Cl25 0.03071 -0.05058 0.07260
Cl26 -0.00028 0.00115 0.00099
Cl27 -0.00081 -0.00945 0.00008
Cl28 -0.00082 -0.00135 -0.00137
Cl29 -0.00448 0.00361 -0.00343
Cl30 0.00130 -0.00135 -0.00029
Cl31 0.00014 0.00017 0.00088
Cl32 0.00045 -0.00100 -0.00051
Cl33 0.00028 0.00331 -0.00546
Cl34 0.00100 0.00049 0.00060
Cl35 0.00198 0.00011 0.00063
Cl36 -0.00014 0.00139 -0.00031
Br1 -0.00002 -0.00085 0.00021
Br2 -0.00163 0.00087 0.00159
Br3 -0.00023 -0.00041 -0.00016
Br4 0.00336 -0.00007 0.00349
Br5 0.00119 0.00097 -0.00070
Br6 -0.00053 0.00025 -0.00112
Br7 -0.00067 -0.00081 0.00082
Br8 0.00065 -0.00108 -0.00045

Cl25 moved by 0.00052 -0.01499 0.00000; energy -82653.077265
Na1 0.00022 -0.00039 -0.00024
Na2 0.00090 0.00075 -0.00085
Al1 -0.00074 0.00108 0.00023
Al2 0.00036 -0.00049 -0.00328
Al3 0.00099 -0.00190 -0.00048
Al4 -0.00180 -0.00227 0.00347
Al5 -0.00123 -0.00038 -0.00262
Al6 -0.00087 -0.00007 -0.00294
Ti1 -0.00095 -0.00141 0.00167
Ti2 0.00103 -0.00114 -0.00176
Ti3 0.00009 -0.00102 -0.00103
Ti4 -0.00069 -0.00062 -0.00026
Ti5 0.00032 0.00172 -0.00014
Ti6 0.03141 -0.04984 0.06717
Cl1 -0.00006 0.00014 -0.00065
Cl2 -0.00028 0.00171 -0.00130
Cl3 0.00027 0.00010 0.00001
Cl4 0.00079 -0.00011 0.00281
Cl5 0.00031 0.00118 -0.00041
Cl6 0.00084 -0.00044 0.00185
Cl7 0.00135 0.00017 -0.00041
Cl8 0.00188 -0.00493 0.00429
Cl9 -0.00084 0.00013 0.00132
Cl10 -0.00018 -0.00194 -0.00113
Cl11 -0.00055 -0.00010 0.00076
Cl12 0.00129 -0.00040 -0.00054
Cl13 -0.00149 -0.00038 -0.00195
Cl14 0.00029 0.00151 0.00086
Cl15 -0.00039 0.00082 0.00069
Cl16 -0.00034 0.00085 0.00042
Cl17 0.00038 -0.00010 0.00141
Cl18 -0.00085 0.00048 0.00023
Cl19 -0.00020 0.00078 -0.00024
Cl20 -0.00054 0.00152 -0.00021
Cl21 0.00016 0.00082 0.00079
Cl22 -0.00303 -0.00036 -0.00343
Cl23 0.00047 0.00006 0.00098
Cl24 0.00191 0.00020 0.00140
Cl25 -0.03320 0.05105 -0.07496
Cl26 -0.00040 0.00077 -0.00064
Cl27 0.00120 0.01032 -0.00165
Cl28 -0.00097 -0.00038 -0.00140
Cl29 0.00533 -0.00526 0.00150
Cl30 0.00098 -0.00152 -0.00020
Cl31 0.00008 0.00124 0.00022
Cl32 0.00039 -0.00114 -0.00045
Cl33 -0.00583 -0.00213 0.00344
Cl34 0.00102 0.00061 0.00087
Cl35 -0.00130 0.00098 0.00031
Cl36 0.00023 0.00122 0.00018
Br1 0.00024 -0.00004 0.00027
Br2 -0.00176 0.00083 0.00186
Br3 0.00019 -0.00095 0.00093
Br4 0.00316 -0.00020 0.00360
Br5 0.00104 0.00047 -0.00070
Br6 -0.00068 0.00025 -0.00112
Br7 -0.00046 -0.00105 0.00134
Br8 0.00046 -0.00079 0.00008

Cl25 moved by -0.00124 -0.00163 0.01486; energy -82653.076453
Na1 0.00055 -0.00065 0.00000
Na2 -0.00018 0.00040 0.00031
Al1 -0.00105 0.00132 0.00090
Al2 0.00031 -0.00011 -0.00467
Al3 0.00036 -0.00332 -0.00221
Al4 -0.00202 -0.00264 0.00495
Al5 -0.00141 -0.00106 -0.00298
Al6 -0.00130 0.00055 -0.00482
Ti1 -0.00025 -0.00228 0.00118
Ti2 0.00119 -0.00076 -0.00371
Ti3 0.00027 -0.00091 0.00005
Ti4 -0.00036 -0.00029 -0.00084
Ti5 0.00051 0.00152 -0.00109
Ti6 0.05773 -0.06709 0.14866
Cl1 -0.00012 0.00001 -0.00035
Cl2 -0.00028 0.00188 -0.00154
Cl3 0.00022 0.00012 0.00060
Cl4 0.00061 0.00009 0.00369
Cl5 0.00073 0.00230 0.00214
Cl6 0.00097 -0.00032 0.00168
Cl7 0.00116 0.00036 -0.00102
Cl8 0.00236 -0.00545 0.00507
Cl9 -0.00100 -0.00020 0.00106
Cl10 -0.00024 -0.00209 -0.00135
Cl11 -0.00057 -0.00033 0.00065
Cl12 0.00074 -0.00034 -0.00055
Cl13 -0.00146 -0.00043 -0.00214
Cl14 0.00023 0.00124 0.00111
Cl15 -0.00050 0.00091 0.00098
Cl16 -0.00038 0.00094 0.00093
Cl17 0.00058 -0.00038 0.00113
Cl18 -0.00046 0.00087 0.00033
Cl19 -0.00018 0.00088 -0.00018
Cl20 -0.00054 0.00131 0.00002
Cl21 0.00002 0.00117 0.00147
Cl22 -0.00328 -0.00006 -0.00290
Cl23 0.00047 -0.00026 0.00123
Cl24 0.00254 -0.00014 0.00203
Cl25 -0.06281 0.07640 -0.16013
Cl26 -0.00064 0.00258 0.00068
Cl27 0.00567 0.00838 0.00630
Cl28 -0.00161 -0.00010 -0.00182
Cl29 0.00884 -0.00833 -0.00924
Cl30 0.00078 -0.00162 -0.00013
Cl31 0.00092 0.00165 -0.00049
Cl32 0.00039 -0.00110 -0.00041
Cl33 -0.00992 -0.00572 0.00636
Cl34 0.00100 0.00077 0.00113
Cl35 -0.00152 0.00080 -0.00040
Cl36 0.00037 0.00113 0.00041
Br1 0.00037 0.00027 0.00037
Br2 -0.00187 0.00080 0.00197
Br3 0.00049 -0.00133 0.00163
Br4 0.00333 -0.00022 0.00343
Br5 0.00100 0.00032 -0.00070
Br6 -0.00076 0.00026 -0.00111
Br7 -0.00033 -0.00120 0.00168
Br8 0.00026 -0.00052 0.00058

Cl25 moved by 0.00124 0.00163 -0.01486; energy -82653.076497
Na1 -0.00032 -0.00055 -0.00092
Na2 0.00113 0.00100 -0.00109
Al1 0.00012 -0.00057 -0.00136
Al2 0.00067 -0.00148 0.00104
Al3 0.00150 0.00334 0.00149
Al4 -0.00009 0.00195 0.00072
Al5 -0.00074 0.00094 -0.00194
Al6 0.00061 -0.00207 0.00308
Ti1 -0.00193 0.00106 0.00210
Ti2 0.00071 -0.00124 0.00346
Ti3 -0.00044 -0.00345 -0.00364
Ti4 -0.00156 -0.00198 0.00163
Ti5 -0.00020 0.00184 0.00211
Ti6 -0.05159 0.06245 -0.13903
Cl1 -0.00004 0.00044 -0.00154
Cl2 -0.00028 0.00117 -0.00053
Cl3 0.00043 -0.00001 -0.00183
Cl4 0.00135 -0.00092 0.00005
Cl5 -0.00041 -0.00206 -0.00433
Cl6 0.00056 -0.00059 0.00218
Cl7 0.00162 0.00007 0.00054
Cl8 0.00011 0.00229 -0.00328
Cl9 -0.00017 0.00150 0.00241
Cl10 0.00003 -0.00126 -0.00050
Cl11 -0.00115 0.00051 0.00113
Cl12 0.00230 -0.00057 -0.00060
Cl13 -0.00168 0.00003 -0.00165
Cl14 0.00028 0.00167 0.00030
Cl15 -0.00009 0.00057 -0.00009
Cl16 -0.00020 0.00052 -0.00113
Cl17 -0.00026 0.00095 0.00211
Cl18 -0.00151 -0.00056 0.00007
Cl19 -0.00035 0.00062 -0.00037
Cl20 -0.00065 0.00227 -0.00117
Cl21 0.00048 -0.00010 -0.00024
Cl22 -0.00244 -0.00113 -0.00472
Cl23 0.00054 0.00176 0.00011
Cl24 0.00021 0.00087 -0.00080
Cl25 0.05648 -0.07154 0.15257
Cl26 -0.00004 -0.00065 -0.00032
Cl27 -0.00523 -0.00746 -0.00776
Cl28 -0.00014 -0.00161 -0.00094
Cl29 -0.00798 0.00666 0.00698
Cl30 0.00151 -0.00126 -0.00036
Cl31 -0.00064 -0.00023 0.00161
Cl32 0.00045 -0.00105 -0.00056
Cl33 0.00425 0.00678 -0.00829
Cl34 0.00103 0.00032 0.00034
Cl35 0.00216 0.00031 0.00136
Cl36 -0.00027 0.00148 -0.00053
Br1 -0.00015 -0.00116 0.00012
Br2 -0.00152 0.00090 0.00147
Br3 -0.00053 -0.00003 -0.00086
Br4 0.00319 -0.00005 0.00366
Br5 0.00123 0.00111 -0.00071
Br6 -0.00046 0.00024 -0.00114
Br7 -0.00079 -0.00067 0.00048
Br8 0.00084 -0.00136 -0.00096

Cl26 moved by 0.01500 0.00000 0.00000; energy -82653.077403
Na1 0.00438 -0.00614 -0.00158
Na2 0.00062 0.00041 0.00010
Al1 -0.00218 0.00039 0.00118
Al2 0.00019 -0.00043 -0.00155
Al3 0.02276 -0.01610 0.03338
Al4 -0.00224 -0.00072 0.00234
Al5 -0.00525 -0.00510 -0.00329
Al6 -0.00021 -0.00022 -0.00072
Ti1 -0.00101 -0.00056 0.00142
Ti2 0.00113 -0.00095 -0.00049
Ti3 -0.00057 -0.00168 -0.00292
Ti4 -0.00075 -0.00131 -0.00015
Ti5 0.00013 0.00158 0.00039
Ti6 0.00156 -0.00088 0.00104
Cl1 0.00002 0.00022 -0.00102
Cl2 -0.00025 0.00147 -0.00093
Cl3 0.00036 -0.00015 -0.00071
Cl4 0.00091 -0.00033 0.00206
Cl5 -0.00289 -0.00119 -0.00010
Cl6 0.00327 0.00140 0.00109
Cl7 0.00158 -0.00049 0.00090
Cl8 0.00122 -0.00173 0.00083
Cl9 -0.00049 0.00083 0.00190
Cl10 0.00043 -0.00167 -0.00100
Cl11 -0.00071 -0.00008 0.00086
Cl12 0.00146 -0.00047 -0.00055
Cl13 -0.00143 -0.00016 -0.00215
Cl14 0.00024 0.00138 0.00072
Cl15 -0.00046 0.00093 0.00080
Cl16 -0.00021 0.00050 -0.00020
Cl17 0.00105 -0.00024 0.00154
Cl18 0.01054 0.00023 0.00829
Cl19 0.00262 0.00122 -0.00061
Cl20 -0.00055 0.00171 -0.00039
Cl21 -0.00329 0.00047 -0.00053
Cl22 -0.00288 -0.00056 -0.00371
Cl23 0.00031 0.00022 0.00051
Cl24 0.00178 0.00060 0.00048
Cl25 -0.00102 0.00040 -0.00070
Cl26 -0.03400 0.02630 -0.04067
Cl27 0.00022 0.00052 -0.00071
Cl28 0.00083 0.00028 -0.00084
Cl29 0.00029 -0.00027 -0.00048
Cl30 0.00102 -0.00144 -0.00023
Cl31 0.00036 0.00065 0.00061
Cl32 0.00043 -0.00100 -0.00046
Cl33 -0.00287 0.00057 -0.00093
Cl34 0.00130 0.00127 0.00118
Cl35 0.00043 0.00068 0.00055
Cl36 -0.00007 0.00115 -0.00010
Br1 0.00010 -0.00047 0.00025
Br2 -0.00178 0.00084 0.00175
Br3 -0.00009 -0.00079 0.00059
Br4 0.00308 -0.00028 0.00371
Br5 0.00114 0.00079 -0.00068
Br6 -0.00059 0.00024 -0.00112
Br7 -0.00055 -0.00094 0.00110
Br8 0.00051 -0.00090 -0.00009

Cl26 moved by -0.01500 0.00000 0.00000; energy -82653.077416
Na1 -0.00400 0.00464 0.00064
Na2 0.00006 0.00086 -0.00053
Al1 0.00124 0.00037 -0.00163
Al2 0.00079 -0.00117 -0.00207
Al3 -0.02037 0.01609 -0.03406
Al4 0.00015 0.00002 0.00340
Al5 0.00308 0.00500 -0.00163
Al6 -0.00049 -0.00129 -0.00103
Ti1 -0.00115 -0.00066 0.00184
Ti2 0.00077 -0.00105 0.00024
Ti3 0.00039 -0.00269 -0.00069
Ti4 -0.00117 -0.00097 0.00093
Ti5 0.00019 0.00178 0.00063
Ti6 0.00037 0.00052 0.00132
Cl1 -0.00019 0.00023 -0.00087
Cl2 -0.00031 0.00158 -0.00112
Cl3 0.00029 0.00026 -0.00052
Cl4 0.00105 -0.00050 0.00168
Cl5 0.00325 0.00138 -0.00195
Cl6 -0.00180 -0.00236 0.00276
Cl7 0.00120 0.00092 -0.00138
Cl8 0.00125 -0.00152 0.00101
Cl9 -0.00068 0.00048 0.00158
Cl10 -0.00063 -0.00168 -0.00085
Cl11 -0.00101 0.00025 0.00092
Cl12 0.00158 -0.00044 -0.00059
Cl13 -0.00171 -0.00024 -0.00163
Cl14 0.00027 0.00152 0.00069
Cl15 -0.00013 0.00055 0.00009
Cl16 -0.00036 0.00095 0.00000
Cl17 -0.00072 0.00080 0.00171
Cl18 -0.01272 0.00014 -0.00809
Cl19 -0.00312 0.00026 0.00006
Cl20 -0.00064 0.00187 -0.00075
Cl21 0.00379 0.00061 0.00187
Cl22 -0.00284 -0.00063 -0.00391
Cl23 0.00071 0.00127 0.00083
Cl24 0.00101 0.00013 0.00076
Cl25 -0.00074 0.00029 -0.00008
Cl26 0.03281 -0.02403 0.04105
Cl27 0.00015 0.00029 -0.00085
Cl28 -0.00256 -0.00195 -0.00192
Cl29 0.00049 -0.00132 -0.00154
Cl30 0.00127 -0.00144 -0.00026
Cl31 -0.00015 0.00077 0.00048
Cl32 0.00040 -0.00115 -0.00050
Cl33 -0.00271 0.00061 -0.00115
Cl34 0.00074 -0.00018 0.00029
Cl35 0.00024 0.00044 0.00039
Cl36 0.00016 0.00147 -0.00002
Br1 0.00012 -0.00042 0.00024
Br2 -0.00162 0.00085 0.00170
Br3 0.00005 -0.00057 0.00018
Br4 0.00344 0.00001 0.00338
Br5 0.00110 0.00065 -0.00072
Br6 -0.00063 0.00026 -0.00112
Br7 -0.00058 -0.00092 0.00106
Br8 0.00059 -0.00097 -0.00028

Cl26 moved by -0.00052 0.01499 0.00000; energy -82653.077231
Na1 -0.00526 0.00676 0.00108
Na2 -0.00065 -0.00064 -0.00128
Al1 -0.00041 -0.00055 0.00016
Al2 0.00074 -0.00216 -0.00193
Al3 -0.01504 0.03742 -0.05353
Al4 -0.00073 -0.00057 0.00173
Al5 -0.00024 0.00365 -0.00369
Al6 -0.00060 -0.00394 -0.00105
Ti1 -0.00108 -0.00093 0.00185
Ti2 0.00047 -0.00111 0.00078
Ti3 0.00095 -0.00304 0.00027
Ti4 -0.00107 -0.00078 0.00098
Ti5 0.00019 0.00172 0.00053
Ti6 -0.00011 0.00146 0.00051
Cl1 -0.00001 0.00045 -0.00095
Cl2 -0.00032 0.00164 -0.00119
Cl3 0.00012 0.00128 -0.00024
Cl4 0.00116 -0.00065 0.00142
Cl5 -0.00088 0.01213 -0.01078
Cl6 0.00213 0.00002 0.00227
Cl7 0.00072 0.00385 -0.00406
Cl8 0.00113 -0.00082 0.00087
Cl9 -0.00080 0.00022 0.00137
Cl10 -0.00010 -0.00123 -0.00082
Cl11 -0.00121 0.00047 0.00099
Cl12 0.00152 -0.00041 -0.00060
Cl13 -0.00170 0.00006 -0.00204
Cl14 0.00033 0.00167 0.00066
Cl15 -0.00014 0.00052 0.00008
Cl16 -0.00061 0.00113 -0.00004
Cl17 -0.00032 0.00063 0.00143
Cl18 -0.00549 -0.00316 -0.00236
Cl19 -0.00165 0.00024 0.00015
Cl20 -0.00064 0.00185 -0.00074
Cl21 0.00032 -0.00307 0.00257
Cl22 -0.00287 -0.00057 -0.00387
Cl23 0.00104 0.00352 0.00106
Cl24 0.00128 0.00041 0.00064
Cl25 -0.00048 0.00056 0.00132
Cl26 0.02595 -0.05714 0.06438
Cl27 0.00026 0.00041 -0.00070
Cl28 0.00001 -0.00028 -0.00091
Cl29 0.00091 -0.00144 -0.00129
Cl30 0.00122 -0.00147 -0.00028
Cl31 0.00016 0.00059 0.00089
Cl32 0.00040 -0.00114 -0.00050
Cl33 -0.00287 0.00049 -0.00106
Cl34 0.00093 0.00011 0.00087
Cl35 0.00020 0.00078 0.00073
Cl36 0.00043 0.00203 0.00000
Br1 0.00015 -0.00029 0.00024
Br2 -0.00141 0.00084 0.00167
Br3 -0.00011 -0.00055 0.00007
Br4 0.00362 0.00013 0.00325
Br5 0.00107 0.00055 -0.00072
Br6 -0.00062 0.00023 -0.00116
Br7 -0.00057 -0.00094 0.00110
Br8 0.00056 -0.00093 -0.00022

Cl26 moved by 0.00052 -0.01499 0.00000; energy -82653.077198
Na1 0.00596 -0.00845 -0.00206
Na2 0.00131 0.00192 0.00083
Al1 -0.00052 0.00130 -0.00061
Al2 0.00025 0.00058 -0.00170
Al3 0.01649 -0.03764 0.05148
Al4 -0.00135 -0.00011 0.00403
Al5 -0.00193 -0.00382 -0.00122
Al6 -0.00009 0.00245 -0.00072
Ti1 -0.00108 -0.00028 0.00141
Ti2 0.00142 -0.00088 -0.00103
Ti3 -0.00114 -0.00133 -0.00389
Ti4 -0.00085 -0.00151 -0.00021
Ti5 0.00013 0.00163 0.00049
Ti6 0.00202 -0.00180 0.00186
Cl1 -0.00016 0.00000 -0.00094
Cl2 -0.00023 0.00140 -0.00087
Cl3 0.00053 -0.00117 -0.00100
Cl4 0.00080 -0.00019 0.00231
Cl5 0.00119 -0.01162 0.00846
Cl6 -0.00063 -0.00094 0.00157
Cl7 0.00207 -0.00355 0.00369
Cl8 0.00134 -0.00243 0.00097
Cl9 -0.00036 0.00110 0.00211
Cl10 -0.00010 -0.00212 -0.00104
Cl11 -0.00050 -0.00030 0.00079
Cl12 0.00152 -0.00050 -0.00054
Cl13 -0.00143 -0.00046 -0.00174
Cl14 0.00018 0.00123 0.00075
Cl15 -0.00045 0.00096 0.00082
Cl16 0.00003 0.00032 -0.00016
Cl17 0.00064 -0.00005 0.00182
Cl18 0.00359 0.00346 0.00278
Cl19 0.00113 0.00126 -0.00070
Cl20 -0.00054 0.00173 -0.00040
Cl21 0.00018 0.00415 -0.00123
Cl22 -0.00285 -0.00061 -0.00375
Cl23 -0.00003 -0.00208 0.00026
Cl24 0.00151 0.00031 0.00060
Cl25 -0.00128 0.00016 -0.00207
Cl26 -0.02670 0.05973 -0.06262
Cl27 0.00011 0.00039 -0.00086
Cl28 -0.00178 -0.00143 -0.00186
Cl29 -0.00013 -0.00016 -0.00076
Cl30 0.00107 -0.00140 -0.00021
Cl31 0.00006 0.00082 0.00019
Cl32 0.00044 -0.00100 -0.00047
Cl33 -0.00270 0.00070 -0.00103
Cl34 0.00110 0.00099 0.00060
Cl35 0.00046 0.00033 0.00020
Cl36 -0.00034 0.00059 -0.00012
Br1 0.00007 -0.00060 0.00025
Br2 -0.00198 0.00086 0.00178
Br3 0.00007 -0.00082 0.00070
Br4 0.00289 -0.00040 0.00384
Br5 0.00116 0.00089 -0.00068
Br6 -0.00059 0.00027 -0.00108
Br7 -0.00056 -0.00092 0.00106
Br8 0.00054 -0.00094 -0.00015

Cl26 moved by -0.00124 -0.00163 0.01486; energy -82653.076389
Na1 -0.00280 0.00335 0.00209
Na2 0.00091 0.00075 0.00127
Al1 -0.00098 0.00161 0.00078
Al2 0.00025 -0.00025 -0.00074
Al3 0.03294 -0.05398 0.13843
Al4 -0.00143 -0.00105 0.00425
Al5 -0.00225 -0.00417 -0.00004
Al6 -0.00047 -0.00020 0.00014
Ti1 -0.00102 -0.00055 0.00069
Ti2 0.00167 -0.00037 -0.00197
Ti3 -0.00149 -0.00096 -0.00531
Ti4 -0.00134 -0.00129 -0.00173
Ti5 0.00083 0.00068 -0.00043
Ti6 0.00155 -0.00202 -0.00125
Cl1 -0.00009 0.00019 -0.00117
Cl2 -0.00015 0.00130 -0.00060
Cl3 0.00046 -0.00048 -0.00091
Cl4 0.00065 -0.00007 0.00282
Cl5 0.00124 -0.00900 0.00163
Cl6 0.00042 0.00021 0.00051
Cl7 0.00244 -0.00379 0.00415
Cl8 0.00116 -0.00176 0.00032
Cl9 -0.00022 0.00135 0.00234
Cl10 -0.00021 -0.00211 -0.00142
Cl11 -0.00043 -0.00036 0.00083
Cl12 0.00145 -0.00047 -0.00047
Cl13 -0.00144 -0.00046 -0.00200
Cl14 0.00011 0.00099 0.00080
Cl15 -0.00056 0.00113 0.00136
Cl16 -0.00001 0.00033 -0.00041
Cl17 0.00102 -0.00053 0.00139
Cl18 0.00636 0.00066 0.00236
Cl19 0.00031 0.00136 -0.00077
Cl20 -0.00031 0.00136 0.00026
Cl21 0.00096 0.00079 0.01679
Cl22 -0.00310 -0.00028 -0.00310
Cl23 0.00040 0.00053 0.00036
Cl24 0.00174 0.00068 -0.00003
Cl25 -0.00069 0.00114 0.00006
Cl26 -0.03912 0.06441 -0.16587
Cl27 0.00055 0.00106 -0.00020
Cl28 -0.00081 -0.00080 -0.00183
Cl29 0.00013 0.00049 0.00026
Cl30 0.00137 -0.00145 -0.00002
Cl31 -0.00008 0.00107 0.00005
Cl32 0.00046 -0.00062 -0.00032
Cl33 -0.00318 0.00039 -0.00062
Cl34 0.00133 0.00111 0.00043
Cl35 0.00045 0.00062 0.00017
Cl36 0.00003 0.00113 -0.00020
Br1 0.00011 -0.00047 0.00028
Br2 -0.00211 0.00079 0.00179
Br3 0.00026 -0.00104 0.00108
Br4 0.00265 -0.00059 0.00403
Br5 0.00119 0.00091 -0.00061
Br6 -0.00097 0.00029 -0.00101
Br7 -0.00060 -0.00084 0.00106
Br8 0.00041 -0.00076 0.00019

Cl26 moved by 0.00124 0.00163 -0.01486; energy -82653.076340
Na1 0.00302 -0.00455 -0.00292
Na2 -0.00024 0.00053 -0.00170
Al1 0.00004 -0.00087 -0.00120
Al2 0.00074 -0.00134 -0.00289
Al3 -0.03445 0.05856 -0.14793
Al4 -0.00064 0.00036 0.00154
Al5 0.00011 0.00403 -0.00489
Al6 -0.00023 -0.00135 -0.00189
Ti1 -0.00114 -0.00067 0.00257
Ti2 0.00022 -0.00163 0.00171
Ti3 0.00130 -0.00341 0.00169
Ti4 -0.00057 -0.00099 0.00250
Ti5 -0.00052 0.00269 0.00143
Ti6 0.00037 0.00165 0.00360
Cl1 -0.00007 0.00027 -0.00072
Cl2 -0.00041 0.00174 -0.00145
Cl3 0.00019 0.00059 -0.00032
Cl4 0.00131 -0.00077 0.00093
Cl5 -0.00093 0.00935 -0.00372
Cl6 0.00113 -0.00110 0.00332
Cl7 0.00034 0.00412 -0.00458
Cl8 0.00131 -0.00148 0.00152
Cl9 -0.00094 -0.00003 0.00114
Cl10 0.00000 -0.00124 -0.00044
Cl11 -0.00128 0.00054 0.00095
Cl12 0.00159 -0.00044 -0.00067
Cl13 -0.00169 0.00006 -0.00180
Cl14 0.00040 0.00191 0.00061
Cl15 -0.00003 0.00035 -0.00046
Cl16 -0.00057 0.00112 0.00022
Cl17 -0.00070 0.00110 0.00185
Cl18 -0.00836 -0.00033 -0.00195
Cl19 -0.00086 0.00013 0.00022
Cl20 -0.00088 0.00222 -0.00140
Cl21 -0.00047 0.00026 -0.01594
Cl22 -0.00262 -0.00090 -0.00452
Cl23 0.00062 0.00099 0.00098
Cl24 0.00104 0.00003 0.00126
Cl25 -0.00106 -0.00043 -0.00084
Cl26 0.04188 -0.06708 0.17522
Cl27 -0.00018 -0.00024 -0.00136
Cl28 -0.00099 -0.00093 -0.00096
Cl29 0.00067 -0.00206 -0.00226
Cl30 0.00091 -0.00143 -0.00047
Cl31 0.00029 0.00035 0.00102
Cl32 0.00037 -0.00152 -0.00064
Cl33 -0.00240 0.00079 -0.00147
Cl34 0.00069 -0.00001 0.00105
Cl35 0.00021 0.00049 0.00076
Cl36 0.00007 0.00149 0.00008
Br1 0.00011 -0.00042 0.00021
Br2 -0.00128 0.00091 0.00166
Br3 -0.00030 -0.00032 -0.00031
Br4 0.00387 0.00032 0.00306
Br5 0.00104 0.00052 -0.00079
Br6 -0.00025 0.00021 -0.00123
Br7 -0.00052 -0.00102 0.00110
Br8 0.00069 -0.00111 -0.00056

Cl27 moved by 0.01500 0.00000 0.00000; energy -82653.077224
Na1 0.00015 -0.00083 -0.00056
Na2 0.00107 0.00111 -0.00074
Al1 -0.00031 -0.00024 -0.00029
Al2 0.00026 -0.00058 -0.00236
Al3 0.00078 -0.00015 -0.00115
Al4 -0.00202 0.00162 0.00283
Al5 -0.00117 -0.00034 -0.00279
Al6 -0.00045 -0.00069 -0.00149
Ti1 -0.00173 -0.00062 0.00129
Ti2 0.00171 0.00083 -0.00035
Ti3 0.00039 -0.00351 -0.00158
Ti4 -0.00123 -0.00180 0.00110
Ti5 0.00078 0.00085 -0.00083
Ti6 0.05817 0.06463 0.05381
Cl1 0.00000 0.00016 -0.00087
Cl2 0.00093 0.00175 -0.00069
Cl3 0.00029 0.00008 -0.00039
Cl4 0.00101 -0.00073 0.00168
Cl5 0.00021 0.00023 -0.00075
Cl6 0.00077 -0.00042 0.00199
Cl7 0.00123 0.00047 -0.00066
Cl8 0.00134 -0.00186 0.00130
Cl9 -0.00044 0.00104 0.00195
Cl10 -0.00006 -0.00150 -0.00084
Cl11 -0.00130 0.00064 0.00098
Cl12 0.00450 -0.00108 -0.00245
Cl13 -0.00162 -0.00004 -0.00197
Cl14 -0.00015 0.00013 0.00119
Cl15 -0.00022 0.00064 0.00028
Cl16 -0.00027 0.00073 0.00009
Cl17 0.00000 0.00065 0.00173
Cl18 -0.00085 0.00029 0.00028
Cl19 -0.00026 0.00079 -0.00018
Cl20 -0.00069 0.00210 -0.00108
Cl21 0.00019 0.00064 0.00091
Cl22 -0.00344 0.00014 -0.00272
Cl23 0.00051 0.00071 0.00078
Cl24 0.00160 0.00013 0.00079
Cl25 0.00090 -0.00062 0.00517
Cl26 -0.00031 0.00105 0.00056
Cl27 -0.05832 -0.06909 -0.05475
Cl28 -0.00098 -0.00121 -0.00126
Cl29 -0.00990 -0.00018 -0.00301
Cl30 0.00129 -0.00136 -0.00030
Cl31 0.00031 0.00018 0.00094
Cl32 0.00052 -0.00068 -0.00046
Cl33 0.00145 0.00503 -0.00045
Cl34 0.00100 0.00065 0.00089
Cl35 0.00150 0.00007 -0.00147
Cl36 0.00009 0.00127 0.00003
Br1 0.00111 -0.00047 0.00053
Br2 -0.00216 0.00079 0.00173
Br3 0.00011 -0.00088 0.00067
Br4 0.00335 0.00006 0.00344
Br5 0.00122 0.00108 -0.00070
Br6 -0.00097 0.00026 -0.00113
Br7 -0.00044 -0.00107 0.00137
Br8 0.00051 -0.00089 -0.00008

Cl27 moved by -0.01500 0.00000 0.00000; energy -82653.077220
Na1 0.00009 -0.00038 -0.00035
Na2 -0.00040 0.00016 0.00029
Al1 -0.00061 0.00099 -0.00017
Al2 0.00073 -0.00102 -0.00127
Al3 0.00107 0.00013 0.00045
Al4 -0.00007 -0.00230 0.00293
Al5 -0.00099 0.00021 -0.00213
Al6 -0.00025 -0.00082 -0.00028
Ti1 -0.00050 -0.00061 0.00196
Ti2 0.00020 -0.00282 0.00012
Ti3 -0.00054 -0.00088 -0.00202
Ti4 -0.00069 -0.00048 -0.00032
Ti5 -0.00046 0.00251 0.00182
Ti6 -0.05604 -0.06641 -0.05259
Cl1 -0.00017 0.00029 -0.00101
Cl2 -0.00142 0.00131 -0.00135
Cl3 0.00036 0.00003 -0.00084
Cl4 0.00095 -0.00010 0.00204
Cl5 0.00013 0.00004 -0.00134
Cl6 0.00076 -0.00049 0.00186
Cl7 0.00154 -0.00004 0.00017
Cl8 0.00113 -0.00139 0.00055
Cl9 -0.00073 0.00027 0.00152
Cl10 -0.00014 -0.00185 -0.00101
Cl11 -0.00042 -0.00045 0.00080
Cl12 -0.00150 0.00019 0.00138
Cl13 -0.00151 -0.00036 -0.00182
Cl14 0.00065 0.00276 0.00021
Cl15 -0.00038 0.00083 0.00061
Cl16 -0.00031 0.00073 -0.00028
Cl17 0.00032 -0.00007 0.00152
Cl18 -0.00111 0.00003 0.00011
Cl19 -0.00027 0.00071 -0.00036
Cl20 -0.00049 0.00148 -0.00007
Cl21 0.00031 0.00044 0.00033
Cl22 -0.00228 -0.00132 -0.00489
Cl23 0.00051 0.00077 0.00056
Cl24 0.00119 0.00059 0.00045
Cl25 -0.00265 0.00126 -0.00593
Cl26 -0.00037 0.00090 -0.00021
Cl27 0.05841 0.07146 0.05437
Cl28 -0.00081 -0.00051 -0.00151
Cl29 0.01074 -0.00145 0.00099
Cl30 0.00100 -0.00151 -0.00019
Cl31 -0.00010 0.00123 0.00015
Cl32 0.00032 -0.00145 -0.00051
Cl33 -0.00705 -0.00394 -0.00173
Cl34 0.00102 0.00044 0.00058
Cl35 -0.00082 0.00104 0.00237
Cl36 0.00000 0.00135 -0.00015
Br1 -0.00084 -0.00042 -0.00001
Br2 -0.00124 0.00091 0.00171
Br3 -0.00016 -0.00048 0.00010
Br4 0.00316 -0.00033 0.00365
Br5 0.00101 0.00036 -0.00070
Br6 -0.00025 0.00024 -0.00111
Br7 -0.00069 -0.00080 0.00080
Br8 0.00060 -0.00098 -0.00029

Cl27 moved by -0.00052 0.01499 0.00000; energy -82653.076700
Na1 0.00012 -0.00104 -0.00065
Na2 0.00127 0.00135 -0.00105
Al1 -0.00011 -0.00077 -0.00025
Al2 0.00029 -0.00036 -0.00276
Al3 0.00067 -0.00011 -0.00159
Al4 -0.00173 0.00236 0.00245
Al5 -0.00113 -0.00058 -0.00303
Al6 -0.00049 -0.00072 -0.00185
Ti1 -0.00083 0.00006 0.00066
Ti2 0.00160 0.00319 0.00070
Ti3 0.00044 -0.00485 -0.00149
Ti4 -0.00145 -0.00240 0.00148
Ti5 0.00085 0.00039 -0.00132
Ti6 0.06240 0.12335 0.08717
Cl1 -0.00002 0.00009 -0.00078
Cl2 0.00084 0.00175 -0.00068
Cl3 0.00028 0.00011 -0.00025
Cl4 0.00121 -0.00016 -0.00066
Cl5 0.00024 0.00025 -0.00066
Cl6 0.00074 -0.00038 0.00202
Cl7 0.00111 0.00070 -0.00103
Cl8 0.00141 -0.00205 0.00159
Cl9 -0.00022 0.00148 0.00226
Cl10 -0.00004 -0.00138 -0.00080
Cl11 -0.00169 0.00136 0.00101
Cl12 -0.00048 -0.00048 -0.00014
Cl13 -0.00171 0.00012 -0.00208
Cl14 -0.00048 -0.00099 0.00110
Cl15 -0.00020 0.00061 0.00025
Cl16 -0.00030 0.00070 0.00023
Cl17 -0.00014 0.00094 0.00178
Cl18 -0.00077 0.00038 0.00034
Cl19 -0.00030 0.00084 -0.00012
Cl20 -0.00075 0.00226 -0.00140
Cl21 0.00016 0.00070 0.00107
Cl22 -0.00342 0.00250 -0.00087
Cl23 0.00051 0.00073 0.00085
Cl24 0.00158 -0.00002 0.00098
Cl25 0.00057 -0.00937 0.00644
Cl26 -0.00023 0.00099 0.00082
Cl27 -0.06620 -0.13015 -0.09261
Cl28 -0.00107 -0.00137 -0.00114
Cl29 -0.00404 0.00681 0.00313
Cl30 0.00144 -0.00130 -0.00033
Cl31 0.00044 -0.00007 0.00096
Cl32 0.00062 -0.00035 -0.00044
Cl33 0.00471 0.00503 -0.00569
Cl34 0.00097 0.00075 0.00102
Cl35 0.00097 -0.00079 -0.00058
Cl36 0.00008 0.00122 0.00009
Br1 0.00018 -0.00107 0.00022
Br2 -0.00213 0.00081 0.00164
Br3 0.00010 -0.00093 0.00059
Br4 0.00382 -0.00005 0.00328
Br5 0.00133 0.00141 -0.00069
Br6 -0.00102 0.00025 -0.00116
Br7 -0.00039 -0.00113 0.00149
Br8 0.00031 -0.00059 0.00043

Cl27 moved by 0.00052 -0.01499 0.00000; energy -82653.076668
Na1 0.00011 -0.00017 -0.00026
Na2 -0.00062 -0.00007 0.00061
Al1 -0.00082 0.00152 -0.00019
Al2 0.00070 -0.00123 -0.00086
Al3 0.00119 0.00009 0.00090
Al4 -0.00035 -0.00305 0.00328
Al5 -0.00102 0.00045 -0.00189
Al6 -0.00020 -0.00080 0.00009
Ti1 -0.00134 -0.00122 0.00259
Ti2 0.00028 -0.00520 -0.00087
Ti3 -0.00059 0.00044 -0.00211
Ti4 -0.00047 0.00011 -0.00070
Ti5 -0.00052 0.00296 0.00231
Ti6 -0.06407 -0.12781 -0.08959
Cl1 -0.00015 0.00036 -0.00111
Cl2 -0.00137 0.00129 -0.00136
Cl3 0.00037 0.00000 -0.00099
Cl4 0.00076 -0.00071 0.00440
Cl5 0.00009 0.00003 -0.00143
Cl6 0.00079 -0.00053 0.00183
Cl7 0.00166 -0.00027 0.00054
Cl8 0.00106 -0.00119 0.00025
Cl9 -0.00094 -0.00015 0.00123
Cl10 -0.00016 -0.00197 -0.00105
Cl11 -0.00004 -0.00114 0.00077
Cl12 0.00352 -0.00044 -0.00100
Cl13 -0.00142 -0.00052 -0.00171
Cl14 0.00099 0.00389 0.00027
Cl15 -0.00040 0.00087 0.00065
Cl16 -0.00028 0.00076 -0.00043
Cl17 0.00045 -0.00036 0.00146
Cl18 -0.00120 -0.00006 0.00005
Cl19 -0.00023 0.00065 -0.00042
Cl20 -0.00044 0.00132 0.00026
Cl21 0.00034 0.00038 0.00016
Cl22 -0.00230 -0.00357 -0.00666
Cl23 0.00050 0.00076 0.00049
Cl24 0.00121 0.00074 0.00026
Cl25 -0.00230 0.01022 -0.00724
Cl26 -0.00045 0.00096 -0.00048
Cl27 0.07017 0.13502 0.09585
Cl28 -0.00071 -0.00034 -0.00163
Cl29 0.00483 -0.00855 -0.00527
Cl30 0.00085 -0.00158 -0.00016
Cl31 -0.00024 0.00149 0.00013
Cl32 0.00023 -0.00178 -0.00052
Cl33 -0.01035 -0.00389 0.00364
Cl34 0.00106 0.00034 0.00045
Cl35 -0.00031 0.00189 0.00154
Cl36 0.00001 0.00140 -0.00021
Br1 0.00003 0.00015 0.00026
Br2 -0.00125 0.00089 0.00180
Br3 -0.00015 -0.00043 0.00017
Br4 0.00271 -0.00022 0.00381
Br5 0.00091 0.00004 -0.00071
Br6 -0.00021 0.00025 -0.00108
Br7 -0.00073 -0.00074 0.00068
Br8 0.00080 -0.00128 -0.00081

Cl27 moved by -0.00124 -0.00163 0.01486; energy -82653.077145
Na1 0.00013 -0.00087 -0.00060
Na2 0.00082 0.00109 -0.00120
Al1 -0.00021 -0.00025 -0.00024
Al2 0.00036 -0.00046 -0.00295
Al3 0.00078 -0.00021 -0.00141
Al4 -0.00076 0.00017 0.00214
Al5 -0.00115 -0.00042 -0.00295
Al6 -0.00041 -0.00066 -0.00177
Ti1 -0.00073 -0.00042 0.00114
Ti2 0.00182 0.00063 -0.00122
Ti3 0.00020 -0.00358 -0.00135
Ti4 -0.00125 -0.00179 0.00116
Ti5 0.00061 0.00103 -0.00064
Ti6 0.04025 0.06790 0.07513
Cl1 -0.00005 0.00012 -0.00066
Cl2 0.00005 0.00151 -0.00089
Cl3 0.00028 0.00011 -0.00028
Cl4 0.00095 -0.00130 0.00277
Cl5 0.00021 0.00028 -0.00068
Cl6 0.00075 -0.00043 0.00203
Cl7 0.00121 0.00052 -0.00076
Cl8 0.00138 -0.00192 0.00141
Cl9 -0.00044 0.00104 0.00194
Cl10 -0.00007 -0.00153 -0.00085
Cl11 -0.00132 0.00044 0.00110
Cl12 -0.00104 -0.00013 0.00018
Cl13 -0.00166 -0.00003 -0.00202
Cl14 0.00020 -0.00002 0.00387
Cl15 -0.00020 0.00061 0.00027
Cl16 -0.00031 0.00077 0.00028
Cl17 -0.00002 0.00068 0.00172
Cl18 -0.00083 0.00033 0.00031
Cl19 -0.00028 0.00080 -0.00014
Cl20 -0.00069 0.00208 -0.00110
Cl21 0.00016 0.00067 0.00101
Cl22 -0.00322 0.00107 -0.00230
Cl23 0.00050 0.00070 0.00082
Cl24 0.00128 0.00008 0.00120
Cl25 0.00223 0.00241 0.00577
Cl26 -0.00029 0.00105 0.00067
Cl27 -0.04075 -0.07336 -0.07991
Cl28 -0.00096 -0.00094 -0.00103
Cl29 -0.00367 0.00363 0.00052
Cl30 0.00130 -0.00135 -0.00031
Cl31 0.00020 0.00041 0.00070
Cl32 0.00050 -0.00075 -0.00046
Cl33 0.00211 0.00026 -0.01026
Cl34 0.00098 0.00069 0.00097
Cl35 -0.00131 -0.00038 0.00260
Cl36 0.00005 0.00122 0.00009
Br1 0.00059 -0.00093 0.00048
Br2 -0.00226 0.00085 0.00155
Br3 0.00020 -0.00101 0.00090
Br4 0.00349 0.00004 0.00340
Br5 0.00123 0.00108 -0.00070
Br6 -0.00088 0.00024 -0.00115
Br7 -0.00044 -0.00109 0.00138
Br8 0.00031 -0.00070 0.00027

Cl27 moved by 0.00124 0.00163 -0.01486; energy -82653.077171
Na1 0.00011 -0.00034 -0.00032
Na2 -0.00016 0.00018 0.00074
Al1 -0.00071 0.00100 -0.00021
Al2 0.00062 -0.00113 -0.00069
Al3 0.00108 0.00019 0.00070
Al4 -0.00130 -0.00088 0.00359
Al5 -0.00101 0.00029 -0.00198
Al6 -0.00029 -0.00085 -0.00001
Ti1 -0.00144 -0.00081 0.00214
Ti2 0.00008 -0.00258 0.00097
Ti3 -0.00039 -0.00079 -0.00222
Ti4 -0.00067 -0.00050 -0.00037
Ti5 -0.00029 0.00232 0.00163
Ti6 -0.03948 -0.07023 -0.07302
Cl1 -0.00012 0.00033 -0.00122
Cl2 -0.00060 0.00155 -0.00118
Cl3 0.00037 0.00000 -0.00095
Cl4 0.00102 0.00044 0.00098
Cl5 0.00012 -0.00001 -0.00141
Cl6 0.00078 -0.00048 0.00183
Cl7 0.00157 -0.00010 0.00028
Cl8 0.00110 -0.00132 0.00045
Cl9 -0.00073 0.00026 0.00153
Cl10 -0.00014 -0.00182 -0.00100
Cl11 -0.00039 -0.00026 0.00067
Cl12 0.00402 -0.00077 -0.00131
Cl13 -0.00148 -0.00037 -0.00176
Cl14 0.00032 0.00287 -0.00230
Cl15 -0.00039 0.00086 0.00062
Cl16 -0.00027 0.00069 -0.00047
Cl17 0.00034 -0.00010 0.00153
Cl18 -0.00114 -0.00001 0.00009
Cl19 -0.00025 0.00069 -0.00041
Cl20 -0.00050 0.00150 -0.00005
Cl21 0.00034 0.00041 0.00023
Cl22 -0.00251 -0.00222 -0.00530
Cl23 0.00051 0.00079 0.00052
Cl24 0.00150 0.00063 0.00005
Cl25 -0.00408 -0.00184 -0.00664
Cl26 -0.00039 0.00090 -0.00031
Cl27 0.04240 0.07622 0.07853
Cl28 -0.00082 -0.00077 -0.00173
Cl29 0.00442 -0.00522 -0.00256
Cl30 0.00099 -0.00153 -0.00018
Cl31 0.00000 0.00101 0.00039
Cl32 0.00034 -0.00138 -0.00050
Cl33 -0.00773 0.00096 0.00823
Cl34 0.00105 0.00040 0.00050
Cl35 0.00202 0.00153 -0.00173
Cl36 0.00004 0.00140 -0.00021
Br1 -0.00036 0.00004 0.00002
Br2 -0.00114 0.00085 0.00189
Br3 -0.00024 -0.00036 -0.00012
Br4 0.00304 -0.00030 0.00368
Br5 0.00100 0.00036 -0.00070
Br6 -0.00035 0.00026 -0.00110
Br7 -0.00068 -0.00078 0.00079
Br8 0.00079 -0.00117 -0.00063

Cl28 moved by 0.01500 0.00000 0.00000; energy -82653.077037
Na1 0.00005 -0.00122 -0.00036
Na2 0.00342 -0.00177 -0.00020
Al1 -0.00022 0.00007 -0.00007
Al2 0.00354 -0.00361 0.00346
Al3 -0.00123 -0.00118 -0.00130
Al4 0.06234 0.04711 0.06291
Al5 0.00061 0.00029 -0.00232
Al6 -0.00119 -0.00117 -0.00055
Ti1 -0.00128 -0.00081 0.00123
Ti2 0.00048 -0.00025 -0.00114
Ti3 -0.00006 -0.00243 -0.00174
Ti4 -0.00121 -0.00100 -0.00016
Ti5 0.00009 0.00148 0.00036
Ti6 -0.00028 0.00018 0.00234
Cl1 -0.00215 0.00014 -0.00105
Cl2 -0.00027 0.00150 -0.00088
Cl3 0.00050 -0.00002 -0.00076
Cl4 0.00088 -0.00030 0.00221
Cl5 0.00252 0.00059 0.00002
Cl6 0.00060 -0.00036 0.00178
Cl7 0.00135 0.00030 -0.00038
Cl8 0.00176 -0.00162 0.00087
Cl9 -0.00054 0.00072 0.00178
Cl10 -0.00015 -0.00154 -0.00098
Cl11 -0.00096 0.00021 0.00094
Cl12 0.00169 -0.00044 -0.00053
Cl13 -0.00167 -0.00007 -0.00196
Cl14 0.00010 0.00105 0.00071
Cl15 -0.00035 0.00082 0.00062
Cl16 -0.00033 0.00058 -0.00112
Cl17 0.00000 0.00040 0.00157
Cl18 0.00090 -0.00052 -0.00033
Cl19 -0.00141 0.00112 -0.00024
Cl20 -0.00045 0.00163 -0.00024
Cl21 0.00050 0.00068 0.00077
Cl22 -0.00289 -0.00055 -0.00372
Cl23 0.00065 0.00101 0.00067
Cl24 0.00989 0.01060 -0.00222
Cl25 -0.00066 0.00042 -0.00109
Cl26 0.00132 0.00191 0.00050
Cl27 0.00010 0.00022 -0.00087
Cl28 -0.08223 -0.05448 -0.07014
Cl29 0.00135 -0.00112 -0.00219
Cl30 0.00131 -0.00143 -0.00023
Cl31 0.00502 0.00210 0.00983
Cl32 0.00046 -0.00094 -0.00046
Cl33 -0.00203 0.00096 -0.00139
Cl34 0.00077 0.00056 0.00079
Cl35 -0.00389 -0.00035 -0.00046
Cl36 0.00030 0.00216 -0.00052
Br1 0.00015 -0.00032 0.00030
Br2 -0.00136 0.00088 0.00173
Br3 0.00028 -0.00120 0.00139
Br4 0.00331 -0.00010 0.00351
Br5 0.00111 0.00068 -0.00069
Br6 -0.00055 0.00025 -0.00111
Br7 -0.00056 -0.00092 0.00111
Br8 0.00052 -0.00088 -0.00008

Cl28 moved by -0.01500 0.00000 0.00000; energy -82653.077070
Na1 0.00018 0.00002 -0.00056
Na2 -0.00297 0.00333 -0.00026
Al1 -0.00070 0.00069 -0.00039
Al2 -0.00251 0.00203 -0.00707
Al3 0.00311 0.00118 0.00061
Al4 -0.06330 -0.04559 -0.05448
Al5 -0.00276 -0.00042 -0.00262
Al6 0.00049 -0.00035 -0.00121
Ti1 -0.00088 -0.00041 0.00204
Ti2 0.00142 -0.00176 0.00090
Ti3 -0.00012 -0.00194 -0.00186
Ti4 -0.00071 -0.00128 0.00094
Ti5 0.00022 0.00188 0.00066
Ti6 0.00217 -0.00052 0.00001
Cl1 0.00198 0.00029 -0.00082
Cl2 -0.00029 0.00155 -0.00119
Cl3 0.00015 0.00013 -0.00047
Cl4 0.00108 -0.00053 0.00153
Cl5 -0.00225 -0.00032 -0.00214
Cl6 0.00092 -0.00055 0.00208
Cl7 0.00142 0.00013 -0.00010
Cl8 0.00072 -0.00162 0.00097
Cl9 -0.00063 0.00059 0.00169
Cl10 -0.00005 -0.00181 -0.00087
Cl11 -0.00075 -0.00004 0.00084
Cl12 0.00135 -0.00047 -0.00061
Cl13 -0.00146 -0.00033 -0.00183
Cl14 0.00041 0.00185 0.00069
Cl15 -0.00024 0.00065 0.00027
Cl16 -0.00026 0.00088 0.00092
Cl17 0.00031 0.00018 0.00168
Cl18 -0.00282 0.00081 0.00069
Cl19 0.00090 0.00040 -0.00029
Cl20 -0.00074 0.00195 -0.00091
Cl21 0.00000 0.00039 0.00045
Cl22 -0.00282 -0.00064 -0.00390
Cl23 0.00037 0.00048 0.00067
Cl24 -0.00694 -0.00968 0.00345
Cl25 -0.00110 0.00026 0.00034
Cl26 -0.00206 0.00000 -0.00016
Cl27 0.00027 0.00059 -0.00068
Cl28 0.07938 0.05022 0.06468
Cl29 -0.00056 -0.00048 0.00015
Cl30 0.00097 -0.00145 -0.00026
Cl31 -0.00480 -0.00066 -0.00863
Cl32 0.00038 -0.00121 -0.00050
Cl33 -0.00355 0.00023 -0.00070
Cl34 0.00126 0.00054 0.00068
Cl35 0.00454 0.00133 0.00130
Cl36 -0.00021 0.00046 0.00040
Br1 0.00007 -0.00057 0.00019
Br2 -0.00203 0.00082 0.00172
Br3 -0.00032 -0.00015 -0.00061
Br4 0.00321 -0.00017 0.00358
Br5 0.00112 0.00076 -0.00071
Br6 -0.00066 0.00025 -0.00113
Br7 -0.00057 -0.00094 0.00105
Br8 0.00059 -0.00100 -0.00029

Cl28 moved by -0.00052 0.01499 0.00000; energy -82653.076984
Na1 -0.00018 -0.00157 -0.00039
Na2 -0.00387 0.01018 0.00161
Al1 -0.00020 -0.00165 -0.00019
Al2 -0.00071 -0.00154 0.00155
Al3 0.00103 0.00079 -0.00120
Al4 0.04602 0.06210 0.06118
Al5 0.00032 -0.00159 -0.00297
Al6 -0.00083 -0.00173 -0.00006
Ti1 -0.00134 0.00001 0.00095
Ti2 0.00053 0.00015 -0.00100
Ti3 0.00050 -0.00333 -0.00188
Ti4 -0.00094 -0.00144 0.00020
Ti5 0.00016 0.00116 0.00036
Ti6 0.00047 0.00225 0.00082
Cl1 0.00063 0.00342 -0.00345
Cl2 -0.00005 0.00116 -0.00042
Cl3 0.00039 0.00009 -0.00086
Cl4 0.00090 -0.00034 0.00212
Cl5 0.00042 -0.00089 -0.00106
Cl6 0.00078 0.00000 0.00154
Cl7 0.00130 0.00048 -0.00065
Cl8 0.00122 -0.00118 0.00053
Cl9 -0.00042 0.00095 0.00193
Cl10 0.00004 -0.00101 -0.00075
Cl11 -0.00148 0.00074 0.00109
Cl12 0.00169 -0.00047 -0.00055
Cl13 -0.00179 0.00041 -0.00213
Cl14 0.00004 0.00080 0.00068
Cl15 -0.00035 0.00082 0.00063
Cl16 0.00002 0.00027 -0.00096
Cl17 -0.00017 0.00137 0.00169
Cl18 -0.00208 0.00048 0.00050
Cl19 -0.00104 0.00475 0.00206
Cl20 -0.00060 0.00180 -0.00058
Cl21 0.00004 0.00062 0.00096
Cl22 -0.00291 -0.00051 -0.00365
Cl23 0.00066 0.00138 0.00062
Cl24 0.00838 0.00446 -0.00053
Cl25 -0.00094 -0.00014 0.00034
Cl26 0.00070 0.00155 0.00038
Cl27 -0.00016 -0.00012 -0.00095
Cl28 -0.05114 -0.09128 -0.07136
Cl29 0.00151 -0.00187 -0.00184
Cl30 0.00114 -0.00143 -0.00023
Cl31 -0.00103 -0.00254 -0.00149
Cl32 0.00052 -0.00075 -0.00044
Cl33 -0.00285 0.00048 -0.00097
Cl34 0.00072 0.00094 0.00110
Cl35 0.00167 0.01193 0.01224
Cl36 0.00054 0.00184 -0.00029
Br1 0.00003 -0.00071 0.00023
Br2 -0.00136 0.00087 0.00172
Br3 0.00038 -0.00140 0.00105
Br4 0.00321 -0.00015 0.00357
Br5 0.00118 0.00088 -0.00068
Br6 -0.00062 0.00025 -0.00111
Br7 -0.00062 -0.00085 0.00101
Br8 0.00050 -0.00090 -0.00007

Cl28 moved by 0.00052 -0.01499 0.00000; energy -82653.077014
Na1 0.00042 0.00037 -0.00052
Na2 0.00411 -0.00849 -0.00202
Al1 -0.00073 0.00242 -0.00026
Al2 0.00171 -0.00001 -0.00521
Al3 0.00084 -0.00084 0.00052
Al4 -0.04617 -0.06219 -0.05325
Al5 -0.00251 0.00147 -0.00194
Al6 0.00013 0.00023 -0.00171
Ti1 -0.00082 -0.00122 0.00232
Ti2 0.00137 -0.00215 0.00076
Ti3 -0.00067 -0.00105 -0.00172
Ti4 -0.00098 -0.00085 0.00059
Ti5 0.00015 0.00221 0.00066
Ti6 0.00145 -0.00259 0.00155
Cl1 -0.00080 -0.00289 0.00151
Cl2 -0.00051 0.00189 -0.00163
Cl3 0.00026 0.00002 -0.00037
Cl4 0.00107 -0.00049 0.00161
Cl5 -0.00007 0.00120 -0.00103
Cl6 0.00075 -0.00091 0.00232
Cl7 0.00147 -0.00006 0.00017
Cl8 0.00126 -0.00207 0.00132
Cl9 -0.00075 0.00036 0.00155
Cl10 -0.00024 -0.00235 -0.00110
Cl11 -0.00024 -0.00056 0.00069
Cl12 0.00135 -0.00044 -0.00059
Cl13 -0.00134 -0.00081 -0.00165
Cl14 0.00047 0.00210 0.00073
Cl15 -0.00024 0.00065 0.00027
Cl16 -0.00060 0.00118 0.00077
Cl17 0.00050 -0.00082 0.00156
Cl18 0.00013 -0.00016 -0.00011
Cl19 0.00054 -0.00341 -0.00271
Cl20 -0.00058 0.00178 -0.00057
Cl21 0.00047 0.00046 0.00027
Cl22 -0.00280 -0.00068 -0.00398
Cl23 0.00035 0.00011 0.00072
Cl24 -0.00551 -0.00375 0.00179
Cl25 -0.00082 0.00084 -0.00112
Cl26 -0.00141 0.00039 -0.00004
Cl27 0.00053 0.00092 -0.00062
Cl28 0.04780 0.08841 0.06633
Cl29 -0.00073 0.00028 -0.00021
Cl30 0.00115 -0.00145 -0.00026
Cl31 0.00116 0.00395 0.00249
Cl32 0.00032 -0.00140 -0.00052
Cl33 -0.00273 0.00071 -0.00112
Cl34 0.00132 0.00014 0.00036
Cl35 -0.00099 -0.01061 -0.01104
Cl36 -0.00045 0.00077 0.00017
Br1 0.00019 -0.00018 0.00026
Br2 -0.00204 0.00083 0.00173
Br3 -0.00042 0.00004 -0.00026
Br4 0.00331 -0.00011 0.00352
Br5 0.00106 0.00056 -0.00072
Br6 -0.00060 0.00025 -0.00113
Br7 -0.00051 -0.00101 0.00115
Br8 0.00060 -0.00098 -0.00031

Cl28 moved by -0.00124 -0.00163 0.01486; energy -82653.077076
Na1 0.00004 -0.00115 -0.00004
Na2 0.00004 0.00205 0.00215
Al1 -0.00061 0.00004 0.00074
Al2 0.00301 0.00059 -0.00134
Al3 0.00085 -0.00070 -0.00043
Al4 0.04666 0.04605 0.07198
Al5 -0.00019 -0.00130 -0.00231
Al6 -0.00020 -0.00079 -0.00034
Ti1 -0.00121 -0.00071 0.00027
Ti2 0.00038 0.00012 -0.00233
Ti3 0.00046 -0.00271 -0.00174
Ti4 -0.00107 -0.00101 -0.00082
Ti5 0.00006 0.00144 -0.00029
Ti6 0.00222 -0.00135 0.00048
Cl1 -0.00087 -0.00260 0.00010
Cl2 -0.00009 0.00123 -0.00041
Cl3 0.00038 -0.00006 -0.00072
Cl4 0.00067 -0.00005 0.00294
Cl5 0.00118 0.00020 -0.00070
Cl6 0.00080 -0.00007 0.00139
Cl7 0.00129 0.00039 -0.00063
Cl8 0.00112 -0.00157 0.00049
Cl9 -0.00053 0.00073 0.00180
Cl10 -0.00017 -0.00160 -0.00124
Cl11 -0.00128 0.00049 0.00103
Cl12 0.00161 -0.00044 -0.00047
Cl13 -0.00163 0.00004 -0.00218
Cl14 0.00002 0.00085 0.00076
Cl15 -0.00048 0.00098 0.00096
Cl16 -0.00050 0.00061 -0.00010
Cl17 0.00016 0.00021 0.00138
Cl18 -0.00181 0.00070 0.00039
Cl19 -0.00088 0.00292 0.00055
Cl20 -0.00039 0.00149 0.00000
Cl21 0.00007 0.00075 0.00085
Cl22 -0.00302 -0.00039 -0.00339
Cl23 0.00048 0.00081 0.00058
Cl24 -0.00088 -0.00085 -0.00243
Cl25 -0.00099 0.00041 -0.00085
Cl26 -0.00007 0.00132 -0.00021
Cl27 0.00035 0.00073 -0.00036
Cl28 -0.05638 -0.05815 -0.08844
Cl29 -0.00165 -0.00071 0.00178
Cl30 0.00124 -0.00145 -0.00019
Cl31 0.00861 0.00213 0.00700
Cl32 0.00047 -0.00093 -0.00043
Cl33 -0.00284 0.00052 -0.00085
Cl34 0.00082 0.00082 0.00097
Cl35 0.00127 0.01091 0.00356
Cl36 -0.00028 0.00119 -0.00019
Br1 0.00015 -0.00036 0.00032
Br2 -0.00119 0.00089 0.00173
Br3 0.00106 -0.00170 0.00565
Br4 0.00321 -0.00018 0.00357
Br5 0.00112 0.00069 -0.00068
Br6 -0.00051 0.00025 -0.00110
Br7 -0.00045 -0.00104 0.00140
Br8 0.00036 -0.00068 0.00032

Cl28 moved by 0.00124 0.00163 -0.01486; energy -82653.077115
Na1 0.00020 -0.00005 -0.00088
Na2 0.00064 -0.00082 -0.00263
Al1 -0.00030 0.00071 -0.00121
Al2 -0.00205 -0.00218 -0.00233
Al3 0.00101 0.00069 -0.00028
Al4 -0.04661 -0.04472 -0.06519
Al5 -0.00199 0.00118 -0.00262
Al6 -0.00049 -0.00072 -0.00144
Ti1 -0.00095 -0.00051 0.00300
Ti2 0.00153 -0.00214 0.00211
Ti3 -0.00063 -0.00167 -0.00185
Ti4 -0.00084 -0.00127 0.00161
Ti5 0.00025 0.00193 0.00131
Ti6 -0.00032 0.00100 0.00191
Cl1 0.00071 0.00310 -0.00200
Cl2 -0.00047 0.00182 -0.00165
Cl3 0.00027 0.00017 -0.00051
Cl4 0.00130 -0.00079 0.00078
Cl5 -0.00087 0.00008 -0.00139
Cl6 0.00073 -0.00084 0.00247
Cl7 0.00149 0.00004 0.00014
Cl8 0.00135 -0.00168 0.00136
Cl9 -0.00064 0.00058 0.00167
Cl10 -0.00004 -0.00175 -0.00061
Cl11 -0.00043 -0.00031 0.00075
Cl12 0.00143 -0.00047 -0.00067
Cl13 -0.00151 -0.00044 -0.00160
Cl14 0.00050 0.00207 0.00065
Cl15 -0.00011 0.00049 -0.00007
Cl16 -0.00008 0.00085 -0.00009
Cl17 0.00015 0.00037 0.00187
Cl18 -0.00014 -0.00039 0.00001
Cl19 0.00037 -0.00146 -0.00110
Cl20 -0.00080 0.00209 -0.00115
Cl21 0.00043 0.00033 0.00038
Cl22 -0.00269 -0.00080 -0.00424
Cl23 0.00053 0.00067 0.00076
Cl24 0.00361 0.00151 0.00371
Cl25 -0.00076 0.00028 0.00008
Cl26 -0.00061 0.00063 0.00057
Cl27 0.00002 0.00008 -0.00120
Cl28 0.05242 0.05443 0.08474
Cl29 0.00239 -0.00092 -0.00373
Cl30 0.00105 -0.00143 -0.00031
Cl31 -0.00826 -0.00069 -0.00584
Cl32 0.00037 -0.00121 -0.00053
Cl33 -0.00273 0.00068 -0.00125
Cl34 0.00121 0.00027 0.00050
Cl35 -0.00059 -0.00971 -0.00266
Cl36 0.00038 0.00142 0.00008
Br1 0.00008 -0.00052 0.00017
Br2 -0.00221 0.00081 0.00172
Br3 -0.00114 0.00035 -0.00510
Br4 0.00332 -0.00009 0.00351
Br5 0.00111 0.00075 -0.00072
Br6 -0.00070 0.00025 -0.00114
Br7 -0.00068 -0.00082 0.00076
Br8 0.00075 -0.00119 -0.00070

Cl29 moved by 0.01500 0.00000 0.00000; energy -82653.076706
Na1 0.00046 -0.00012 0.00020
Na2 0.00169 0.00053 -0.00099
Al1 -0.00167 0.00208 0.00050
Al2 0.00028 -0.00083 -0.00159
Al3 0.00084 -0.00100 0.00040
Al4 -0.00426 -0.00363 0.00454
Al5 -0.00134 -0.00006 -0.00180
Al6 -0.00063 -0.00021 -0.00119
Ti1 -0.00207 -0.00048 0.00209
Ti2 0.00173 -0.00242 0.00019
Ti3 0.00060 0.00003 -0.00166
Ti4 -0.00180 -0.00091 -0.00062
Ti5 0.00007 0.00220 0.00108
Ti6 0.12230 -0.09847 -0.03671
Cl1 0.00000 0.00030 -0.00107
Cl2 -0.00040 0.00138 -0.00101
Cl3 0.00037 -0.00004 -0.00064
Cl4 0.00050 0.00029 0.00196
Cl5 0.00020 0.00070 -0.00085
Cl6 0.00107 -0.00038 0.00149
Cl7 0.00136 -0.00013 0.00000
Cl8 0.00139 -0.00198 0.00134
Cl9 -0.00105 -0.00030 0.00105
Cl10 -0.00021 -0.00227 -0.00141
Cl11 -0.00048 -0.00045 0.00078
Cl12 0.00234 -0.00057 -0.00065
Cl13 -0.00118 -0.00068 -0.00172
Cl14 0.00043 0.00213 0.00049
Cl15 -0.00036 0.00091 0.00063
Cl16 -0.00025 0.00071 -0.00022
Cl17 0.00181 -0.00282 0.00019
Cl18 -0.00092 0.00029 0.00008
Cl19 -0.00010 0.00073 -0.00049
Cl20 0.00017 0.00125 0.00045
Cl21 0.00030 0.00061 0.00041
Cl22 -0.00263 -0.00093 -0.00425
Cl23 0.00048 0.00038 0.00064
Cl24 0.00170 0.00067 0.00039
Cl25 0.00213 -0.00444 0.00780
Cl26 -0.00044 0.00149 -0.00004
Cl27 -0.01005 -0.00439 -0.00622
Cl28 0.00006 0.00030 -0.00323
Cl29 -0.12701 0.10728 0.04166
Cl30 0.00172 -0.00130 -0.00027
Cl31 0.00463 0.00177 -0.00012
Cl32 0.00035 -0.00134 -0.00048
Cl33 0.00546 0.00192 -0.00602
Cl34 0.00110 0.00044 0.00049
Cl35 0.00017 0.00196 0.00037
Cl36 0.00016 0.00129 -0.00006
Br1 0.00001 -0.00028 -0.00007
Br2 -0.00218 0.00087 0.00160
Br3 -0.00020 -0.00045 0.00004
Br4 0.00273 -0.00048 0.00384
Br5 0.00109 0.00059 -0.00070
Br6 -0.00058 0.00024 -0.00111
Br7 -0.00062 -0.00087 0.00093
Br8 0.00068 -0.00112 -0.00051

Cl29 moved by -0.01500 0.00000 0.00000; energy -82653.076675
Na1 -0.00021 -0.00109 -0.00112
Na2 -0.00103 0.00075 0.00054
Al1 0.00073 -0.00132 -0.00095
Al2 0.00071 -0.00076 -0.00203
Al3 0.00100 0.00100 -0.00114
Al4 0.00216 0.00289 0.00127
Al5 -0.00082 -0.00007 -0.00312
Al6 -0.00008 -0.00131 -0.00058
Ti1 -0.00010 -0.00075 0.00117
Ti2 0.00015 0.00044 -0.00041
Ti3 -0.00077 -0.00445 -0.00193
Ti4 -0.00012 -0.00136 0.00138
Ti5 0.00024 0.00116 -0.00007
Ti6 -0.12437 0.10366 0.04123
Cl1 -0.00016 0.00015 -0.00082
Cl2 -0.00016 0.00167 -0.00105
Cl3 0.00029 0.00015 -0.00059
Cl4 0.00148 -0.00113 0.00173
Cl5 0.00013 -0.00044 -0.00124
Cl6 0.00047 -0.00052 0.00236
Cl7 0.00141 0.00056 -0.00050
Cl8 0.00108 -0.00126 0.00051
Cl9 -0.00011 0.00162 0.00242
Cl10 0.00001 -0.00109 -0.00045
Cl11 -0.00124 0.00063 0.00101
Cl12 0.00070 -0.00034 -0.00049
Cl13 -0.00195 0.00028 -0.00207
Cl14 0.00008 0.00077 0.00091
Cl15 -0.00023 0.00057 0.00027
Cl16 -0.00033 0.00074 0.00003
Cl17 -0.00148 0.00334 0.00303
Cl18 -0.00104 0.00003 0.00031
Cl19 -0.00043 0.00076 -0.00005
Cl20 -0.00133 0.00231 -0.00156
Cl21 0.00020 0.00047 0.00084
Cl22 -0.00308 -0.00025 -0.00337
Cl23 0.00053 0.00111 0.00070
Cl24 0.00109 0.00005 0.00084
Cl25 -0.00390 0.00516 -0.00863
Cl26 -0.00024 0.00045 0.00041
Cl27 0.01060 0.00520 0.00472
Cl28 -0.00185 -0.00201 0.00043
Cl29 0.13158 -0.11448 -0.04587
Cl30 0.00058 -0.00157 -0.00022
Cl31 -0.00426 -0.00031 0.00116
Cl32 0.00049 -0.00080 -0.00048
Cl33 -0.01119 -0.00066 0.00401
Cl34 0.00092 0.00065 0.00098
Cl35 0.00049 -0.00084 0.00056
Cl36 -0.00007 0.00133 -0.00006
Br1 0.00021 -0.00061 0.00056
Br2 -0.00121 0.00083 0.00184
Br3 0.00016 -0.00091 0.00073
Br4 0.00380 0.00022 0.00324
Br5 0.00114 0.00084 -0.00070
Br6 -0.00064 0.00026 -0.00113
Br7 -0.00051 -0.00099 0.00123
Br8 0.00043 -0.00075 0.00015

Cl29 moved by -0.00052 0.01499 0.00000; energy -82653.076651
Na1 -0.00005 -0.00122 -0.00113
Na2 -0.00069 0.00071 0.00096
Al1 0.00053 -0.00133 -0.00087
Al2 0.00057 -0.00085 -0.00173
Al3 0.00078 0.00152 -0.00165
Al4 0.00012 0.00367 0.00240
Al5 -0.00091 -0.00011 -0.00313
Al6 -0.00014 -0.00144 -0.00047
Ti1 -0.00019 -0.00057 0.00102
Ti2 0.00010 0.00070 -0.00010
Ti3 -0.00060 -0.00491 -0.00203
Ti4 -0.00016 -0.00149 0.00152
Ti5 0.00029 0.00104 -0.00009
Ti6 -0.10673 0.12285 0.04150
Cl1 -0.00011 0.00018 -0.00094
Cl2 -0.00011 0.00159 -0.00095
Cl3 0.00029 0.00015 -0.00062
Cl4 0.00162 -0.00129 0.00096
Cl5 0.00011 -0.00063 -0.00121
Cl6 0.00051 -0.00050 0.00232
Cl7 0.00123 0.00042 -0.00069
Cl8 0.00106 -0.00120 0.00045
Cl9 0.00003 0.00242 0.00230
Cl10 0.00003 -0.00103 -0.00044
Cl11 -0.00143 0.00078 0.00107
Cl12 0.00066 -0.00038 -0.00050
Cl13 -0.00194 0.00034 -0.00208
Cl14 0.00004 0.00065 0.00091
Cl15 -0.00022 0.00056 0.00024
Cl16 -0.00030 0.00071 -0.00007
Cl17 -0.00255 0.00459 0.00379
Cl18 -0.00089 0.00003 0.00036
Cl19 -0.00040 0.00076 -0.00008
Cl20 -0.00119 0.00231 -0.00159
Cl21 0.00019 0.00046 0.00104
Cl22 -0.00310 -0.00022 -0.00333
Cl23 0.00055 0.00120 0.00069
Cl24 0.00126 0.00007 0.00066
Cl25 -0.00461 0.00484 -0.00809
Cl26 0.00019 0.00034 0.00144
Cl27 0.00115 0.00834 0.00482
Cl28 -0.00125 -0.00199 -0.00134
Cl29 0.11856 -0.13022 -0.04500
Cl30 0.00057 -0.00162 -0.00017
Cl31 -0.00074 -0.00014 0.00067
Cl32 0.00051 -0.00075 -0.00048
Cl33 -0.00823 -0.01055 0.00345
Cl34 0.00093 0.00067 0.00099
Cl35 0.00142 0.00022 -0.00031
Cl36 -0.00001 0.00138 -0.00008
Br1 0.00003 -0.00073 0.00034
Br2 -0.00118 0.00084 0.00185
Br3 0.00011 -0.00085 0.00062
Br4 0.00384 0.00024 0.00321
Br5 0.00117 0.00091 -0.00070
Br6 -0.00067 0.00026 -0.00113
Br7 -0.00052 -0.00098 0.00120
Br8 0.00041 -0.00074 0.00017

Cl29 moved by 0.00052 -0.01499 0.00000; energy -82653.076695
Na1 0.00029 0.00001 0.00023
Na2 0.00135 0.00058 -0.00141
Al1 -0.00147 0.00210 0.00043
Al2 0.00041 -0.00073 -0.00191
Al3 0.00107 -0.00155 0.00095
Al4 -0.00211 -0.00432 0.00328
Al5 -0.00124 -0.00002 -0.00179
Al6 -0.00056 -0.00007 -0.00130
Ti1 -0.00197 -0.00063 0.00225
Ti2 0.00178 -0.00269 -0.00014
Ti3 0.00044 0.00057 -0.00154
Ti4 -0.00176 -0.00078 -0.00076
Ti5 0.00002 0.00232 0.00110
Ti6 0.10296 -0.11941 -0.03695
Cl1 -0.00005 0.00027 -0.00094
Cl2 -0.00045 0.00146 -0.00111
Cl3 0.00036 -0.00004 -0.00061
Cl4 0.00035 0.00046 0.00275
Cl5 0.00023 0.00091 -0.00088
Cl6 0.00103 -0.00041 0.00152
Cl7 0.00154 0.00000 0.00020
Cl8 0.00142 -0.00205 0.00139
Cl9 -0.00121 -0.00117 0.00118
Cl10 -0.00024 -0.00233 -0.00142
Cl11 -0.00027 -0.00061 0.00070
Cl12 0.00237 -0.00053 -0.00064
Cl13 -0.00119 -0.00075 -0.00171
Cl14 0.00047 0.00225 0.00049
Cl15 -0.00038 0.00092 0.00066
Cl16 -0.00028 0.00075 -0.00012
Cl17 0.00297 -0.00416 -0.00063
Cl18 -0.00108 0.00029 0.00003
Cl19 -0.00012 0.00074 -0.00047
Cl20 0.00001 0.00127 0.00045
Cl21 0.00031 0.00063 0.00020
Cl22 -0.00261 -0.00096 -0.00429
Cl23 0.00046 0.00029 0.00064
Cl24 0.00152 0.00064 0.00059
Cl25 0.00281 -0.00411 0.00726
Cl26 -0.00087 0.00162 -0.00110
Cl27 -0.00084 -0.00739 -0.00628
Cl28 -0.00055 0.00027 -0.00139
Cl29 -0.11211 0.12499 0.04081
Cl30 0.00172 -0.00125 -0.00032
Cl31 0.00091 0.00156 0.00042
Cl32 0.00033 -0.00140 -0.00048
Cl33 0.00264 0.01155 -0.00550
Cl34 0.00109 0.00043 0.00048
Cl35 -0.00075 0.00089 0.00125
Cl36 0.00011 0.00123 -0.00004
Br1 0.00019 -0.00017 0.00014
Br2 -0.00221 0.00086 0.00160
Br3 -0.00016 -0.00051 0.00015
Br4 0.00267 -0.00052 0.00388
Br5 0.00106 0.00052 -0.00070
Br6 -0.00055 0.00024 -0.00111
Br7 -0.00060 -0.00088 0.00096
Br8 0.00069 -0.00114 -0.00054

Cl29 moved by -0.00124 -0.00163 0.01486; energy -82653.077411
Na1 0.00010 -0.00085 -0.00067
Na2 -0.00020 0.00090 -0.00030
Al1 -0.00018 -0.00009 -0.00038
Al2 0.00055 -0.00071 -0.00227
Al3 0.00085 0.00064 -0.00124
Al4 0.00078 0.00075 0.00206
Al5 -0.00107 -0.00018 -0.00282
Al6 -0.00025 -0.00096 -0.00101
Ti1 -0.00067 -0.00093 0.00160
Ti2 0.00134 -0.00152 -0.00173
Ti3 -0.00026 -0.00294 -0.00157
Ti4 -0.00053 -0.00127 0.00107
Ti5 0.00025 0.00154 0.00023
Ti6 -0.03659 0.03336 0.03038
Cl1 -0.00011 0.00017 -0.00080
Cl2 -0.00029 0.00167 -0.00120
Cl3 0.00029 0.00012 -0.00050
Cl4 0.00038 -0.00049 0.00640
Cl5 0.00016 -0.00014 -0.00101
Cl6 0.00069 -0.00047 0.00207
Cl7 0.00134 0.00036 -0.00044
Cl8 0.00121 -0.00153 0.00088
Cl9 -0.00050 0.00061 0.00208
Cl10 -0.00005 -0.00149 -0.00077
Cl11 -0.00096 0.00025 0.00091
Cl12 0.00116 -0.00041 -0.00054
Cl13 -0.00169 -0.00004 -0.00197
Cl14 0.00033 0.00159 0.00080
Cl15 -0.00024 0.00062 0.00029
Cl16 -0.00031 0.00077 0.00009
Cl17 -0.00096 0.00224 0.00232
Cl18 -0.00089 0.00015 0.00029
Cl19 -0.00030 0.00075 -0.00018
Cl20 -0.00056 0.00189 -0.00093
Cl21 0.00018 0.00053 0.00095
Cl22 -0.00295 -0.00045 -0.00363
Cl23 0.00052 0.00089 0.00071
Cl24 0.00122 0.00017 0.00086
Cl25 0.00249 -0.00204 -0.00835
Cl26 0.00013 0.00075 0.00131
Cl27 -0.00105 0.00406 0.00089
Cl28 -0.00207 -0.00166 0.00127
Cl29 0.04226 -0.03746 -0.03300
Cl30 0.00085 -0.00148 -0.00026
Cl31 -0.00147 0.00045 0.00062
Cl32 0.00042 -0.00103 -0.00049
Cl33 -0.00664 0.00263 0.00063
Cl34 0.00098 0.00062 0.00088
Cl35 0.00009 -0.00031 0.00076
Cl36 0.00000 0.00131 -0.00001
Br1 -0.00003 -0.00044 0.00020
Br2 -0.00191 0.00082 0.00177
Br3 0.00020 -0.00094 0.00094
Br4 0.00347 0.00000 0.00342
Br5 0.00112 0.00076 -0.00071
Br6 -0.00066 0.00026 -0.00113
Br7 -0.00053 -0.00097 0.00117
Br8 0.00050 -0.00085 -0.00004

Cl29 moved by 0.00124 0.00163 -0.01486; energy -82653.077436
Na1 0.00014 -0.00035 -0.00024
Na2 0.00088 0.00036 -0.00014
Al1 -0.00076 0.00087 -0.00007
Al2 0.00043 -0.00089 -0.00135
Al3 0.00100 -0.00067 0.00056
Al4 -0.00289 -0.00148 0.00370
Al5 -0.00109 0.00006 -0.00209
Al6 -0.00045 -0.00055 -0.00075
Ti1 -0.00150 -0.00027 0.00167
Ti2 0.00056 -0.00049 0.00151
Ti3 0.00008 -0.00144 -0.00204
Ti4 -0.00140 -0.00102 -0.00029
Ti5 0.00006 0.00182 0.00080
Ti6 0.03883 -0.03389 -0.02873
Cl1 -0.00006 0.00028 -0.00109
Cl2 -0.00027 0.00137 -0.00085
Cl3 0.00036 -0.00001 -0.00074
Cl4 0.00158 -0.00037 -0.00253
Cl5 0.00018 0.00042 -0.00108
Cl6 0.00084 -0.00043 0.00177
Cl7 0.00144 0.00006 -0.00004
Cl8 0.00126 -0.00172 0.00096
Cl9 -0.00067 0.00069 0.00141
Cl10 -0.00015 -0.00187 -0.00109
Cl11 -0.00076 -0.00007 0.00087
Cl12 0.00188 -0.00050 -0.00060
Cl13 -0.00144 -0.00036 -0.00182
Cl14 0.00018 0.00131 0.00061
Cl15 -0.00035 0.00086 0.00060
Cl16 -0.00027 0.00068 -0.00029
Cl17 0.00130 -0.00170 0.00092
Cl18 -0.00108 0.00017 0.00010
Cl19 -0.00023 0.00074 -0.00037
Cl20 -0.00062 0.00169 -0.00021
Cl21 0.00033 0.00055 0.00027
Cl22 -0.00276 -0.00074 -0.00400
Cl23 0.00050 0.00060 0.00062
Cl24 0.00157 0.00056 0.00038
Cl25 -0.00430 0.00276 0.00758
Cl26 -0.00083 0.00119 -0.00100
Cl27 0.00134 -0.00324 -0.00249
Cl28 0.00034 -0.00001 -0.00417
Cl29 -0.04169 0.03595 0.03172
Cl30 0.00144 -0.00140 -0.00023
Cl31 0.00171 0.00098 0.00046
Cl32 0.00042 -0.00111 -0.00048
Cl33 0.00104 -0.00135 -0.00275
Cl34 0.00105 0.00047 0.00058
Cl35 0.00057 0.00145 0.00018
Cl36 0.00009 0.00131 -0.00011
Br1 0.00024 -0.00046 0.00029
Br2 -0.00149 0.00088 0.00168
Br3 -0.00025 -0.00042 -0.00018
Br4 0.00305 -0.00027 0.00367
Br5 0.00111 0.00067 -0.00069
Br6 -0.00056 0.00024 -0.00112
Br7 -0.00060 -0.00090 0.00098
Br8 0.00061 -0.00103 -0.00034

Cl30 moved by 0.01500 0.00000 0.00000; energy -82653.075892
Na1 -0.00021 -0.00067 -0.00045
Na2 0.00019 0.00064 -0.00021
Al1 -0.00068 -0.00011 -0.00079
Al2 0.00009 -0.00057 -0.00149
Al3 0.00224 -0.00064 -0.00087
Al4 -0.00164 -0.00001 0.00238
Al5 -0.00165 -0.00003 -0.00160
Al6 0.00006 -0.00072 -0.00094
Ti1 0.00056 -0.00068 0.00190
Ti2 -0.00153 -0.00228 -0.00149
Ti3 -0.00133 -0.00024 0.00038
Ti4 0.21937 0.00143 0.00488
Ti5 -0.00267 0.00298 0.00055
Ti6 -0.00111 -0.00084 0.00242
Cl1 0.00010 0.00020 -0.00095
Cl2 -0.00042 0.00199 -0.00116
Cl3 0.00020 0.00005 -0.00050
Cl4 0.00201 0.00066 0.00222
Cl5 0.00003 0.00024 -0.00097
Cl6 0.00082 -0.00042 0.00182
Cl7 0.00139 0.00041 -0.00088
Cl8 0.00119 -0.00162 0.00089
Cl9 0.00221 -0.00121 -0.00067
Cl10 0.00006 -0.00149 -0.00077
Cl11 -0.00003 -0.00068 0.00054
Cl12 0.00039 -0.00044 -0.00059
Cl13 -0.00152 -0.00007 -0.00166
Cl14 0.00057 0.00214 0.00070
Cl15 0.00365 -0.00584 -0.01156
Cl16 -0.00007 0.00065 -0.00038
Cl17 0.00038 0.00057 0.00190
Cl18 -0.00146 0.00014 0.00007
Cl19 0.00006 0.00073 -0.00033
Cl20 0.00281 -0.00525 0.01110
Cl21 -0.00029 0.00107 0.00120
Cl22 -0.00213 -0.00098 -0.00458
Cl23 0.00042 0.00071 0.00068
Cl24 0.00144 0.00026 0.00070
Cl25 -0.00092 0.00050 -0.00074
Cl26 -0.00047 0.00104 0.00040
Cl27 0.00033 0.00070 -0.00058
Cl28 -0.00072 -0.00086 -0.00127
Cl29 0.00095 -0.00135 -0.00133
Cl30 -0.23436 -0.00347 -0.00492
Cl31 0.00043 0.00041 0.00093
Cl32 0.00133 -0.00164 -0.00005
Cl33 -0.00125 0.00164 -0.00189
Cl34 0.00124 0.00058 0.00025
Cl35 0.00054 0.00044 0.00051
Cl36 -0.00012 0.00118 -0.00011
Br1 -0.00019 -0.00074 0.00022
Br2 -0.00047 0.00198 0.00205
Br3 0.00048 -0.00113 0.00115
Br4 0.00405 -0.00066 0.00304
Br5 0.00439 0.01365 -0.00003
Br6 0.00092 -0.00048 -0.00046
Br7 -0.00026 -0.00120 0.00152
Br8 0.00052 -0.00068 -0.00022

Cl30 moved by -0.01500 0.00000 0.00000; energy -82653.075779
Na1 0.00045 -0.00054 -0.00046
Na2 0.00047 0.00064 -0.00024
Al1 -0.00025 0.00087 0.00034
Al2 0.00090 -0.00102 -0.00214
Al3 -0.00040 0.00064 0.00019
Al4 -0.00043 -0.00068 0.00337
Al5 -0.00051 -0.00009 -0.00332
Al6 -0.00077 -0.00080 -0.00082
Ti1 -0.00273 -0.00054 0.00136
Ti2 0.00350 0.00025 0.00122
Ti3 0.00123 -0.00409 -0.00397
Ti4 -0.23714 -0.00389 -0.00444
Ti5 0.00304 0.00042 0.00046
Ti6 0.00306 0.00050 -0.00008
Cl1 -0.00027 0.00026 -0.00093
Cl2 -0.00014 0.00105 -0.00089
Cl3 0.00045 0.00006 -0.00074
Cl4 -0.00001 -0.00143 0.00154
Cl5 0.00030 0.00003 -0.00113
Cl6 0.00071 -0.00048 0.00203
Cl7 0.00138 0.00002 0.00038
Cl8 0.00128 -0.00162 0.00096
Cl9 -0.00327 0.00247 0.00405
Cl10 -0.00027 -0.00186 -0.00108
Cl11 -0.00168 0.00084 0.00123
Cl12 0.00266 -0.00047 -0.00055
Cl13 -0.00162 -0.00033 -0.00213
Cl14 -0.00006 0.00076 0.00070
Cl15 -0.00424 0.00743 0.01267
Cl16 -0.00051 0.00080 0.00018
Cl17 -0.00006 0.00000 0.00134
Cl18 -0.00050 0.00018 0.00033
Cl19 -0.00059 0.00076 -0.00021
Cl20 -0.00397 0.00897 -0.01247
Cl21 0.00079 0.00000 0.00001
Cl22 -0.00359 -0.00021 -0.00305
Cl23 0.00059 0.00077 0.00066
Cl24 0.00134 0.00045 0.00054
Cl25 -0.00084 0.00019 -0.00003
Cl26 -0.00021 0.00091 -0.00006
Cl27 0.00004 0.00010 -0.00099
Cl28 -0.00106 -0.00086 -0.00150
Cl29 -0.00018 -0.00024 -0.00071
Cl30 0.25226 0.00077 0.00489
Cl31 -0.00022 0.00101 0.00015
Cl32 -0.00046 -0.00055 -0.00089
Cl33 -0.00436 -0.00047 -0.00018
Cl34 0.00079 0.00051 0.00122
Cl35 0.00012 0.00067 0.00043
Cl36 0.00022 0.00144 0.00000
Br1 0.00041 -0.00015 0.00027
Br2 -0.00299 -0.00031 0.00138
Br3 -0.00053 -0.00023 -0.00039
Br4 0.00242 0.00038 0.00408
Br5 -0.00213 -0.01243 -0.00138
Br6 -0.00219 0.00100 -0.00178
Br7 -0.00086 -0.00067 0.00065
Br8 0.00058 -0.00119 -0.00015

Cl30 moved by -0.00052 0.01499 0.00000; energy -82653.077488
Na1 0.00014 -0.00056 -0.00047
Na2 0.00032 0.00059 -0.00020
Al1 -0.00053 0.00049 -0.00029
Al2 0.00050 -0.00092 -0.00188
Al3 0.00091 0.00018 -0.00028
Al4 -0.00102 -0.00043 0.00294
Al5 -0.00111 0.00009 -0.00239
Al6 -0.00037 -0.00089 -0.00091
Ti1 -0.00118 -0.00103 0.00161
Ti2 -0.00004 -0.00026 0.00059
Ti3 0.00028 -0.00172 -0.00185
Ti4 -0.00636 0.01539 -0.00003
Ti5 0.00081 0.00219 0.00041
Ti6 0.00037 -0.00037 0.00147
Cl1 -0.00009 0.00026 -0.00094
Cl2 -0.00029 0.00153 -0.00111
Cl3 0.00031 0.00013 -0.00058
Cl4 0.00133 -0.00036 0.00154
Cl5 0.00015 0.00006 -0.00105
Cl6 0.00077 -0.00047 0.00193
Cl7 0.00142 0.00016 -0.00013
Cl8 0.00123 -0.00159 0.00093
Cl9 -0.00124 0.00066 0.00205
Cl10 -0.00010 -0.00169 -0.00091
Cl11 -0.00099 0.00016 0.00094
Cl12 0.00158 -0.00045 -0.00057
Cl13 -0.00155 -0.00024 -0.00187
Cl14 0.00036 0.00163 0.00067
Cl15 -0.00301 -0.00006 -0.00078
Cl16 -0.00029 0.00076 -0.00006
Cl17 0.00018 0.00023 0.00162
Cl18 -0.00100 0.00010 0.00017
Cl19 -0.00024 0.00071 -0.00028
Cl20 -0.00434 0.00057 0.00062
Cl21 0.00028 0.00050 0.00055
Cl22 -0.00282 -0.00055 -0.00375
Cl23 0.00052 0.00080 0.00067
Cl24 0.00140 0.00038 0.00061
Cl25 -0.00092 0.00042 -0.00055
Cl26 -0.00033 0.00094 0.00015
Cl27 0.00025 0.00053 -0.00067
Cl28 -0.00089 -0.00085 -0.00140
Cl29 0.00051 -0.00097 -0.00106
Cl30 0.00678 -0.02117 -0.00125
Cl31 0.00009 0.00072 0.00052
Cl32 0.00037 -0.00123 -0.00053
Cl33 -0.00229 0.00187 -0.00195
Cl34 0.00101 0.00048 0.00071
Cl35 0.00032 0.00060 0.00046
Cl36 0.00007 0.00136 -0.00004
Br1 0.00026 -0.00029 0.00026
Br2 -0.00033 0.00363 0.00355
Br3 0.00003 -0.00080 0.00050
Br4 0.00282 0.00071 0.00424
Br5 0.00753 -0.00230 -0.00072
Br6 -0.00148 0.00213 -0.00208
Br7 -0.00067 -0.00086 0.00091
Br8 0.00052 -0.00092 -0.00009

Cl30 moved by 0.00052 -0.01499 0.00000; energy -82653.077531
Na1 0.00010 -0.00064 -0.00045
Na2 0.00034 0.00068 -0.00024
Al1 -0.00040 0.00025 -0.00016
Al2 0.00048 -0.00067 -0.00175
Al3 0.00095 -0.00020 -0.00042
Al4 -0.00107 -0.00027 0.00281
Al5 -0.00104 -0.00022 -0.00252
Al6 -0.00033 -0.00063 -0.00085
Ti1 -0.00097 -0.00018 0.00166
Ti2 0.00194 -0.00173 -0.00082
Ti3 -0.00045 -0.00265 -0.00174
Ti4 0.00598 -0.01769 0.00084
Ti5 -0.00050 0.00118 0.00061
Ti6 0.00153 0.00003 0.00089
Cl1 -0.00007 0.00020 -0.00095
Cl2 -0.00027 0.00152 -0.00095
Cl3 0.00034 -0.00002 -0.00065
Cl4 0.00064 -0.00046 0.00220
Cl5 0.00018 0.00022 -0.00104
Cl6 0.00076 -0.00043 0.00192
Cl7 0.00135 0.00027 -0.00037
Cl8 0.00124 -0.00166 0.00092
Cl9 0.00007 0.00064 0.00142
Cl10 -0.00010 -0.00166 -0.00094
Cl11 -0.00073 0.00001 0.00084
Cl12 0.00145 -0.00046 -0.00057
Cl13 -0.00158 -0.00016 -0.00192
Cl14 0.00015 0.00127 0.00074
Cl15 0.00240 0.00148 0.00162
Cl16 -0.00029 0.00069 -0.00014
Cl17 0.00013 0.00035 0.00163
Cl18 -0.00097 0.00021 0.00022
Cl19 -0.00028 0.00078 -0.00027
Cl20 0.00312 0.00295 -0.00172
Cl21 0.00022 0.00058 0.00069
Cl22 -0.00289 -0.00064 -0.00388
Cl23 0.00049 0.00068 0.00067
Cl24 0.00139 0.00034 0.00063
Cl25 -0.00084 0.00027 -0.00022
Cl26 -0.00035 0.00101 0.00019
Cl27 0.00011 0.00027 -0.00088
Cl28 -0.00089 -0.00087 -0.00137
Cl29 0.00028 -0.00064 -0.00098
Cl30 -0.00590 0.01841 0.00067
Cl31 0.00012 0.00069 0.00057
Cl32 0.00047 -0.00092 -0.00043
Cl33 -0.00328 -0.00062 -0.00017
Cl34 0.00102 0.00062 0.00076
Cl35 0.00034 0.00052 0.00047
Cl36 0.00002 0.00125 -0.00008
Br1 -0.00004 -0.00060 0.00024
Br2 -0.00304 -0.00182 -0.00003
Br3 -0.00007 -0.00056 0.00027
Br4 0.00371 -0.00104 0.00281
Br5 -0.00544 0.00373 -0.00068
Br6 0.00028 -0.00172 -0.00011
Br7 -0.00046 -0.00101 0.00125
Br8 0.00059 -0.00095 -0.00029

Cl30 moved by -0.00124 -0.00163 0.01486; energy -82653.077534
Na1 0.00013 -0.00056 -0.00059
Na2 0.00034 0.00063 -0.00031
Al1 -0.00049 0.00046 -0.00052
Al2 0.00051 -0.00081 -0.00195
Al3 0.00099 -0.00019 -0.00076
Al4 -0.00099 -0.00036 0.00274
Al5 -0.00099 -0.00006 -0.00286
Al6 -0.00035 -0.00072 -0.00106
Ti1 -0.00118 -0.00057 0.00186
Ti2 0.00075 -0.00075 0.00024
Ti3 0.00049 -0.00216 -0.00186
Ti4 -0.01444 -0.00330 0.01849
Ti5 -0.00030 0.00112 0.00079
Ti6 0.00153 0.00006 0.00092
Cl1 -0.00009 0.00022 -0.00091
Cl2 -0.00031 0.00157 -0.00111
Cl3 0.00031 0.00006 -0.00055
Cl4 0.00088 -0.00057 0.00173
Cl5 0.00018 0.00021 -0.00099
Cl6 0.00074 -0.00054 0.00210
Cl7 0.00139 0.00017 -0.00017
Cl8 0.00126 -0.00165 0.00102
Cl9 -0.00246 0.00115 0.00248
Cl10 -0.00007 -0.00167 -0.00084
Cl11 -0.00101 0.00021 0.00095
Cl12 0.00159 -0.00045 -0.00058
Cl13 -0.00153 -0.00025 -0.00180
Cl14 0.00030 0.00151 0.00068
Cl15 -0.00580 0.00006 -0.00179
Cl16 -0.00031 0.00074 -0.00005
Cl17 0.00014 0.00028 0.00167
Cl18 -0.00099 0.00016 0.00025
Cl19 -0.00031 0.00074 -0.00022
Cl20 0.00576 0.00383 -0.00451
Cl21 0.00015 0.00070 0.00106
Cl22 -0.00283 -0.00064 -0.00396
Cl23 0.00051 0.00073 0.00071
Cl24 0.00138 0.00034 0.00068
Cl25 -0.00085 0.00028 -0.00022
Cl26 -0.00031 0.00094 0.00038
Cl27 0.00011 0.00028 -0.00089
Cl28 -0.00089 -0.00084 -0.00133
Cl29 0.00031 -0.00066 -0.00100
Cl30 0.01594 -0.00028 -0.01542
Cl31 0.00009 0.00073 0.00055
Cl32 0.00053 -0.00092 -0.00039
Cl33 -0.00324 -0.00037 -0.00031
Cl34 0.00099 0.00062 0.00086
Cl35 0.00030 0.00058 0.00050
Cl36 0.00005 0.00131 -0.00004
Br1 0.00011 -0.00044 0.00027
Br2 -0.00146 0.00217 0.00249
Br3 -0.00009 -0.00069 0.00031
Br4 0.00280 0.00048 0.00398
Br5 0.00045 0.00004 -0.00105
Br6 0.00017 -0.00098 -0.00053
Br7 -0.00053 -0.00094 0.00113
Br8 0.00061 -0.00102 -0.00028

Cl30 moved by 0.00124 0.00163 -0.01486; energy -82653.077538
Na1 0.00010 -0.00065 -0.00032
Na2 0.00032 0.00064 -0.00013
Al1 -0.00043 0.00029 0.00007
Al2 0.00047 -0.00078 -0.00167
Al3 0.00087 0.00018 0.00007
Al4 -0.00110 -0.00033 0.00301
Al5 -0.00117 -0.00007 -0.00205
Al6 -0.00034 -0.00080 -0.00070
Ti1 -0.00097 -0.00065 0.00140
Ti2 0.00115 -0.00126 -0.00050
Ti3 -0.00067 -0.00220 -0.00171
Ti4 0.01397 0.00103 -0.01782
Ti5 0.00060 0.00224 0.00023
Ti6 0.00037 -0.00040 0.00145
Cl1 -0.00007 0.00023 -0.00097
Cl2 -0.00025 0.00148 -0.00095
Cl3 0.00034 0.00005 -0.00068
Cl4 0.00108 -0.00026 0.00202
Cl5 0.00015 0.00006 -0.00110
Cl6 0.00079 -0.00037 0.00175
Cl7 0.00139 0.00026 -0.00032
Cl8 0.00122 -0.00160 0.00083
Cl9 0.00135 0.00013 0.00098
Cl10 -0.00013 -0.00168 -0.00101
Cl11 -0.00070 -0.00003 0.00083
Cl12 0.00144 -0.00046 -0.00056
Cl13 -0.00161 -0.00015 -0.00198
Cl14 0.00022 0.00140 0.00073
Cl15 0.00509 0.00142 0.00262
Cl16 -0.00027 0.00072 -0.00015
Cl17 0.00018 0.00030 0.00158
Cl18 -0.00098 0.00015 0.00014
Cl19 -0.00021 0.00075 -0.00033
Cl20 -0.00705 -0.00024 0.00340
Cl21 0.00035 0.00038 0.00020
Cl22 -0.00288 -0.00054 -0.00367
Cl23 0.00050 0.00076 0.00063
Cl24 0.00141 0.00038 0.00056
Cl25 -0.00091 0.00042 -0.00055
Cl26 -0.00037 0.00101 -0.00004
Cl27 0.00026 0.00053 -0.00067
Cl28 -0.00090 -0.00088 -0.00144
Cl29 0.00048 -0.00095 -0.00104
Cl30 -0.01496 -0.00270 0.01505
Cl31 0.00012 0.00068 0.00054
Cl32 0.00031 -0.00123 -0.00056
Cl33 -0.00233 0.00159 -0.00180
Cl34 0.00104 0.00047 0.00061
Cl35 0.00036 0.00054 0.00043
Cl36 0.00005 0.00131 -0.00008
Br1 0.00011 -0.00045 0.00022
Br2 -0.00193 -0.00045 0.00096
Br3 0.00005 -0.00068 0.00046
Br4 0.00373 -0.00077 0.00310
Br5 0.00179 0.00149 -0.00035
Br6 -0.00137 0.00144 -0.00169
Br7 -0.00060 -0.00092 0.00103
Br8 0.00049 -0.00085 -0.00009

Cl31 moved by 0.01500 0.00000 0.00000; energy -82653.077023
Na1 -0.00001 -0.00064 -0.00040
Na2 -0.00122 0.00104 -0.00066
Al1 -0.00009 0.00090 -0.00007
Al2 0.00197 -0.00098 -0.00128
Al3 0.00041 -0.00034 0.00004
Al4 0.06923 -0.05684 0.07543
Al5 -0.00041 -0.00009 -0.00240
Al6 -0.00050 -0.00064 -0.00110
Ti1 -0.00101 -0.00146 0.00136
Ti2 0.00065 -0.00075 -0.00081
Ti3 -0.00069 -0.00171 -0.00153
Ti4 -0.00143 -0.00050 -0.00079
Ti5 0.00006 0.00173 0.00034
Ti6 -0.00255 0.00131 0.00123
Cl1 -0.00082 0.00005 -0.00064
Cl2 -0.00042 0.00180 -0.00117
Cl3 0.00036 0.00003 -0.00056
Cl4 0.00092 -0.00033 0.00214
Cl5 0.00053 0.00036 -0.00100
Cl6 0.00060 -0.00046 0.00189
Cl7 0.00144 0.00015 -0.00015
Cl8 0.00138 -0.00176 0.00106
Cl9 -0.00063 0.00051 0.00162
Cl10 -0.00020 -0.00188 -0.00101
Cl11 -0.00043 -0.00030 0.00075
Cl12 0.00157 -0.00043 -0.00052
Cl13 -0.00164 -0.00035 -0.00194
Cl14 0.00021 0.00135 0.00073
Cl15 -0.00042 0.00088 0.00075
Cl16 -0.00042 0.00072 -0.00026
Cl17 0.00006 0.00017 0.00151
Cl18 -0.00104 0.00007 0.00015
Cl19 -0.00058 0.00090 -0.00021
Cl20 -0.00016 0.00149 0.00018
Cl21 0.00030 0.00060 0.00062
Cl22 -0.00289 -0.00057 -0.00377
Cl23 0.00053 0.00070 0.00070
Cl24 -0.00066 0.00213 -0.00216
Cl25 0.00260 0.00052 0.00071
Cl26 -0.00008 0.00103 0.00001
Cl27 0.00040 0.00076 -0.00062
Cl28 0.00401 -0.00178 0.00738
Cl29 0.00479 -0.00150 -0.00232
Cl30 0.00147 -0.00144 -0.00023
Cl31 -0.08487 0.06226 -0.08230
Cl32 0.00041 -0.00109 -0.00047
Cl33 0.00034 0.00085 -0.00026
Cl34 0.00093 0.00056 0.00079
Cl35 0.00502 -0.00725 0.00374
Cl36 0.00007 0.00159 -0.00016
Br1 0.00026 -0.00007 0.00024
Br2 -0.00148 0.00086 0.00173
Br3 0.00020 -0.00096 0.00084
Br4 0.00342 -0.00005 0.00344
Br5 0.00104 0.00042 -0.00069
Br6 -0.00053 0.00025 -0.00112
Br7 -0.00052 -0.00098 0.00119
Br8 0.00049 -0.00084 -0.00002

Cl31 moved by -0.01500 0.00000 0.00000; energy -82653.077017
Na1 0.00025 -0.00057 -0.00051
Na2 0.00188 0.00023 0.00022
Al1 -0.00083 -0.00016 -0.00038
Al2 -0.00101 -0.00059 -0.00239
Al3 0.00145 0.00032 -0.00073
Al4 -0.07208 0.05842 -0.07262
Al5 -0.00174 -0.00004 -0.00252
Al6 -0.00019 -0.00087 -0.00066
Ti1 -0.00115 0.00024 0.00191
Ti2 0.00125 -0.00125 0.00056
Ti3 0.00052 -0.00267 -0.00206
Ti4 -0.00048 -0.00178 0.00156
Ti5 0.00025 0.00163 0.00067
Ti6 0.00445 -0.00165 0.00111
Cl1 0.00066 0.00040 -0.00125
Cl2 -0.00014 0.00125 -0.00089
Cl3 0.00029 0.00008 -0.00067
Cl4 0.00104 -0.00051 0.00160
Cl5 -0.00020 -0.00008 -0.00110
Cl6 0.00092 -0.00044 0.00196
Cl7 0.00134 0.00028 -0.00034
Cl8 0.00109 -0.00149 0.00078
Cl9 -0.00053 0.00080 0.00185
Cl10 0.00000 -0.00147 -0.00084
Cl11 -0.00129 0.00048 0.00103
Cl12 0.00146 -0.00048 -0.00062
Cl13 -0.00149 -0.00005 -0.00185
Cl14 0.00030 0.00156 0.00067
Cl15 -0.00018 0.00059 0.00014
Cl16 -0.00016 0.00074 0.00008
Cl17 0.00025 0.00041 0.00173
Cl18 -0.00093 0.00025 0.00024
Cl19 0.00005 0.00060 -0.00033
Cl20 -0.00102 0.00209 -0.00133
Cl21 0.00020 0.00048 0.00061
Cl22 -0.00283 -0.00061 -0.00385
Cl23 0.00048 0.00079 0.00064
Cl24 0.00345 -0.00148 0.00350
Cl25 -0.00421 0.00021 -0.00147
Cl26 -0.00059 0.00091 0.00033
Cl27 -0.00002 0.00006 -0.00093
Cl28 -0.00581 0.00007 -0.01027
Cl29 -0.00411 -0.00015 0.00030
Cl30 0.00082 -0.00144 -0.00026
Cl31 0.08576 -0.06317 0.08632
Cl32 0.00043 -0.00106 -0.00049
Cl33 -0.00583 0.00034 -0.00177
Cl34 0.00110 0.00053 0.00069
Cl35 -0.00436 0.00847 -0.00284
Cl36 0.00002 0.00102 0.00004
Br1 -0.00004 -0.00082 0.00025
Br2 -0.00191 0.00084 0.00172
Br3 -0.00024 -0.00039 -0.00006
Br4 0.00310 -0.00022 0.00365
Br5 0.00119 0.00101 -0.00071
Br6 -0.00068 0.00025 -0.00112
Br7 -0.00061 -0.00089 0.00097
Br8 0.00061 -0.00103 -0.00035

Cl31 moved by -0.00052 0.01499 0.00000; energy -82653.077050
Na1 0.00001 -0.00094 -0.00068
Na2 0.00128 0.00150 0.00057
Al1 -0.00018 -0.00155 -0.00067
Al2 0.00233 -0.00267 0.00200
Al3 0.00125 0.00084 -0.00102
Al4 -0.06288 0.07029 -0.07176
Al5 -0.00115 -0.00038 -0.00301
Al6 -0.00100 -0.00152 -0.00029
Ti1 -0.00135 0.00079 0.00115
Ti2 0.00100 -0.00068 0.00049
Ti3 0.00036 -0.00330 -0.00201
Ti4 -0.00057 -0.00189 0.00164
Ti5 0.00019 0.00140 0.00072
Ti6 0.00240 0.00290 0.00020
Cl1 -0.00054 0.00041 -0.00146
Cl2 -0.00003 0.00106 -0.00036
Cl3 0.00044 0.00010 -0.00084
Cl4 0.00106 -0.00057 0.00150
Cl5 0.00016 -0.00046 -0.00103
Cl6 0.00085 -0.00034 0.00197
Cl7 0.00136 0.00040 -0.00046
Cl8 0.00126 -0.00135 0.00067
Cl9 -0.00043 0.00100 0.00197
Cl10 0.00003 -0.00107 -0.00060
Cl11 -0.00138 0.00064 0.00107
Cl12 0.00164 -0.00049 -0.00062
Cl13 -0.00173 0.00031 -0.00198
Cl14 0.00020 0.00127 0.00064
Cl15 -0.00014 0.00055 0.00009
Cl16 -0.00021 0.00051 -0.00148
Cl17 0.00003 0.00119 0.00192
Cl18 -0.00111 0.00018 0.00029
Cl19 -0.00018 0.00076 -0.00020
Cl20 -0.00087 0.00311 -0.00229
Cl21 0.00020 0.00047 0.00072
Cl22 -0.00283 -0.00060 -0.00385
Cl23 0.00065 0.00119 0.00065
Cl24 0.00105 0.00598 -0.01007
Cl25 -0.00017 -0.00016 0.00053
Cl26 -0.00041 0.00086 0.00052
Cl27 -0.00035 -0.00040 -0.00122
Cl28 0.00035 -0.00403 -0.00046
Cl29 0.00128 -0.00159 -0.00125
Cl30 0.00083 -0.00143 -0.00025
Cl31 0.06697 -0.07979 0.08902
Cl32 0.00047 -0.00091 -0.00049
Cl33 -0.00451 -0.00005 -0.00104
Cl34 0.00098 0.00067 0.00084
Cl35 -0.00900 0.00704 -0.00394
Cl36 0.00046 0.00222 -0.00042
Br1 -0.00012 -0.00108 0.00024
Br2 -0.00172 0.00086 0.00171
Br3 -0.00009 -0.00060 0.00021
Br4 0.00323 -0.00014 0.00356
Br5 0.00125 0.00113 -0.00070
Br6 -0.00065 0.00025 -0.00112
Br7 -0.00063 -0.00085 0.00091
Br8 0.00061 -0.00103 -0.00031

Cl31 moved by 0.00052 -0.01499 0.00000; energy -82653.077034
Na1 0.00023 -0.00026 -0.00023
Na2 -0.00062 -0.00022 -0.00101
Al1 -0.00075 0.00232 0.00023
Al2 -0.00134 0.00109 -0.00564
Al3 0.00060 -0.00087 0.00032
Al4 0.05847 -0.07025 0.07453
Al5 -0.00100 0.00025 -0.00190
Al6 0.00031 0.00001 -0.00147
Ti1 -0.00081 -0.00200 0.00213
Ti2 0.00089 -0.00132 -0.00075
Ti3 -0.00052 -0.00108 -0.00158
Ti4 -0.00136 -0.00038 -0.00089
Ti5 0.00012 0.00197 0.00029
Ti6 -0.00052 -0.00328 0.00220
Cl1 0.00037 0.00004 -0.00043
Cl2 -0.00053 0.00198 -0.00170
Cl3 0.00021 0.00001 -0.00039
Cl4 0.00090 -0.00026 0.00224
Cl5 0.00017 0.00074 -0.00106
Cl6 0.00067 -0.00056 0.00187
Cl7 0.00142 0.00003 -0.00003
Cl8 0.00122 -0.00190 0.00117
Cl9 -0.00074 0.00031 0.00150
Cl10 -0.00023 -0.00229 -0.00125
Cl11 -0.00034 -0.00047 0.00071
Cl12 0.00139 -0.00042 -0.00052
Cl13 -0.00141 -0.00072 -0.00181
Cl14 0.00032 0.00163 0.00077
Cl15 -0.00046 0.00093 0.00081
Cl16 -0.00037 0.00095 0.00129
Cl17 0.00028 -0.00064 0.00132
Cl18 -0.00086 0.00014 0.00010
Cl19 -0.00035 0.00074 -0.00035
Cl20 -0.00031 0.00042 0.00120
Cl21 0.00030 0.00061 0.00051
Cl22 -0.00289 -0.00059 -0.00378
Cl23 0.00036 0.00029 0.00069
Cl24 0.00174 -0.00524 0.01120
Cl25 -0.00160 0.00086 -0.00132
Cl26 -0.00027 0.00110 -0.00018
Cl27 0.00072 0.00122 -0.00033
Cl28 -0.00206 0.00229 -0.00222
Cl29 -0.00049 -0.00001 -0.00080
Cl30 0.00146 -0.00145 -0.00024
Cl31 -0.06436 0.08040 -0.08489
Cl32 0.00037 -0.00124 -0.00048
Cl33 -0.00104 0.00126 -0.00107
Cl34 0.00105 0.00042 0.00063
Cl35 0.00951 -0.00583 0.00481
Cl36 -0.00037 0.00040 0.00030
Br1 0.00034 0.00020 0.00024
Br2 -0.00166 0.00084 0.00174
Br3 0.00004 -0.00076 0.00057
Br4 0.00329 -0.00013 0.00353
Br5 0.00098 0.00030 -0.00070
Br6 -0.00056 0.00025 -0.00112
Br7 -0.00049 -0.00102 0.00125
Br8 0.00050 -0.00084 -0.00006

Cl31 moved by -0.00124 -0.00163 0.01486; energy -82653.076738
Na1 0.00011 -0.00071 -0.00011
Na2 -0.00069 0.00132 0.00032
Al1 -0.00065 0.00103 0.00074
Al2 -0.00203 0.00178 -0.00747
Al3 0.00139 -0.00119 -0.00036
Al4 0.07161 -0.07123 0.10717
Al5 -0.00094 -0.00121 -0.00257
Al6 0.00075 -0.00017 -0.00122
Ti1 -0.00129 -0.00219 0.00004
Ti2 0.00072 -0.00078 -0.00190
Ti3 -0.00027 -0.00181 -0.00121
Ti4 -0.00147 -0.00042 -0.00153
Ti5 0.00009 0.00169 -0.00029
Ti6 -0.00009 -0.00253 0.00252
Cl1 0.00067 -0.00028 -0.00040
Cl2 -0.00031 0.00155 -0.00074
Cl3 0.00017 0.00000 -0.00035
Cl4 0.00076 -0.00011 0.00268
Cl5 0.00031 0.00060 -0.00092
Cl6 0.00081 -0.00026 0.00155
Cl7 0.00134 0.00026 -0.00050
Cl8 0.00098 -0.00181 0.00083
Cl9 -0.00067 0.00043 0.00155
Cl10 -0.00017 -0.00195 -0.00126
Cl11 -0.00063 -0.00015 0.00079
Cl12 0.00173 -0.00041 -0.00045
Cl13 -0.00159 -0.00033 -0.00215
Cl14 0.00021 0.00133 0.00082
Cl15 -0.00058 0.00107 0.00114
Cl16 -0.00040 0.00092 0.00162
Cl17 0.00025 -0.00002 0.00130
Cl18 -0.00103 0.00060 0.00015
Cl19 -0.00036 0.00101 -0.00024
Cl20 -0.00019 0.00027 0.00150
Cl21 0.00010 0.00079 0.00086
Cl22 -0.00301 -0.00042 -0.00346
Cl23 0.00031 0.00043 0.00066
Cl24 0.00194 -0.00994 0.01436
Cl25 -0.00158 0.00071 -0.00164
Cl26 -0.00029 0.00133 -0.00029
Cl27 0.00062 0.00089 -0.00051
Cl28 0.00764 -0.00208 0.00473
Cl29 -0.00072 -0.00056 -0.00085
Cl30 0.00154 -0.00145 -0.00021
Cl31 -0.08102 0.08528 -0.12138
Cl32 0.00041 -0.00109 -0.00043
Cl33 0.00019 0.00092 -0.00027
Cl34 0.00094 0.00076 0.00100
Cl35 0.00213 -0.00071 -0.00169
Cl36 -0.00065 -0.00019 0.00057
Br1 0.00037 0.00040 0.00083
Br2 -0.00152 0.00085 0.00174
Br3 0.00033 -0.00116 0.00119
Br4 0.00338 -0.00009 0.00345
Br5 0.00102 0.00035 -0.00069
Br6 -0.00052 0.00025 -0.00111
Br7 -0.00043 -0.00109 0.00145
Br8 0.00025 -0.00050 0.00059

Cl31 moved by 0.00124 0.00163 -0.01486; energy -82653.076706
Na1 0.00013 -0.00050 -0.00081
Na2 0.00135 -0.00006 -0.00078
Al1 -0.00027 -0.00029 -0.00119
Al2 0.00305 -0.00338 0.00386
Al3 0.00047 0.00117 -0.00036
Al4 -0.07811 0.07441 -0.10474
Al5 -0.00122 0.00107 -0.00237
Al6 -0.00146 -0.00135 -0.00055
Ti1 -0.00087 0.00094 0.00323
Ti2 0.00118 -0.00122 0.00165
Ti3 0.00009 -0.00256 -0.00237
Ti4 -0.00046 -0.00185 0.00229
Ti5 0.00022 0.00167 0.00130
Ti6 0.00198 0.00215 -0.00009
Cl1 -0.00084 0.00073 -0.00149
Cl2 -0.00026 0.00150 -0.00132
Cl3 0.00049 0.00011 -0.00088
Cl4 0.00120 -0.00073 0.00106
Cl5 0.00002 -0.00032 -0.00117
Cl6 0.00072 -0.00064 0.00230
Cl7 0.00144 0.00017 0.00001
Cl8 0.00149 -0.00144 0.00102
Cl9 -0.00050 0.00088 0.00192
Cl10 -0.00003 -0.00139 -0.00059
Cl11 -0.00108 0.00032 0.00099
Cl12 0.00132 -0.00050 -0.00069
Cl13 -0.00155 -0.00007 -0.00164
Cl14 0.00030 0.00158 0.00058
Cl15 -0.00001 0.00041 -0.00024
Cl16 -0.00019 0.00054 -0.00182
Cl17 0.00007 0.00060 0.00195
Cl18 -0.00094 -0.00027 0.00025
Cl19 -0.00016 0.00049 -0.00030
Cl20 -0.00099 0.00326 -0.00260
Cl21 0.00040 0.00029 0.00038
Cl22 -0.00270 -0.00077 -0.00416
Cl23 0.00071 0.00106 0.00068
Cl24 0.00087 0.01091 -0.01339
Cl25 -0.00020 -0.00001 0.00084
Cl26 -0.00039 0.00062 0.00064
Cl27 -0.00025 -0.00008 -0.00105
Cl28 -0.00954 0.00038 -0.00755
Cl29 0.00151 -0.00105 -0.00120
Cl30 0.00075 -0.00143 -0.00028
Cl31 0.08563 -0.08788 0.12593
Cl32 0.00043 -0.00106 -0.00053
Cl33 -0.00567 0.00028 -0.00181
Cl34 0.00109 0.00033 0.00048
Cl35 -0.00140 0.00176 0.00268
Cl36 0.00075 0.00282 -0.00069
Br1 -0.00015 -0.00127 -0.00031
Br2 -0.00187 0.00085 0.00170
Br3 -0.00037 -0.00020 -0.00041
Br4 0.00315 -0.00017 0.00364
Br5 0.00121 0.00108 -0.00071
Br6 -0.00069 0.00025 -0.00113
Br7 -0.00069 -0.00078 0.00071
Br8 0.00085 -0.00136 -0.00096

Cl32 moved by 0.01500 0.00000 0.00000; energy -82653.077382
Na1 0.00021 -0.00035 -0.00039
Na2 0.00034 0.00050 -0.00022
Al1 -0.00017 0.00085 -0.00007
Al2 0.00062 -0.00122 -0.00186
Al3 0.00082 -0.00008 -0.00041
Al4 -0.00109 -0.00057 0.00283
Al5 -0.00137 0.00004 -0.00342
Al6 -0.00054 -0.00088 -0.00048
Ti1 -0.00147 -0.00121 0.00124
Ti2 0.00131 -0.00280 -0.00004
Ti3 0.00025 -0.00101 -0.00176
Ti4 -0.00155 -0.00161 0.00060
Ti5 0.03653 0.06216 0.00027
Ti6 0.00088 -0.00061 0.00119
Cl1 -0.00014 0.00039 -0.00096
Cl2 -0.00027 0.00148 -0.00093
Cl3 0.00038 0.00016 -0.00080
Cl4 0.00088 -0.00002 0.00216
Cl5 0.00018 0.00020 -0.00101
Cl6 0.00074 -0.00062 0.00217
Cl7 0.00138 0.00017 -0.00026
Cl8 0.00122 -0.00155 0.00079
Cl9 -0.00095 -0.00011 0.00155
Cl10 -0.00027 -0.00192 -0.00124
Cl11 -0.00069 -0.00010 0.00095
Cl12 0.00179 -0.00036 -0.00050
Cl13 -0.00162 -0.00027 -0.00194
Cl14 0.00051 0.00230 0.00069
Cl15 0.00134 0.00146 0.00006
Cl16 -0.00030 0.00087 -0.00001
Cl17 0.00016 0.00014 0.00160
Cl18 -0.00081 0.00023 0.00022
Cl19 -0.00030 0.00051 0.00043
Cl20 -0.00068 0.00197 -0.00083
Cl21 0.00085 0.00037 0.00018
Cl22 -0.00620 -0.00137 0.00104
Cl23 0.00061 0.00070 0.00053
Cl24 0.00139 0.00044 0.00056
Cl25 -0.00089 0.00037 -0.00041
Cl26 -0.00033 0.00095 0.00022
Cl27 0.00029 0.00060 -0.00067
Cl28 -0.00085 -0.00076 -0.00132
Cl29 0.00032 -0.00071 -0.00101
Cl30 0.00204 -0.00145 -0.00007
Cl31 0.00010 0.00076 0.00054
Cl32 -0.03757 -0.06665 0.00003
Cl33 -0.00271 0.00068 -0.00113
Cl34 0.00183 0.00012 0.00173
Cl35 0.00031 0.00064 0.00049
Cl36 0.00010 0.00142 -0.00007
Br1 0.00023 -0.00005 0.00026
Br2 -0.00194 0.00093 0.00172
Br3 -0.00025 -0.00033 -0.00005
Br4 0.00299 -0.00036 0.00371
Br5 0.00295 0.00090 -0.00160
Br6 0.00272 0.00703 -0.00112
Br7 -0.00384 -0.00174 -0.00333
Br8 0.00050 -0.00067 0.00005

Cl32 moved by -0.01500 0.00000 0.00000; energy -82653.077373
Na1 0.00003 -0.00085 -0.00052
Na2 0.00033 0.00077 -0.00022
Al1 -0.00075 -0.00009 -0.00038
Al2 0.00037 -0.00038 -0.00177
Al3 0.00103 0.00008 -0.00028
Al4 -0.00100 -0.00013 0.00292
Al5 -0.00078 -0.00016 -0.00153
Al6 -0.00016 -0.00064 -0.00128
Ti1 -0.00070 -0.00001 0.00202
Ti2 0.00060 0.00078 -0.00020
Ti3 -0.00042 -0.00336 -0.00184
Ti4 -0.00040 -0.00067 0.00019
Ti5 -0.03552 -0.05905 0.00075
Ti6 0.00103 0.00026 0.00117
Cl1 -0.00003 0.00006 -0.00092
Cl2 -0.00028 0.00156 -0.00113
Cl3 0.00027 -0.00005 -0.00044
Cl4 0.00107 -0.00081 0.00158
Cl5 0.00016 0.00007 -0.00108
Cl6 0.00078 -0.00029 0.00169
Cl7 0.00140 0.00026 -0.00022
Cl8 0.00126 -0.00169 0.00105
Cl9 -0.00022 0.00141 0.00193
Cl10 0.00007 -0.00143 -0.00062
Cl11 -0.00103 0.00028 0.00083
Cl12 0.00125 -0.00055 -0.00064
Cl13 -0.00152 -0.00013 -0.00185
Cl14 0.00001 0.00061 0.00071
Cl15 -0.00186 0.00005 0.00081
Cl16 -0.00028 0.00058 -0.00018
Cl17 0.00016 0.00044 0.00164
Cl18 -0.00115 0.00009 0.00017
Cl19 -0.00024 0.00098 -0.00097
Cl20 -0.00050 0.00162 -0.00032
Cl21 -0.00037 0.00071 0.00106
Cl22 0.00046 0.00022 -0.00865
Cl23 0.00041 0.00079 0.00080
Cl24 0.00140 0.00028 0.00068
Cl25 -0.00087 0.00032 -0.00036
Cl26 -0.00035 0.00100 0.00013
Cl27 0.00009 0.00021 -0.00089
Cl28 -0.00093 -0.00096 -0.00145
Cl29 0.00047 -0.00089 -0.00103
Cl30 0.00025 -0.00142 -0.00043
Cl31 0.00011 0.00066 0.00055
Cl32 0.03772 0.06489 -0.00099
Cl33 -0.00286 0.00051 -0.00096
Cl34 0.00024 0.00096 -0.00023
Cl35 0.00036 0.00047 0.00045
Cl36 -0.00001 0.00120 -0.00005
Br1 -0.00001 -0.00083 0.00023
Br2 -0.00146 0.00077 0.00172
Br3 0.00020 -0.00103 0.00080
Br4 0.00352 0.00009 0.00338
Br5 -0.00064 0.00053 0.00015
Br6 -0.00403 -0.00676 -0.00112
Br7 0.00269 -0.00009 0.00547
Br8 0.00060 -0.00119 -0.00042

Cl32 moved by -0.00052 0.01499 0.00000; energy -82653.076048
Na1 0.00030 0.00020 -0.00035
Na2 0.00029 0.00018 -0.00023
Al1 0.00013 0.00170 0.00032
Al2 0.00095 -0.00219 -0.00191
Al3 0.00090 -0.00105 -0.00170
Al4 -0.00120 -0.00106 0.00272
Al5 -0.00274 0.00182 -0.00354
Al6 -0.00090 -0.00099 0.00039
Ti1 -0.00176 -0.00259 0.00021
Ti2 0.00172 -0.00605 0.00023
Ti3 0.00122 0.00198 -0.00115
Ti4 -0.00188 0.00065 0.00290
Ti5 0.05811 0.20265 -0.00052
Ti6 0.00064 -0.00163 0.00107
Cl1 -0.00031 0.00077 -0.00103
Cl2 -0.00028 0.00136 -0.00074
Cl3 0.00072 0.00041 -0.00113
Cl4 0.00061 0.00173 0.00241
Cl5 0.00023 0.00065 -0.00081
Cl6 0.00087 -0.00089 0.00233
Cl7 0.00131 0.00014 -0.00043
Cl8 0.00117 -0.00141 0.00050
Cl9 -0.00181 -0.00181 -0.00020
Cl10 -0.00052 -0.00235 -0.00168
Cl11 -0.00023 -0.00059 0.00097
Cl12 0.00204 -0.00029 -0.00044
Cl13 -0.00167 -0.00039 -0.00204
Cl14 0.00106 0.00418 0.00066
Cl15 0.00201 0.00091 -0.00113
Cl16 -0.00034 0.00121 0.00017
Cl17 0.00025 -0.00018 0.00150
Cl18 -0.00107 0.00008 0.00035
Cl19 0.00027 -0.00003 0.00087
Cl20 -0.00075 0.00223 -0.00128
Cl21 -0.00010 0.00123 0.00168
Cl22 -0.00725 0.00488 0.00651
Cl23 0.00076 0.00053 0.00014
Cl24 0.00137 0.00063 0.00040
Cl25 -0.00090 0.00041 -0.00040
Cl26 -0.00027 0.00091 0.00062
Cl27 0.00057 0.00112 -0.00035
Cl28 -0.00076 -0.00053 -0.00120
Cl29 0.00013 -0.00049 -0.00097
Cl30 0.00056 -0.00161 -0.00016
Cl31 0.00009 0.00087 0.00054
Cl32 -0.06153 -0.21408 -0.00108
Cl33 -0.00252 0.00086 -0.00131
Cl34 0.00136 -0.00065 0.00067
Cl35 0.00027 0.00082 0.00053
Cl36 0.00018 0.00163 -0.00007
Br1 0.00048 0.00079 0.00031
Br2 -0.00221 0.00089 0.00172
Br3 -0.00067 0.00224 -0.00004
Br4 0.00240 -0.00080 0.00421
Br5 0.00121 -0.00059 -0.00049
Br6 0.01186 -0.00250 -0.00107
Br7 -0.00481 0.00442 -0.00831
Br8 0.00037 -0.00032 0.00077

Cl32 moved by 0.00052 -0.01499 0.00000; energy -82653.076017
Na1 -0.00007 -0.00141 -0.00056
Na2 0.00038 0.00109 -0.00022
Al1 -0.00106 -0.00096 -0.00078
Al2 0.00003 0.00060 -0.00172
Al3 0.00096 0.00104 0.00101
Al4 -0.00088 0.00037 0.00303
Al5 0.00061 -0.00192 -0.00134
Al6 0.00020 -0.00053 -0.00217
Ti1 -0.00039 0.00136 0.00305
Ti2 0.00019 0.00404 -0.00047
Ti3 -0.00140 -0.00640 -0.00247
Ti4 -0.00003 -0.00285 -0.00209
Ti5 -0.06274 -0.21233 0.00158
Ti6 0.00128 0.00129 0.00130
Cl1 0.00015 -0.00032 -0.00085
Cl2 -0.00028 0.00168 -0.00132
Cl3 -0.00007 -0.00029 -0.00009
Cl4 0.00135 -0.00250 0.00130
Cl5 0.00010 -0.00038 -0.00128
Cl6 0.00066 -0.00001 0.00151
Cl7 0.00147 0.00029 -0.00005
Cl8 0.00130 -0.00183 0.00135
Cl9 0.00066 0.00314 0.00372
Cl10 0.00032 -0.00099 -0.00016
Cl11 -0.00150 0.00078 0.00080
Cl12 0.00099 -0.00062 -0.00070
Cl13 -0.00146 -0.00001 -0.00175
Cl14 -0.00055 -0.00127 0.00075
Cl15 -0.00255 0.00057 0.00200
Cl16 -0.00024 0.00024 -0.00036
Cl17 0.00007 0.00076 0.00174
Cl18 -0.00091 0.00022 0.00003
Cl19 -0.00081 0.00153 -0.00144
Cl20 -0.00043 0.00135 0.00015
Cl21 0.00060 -0.00016 -0.00044
Cl22 0.00162 -0.00614 -0.01432
Cl23 0.00025 0.00096 0.00120
Cl24 0.00141 0.00008 0.00084
Cl25 -0.00086 0.00028 -0.00037
Cl26 -0.00041 0.00104 -0.00028
Cl27 -0.00020 -0.00031 -0.00121
Cl28 -0.00102 -0.00118 -0.00157
Cl29 0.00066 -0.00112 -0.00107
Cl30 0.00171 -0.00126 -0.00034
Cl31 0.00012 0.00054 0.00054
Cl32 0.06734 0.22475 0.00006
Cl33 -0.00306 0.00033 -0.00078
Cl34 0.00065 0.00175 0.00076
Cl35 0.00040 0.00029 0.00040
Cl36 -0.00008 0.00099 -0.00005
Br1 -0.00026 -0.00167 0.00018
Br2 -0.00120 0.00081 0.00173
Br3 0.00063 -0.00350 0.00085
Br4 0.00412 0.00054 0.00288
Br5 0.00099 0.00198 -0.00090
Br6 -0.01326 0.00317 -0.00118
Br7 0.00376 -0.00635 0.01063
Br8 0.00073 -0.00155 -0.00114

Cl32 moved by -0.00124 -0.00163 0.01486; energy -82653.077493
Na1 0.00020 -0.00060 -0.00077
Na2 0.00034 0.00068 -0.00029
Al1 -0.00049 0.00035 -0.00068
Al2 0.00037 -0.00056 -0.00181
Al3 0.00091 -0.00018 -0.00066
Al4 -0.00103 -0.00031 0.00272
Al5 -0.00151 -0.00028 -0.00245
Al6 -0.00023 -0.00053 -0.00118
Ti1 -0.00096 -0.00036 0.00199
Ti2 0.00085 -0.00021 -0.00020
Ti3 -0.00079 -0.00357 -0.00283
Ti4 -0.00124 -0.00081 0.00041
Ti5 -0.00926 -0.02573 0.01712
Ti6 0.00096 0.00002 0.00109
Cl1 -0.00002 0.00012 -0.00091
Cl2 -0.00029 0.00159 -0.00114
Cl3 0.00023 -0.00001 -0.00053
Cl4 0.00104 -0.00106 0.00204
Cl5 0.00020 0.00021 -0.00102
Cl6 0.00079 -0.00053 0.00207
Cl7 0.00153 0.00008 0.00016
Cl8 0.00126 -0.00169 0.00107
Cl9 0.00005 0.00141 0.00501
Cl10 -0.00003 -0.00161 -0.00078
Cl11 -0.00114 0.00036 0.00097
Cl12 0.00145 -0.00051 -0.00062
Cl13 -0.00152 -0.00024 -0.00175
Cl14 0.00013 0.00104 0.00070
Cl15 -0.00060 0.00052 0.00036
Cl16 -0.00028 0.00065 -0.00016
Cl17 0.00010 0.00033 0.00180
Cl18 -0.00102 0.00023 0.00024
Cl19 0.00035 0.00085 0.00198
Cl20 -0.00048 0.00167 -0.00040
Cl21 -0.00030 0.00088 0.00127
Cl22 0.00090 0.00324 -0.00843
Cl23 0.00047 0.00066 0.00074
Cl24 0.00140 0.00031 0.00069
Cl25 -0.00086 0.00031 -0.00031
Cl26 -0.00033 0.00097 0.00028
Cl27 0.00016 0.00035 -0.00081
Cl28 -0.00089 -0.00086 -0.00135
Cl29 0.00043 -0.00084 -0.00103
Cl30 0.00154 -0.00145 -0.00016
Cl31 0.00012 0.00068 0.00059
Cl32 0.01095 0.02737 -0.01806
Cl33 -0.00284 0.00056 -0.00101
Cl34 0.00134 0.00052 0.00102
Cl35 0.00032 0.00057 0.00051
Cl36 0.00000 0.00124 -0.00006
Br1 0.00005 -0.00061 0.00023
Br2 -0.00163 0.00083 0.00173
Br3 0.00006 -0.00016 0.00099
Br4 0.00346 -0.00001 0.00330
Br5 0.00014 0.00095 -0.00002
Br6 -0.00246 -0.00006 -0.00152
Br7 -0.00256 -0.00568 0.00012
Br8 0.00059 -0.00106 -0.00037

Cl32 moved by 0.00124 0.00163 -0.01486; energy -82653.077502
Na1 0.00003 -0.00060 -0.00014
Na2 0.00033 0.00059 -0.00015
Al1 -0.00043 0.00040 0.00023
Al2 0.00062 -0.00104 -0.00182
Al3 0.00094 0.00016 -0.00004
Al4 -0.00105 -0.00039 0.00303
Al5 -0.00064 0.00016 -0.00246
Al6 -0.00047 -0.00099 -0.00058
Ti1 -0.00121 -0.00087 0.00127
Ti2 0.00106 -0.00182 -0.00005
Ti3 0.00064 -0.00077 -0.00075
Ti4 -0.00068 -0.00146 0.00038
Ti5 0.00994 0.03029 -0.01643
Ti6 0.00095 -0.00037 0.00127
Cl1 -0.00015 0.00033 -0.00098
Cl2 -0.00027 0.00146 -0.00091
Cl3 0.00042 0.00012 -0.00071
Cl4 0.00092 0.00025 0.00169
Cl5 0.00013 0.00007 -0.00107
Cl6 0.00074 -0.00037 0.00177
Cl7 0.00124 0.00035 -0.00065
Cl8 0.00121 -0.00155 0.00077
Cl9 -0.00124 -0.00012 -0.00168
Cl10 -0.00017 -0.00174 -0.00108
Cl11 -0.00057 -0.00019 0.00081
Cl12 0.00159 -0.00040 -0.00052
Cl13 -0.00161 -0.00016 -0.00204
Cl14 0.00038 0.00188 0.00071
Cl15 0.00002 0.00096 0.00052
Cl16 -0.00030 0.00081 -0.00004
Cl17 0.00022 0.00025 0.00145
Cl18 -0.00096 0.00008 0.00016
Cl19 -0.00086 0.00065 -0.00242
Cl20 -0.00071 0.00191 -0.00075
Cl21 0.00078 0.00020 -0.00002
Cl22 -0.00663 -0.00450 0.00083
Cl23 0.00054 0.00083 0.00059
Cl24 0.00139 0.00041 0.00055
Cl25 -0.00090 0.00038 -0.00046
Cl26 -0.00035 0.00098 0.00007
Cl27 0.00021 0.00046 -0.00075
Cl28 -0.00089 -0.00085 -0.00142
Cl29 0.00035 -0.00076 -0.00101
Cl30 0.00074 -0.00142 -0.00034
Cl31 0.00009 0.00074 0.00049
Cl32 -0.01055 -0.03055 0.01747
Cl33 -0.00274 0.00063 -0.00108
Cl34 0.00069 0.00056 0.00045
Cl35 0.00035 0.00055 0.00042
Cl36 0.00010 0.00138 -0.00006
Br1 0.00017 -0.00027 0.00026
Br2 -0.00176 0.00087 0.00171
Br3 -0.00011 -0.00118 -0.00022
Br4 0.00306 -0.00026 0.00380
Br5 0.00213 0.00047 -0.00139
Br6 0.00133 0.00054 -0.00073
Br7 0.00140 0.00370 0.00200
Br8 0.00051 -0.00081 0.00001

Cl33 moved by 0.01500 0.00000 0.00000; energy -82653.076467
Na1 0.00015 -0.00046 -0.00032
Na2 -0.00026 0.00023 0.00101
Al1 -0.00105 0.00063 -0.00023
Al2 0.00031 -0.00090 -0.00087
Al3 0.00106 0.00037 0.00060
Al4 -0.00305 0.00100 0.00235
Al5 -0.00119 0.00010 -0.00208
Al6 -0.00018 -0.00098 0.00013
Ti1 -0.00263 0.00099 0.00153
Ti2 0.00427 -0.00076 0.00015
Ti3 0.00065 -0.00320 -0.00249
Ti4 -0.00318 -0.00224 0.00123
Ti5 0.00067 0.00111 0.00013
Ti6 0.14401 0.07795 -0.08499
Cl1 0.00000 0.00028 -0.00118
Cl2 0.00021 0.00110 -0.00031
Cl3 0.00038 -0.00001 -0.00098
Cl4 0.00286 -0.00126 0.00518
Cl5 0.00009 -0.00016 -0.00152
Cl6 0.00088 -0.00043 0.00179
Cl7 0.00129 0.00027 -0.00014
Cl8 0.00104 -0.00124 0.00029
Cl9 -0.00054 0.00108 0.00199
Cl10 -0.00005 -0.00173 -0.00099
Cl11 -0.00137 0.00060 0.00109
Cl12 0.00238 -0.00107 -0.00113
Cl13 -0.00141 -0.00023 -0.00176
Cl14 0.00001 0.00062 0.00082
Cl15 -0.00002 0.00051 -0.00009
Cl16 -0.00021 0.00061 -0.00047
Cl17 0.00048 -0.00003 0.00156
Cl18 -0.00110 0.00006 0.00010
Cl19 -0.00018 0.00073 -0.00038
Cl20 0.00028 0.00255 -0.00090
Cl21 0.00032 0.00042 0.00023
Cl22 -0.00307 -0.00027 -0.00328
Cl23 0.00050 0.00088 0.00052
Cl24 0.00146 0.00035 0.00042
Cl25 -0.00891 0.00311 -0.00792
Cl26 -0.00042 0.00088 -0.00024
Cl27 0.00445 0.00812 0.00542
Cl28 -0.00014 -0.00089 -0.00139
Cl29 0.00880 -0.00597 -0.00481
Cl30 0.00271 -0.00089 -0.00052
Cl31 0.00314 -0.00090 0.00353
Cl32 0.00049 -0.00079 -0.00050
Cl33 -0.15719 -0.08070 0.08563
Cl34 0.00107 0.00049 0.00053
Cl35 0.00126 0.00017 0.00020
Cl36 0.00001 0.00132 -0.00020
Br1 0.00082 -0.00134 -0.00031
Br2 -0.00340 0.00079 0.00110
Br3 -0.00027 -0.00045 0.00008
Br4 0.00312 -0.00014 0.00363
Br5 0.00138 0.00149 -0.00068
Br6 -0.00095 0.00024 -0.00113
Br7 -0.00059 -0.00090 0.00100
Br8 0.00073 -0.00114 -0.00053

Cl33 moved by -0.01500 0.00000 0.00000; energy -82653.076578
Na1 0.00009 -0.00074 -0.00060
Na2 0.00093 0.00104 -0.00145
Al1 0.00013 0.00013 -0.00022
Al2 0.00068 -0.00070 -0.00274
Al3 0.00079 -0.00039 -0.00129
Al4 0.00097 -0.00172 0.00342
Al5 -0.00096 -0.00023 -0.00284
Al6 -0.00052 -0.00053 -0.00188
Ti1 0.00043 -0.00223 0.00172
Ti2 -0.00239 -0.00121 -0.00029
Ti3 -0.00083 -0.00121 -0.00112
Ti4 0.00124 -0.00002 -0.00048
Ti5 -0.00036 0.00224 0.00088
Ti6 -0.13653 -0.07374 0.08243
Cl1 -0.00017 0.00017 -0.00072
Cl2 -0.00076 0.00195 -0.00175
Cl3 0.00028 0.00012 -0.00026
Cl4 -0.00084 0.00037 -0.00145
Cl5 0.00024 0.00044 -0.00057
Cl6 0.00065 -0.00047 0.00206
Cl7 0.00148 0.00016 -0.00034
Cl8 0.00144 -0.00200 0.00155
Cl9 -0.00062 0.00024 0.00149
Cl10 -0.00015 -0.00162 -0.00087
Cl11 -0.00036 -0.00041 0.00069
Cl12 0.00068 0.00015 -0.00001
Cl13 -0.00173 -0.00017 -0.00203
Cl14 0.00049 0.00227 0.00058
Cl15 -0.00057 0.00097 0.00098
Cl16 -0.00037 0.00084 0.00026
Cl17 -0.00017 0.00061 0.00169
Cl18 -0.00086 0.00026 0.00029
Cl19 -0.00035 0.00077 -0.00017
Cl20 -0.00151 0.00098 -0.00023
Cl21 0.00018 0.00066 0.00100
Cl22 -0.00265 -0.00092 -0.00435
Cl23 0.00052 0.00061 0.00081
Cl24 0.00133 0.00038 0.00080
Cl25 0.00696 -0.00244 0.00710
Cl26 -0.00026 0.00106 0.00059
Cl27 -0.00404 -0.00724 -0.00691
Cl28 -0.00166 -0.00083 -0.00140
Cl29 -0.00786 0.00434 0.00268
Cl30 -0.00040 -0.00199 0.00003
Cl31 -0.00302 0.00235 -0.00254
Cl32 0.00035 -0.00134 -0.00047
Cl33 0.14615 0.07733 -0.08272
Cl34 0.00096 0.00061 0.00093
Cl35 -0.00060 0.00095 0.00073
Cl36 0.00009 0.00130 0.00008
Br1 -0.00064 0.00048 0.00083
Br2 0.00004 0.00092 0.00232
Br3 0.00022 -0.00090 0.00068
Br4 0.00341 -0.00012 0.00345
Br5 0.00085 -0.00006 -0.00072
Br6 -0.00027 0.00026 -0.00111
Br7 -0.00054 -0.00096 0.00116
Br8 0.00037 -0.00073 0.00016

Cl33 moved by -0.00052 0.01499 0.00000; energy -82653.077241
Na1 0.00016 -0.00058 -0.00039
Na2 -0.00013 0.00038 0.00070
Al1 -0.00081 0.00043 -0.00020
Al2 0.00043 -0.00081 -0.00118
Al3 0.00095 0.00033 0.00009
Al4 -0.00211 0.00064 0.00251
Al5 -0.00112 -0.00003 -0.00227
Al6 -0.00023 -0.00095 -0.00023
Ti1 -0.00073 0.00103 0.00147
Ti2 0.00176 -0.00003 0.00098
Ti3 0.00027 -0.00315 -0.00211
Ti4 -0.00179 -0.00165 0.00061
Ti5 0.00034 0.00121 0.00023
Ti6 0.07085 0.06082 -0.04421
Cl1 -0.00004 0.00024 -0.00110
Cl2 0.00000 0.00126 -0.00062
Cl3 0.00036 0.00002 -0.00084
Cl4 0.00004 -0.00061 0.00027
Cl5 0.00011 -0.00011 -0.00135
Cl6 0.00084 -0.00043 0.00183
Cl7 0.00130 0.00028 -0.00029
Cl8 0.00110 -0.00136 0.00050
Cl9 -0.00040 0.00078 0.00197
Cl10 -0.00007 -0.00169 -0.00096
Cl11 -0.00119 0.00042 0.00102
Cl12 0.00081 0.00053 0.00024
Cl13 -0.00149 -0.00019 -0.00184
Cl14 0.00003 0.00073 0.00074
Cl15 -0.00021 0.00068 0.00026
Cl16 -0.00025 0.00063 -0.00035
Cl17 0.00037 0.00008 0.00156
Cl18 -0.00104 0.00011 0.00016
Cl19 -0.00023 0.00076 -0.00034
Cl20 -0.00025 0.00231 -0.00083
Cl21 0.00030 0.00048 0.00043
Cl22 -0.00300 -0.00040 -0.00348
Cl23 0.00050 0.00087 0.00058
Cl24 0.00145 0.00035 0.00048
Cl25 -0.00066 0.00297 -0.00614
Cl26 -0.00036 0.00087 -0.00003
Cl27 0.00457 0.00476 -0.00051
Cl28 -0.00055 -0.00096 -0.00145
Cl29 0.00141 -0.01166 0.00002
Cl30 0.00213 -0.00021 -0.00097
Cl31 0.00026 0.00011 0.00072
Cl32 0.00050 -0.00082 -0.00048
Cl33 -0.07733 -0.05917 0.04966
Cl34 0.00104 0.00053 0.00065
Cl35 0.00095 0.00026 0.00027
Cl36 0.00001 0.00130 -0.00015
Br1 -0.00015 -0.00125 0.00026
Br2 -0.00235 0.00087 0.00157
Br3 -0.00021 -0.00046 -0.00005
Br4 0.00330 -0.00009 0.00353
Br5 0.00127 0.00118 -0.00068
Br6 -0.00073 0.00026 -0.00112
Br7 -0.00057 -0.00092 0.00105
Br8 0.00055 -0.00099 -0.00024

Cl33 moved by 0.00052 -0.01499 0.00000; energy -82653.077219
Na1 0.00008 -0.00063 -0.00052
Na2 0.00080 0.00090 -0.00114
Al1 -0.00012 0.00032 -0.00025
Al2 0.00056 -0.00078 -0.00245
Al3 0.00090 -0.00036 -0.00079
Al4 0.00003 -0.00133 0.00324
Al5 -0.00104 -0.00010 -0.00265
Al6 -0.00047 -0.00056 -0.00154
Ti1 -0.00148 -0.00225 0.00181
Ti2 0.00013 -0.00198 -0.00122
Ti3 -0.00044 -0.00121 -0.00148
Ti4 -0.00010 -0.00061 0.00015
Ti5 -0.00003 0.00216 0.00079
Ti6 -0.06733 -0.06131 0.04557
Cl1 -0.00013 0.00021 -0.00078
Cl2 -0.00056 0.00178 -0.00144
Cl3 0.00030 0.00009 -0.00039
Cl4 0.00192 -0.00021 0.00347
Cl5 0.00022 0.00039 -0.00074
Cl6 0.00069 -0.00048 0.00202
Cl7 0.00147 0.00015 -0.00020
Cl8 0.00138 -0.00189 0.00135
Cl9 -0.00078 0.00053 0.00149
Cl10 -0.00013 -0.00166 -0.00089
Cl11 -0.00052 -0.00025 0.00075
Cl12 0.00226 -0.00140 -0.00135
Cl13 -0.00165 -0.00021 -0.00195
Cl14 0.00048 0.00218 0.00066
Cl15 -0.00038 0.00080 0.00065
Cl16 -0.00033 0.00083 0.00015
Cl17 -0.00005 0.00049 0.00169
Cl18 -0.00093 0.00021 0.00024
Cl19 -0.00030 0.00074 -0.00021
Cl20 -0.00095 0.00125 -0.00030
Cl21 0.00020 0.00060 0.00080
Cl22 -0.00272 -0.00080 -0.00415
Cl23 0.00051 0.00062 0.00076
Cl24 0.00134 0.00036 0.00076
Cl25 -0.00104 -0.00227 0.00536
Cl26 -0.00032 0.00108 0.00037
Cl27 -0.00411 -0.00393 -0.00113
Cl28 -0.00123 -0.00075 -0.00132
Cl29 -0.00060 0.01000 -0.00205
Cl30 0.00013 -0.00274 0.00053
Cl31 -0.00003 0.00130 0.00038
Cl32 0.00033 -0.00133 -0.00048
Cl33 0.06999 0.06057 -0.05075
Cl34 0.00099 0.00056 0.00083
Cl35 -0.00029 0.00086 0.00066
Cl36 0.00009 0.00131 0.00003
Br1 0.00038 0.00038 0.00023
Br2 -0.00103 0.00083 0.00187
Br3 0.00016 -0.00090 0.00082
Br4 0.00322 -0.00018 0.00356
Br5 0.00096 0.00024 -0.00072
Br6 -0.00048 0.00024 -0.00112
Br7 -0.00055 -0.00094 0.00111
Br8 0.00056 -0.00089 -0.00014

Cl33 moved by -0.00124 -0.00163 0.01486; energy -82653.076887
Na1 0.00014 -0.00077 -0.00061
Na2 0.00101 0.00104 -0.00158
Al1 -0.00001 0.00012 -0.00023
Al2 0.00057 -0.00072 -0.00289
Al3 0.00075 -0.00024 -0.00157
Al4 0.00057 -0.00124 0.00311
Al5 -0.00106 -0.00022 -0.00292
Al6 -0.00052 -0.00057 -0.00196
Ti1 0.00010 -0.00202 0.00193
Ti2 -0.00007 -0.00220 -0.00198
Ti3 -0.00054 -0.00138 -0.00101
Ti4 0.00029 -0.00017 -0.00031
Ti5 -0.00021 0.00225 0.00082
Ti6 -0.09662 -0.05864 0.08252
Cl1 -0.00015 0.00019 -0.00069
Cl2 -0.00069 0.00193 -0.00170
Cl3 0.00027 0.00014 -0.00023
Cl4 0.00292 -0.00079 0.00469
Cl5 0.00024 0.00038 -0.00053
Cl6 0.00069 -0.00049 0.00207
Cl7 0.00142 0.00022 -0.00044
Cl8 0.00146 -0.00201 0.00159
Cl9 -0.00072 0.00034 0.00147
Cl10 -0.00013 -0.00162 -0.00086
Cl11 -0.00046 -0.00032 0.00072
Cl12 0.00081 0.00036 -0.00007
Cl13 -0.00170 -0.00017 -0.00201
Cl14 0.00053 0.00244 0.00053
Cl15 -0.00041 0.00085 0.00076
Cl16 -0.00035 0.00087 0.00031
Cl17 -0.00013 0.00058 0.00169
Cl18 -0.00083 0.00027 0.00031
Cl19 -0.00032 0.00075 -0.00014
Cl20 -0.00076 0.00131 -0.00012
Cl21 0.00016 0.00065 0.00108
Cl22 -0.00267 -0.00089 -0.00431
Cl23 0.00052 0.00063 0.00083
Cl24 0.00130 0.00030 0.00091
Cl25 -0.00250 -0.00460 0.00745
Cl26 -0.00022 0.00098 0.00067
Cl27 -0.00005 -0.00531 -0.01099
Cl28 -0.00133 -0.00078 -0.00119
Cl29 -0.00540 0.00507 0.00093
Cl30 0.00005 -0.00255 0.00044
Cl31 0.00057 0.00094 0.00111
Cl32 0.00032 -0.00139 -0.00048
Cl33 0.09957 0.06537 -0.08737
Cl34 0.00097 0.00061 0.00095
Cl35 -0.00043 0.00074 0.00064
Cl36 0.00011 0.00131 0.00010
Br1 -0.00020 0.00035 0.00059
Br2 -0.00095 0.00067 0.00392
Br3 0.00029 -0.00103 0.00110
Br4 0.00337 -0.00012 0.00347
Br5 0.00090 0.00005 -0.00071
Br6 -0.00037 0.00026 -0.00111
Br7 -0.00054 -0.00096 0.00117
Br8 0.00041 -0.00077 0.00011

Cl33 moved by 0.00124 0.00163 -0.01486; energy -82653.076905
Na1 0.00010 -0.00044 -0.00030
Na2 -0.00035 0.00023 0.00113
Al1 -0.00092 0.00062 -0.00022
Al2 0.00041 -0.00086 -0.00076
Al3 0.00110 0.00023 0.00085
Al4 -0.00268 0.00059 0.00258
Al5 -0.00110 0.00010 -0.00201
Al6 -0.00018 -0.00095 0.00019
Ti1 -0.00226 0.00079 0.00135
Ti2 0.00194 0.00021 0.00173
Ti3 0.00037 -0.00301 -0.00257
Ti4 -0.00218 -0.00210 0.00109
Ti5 0.00052 0.00111 0.00019
Ti6 0.10265 0.06062 -0.08133
Cl1 -0.00002 0.00027 -0.00120
Cl2 0.00013 0.00112 -0.00037
Cl3 0.00038 -0.00002 -0.00100
Cl4 -0.00091 -0.00007 -0.00093
Cl5 0.00010 -0.00010 -0.00155
Cl6 0.00084 -0.00042 0.00179
Cl7 0.00135 0.00021 -0.00005
Cl8 0.00102 -0.00123 0.00025
Cl9 -0.00045 0.00097 0.00201
Cl10 -0.00007 -0.00173 -0.00099
Cl11 -0.00126 0.00049 0.00106
Cl12 0.00222 -0.00126 -0.00107
Cl13 -0.00144 -0.00023 -0.00177
Cl14 -0.00001 0.00047 0.00087
Cl15 -0.00018 0.00062 0.00013
Cl16 -0.00023 0.00059 -0.00050
Cl17 0.00045 0.00000 0.00156
Cl18 -0.00113 0.00005 0.00009
Cl19 -0.00021 0.00075 -0.00040
Cl20 -0.00044 0.00226 -0.00103
Cl21 0.00034 0.00043 0.00016
Cl22 -0.00304 -0.00029 -0.00332
Cl23 0.00049 0.00086 0.00051
Cl24 0.00149 0.00041 0.00035
Cl25 0.00087 0.00543 -0.00837
Cl26 -0.00046 0.00096 -0.00031
Cl27 0.00036 0.00617 0.00955
Cl28 -0.00044 -0.00094 -0.00156
Cl29 0.00619 -0.00670 -0.00298
Cl30 0.00222 -0.00036 -0.00091
Cl31 -0.00037 0.00045 -0.00001
Cl32 0.00052 -0.00075 -0.00049
Cl33 -0.10935 -0.06662 0.08633
Cl34 0.00106 0.00048 0.00052
Cl35 0.00110 0.00036 0.00030
Cl36 -0.00001 0.00131 -0.00021
Br1 0.00041 -0.00122 -0.00009
Br2 -0.00243 0.00102 -0.00034
Br3 -0.00033 -0.00034 -0.00032
Br4 0.00316 -0.00015 0.00361
Br5 0.00133 0.00138 -0.00069
Br6 -0.00085 0.00024 -0.00113
Br7 -0.00059 -0.00090 0.00100
Br8 0.00069 -0.00110 -0.00047

Cl34 moved by 0.01500 0.00000 0.00000; energy -82653.077247
Na1 -0.00115 -0.00154 0.00016
Na2 0.00018 0.00078 -0.00024
Al1 0.00020 -0.00001 0.00053
Al2 0.00090 -0.00034 -0.00192
Al3 0.00133 -0.00128 -0.00212
Al4 -0.00054 0.00002 0.00318
Al5 0.04096 -0.03870 -0.06724
Al6 -0.00028 0.00067 -0.00097
Ti1 -0.00144 -0.00037 0.00231
Ti2 0.00062 -0.00085 -0.00050
Ti3 -0.00024 -0.00227 -0.00163
Ti4 -0.00122 -0.00189 0.00102
Ti5 -0.00035 0.00175 -0.00078
Ti6 0.00081 -0.00006 0.00132
Cl1 -0.00026 0.00018 -0.00090
Cl2 -0.00036 0.00164 -0.00123
Cl3 0.00045 -0.00014 -0.00078
Cl4 0.00093 -0.00037 0.00196
Cl5 0.00003 0.00020 -0.00088
Cl6 -0.00186 -0.00095 0.00162
Cl7 0.00139 0.00027 -0.00034
Cl8 0.00131 -0.00193 0.00117
Cl9 -0.00056 0.00065 0.00172
Cl10 -0.00014 -0.00137 -0.00111
Cl11 -0.00081 0.00008 0.00086
Cl12 0.00179 -0.00044 -0.00056
Cl13 -0.00170 -0.00012 -0.00201
Cl14 0.00024 0.00139 0.00071
Cl15 -0.00043 0.00095 0.00036
Cl16 -0.00034 0.00066 -0.00007
Cl17 -0.00007 0.00051 0.00129
Cl18 -0.00361 0.00141 0.00076
Cl19 0.00901 -0.00391 -0.00847
Cl20 -0.00068 0.00196 -0.00084
Cl21 0.00362 0.00333 0.00163
Cl22 -0.00304 -0.00045 -0.00352
Cl23 0.00329 -0.00110 0.00250
Cl24 0.00125 0.00019 0.00078
Cl25 -0.00087 0.00034 -0.00039
Cl26 -0.00006 0.00090 0.00051
Cl27 0.00017 0.00036 -0.00082
Cl28 -0.00113 -0.00117 -0.00163
Cl29 0.00048 -0.00088 -0.00105
Cl30 0.00137 -0.00143 -0.00025
Cl31 0.00002 0.00067 0.00045
Cl32 0.00120 -0.00068 -0.00005
Cl33 -0.00273 0.00062 -0.00109
Cl34 -0.05621 0.04154 0.07087
Cl35 0.00032 0.00041 0.00036
Cl36 -0.00008 0.00097 -0.00011
Br1 0.00007 -0.00062 0.00022
Br2 -0.00145 0.00085 0.00172
Br3 0.00014 -0.00069 0.00065
Br4 0.00333 -0.00009 0.00351
Br5 0.00125 0.00106 -0.00086
Br6 0.00131 -0.00008 -0.00168
Br7 0.00278 0.00047 0.00254
Br8 0.00083 -0.00109 -0.00071

Cl34 moved by -0.01500 0.00000 0.00000; energy -82653.077219
Na1 0.00139 0.00033 -0.00108
Na2 0.00048 0.00050 -0.00020
Al1 -0.00117 0.00074 -0.00096
Al2 0.00009 -0.00125 -0.00170
Al3 0.00058 0.00125 0.00139
Al4 -0.00154 -0.00071 0.00257
Al5 -0.04248 0.03927 0.06348
Al6 -0.00041 -0.00216 -0.00079
Ti1 -0.00073 -0.00084 0.00096
Ti2 0.00128 -0.00115 0.00026
Ti3 0.00007 -0.00212 -0.00196
Ti4 -0.00069 -0.00041 -0.00024
Ti5 0.00061 0.00160 0.00177
Ti6 0.00110 -0.00028 0.00104
Cl1 0.00009 0.00027 -0.00099
Cl2 -0.00020 0.00141 -0.00083
Cl3 0.00020 0.00024 -0.00045
Cl4 0.00103 -0.00046 0.00178
Cl5 0.00029 0.00008 -0.00120
Cl6 0.00342 0.00006 0.00213
Cl7 0.00139 0.00016 -0.00015
Cl8 0.00117 -0.00132 0.00068
Cl9 -0.00060 0.00066 0.00176
Cl10 -0.00005 -0.00198 -0.00074
Cl11 -0.00091 0.00010 0.00091
Cl12 0.00125 -0.00047 -0.00058
Cl13 -0.00144 -0.00027 -0.00179
Cl14 0.00027 0.00152 0.00070
Cl15 -0.00017 0.00053 0.00055
Cl16 -0.00024 0.00079 -0.00013
Cl17 0.00040 0.00007 0.00195
Cl18 0.00161 -0.00116 -0.00041
Cl19 -0.00970 0.00551 0.00808
Cl20 -0.00051 0.00162 -0.00031
Cl21 -0.00301 -0.00215 -0.00037
Cl22 -0.00267 -0.00074 -0.00410
Cl23 -0.00218 0.00253 -0.00110
Cl24 0.00154 0.00052 0.00046
Cl25 -0.00089 0.00035 -0.00037
Cl26 -0.00063 0.00105 -0.00016
Cl27 0.00019 0.00045 -0.00074
Cl28 -0.00065 -0.00055 -0.00114
Cl29 0.00030 -0.00073 -0.00098
Cl30 0.00092 -0.00144 -0.00024
Cl31 0.00019 0.00074 0.00063
Cl32 -0.00039 -0.00145 -0.00093
Cl33 -0.00285 0.00057 -0.00100
Cl34 0.05764 -0.04112 -0.07058
Cl35 0.00035 0.00071 0.00058
Cl36 0.00017 0.00164 -0.00001
Br1 0.00015 -0.00027 0.00027
Br2 -0.00194 0.00085 0.00173
Br3 -0.00018 -0.00067 0.00012
Br4 0.00319 -0.00018 0.00358
Br5 0.00098 0.00038 -0.00054
Br6 -0.00246 0.00056 -0.00060
Br7 -0.00400 -0.00241 -0.00039
Br8 0.00028 -0.00078 0.00033

Cl34 moved by -0.00052 0.01499 0.00000; energy -82653.077100
Na1 0.00065 0.00050 -0.00076
Na2 0.00030 0.00013 -0.00034
Al1 -0.00026 0.00123 -0.00025
Al2 0.00015 -0.00303 -0.00174
Al3 -0.00489 -0.00032 -0.00018
Al4 -0.00111 -0.00119 0.00212
Al5 -0.04232 0.06101 0.08252
Al6 0.00041 -0.00202 -0.00036
Ti1 -0.00083 -0.00121 0.00079
Ti2 0.00098 -0.00175 0.00070
Ti3 0.00000 -0.00192 -0.00222
Ti4 -0.00121 0.00125 0.00084
Ti5 0.00030 0.00361 -0.00093
Ti6 0.00094 -0.00044 0.00063
Cl1 0.00002 0.00054 -0.00104
Cl2 -0.00018 0.00140 -0.00079
Cl3 0.00024 0.00042 -0.00057
Cl4 0.00108 -0.00053 0.00167
Cl5 0.00111 0.00112 -0.00102
Cl6 0.00031 -0.00278 0.00094
Cl7 0.00144 0.00007 -0.00001
Cl8 0.00104 -0.00123 0.00057
Cl9 -0.00059 0.00063 0.00177
Cl10 -0.00024 -0.00213 -0.00107
Cl11 -0.00089 0.00008 0.00093
Cl12 0.00131 -0.00044 -0.00058
Cl13 -0.00156 -0.00042 -0.00171
Cl14 0.00040 0.00195 0.00068
Cl15 0.00026 0.00131 -0.00182
Cl16 -0.00037 0.00131 0.00003
Cl17 0.00030 -0.00005 0.00178
Cl18 0.00262 0.01046 0.00819
Cl19 -0.00536 -0.00032 0.00375
Cl20 -0.00053 0.00162 -0.00046
Cl21 0.00291 0.00116 0.00000
Cl22 -0.00306 -0.00036 -0.00334
Cl23 -0.00133 0.00137 -0.00061
Cl24 0.00140 0.00099 0.00024
Cl25 -0.00082 0.00029 -0.00015
Cl26 0.00037 0.00055 0.00074
Cl27 0.00029 0.00061 -0.00060
Cl28 -0.00087 -0.00045 -0.00106
Cl29 0.00028 -0.00068 -0.00094
Cl30 0.00117 -0.00151 -0.00018
Cl31 0.00012 0.00083 0.00078
Cl32 -0.00002 -0.00229 -0.00068
Cl33 -0.00285 0.00058 -0.00098
Cl34 0.04493 -0.07362 -0.09327
Cl35 0.00024 0.00086 0.00064
Cl36 0.00021 0.00280 -0.00013
Br1 0.00023 -0.00002 0.00028
Br2 -0.00175 0.00084 0.00173
Br3 -0.00018 -0.00045 -0.00018
Br4 0.00314 -0.00024 0.00364
Br5 0.00081 -0.00021 -0.00043
Br6 -0.00119 0.00018 -0.00096
Br7 0.00214 -0.00037 0.00235
Br8 0.00026 0.00025 0.00101

Cl34 moved by 0.00052 -0.01499 0.00000; energy -82653.077087
Na1 -0.00042 -0.00171 -0.00015
Na2 0.00036 0.00114 -0.00010
Al1 -0.00070 -0.00051 -0.00018
Al2 0.00085 0.00146 -0.00188
Al3 0.00671 0.00034 -0.00050
Al4 -0.00096 0.00049 0.00362
Al5 0.03888 -0.06096 -0.08461
Al6 -0.00113 0.00051 -0.00141
Ti1 -0.00133 0.00000 0.00249
Ti2 0.00092 -0.00024 -0.00094
Ti3 -0.00017 -0.00247 -0.00137
Ti4 -0.00070 -0.00355 -0.00010
Ti5 0.00000 -0.00029 0.00196
Ti6 0.00097 0.00010 0.00173
Cl1 -0.00019 -0.00008 -0.00085
Cl2 -0.00038 0.00165 -0.00127
Cl3 0.00042 -0.00031 -0.00066
Cl4 0.00088 -0.00031 0.00207
Cl5 -0.00078 -0.00085 -0.00107
Cl6 0.00125 0.00188 0.00280
Cl7 0.00133 0.00036 -0.00048
Cl8 0.00144 -0.00202 0.00128
Cl9 -0.00058 0.00068 0.00170
Cl10 0.00004 -0.00121 -0.00078
Cl11 -0.00083 0.00010 0.00085
Cl12 0.00173 -0.00047 -0.00056
Cl13 -0.00157 0.00003 -0.00209
Cl14 0.00011 0.00094 0.00072
Cl15 -0.00086 0.00022 0.00269
Cl16 -0.00021 0.00014 -0.00023
Cl17 0.00002 0.00062 0.00146
Cl18 -0.00455 -0.00993 -0.00761
Cl19 0.00485 0.00176 -0.00430
Cl20 -0.00066 0.00196 -0.00069
Cl21 -0.00238 -0.00009 0.00123
Cl22 -0.00266 -0.00083 -0.00429
Cl23 0.00237 0.00013 0.00197
Cl24 0.00138 -0.00028 0.00100
Cl25 -0.00093 0.00040 -0.00061
Cl26 -0.00105 0.00139 -0.00040
Cl27 0.00008 0.00019 -0.00096
Cl28 -0.00091 -0.00127 -0.00172
Cl29 0.00050 -0.00092 -0.00110
Cl30 0.00112 -0.00137 -0.00031
Cl31 0.00009 0.00058 0.00031
Cl32 0.00087 0.00017 -0.00028
Cl33 -0.00273 0.00061 -0.00111
Cl34 -0.04167 0.07442 0.09186
Cl35 0.00043 0.00025 0.00030
Cl36 -0.00011 -0.00023 0.00003
Br1 -0.00002 -0.00088 0.00021
Br2 -0.00164 0.00086 0.00172
Br3 0.00014 -0.00091 0.00096
Br4 0.00339 -0.00003 0.00345
Br5 0.00143 0.00166 -0.00097
Br6 -0.00002 0.00033 -0.00129
Br7 -0.00331 -0.00150 -0.00020
Br8 0.00085 -0.00217 -0.00143

Cl34 moved by -0.00124 -0.00163 0.01486; energy -82653.076454
Na1 0.00090 -0.00002 -0.00066
Na2 0.00039 0.00046 -0.00022
Al1 0.00511 0.00426 -0.00393
Al2 0.00059 -0.00112 -0.00108
Al3 -0.00250 -0.00014 0.00193
Al4 -0.00123 -0.00086 0.00226
Al5 -0.06749 0.08075 0.14438
Al6 -0.00029 -0.00068 0.00037
Ti1 -0.00053 -0.00109 -0.00001
Ti2 0.00109 -0.00129 0.00048
Ti3 -0.00009 -0.00183 -0.00371
Ti4 -0.00027 -0.00039 -0.00205
Ti5 0.00045 0.00068 0.00053
Ti6 0.00113 -0.00047 0.00018
Cl1 -0.00007 0.00030 -0.00114
Cl2 -0.00005 0.00119 -0.00040
Cl3 0.00041 0.00007 -0.00106
Cl4 0.00108 -0.00054 0.00174
Cl5 0.00072 0.00057 -0.00127
Cl6 -0.00309 -0.00185 0.01905
Cl7 0.00164 -0.00028 0.00075
Cl8 0.00117 -0.00159 0.00065
Cl9 -0.00042 0.00098 0.00216
Cl10 -0.00110 -0.00255 -0.00108
Cl11 -0.00101 0.00013 0.00107
Cl12 0.00110 -0.00044 -0.00055
Cl13 -0.00172 -0.00160 -0.00034
Cl14 0.00033 0.00169 0.00068
Cl15 -0.00058 -0.00017 0.00245
Cl16 -0.00026 0.00082 -0.00044
Cl17 -0.00106 0.00047 0.00246
Cl18 0.00074 0.00562 0.00132
Cl19 -0.00633 0.00400 0.00151
Cl20 -0.00025 0.00123 0.00046
Cl21 0.00024 -0.00036 -0.00127
Cl22 -0.00306 -0.00029 -0.00322
Cl23 0.00168 -0.00036 0.00079
Cl24 0.00138 0.00059 0.00042
Cl25 -0.00079 0.00023 -0.00002
Cl26 0.00000 0.00118 -0.00018
Cl27 0.00033 0.00068 -0.00051
Cl28 -0.00081 -0.00051 -0.00113
Cl29 0.00015 -0.00057 -0.00087
Cl30 0.00065 -0.00147 -0.00017
Cl31 0.00016 0.00080 0.00079
Cl32 0.00136 -0.00098 -0.00014
Cl33 -0.00298 0.00050 -0.00086
Cl34 0.07334 -0.08716 -0.16739
Cl35 0.00029 0.00072 0.00063
Cl36 0.00009 0.00107 0.00009
Br1 0.00019 -0.00008 0.00029
Br2 -0.00183 0.00086 0.00173
Br3 -0.00021 -0.00052 0.00000
Br4 0.00292 -0.00038 0.00378
Br5 0.00100 0.00017 0.00030
Br6 -0.00198 0.00036 -0.00089
Br7 -0.00069 -0.00061 0.00015
Br8 0.00004 -0.00014 0.00118

Cl34 moved by 0.00124 0.00163 -0.01486; energy -82653.076468
Na1 -0.00066 -0.00118 -0.00024
Na2 0.00028 0.00081 -0.00022
Al1 -0.00598 -0.00348 0.00348
Al2 0.00038 -0.00050 -0.00255
Al3 0.00438 0.00014 -0.00261
Al4 -0.00085 0.00016 0.00351
Al5 0.06138 -0.07534 -0.14287
Al6 -0.00039 -0.00087 -0.00213
Ti1 -0.00164 -0.00012 0.00329
Ti2 0.00080 -0.00071 -0.00074
Ti3 -0.00008 -0.00255 0.00013
Ti4 -0.00166 -0.00192 0.00284
Ti5 -0.00016 0.00271 0.00044
Ti6 0.00078 0.00012 0.00219
Cl1 -0.00009 0.00016 -0.00075
Cl2 -0.00051 0.00186 -0.00166
Cl3 0.00023 0.00005 -0.00017
Cl4 0.00088 -0.00029 0.00200
Cl5 -0.00039 -0.00030 -0.00082
Cl6 0.00457 0.00095 -0.01476
Cl7 0.00113 0.00072 -0.00124
Cl8 0.00130 -0.00164 0.00119
Cl9 -0.00075 0.00033 0.00132
Cl10 0.00088 -0.00081 -0.00078
Cl11 -0.00070 0.00005 0.00071
Cl12 0.00195 -0.00047 -0.00058
Cl13 -0.00141 0.00119 -0.00345
Cl14 0.00018 0.00121 0.00073
Cl15 -0.00002 0.00169 -0.00158
Cl16 -0.00032 0.00064 0.00025
Cl17 0.00137 0.00011 0.00079
Cl18 -0.00272 -0.00530 -0.00098
Cl19 0.00580 -0.00248 -0.00210
Cl20 -0.00094 0.00236 -0.00161
Cl21 0.00023 0.00142 0.00251
Cl22 -0.00265 -0.00090 -0.00440
Cl23 -0.00066 0.00186 0.00054
Cl24 0.00141 0.00013 0.00081
Cl25 -0.00097 0.00047 -0.00075
Cl26 -0.00068 0.00077 0.00052
Cl27 0.00004 0.00013 -0.00105
Cl28 -0.00097 -0.00121 -0.00165
Cl29 0.00063 -0.00104 -0.00117
Cl30 0.00165 -0.00140 -0.00032
Cl31 0.00005 0.00062 0.00028
Cl32 -0.00054 -0.00116 -0.00083
Cl33 -0.00259 0.00069 -0.00123
Cl34 -0.06735 0.08265 0.16216
Cl35 0.00038 0.00039 0.00030
Cl36 0.00001 0.00156 -0.00020
Br1 0.00003 -0.00081 0.00020
Br2 -0.00156 0.00084 0.00171
Br3 0.00017 -0.00084 0.00078
Br4 0.00360 0.00011 0.00331
Br5 0.00124 0.00128 -0.00178
Br6 0.00081 0.00013 -0.00136
Br7 -0.00041 -0.00126 0.00205
Br8 0.00107 -0.00175 -0.00157

Cl35 moved by 0.01500 0.00000 0.00000; energy -82653.077061
Na1 0.00012 -0.00038 -0.00057
Na2 0.00452 0.00178 0.00332
Al1 -0.00001 0.00111 -0.00023
Al2 0.00390 -0.00421 0.00305
Al3 0.00054 0.00026 -0.00028
Al4 0.05966 -0.07047 -0.02472
Al5 -0.00081 0.00045 -0.00247
Al6 -0.00137 -0.00074 -0.00194
Ti1 -0.00137 -0.00083 0.00161
Ti2 0.00091 -0.00113 0.00028
Ti3 -0.00122 -0.00126 -0.00145
Ti4 -0.00127 -0.00077 0.00020
Ti5 0.00008 0.00181 0.00079
Ti6 -0.00083 -0.00328 0.00363
Cl1 -0.00210 0.00056 -0.00079
Cl2 0.00017 0.00194 0.00021
Cl3 0.00045 0.00012 -0.00044
Cl4 0.00104 -0.00048 0.00167
Cl5 0.00062 0.00016 -0.00101
Cl6 0.00061 -0.00064 0.00209
Cl7 0.00150 0.00000 0.00015
Cl8 0.00214 -0.00209 0.00185
Cl9 -0.00072 0.00037 0.00151
Cl10 -0.00024 -0.00198 -0.00097
Cl11 0.00077 -0.00268 -0.00035
Cl12 0.00177 -0.00042 -0.00056
Cl13 -0.00165 -0.00034 -0.00182
Cl14 0.00026 0.00155 0.00065
Cl15 -0.00027 0.00070 0.00038
Cl16 -0.00053 0.00086 -0.00133
Cl17 0.00010 0.00004 0.00158
Cl18 -0.00099 -0.00005 0.00019
Cl19 -0.00035 0.00067 -0.00024
Cl20 -0.00046 0.00165 -0.00030
Cl21 0.00032 0.00046 0.00055
Cl22 -0.00279 -0.00068 -0.00400
Cl23 0.00063 0.00068 0.00083
Cl24 0.00999 -0.00040 -0.01137
Cl25 0.00225 0.00207 -0.00177
Cl26 -0.00024 0.00085 0.00029
Cl27 0.00134 0.00108 -0.00227
Cl28 -0.00511 0.00039 -0.00061
Cl29 0.00024 0.00027 -0.00116
Cl30 0.00135 -0.00144 -0.00026
Cl31 0.00480 -0.00844 0.00172
Cl32 0.00040 -0.00114 -0.00050
Cl33 -0.00187 0.00124 -0.00166
Cl34 0.00100 0.00045 0.00068
Cl35 -0.08034 0.08111 0.03155
Cl36 0.00058 0.00215 -0.00020
Br1 0.00014 -0.00027 0.00024
Br2 -0.00165 0.00086 0.00171
Br3 -0.00009 -0.00058 0.00022
Br4 0.00355 0.00008 0.00333
Br5 0.00108 0.00055 -0.00071
Br6 -0.00056 0.00025 -0.00113
Br7 -0.00058 -0.00090 0.00101
Br8 0.00058 -0.00095 -0.00022

Cl35 moved by -0.01500 0.00000 0.00000; energy -82653.077054
Na1 0.00011 -0.00083 -0.00034
Na2 -0.00412 -0.00059 -0.00411
Al1 -0.00092 -0.00036 -0.00023
Al2 -0.00288 0.00260 -0.00667
Al3 0.00131 -0.00028 -0.00042
Al4 -0.06079 0.06670 0.02918
Al5 -0.00133 -0.00058 -0.00246
Al6 0.00068 -0.00078 0.00020
Ti1 -0.00078 -0.00040 0.00167
Ti2 0.00099 -0.00086 -0.00053
Ti3 0.00108 -0.00314 -0.00215
Ti4 -0.00065 -0.00152 0.00058
Ti5 0.00023 0.00155 0.00022
Ti6 0.00273 0.00299 -0.00131
Cl1 0.00193 -0.00011 -0.00107
Cl2 -0.00074 0.00112 -0.00226
Cl3 0.00021 -0.00001 -0.00080
Cl4 0.00092 -0.00036 0.00207
Cl5 -0.00029 0.00011 -0.00109
Cl6 0.00092 -0.00027 0.00177
Cl7 0.00128 0.00043 -0.00064
Cl8 0.00032 -0.00114 -0.00002
Cl9 -0.00045 0.00095 0.00197
Cl10 0.00005 -0.00136 -0.00088
Cl11 -0.00251 0.00291 0.00215
Cl12 0.00126 -0.00049 -0.00058
Cl13 -0.00148 -0.00007 -0.00196
Cl14 0.00025 0.00135 0.00075
Cl15 -0.00032 0.00077 0.00051
Cl16 -0.00006 0.00060 0.00113
Cl17 0.00022 0.00054 0.00167
Cl18 -0.00098 0.00037 0.00020
Cl19 -0.00018 0.00083 -0.00031
Cl20 -0.00073 0.00193 -0.00085
Cl21 0.00019 0.00062 0.00069
Cl22 -0.00292 -0.00051 -0.00362
Cl23 0.00038 0.00081 0.00051
Cl24 -0.00703 0.00106 0.01239
Cl25 -0.00411 -0.00144 0.00104
Cl26 -0.00043 0.00110 0.00006
Cl27 -0.00098 -0.00028 0.00075
Cl28 0.00332 -0.00199 -0.00206
Cl29 0.00056 -0.00189 -0.00089
Cl30 0.00094 -0.00144 -0.00023
Cl31 -0.00459 0.00975 -0.00063
Cl32 0.00044 -0.00101 -0.00046
Cl33 -0.00372 -0.00006 -0.00042
Cl34 0.00103 0.00064 0.00079
Cl35 0.08026 -0.07680 -0.02897
Cl36 -0.00049 0.00047 0.00008
Br1 0.00008 -0.00061 0.00025
Br2 -0.00174 0.00084 0.00173
Br3 0.00005 -0.00078 0.00055
Br4 0.00296 -0.00035 0.00377
Br5 0.00116 0.00089 -0.00069
Br6 -0.00065 0.00025 -0.00111
Br7 -0.00054 -0.00096 0.00115
Br8 0.00053 -0.00092 -0.00016

Cl35 moved by -0.00052 0.01499 0.00000; energy -82653.076590
Na1 0.00008 -0.00147 -0.00027
Na2 0.00242 0.00489 0.00378
Al1 -0.00055 -0.00219 0.00005
Al2 -0.00148 0.00157 -0.00275
Al3 0.00100 -0.00012 -0.00098
Al4 -0.06972 0.11462 0.04612
Al5 -0.00044 -0.00143 -0.00251
Al6 -0.00009 -0.00117 0.00036
Ti1 -0.00144 0.00102 0.00043
Ti2 0.00075 -0.00021 -0.00069
Ti3 0.00135 -0.00402 -0.00234
Ti4 -0.00077 -0.00194 0.00062
Ti5 0.00018 0.00124 0.00020
Ti6 0.00071 0.00333 0.00231
Cl1 0.00093 -0.00042 -0.00222
Cl2 0.00046 0.00076 0.00070
Cl3 0.00035 -0.00005 -0.00093
Cl4 0.00091 -0.00038 0.00199
Cl5 0.00027 -0.00006 -0.00091
Cl6 0.00092 0.00010 0.00141
Cl7 0.00122 0.00060 -0.00090
Cl8 0.00067 -0.00127 0.00003
Cl9 -0.00025 0.00133 0.00224
Cl10 0.00001 -0.00071 -0.00084
Cl11 -0.00414 0.00495 0.00324
Cl12 0.00177 -0.00051 -0.00057
Cl13 -0.00171 0.00069 -0.00214
Cl14 0.00011 0.00099 0.00068
Cl15 -0.00034 0.00081 0.00058
Cl16 -0.00006 0.00039 0.00011
Cl17 -0.00009 0.00119 0.00174
Cl18 -0.00110 0.00048 0.00022
Cl19 -0.00061 0.00143 -0.00015
Cl20 -0.00076 0.00201 -0.00097
Cl21 0.00016 0.00071 0.00091
Cl22 -0.00292 -0.00049 -0.00357
Cl23 0.00049 0.00108 0.00051
Cl24 -0.00037 -0.00219 0.00343
Cl25 -0.00037 -0.00012 -0.00009
Cl26 -0.00022 0.00121 0.00027
Cl27 -0.00033 -0.00098 -0.00189
Cl28 -0.00158 0.01025 0.01003
Cl29 0.00179 -0.00113 -0.00182
Cl30 0.00102 -0.00140 -0.00023
Cl31 -0.00785 0.00715 -0.00071
Cl32 0.00050 -0.00080 -0.00044
Cl33 -0.00320 0.00026 -0.00090
Cl34 0.00087 0.00085 0.00092
Cl35 0.07952 -0.13954 -0.05991
Cl36 -0.00012 0.00084 -0.00004
Br1 -0.00013 -0.00119 0.00021
Br2 -0.00154 0.00085 0.00172
Br3 0.00024 -0.00104 0.00082
Br4 0.00294 -0.00036 0.00374
Br5 0.00124 0.00111 -0.00068
Br6 -0.00063 0.00025 -0.00110
Br7 -0.00058 -0.00091 0.00111
Br8 0.00047 -0.00086 0.00003

Cl35 moved by 0.00052 -0.01499 0.00000; energy -82653.076545
Na1 0.00016 0.00026 -0.00064
Na2 -0.00177 -0.00356 -0.00424
Al1 -0.00038 0.00291 -0.00049
Al2 0.00246 -0.00313 -0.00091
Al3 0.00085 0.00009 0.00028
Al4 0.07285 -0.12082 -0.04356
Al5 -0.00172 0.00129 -0.00241
Al6 -0.00061 -0.00033 -0.00212
Ti1 -0.00072 -0.00222 0.00283
Ti2 0.00115 -0.00179 0.00044
Ti3 -0.00149 -0.00038 -0.00126
Ti4 -0.00115 -0.00035 0.00016
Ti5 0.00013 0.00213 0.00081
Ti6 0.00116 -0.00373 0.00010
Cl1 -0.00110 0.00086 0.00036
Cl2 -0.00102 0.00227 -0.00275
Cl3 0.00031 0.00016 -0.00031
Cl4 0.00105 -0.00045 0.00175
Cl5 0.00007 0.00035 -0.00118
Cl6 0.00061 -0.00101 0.00244
Cl7 0.00156 -0.00017 0.00040
Cl8 0.00180 -0.00198 0.00181
Cl9 -0.00091 0.00000 0.00125
Cl10 -0.00021 -0.00262 -0.00102
Cl11 0.00231 -0.00460 -0.00136
Cl12 0.00127 -0.00040 -0.00057
Cl13 -0.00142 -0.00108 -0.00165
Cl14 0.00040 0.00192 0.00072
Cl15 -0.00026 0.00067 0.00032
Cl16 -0.00052 0.00107 -0.00030
Cl17 0.00040 -0.00060 0.00151
Cl18 -0.00087 -0.00016 0.00017
Cl19 0.00009 0.00007 -0.00040
Cl20 -0.00043 0.00157 -0.00018
Cl21 0.00034 0.00037 0.00032
Cl22 -0.00279 -0.00070 -0.00405
Cl23 0.00052 0.00040 0.00083
Cl24 0.00310 0.00293 -0.00212
Cl25 -0.00136 0.00083 -0.00069
Cl26 -0.00046 0.00074 0.00007
Cl27 0.00072 0.00179 0.00030
Cl28 -0.00019 -0.01215 -0.01305
Cl29 -0.00102 -0.00048 -0.00022
Cl30 0.00127 -0.00147 -0.00026
Cl31 0.00819 -0.00581 0.00182
Cl32 0.00033 -0.00134 -0.00053
Cl33 -0.00236 0.00094 -0.00119
Cl34 0.00116 0.00024 0.00054
Cl35 -0.08401 0.14618 0.06412
Cl36 0.00021 0.00177 -0.00008
Br1 0.00034 0.00030 0.00028
Br2 -0.00185 0.00085 0.00173
Br3 -0.00028 -0.00032 -0.00005
Br4 0.00357 0.00008 0.00335
Br5 0.00100 0.00033 -0.00072
Br6 -0.00059 0.00025 -0.00114
Br7 -0.00055 -0.00095 0.00105
Br8 0.00064 -0.00101 -0.00040

Cl35 moved by -0.00124 -0.00163 0.01486; energy -82653.077307
Na1 0.00005 -0.00081 -0.00017
Na2 0.00429 0.00354 0.00735
Al1 -0.00040 0.00009 0.00062
Al2 0.00198 0.00070 -0.00471
Al3 0.00099 -0.00090 -0.00029
Al4 -0.02743 0.03851 0.03463
Al5 -0.00068 -0.00075 -0.00247
Al6 0.00024 -0.00036 -0.00084
Ti1 -0.00138 0.00007 -0.00025
Ti2 0.00078 -0.00084 -0.00146
Ti3 0.00043 -0.00271 -0.00159
Ti4 -0.00099 -0.00117 -0.00028
Ti5 0.00010 0.00158 -0.00032
Ti6 0.00326 0.00145 0.00123
Cl1 -0.00095 -0.00064 0.00293
Cl2 0.00117 0.00150 0.00219
Cl3 0.00030 -0.00005 -0.00053
Cl4 0.00079 -0.00021 0.00245
Cl5 0.00018 0.00067 -0.00093
Cl6 0.00079 -0.00024 0.00161
Cl7 0.00128 0.00040 -0.00069
Cl8 0.00115 -0.00182 0.00070
Cl9 -0.00051 0.00077 0.00182
Cl10 -0.00016 -0.00167 -0.00118
Cl11 -0.00203 0.00205 0.00152
Cl12 0.00171 -0.00045 -0.00051
Cl13 -0.00166 0.00000 -0.00218
Cl14 0.00025 0.00136 0.00086
Cl15 -0.00042 0.00088 0.00079
Cl16 -0.00062 0.00089 0.00079
Cl17 0.00015 0.00033 0.00142
Cl18 -0.00100 0.00040 0.00017
Cl19 -0.00049 0.00111 -0.00017
Cl20 -0.00050 0.00164 -0.00031
Cl21 0.00019 0.00073 0.00078
Cl22 -0.00301 -0.00040 -0.00341
Cl23 0.00037 0.00054 0.00062
Cl24 -0.00650 0.00190 0.00580
Cl25 -0.00196 0.00038 -0.00123
Cl26 -0.00028 0.00122 -0.00011
Cl27 -0.00180 -0.00064 0.00140
Cl28 -0.00133 0.00928 0.00161
Cl29 0.00016 -0.00165 -0.00072
Cl30 0.00118 -0.00145 -0.00021
Cl31 0.00381 -0.00341 -0.00181
Cl32 0.00043 -0.00103 -0.00043
Cl33 -0.00309 0.00037 -0.00088
Cl34 0.00092 0.00069 0.00090
Cl35 0.02844 -0.05091 -0.05110
Cl36 -0.00056 0.00072 0.00002
Br1 0.00000 -0.00066 0.00020
Br2 -0.00157 0.00085 0.00175
Br3 0.00023 -0.00100 0.00091
Br4 0.00320 -0.00021 0.00357
Br5 0.00114 0.00076 -0.00069
Br6 -0.00053 0.00025 -0.00111
Br7 -0.00043 -0.00106 0.00143
Br8 0.00030 -0.00062 0.00047

Cl35 moved by 0.00124 0.00163 -0.01486; energy -82653.077298
Na1 0.00019 -0.00040 -0.00074
Na2 -0.00395 -0.00238 -0.00801
Al1 -0.00052 0.00066 -0.00106
Al2 -0.00101 -0.00228 0.00105
Al3 0.00087 0.00088 -0.00042
Al4 0.02545 -0.03952 -0.02826
Al5 -0.00147 0.00062 -0.00245
Al6 -0.00093 -0.00115 -0.00093
Ti1 -0.00079 -0.00127 0.00350
Ti2 0.00111 -0.00115 0.00121
Ti3 -0.00058 -0.00170 -0.00200
Ti4 -0.00093 -0.00112 0.00106
Ti5 0.00021 0.00177 0.00133
Ti6 -0.00131 -0.00175 0.00115
Cl1 0.00079 0.00111 -0.00494
Cl2 -0.00167 0.00157 -0.00415
Cl3 0.00035 0.00016 -0.00070
Cl4 0.00117 -0.00063 0.00129
Cl5 0.00016 -0.00039 -0.00116
Cl6 0.00073 -0.00067 0.00224
Cl7 0.00149 0.00003 0.00020
Cl8 0.00132 -0.00143 0.00115
Cl9 -0.00065 0.00055 0.00166
Cl10 -0.00004 -0.00168 -0.00068
Cl11 0.00029 -0.00184 0.00026
Cl12 0.00134 -0.00046 -0.00063
Cl13 -0.00148 -0.00039 -0.00162
Cl14 0.00026 0.00153 0.00054
Cl15 -0.00017 0.00060 0.00011
Cl16 0.00004 0.00057 -0.00098
Cl17 0.00017 0.00025 0.00182
Cl18 -0.00097 -0.00008 0.00022
Cl19 -0.00004 0.00039 -0.00038
Cl20 -0.00068 0.00194 -0.00084
Cl21 0.00031 0.00035 0.00046
Cl22 -0.00270 -0.00079 -0.00421
Cl23 0.00064 0.00094 0.00072
Cl24 0.00941 -0.00123 -0.00458
Cl25 0.00020 0.00031 0.00045
Cl26 -0.00040 0.00073 0.00045
Cl27 0.00209 0.00141 -0.00287
Cl28 -0.00046 -0.01109 -0.00435
Cl29 0.00063 0.00002 -0.00132
Cl30 0.00111 -0.00143 -0.00028
Cl31 -0.00363 0.00487 0.00287
Cl32 0.00041 -0.00111 -0.00053
Cl33 -0.00250 0.00081 -0.00120
Cl34 0.00110 0.00041 0.00058
Cl35 -0.02763 0.05247 0.05161
Cl36 0.00065 0.00189 -0.00014
Br1 0.00022 -0.00024 0.00029
Br2 -0.00182 0.00085 0.00170
Br3 -0.00027 -0.00036 -0.00013
Br4 0.00332 -0.00006 0.00352
Br5 0.00109 0.00068 -0.00071
Br6 -0.00068 0.00025 -0.00113
Br7 -0.00070 -0.00080 0.00073
Br8 0.00080 -0.00125 -0.00083

Cl36 moved by 0.01500 0.00000 0.00000; energy -82653.076715
Na1 -0.00098 -0.00128 -0.00141
Na2 -0.00200 0.00148 0.00107
Al1 0.00000 0.00112 -0.00007
Al2 0.01812 0.00983 0.00004
Al3 0.00154 -0.00086 -0.00044
Al4 -0.00265 -0.00150 0.00489
Al5 -0.00099 -0.00075 -0.00247
Al6 0.06367 -0.00393 -0.00139
Ti1 -0.00036 -0.00063 0.00139
Ti2 0.00015 -0.00067 -0.00076
Ti3 -0.00038 -0.00231 -0.00273
Ti4 -0.00070 -0.00144 0.00025
Ti5 -0.00064 0.00160 0.00049
Ti6 0.00066 -0.00003 0.00090
Cl1 0.01703 0.01091 -0.00175
Cl2 -0.00028 0.00147 -0.00095
Cl3 0.01258 -0.00437 -0.00776
Cl4 0.00095 -0.00034 0.00204
Cl5 0.00003 0.00033 -0.00108
Cl6 0.00060 -0.00049 0.00196
Cl7 0.00158 0.00009 0.00031
Cl8 0.01330 -0.00580 0.00903
Cl9 -0.00046 0.00087 0.00192
Cl10 0.00178 -0.00273 -0.00167
Cl11 -0.00078 0.00018 0.00100
Cl12 0.00102 -0.00048 -0.00062
Cl13 -0.00161 -0.00034 -0.00196
Cl14 0.00041 0.00133 0.00067
Cl15 -0.00039 0.00086 0.00065
Cl16 -0.00285 0.00417 0.00182
Cl17 0.00015 0.00019 0.00160
Cl18 -0.00104 0.00048 0.00023
Cl19 -0.00012 0.00086 -0.00028
Cl20 -0.00061 0.00183 -0.00062
Cl21 0.00009 0.00099 0.00066
Cl22 -0.00281 -0.00061 -0.00388
Cl23 0.00980 0.01047 0.00144
Cl24 0.00053 0.00435 -0.00218
Cl25 -0.00073 0.00016 -0.00007
Cl26 -0.00046 0.00136 0.00019
Cl27 0.00023 0.00044 -0.00077
Cl28 -0.00063 -0.00035 -0.00164
Cl29 0.00051 -0.00086 -0.00106
Cl30 0.00097 -0.00142 -0.00026
Cl31 0.00014 0.00113 -0.00012
Cl32 0.00047 -0.00094 -0.00051
Cl33 -0.00283 0.00055 -0.00099
Cl34 0.00088 0.00070 0.00079
Cl35 0.00088 0.00041 -0.00011
Cl36 -0.12700 -0.02458 -0.00201
Br1 0.00009 -0.00054 0.00024
Br2 -0.00130 0.00081 0.00165
Br3 0.00018 -0.00092 0.00089
Br4 0.00316 -0.00018 0.00367
Br5 0.00114 0.00084 -0.00070
Br6 -0.00006 0.00026 -0.00111
Br7 -0.00038 -0.00100 0.00134
Br8 0.00037 -0.00070 0.00018

Cl36 moved by -0.01500 0.00000 0.00000; energy -82653.076745
Na1 0.00121 0.00007 0.00049
Na2 0.00266 -0.00019 -0.00152
Al1 -0.00094 -0.00037 -0.00039
Al2 -0.01734 -0.01228 -0.00373
Al3 0.00033 0.00083 -0.00026
Al4 0.00050 0.00079 0.00089
Al5 -0.00117 0.00062 -0.00245
Al6 -0.05823 0.00274 -0.00036
Ti1 -0.00179 -0.00058 0.00187
Ti2 0.00175 -0.00133 0.00052
Ti3 0.00020 -0.00207 -0.00087
Ti4 -0.00122 -0.00084 0.00052
Ti5 0.00094 0.00176 0.00054
Ti6 0.00125 -0.00031 0.00145
Cl1 -0.01753 -0.01072 -0.00015
Cl2 -0.00028 0.00157 -0.00111
Cl3 -0.01172 0.00439 0.00638
Cl4 0.00101 -0.00049 0.00170
Cl5 0.00030 -0.00005 -0.00101
Cl6 0.00093 -0.00043 0.00189
Cl7 0.00120 0.00034 -0.00079
Cl8 -0.01061 0.00247 -0.00701
Cl9 -0.00070 0.00044 0.00155
Cl10 -0.00204 -0.00058 -0.00014
Cl11 -0.00094 0.00000 0.00078
Cl12 0.00201 -0.00042 -0.00052
Cl13 -0.00152 -0.00006 -0.00183
Cl14 0.00010 0.00157 0.00073
Cl15 -0.00020 0.00062 0.00025
Cl16 0.00230 -0.00260 -0.00196
Cl17 0.00017 0.00039 0.00164
Cl18 -0.00093 -0.00016 0.00017
Cl19 -0.00041 0.00064 -0.00026
Cl20 -0.00057 0.00175 -0.00053
Cl21 0.00041 0.00010 0.00058
Cl22 -0.00290 -0.00058 -0.00374
Cl23 -0.00860 -0.00878 -0.00011
Cl24 0.00232 -0.00351 0.00334
Cl25 -0.00103 0.00052 -0.00070
Cl26 -0.00022 0.00059 0.00016
Cl27 0.00014 0.00037 -0.00079
Cl28 -0.00114 -0.00136 -0.00113
Cl29 0.00028 -0.00075 -0.00098
Cl30 0.00131 -0.00145 -0.00023
Cl31 0.00008 0.00030 0.00119
Cl32 0.00037 -0.00120 -0.00045
Cl33 -0.00275 0.00064 -0.00110
Cl34 0.00114 0.00039 0.00069
Cl35 -0.00020 0.00070 0.00105
Cl36 0.12094 0.02772 0.00192
Br1 0.00013 -0.00035 0.00025
Br2 -0.00209 0.00089 0.00180
Br3 -0.00022 -0.00044 -0.00012
Br4 0.00336 -0.00008 0.00342
Br5 0.00109 0.00060 -0.00070
Br6 -0.00116 0.00024 -0.00114
Br7 -0.00077 -0.00086 0.00080
Br8 0.00073 -0.00117 -0.00053

Cl36 moved by -0.00052 0.01499 0.00000; energy -82653.076730
Na1 -0.00065 -0.00162 -0.00154
Na2 -0.00043 0.00095 0.00028
Al1 0.00055 -0.00033 -0.00146
Al2 0.02382 0.08342 0.00749
Al3 0.00128 -0.00208 -0.00041
Al4 -0.00571 -0.00174 0.00595
Al5 -0.00075 -0.00243 -0.00238
Al6 -0.02162 0.01393 0.00017
Ti1 -0.00121 0.00052 0.00203
Ti2 0.00073 -0.00096 -0.00089
Ti3 -0.00054 -0.00197 -0.00269
Ti4 -0.00074 -0.00187 0.00004
Ti5 -0.00035 0.00141 0.00124
Ti6 0.00107 -0.00028 0.00148
Cl1 0.00608 0.00184 -0.00132
Cl2 -0.00027 0.00147 -0.00105
Cl3 -0.00127 -0.00281 -0.00024
Cl4 0.00086 -0.00022 0.00221
Cl5 0.00011 0.00093 -0.00104
Cl6 0.00033 0.00118 0.00214
Cl7 0.00158 -0.00009 0.00045
Cl8 0.00087 -0.00483 0.00079
Cl9 -0.00046 0.00087 0.00194
Cl10 -0.00088 -0.00131 -0.00039
Cl11 -0.00074 -0.00003 0.00088
Cl12 0.00159 -0.00050 -0.00056
Cl13 -0.00168 -0.00014 -0.00145
Cl14 0.00030 0.00135 0.00077
Cl15 -0.00048 0.00101 0.00086
Cl16 0.00106 0.01068 0.00641
Cl17 -0.00006 0.00062 0.00188
Cl18 -0.00068 0.00111 0.00028
Cl19 -0.00027 0.00110 -0.00034
Cl20 -0.00062 0.00185 -0.00062
Cl21 0.00007 0.00127 0.00077
Cl22 -0.00272 -0.00078 -0.00412
Cl23 0.01333 0.01006 0.00134
Cl24 0.00577 0.01202 -0.00793
Cl25 -0.00091 0.00044 -0.00057
Cl26 -0.00049 0.00168 0.00006
Cl27 0.00015 0.00031 -0.00088
Cl28 -0.00006 -0.00031 -0.00136
Cl29 0.00037 -0.00073 -0.00101
Cl30 0.00102 -0.00139 -0.00025
Cl31 0.00038 0.00161 -0.00082
Cl32 0.00053 -0.00075 -0.00051
Cl33 -0.00278 0.00059 -0.00105
Cl34 0.00068 0.00207 0.00061
Cl35 0.00115 0.00013 -0.00008
Cl36 -0.02015 -0.12520 -0.00975
Br1 -0.00008 -0.00107 0.00026
Br2 -0.00162 0.00079 0.00164
Br3 0.00018 -0.00086 0.00071
Br4 0.00317 -0.00017 0.00361
Br5 0.00121 0.00107 -0.00068
Br6 -0.00035 0.00023 -0.00109
Br7 -0.00057 -0.00074 0.00076
Br8 0.00083 -0.00130 -0.00067

Cl36 moved by 0.00052 -0.01499 0.00000; energy -82653.076663
Na1 0.00090 0.00042 0.00062
Na2 0.00111 0.00030 -0.00072
Al1 -0.00146 0.00108 0.00100
Al2 -0.02583 -0.09078 -0.01184
Al3 0.00057 0.00205 -0.00029
Al4 0.00368 0.00105 -0.00023
Al5 -0.00140 0.00230 -0.00254
Al6 0.02078 -0.01511 -0.00193
Ti1 -0.00096 -0.00174 0.00123
Ti2 0.00118 -0.00105 0.00064
Ti3 0.00037 -0.00241 -0.00090
Ti4 -0.00118 -0.00041 0.00074
Ti5 0.00067 0.00195 -0.00022
Ti6 0.00085 -0.00007 0.00088
Cl1 -0.00631 -0.00141 -0.00057
Cl2 -0.00029 0.00157 -0.00101
Cl3 0.00182 0.00297 -0.00095
Cl4 0.00110 -0.00061 0.00153
Cl5 0.00023 -0.00065 -0.00105
Cl6 0.00118 -0.00201 0.00174
Cl7 0.00119 0.00052 -0.00094
Cl8 0.00148 0.00164 0.00098
Cl9 -0.00071 0.00044 0.00153
Cl10 0.00066 -0.00204 -0.00146
Cl11 -0.00098 0.00021 0.00090
Cl12 0.00145 -0.00041 -0.00058
Cl13 -0.00145 -0.00027 -0.00233
Cl14 0.00021 0.00156 0.00063
Cl15 -0.00011 0.00046 0.00003
Cl16 -0.00166 -0.00941 -0.00676
Cl17 0.00038 -0.00004 0.00137
Cl18 -0.00129 -0.00079 0.00011
Cl19 -0.00026 0.00039 -0.00021
Cl20 -0.00057 0.00173 -0.00053
Cl21 0.00043 -0.00019 0.00046
Cl22 -0.00300 -0.00041 -0.00351
Cl23 -0.01210 -0.00848 -0.00001
Cl24 -0.00306 -0.01159 0.00937
Cl25 -0.00085 0.00026 -0.00020
Cl26 -0.00018 0.00027 0.00029
Cl27 0.00022 0.00050 -0.00068
Cl28 -0.00173 -0.00141 -0.00141
Cl29 0.00041 -0.00087 -0.00102
Cl30 0.00127 -0.00149 -0.00024
Cl31 -0.00018 -0.00020 0.00192
Cl32 0.00031 -0.00139 -0.00045
Cl33 -0.00280 0.00060 -0.00104
Cl34 0.00134 -0.00092 0.00084
Cl35 -0.00049 0.00099 0.00102
Cl36 0.02351 0.13344 0.01031
Br1 0.00030 0.00019 0.00023
Br2 -0.00177 0.00091 0.00180
Br3 -0.00022 -0.00050 0.00005
Br4 0.00335 -0.00010 0.00347
Br5 0.00102 0.00037 -0.00072
Br6 -0.00087 0.00027 -0.00115
Br7 -0.00055 -0.00113 0.00140
Br8 0.00027 -0.00057 0.00031

Cl36 moved by -0.00124 -0.00163 0.01486; energy -82653.077470
Na1 0.00026 -0.00056 -0.00023
Na2 0.00029 0.00104 0.00010
Al1 -0.00061 0.00022 0.00010
Al2 -0.00142 -0.00279 0.00633
Al3 0.00085 0.00010 -0.00002
Al4 0.00154 0.00056 0.00126
Al5 -0.00104 -0.00007 -0.00250
Al6 -0.00553 -0.00111 0.00759
Ti1 -0.00082 -0.00092 0.00060
Ti2 0.00116 -0.00143 -0.00033
Ti3 0.00006 -0.00244 -0.00215
Ti4 -0.00091 -0.00117 0.00001
Ti5 0.00034 0.00178 0.00045
Ti6 0.00084 0.00001 0.00035
Cl1 -0.00150 -0.00054 -0.00273
Cl2 -0.00016 0.00132 -0.00059
Cl3 -0.00713 0.00243 0.00086
Cl4 0.00092 -0.00031 0.00208
Cl5 0.00017 0.00005 -0.00120
Cl6 0.00083 -0.00014 0.00200
Cl7 0.00138 0.00022 -0.00023
Cl8 0.00841 -0.00313 0.00277
Cl9 -0.00053 0.00075 0.00183
Cl10 -0.00068 -0.00133 -0.00074
Cl11 -0.00099 0.00025 0.00098
Cl12 0.00134 -0.00049 -0.00053
Cl13 -0.00161 -0.00008 -0.00194
Cl14 0.00025 0.00163 0.00076
Cl15 -0.00038 0.00085 0.00064
Cl16 0.00038 0.00684 0.00096
Cl17 0.00018 0.00029 0.00158
Cl18 -0.00098 0.00012 0.00020
Cl19 -0.00029 0.00074 -0.00030
Cl20 -0.00053 0.00171 -0.00040
Cl21 0.00031 0.00049 0.00050
Cl22 -0.00288 -0.00059 -0.00375
Cl23 -0.00132 -0.00087 -0.00102
Cl24 -0.00090 -0.00875 0.00463
Cl25 -0.00076 0.00011 0.00007
Cl26 -0.00035 0.00092 0.00005
Cl27 0.00027 0.00056 -0.00060
Cl28 -0.00146 -0.00120 -0.00157
Cl29 0.00038 -0.00082 -0.00097
Cl30 0.00112 -0.00143 -0.00023
Cl31 -0.00002 0.00022 0.00133
Cl32 0.00039 -0.00113 -0.00048
Cl33 -0.00292 0.00050 -0.00092
Cl34 0.00101 0.00029 0.00087
Cl35 0.00006 0.00063 0.00064
Cl36 0.01127 0.00732 -0.02359
Br1 0.00019 -0.00029 0.00026
Br2 -0.00181 0.00084 0.00173
Br3 -0.00004 -0.00062 0.00031
Br4 0.00319 -0.00016 0.00359
Br5 0.00111 0.00073 -0.00070
Br6 -0.00070 0.00027 -0.00115
Br7 -0.00052 -0.00095 0.00112
Br8 0.00028 -0.00051 0.00225

Cl36 moved by 0.00124 0.00163 -0.01486; energy -82653.077476
Na1 -0.00002 -0.00065 -0.00069
Na2 0.00038 0.00023 -0.00055
Al1 -0.00032 0.00054 -0.00057
Al2 0.00256 0.00192 -0.00991
Al3 0.00100 -0.00013 -0.00068
Al4 -0.00362 -0.00126 0.00448
Al5 -0.00111 -0.00008 -0.00241
Al6 0.00434 -0.00029 -0.00926
Ti1 -0.00135 -0.00029 0.00266
Ti2 0.00074 -0.00058 0.00008
Ti3 -0.00024 -0.00194 -0.00144
Ti4 -0.00100 -0.00111 0.00076
Ti5 -0.00002 0.00158 0.00058
Ti6 0.00107 -0.00035 0.00201
Cl1 0.00134 0.00099 0.00083
Cl2 -0.00040 0.00173 -0.00147
Cl3 0.00785 -0.00237 -0.00209
Cl4 0.00104 -0.00052 0.00165
Cl5 0.00017 0.00023 -0.00090
Cl6 0.00069 -0.00076 0.00185
Cl7 0.00140 0.00021 -0.00026
Cl8 -0.00587 -0.00014 -0.00092
Cl9 -0.00063 0.00056 0.00165
Cl10 0.00046 -0.00201 -0.00111
Cl11 -0.00072 -0.00007 0.00080
Cl12 0.00170 -0.00042 -0.00061
Cl13 -0.00153 -0.00032 -0.00184
Cl14 0.00026 0.00127 0.00065
Cl15 -0.00022 0.00063 0.00026
Cl16 -0.00095 -0.00542 -0.00114
Cl17 0.00014 0.00029 0.00167
Cl18 -0.00098 0.00020 0.00019
Cl19 -0.00024 0.00076 -0.00024
Cl20 -0.00065 0.00187 -0.00075
Cl21 0.00020 0.00059 0.00074
Cl22 -0.00283 -0.00059 -0.00387
Cl23 0.00234 0.00235 0.00236
Cl24 0.00369 0.00933 -0.00336
Cl25 -0.00100 0.00058 -0.00084
Cl26 -0.00033 0.00103 0.00030
Cl27 0.00010 0.00025 -0.00096
Cl28 -0.00032 -0.00051 -0.00120
Cl29 0.00040 -0.00078 -0.00107
Cl30 0.00117 -0.00145 -0.00026
Cl31 0.00024 0.00120 -0.00024
Cl32 0.00044 -0.00102 -0.00049
Cl33 -0.00266 0.00068 -0.00117
Cl34 0.00102 0.00081 0.00059
Cl35 0.00061 0.00049 0.00029
Cl36 -0.01098 -0.00529 0.02342
Br1 0.00003 -0.00061 0.00023
Br2 -0.00158 0.00086 0.00172
Br3 -0.00001 -0.00074 0.00046
Br4 0.00333 -0.00011 0.00349
Br5 0.00112 0.00070 -0.00070
Br6 -0.00052 0.00023 -0.00109
Br7 -0.00061 -0.00091 0.00103
Br8 0.00082 -0.00137 -0.00272

Br1 moved by 0.01500 0.00000 0.00000; energy -82653.077380
Na1 0.00009 -0.00069 -0.00048
Na2 0.00036 0.00074 -0.00024
Al1 -0.00034 0.00009 -0.00021
Al2 0.00041 -0.00022 -0.00176
Al3 0.00093 -0.00008 -0.00034
Al4 -0.00133 0.00019 0.00261
Al5 -0.00105 -0.00033 -0.00256
Al6 -0.00039 -0.00077 -0.00111
Ti1 0.03233 0.05532 0.00425
Ti2 0.00096 -0.00128 -0.00027
Ti3 -0.00040 -0.00271 -0.00171
Ti4 -0.00057 -0.00331 0.00059
Ti5 -0.00017 0.00114 0.00047
Ti6 0.00067 -0.00026 0.00083
Cl1 -0.00006 0.00014 -0.00095
Cl2 -0.00353 0.00079 -0.00550
Cl3 0.00033 0.00003 -0.00053
Cl4 0.00368 0.00122 0.00154
Cl5 0.00017 0.00015 -0.00107
Cl6 0.00076 -0.00040 0.00190
Cl7 0.00136 0.00029 -0.00036
Cl8 0.00127 -0.00167 0.00101
Cl9 -0.00048 0.00090 0.00191
Cl10 -0.00010 -0.00161 -0.00091
Cl11 -0.00087 0.00013 0.00089
Cl12 0.00466 0.00603 -0.00026
Cl13 -0.00164 -0.00008 -0.00196
Cl14 0.00187 0.00150 -0.00002
Cl15 -0.00043 0.00123 0.00076
Cl16 -0.00013 0.00037 -0.00023
Cl17 0.00012 0.00041 0.00167
Cl18 -0.00095 0.00026 0.00021
Cl19 -0.00028 0.00080 -0.00026
Cl20 -0.00091 0.00225 -0.00120
Cl21 0.00024 0.00059 0.00062
Cl22 -0.00289 -0.00045 -0.00377
Cl23 0.00051 0.00078 0.00071
Cl24 0.00141 0.00026 0.00066
Cl25 -0.00080 0.00021 -0.00013
Cl26 -0.00035 0.00101 0.00018
Cl27 0.00114 0.00052 -0.00022
Cl28 -0.00085 -0.00094 -0.00135
Cl29 0.00029 -0.00089 -0.00117
Cl30 0.00085 -0.00130 -0.00026
Cl31 0.00026 0.00048 0.00079
Cl32 0.00054 -0.00070 -0.00049
Cl33 -0.00205 0.00034 -0.00132
Cl34 0.00098 0.00067 0.00082
Cl35 0.00036 0.00032 0.00033
Cl36 0.00003 0.00112 0.00000
Br1 -0.03727 -0.06165 -0.00152
Br2 -0.00011 0.00055 0.00248
Br3 -0.00009 -0.00062 0.00029
Br4 0.00349 -0.00002 0.00340
Br5 0.00140 0.00153 -0.00067
Br6 -0.00041 0.00028 -0.00110
Br7 -0.00064 -0.00086 0.00107
Br8 -0.00240 -0.00183 0.00386

Br1 moved by -0.01500 0.00000 0.00000; energy -82653.077374
Na1 0.00014 -0.00051 -0.00043
Na2 0.00030 0.00053 -0.00020
Al1 -0.00058 0.00066 -0.00024
Al2 0.00058 -0.00138 -0.00186
Al3 0.00093 0.00006 -0.00036
Al4 -0.00075 -0.00089 0.00314
Al5 -0.00111 0.00021 -0.00236
Al6 -0.00031 -0.00074 -0.00065
Ti1 -0.03501 -0.05612 -0.00098
Ti2 0.00097 -0.00072 0.00004
Ti3 0.00023 -0.00166 -0.00188
Ti4 -0.00137 0.00106 0.00019
Ti5 0.00049 0.00223 0.00054
Ti6 0.00127 -0.00006 0.00153
Cl1 -0.00011 0.00031 -0.00093
Cl2 0.00300 0.00221 0.00345
Cl3 0.00032 0.00008 -0.00070
Cl4 -0.00184 -0.00213 0.00221
Cl5 0.00016 0.00013 -0.00103
Cl6 0.00077 -0.00050 0.00195
Cl7 0.00142 0.00013 -0.00012
Cl8 0.00121 -0.00157 0.00084
Cl9 -0.00069 0.00041 0.00156
Cl10 -0.00010 -0.00174 -0.00095
Cl11 -0.00084 0.00005 0.00089
Cl12 -0.00154 -0.00673 -0.00087
Cl13 -0.00150 -0.00032 -0.00183
Cl14 -0.00143 0.00141 0.00147
Cl15 -0.00015 0.00025 0.00012
Cl16 -0.00045 0.00109 0.00004
Cl17 0.00020 0.00016 0.00158
Cl18 -0.00101 0.00006 0.00018
Cl19 -0.00024 0.00069 -0.00029
Cl20 -0.00027 0.00133 0.00007
Cl21 0.00026 0.00049 0.00062
Cl22 -0.00283 -0.00073 -0.00385
Cl23 0.00050 0.00071 0.00062
Cl24 0.00138 0.00046 0.00058
Cl25 -0.00095 0.00048 -0.00064
Cl26 -0.00033 0.00094 0.00017
Cl27 -0.00081 0.00029 -0.00136
Cl28 -0.00093 -0.00078 -0.00142
Cl29 0.00049 -0.00071 -0.00087
Cl30 0.00145 -0.00158 -0.00023
Cl31 -0.00005 0.00094 0.00029
Cl32 0.00030 -0.00145 -0.00047
Cl33 -0.00351 0.00083 -0.00077
Cl34 0.00105 0.00042 0.00065
Cl35 0.00030 0.00079 0.00060
Cl36 0.00006 0.00150 -0.00012
Br1 0.03804 0.06028 0.00192
Br2 -0.00325 0.00114 0.00100
Br3 0.00004 -0.00074 0.00048
Br4 0.00303 -0.00025 0.00368
Br5 0.00083 -0.00011 -0.00073
Br6 -0.00081 0.00022 -0.00114
Br7 -0.00049 -0.00101 0.00109
Br8 0.00352 -0.00008 -0.00424

Br1 moved by -0.00052 0.01499 0.00000; energy -82653.076197
Na1 0.00006 -0.00090 -0.00049
Na2 0.00041 0.00098 -0.00022
Al1 -0.00004 -0.00049 0.00000
Al2 0.00020 0.00121 -0.00143
Al3 0.00083 -0.00042 -0.00029
Al4 -0.00196 0.00135 0.00222
Al5 -0.00087 -0.00106 -0.00292
Al6 -0.00049 -0.00059 -0.00146
Ti1 0.05456 0.18104 0.00789
Ti2 0.00007 0.00051 0.00192
Ti3 -0.00092 -0.00384 -0.00149
Ti4 -0.00066 -0.00553 0.00065
Ti5 -0.00064 -0.00004 0.00004
Ti6 0.00102 0.00208 0.00031
Cl1 0.00004 -0.00009 -0.00104
Cl2 -0.00335 0.00835 -0.01007
Cl3 0.00042 -0.00010 -0.00039
Cl4 0.00403 0.00052 0.00065
Cl5 0.00021 0.00025 -0.00112
Cl6 0.00074 -0.00027 0.00184
Cl7 0.00127 0.00047 -0.00064
Cl8 0.00132 -0.00180 0.00112
Cl9 -0.00023 0.00140 0.00226
Cl10 -0.00012 -0.00150 -0.00091
Cl11 -0.00094 0.00023 0.00092
Cl12 0.01407 -0.00347 -0.00053
Cl13 -0.00182 0.00016 -0.00216
Cl14 0.00046 0.00004 0.00080
Cl15 -0.00066 0.00378 0.00075
Cl16 0.00008 -0.00032 -0.00078
Cl17 0.00001 0.00067 0.00171
Cl18 -0.00084 0.00054 0.00029
Cl19 -0.00038 0.00097 -0.00022
Cl20 -0.00116 0.00664 -0.00044
Cl21 0.00026 0.00076 0.00064
Cl22 -0.00298 -0.00024 -0.00345
Cl23 0.00051 0.00077 0.00079
Cl24 0.00144 0.00007 0.00064
Cl25 -0.00062 -0.00005 0.00031
Cl26 -0.00037 0.00113 0.00016
Cl27 0.00014 -0.00020 -0.00135
Cl28 -0.00077 -0.00112 -0.00132
Cl29 0.00056 -0.00107 -0.00102
Cl30 0.00086 -0.00130 -0.00025
Cl31 0.00048 0.00009 0.00134
Cl32 0.00080 0.00015 -0.00048
Cl33 -0.00373 -0.00024 -0.00042
Cl34 0.00084 0.00097 0.00113
Cl35 0.00050 -0.00017 0.00020
Cl36 -0.00005 0.00068 0.00002
Br1 -0.06164 -0.19847 -0.00657
Br2 -0.00260 0.00074 0.00170
Br3 -0.00032 -0.00025 -0.00036
Br4 0.00389 0.00020 0.00311
Br5 0.00189 0.00299 -0.00062
Br6 -0.00003 0.00023 -0.00114
Br7 -0.00072 -0.00083 0.00113
Br8 -0.00312 0.00442 0.00897

Br1 moved by 0.00052 -0.01499 0.00000; energy -82653.076261
Na1 0.00017 -0.00031 -0.00042
Na2 0.00026 0.00029 -0.00022
Al1 -0.00088 0.00124 -0.00045
Al2 0.00078 -0.00278 -0.00219
Al3 0.00103 0.00039 -0.00042
Al4 -0.00013 -0.00204 0.00351
Al5 -0.00129 0.00093 -0.00201
Al6 -0.00021 -0.00091 -0.00031
Ti1 -0.05250 -0.17182 -0.00413
Ti2 0.00182 -0.00259 -0.00219
Ti3 0.00074 -0.00054 -0.00209
Ti4 -0.00125 0.00325 0.00012
Ti5 0.00094 0.00340 0.00098
Ti6 0.00088 -0.00246 0.00202
Cl1 -0.00021 0.00054 -0.00085
Cl2 0.00274 -0.00520 0.00785
Cl3 0.00023 0.00021 -0.00085
Cl4 -0.00214 -0.00136 0.00312
Cl5 0.00012 0.00003 -0.00097
Cl6 0.00079 -0.00063 0.00201
Cl7 0.00151 -0.00004 0.00015
Cl8 0.00115 -0.00145 0.00073
Cl9 -0.00094 -0.00009 0.00122
Cl10 -0.00008 -0.00185 -0.00094
Cl11 -0.00077 -0.00005 0.00085
Cl12 -0.01086 0.00240 -0.00062
Cl13 -0.00132 -0.00056 -0.00163
Cl14 0.00009 0.00291 0.00059
Cl15 0.00006 -0.00242 0.00020
Cl16 -0.00066 0.00177 0.00056
Cl17 0.00031 -0.00009 0.00154
Cl18 -0.00112 -0.00022 0.00011
Cl19 -0.00014 0.00052 -0.00033
Cl20 -0.00003 -0.00323 -0.00079
Cl21 0.00024 0.00033 0.00060
Cl22 -0.00273 -0.00094 -0.00417
Cl23 0.00050 0.00072 0.00054
Cl24 0.00134 0.00064 0.00060
Cl25 -0.00113 0.00074 -0.00107
Cl26 -0.00031 0.00082 0.00018
Cl27 0.00025 0.00104 -0.00018
Cl28 -0.00101 -0.00060 -0.00145
Cl29 0.00022 -0.00053 -0.00102
Cl30 0.00144 -0.00158 -0.00024
Cl31 -0.00026 0.00133 -0.00024
Cl32 0.00003 -0.00230 -0.00048
Cl33 -0.00185 0.00143 -0.00167
Cl34 0.00118 0.00013 0.00034
Cl35 0.00016 0.00128 0.00074
Cl36 0.00014 0.00193 -0.00014
Br1 0.05761 0.18749 0.00664
Br2 -0.00079 0.00097 0.00175
Br3 0.00028 -0.00111 0.00112
Br4 0.00264 -0.00047 0.00397
Br5 0.00035 -0.00156 -0.00077
Br6 -0.00118 0.00027 -0.00110
Br7 -0.00041 -0.00103 0.00102
Br8 0.00416 -0.00623 -0.00920

Br1 moved by -0.00124 -0.00163 0.01486; energy -82653.077548
Na1 0.00012 -0.00058 -0.00048
Na2 0.00033 0.00063 -0.00030
Al1 -0.00052 0.00048 -0.00031
Al2 0.00062 -0.00116 -0.00213
Al3 0.00094 0.00007 -0.00043
Al4 -0.00102 -0.00036 0.00261
Al5 -0.00108 0.00002 -0.00248
Al6 -0.00034 -0.00084 -0.00099
Ti1 -0.00741 -0.01868 0.01619
Ti2 0.00041 -0.00096 -0.00001
Ti3 0.00002 -0.00195 -0.00183
Ti4 -0.00098 -0.00064 -0.00037
Ti5 0.00021 0.00186 0.00059
Ti6 0.00139 -0.00059 0.00102
Cl1 -0.00015 0.00027 -0.00090
Cl2 -0.00283 -0.00417 -0.00286
Cl3 0.00028 0.00010 -0.00058
Cl4 0.00035 -0.00090 0.00167
Cl5 0.00016 0.00011 -0.00102
Cl6 0.00076 -0.00049 0.00197
Cl7 0.00141 0.00018 -0.00018
Cl8 0.00124 -0.00162 0.00097
Cl9 -0.00064 0.00054 0.00166
Cl10 -0.00009 -0.00169 -0.00091
Cl11 -0.00085 0.00007 0.00088
Cl12 0.00027 -0.00074 -0.00089
Cl13 -0.00152 -0.00025 -0.00184
Cl14 -0.00064 0.00190 0.00136
Cl15 -0.00035 -0.00029 0.00113
Cl16 -0.00048 0.00115 0.00087
Cl17 0.00017 0.00024 0.00162
Cl18 -0.00100 0.00013 0.00019
Cl19 -0.00026 0.00072 -0.00027
Cl20 -0.00049 0.00265 0.00041
Cl21 0.00024 0.00052 0.00063
Cl22 -0.00284 -0.00065 -0.00389
Cl23 0.00052 0.00077 0.00068
Cl24 0.00135 0.00030 0.00085
Cl25 -0.00089 0.00037 -0.00036
Cl26 -0.00033 0.00095 0.00021
Cl27 0.00037 0.00045 -0.00051
Cl28 -0.00086 -0.00083 -0.00132
Cl29 0.00007 -0.00067 -0.00107
Cl30 0.00118 -0.00146 -0.00022
Cl31 0.00005 0.00079 0.00099
Cl32 0.00038 -0.00118 -0.00048
Cl33 -0.00331 0.00071 -0.00080
Cl34 0.00101 0.00053 0.00073
Cl35 0.00030 0.00062 0.00046
Cl36 0.00006 0.00141 -0.00006
Br1 0.00833 0.01963 -0.01259
Br2 -0.00056 0.00066 0.00213
Br3 0.00015 -0.00074 0.00049
Br4 0.00318 -0.00017 0.00361
Br5 0.00103 0.00047 -0.00070
Br6 -0.00062 0.00023 -0.00113
Br7 -0.00051 -0.00098 0.00107
Br8 0.00359 0.00304 -0.00312

Br1 moved by 0.00124 0.00163 -0.01486; energy -82653.077541
Na1 0.00011 -0.00062 -0.00044
Na2 0.00033 0.00064 -0.00014
Al1 -0.00040 0.00027 -0.00014
Al2 0.00036 -0.00044 -0.00150
Al3 0.00092 -0.00009 -0.00028
Al4 -0.00106 -0.00034 0.00313
Al5 -0.00107 -0.00014 -0.00244
Al6 -0.00036 -0.00067 -0.00077
Ti1 0.00489 0.01639 -0.01278
Ti2 0.00150 -0.00105 -0.00025
Ti3 -0.00019 -0.00243 -0.00176
Ti4 -0.00095 -0.00160 0.00115
Ti5 0.00010 0.00151 0.00043
Ti6 0.00052 0.00023 0.00135
Cl1 -0.00002 0.00018 -0.00099
Cl2 0.00231 0.00734 0.00085
Cl3 0.00037 0.00001 -0.00065
Cl4 0.00160 0.00007 0.00207
Cl5 0.00017 0.00016 -0.00107
Cl6 0.00077 -0.00042 0.00188
Cl7 0.00137 0.00025 -0.00031
Cl8 0.00123 -0.00162 0.00087
Cl9 -0.00053 0.00076 0.00181
Cl10 -0.00011 -0.00166 -0.00095
Cl11 -0.00087 0.00011 0.00090
Cl12 0.00269 -0.00016 -0.00025
Cl13 -0.00161 -0.00015 -0.00194
Cl14 0.00112 0.00103 0.00006
Cl15 -0.00023 0.00173 -0.00023
Cl16 -0.00011 0.00031 -0.00099
Cl17 0.00015 0.00033 0.00163
Cl18 -0.00097 0.00018 0.00020
Cl19 -0.00027 0.00077 -0.00028
Cl20 -0.00070 0.00091 -0.00155
Cl21 0.00026 0.00056 0.00060
Cl22 -0.00288 -0.00054 -0.00374
Cl23 0.00050 0.00072 0.00066
Cl24 0.00143 0.00041 0.00040
Cl25 -0.00087 0.00032 -0.00041
Cl26 -0.00035 0.00100 0.00014
Cl27 -0.00001 0.00036 -0.00104
Cl28 -0.00092 -0.00088 -0.00145
Cl29 0.00072 -0.00093 -0.00097
Cl30 0.00111 -0.00142 -0.00027
Cl31 0.00016 0.00062 0.00007
Cl32 0.00045 -0.00098 -0.00048
Cl33 -0.00226 0.00049 -0.00129
Cl34 0.00101 0.00057 0.00074
Cl35 0.00036 0.00050 0.00048
Cl36 0.00004 0.00121 -0.00006
Br1 -0.00772 -0.01961 0.01288
Br2 -0.00281 0.00103 0.00132
Br3 -0.00019 -0.00062 0.00028
Br4 0.00334 -0.00010 0.00348
Br5 0.00120 0.00096 -0.00070
Br6 -0.00059 0.00027 -0.00112
Br7 -0.00062 -0.00088 0.00109
Br8 -0.00248 -0.00484 0.00273

Br2 moved by 0.01500 0.00000 0.00000; energy -82653.076019
Na1 0.00040 -0.00057 -0.00047
Na2 0.00098 0.00062 -0.00023
Al1 -0.00070 0.00045 -0.00043
Al2 -0.00099 -0.00091 -0.00170
Al3 0.00058 -0.00151 0.00133
Al4 -0.00184 -0.00084 0.00233
Al5 -0.00234 0.00000 -0.00250
Al6 -0.00121 -0.00016 0.00018
Ti1 -0.00341 0.00051 0.00156
Ti2 0.20302 0.00544 -0.00331
Ti3 0.00063 -0.00167 -0.00143
Ti4 -0.00362 -0.00235 -0.00069
Ti5 0.00134 0.00184 0.00067
Ti6 0.00381 0.00016 0.00199
Cl1 0.00066 0.00032 -0.00076
Cl2 -0.00007 0.00127 -0.00067
Cl3 0.00087 -0.00044 -0.00157
Cl4 0.00466 -0.00639 -0.00936
Cl5 -0.00028 0.00054 -0.00255
Cl6 0.00092 -0.00049 0.00200
Cl7 0.00132 0.00028 -0.00038
Cl8 0.00124 -0.00163 0.00055
Cl9 -0.00093 0.00021 0.00136
Cl10 -0.00005 -0.00169 -0.00083
Cl11 -0.00085 0.00005 0.00085
Cl12 0.00301 -0.00131 0.00029
Cl13 -0.00149 -0.00024 -0.00181
Cl14 0.00353 0.01430 0.00054
Cl15 0.00197 0.00253 0.00071
Cl16 0.00155 0.00022 -0.00140
Cl17 0.00021 0.00026 0.00170
Cl18 -0.00039 0.00046 0.00020
Cl19 0.00025 0.00041 -0.00004
Cl20 -0.00013 0.00147 0.00005
Cl21 -0.00023 0.00126 -0.00026
Cl22 -0.00285 -0.00041 -0.00384
Cl23 0.00054 0.00036 0.00049
Cl24 0.00163 0.00044 0.00056
Cl25 -0.00101 0.00041 -0.00056
Cl26 -0.00042 0.00126 -0.00023
Cl27 -0.00028 -0.00005 -0.00143
Cl28 -0.00056 -0.00051 -0.00081
Cl29 -0.00010 -0.00030 -0.00122
Cl30 0.00244 -0.00003 0.00026
Cl31 0.00032 0.00069 0.00074
Cl32 0.00018 -0.00158 -0.00049
Cl33 -0.00453 -0.00013 -0.00050
Cl34 0.00126 0.00050 0.00061
Cl35 0.00038 0.00072 0.00062
Cl36 0.00045 0.00140 -0.00013
Br1 0.00165 -0.00126 0.00139
Br2 -0.21920 -0.00667 0.00606
Br3 0.00431 -0.00662 0.01052
Br4 0.00295 -0.00027 0.00371
Br5 0.00137 0.00136 -0.00064
Br6 -0.00137 0.00026 -0.00112
Br7 -0.00064 -0.00070 0.00094
Br8 0.00102 -0.00129 -0.00090

Br2 moved by -0.01500 0.00000 0.00000; energy -82653.076135
Na1 -0.00016 -0.00064 -0.00044
Na2 -0.00031 0.00065 -0.00021
Al1 -0.00023 0.00030 -0.00002
Al2 0.00197 -0.00070 -0.00196
Al3 0.00124 0.00148 -0.00201
Al4 -0.00024 0.00014 0.00342
Al5 0.00018 -0.00012 -0.00242
Al6 0.00049 -0.00135 -0.00192
Ti1 0.00118 -0.00178 0.00171
Ti2 -0.18807 -0.00695 0.00278
Ti3 -0.00079 -0.00271 -0.00215
Ti4 0.00162 0.00011 0.00151
Ti5 -0.00102 0.00152 0.00035
Ti6 -0.00185 -0.00049 0.00036
Cl1 -0.00084 0.00013 -0.00111
Cl2 -0.00048 0.00178 -0.00139
Cl3 -0.00020 0.00053 0.00031
Cl4 -0.00270 0.00545 0.01291
Cl5 0.00062 -0.00025 0.00042
Cl6 0.00061 -0.00042 0.00185
Cl7 0.00145 0.00015 -0.00011
Cl8 0.00123 -0.00161 0.00129
Cl9 -0.00024 0.00110 0.00211
Cl10 -0.00016 -0.00166 -0.00103
Cl11 -0.00087 0.00013 0.00093
Cl12 0.00008 0.00038 -0.00143
Cl13 -0.00164 -0.00016 -0.00198
Cl14 -0.00303 -0.01118 0.00087
Cl15 -0.00264 -0.00116 0.00014
Cl16 -0.00219 0.00127 0.00127
Cl17 0.00011 0.00031 0.00155
Cl18 -0.00157 -0.00014 0.00019
Cl19 -0.00077 0.00108 -0.00051
Cl20 -0.00106 0.00211 -0.00119
Cl21 0.00074 -0.00017 0.00146
Cl22 -0.00287 -0.00077 -0.00378
Cl23 0.00048 0.00112 0.00084
Cl24 0.00116 0.00028 0.00069
Cl25 -0.00075 0.00028 -0.00020
Cl26 -0.00026 0.00069 0.00057
Cl27 0.00064 0.00085 -0.00013
Cl28 -0.00122 -0.00121 -0.00196
Cl29 0.00087 -0.00130 -0.00082
Cl30 -0.00008 -0.00282 -0.00073
Cl31 -0.00011 0.00073 0.00035
Cl32 0.00066 -0.00056 -0.00047
Cl33 -0.00108 0.00131 -0.00155
Cl34 0.00077 0.00059 0.00086
Cl35 0.00029 0.00040 0.00032
Cl36 -0.00034 0.00122 0.00001
Br1 -0.00149 0.00044 -0.00095
Br2 0.20297 0.00787 -0.00230
Br3 -0.00433 0.00516 -0.00958
Br4 0.00356 0.00000 0.00337
Br5 0.00086 0.00008 -0.00077
Br6 0.00015 0.00024 -0.00112
Br7 -0.00049 -0.00116 0.00122
Br8 0.00008 -0.00058 0.00053

Br2 moved by -0.00052 0.01499 0.00000; energy -82653.077528
Na1 0.00011 -0.00062 -0.00045
Na2 0.00032 0.00064 -0.00024
Al1 -0.00047 0.00037 -0.00022
Al2 0.00034 -0.00054 -0.00155
Al3 0.00081 0.00024 -0.00028
Al4 -0.00108 -0.00037 0.00291
Al5 -0.00105 -0.00007 -0.00245
Al6 -0.00022 -0.00067 -0.00098
Ti1 -0.00081 0.00022 0.00126
Ti2 -0.00085 0.01384 -0.00013
Ti3 -0.00008 -0.00224 -0.00184
Ti4 -0.00141 -0.00008 0.00149
Ti5 0.00010 0.00147 0.00050
Ti6 0.00086 -0.00017 0.00132
Cl1 -0.00002 0.00018 -0.00100
Cl2 -0.00032 0.00151 -0.00104
Cl3 0.00021 0.00149 0.00058
Cl4 -0.00184 -0.00139 0.00076
Cl5 0.00011 0.00001 -0.00126
Cl6 0.00076 -0.00045 0.00192
Cl7 0.00139 0.00021 -0.00023
Cl8 0.00123 -0.00164 0.00097
Cl9 -0.00056 0.00067 0.00174
Cl10 -0.00010 -0.00167 -0.00093
Cl11 -0.00087 0.00010 0.00090
Cl12 0.00070 0.00162 -0.00178
Cl13 -0.00157 -0.00020 -0.00189
Cl14 0.00711 -0.00143 0.00057
Cl15 0.00067 0.00125 0.00009
Cl16 -0.00067 0.00065 0.00002
Cl17 0.00016 0.00029 0.00162
Cl18 -0.00099 0.00012 0.00023
Cl19 -0.00026 0.00073 -0.00027
Cl20 -0.00062 0.00175 -0.00060
Cl21 0.00025 0.00127 -0.00013
Cl22 -0.00288 -0.00059 -0.00378
Cl23 0.00050 0.00091 0.00074
Cl24 0.00142 0.00037 0.00055
Cl25 -0.00089 0.00036 -0.00042
Cl26 -0.00034 0.00095 0.00012
Cl27 0.00014 0.00038 -0.00076
Cl28 -0.00087 -0.00085 -0.00136
Cl29 0.00043 -0.00083 -0.00104
Cl30 0.00224 0.00122 0.00142
Cl31 0.00011 0.00072 0.00054
Cl32 0.00051 -0.00101 -0.00049
Cl33 -0.00279 0.00064 -0.00124
Cl34 0.00101 0.00054 0.00075
Cl35 0.00035 0.00056 0.00046
Cl36 -0.00001 0.00124 -0.00008
Br1 -0.00024 -0.00053 -0.00002
Br2 -0.00104 -0.01846 0.00088
Br3 -0.00293 -0.00153 0.00143
Br4 0.00327 -0.00013 0.00355
Br5 0.00116 0.00070 -0.00072
Br6 -0.00057 0.00022 -0.00112
Br7 -0.00058 -0.00095 0.00104
Br8 0.00062 -0.00100 -0.00013

Br2 moved by 0.00052 -0.01499 0.00000; energy -82653.077502
Na1 0.00012 -0.00058 -0.00047
Na2 0.00034 0.00063 -0.00021
Al1 -0.00045 0.00038 -0.00023
Al2 0.00065 -0.00106 -0.00209
Al3 0.00104 -0.00025 -0.00042
Al4 -0.00099 -0.00033 0.00284
Al5 -0.00110 -0.00005 -0.00247
Al6 -0.00048 -0.00083 -0.00078
Ti1 -0.00136 -0.00144 0.00200
Ti2 0.00147 -0.01590 -0.00008
Ti3 -0.00009 -0.00215 -0.00176
Ti4 -0.00052 -0.00221 -0.00073
Ti5 0.00020 0.00188 0.00051
Ti6 0.00104 -0.00017 0.00103
Cl1 -0.00016 0.00027 -0.00089
Cl2 -0.00024 0.00154 -0.00102
Cl3 0.00044 -0.00131 -0.00176
Cl4 0.00382 0.00060 0.00301
Cl5 0.00023 0.00027 -0.00084
Cl6 0.00077 -0.00046 0.00193
Cl7 0.00139 0.00022 -0.00025
Cl8 0.00125 -0.00160 0.00087
Cl9 -0.00061 0.00065 0.00174
Cl10 -0.00010 -0.00168 -0.00092
Cl11 -0.00085 0.00008 0.00088
Cl12 0.00233 -0.00244 0.00058
Cl13 -0.00157 -0.00020 -0.00189
Cl14 -0.00646 0.00434 0.00083
Cl15 -0.00129 0.00020 0.00080
Cl16 0.00008 0.00081 -0.00020
Cl17 0.00016 0.00029 0.00162
Cl18 -0.00098 0.00020 0.00017
Cl19 -0.00026 0.00076 -0.00028
Cl20 -0.00056 0.00183 -0.00055
Cl21 0.00026 -0.00024 0.00139
Cl22 -0.00284 -0.00059 -0.00385
Cl23 0.00051 0.00059 0.00060
Cl24 0.00137 0.00035 0.00069
Cl25 -0.00087 0.00032 -0.00034
Cl26 -0.00034 0.00100 0.00022
Cl27 0.00023 0.00043 -0.00079
Cl28 -0.00091 -0.00087 -0.00142
Cl29 0.00036 -0.00077 -0.00100
Cl30 0.00004 -0.00422 -0.00199
Cl31 0.00010 0.00070 0.00055
Cl32 0.00033 -0.00113 -0.00048
Cl33 -0.00278 0.00055 -0.00084
Cl34 0.00102 0.00055 0.00072
Cl35 0.00032 0.00056 0.00047
Cl36 0.00010 0.00138 -0.00004
Br1 0.00046 -0.00034 0.00051
Br2 -0.00118 0.02013 0.00261
Br3 0.00291 0.00021 -0.00070
Br4 0.00326 -0.00014 0.00354
Br5 0.00108 0.00074 -0.00068
Br6 -0.00064 0.00028 -0.00112
Br7 -0.00054 -0.00091 0.00112
Br8 0.00048 -0.00087 -0.00024

Br2 moved by -0.00124 -0.00163 0.01486; energy -82653.077531
Na1 0.00007 -0.00061 -0.00050
Na2 0.00025 0.00063 -0.00036
Al1 -0.00043 0.00035 -0.00026
Al2 0.00042 -0.00058 -0.00155
Al3 0.00111 0.00023 -0.00041
Al4 -0.00097 -0.00029 0.00282
Al5 -0.00095 -0.00005 -0.00251
Al6 -0.00013 -0.00080 -0.00124
Ti1 -0.00113 -0.00167 0.00190
Ti2 -0.02101 -0.00327 0.01456
Ti3 -0.00014 -0.00222 -0.00185
Ti4 -0.00083 -0.00063 0.00075
Ti5 0.00004 0.00171 0.00059
Ti6 0.00123 0.00028 0.00065
Cl1 -0.00006 0.00017 -0.00102
Cl2 -0.00030 0.00160 -0.00110
Cl3 0.00011 0.00105 0.00035
Cl4 -0.00387 -0.00134 0.00065
Cl5 0.00003 -0.00026 0.00238
Cl6 0.00074 -0.00045 0.00193
Cl7 0.00140 0.00020 -0.00021
Cl8 0.00124 -0.00165 0.00104
Cl9 -0.00056 0.00066 0.00175
Cl10 -0.00010 -0.00166 -0.00092
Cl11 -0.00085 0.00009 0.00089
Cl12 0.00217 -0.00160 0.00005
Cl13 -0.00157 -0.00020 -0.00189
Cl14 -0.00075 0.00052 0.00036
Cl15 -0.00058 0.00045 0.00027
Cl16 -0.00098 0.00093 0.00024
Cl17 0.00014 0.00031 0.00163
Cl18 -0.00103 0.00017 0.00016
Cl19 -0.00034 0.00082 -0.00031
Cl20 -0.00070 0.00177 -0.00069
Cl21 0.00038 -0.00009 0.00122
Cl22 -0.00283 -0.00064 -0.00386
Cl23 0.00050 0.00088 0.00075
Cl24 0.00140 0.00033 0.00061
Cl25 -0.00080 0.00021 -0.00012
Cl26 -0.00031 0.00090 0.00028
Cl27 0.00024 0.00037 -0.00090
Cl28 -0.00092 -0.00089 -0.00143
Cl29 0.00031 -0.00072 -0.00095
Cl30 0.00125 -0.00008 0.00051
Cl31 0.00009 0.00070 0.00054
Cl32 0.00043 -0.00104 -0.00047
Cl33 -0.00324 0.00048 0.00095
Cl34 0.00099 0.00055 0.00076
Cl35 0.00032 0.00054 0.00048
Cl36 -0.00006 0.00123 -0.00006
Br1 0.00074 -0.00036 0.00063
Br2 0.02114 0.00292 -0.01715
Br3 0.00488 0.00111 -0.00263
Br4 0.00327 -0.00012 0.00354
Br5 0.00112 0.00065 -0.00071
Br6 -0.00054 0.00025 -0.00111
Br7 -0.00058 -0.00094 0.00107
Br8 0.00050 -0.00089 -0.00012

Br2 moved by 0.00124 0.00163 -0.01486; energy -82653.077480
Na1 0.00017 -0.00060 -0.00042
Na2 0.00042 0.00064 -0.00008
Al1 -0.00049 0.00040 -0.00019
Al2 0.00057 -0.00101 -0.00208
Al3 0.00074 -0.00025 -0.00029
Al4 -0.00111 -0.00040 0.00293
Al5 -0.00120 -0.00007 -0.00241
Al6 -0.00057 -0.00072 -0.00053
Ti1 -0.00104 0.00046 0.00137
Ti2 0.02180 0.00122 -0.01456
Ti3 -0.00004 -0.00216 -0.00174
Ti4 -0.00109 -0.00164 0.00006
Ti5 0.00027 0.00165 0.00042
Ti6 0.00068 -0.00062 0.00169
Cl1 -0.00011 0.00028 -0.00087
Cl2 -0.00026 0.00145 -0.00096
Cl3 0.00054 -0.00091 -0.00156
Cl4 0.00593 0.00051 0.00312
Cl5 0.00030 0.00053 -0.00429
Cl6 0.00078 -0.00045 0.00192
Cl7 0.00138 0.00023 -0.00028
Cl8 0.00124 -0.00159 0.00080
Cl9 -0.00061 0.00065 0.00173
Cl10 -0.00010 -0.00169 -0.00094
Cl11 -0.00086 0.00009 0.00089
Cl12 0.00086 0.00073 -0.00120
Cl13 -0.00156 -0.00020 -0.00190
Cl14 0.00125 0.00231 0.00105
Cl15 0.00000 0.00101 0.00060
Cl16 0.00038 0.00053 -0.00042
Cl17 0.00017 0.00027 0.00162
Cl18 -0.00094 0.00015 0.00024
Cl19 -0.00018 0.00067 -0.00024
Cl20 -0.00049 0.00182 -0.00046
Cl21 0.00013 0.00114 0.00003
Cl22 -0.00289 -0.00055 -0.00376
Cl23 0.00052 0.00061 0.00059
Cl24 0.00139 0.00039 0.00063
Cl25 -0.00096 0.00048 -0.00064
Cl26 -0.00037 0.00105 0.00007
Cl27 0.00013 0.00044 -0.00065
Cl28 -0.00086 -0.00082 -0.00134
Cl29 0.00047 -0.00088 -0.00109
Cl30 0.00104 -0.00282 -0.00101
Cl31 0.00012 0.00072 0.00054
Cl32 0.00041 -0.00110 -0.00049
Cl33 -0.00233 0.00070 -0.00313
Cl34 0.00104 0.00054 0.00072
Cl35 0.00035 0.00058 0.00045
Cl36 0.00015 0.00139 -0.00006
Br1 -0.00053 -0.00052 -0.00015
Br2 -0.02354 -0.00110 0.02025
Br3 -0.00485 -0.00248 0.00339
Br4 0.00325 -0.00015 0.00355
Br5 0.00111 0.00078 -0.00069
Br6 -0.00067 0.00025 -0.00113
Br7 -0.00055 -0.00093 0.00109
Br8 0.00060 -0.00098 -0.00025

Br3 moved by 0.01500 0.00000 0.00000; energy -82653.077331
Na1 0.00028 -0.00038 -0.00069
Na2 0.00063 0.00034 -0.00058
Al1 -0.00045 0.00056 -0.00066
Al2 0.00039 -0.00164 -0.00235
Al3 0.00176 -0.00011 -0.00081
Al4 -0.00165 -0.00097 0.00180
Al5 -0.00217 0.00042 -0.00251
Al6 -0.00068 -0.00047 -0.00050
Ti1 -0.00153 -0.00001 0.00148
Ti2 0.03968 -0.03219 0.05241
Ti3 -0.00017 -0.00233 -0.00227
Ti4 -0.00156 -0.00119 0.00125
Ti5 0.00025 0.00275 0.00077
Ti6 0.00104 0.00000 -0.00012
Cl1 -0.00012 0.00088 -0.00077
Cl2 -0.00018 0.00134 -0.00076
Cl3 0.00049 0.00000 -0.00096
Cl4 -0.00281 0.00406 0.00405
Cl5 0.00121 0.00020 -0.00168
Cl6 0.00086 -0.00062 0.00217
Cl7 0.00145 0.00010 0.00001
Cl8 0.00125 -0.00162 0.00088
Cl9 -0.00046 0.00086 0.00192
Cl10 -0.00009 -0.00174 -0.00080
Cl11 -0.00093 0.00015 0.00093
Cl12 0.00184 -0.00055 -0.00051
Cl13 -0.00152 -0.00028 -0.00175
Cl14 -0.00308 -0.00305 -0.00205
Cl15 0.00090 0.00011 -0.00101
Cl16 0.00338 0.00379 0.00052
Cl17 0.00014 0.00027 0.00178
Cl18 -0.00067 0.00015 0.00030
Cl19 0.00023 -0.00014 0.00025
Cl20 -0.00070 0.00202 -0.00080
Cl21 0.00167 0.00194 0.00025
Cl22 -0.00272 -0.00087 -0.00415
Cl23 0.00052 0.00055 0.00061
Cl24 0.00144 0.00038 0.00073
Cl25 -0.00076 0.00014 0.00012
Cl26 -0.00041 0.00088 0.00044
Cl27 0.00032 0.00053 -0.00054
Cl28 -0.00059 -0.00044 -0.00020
Cl29 0.00021 -0.00067 -0.00079
Cl30 0.00165 -0.00137 -0.00027
Cl31 0.00032 0.00065 0.00091
Cl32 0.00020 -0.00173 -0.00048
Cl33 -0.00303 0.00040 -0.00077
Cl34 0.00118 0.00039 0.00054
Cl35 0.00027 0.00082 0.00074
Cl36 0.00025 0.00152 -0.00003
Br1 0.00005 -0.00075 0.00038
Br2 0.00257 -0.00187 0.00660
Br3 -0.04384 0.03023 -0.05563
Br4 0.00323 -0.00013 0.00356
Br5 0.00109 0.00067 -0.00069
Br6 -0.00072 0.00023 -0.00115
Br7 -0.00048 -0.00109 0.00116
Br8 0.00057 -0.00109 -0.00035

Br3 moved by -0.01500 0.00000 0.00000; energy -82653.077334
Na1 -0.00003 -0.00082 -0.00022
Na2 0.00005 0.00094 0.00015
Al1 -0.00048 0.00019 0.00021
Al2 0.00060 0.00003 -0.00129
Al3 0.00004 0.00007 0.00015
Al4 -0.00044 0.00027 0.00393
Al5 -0.00002 -0.00053 -0.00242
Al6 -0.00002 -0.00104 -0.00126
Ti1 -0.00064 -0.00120 0.00179
Ti2 -0.03735 0.03060 -0.05336
Ti3 0.00000 -0.00206 -0.00133
Ti4 -0.00037 -0.00109 -0.00045
Ti5 0.00007 0.00062 0.00025
Ti6 0.00087 -0.00035 0.00247
Cl1 -0.00006 -0.00042 -0.00112
Cl2 -0.00038 0.00170 -0.00130
Cl3 0.00017 0.00011 -0.00027
Cl4 0.00476 -0.00491 -0.00027
Cl5 -0.00092 0.00009 -0.00040
Cl6 0.00067 -0.00029 0.00168
Cl7 0.00133 0.00033 -0.00050
Cl8 0.00122 -0.00162 0.00097
Cl9 -0.00071 0.00045 0.00156
Cl10 -0.00011 -0.00161 -0.00105
Cl11 -0.00078 0.00003 0.00085
Cl12 0.00120 -0.00036 -0.00063
Cl13 -0.00161 -0.00012 -0.00204
Cl14 0.00358 0.00594 0.00349
Cl15 -0.00144 0.00134 0.00185
Cl16 -0.00382 -0.00222 -0.00069
Cl17 0.00018 0.00031 0.00147
Cl18 -0.00126 0.00017 0.00010
Cl19 -0.00075 0.00163 -0.00079
Cl20 -0.00049 0.00157 -0.00035
Cl21 -0.00121 -0.00090 0.00098
Cl22 -0.00300 -0.00032 -0.00348
Cl23 0.00049 0.00094 0.00073
Cl24 0.00135 0.00034 0.00051
Cl25 -0.00100 0.00055 -0.00089
Cl26 -0.00027 0.00107 -0.00010
Cl27 0.00005 0.00027 -0.00102
Cl28 -0.00119 -0.00127 -0.00256
Cl29 0.00057 -0.00093 -0.00124
Cl30 0.00065 -0.00150 -0.00022
Cl31 -0.00011 0.00077 0.00017
Cl32 0.00064 -0.00041 -0.00047
Cl33 -0.00255 0.00079 -0.00131
Cl34 0.00086 0.00070 0.00093
Cl35 0.00040 0.00030 0.00020
Cl36 -0.00015 0.00110 -0.00008
Br1 0.00017 -0.00014 0.00011
Br2 -0.00607 0.00367 -0.00333
Br3 0.04343 -0.03211 0.05717
Br4 0.00329 -0.00013 0.00352
Br5 0.00114 0.00077 -0.00071
Br6 -0.00050 0.00027 -0.00109
Br7 -0.00065 -0.00077 0.00100
Br8 0.00053 -0.00078 -0.00002

Br3 moved by -0.00052 0.01499 0.00000; energy -82653.077164
Na1 0.00003 -0.00083 -0.00024
Na2 -0.00004 0.00111 0.00027
Al1 -0.00055 0.00016 0.00024
Al2 0.00110 0.00086 -0.00150
Al3 0.00059 0.00025 0.00038
Al4 -0.00027 0.00055 0.00435
Al5 -0.00078 -0.00100 -0.00235
Al6 -0.00001 -0.00119 -0.00145
Ti1 -0.00069 -0.00152 0.00182
Ti2 -0.03262 0.05495 -0.07181
Ti3 0.00001 -0.00204 -0.00127
Ti4 -0.00049 -0.00102 -0.00052
Ti5 -0.00012 -0.00008 0.00027
Ti6 0.00093 -0.00027 0.00284
Cl1 0.00024 0.00148 0.00004
Cl2 -0.00041 0.00177 -0.00139
Cl3 0.00022 0.00019 -0.00016
Cl4 0.00547 -0.00672 -0.00069
Cl5 0.00026 -0.00019 -0.00097
Cl6 0.00076 -0.00023 0.00163
Cl7 0.00132 0.00034 -0.00053
Cl8 0.00123 -0.00164 0.00101
Cl9 -0.00072 0.00043 0.00152
Cl10 -0.00009 -0.00159 -0.00104
Cl11 -0.00078 0.00003 0.00085
Cl12 0.00121 -0.00039 -0.00061
Cl13 -0.00161 -0.00011 -0.00206
Cl14 -0.00064 0.00725 -0.00365
Cl15 -0.00096 0.00111 0.00152
Cl16 0.00115 0.00123 0.00034
Cl17 0.00019 0.00031 0.00148
Cl18 -0.00111 0.00036 0.00017
Cl19 -0.00078 0.00380 -0.00218
Cl20 -0.00043 0.00154 -0.00033
Cl21 0.00255 0.00201 0.00012
Cl22 -0.00307 -0.00014 -0.00328
Cl23 0.00050 0.00100 0.00075
Cl24 0.00130 0.00021 0.00050
Cl25 -0.00103 0.00062 -0.00104
Cl26 -0.00045 0.00111 -0.00020
Cl27 -0.00002 0.00014 -0.00116
Cl28 -0.00142 -0.00160 -0.00259
Cl29 0.00063 -0.00097 -0.00129
Cl30 0.00068 -0.00157 -0.00030
Cl31 -0.00019 0.00078 0.00003
Cl32 0.00077 0.00178 0.00035
Cl33 -0.00255 0.00083 -0.00136
Cl34 0.00100 0.00078 0.00093
Cl35 0.00043 0.00019 0.00010
Cl36 -0.00020 0.00111 -0.00004
Br1 0.00017 -0.00001 0.00023
Br2 -0.00773 -0.00013 0.00277
Br3 0.03311 -0.06436 0.07683
Br4 0.00329 -0.00014 0.00352
Br5 0.00115 0.00073 -0.00071
Br6 -0.00035 0.00024 -0.00110
Br7 -0.00072 -0.00074 0.00083
Br8 0.00051 -0.00077 0.00007

Br3 moved by 0.00052 -0.01499 0.00000; energy -82653.077185
Na1 0.00021 -0.00037 -0.00067
Na2 0.00069 0.00016 -0.00070
Al1 -0.00037 0.00060 -0.00069
Al2 -0.00006 -0.00242 -0.00208
Al3 0.00126 -0.00030 -0.00110
Al4 -0.00183 -0.00126 0.00140
Al5 -0.00139 0.00088 -0.00258
Al6 -0.00068 -0.00030 -0.00031
Ti1 -0.00148 0.00031 0.00144
Ti2 0.03360 -0.05669 0.06949
Ti3 -0.00019 -0.00234 -0.00232
Ti4 -0.00143 -0.00126 0.00131
Ti5 0.00044 0.00348 0.00074
Ti6 0.00098 -0.00008 -0.00048
Cl1 -0.00041 -0.00098 -0.00191
Cl2 -0.00015 0.00127 -0.00066
Cl3 0.00044 -0.00009 -0.00108
Cl4 -0.00346 0.00584 0.00445
Cl5 0.00008 0.00049 -0.00113
Cl6 0.00077 -0.00068 0.00223
Cl7 0.00146 0.00008 0.00004
Cl8 0.00125 -0.00161 0.00084
Cl9 -0.00045 0.00088 0.00195
Cl10 -0.00011 -0.00176 -0.00081
Cl11 -0.00094 0.00015 0.00093
Cl12 0.00183 -0.00052 -0.00053
Cl13 -0.00152 -0.00029 -0.00173
Cl14 0.00110 -0.00423 0.00489
Cl15 0.00038 0.00036 -0.00064
Cl16 -0.00172 0.00022 -0.00055
Cl17 0.00013 0.00027 0.00176
Cl18 -0.00085 -0.00004 0.00023
Cl19 0.00028 -0.00243 0.00173
Cl20 -0.00076 0.00205 -0.00082
Cl21 -0.00211 -0.00096 0.00113
Cl22 -0.00264 -0.00105 -0.00435
Cl23 0.00051 0.00048 0.00058
Cl24 0.00149 0.00052 0.00073
Cl25 -0.00072 0.00007 0.00027
Cl26 -0.00023 0.00084 0.00055
Cl27 0.00039 0.00066 -0.00040
Cl28 -0.00035 -0.00010 -0.00019
Cl29 0.00015 -0.00063 -0.00075
Cl30 0.00161 -0.00130 -0.00019
Cl31 0.00040 0.00064 0.00105
Cl32 0.00006 -0.00404 -0.00136
Cl33 -0.00302 0.00036 -0.00073
Cl34 0.00103 0.00031 0.00054
Cl35 0.00023 0.00093 0.00083
Cl36 0.00029 0.00150 -0.00008
Br1 0.00005 -0.00089 0.00026
Br2 0.00435 0.00182 0.00071
Br3 -0.03226 0.06284 -0.07396
Br4 0.00323 -0.00013 0.00357
Br5 0.00108 0.00070 -0.00069
Br6 -0.00088 0.00026 -0.00114
Br7 -0.00039 -0.00113 0.00134
Br8 0.00060 -0.00110 -0.00044

Br3 moved by -0.00124 -0.00163 0.01486; energy -82653.076577
Na1 0.00038 -0.00017 -0.00098
Na2 0.00082 0.00006 -0.00140
Al1 -0.00035 0.00073 -0.00134
Al2 -0.00106 -0.00270 -0.00237
Al3 0.00152 0.00047 -0.00146
Al4 -0.00193 -0.00134 0.00071
Al5 -0.00263 0.00186 -0.00274
Al6 -0.00091 -0.00027 -0.00022
Ti1 -0.00172 0.00099 0.00140
Ti2 0.05166 -0.06929 0.12946
Ti3 -0.00029 -0.00252 -0.00295
Ti4 -0.00191 -0.00145 0.00163
Ti5 0.00031 0.00388 0.00133
Ti6 0.00086 0.00046 -0.00207
Cl1 0.00062 0.00235 -0.00006
Cl2 -0.00007 0.00112 -0.00043
Cl3 0.00060 -0.00014 -0.00124
Cl4 -0.00040 0.00150 0.01236
Cl5 -0.00196 0.00052 -0.00002
Cl6 0.00086 -0.00091 0.00256
Cl7 0.00154 -0.00005 0.00037
Cl8 0.00125 -0.00160 0.00090
Cl9 -0.00031 0.00110 0.00214
Cl10 -0.00007 -0.00176 -0.00061
Cl11 -0.00103 0.00022 0.00099
Cl12 0.00199 -0.00060 -0.00049
Cl13 -0.00146 -0.00037 -0.00152
Cl14 -0.00356 -0.00826 -0.00093
Cl15 -0.00031 0.00071 -0.00023
Cl16 0.00078 0.00182 -0.00074
Cl17 0.00009 0.00031 0.00199
Cl18 -0.00064 -0.00017 0.00026
Cl19 0.00066 -0.00219 0.00138
Cl20 -0.00080 0.00207 -0.00080
Cl21 -0.00165 -0.00068 0.00065
Cl22 -0.00253 -0.00121 -0.00457
Cl23 0.00055 0.00041 0.00056
Cl24 0.00143 0.00034 0.00096
Cl25 -0.00056 -0.00019 0.00086
Cl26 -0.00012 0.00066 0.00087
Cl27 0.00048 0.00064 -0.00020
Cl28 0.00015 -0.00012 0.00429
Cl29 0.00004 -0.00058 -0.00046
Cl30 0.00191 -0.00129 -0.00023
Cl31 0.00057 0.00054 0.00139
Cl32 -0.00001 -0.00176 -0.00006
Cl33 -0.00309 0.00015 -0.00040
Cl34 0.00126 -0.00002 0.00029
Cl35 0.00016 0.00100 0.00104
Cl36 0.00056 0.00165 -0.00006
Br1 0.00002 -0.00120 0.00025
Br2 0.00850 0.00256 -0.00079
Br3 -0.05389 0.07421 -0.14159
Br4 0.00318 -0.00015 0.00360
Br5 0.00115 0.00086 -0.00072
Br6 -0.00079 0.00021 -0.00115
Br7 -0.00048 -0.00117 0.00111
Br8 0.00061 -0.00126 -0.00064

Br3 moved by 0.00124 0.00163 -0.01486; energy -82653.076533
Na1 -0.00014 -0.00103 0.00006
Na2 -0.00015 0.00120 0.00095
Al1 -0.00057 0.00003 0.00088
Al2 0.00202 0.00110 -0.00123
Al3 0.00034 -0.00047 0.00077
Al4 -0.00016 0.00063 0.00503
Al5 0.00045 -0.00197 -0.00217
Al6 0.00021 -0.00125 -0.00153
Ti1 -0.00044 -0.00221 0.00186
Ti2 -0.05338 0.07161 -0.13569
Ti3 0.00012 -0.00186 -0.00066
Ti4 0.00001 -0.00085 -0.00091
Ti5 -0.00001 -0.00058 -0.00031
Ti6 0.00105 -0.00081 0.00443
Cl1 -0.00078 -0.00187 -0.00182
Cl2 -0.00049 0.00192 -0.00162
Cl3 0.00006 0.00025 0.00000
Cl4 0.00235 -0.00233 -0.00889
Cl5 0.00224 -0.00024 -0.00205
Cl6 0.00067 0.00000 0.00130
Cl7 0.00124 0.00048 -0.00085
Cl8 0.00122 -0.00165 0.00094
Cl9 -0.00086 0.00021 0.00134
Cl10 -0.00013 -0.00159 -0.00124
Cl11 -0.00069 -0.00004 0.00079
Cl12 0.00104 -0.00031 -0.00065
Cl13 -0.00167 -0.00003 -0.00226
Cl14 0.00415 0.01125 0.00241
Cl15 -0.00029 0.00078 0.00117
Cl16 -0.00138 -0.00039 0.00050
Cl17 0.00023 0.00027 0.00126
Cl18 -0.00132 0.00048 0.00013
Cl19 -0.00116 0.00360 -0.00189
Cl20 -0.00038 0.00150 -0.00033
Cl21 0.00214 0.00174 0.00055
Cl22 -0.00318 0.00003 -0.00304
Cl23 0.00046 0.00108 0.00077
Cl24 0.00136 0.00038 0.00027
Cl25 -0.00119 0.00088 -0.00162
Cl26 -0.00056 0.00128 -0.00052
Cl27 -0.00011 0.00017 -0.00136
Cl28 -0.00190 -0.00158 -0.00683
Cl29 0.00074 -0.00103 -0.00158
Cl30 0.00037 -0.00159 -0.00026
Cl31 -0.00035 0.00087 -0.00030
Cl32 0.00087 -0.00033 -0.00090
Cl33 -0.00249 0.00104 -0.00169
Cl34 0.00077 0.00111 0.00117
Cl35 0.00050 0.00012 -0.00010
Cl36 -0.00046 0.00096 -0.00006
Br1 0.00020 0.00031 0.00024
Br2 -0.01198 -0.00093 0.00435
Br3 0.05751 -0.07984 0.14816
Br4 0.00334 -0.00012 0.00349
Br5 0.00109 0.00059 -0.00068
Br6 -0.00041 0.00029 -0.00110
Br7 -0.00065 -0.00068 0.00103
Br8 0.00050 -0.00061 0.00027

Br4 moved by 0.01500 0.00000 0.00000; energy -82653.076697
Na1 -0.00042 -0.00098 0.00071
Na2 0.00039 0.00076 -0.00011
Al1 -0.00211 0.00139 -0.00026
Al2 0.00039 -0.00066 -0.00149
Al3 0.00105 -0.00024 0.00059
Al4 -0.00162 -0.00013 0.00287
Al5 -0.00122 -0.00015 -0.00156
Al6 -0.00025 -0.00036 -0.00003
Ti1 -0.00335 -0.00106 0.00180
Ti2 0.00141 -0.00158 -0.00049
Ti3 0.12080 0.06740 -0.07286
Ti4 -0.00221 -0.00013 0.00012
Ti5 0.00330 0.00210 0.00112
Ti6 0.00168 -0.00144 0.00044
Cl1 -0.00001 0.00021 -0.00104
Cl2 0.00145 0.00266 -0.00114
Cl3 0.00040 -0.00006 -0.00097
Cl4 0.00078 -0.00011 0.00238
Cl5 0.00016 0.00027 -0.00118
Cl6 0.00083 -0.00044 0.00170
Cl7 -0.00554 0.00256 -0.00699
Cl8 0.00118 -0.00172 0.00058
Cl9 0.00315 0.00770 0.00735
Cl10 0.00058 -0.00171 -0.00097
Cl11 0.00750 -0.00378 -0.00279
Cl12 0.00332 0.00025 -0.00089
Cl13 0.00223 -0.00194 0.00177
Cl14 0.00033 0.00175 0.00069
Cl15 -0.00016 0.00060 0.00020
Cl16 -0.00024 0.00069 -0.00027
Cl17 0.00099 -0.00003 0.00133
Cl18 -0.00102 0.00017 0.00007
Cl19 -0.00019 0.00080 -0.00050
Cl20 -0.00018 0.00145 0.00007
Cl21 0.00031 0.00048 0.00028
Cl22 -0.00059 -0.00155 -0.00053
Cl23 0.00044 0.00045 0.00021
Cl24 0.00150 0.00038 0.00050
Cl25 -0.00100 0.00044 -0.00031
Cl26 -0.00052 0.00133 -0.00042
Cl27 0.00028 0.00097 -0.00048
Cl28 -0.00084 -0.00090 -0.00144
Cl29 -0.00014 -0.00023 -0.00079
Cl30 0.00197 -0.00186 -0.00069
Cl31 0.00026 0.00068 0.00067
Cl32 0.00015 -0.00195 -0.00040
Cl33 -0.00293 0.00063 -0.00095
Cl34 0.00108 0.00042 0.00038
Cl35 0.00063 0.00026 0.00040
Cl36 -0.00005 0.00122 -0.00015
Br1 0.00035 0.00019 0.00026
Br2 -0.00200 0.00084 0.00171
Br3 -0.00005 -0.00065 0.00031
Br4 -0.13227 -0.07357 0.07438
Br5 0.00229 -0.00016 -0.00149
Br6 -0.00225 0.00016 -0.00189
Br7 -0.00082 -0.00067 0.00072
Br8 0.00074 -0.00115 -0.00057

Br4 moved by -0.01500 0.00000 0.00000; energy -82653.076622
Na1 0.00066 -0.00023 -0.00162
Na2 0.00028 0.00051 -0.00033
Al1 0.00118 -0.00065 -0.00018
Al2 0.00059 -0.00093 -0.00214
Al3 0.00080 0.00021 -0.00128
Al4 -0.00047 -0.00057 0.00288
Al5 -0.00093 0.00002 -0.00335
Al6 -0.00045 -0.00115 -0.00173
Ti1 0.00118 -0.00014 0.00145
Ti2 0.00048 -0.00042 0.00024
Ti3 -0.11647 -0.06790 0.06543
Ti4 0.00026 -0.00217 0.00065
Ti5 -0.00301 0.00130 0.00000
Ti6 0.00023 0.00107 0.00190
Cl1 -0.00016 0.00024 -0.00084
Cl2 -0.00208 0.00031 -0.00089
Cl3 0.00026 0.00017 -0.00027
Cl4 0.00118 -0.00072 0.00136
Cl5 0.00017 0.00000 -0.00091
Cl6 0.00070 -0.00046 0.00214
Cl7 0.00815 -0.00216 0.00647
Cl8 0.00130 -0.00152 0.00127
Cl9 -0.00428 -0.00632 -0.00381
Cl10 -0.00080 -0.00164 -0.00090
Cl11 -0.00905 0.00394 0.00448
Cl12 -0.00027 -0.00116 -0.00025
Cl13 -0.00548 0.00159 -0.00568
Cl14 0.00018 0.00115 0.00072
Cl15 -0.00043 0.00087 0.00070
Cl16 -0.00034 0.00077 0.00007
Cl17 -0.00067 0.00061 0.00191
Cl18 -0.00095 0.00015 0.00032
Cl19 -0.00033 0.00070 -0.00005
Cl20 -0.00101 0.00213 -0.00121
Cl21 0.00020 0.00060 0.00095
Cl22 -0.00506 0.00031 -0.00709
Cl23 0.00058 0.00104 0.00112
Cl24 0.00128 0.00034 0.00074
Cl25 -0.00076 0.00025 -0.00045
Cl26 -0.00016 0.00062 0.00076
Cl27 0.00009 -0.00015 -0.00107
Cl28 -0.00094 -0.00081 -0.00133
Cl29 0.00092 -0.00136 -0.00125
Cl30 0.00033 -0.00103 0.00020
Cl31 -0.00005 0.00073 0.00041
Cl32 0.00068 -0.00021 -0.00057
Cl33 -0.00264 0.00056 -0.00115
Cl34 0.00094 0.00067 0.00108
Cl35 0.00004 0.00086 0.00054
Cl36 0.00015 0.00140 0.00003
Br1 -0.00012 -0.00108 0.00023
Br2 -0.00139 0.00086 0.00174
Br3 0.00001 -0.00071 0.00046
Br4 0.13444 0.06944 -0.06337
Br5 -0.00011 0.00164 0.00013
Br6 0.00107 0.00034 -0.00037
Br7 -0.00031 -0.00118 0.00143
Br8 0.00036 -0.00072 0.00020

Br4 moved by -0.00052 0.01499 0.00000; energy -82653.077242
Na1 -0.00033 -0.00085 0.00043
Na2 0.00038 0.00065 -0.00016
Al1 -0.00166 0.00143 -0.00069
Al2 0.00045 -0.00078 -0.00165
Al3 0.00105 -0.00017 0.00030
Al4 -0.00139 -0.00029 0.00293
Al5 -0.00116 -0.00004 -0.00188
Al6 -0.00032 -0.00043 -0.00051
Ti1 -0.00130 -0.00064 0.00134
Ti2 0.00114 -0.00138 -0.00042
Ti3 0.06233 0.05406 -0.04130
Ti4 -0.00088 0.00073 0.00034
Ti5 0.00102 0.00240 0.00133
Ti6 0.00136 -0.00109 0.00091
Cl1 -0.00005 0.00024 -0.00101
Cl2 0.00051 0.00236 -0.00127
Cl3 0.00037 0.00000 -0.00077
Cl4 0.00084 -0.00024 0.00219
Cl5 0.00016 0.00025 -0.00113
Cl6 0.00082 -0.00049 0.00184
Cl7 0.00168 0.00296 -0.00605
Cl8 0.00122 -0.00172 0.00074
Cl9 0.00375 0.00521 0.00214
Cl10 0.00027 -0.00177 -0.00096
Cl11 0.00023 -0.00979 0.00190
Cl12 0.00246 0.00156 -0.00178
Cl13 -0.00157 -0.00089 -0.00192
Cl14 0.00032 0.00165 0.00071
Cl15 -0.00025 0.00062 0.00029
Cl16 -0.00027 0.00072 -0.00017
Cl17 0.00081 -0.00003 0.00144
Cl18 -0.00103 0.00014 0.00011
Cl19 -0.00021 0.00076 -0.00042
Cl20 -0.00028 0.00147 -0.00012
Cl21 0.00028 0.00049 0.00039
Cl22 -0.00383 -0.00077 -0.00525
Cl23 0.00045 0.00051 0.00038
Cl24 0.00147 0.00039 0.00052
Cl25 -0.00096 0.00040 -0.00047
Cl26 -0.00048 0.00122 -0.00025
Cl27 0.00037 0.00047 -0.00060
Cl28 -0.00086 -0.00088 -0.00143
Cl29 0.00007 -0.00046 -0.00088
Cl30 0.00062 -0.00055 0.00047
Cl31 0.00018 0.00071 0.00058
Cl32 0.00021 -0.00172 -0.00045
Cl33 -0.00280 0.00063 -0.00103
Cl34 0.00106 0.00045 0.00049
Cl35 0.00054 0.00035 0.00039
Cl36 0.00000 0.00127 -0.00009
Br1 0.00022 -0.00013 0.00025
Br2 -0.00182 0.00085 0.00173
Br3 -0.00002 -0.00068 0.00038
Br4 -0.06438 -0.05763 0.04952
Br5 0.00072 -0.00012 -0.00064
Br6 -0.00136 0.00023 -0.00123
Br7 -0.00074 -0.00071 0.00066
Br8 0.00057 -0.00094 -0.00023

Br4 moved by 0.00052 -0.01499 0.00000; energy -82653.077250
Na1 0.00057 -0.00035 -0.00135
Na2 0.00029 0.00062 -0.00028
Al1 0.00073 -0.00067 0.00023
Al2 0.00054 -0.00081 -0.00197
Al3 0.00081 0.00016 -0.00101
Al4 -0.00069 -0.00040 0.00282
Al5 -0.00100 -0.00008 -0.00305
Al6 -0.00038 -0.00109 -0.00125
Ti1 -0.00085 -0.00057 0.00192
Ti2 0.00076 -0.00061 0.00018
Ti3 -0.06092 -0.05837 0.03675
Ti4 -0.00109 -0.00300 0.00046
Ti5 -0.00072 0.00094 -0.00031
Ti6 0.00055 0.00077 0.00145
Cl1 -0.00012 0.00022 -0.00088
Cl2 -0.00109 0.00065 -0.00077
Cl3 0.00028 0.00011 -0.00046
Cl4 0.00112 -0.00060 0.00154
Cl5 0.00017 0.00003 -0.00096
Cl6 0.00070 -0.00042 0.00202
Cl7 0.00115 -0.00253 0.00553
Cl8 0.00125 -0.00152 0.00110
Cl9 -0.00482 -0.00386 0.00127
Cl10 -0.00047 -0.00158 -0.00089
Cl11 -0.00194 0.00991 -0.00011
Cl12 0.00054 -0.00257 0.00071
Cl13 -0.00155 0.00047 -0.00185
Cl14 0.00019 0.00124 0.00069
Cl15 -0.00034 0.00085 0.00059
Cl16 -0.00031 0.00073 -0.00002
Cl17 -0.00049 0.00061 0.00181
Cl18 -0.00094 0.00018 0.00028
Cl19 -0.00032 0.00074 -0.00012
Cl20 -0.00090 0.00211 -0.00102
Cl21 0.00022 0.00059 0.00085
Cl22 -0.00189 -0.00040 -0.00237
Cl23 0.00056 0.00099 0.00096
Cl24 0.00132 0.00033 0.00072
Cl25 -0.00079 0.00029 -0.00029
Cl26 -0.00020 0.00072 0.00059
Cl27 -0.00001 0.00033 -0.00097
Cl28 -0.00092 -0.00084 -0.00134
Cl29 0.00072 -0.00115 -0.00116
Cl30 0.00170 -0.00229 -0.00093
Cl31 0.00003 0.00071 0.00050
Cl32 0.00063 -0.00042 -0.00052
Cl33 -0.00278 0.00055 -0.00106
Cl34 0.00097 0.00065 0.00098
Cl35 0.00013 0.00076 0.00055
Cl36 0.00009 0.00135 -0.00003
Br1 0.00000 -0.00077 0.00024
Br2 -0.00157 0.00085 0.00172
Br3 -0.00002 -0.00068 0.00039
Br4 0.06922 0.05737 -0.04151
Br5 0.00152 0.00158 -0.00076
Br6 0.00015 0.00027 -0.00102
Br7 -0.00038 -0.00116 0.00150
Br8 0.00053 -0.00092 -0.00014

Br4 moved by -0.00124 -0.00163 0.01486; energy -82653.077048
Na1 0.00073 -0.00025 -0.00164
Na2 0.00034 0.00050 -0.00032
Al1 0.00134 -0.00072 0.00035
Al2 0.00053 -0.00092 -0.00212
Al3 0.00076 0.00018 -0.00123
Al4 -0.00061 -0.00051 0.00291
Al5 -0.00098 -0.00004 -0.00325
Al6 -0.00053 -0.00101 -0.00182
Ti1 -0.00049 -0.00015 0.00097
Ti2 0.00063 -0.00051 0.00017
Ti3 -0.08129 -0.05343 0.06473
Ti4 -0.00017 -0.00211 0.00061
Ti5 -0.00019 0.00070 -0.00057
Ti6 0.00049 0.00075 0.00182
Cl1 -0.00014 0.00023 -0.00085
Cl2 -0.00054 0.00082 -0.00041
Cl3 0.00026 0.00016 -0.00026
Cl4 0.00114 -0.00068 0.00143
Cl5 0.00018 0.00002 -0.00092
Cl6 0.00067 -0.00043 0.00204
Cl7 -0.00059 -0.00475 0.00719
Cl8 0.00135 -0.00160 0.00126
Cl9 -0.00031 -0.00405 -0.00725
Cl10 -0.00057 -0.00160 -0.00082
Cl11 -0.00639 0.00481 0.00270
Cl12 0.00054 -0.00222 0.00050
Cl13 -0.00055 -0.00006 -0.00090
Cl14 0.00017 0.00119 0.00070
Cl15 -0.00041 0.00087 0.00069
Cl16 -0.00033 0.00077 0.00005
Cl17 -0.00060 0.00051 0.00175
Cl18 -0.00092 0.00017 0.00031
Cl19 -0.00033 0.00072 -0.00008
Cl20 -0.00093 0.00210 -0.00108
Cl21 0.00021 0.00059 0.00092
Cl22 -0.00083 -0.00098 -0.00095
Cl23 0.00058 0.00098 0.00109
Cl24 0.00131 0.00034 0.00071
Cl25 -0.00080 0.00028 -0.00050
Cl26 -0.00014 0.00063 0.00074
Cl27 0.00005 0.00008 -0.00100
Cl28 -0.00093 -0.00083 -0.00135
Cl29 0.00077 -0.00121 -0.00119
Cl30 0.00060 -0.00080 0.00019
Cl31 -0.00002 0.00072 0.00042
Cl32 0.00063 -0.00026 -0.00065
Cl33 -0.00268 0.00058 -0.00112
Cl34 0.00097 0.00066 0.00104
Cl35 0.00007 0.00079 0.00051
Cl36 0.00018 0.00140 0.00002
Br1 -0.00006 -0.00097 0.00025
Br2 -0.00149 0.00086 0.00173
Br3 0.00000 -0.00071 0.00045
Br4 0.08864 0.05878 -0.07157
Br5 0.00055 0.00149 -0.00023
Br6 -0.00007 0.00009 0.00202
Br7 -0.00033 -0.00119 0.00163
Br8 0.00049 -0.00077 0.00006

Br4 moved by 0.00124 0.00163 -0.01486; energy -82653.076945
Na1 -0.00050 -0.00095 0.00073
Na2 0.00032 0.00077 -0.00012
Al1 -0.00229 0.00152 -0.00086
Al2 0.00045 -0.00067 -0.00152
Al3 0.00109 -0.00020 0.00052
Al4 -0.00148 -0.00019 0.00283
Al5 -0.00118 -0.00008 -0.00170
Al6 -0.00017 -0.00050 0.00003
Ti1 -0.00166 -0.00106 0.00228
Ti2 0.00126 -0.00149 -0.00042
Ti3 0.08425 0.05092 -0.06912
Ti4 -0.00175 -0.00019 0.00018
Ti5 0.00049 0.00268 0.00160
Ti6 0.00143 -0.00110 0.00056
Cl1 -0.00003 0.00022 -0.00103
Cl2 -0.00002 0.00221 -0.00165
Cl3 0.00039 -0.00004 -0.00096
Cl4 0.00082 -0.00015 0.00231
Cl5 0.00016 0.00026 -0.00117
Cl6 0.00086 -0.00049 0.00182
Cl7 0.00348 0.00533 -0.00783
Cl8 0.00113 -0.00164 0.00060
Cl9 -0.00091 0.00539 0.01082
Cl10 0.00038 -0.00175 -0.00101
Cl11 0.00469 -0.00466 -0.00093
Cl12 0.00248 0.00125 -0.00162
Cl13 -0.00261 -0.00036 -0.00288
Cl14 0.00034 0.00171 0.00070
Cl15 -0.00018 0.00061 0.00020
Cl16 -0.00026 0.00069 -0.00025
Cl17 0.00093 0.00005 0.00149
Cl18 -0.00105 0.00014 0.00008
Cl19 -0.00019 0.00077 -0.00047
Cl20 -0.00026 0.00148 -0.00008
Cl21 0.00029 0.00049 0.00032
Cl22 -0.00483 -0.00023 -0.00664
Cl23 0.00044 0.00051 0.00025
Cl24 0.00148 0.00038 0.00053
Cl25 -0.00095 0.00041 -0.00027
Cl26 -0.00054 0.00132 -0.00039
Cl27 0.00032 0.00073 -0.00056
Cl28 -0.00085 -0.00089 -0.00142
Cl29 0.00001 -0.00039 -0.00085
Cl30 0.00167 -0.00207 -0.00068
Cl31 0.00023 0.00070 0.00066
Cl32 0.00021 -0.00188 -0.00031
Cl33 -0.00289 0.00062 -0.00097
Cl34 0.00106 0.00043 0.00044
Cl35 0.00060 0.00032 0.00042
Cl36 -0.00009 0.00122 -0.00014
Br1 0.00028 0.00008 0.00024
Br2 -0.00190 0.00084 0.00171
Br3 -0.00004 -0.00065 0.00032
Br4 -0.08531 -0.06103 0.07930
Br5 0.00167 -0.00002 -0.00116
Br6 -0.00113 0.00040 -0.00409
Br7 -0.00079 -0.00067 0.00054
Br8 0.00062 -0.00110 -0.00043

Br5 moved by 0.01500 0.00000 0.00000; energy -82653.077396
Na1 0.00014 -0.00050 -0.00047
Na2 0.00031 0.00055 -0.00024
Al1 -0.00075 0.00090 -0.00045
Al2 0.00051 -0.00105 -0.00187
Al3 0.00093 -0.00003 -0.00056
Al4 -0.00091 -0.00063 0.00293
Al5 -0.00116 0.00044 -0.00237
Al6 -0.00034 -0.00083 -0.00087
Ti1 -0.00074 -0.00254 0.00182
Ti2 0.00056 -0.00151 -0.00022
Ti3 -0.00034 -0.00229 -0.00211
Ti4 0.03195 0.05325 0.00335
Ti5 0.00023 0.00130 0.00023
Ti6 0.00064 -0.00070 0.00130
Cl1 -0.00010 0.00028 -0.00093
Cl2 -0.00053 0.00197 -0.00160
Cl3 0.00031 0.00011 -0.00062
Cl4 0.00097 -0.00027 0.00192
Cl5 0.00017 0.00017 -0.00100
Cl6 0.00078 -0.00054 0.00195
Cl7 0.00145 0.00009 -0.00001
Cl8 0.00123 -0.00159 0.00092
Cl9 0.00040 0.00074 0.00231
Cl10 -0.00006 -0.00175 -0.00091
Cl11 -0.00092 -0.00001 0.00072
Cl12 0.00124 -0.00033 -0.00058
Cl13 -0.00141 -0.00041 -0.00165
Cl14 0.00037 0.00181 0.00070
Cl15 -0.00364 -0.00023 0.00493
Cl16 -0.00032 0.00084 -0.00004
Cl17 0.00019 0.00006 0.00148
Cl18 -0.00102 -0.00001 0.00022
Cl19 -0.00023 0.00067 -0.00029
Cl20 -0.00383 0.00103 -0.00503
Cl21 0.00024 0.00052 0.00070
Cl22 -0.00030 0.00103 -0.00414
Cl23 0.00051 0.00076 0.00065
Cl24 0.00139 0.00041 0.00058
Cl25 -0.00091 0.00042 -0.00049
Cl26 -0.00032 0.00093 0.00025
Cl27 0.00029 0.00062 -0.00063
Cl28 -0.00089 -0.00080 -0.00138
Cl29 0.00037 -0.00075 -0.00101
Cl30 0.00445 0.00527 0.00008
Cl31 0.00003 0.00084 0.00046
Cl32 0.00218 -0.00090 -0.00130
Cl33 -0.00253 0.00076 -0.00122
Cl34 0.00115 0.00024 0.00059
Cl35 0.00029 0.00068 0.00050
Cl36 0.00007 0.00140 -0.00005
Br1 0.00039 0.00033 0.00027
Br2 -0.00144 0.00090 0.00175
Br3 -0.00005 -0.00064 0.00041
Br4 0.00447 -0.00051 0.00303
Br5 -0.03611 -0.05906 -0.00280
Br6 0.00083 0.00001 -0.00047
Br7 -0.00062 -0.00087 0.00100
Br8 0.00040 -0.00058 0.00014

Br5 moved by -0.01500 0.00000 0.00000; energy -82653.077360
Na1 0.00009 -0.00070 -0.00045
Na2 0.00035 0.00072 -0.00020
Al1 -0.00017 -0.00016 0.00000
Al2 0.00047 -0.00054 -0.00176
Al3 0.00092 0.00001 -0.00014
Al4 -0.00117 -0.00006 0.00282
Al5 -0.00099 -0.00057 -0.00255
Al6 -0.00036 -0.00069 -0.00090
Ti1 -0.00144 0.00135 0.00144
Ti2 0.00134 -0.00048 -0.00003
Ti3 0.00019 -0.00207 -0.00148
Ti4 -0.03439 -0.05518 -0.00256
Ti5 0.00010 0.00207 0.00079
Ti6 0.00127 0.00037 0.00106
Cl1 -0.00007 0.00017 -0.00096
Cl2 -0.00002 0.00107 -0.00044
Cl3 0.00034 0.00001 -0.00062
Cl4 0.00099 -0.00056 0.00181
Cl5 0.00017 0.00011 -0.00109
Cl6 0.00075 -0.00037 0.00190
Cl7 0.00132 0.00034 -0.00048
Cl8 0.00125 -0.00166 0.00092
Cl9 -0.00161 0.00057 0.00113
Cl10 -0.00014 -0.00160 -0.00095
Cl11 -0.00080 0.00020 0.00106
Cl12 0.00180 -0.00057 -0.00056
Cl13 -0.00172 0.00002 -0.00214
Cl14 0.00014 0.00108 0.00071
Cl15 0.00307 0.00167 -0.00405
Cl16 -0.00026 0.00061 -0.00016
Cl17 0.00013 0.00052 0.00176
Cl18 -0.00095 0.00033 0.00018
Cl19 -0.00029 0.00082 -0.00025
Cl20 0.00267 0.00250 0.00390
Cl21 0.00026 0.00056 0.00053
Cl22 -0.00553 -0.00229 -0.00346
Cl23 0.00051 0.00073 0.00069
Cl24 0.00140 0.00030 0.00066
Cl25 -0.00085 0.00027 -0.00027
Cl26 -0.00036 0.00102 0.00010
Cl27 0.00008 0.00019 -0.00093
Cl28 -0.00089 -0.00092 -0.00140
Cl29 0.00042 -0.00086 -0.00103
Cl30 -0.00208 -0.00793 -0.00056
Cl31 0.00018 0.00058 0.00063
Cl32 -0.00142 -0.00124 0.00038
Cl33 -0.00305 0.00043 -0.00087
Cl34 0.00088 0.00085 0.00088
Cl35 0.00037 0.00044 0.00043
Cl36 0.00003 0.00122 -0.00007
Br1 -0.00017 -0.00123 0.00022
Br2 -0.00195 0.00080 0.00169
Br3 0.00001 -0.00072 0.00036
Br4 0.00208 0.00021 0.00404
Br5 0.03890 0.06010 0.00131
Br6 -0.00202 0.00047 -0.00174
Br7 -0.00050 -0.00099 0.00116
Br8 0.00071 -0.00130 -0.00053

Br5 moved by -0.00052 0.01499 0.00000; energy -82653.076216
Na1 0.00020 -0.00026 -0.00046
Na2 0.00029 0.00035 -0.00025
Al1 -0.00134 0.00206 -0.00080
Al2 0.00066 -0.00173 -0.00213
Al3 0.00088 0.00012 -0.00088
Al4 -0.00055 -0.00125 0.00323
Al5 -0.00137 0.00175 -0.00203
Al6 -0.00043 -0.00114 -0.00085
Ti1 -0.00088 -0.00461 0.00169
Ti2 0.00006 -0.00268 -0.00078
Ti3 -0.00008 0.00026 -0.00250
Ti4 0.05336 0.17982 0.00865
Ti5 -0.00077 0.00311 0.00250
Ti6 0.00007 -0.00190 0.00159
Cl1 -0.00018 0.00043 -0.00090
Cl2 -0.00078 0.00563 -0.00116
Cl3 0.00033 0.00026 -0.00058
Cl4 0.00087 -0.00002 0.00230
Cl5 0.00016 0.00016 -0.00093
Cl6 0.00082 -0.00071 0.00193
Cl7 0.00167 -0.00020 0.00051
Cl8 0.00121 -0.00148 0.00092
Cl9 -0.00070 -0.00012 0.00103
Cl10 0.00000 -0.00194 -0.00088
Cl11 -0.00069 -0.00020 0.00091
Cl12 0.00126 -0.00034 -0.00057
Cl13 -0.00122 -0.00080 -0.00115
Cl14 0.00062 0.00264 0.00071
Cl15 -0.00453 0.00617 0.01043
Cl16 -0.00043 0.00111 0.00019
Cl17 0.00032 -0.00045 0.00134
Cl18 -0.00111 -0.00041 0.00021
Cl19 -0.00012 0.00045 -0.00038
Cl20 -0.00375 0.00912 -0.01001
Cl21 0.00030 0.00042 0.00084
Cl22 0.00014 0.00036 -0.00511
Cl23 0.00055 0.00085 0.00061
Cl24 0.00138 0.00056 0.00048
Cl25 -0.00099 0.00059 -0.00076
Cl26 -0.00027 0.00081 0.00035
Cl27 0.00054 0.00109 -0.00032
Cl28 -0.00093 -0.00070 -0.00140
Cl29 0.00027 -0.00061 -0.00096
Cl30 0.01414 -0.00431 -0.00019
Cl31 -0.00019 0.00111 0.00020
Cl32 0.00056 -0.00234 -0.00034
Cl33 -0.00202 0.00109 -0.00159
Cl34 0.00135 -0.00038 0.00010
Cl35 0.00016 0.00094 0.00053
Cl36 0.00017 0.00166 0.00001
Br1 0.00092 0.00183 0.00032
Br2 -0.00106 0.00085 0.00171
Br3 -0.00007 -0.00067 0.00052
Br4 0.00232 -0.00101 0.00415
Br5 -0.05920 -0.19700 -0.00940
Br6 -0.00128 0.00015 -0.00110
Br7 -0.00084 -0.00053 0.00039
Br8 0.00018 0.00202 0.00002

Br5 moved by 0.00052 -0.01499 0.00000; energy -82653.076246
Na1 0.00003 -0.00094 -0.00045
Na2 0.00038 0.00092 -0.00020
Al1 0.00041 -0.00130 0.00034
Al2 0.00033 0.00013 -0.00150
Al3 0.00097 -0.00013 0.00018
Al4 -0.00152 0.00055 0.00252
Al5 -0.00080 -0.00185 -0.00288
Al6 -0.00027 -0.00038 -0.00092
Ti1 -0.00128 0.00338 0.00156
Ti2 0.00183 0.00069 0.00054
Ti3 -0.00010 -0.00469 -0.00113
Ti4 -0.05114 -0.17162 -0.00721
Ti5 0.00108 0.00017 -0.00150
Ti6 0.00184 0.00155 0.00078
Cl1 0.00001 0.00002 -0.00098
Cl2 0.00023 -0.00274 -0.00096
Cl3 0.00033 -0.00014 -0.00065
Cl4 0.00109 -0.00081 0.00143
Cl5 0.00017 0.00011 -0.00116
Cl6 0.00071 -0.00019 0.00192
Cl7 0.00111 0.00063 -0.00099
Cl8 0.00126 -0.00176 0.00092
Cl9 -0.00044 0.00147 0.00248
Cl10 -0.00020 -0.00141 -0.00097
Cl11 -0.00103 0.00038 0.00087
Cl12 0.00179 -0.00057 -0.00057
Cl13 -0.00191 0.00040 -0.00263
Cl14 -0.00011 0.00027 0.00069
Cl15 0.00387 -0.00464 -0.00939
Cl16 -0.00015 0.00035 -0.00038
Cl17 0.00000 0.00103 0.00191
Cl18 -0.00086 0.00073 0.00018
Cl19 -0.00040 0.00104 -0.00017
Cl20 0.00251 -0.00543 0.00871
Cl21 0.00020 0.00065 0.00039
Cl22 -0.00593 -0.00155 -0.00249
Cl23 0.00046 0.00064 0.00073
Cl24 0.00141 0.00016 0.00076
Cl25 -0.00076 0.00010 -0.00001
Cl26 -0.00041 0.00113 -0.00001
Cl27 -0.00017 -0.00028 -0.00124
Cl28 -0.00085 -0.00102 -0.00137
Cl29 0.00051 -0.00099 -0.00108
Cl30 -0.01169 0.00127 -0.00031
Cl31 0.00040 0.00030 0.00088
Cl32 0.00032 0.00024 -0.00063
Cl33 -0.00355 0.00010 -0.00050
Cl34 0.00068 0.00146 0.00135
Cl35 0.00050 0.00018 0.00040
Cl36 -0.00007 0.00096 -0.00012
Br1 -0.00069 -0.00272 0.00017
Br2 -0.00232 0.00085 0.00173
Br3 0.00003 -0.00069 0.00025
Br4 0.00419 0.00073 0.00295
Br5 0.05729 0.18828 0.00739
Br6 0.00006 0.00035 -0.00114
Br7 -0.00028 -0.00133 0.00177
Br8 0.00092 -0.00400 -0.00034

Br5 moved by -0.00124 -0.00163 0.01486; energy -82653.077530
Na1 0.00012 -0.00060 -0.00054
Na2 0.00033 0.00065 -0.00025
Al1 -0.00042 0.00038 -0.00051
Al2 0.00048 -0.00073 -0.00183
Al3 0.00091 -0.00011 -0.00049
Al4 -0.00111 -0.00025 0.00276
Al5 -0.00092 -0.00044 -0.00284
Al6 -0.00034 -0.00067 -0.00095
Ti1 -0.00108 -0.00022 0.00098
Ti2 0.00101 -0.00088 0.00000
Ti3 0.00036 -0.00253 -0.00199
Ti4 -0.00661 -0.01671 0.01552
Ti5 -0.00044 0.00185 0.00074
Ti6 0.00106 0.00004 0.00113
Cl1 -0.00008 0.00021 -0.00094
Cl2 -0.00017 0.00216 -0.00018
Cl3 0.00032 0.00003 -0.00061
Cl4 0.00100 -0.00047 0.00179
Cl5 0.00018 0.00018 -0.00103
Cl6 0.00072 -0.00052 0.00219
Cl7 0.00139 0.00023 -0.00019
Cl8 0.00125 -0.00164 0.00096
Cl9 -0.00041 0.00069 0.00200
Cl10 -0.00007 -0.00165 -0.00086
Cl11 -0.00120 0.00021 0.00085
Cl12 0.00153 -0.00046 -0.00055
Cl13 -0.00162 -0.00013 -0.00152
Cl14 0.00023 0.00138 0.00070
Cl15 0.00303 0.00486 -0.00286
Cl16 -0.00029 0.00071 -0.00011
Cl17 0.00013 0.00035 0.00161
Cl18 -0.00096 0.00026 0.00022
Cl19 -0.00034 0.00079 -0.00022
Cl20 -0.00318 -0.00417 -0.00257
Cl21 0.00022 0.00058 0.00066
Cl22 -0.00346 -0.00111 -0.00403
Cl23 0.00050 0.00071 0.00069
Cl24 0.00139 0.00033 0.00066
Cl25 -0.00086 0.00031 -0.00033
Cl26 -0.00033 0.00097 0.00023
Cl27 0.00014 0.00032 -0.00084
Cl28 -0.00088 -0.00086 -0.00136
Cl29 0.00040 -0.00082 -0.00103
Cl30 0.00009 -0.00170 -0.00057
Cl31 0.00015 0.00066 0.00060
Cl32 -0.00063 -0.00076 0.00022
Cl33 -0.00288 0.00054 -0.00098
Cl34 0.00081 0.00094 0.00190
Cl35 0.00035 0.00052 0.00047
Cl36 0.00003 0.00128 -0.00007
Br1 0.00003 -0.00069 0.00025
Br2 -0.00172 0.00083 0.00171
Br3 -0.00001 -0.00069 0.00034
Br4 0.00246 0.00003 0.00392
Br5 0.00884 0.01887 -0.01390
Br6 0.00038 0.00010 -0.00077
Br7 -0.00041 -0.00098 0.00117
Br8 0.00053 -0.00215 0.00059

Br5 moved by 0.00124 0.00163 -0.01486; energy -82653.077557
Na1 0.00011 -0.00060 -0.00037
Na2 0.00033 0.00062 -0.00020
Al1 -0.00050 0.00036 0.00005
Al2 0.00050 -0.00086 -0.00180
Al3 0.00094 0.00009 -0.00021
Al4 -0.00098 -0.00044 0.00298
Al5 -0.00124 0.00031 -0.00208
Al6 -0.00036 -0.00084 -0.00082
Ti1 -0.00109 -0.00096 0.00228
Ti2 0.00089 -0.00111 -0.00024
Ti3 -0.00054 -0.00186 -0.00160
Ti4 0.00434 0.01333 -0.01464
Ti5 0.00076 0.00150 0.00025
Ti6 0.00086 -0.00038 0.00123
Cl1 -0.00009 0.00024 -0.00095
Cl2 -0.00039 0.00087 -0.00187
Cl3 0.00034 0.00008 -0.00062
Cl4 0.00096 -0.00037 0.00194
Cl5 0.00015 0.00010 -0.00106
Cl6 0.00081 -0.00039 0.00167
Cl7 0.00139 0.00020 -0.00030
Cl8 0.00123 -0.00160 0.00089
Cl9 -0.00076 0.00063 0.00148
Cl10 -0.00013 -0.00169 -0.00099
Cl11 -0.00052 -0.00003 0.00093
Cl12 0.00151 -0.00045 -0.00059
Cl13 -0.00151 -0.00027 -0.00229
Cl14 0.00028 0.00152 0.00071
Cl15 -0.00361 -0.00332 0.00372
Cl16 -0.00029 0.00074 -0.00009
Cl17 0.00019 0.00023 0.00164
Cl18 -0.00101 0.00006 0.00017
Cl19 -0.00018 0.00071 -0.00032
Cl20 0.00202 0.00788 0.00146
Cl21 0.00028 0.00049 0.00057
Cl22 -0.00227 -0.00007 -0.00358
Cl23 0.00051 0.00078 0.00065
Cl24 0.00140 0.00039 0.00058
Cl25 -0.00089 0.00038 -0.00044
Cl26 -0.00035 0.00098 0.00011
Cl27 0.00023 0.00048 -0.00072
Cl28 -0.00091 -0.00085 -0.00141
Cl29 0.00038 -0.00078 -0.00101
Cl30 0.00212 -0.00117 0.00009
Cl31 0.00006 0.00076 0.00048
Cl32 0.00144 -0.00136 -0.00117
Cl33 -0.00270 0.00064 -0.00111
Cl34 0.00122 0.00017 -0.00038
Cl35 0.00032 0.00059 0.00047
Cl36 0.00006 0.00133 -0.00005
Br1 0.00019 -0.00021 0.00024
Br2 -0.00167 0.00087 0.00173
Br3 -0.00003 -0.00067 0.00043
Br4 0.00408 -0.00030 0.00316
Br5 -0.00622 -0.01649 0.01231
Br6 -0.00158 0.00040 -0.00147
Br7 -0.00071 -0.00088 0.00100
Br8 0.00058 0.00024 -0.00095

Br6 moved by 0.01500 0.00000 0.00000; energy -82653.076029
Na1 0.00079 -0.00063 -0.00052
Na2 0.00060 0.00067 -0.00024
Al1 -0.00127 -0.00014 -0.00084
Al2 -0.00068 -0.00073 -0.00185
Al3 0.00003 0.00063 0.00072
Al4 -0.00126 -0.00027 0.00267
Al5 -0.00259 -0.00021 -0.00241
Al6 -0.00064 -0.00223 0.00053
Ti1 -0.00311 -0.00153 0.00075
Ti2 0.00213 -0.00091 0.00009
Ti3 0.00267 -0.00161 -0.00096
Ti4 -0.00351 -0.00020 0.00039
Ti5 0.20246 0.00675 -0.00073
Ti6 0.00169 0.00035 0.00152
Cl1 0.00040 -0.00008 -0.00073
Cl2 0.00014 0.00124 -0.00047
Cl3 -0.00010 0.00068 -0.00136
Cl4 0.00098 -0.00024 0.00183
Cl5 0.00020 -0.00026 -0.00123
Cl6 0.00100 -0.00038 0.00190
Cl7 0.00128 0.00021 -0.00031
Cl8 0.00116 -0.00135 0.00058
Cl9 -0.00105 0.00007 0.00099
Cl10 0.00026 -0.00130 -0.00028
Cl11 -0.00143 0.00062 0.00075
Cl12 0.00275 0.00068 -0.00026
Cl13 -0.00135 -0.00022 -0.00168
Cl14 0.00005 0.00101 0.00068
Cl15 0.00027 0.00037 -0.00028
Cl16 -0.00007 0.00069 -0.00021
Cl17 0.00019 0.00046 0.00180
Cl18 -0.00056 0.00026 0.00014
Cl19 0.00046 0.00086 -0.00008
Cl20 -0.00037 0.00154 -0.00022
Cl21 0.00080 0.00002 -0.00037
Cl22 0.00090 -0.00674 -0.01497
Cl23 0.00009 0.00122 -0.00078
Cl24 0.00154 0.00032 0.00070
Cl25 -0.00095 0.00042 -0.00054
Cl26 -0.00032 0.00096 -0.00019
Cl27 -0.00017 -0.00001 -0.00112
Cl28 -0.00084 -0.00087 -0.00129
Cl29 0.00042 -0.00086 -0.00107
Cl30 0.00273 -0.00227 0.00058
Cl31 0.00018 0.00067 0.00063
Cl32 0.00379 0.01173 -0.00072
Cl33 -0.00313 0.00046 -0.00084
Cl34 0.00287 0.00004 -0.00054
Cl35 0.00038 0.00054 0.00054
Cl36 0.00060 0.00159 -0.00007
Br1 0.00031 0.00014 0.00031
Br2 -0.00246 0.00086 0.00173
Br3 -0.00013 -0.00042 0.00021
Br4 0.00158 -0.00096 0.00388
Br5 0.00251 0.00012 0.00031
Br6 -0.21905 -0.00614 0.00151
Br7 0.00372 -0.00691 0.01133
Br8 0.00310 0.00131 0.00006

Br6 moved by -0.01500 0.00000 0.00000; energy -82653.076111
Na1 -0.00054 -0.00057 -0.00039
Na2 0.00007 0.00060 -0.00020
Al1 0.00035 0.00089 0.00039
Al2 0.00166 -0.00087 -0.00178
Al3 0.00181 -0.00064 -0.00140
Al4 -0.00082 -0.00042 0.00308
Al5 0.00043 0.00006 -0.00255
Al6 -0.00008 0.00071 -0.00227
Ti1 0.00087 0.00035 0.00254
Ti2 -0.00022 -0.00109 -0.00033
Ti3 -0.00280 -0.00275 -0.00264
Ti4 0.00152 -0.00212 0.00040
Ti5 -0.18907 -0.00299 0.00159
Ti6 0.00023 -0.00069 0.00084
Cl1 -0.00056 0.00053 -0.00116
Cl2 -0.00070 0.00181 -0.00158
Cl3 0.00076 -0.00055 0.00011
Cl4 0.00098 -0.00059 0.00191
Cl5 0.00014 0.00053 -0.00087
Cl6 0.00053 -0.00053 0.00197
Cl7 0.00149 0.00022 -0.00017
Cl8 0.00132 -0.00189 0.00126
Cl9 -0.00012 0.00124 0.00248
Cl10 -0.00046 -0.00205 -0.00157
Cl11 -0.00029 -0.00043 0.00102
Cl12 0.00035 -0.00157 -0.00086
Cl13 -0.00178 -0.00018 -0.00210
Cl14 0.00047 0.00189 0.00072
Cl15 -0.00086 0.00110 0.00117
Cl16 -0.00051 0.00076 0.00001
Cl17 0.00013 0.00012 0.00145
Cl18 -0.00139 0.00007 0.00026
Cl19 -0.00100 0.00064 -0.00046
Cl20 -0.00081 0.00204 -0.00093
Cl21 -0.00029 0.00104 0.00157
Cl22 -0.00661 0.00545 0.00716
Cl23 0.00093 0.00028 0.00209
Cl24 0.00125 0.00040 0.00054
Cl25 -0.00081 0.00027 -0.00023
Cl26 -0.00036 0.00099 0.00053
Cl27 0.00054 0.00082 -0.00044
Cl28 -0.00094 -0.00085 -0.00149
Cl29 0.00036 -0.00074 -0.00096
Cl30 -0.00039 -0.00062 -0.00106
Cl31 0.00003 0.00075 0.00045
Cl32 -0.00296 -0.01364 -0.00024
Cl33 -0.00245 0.00073 -0.00124
Cl34 -0.00090 0.00109 0.00208
Cl35 0.00029 0.00058 0.00039
Cl36 -0.00050 0.00103 -0.00005
Br1 -0.00009 -0.00103 0.00018
Br2 -0.00094 0.00084 0.00172
Br3 0.00009 -0.00094 0.00056
Br4 0.00491 0.00067 0.00326
Br5 -0.00034 0.00137 -0.00176
Br6 0.20497 0.00626 -0.00359
Br7 -0.00483 0.00494 -0.00900
Br8 -0.00209 -0.00329 -0.00046

Br6 moved by -0.00052 0.01499 0.00000; energy -82653.077522
Na1 0.00010 -0.00059 -0.00047
Na2 0.00032 0.00062 -0.00021
Al1 -0.00049 0.00036 -0.00018
Al2 0.00053 -0.00081 -0.00181
Al3 0.00106 0.00008 -0.00045
Al4 -0.00104 -0.00035 0.00288
Al5 -0.00121 0.00020 -0.00220
Al6 -0.00045 -0.00052 -0.00082
Ti1 -0.00144 0.00042 0.00263
Ti2 0.00089 -0.00121 -0.00013
Ti3 -0.00019 -0.00219 -0.00168
Ti4 -0.00072 -0.00035 0.00002
Ti5 -0.00306 0.01655 0.00054
Ti6 0.00095 -0.00022 0.00113
Cl1 -0.00009 0.00022 -0.00094
Cl2 -0.00032 0.00148 -0.00107
Cl3 0.00034 0.00060 -0.00121
Cl4 0.00096 -0.00042 0.00190
Cl5 0.00016 0.00030 -0.00098
Cl6 0.00078 -0.00044 0.00186
Cl7 0.00138 0.00023 -0.00028
Cl8 0.00124 -0.00164 0.00088
Cl9 -0.00063 0.00063 0.00176
Cl10 -0.00008 -0.00167 -0.00090
Cl11 -0.00082 0.00006 0.00088
Cl12 0.00256 0.00176 0.00073
Cl13 -0.00157 -0.00019 -0.00190
Cl14 0.00035 0.00152 0.00070
Cl15 -0.00023 0.00069 0.00051
Cl16 -0.00030 0.00072 -0.00008
Cl17 0.00017 0.00029 0.00161
Cl18 -0.00105 0.00009 0.00018
Cl19 -0.00021 0.00070 -0.00033
Cl20 -0.00063 0.00177 -0.00058
Cl21 0.00012 0.00204 0.00188
Cl22 -0.00576 -0.00155 -0.00488
Cl23 0.00046 0.00063 0.00045
Cl24 0.00139 0.00036 0.00061
Cl25 -0.00087 0.00034 -0.00037
Cl26 -0.00035 0.00096 0.00023
Cl27 0.00021 0.00042 -0.00078
Cl28 -0.00089 -0.00086 -0.00139
Cl29 0.00038 -0.00079 -0.00101
Cl30 0.00034 0.00054 -0.00138
Cl31 0.00010 0.00071 0.00054
Cl32 0.00726 -0.00410 -0.00049
Cl33 -0.00278 0.00061 -0.00104
Cl34 0.00062 0.00048 0.00086
Cl35 0.00033 0.00056 0.00046
Cl36 0.00004 0.00127 -0.00004
Br1 0.00014 -0.00048 0.00022
Br2 -0.00165 0.00082 0.00172
Br3 -0.00004 -0.00070 0.00035
Br4 0.00323 -0.00012 0.00337
Br5 0.00084 0.00064 -0.00092
Br6 0.00115 -0.01868 -0.00187
Br7 -0.00362 -0.00169 0.00190
Br8 0.00203 -0.00008 -0.00049

Br6 moved by 0.00052 -0.01499 0.00000; energy -82653.077514
Na1 0.00013 -0.00061 -0.00044
Na2 0.00034 0.00066 -0.00023
Al1 -0.00042 0.00039 -0.00027
Al2 0.00046 -0.00078 -0.00182
Al3 0.00079 -0.00009 -0.00025
Al4 -0.00104 -0.00034 0.00287
Al5 -0.00094 -0.00033 -0.00273
Al6 -0.00025 -0.00098 -0.00094
Ti1 -0.00074 -0.00165 0.00062
Ti2 0.00101 -0.00079 -0.00011
Ti3 0.00001 -0.00219 -0.00192
Ti4 -0.00121 -0.00194 0.00075
Ti5 0.00209 -0.01322 0.00049
Ti6 0.00096 -0.00012 0.00123
Cl1 -0.00008 0.00023 -0.00095
Cl2 -0.00024 0.00156 -0.00099
Cl3 0.00032 -0.00052 0.00000
Cl4 0.00100 -0.00042 0.00183
Cl5 0.00017 -0.00002 -0.00111
Cl6 0.00074 -0.00046 0.00199
Cl7 0.00140 0.00020 -0.00021
Cl8 0.00124 -0.00160 0.00096
Cl9 -0.00053 0.00069 0.00172
Cl10 -0.00012 -0.00169 -0.00095
Cl11 -0.00089 0.00012 0.00090
Cl12 0.00046 -0.00277 -0.00194
Cl13 -0.00157 -0.00021 -0.00188
Cl14 0.00016 0.00139 0.00070
Cl15 -0.00036 0.00079 0.00038
Cl16 -0.00028 0.00074 -0.00011
Cl17 0.00015 0.00029 0.00163
Cl18 -0.00092 0.00023 0.00022
Cl19 -0.00033 0.00080 -0.00022
Cl20 -0.00056 0.00181 -0.00057
Cl21 0.00038 -0.00090 -0.00059
Cl22 0.00007 0.00041 -0.00271
Cl23 0.00056 0.00086 0.00089
Cl24 0.00140 0.00036 0.00063
Cl25 -0.00088 0.00035 -0.00039
Cl26 -0.00033 0.00099 0.00012
Cl27 0.00016 0.00039 -0.00078
Cl28 -0.00089 -0.00086 -0.00138
Cl29 0.00040 -0.00081 -0.00103
Cl30 0.00193 -0.00332 0.00083
Cl31 0.00011 0.00071 0.00054
Cl32 -0.00628 0.00197 -0.00048
Cl33 -0.00279 0.00058 -0.00105
Cl34 0.00140 0.00062 0.00062
Cl35 0.00033 0.00056 0.00047
Cl36 0.00005 0.00134 -0.00008
Br1 0.00008 -0.00041 0.00027
Br2 -0.00173 0.00088 0.00172
Br3 0.00000 -0.00066 0.00042
Br4 0.00330 -0.00014 0.00372
Br5 0.00139 0.00081 -0.00048
Br6 -0.00119 0.01910 -0.00033
Br7 0.00251 -0.00013 0.00023
Br8 -0.00097 -0.00182 0.00012

Br6 moved by -0.00124 -0.00163 0.01486; energy -82653.077489
Na1 0.00005 -0.00060 -0.00061
Na2 0.00029 0.00062 -0.00026
Al1 -0.00040 0.00044 -0.00030
Al2 0.00060 -0.00079 -0.00188
Al3 0.00115 -0.00005 -0.00073
Al4 -0.00101 -0.00038 0.00284
Al5 -0.00117 0.00015 -0.00221
Al6 -0.00020 -0.00054 -0.00094
Ti1 -0.00100 -0.00018 0.00192
Ti2 0.00084 -0.00096 -0.00003
Ti3 0.00032 -0.00160 -0.00219
Ti4 -0.00096 -0.00214 0.00066
Ti5 -0.02037 -0.00041 0.01472
Ti6 0.00090 -0.00019 0.00115
Cl1 -0.00015 0.00029 -0.00097
Cl2 -0.00038 0.00151 -0.00115
Cl3 0.00042 -0.00040 -0.00012
Cl4 0.00101 -0.00047 0.00181
Cl5 0.00016 0.00028 -0.00096
Cl6 0.00077 -0.00049 0.00192
Cl7 0.00147 0.00005 0.00004
Cl8 0.00127 -0.00169 0.00103
Cl9 -0.00054 0.00058 0.00153
Cl10 -0.00013 -0.00171 -0.00097
Cl11 -0.00096 0.00019 0.00095
Cl12 0.00162 0.00066 0.00007
Cl13 -0.00158 -0.00022 -0.00188
Cl14 0.00026 0.00147 0.00071
Cl15 -0.00036 0.00079 0.00051
Cl16 -0.00031 0.00074 -0.00008
Cl17 0.00014 0.00026 0.00164
Cl18 -0.00109 0.00007 0.00020
Cl19 -0.00023 0.00069 -0.00034
Cl20 -0.00062 0.00187 -0.00065
Cl21 0.00002 0.00160 0.00163
Cl22 -0.00737 -0.00171 -0.00516
Cl23 0.00036 0.00033 0.00385
Cl24 0.00138 0.00036 0.00063
Cl25 -0.00087 0.00034 -0.00035
Cl26 -0.00034 0.00094 0.00030
Cl27 0.00020 0.00040 -0.00078
Cl28 -0.00089 -0.00085 -0.00137
Cl29 0.00040 -0.00081 -0.00102
Cl30 0.00175 -0.00251 0.00033
Cl31 0.00010 0.00071 0.00054
Cl32 -0.00061 -0.00182 -0.00085
Cl33 -0.00277 0.00061 -0.00105
Cl34 0.00035 0.00075 0.00105
Cl35 0.00032 0.00058 0.00048
Cl36 0.00002 0.00132 -0.00009
Br1 0.00011 -0.00051 0.00024
Br2 -0.00163 0.00085 0.00173
Br3 -0.00004 -0.00068 0.00038
Br4 0.00266 -0.00020 0.00645
Br5 0.00165 0.00083 -0.00037
Br6 0.02059 0.00221 -0.01995
Br7 0.00462 0.00074 -0.00169
Br8 0.00014 -0.00131 -0.00043

Br6 moved by 0.00124 0.00163 -0.01486; energy -82653.077524
Na1 0.00019 -0.00060 -0.00031
Na2 0.00037 0.00065 -0.00018
Al1 -0.00052 0.00031 -0.00015
Al2 0.00039 -0.00080 -0.00175
Al3 0.00071 0.00003 0.00002
Al4 -0.00107 -0.00032 0.00291
Al5 -0.00098 -0.00028 -0.00271
Al6 -0.00050 -0.00098 -0.00082
Ti1 -0.00116 -0.00102 0.00137
Ti2 0.00105 -0.00104 -0.00021
Ti3 -0.00050 -0.00279 -0.00143
Ti4 -0.00095 -0.00014 0.00013
Ti5 0.01954 0.00374 -0.01349
Ti6 0.00100 -0.00015 0.00121
Cl1 -0.00001 0.00016 -0.00092
Cl2 -0.00018 0.00154 -0.00091
Cl3 0.00023 0.00050 -0.00110
Cl4 0.00095 -0.00037 0.00193
Cl5 0.00018 0.00000 -0.00113
Cl6 0.00076 -0.00042 0.00193
Cl7 0.00130 0.00038 -0.00052
Cl8 0.00120 -0.00156 0.00082
Cl9 -0.00063 0.00074 0.00196
Cl10 -0.00007 -0.00164 -0.00089
Cl11 -0.00076 -0.00001 0.00083
Cl12 0.00143 -0.00159 -0.00121
Cl13 -0.00156 -0.00018 -0.00190
Cl14 0.00025 0.00143 0.00069
Cl15 -0.00024 0.00069 0.00039
Cl16 -0.00027 0.00072 -0.00012
Cl17 0.00017 0.00031 0.00161
Cl18 -0.00088 0.00024 0.00020
Cl19 -0.00030 0.00080 -0.00020
Cl20 -0.00057 0.00171 -0.00049
Cl21 0.00048 -0.00049 -0.00038
Cl22 0.00174 0.00052 -0.00242
Cl23 0.00065 0.00114 -0.00235
Cl24 0.00141 0.00036 0.00061
Cl25 -0.00089 0.00035 -0.00041
Cl26 -0.00034 0.00101 0.00005
Cl27 0.00017 0.00041 -0.00078
Cl28 -0.00089 -0.00087 -0.00140
Cl29 0.00038 -0.00079 -0.00102
Cl30 0.00053 -0.00033 -0.00083
Cl31 0.00011 0.00071 0.00054
Cl32 0.00144 -0.00040 -0.00011
Cl33 -0.00280 0.00058 -0.00104
Cl34 0.00166 0.00036 0.00044
Cl35 0.00035 0.00054 0.00046
Cl36 0.00008 0.00130 -0.00003
Br1 0.00011 -0.00038 0.00025
Br2 -0.00176 0.00085 0.00171
Br3 -0.00001 -0.00068 0.00039
Br4 0.00388 -0.00007 0.00051
Br5 0.00057 0.00062 -0.00104
Br6 -0.02078 -0.00161 0.01741
Br7 -0.00567 -0.00261 0.00384
Br8 0.00097 -0.00056 0.00004

Br7 moved by 0.01500 0.00000 0.00000; energy -82653.077336
Na1 0.00040 -0.00090 -0.00080
Na2 0.00047 0.00084 -0.00043
Al1 -0.00107 -0.00023 -0.00125
Al2 -0.00047 -0.00040 -0.00184
Al3 0.00061 0.00027 0.00002
Al4 -0.00103 -0.00018 0.00249
Al5 -0.00116 -0.00088 -0.00297
Al6 0.00053 -0.00084 -0.00137
Ti1 -0.00148 -0.00062 0.00248
Ti2 0.00099 -0.00002 0.00010
Ti3 0.00003 -0.00204 -0.00298
Ti4 -0.00137 -0.00053 0.00024
Ti5 0.03634 -0.02763 0.05071
Ti6 0.00085 -0.00027 0.00077
Cl1 0.00039 -0.00054 -0.00049
Cl2 -0.00042 0.00184 -0.00136
Cl3 0.00170 0.00142 -0.00095
Cl4 0.00110 -0.00068 0.00156
Cl5 0.00018 -0.00005 -0.00111
Cl6 0.00081 -0.00044 0.00201
Cl7 0.00150 0.00001 0.00025
Cl8 0.00116 -0.00171 0.00118
Cl9 -0.00046 0.00078 0.00197
Cl10 0.00014 -0.00127 0.00034
Cl11 -0.00106 0.00023 0.00111
Cl12 0.00208 -0.00041 -0.00061
Cl13 -0.00136 -0.00026 -0.00154
Cl14 0.00008 0.00089 0.00071
Cl15 -0.00029 0.00058 0.00027
Cl16 -0.00015 0.00060 -0.00026
Cl17 0.00010 0.00054 0.00188
Cl18 -0.00080 0.00035 0.00023
Cl19 -0.00034 0.00142 -0.00011
Cl20 -0.00049 0.00160 -0.00029
Cl21 0.00041 0.00049 0.00029
Cl22 -0.00642 0.00379 -0.00173
Cl23 0.00166 0.00079 0.00000
Cl24 0.00148 0.00021 0.00084
Cl25 -0.00082 0.00024 -0.00016
Cl26 -0.00032 0.00097 0.00013
Cl27 0.00031 0.00058 -0.00063
Cl28 -0.00088 -0.00092 -0.00127
Cl29 0.00034 -0.00076 -0.00098
Cl30 0.00144 -0.00153 -0.00020
Cl31 0.00015 0.00064 0.00067
Cl32 -0.00285 -0.00548 -0.00322
Cl33 -0.00281 0.00058 -0.00102
Cl34 0.00447 0.00345 0.00120
Cl35 0.00031 0.00054 0.00060
Cl36 0.00026 0.00131 0.00000
Br1 0.00003 -0.00061 0.00028
Br2 -0.00177 0.00083 0.00170
Br3 0.00006 -0.00084 0.00046
Br4 0.00301 -0.00032 0.00373
Br5 0.00106 0.00044 -0.00059
Br6 0.00361 -0.00262 0.00402
Br7 -0.04272 0.02871 -0.05199
Br8 0.00243 -0.00192 -0.00215

Br7 moved by -0.01500 0.00000 0.00000; energy -82653.077355
Na1 -0.00015 -0.00030 -0.00011
Na2 0.00020 0.00043 -0.00001
Al1 0.00013 0.00097 0.00078
Al2 0.00142 -0.00119 -0.00179
Al3 0.00124 -0.00029 -0.00071
Al4 -0.00106 -0.00051 0.00325
Al5 -0.00099 0.00074 -0.00196
Al6 -0.00129 -0.00070 -0.00034
Ti1 -0.00069 -0.00059 0.00080
Ti2 0.00091 -0.00197 -0.00035
Ti3 -0.00020 -0.00235 -0.00063
Ti4 -0.00055 -0.00174 0.00053
Ti5 -0.03556 0.03131 -0.05024
Ti6 0.00106 -0.00007 0.00159
Cl1 -0.00055 0.00099 -0.00140
Cl2 -0.00014 0.00122 -0.00070
Cl3 -0.00109 -0.00135 -0.00029
Cl4 0.00086 -0.00016 0.00217
Cl5 0.00016 0.00032 -0.00099
Cl6 0.00072 -0.00047 0.00184
Cl7 0.00128 0.00042 -0.00074
Cl8 0.00131 -0.00153 0.00065
Cl9 -0.00070 0.00053 0.00151
Cl10 -0.00034 -0.00207 -0.00219
Cl11 -0.00066 -0.00005 0.00068
Cl12 0.00097 -0.00050 -0.00053
Cl13 -0.00178 -0.00014 -0.00224
Cl14 0.00043 0.00202 0.00070
Cl15 -0.00031 0.00089 0.00063
Cl16 -0.00042 0.00086 0.00006
Cl17 0.00022 0.00004 0.00136
Cl18 -0.00117 -0.00002 0.00017
Cl19 -0.00020 0.00008 -0.00044
Cl20 -0.00070 0.00198 -0.00085
Cl21 0.00009 0.00059 0.00094
Cl22 0.00069 -0.00500 -0.00585
Cl23 -0.00069 0.00071 0.00136
Cl24 0.00131 0.00051 0.00040
Cl25 -0.00093 0.00045 -0.00061
Cl26 -0.00035 0.00098 0.00022
Cl27 0.00006 0.00023 -0.00093
Cl28 -0.00090 -0.00080 -0.00150
Cl29 0.00045 -0.00084 -0.00105
Cl30 0.00084 -0.00134 -0.00029
Cl31 0.00006 0.00078 0.00042
Cl32 0.00368 0.00332 0.00229
Cl33 -0.00277 0.00061 -0.00107
Cl34 -0.00231 -0.00224 0.00029
Cl35 0.00035 0.00057 0.00034
Cl36 -0.00013 0.00131 -0.00012
Br1 0.00018 -0.00029 0.00021
Br2 -0.00162 0.00087 0.00175
Br3 -0.00010 -0.00052 0.00031
Br4 0.00352 0.00006 0.00336
Br5 0.00118 0.00100 -0.00081
Br6 -0.00494 0.00322 -0.00645
Br7 0.04117 -0.03097 0.05480
Br8 -0.00125 0.00001 0.00171

Br7 moved by -0.00052 0.01499 0.00000; energy -82653.077168
Na1 -0.00026 -0.00009 0.00004
Na2 0.00025 0.00041 -0.00002
Al1 0.00037 0.00132 0.00126
Al2 0.00078 -0.00168 -0.00171
Al3 0.00125 -0.00046 -0.00092
Al4 -0.00113 -0.00056 0.00331
Al5 -0.00047 0.00153 -0.00232
Al6 -0.00075 -0.00055 -0.00013
Ti1 -0.00080 -0.00056 0.00077
Ti2 0.00072 -0.00271 -0.00035
Ti3 -0.00017 -0.00226 -0.00023
Ti4 -0.00061 -0.00207 0.00059
Ti5 -0.03176 0.05740 -0.07159
Ti6 0.00108 -0.00005 0.00166
Cl1 -0.00054 0.00288 -0.00259
Cl2 -0.00009 0.00121 -0.00071
Cl3 0.00259 0.00153 -0.00110
Cl4 0.00078 0.00002 0.00238
Cl5 0.00016 0.00040 -0.00096
Cl6 0.00066 -0.00063 0.00184
Cl7 0.00124 0.00049 -0.00091
Cl8 0.00114 -0.00149 0.00056
Cl9 -0.00077 0.00040 0.00136
Cl10 -0.00067 -0.00251 -0.00219
Cl11 -0.00060 -0.00009 0.00062
Cl12 0.00102 -0.00057 -0.00061
Cl13 -0.00187 -0.00013 -0.00241
Cl14 0.00058 0.00405 0.00144
Cl15 -0.00032 0.00092 0.00070
Cl16 -0.00030 0.00094 0.00008
Cl17 0.00026 -0.00009 0.00125
Cl18 -0.00122 -0.00001 0.00022
Cl19 0.00009 0.00220 0.00083
Cl20 -0.00073 0.00205 -0.00096
Cl21 0.00014 0.00068 0.00107
Cl22 0.00161 -0.00703 -0.00621
Cl23 0.00062 0.00042 0.00073
Cl24 0.00139 0.00058 0.00033
Cl25 -0.00094 0.00047 -0.00065
Cl26 -0.00035 0.00096 0.00026
Cl27 0.00004 0.00020 -0.00097
Cl28 -0.00088 -0.00078 -0.00149
Cl29 0.00046 -0.00085 -0.00106
Cl30 0.00087 -0.00137 -0.00027
Cl31 0.00006 0.00079 0.00039
Cl32 -0.00032 0.00450 -0.00468
Cl33 -0.00276 0.00061 -0.00107
Cl34 0.00234 0.00106 0.00123
Cl35 0.00036 0.00058 0.00034
Cl36 -0.00002 0.00150 -0.00006
Br1 0.00019 -0.00034 0.00022
Br2 -0.00147 0.00084 0.00174
Br3 -0.00018 -0.00049 0.00015
Br4 0.00352 0.00011 0.00332
Br5 0.00118 0.00113 -0.00071
Br6 -0.00667 -0.00064 -0.00020
Br7 0.03116 -0.06368 0.07732
Br8 -0.00030 -0.00048 0.00101

Br7 moved by 0.00052 -0.01499 0.00000; energy -82653.077196
Na1 0.00049 -0.00112 -0.00093
Na2 0.00042 0.00086 -0.00043
Al1 -0.00132 -0.00059 -0.00171
Al2 0.00020 0.00010 -0.00192
Al3 0.00061 0.00046 0.00023
Al4 -0.00095 -0.00013 0.00244
Al5 -0.00163 -0.00162 -0.00255
Al6 0.00005 -0.00100 -0.00165
Ti1 -0.00136 -0.00066 0.00251
Ti2 0.00118 0.00074 0.00010
Ti3 0.00000 -0.00212 -0.00337
Ti4 -0.00131 -0.00021 0.00018
Ti5 0.03120 -0.05378 0.07053
Ti6 0.00084 -0.00029 0.00070
Cl1 0.00040 -0.00254 0.00078
Cl2 -0.00047 0.00184 -0.00135
Cl3 -0.00200 -0.00145 -0.00012
Cl4 0.00118 -0.00086 0.00135
Cl5 0.00017 -0.00013 -0.00113
Cl6 0.00087 -0.00027 0.00199
Cl7 0.00154 -0.00006 0.00042
Cl8 0.00134 -0.00175 0.00129
Cl9 -0.00040 0.00091 0.00212
Cl10 0.00048 -0.00082 0.00033
Cl11 -0.00112 0.00027 0.00116
Cl12 0.00202 -0.00034 -0.00053
Cl13 -0.00126 -0.00027 -0.00138
Cl14 -0.00008 -0.00126 -0.00008
Cl15 -0.00027 0.00055 0.00019
Cl16 -0.00028 0.00051 -0.00027
Cl17 0.00006 0.00067 0.00199
Cl18 -0.00076 0.00031 0.00017
Cl19 -0.00062 -0.00064 -0.00136
Cl20 -0.00045 0.00153 -0.00019
Cl21 0.00036 0.00039 0.00016
Cl22 -0.00727 0.00581 -0.00138
Cl23 0.00040 0.00109 0.00060
Cl24 0.00140 0.00014 0.00091
Cl25 -0.00081 0.00022 -0.00011
Cl26 -0.00033 0.00099 0.00008
Cl27 0.00032 0.00061 -0.00059
Cl28 -0.00090 -0.00094 -0.00128
Cl29 0.00033 -0.00075 -0.00098
Cl30 0.00141 -0.00151 -0.00022
Cl31 0.00015 0.00062 0.00070
Cl32 0.00110 -0.00653 0.00356
Cl33 -0.00282 0.00058 -0.00102
Cl34 -0.00030 0.00003 0.00023
Cl35 0.00030 0.00053 0.00060
Cl36 0.00013 0.00112 -0.00005
Br1 0.00003 -0.00055 0.00028
Br2 -0.00193 0.00086 0.00171
Br3 0.00015 -0.00088 0.00063
Br4 0.00300 -0.00038 0.00376
Br5 0.00106 0.00031 -0.00069
Br6 0.00547 0.00113 -0.00201
Br7 -0.03144 0.06164 -0.07305
Br8 0.00141 -0.00139 -0.00140

Br7 moved by -0.00124 -0.00163 0.01486; energy -82653.076563
Na1 0.00061 -0.00120 -0.00166
Na2 0.00058 0.00105 -0.00073
Al1 -0.00143 -0.00067 -0.00240
Al2 -0.00101 0.00105 -0.00206
Al3 0.00036 0.00050 0.00029
Al4 -0.00094 -0.00002 0.00178
Al5 -0.00272 -0.00194 -0.00283
Al6 0.00033 -0.00024 -0.00208
Ti1 -0.00183 -0.00081 0.00279
Ti2 0.00106 0.00115 0.00070
Ti3 -0.00007 -0.00164 -0.00485
Ti4 -0.00154 0.00047 0.00016
Ti5 0.04903 -0.06703 0.13181
Ti6 0.00072 -0.00047 0.00006
Cl1 0.00078 -0.00236 0.00053
Cl2 -0.00052 0.00184 -0.00133
Cl3 -0.00157 -0.00116 -0.00054
Cl4 0.00129 -0.00102 0.00111
Cl5 0.00021 -0.00020 -0.00116
Cl6 0.00081 -0.00046 0.00223
Cl7 0.00169 -0.00033 0.00102
Cl8 0.00145 -0.00193 0.00162
Cl9 -0.00031 0.00090 0.00231
Cl10 0.00108 -0.00089 0.00579
Cl11 -0.00125 0.00033 0.00143
Cl12 0.00229 -0.00033 -0.00057
Cl13 -0.00108 -0.00037 -0.00103
Cl14 -0.00014 0.00073 0.00109
Cl15 -0.00026 0.00039 -0.00004
Cl16 -0.00006 0.00021 -0.00052
Cl17 -0.00001 0.00075 0.00220
Cl18 -0.00048 0.00046 0.00019
Cl19 0.00049 0.00298 0.00059
Cl20 -0.00037 0.00137 0.00006
Cl21 0.00052 0.00033 0.00000
Cl22 -0.00462 0.00160 0.00665
Cl23 -0.00173 0.00113 0.00175
Cl24 0.00148 -0.00009 0.00124
Cl25 -0.00074 0.00008 0.00021
Cl26 -0.00032 0.00099 0.00015
Cl27 0.00047 0.00083 -0.00041
Cl28 -0.00086 -0.00093 -0.00107
Cl29 0.00024 -0.00068 -0.00092
Cl30 0.00157 -0.00159 -0.00018
Cl31 0.00021 0.00054 0.00091
Cl32 -0.00354 -0.01078 -0.00211
Cl33 -0.00287 0.00056 -0.00097
Cl34 0.00202 0.00154 -0.00006
Cl35 0.00026 0.00058 0.00082
Cl36 0.00031 0.00098 -0.00003
Br1 0.00010 -0.00038 0.00024
Br2 -0.00185 0.00081 0.00170
Br3 0.00007 -0.00093 0.00042
Br4 0.00290 -0.00058 0.00402
Br5 0.00103 0.00001 -0.00071
Br6 0.00971 0.00174 -0.00342
Br7 -0.05150 0.07382 -0.14399
Br8 -0.00015 -0.00070 -0.00033

Br7 moved by 0.00124 0.00163 -0.01486; energy -82653.076496
Na1 -0.00037 -0.00001 0.00073
Na2 0.00008 0.00022 0.00029
Al1 0.00049 0.00140 0.00194
Al2 0.00197 -0.00262 -0.00156
Al3 0.00149 -0.00052 -0.00099
Al4 -0.00114 -0.00067 0.00396
Al5 0.00054 0.00181 -0.00206
Al6 -0.00102 -0.00124 0.00032
Ti1 -0.00032 -0.00042 0.00042
Ti2 0.00083 -0.00321 -0.00093
Ti3 -0.00010 -0.00275 0.00126
Ti4 -0.00037 -0.00275 0.00062
Ti5 -0.05225 0.07480 -0.13701
Ti6 0.00119 0.00012 0.00228
Cl1 -0.00092 0.00274 -0.00239
Cl2 -0.00003 0.00119 -0.00071
Cl3 0.00221 0.00126 -0.00072
Cl4 0.00067 0.00019 0.00263
Cl5 0.00013 0.00048 -0.00094
Cl6 0.00072 -0.00044 0.00161
Cl7 0.00108 0.00076 -0.00151
Cl8 0.00102 -0.00132 0.00022
Cl9 -0.00086 0.00041 0.00116
Cl10 -0.00125 -0.00245 -0.00738
Cl11 -0.00047 -0.00015 0.00034
Cl12 0.00074 -0.00058 -0.00057
Cl13 -0.00205 -0.00002 -0.00275
Cl14 0.00067 0.00221 0.00032
Cl15 -0.00033 0.00109 0.00093
Cl16 -0.00052 0.00124 0.00031
Cl17 0.00033 -0.00017 0.00104
Cl18 -0.00149 -0.00015 0.00020
Cl19 -0.00101 -0.00145 -0.00114
Cl20 -0.00082 0.00221 -0.00120
Cl21 -0.00002 0.00075 0.00123
Cl22 -0.00110 -0.00279 -0.01454
Cl23 0.00269 0.00037 -0.00040
Cl24 0.00131 0.00080 0.00000
Cl25 -0.00102 0.00060 -0.00097
Cl26 -0.00036 0.00096 0.00019
Cl27 -0.00010 -0.00001 -0.00115
Cl28 -0.00092 -0.00079 -0.00170
Cl29 0.00054 -0.00092 -0.00111
Cl30 0.00071 -0.00129 -0.00031
Cl31 0.00000 0.00087 0.00018
Cl32 0.00446 0.00874 0.00122
Cl33 -0.00271 0.00062 -0.00112
Cl34 -0.00001 -0.00048 0.00149
Cl35 0.00040 0.00053 0.00012
Cl36 -0.00021 0.00163 -0.00009
Br1 0.00012 -0.00049 0.00025
Br2 -0.00153 0.00089 0.00175
Br3 -0.00012 -0.00042 0.00034
Br4 0.00362 0.00031 0.00307
Br5 0.00120 0.00142 -0.00069
Br6 -0.01102 -0.00131 0.00128
Br7 0.05395 -0.08005 0.15213
Br8 0.00125 -0.00116 0.00000

Br8 moved by 0.01500 0.00000 0.00000; energy -82653.077358
Na1 0.00014 -0.00055 -0.00025
Na2 0.00035 0.00054 0.00004
Al1 -0.00048 0.00030 0.00036
Al2 0.00010 -0.00179 -0.00072
Al3 0.00108 0.00003 -0.00013
Al4 -0.00118 -0.00039 0.00366
Al5 -0.00138 0.00031 -0.00165
Al6 0.00053 -0.00094 -0.00002
Ti1 0.03452 -0.02848 -0.04906
Ti2 0.00053 -0.00204 -0.00089
Ti3 -0.00026 -0.00251 -0.00166
Ti4 -0.00101 -0.00032 0.00019
Ti5 0.00037 0.00171 0.00072
Ti6 0.00072 0.00011 0.00182
Cl1 0.00010 0.00030 -0.00103
Cl2 -0.00373 0.00592 -0.00282
Cl3 0.00052 0.00011 -0.00045
Cl4 0.00071 -0.00023 0.00246
Cl5 0.00012 0.00014 -0.00110
Cl6 0.00085 -0.00034 0.00161
Cl7 0.00132 0.00032 -0.00047
Cl8 0.00107 -0.00147 0.00062
Cl9 -0.00052 0.00076 0.00183
Cl10 -0.00014 -0.00172 -0.00110
Cl11 -0.00091 0.00015 0.00092
Cl12 0.00542 -0.00312 -0.00611
Cl13 -0.00166 -0.00007 -0.00214
Cl14 0.00217 0.00376 0.00082
Cl15 -0.00023 0.00055 0.00041
Cl16 -0.00043 0.00133 -0.00034
Cl17 0.00019 0.00025 0.00150
Cl18 -0.00108 -0.00002 0.00008
Cl19 -0.00010 0.00070 -0.00040
Cl20 -0.00047 0.00148 -0.00027
Cl21 0.00023 0.00047 0.00057
Cl22 -0.00101 -0.00144 -0.00365
Cl23 0.00033 0.00062 0.00044
Cl24 0.00151 0.00063 0.00019
Cl25 -0.00093 0.00044 -0.00067
Cl26 -0.00038 0.00098 0.00003
Cl27 0.00014 0.00016 -0.00105
Cl28 -0.00093 -0.00091 -0.00159
Cl29 0.00052 -0.00093 -0.00108
Cl30 0.00112 -0.00148 -0.00019
Cl31 0.00005 0.00076 0.00024
Cl32 0.00037 -0.00126 -0.00046
Cl33 -0.00261 0.00060 -0.00117
Cl34 0.00128 0.00026 0.00021
Cl35 0.00036 0.00047 0.00021
Cl36 -0.00013 0.00158 -0.00032
Br1 -0.00284 -0.00418 0.00267
Br2 -0.00123 0.00094 0.00172
Br3 0.00000 -0.00072 0.00044
Br4 0.00345 -0.00011 0.00350
Br5 0.00097 0.00034 -0.00078
Br6 0.00201 0.00187 -0.00115
Br7 0.00124 -0.00170 0.00045
Br8 -0.04076 0.02786 0.05496

Br8 moved by -0.01500 0.00000 0.00000; energy -82653.077339
Na1 0.00010 -0.00066 -0.00067
Na2 0.00031 0.00073 -0.00048
Al1 -0.00044 0.00045 -0.00082
Al2 0.00088 0.00021 -0.00292
Al3 0.00077 -0.00005 -0.00057
Al4 -0.00090 -0.00031 0.00209
Al5 -0.00077 -0.00044 -0.00329
Al6 -0.00125 -0.00056 -0.00172
Ti1 -0.03711 0.02693 0.05173
Ti2 0.00138 0.00007 0.00065
Ti3 0.00009 -0.00187 -0.00193
Ti4 -0.00091 -0.00197 0.00060
Ti5 -0.00003 0.00166 0.00028
Ti6 0.00120 -0.00046 0.00054
Cl1 -0.00027 0.00015 -0.00086
Cl2 0.00318 -0.00286 0.00080
Cl3 0.00016 0.00000 -0.00078
Cl4 0.00125 -0.00061 0.00127
Cl5 0.00022 0.00014 -0.00099
Cl6 0.00068 -0.00057 0.00225
Cl7 0.00145 0.00011 -0.00001
Cl8 0.00141 -0.00177 0.00122
Cl9 -0.00065 0.00055 0.00164
Cl10 -0.00006 -0.00162 -0.00075
Cl11 -0.00081 0.00003 0.00086
Cl12 -0.00228 0.00212 0.00478
Cl13 -0.00147 -0.00033 -0.00165
Cl14 -0.00174 -0.00094 0.00058
Cl15 -0.00036 0.00093 0.00048
Cl16 -0.00015 0.00013 0.00014
Cl17 0.00012 0.00033 0.00175
Cl18 -0.00089 0.00035 0.00031
Cl19 -0.00043 0.00080 -0.00015
Cl20 -0.00071 0.00211 -0.00089
Cl21 0.00027 0.00060 0.00067
Cl22 -0.00479 0.00030 -0.00400
Cl23 0.00068 0.00086 0.00090
Cl24 0.00128 0.00009 0.00105
Cl25 -0.00083 0.00025 -0.00009
Cl26 -0.00030 0.00096 0.00032
Cl27 0.00023 0.00065 -0.00051
Cl28 -0.00085 -0.00081 -0.00118
Cl29 0.00027 -0.00067 -0.00096
Cl30 0.00117 -0.00140 -0.00030
Cl31 0.00016 0.00065 0.00085
Cl32 0.00047 -0.00089 -0.00050
Cl33 -0.00297 0.00059 -0.00092
Cl34 0.00074 0.00083 0.00127
Cl35 0.00031 0.00064 0.00073
Cl36 0.00024 0.00103 0.00020
Br1 0.00307 0.00331 -0.00215
Br2 -0.00217 0.00076 0.00173
Br3 -0.00004 -0.00064 0.00033
Br4 0.00307 -0.00016 0.00359
Br5 0.00127 0.00109 -0.00062
Br6 -0.00318 -0.00131 -0.00109
Br7 -0.00244 -0.00012 0.00174
Br8 0.04233 -0.02943 -0.05464

Br8 moved by -0.00052 0.01499 0.00000; energy -82653.077220
Na1 0.00011 -0.00072 -0.00072
Na2 0.00033 0.00082 -0.00059
Al1 -0.00055 0.00037 -0.00095
Al2 0.00068 0.00092 -0.00325
Al3 0.00080 -0.00013 -0.00066
Al4 -0.00093 -0.00022 0.00180
Al5 -0.00100 -0.00036 -0.00306
Al6 -0.00131 -0.00060 -0.00196
Ti1 -0.02916 0.04942 0.06625
Ti2 0.00132 -0.00049 0.00080
Ti3 -0.00001 -0.00182 -0.00177
Ti4 -0.00120 -0.00325 0.00055
Ti5 -0.00039 0.00147 0.00134
Ti6 0.00117 -0.00060 0.00022
Cl1 -0.00030 -0.00003 -0.00064
Cl2 0.00420 -0.00505 0.00148
Cl3 0.00057 -0.00013 -0.00046
Cl4 0.00128 -0.00045 0.00150
Cl5 0.00022 0.00016 -0.00098
Cl6 0.00071 -0.00055 0.00221
Cl7 0.00145 0.00012 -0.00003
Cl8 0.00145 -0.00182 0.00134
Cl9 -0.00068 0.00052 0.00160
Cl10 -0.00001 -0.00156 -0.00066
Cl11 -0.00072 -0.00004 0.00080
Cl12 -0.00478 -0.00119 -0.00136
Cl13 -0.00143 -0.00035 -0.00159
Cl14 0.00114 0.00163 0.00056
Cl15 -0.00049 0.00109 0.00077
Cl16 -0.00013 0.00175 -0.00112
Cl17 0.00012 0.00037 0.00177
Cl18 -0.00089 0.00037 0.00032
Cl19 -0.00034 0.00083 -0.00015
Cl20 -0.00084 0.00252 -0.00126
Cl21 0.00024 0.00065 0.00072
Cl22 -0.00375 -0.00051 -0.00477
Cl23 0.00059 0.00087 0.00085
Cl24 0.00128 -0.00002 0.00116
Cl25 -0.00079 0.00020 0.00004
Cl26 -0.00030 0.00098 0.00036
Cl27 0.00023 0.00076 -0.00049
Cl28 -0.00083 -0.00081 -0.00111
Cl29 0.00020 -0.00060 -0.00092
Cl30 0.00141 -0.00141 -0.00031
Cl31 0.00021 0.00062 0.00098
Cl32 0.00068 -0.00043 -0.00052
Cl33 -0.00300 0.00054 -0.00089
Cl34 0.00085 0.00179 0.00171
Cl35 0.00032 0.00063 0.00080
Cl36 0.00029 0.00093 0.00036
Br1 -0.00064 0.00492 0.00456
Br2 -0.00207 0.00077 0.00173
Br3 -0.00017 -0.00052 0.00006
Br4 0.00304 -0.00015 0.00369
Br5 0.00148 0.00381 -0.00157
Br6 0.00163 0.00116 -0.00120
Br7 -0.00160 -0.00048 0.00130
Br8 0.03030 -0.05668 -0.06872

Br8 moved by 0.00052 -0.01499 0.00000; energy -82653.077248
Na1 0.00013 -0.00049 -0.00019
Na2 0.00034 0.00045 0.00015
Al1 -0.00037 0.00038 0.00049
Al2 0.00029 -0.00248 -0.00032
Al3 0.00105 0.00010 -0.00004
Al4 -0.00116 -0.00048 0.00395
Al5 -0.00115 0.00023 -0.00188
Al6 0.00061 -0.00089 0.00021
Ti1 0.02772 -0.05067 -0.06469
Ti2 0.00058 -0.00154 -0.00105
Ti3 -0.00017 -0.00256 -0.00182
Ti4 -0.00073 0.00092 0.00021
Ti5 0.00070 0.00189 -0.00031
Ti6 0.00074 0.00025 0.00213
Cl1 0.00014 0.00048 -0.00126
Cl2 -0.00481 0.00813 -0.00351
Cl3 0.00008 0.00023 -0.00078
Cl4 0.00068 -0.00038 0.00225
Cl5 0.00012 0.00013 -0.00111
Cl6 0.00082 -0.00036 0.00164
Cl7 0.00133 0.00031 -0.00046
Cl8 0.00103 -0.00143 0.00051
Cl9 -0.00049 0.00079 0.00187
Cl10 -0.00019 -0.00179 -0.00119
Cl11 -0.00099 0.00022 0.00098
Cl12 0.00780 0.00028 0.00024
Cl13 -0.00170 -0.00005 -0.00220
Cl14 -0.00064 0.00129 0.00084
Cl15 -0.00011 0.00040 0.00014
Cl16 -0.00044 -0.00036 0.00093
Cl17 0.00019 0.00021 0.00147
Cl18 -0.00108 -0.00005 0.00007
Cl19 -0.00019 0.00067 -0.00039
Cl20 -0.00035 0.00107 0.00010
Cl21 0.00027 0.00044 0.00052
Cl22 -0.00199 -0.00068 -0.00288
Cl23 0.00042 0.00062 0.00049
Cl24 0.00151 0.00074 0.00007
Cl25 -0.00096 0.00049 -0.00081
Cl26 -0.00038 0.00097 -0.00001
Cl27 0.00014 0.00005 -0.00107
Cl28 -0.00095 -0.00090 -0.00166
Cl29 0.00058 -0.00100 -0.00112
Cl30 0.00090 -0.00147 -0.00018
Cl31 0.00000 0.00080 0.00010
Cl32 0.00016 -0.00170 -0.00044
Cl33 -0.00258 0.00065 -0.00119
Cl34 0.00117 -0.00064 -0.00019
Cl35 0.00035 0.00048 0.00013
Cl36 -0.00020 0.00167 -0.00049
Br1 0.00091 -0.00593 -0.00424
Br2 -0.00132 0.00093 0.00171
Br3 0.00013 -0.00084 0.00071
Br4 0.00348 -0.00012 0.00340
Br5 0.00076 -0.00226 0.00012
Br6 -0.00279 -0.00064 -0.00104
Br7 0.00046 -0.00138 0.00086
Br8 -0.02987 0.05481 0.07016

Br8 moved by -0.00124 -0.00163 0.01486; energy -82653.076650
Na1 0.00011 -0.00075 -0.00099
Na2 0.00028 0.00091 -0.00093
Al1 -0.00052 0.00049 -0.00170
Al2 0.00111 0.00072 -0.00459
Al3 0.00056 -0.00007 -0.00093
Al4 -0.00072 -0.00026 0.00085
Al5 -0.00055 -0.00085 -0.00422
Al6 -0.00147 -0.00073 -0.00306
Ti1 -0.04886 0.05816 0.12883
Ti2 0.00140 0.00047 0.00168
Ti3 0.00023 -0.00147 -0.00211
Ti4 -0.00075 -0.00313 0.00120
Ti5 0.00064 0.00089 0.00260
Ti6 0.00127 -0.00093 -0.00041
Cl1 -0.00042 0.00003 -0.00061
Cl2 0.00089 -0.00076 0.00832
Cl3 0.00129 -0.00031 0.00044
Cl4 0.00169 -0.00066 0.00081
Cl5 0.00028 0.00014 -0.00091
Cl6 0.00060 -0.00073 0.00267
Cl7 0.00153 -0.00002 0.00029
Cl8 0.00153 -0.00194 0.00173
Cl9 -0.00075 0.00044 0.00153
Cl10 0.00005 -0.00152 -0.00045
Cl11 -0.00074 -0.00004 0.00077
Cl12 -0.00904 -0.00144 -0.00258
Cl13 -0.00132 -0.00049 -0.00132
Cl14 -0.00038 -0.00024 0.00038
Cl15 -0.00033 0.00108 0.00039
Cl16 -0.00029 -0.00210 0.00195
Cl17 0.00008 0.00041 0.00194
Cl18 -0.00078 0.00056 0.00046
Cl19 -0.00056 0.00090 0.00003
Cl20 -0.00088 0.00257 -0.00132
Cl21 0.00028 0.00069 0.00075
Cl22 -0.00244 -0.00140 -0.00449
Cl23 0.00063 0.00096 0.00102
Cl24 0.00117 -0.00024 0.00173
Cl25 -0.00073 0.00010 0.00035
Cl26 -0.00024 0.00094 0.00055
Cl27 0.00029 0.00101 -0.00026
Cl28 -0.00079 -0.00074 -0.00086
Cl29 0.00008 -0.00047 -0.00086
Cl30 0.00107 -0.00134 -0.00033
Cl31 0.00026 0.00059 0.00130
Cl32 0.00063 -0.00017 -0.00055
Cl33 -0.00313 0.00054 -0.00079
Cl34 0.00049 0.00164 0.00215
Cl35 0.00030 0.00077 0.00113
Cl36 0.00040 0.00085 0.00245
Br1 0.00442 0.00840 -0.00199
Br2 -0.00240 0.00088 0.00173
Br3 -0.00017 -0.00045 -0.00002
Br4 0.00288 -0.00019 0.00374
Br5 0.00141 0.00060 0.00021
Br6 -0.00083 -0.00028 -0.00135
Br7 -0.00255 0.00024 0.00089
Br8 0.05373 -0.06226 -0.13728

Br8 moved by 0.00124 0.00163 -0.01486; energy -82653.076627
Na1 0.00013 -0.00046 0.00007
Na2 0.00039 0.00036 0.00048
Al1 -0.00040 0.00026 0.00124
Al2 -0.00012 -0.00229 0.00093
Al3 0.00128 0.00006 0.00023
Al4 -0.00135 -0.00043 0.00489
Al5 -0.00159 0.00072 -0.00071
Al6 0.00074 -0.00079 0.00128
Ti1 0.04965 -0.06348 -0.13128
Ti2 0.00049 -0.00248 -0.00192
Ti3 -0.00040 -0.00291 -0.00150
Ti4 -0.00114 0.00092 -0.00040
Ti5 -0.00032 0.00247 -0.00149
Ti6 0.00064 0.00059 0.00276
Cl1 0.00024 0.00042 -0.00128
Cl2 -0.00143 0.00380 -0.01061
Cl3 -0.00062 0.00041 -0.00166
Cl4 0.00027 -0.00018 0.00293
Cl5 0.00005 0.00014 -0.00118
Cl6 0.00092 -0.00018 0.00119
Cl7 0.00125 0.00044 -0.00077
Cl8 0.00095 -0.00130 0.00012
Cl9 -0.00042 0.00088 0.00195
Cl10 -0.00025 -0.00183 -0.00140
Cl11 -0.00098 0.00022 0.00101
Cl12 0.01217 0.00058 0.00152
Cl13 -0.00182 0.00009 -0.00247
Cl14 0.00090 0.00316 0.00102
Cl15 -0.00025 0.00038 0.00048
Cl16 -0.00028 0.00347 -0.00211
Cl17 0.00023 0.00017 0.00131
Cl18 -0.00119 -0.00024 -0.00006
Cl19 0.00003 0.00060 -0.00057
Cl20 -0.00030 0.00100 0.00019
Cl21 0.00022 0.00039 0.00048
Cl22 -0.00325 0.00019 -0.00317
Cl23 0.00038 0.00053 0.00032
Cl24 0.00162 0.00095 -0.00048
Cl25 -0.00103 0.00059 -0.00111
Cl26 -0.00044 0.00101 -0.00020
Cl27 0.00009 -0.00020 -0.00129
Cl28 -0.00099 -0.00098 -0.00191
Cl29 0.00071 -0.00113 -0.00117
Cl30 0.00120 -0.00154 -0.00016
Cl31 -0.00005 0.00082 -0.00021
Cl32 0.00021 -0.00198 -0.00042
Cl33 -0.00245 0.00065 -0.00129
Cl34 0.00154 -0.00053 -0.00066
Cl35 0.00036 0.00035 -0.00019
Cl36 -0.00029 0.00176 -0.00243
Br1 -0.00428 -0.00935 0.00257
Br2 -0.00099 0.00082 0.00171
Br3 0.00013 -0.00091 0.00079
Br4 0.00363 -0.00008 0.00335
Br5 0.00080 0.00081 -0.00163
Br6 -0.00042 0.00077 -0.00089
Br7 0.00137 -0.00206 0.00123
Br8 -0.05559 0.06455 0.14252
```

The force constants are Φ(iα, jβ) = −ΔF(jβ)/Δu(iα), with the forces at rest taken off. In the first cell the force on Na1 changes by -0.03682 eV/Å along its shift, so its spring that way is 0.03682/0.015 = 2.454 eV/Å² from this one sense. The two senses are averaged, and symmetry supplies the other atoms.

An exact Φ is symmetric, and each row sums to zero over the atoms, since moving the whole crystal costs nothing. The raw one is asymmetric by 0.00033 eV/Å² in root mean square and 0.0059 at most, and its sums miss zero by up to 0.0021. Both faults were taken out. That repair, weighted by the masses and applied to a mode's eigenvector, measures the mode's noise, which is taken as no less than the root-mean-square asymmetry divided by the mode's mean mass, weighted by the squared displacements. For the lowest mode its size is 2.05e-05 eV/Å²/amu, which is worth 521.47 × √2.05e-05 = 2.4 cm⁻¹. A mode whose frequency is under its own noise can't be told from zero.

Each site's own block of Φ gives the springs that hold it when all other atoms stand still, and the frequencies at which it would rattle alone:

| Site | Atoms | Principal springs (eV/Å²) | Lone frequencies (cm⁻¹) |
| --- | --- | --- | --- |
| Na1 | 1 | 1.52 1.77 2.52 | 134 145 173 |
| Na2 | 1 | 1.42 1.79 2.58 | 130 146 175 |
| Al1 | 1 | 8.88 17.88 23.31 | 299 425 485 |
| Al2 | 1 | 10.10 14.87 23.10 | 319 387 483 |
| Al3 | 1 | 9.02 18.41 21.94 | 302 431 470 |
| Al4 | 1 | 8.96 17.84 23.28 | 301 424 484 |
| Al5 | 1 | 10.20 14.87 23.08 | 321 387 482 |
| Al6 | 1 | 8.92 18.49 21.89 | 300 432 470 |
| Ti1 | 1 | 20.44 21.71 23.21 | 341 351 363 |
| Ti2 | 1 | 20.48 21.61 23.16 | 341 350 363 |
| Ti3 | 1 | 20.70 22.97 24.25 | 343 361 371 |
| Ti4 | 1 | 21.25 23.43 23.60 | 347 365 366 |
| Ti5 | 1 | 20.35 21.66 23.20 | 340 351 363 |
| Ti6 | 1 | 21.68 24.48 24.81 | 351 373 375 |
| Cl1 | 1 | 1.48 2.15 15.04 | 106 128 340 |
| Cl2 | 1 | 0.97 1.23 16.08 | 86 97 351 |
| Cl3 | 1 | 1.22 1.49 16.66 | 97 107 357 |
| Cl4 | 1 | 1.20 1.33 15.60 | 96 101 346 |
| Cl5 | 1 | 1.39 2.43 14.35 | 103 137 332 |
| Cl6 | 1 | 1.45 6.97 10.68 | 106 231 286 |
| Cl7 | 1 | 0.89 1.78 14.55 | 82 117 334 |
| Cl8 | 1 | 1.16 2.18 13.90 | 94 129 327 |
| Cl9 | 1 | 1.01 1.24 16.82 | 88 98 359 |
| Cl10 | 1 | 1.35 2.29 14.69 | 102 133 336 |
| Cl11 | 1 | 1.02 1.15 16.87 | 89 94 360 |
| Cl12 | 1 | 1.07 1.34 16.12 | 90 101 352 |
| Cl13 | 1 | 0.85 1.35 16.96 | 81 102 361 |
| Cl14 | 1 | 1.10 1.20 16.22 | 92 96 353 |
| Cl15 | 1 | 1.09 1.21 15.66 | 91 96 347 |
| Cl16 | 1 | 1.33 1.57 17.16 | 101 110 363 |
| Cl17 | 1 | 1.21 2.33 14.82 | 96 134 337 |
| Cl18 | 1 | 1.54 6.84 10.31 | 109 229 281 |
| Cl19 | 1 | 1.50 2.21 15.05 | 107 130 340 |
| Cl20 | 1 | 0.96 1.23 16.30 | 86 97 354 |
| Cl21 | 1 | 1.20 1.50 16.63 | 96 107 357 |
| Cl22 | 1 | 1.18 1.39 15.62 | 95 103 346 |
| Cl23 | 1 | 1.44 2.37 14.32 | 105 135 331 |
| Cl24 | 1 | 1.45 6.98 10.61 | 106 231 285 |
| Cl25 | 1 | 0.90 1.72 14.64 | 83 115 335 |
| Cl26 | 1 | 1.17 2.19 13.96 | 95 130 327 |
| Cl27 | 1 | 1.03 1.29 16.92 | 89 99 360 |
| Cl28 | 1 | 1.32 2.26 14.65 | 101 132 335 |
| Cl29 | 1 | 1.01 1.17 16.93 | 88 95 360 |
| Cl30 | 1 | 1.04 1.34 16.23 | 89 101 353 |
| Cl31 | 1 | 0.87 1.32 16.87 | 82 101 360 |
| Cl32 | 1 | 1.09 1.21 16.19 | 91 97 352 |
| Cl33 | 1 | 0.97 1.42 16.89 | 86 104 360 |
| Cl34 | 1 | 1.25 1.57 17.17 | 98 110 363 |
| Cl35 | 1 | 1.20 2.42 14.81 | 96 136 337 |
| Cl36 | 1 | 1.60 6.74 10.27 | 111 227 281 |
| Br1 | 1 | 0.89 1.13 14.42 | 55 62 222 |
| Br2 | 1 | 1.20 1.32 14.10 | 64 67 219 |
| Br3 | 1 | 1.14 1.38 14.08 | 62 69 219 |
| Br4 | 1 | 0.90 1.55 14.79 | 55 73 224 |
| Br5 | 1 | 0.92 1.18 14.35 | 56 63 221 |
| Br6 | 1 | 1.20 1.31 14.15 | 64 67 219 |
| Br7 | 1 | 1.23 1.36 14.04 | 65 68 219 |
| Br8 | 1 | 1.17 1.26 13.60 | 63 66 215 |

#### The modes

Dividing Φ by the square roots of the two masses gives the dynamical matrix, whose eigenvalues are the squared frequencies. Three are the crystal's rigid translations, which leaves 171 optical modes. The matrix was first split by the point group's representations, so that each mode has a label however close two frequencies lie. By symmetry the optical modes are 171A, allowed in both Raman and infrared spectra.

For the highest mode the eigenvalue is 1.2701 eV/Å²/amu, and 521.47 × √1.2701 = 587.7 cm⁻¹. These are transverse frequencies, without the field of a long polar wave. The number of atoms that take part is the inverse of the sum of the squares of their shares of the kinetic energy.

| Mode | cm⁻¹ | THz | Symmetry | Allowed in | Atoms taking part | Kinetic energy and motion |
| --- | --- | --- | --- | --- | --- | --- |
| 1 | 14.8 | 0.44 | A | Raman and infrared | 8.9 | Cl 82% |
| 2 | 18.5 | 0.56 | A | Raman and infrared | 12.0 | Br 59%, Cl 32% |
| 3 | 20.5 | 0.62 | A | Raman and infrared | 9.9 | Cl 78% |
| 4 | 23.9 | 0.72 | A | Raman and infrared | 21.1 | Cl 58%, Br 26% |
| 5 | 24.3 | 0.73 | A | Raman and infrared | 30.1 | Cl 61%, Br 25% |
| 6 | 26.7 | 0.80 | A | Raman and infrared | 39.5 | Cl 59%, Br 23% |
| 7 | 26.9 | 0.81 | A | Raman and infrared | 16.4 | Cl 48%, Br 40% |
| 8 | 27.3 | 0.82 | A | Raman and infrared | 38.1 | Cl 56%, Br 27% |
| 9 | 29.3 | 0.88 | A | Raman and infrared | 19.6 | Cl 52%, Br 38% |
| 10 | 30.9 | 0.93 | A | Raman and infrared | 21.3 | Cl 53%, Br 35% |
| 11 | 31.7 | 0.95 | A | Raman and infrared | 24.9 | Cl 62%, Br 28% |
| 12 | 32.0 | 0.96 | A | Raman and infrared | 28.3 | Cl 75%, Br 15% |
| 13 | 33.6 | 1.01 | A | Raman and infrared | 24.5 | Cl 68%, Br 21% |
| 14 | 35.0 | 1.05 | A | Raman and infrared | 18.7 | Cl 44%, Br 44% |
| 15 | 35.6 | 1.07 | A | Raman and infrared | 15.0 | Cl 50%, Br 40% |
| 16 | 35.9 | 1.08 | A | Raman and infrared | 20.4 | Cl 66%, Br 23% |
| 17 | 36.7 | 1.10 | A | Raman and infrared | 23.6 | Cl 50%, Br 35% |
| 18 | 37.7 | 1.13 | A | Raman and infrared | 24.8 | Cl 60%, Br 26% |
| 19 | 38.2 | 1.15 | A | Raman and infrared | 19.9 | Cl 56%, Br 34% |
| 20 | 38.6 | 1.16 | A | Raman and infrared | 30.5 | Cl 70%, Br 16% |
| 21 | 40.0 | 1.20 | A | Raman and infrared | 37.2 | Cl 64%, Br 20% |
| 22 | 41.0 | 1.23 | A | Raman and infrared | 22.9 | Cl 50%, Br 38% |
| 23 | 42.4 | 1.27 | A | Raman and infrared | 29.8 | Cl 69%, Br 24% |
| 24 | 43.5 | 1.30 | A | Raman and infrared | 25.4 | Cl 58%, Br 29% |
| 25 | 43.9 | 1.32 | A | Raman and infrared | 20.0 | Cl 65%, Br 27% |
| 26 | 45.1 | 1.35 | A | Raman and infrared | 17.6 | Cl 50%, Br 44% |
| 27 | 45.6 | 1.37 | A | Raman and infrared | 20.5 | Cl 58%, Br 29% |
| 28 | 46.3 | 1.39 | A | Raman and infrared | 21.5 | Cl 59%, Br 30% |
| 29 | 47.0 | 1.41 | A | Raman and infrared | 22.6 | Cl 55%, Br 36% |
| 30 | 48.6 | 1.46 | A | Raman and infrared | 28.1 | Cl 54%, Br 34% |
| 31 | 49.8 | 1.49 | A | Raman and infrared | 24.2 | Cl 56%, Br 32% |
| 32 | 50.0 | 1.50 | A | Raman and infrared | 29.5 | Cl 65%, Br 24% |
| 33 | 50.7 | 1.52 | A | Raman and infrared | 26.3 | Cl 65%, Br 27% |
| 34 | 51.7 | 1.55 | A | Raman and infrared | 20.2 | Cl 52%, Br 35% |
| 35 | 52.2 | 1.57 | A | Raman and infrared | 22.3 | Cl 53%, Br 34% |
| 36 | 53.4 | 1.60 | A | Raman and infrared | 27.3 | Cl 65%, Br 29% |
| 37 | 54.0 | 1.62 | A | Raman and infrared | 17.3 | Br 44%, Cl 40% |
| 38 | 55.5 | 1.66 | A | Raman and infrared | 17.3 | Cl 49%, Br 40% |
| 39 | 56.2 | 1.69 | A | Raman and infrared | 21.8 | Cl 46%, Br 43% |
| 40 | 57.4 | 1.72 | A | Raman and infrared | 21.8 | Cl 65%, Br 21% |
| 41 | 58.8 | 1.76 | A | Raman and infrared | 27.1 | Cl 71%, Br 15% |
| 42 | 59.2 | 1.78 | A | Raman and infrared | 19.1 | Cl 60%, Br 24% |
| 43 | 60.5 | 1.81 | A | Raman and infrared | 28.2 | Cl 75% |
| 44 | 61.4 | 1.84 | A | Raman and infrared | 30.4 | Cl 74% |
| 45 | 63.2 | 1.89 | A | Raman and infrared | 27.7 | Cl 64%, Br 20% |
| 46 | 63.9 | 1.92 | A | Raman and infrared | 24.5 | Cl 71%, Br 16% |
| 47 | 64.5 | 1.93 | A | Raman and infrared | 24.8 | Cl 61%, Br 26% |
| 48 | 65.1 | 1.95 | A | Raman and infrared | 25.7 | Cl 67%, Br 19% |
| 49 | 66.4 | 1.99 | A | Raman and infrared | 15.8 | Cl 64%, Br 23% |
| 50 | 68.9 | 2.07 | A | Raman and infrared | 24.4 | Cl 79% |
| 51 | 70.9 | 2.13 | A | Raman and infrared | 6.6 | Cl 85% |
| 52 | 75.0 | 2.25 | A | Raman and infrared | 18.2 | Cl 89% |
| 53 | 76.5 | 2.29 | A | Raman and infrared | 13.5 | Cl 91% |
| 54 | 78.1 | 2.34 | A | Raman and infrared | 18.3 | Cl 78% |
| 55 | 80.0 | 2.40 | A | Raman and infrared | 18.1 | Cl 88% |
| 56 | 82.6 | 2.48 | A | Raman and infrared | 18.1 | Cl 82% |
| 57 | 83.6 | 2.51 | A | Raman and infrared | 20.6 | Cl 78% |
| 58 | 84.9 | 2.55 | A | Raman and infrared | 22.6 | Cl 76% |
| 59 | 85.3 | 2.56 | A | Raman and infrared | 5.8 | Br 60%, Cl 31% |
| 60 | 87.9 | 2.63 | A | Raman and infrared | 18.5 | Cl 46%, Br 44% |
| 61 | 88.9 | 2.67 | A | Raman and infrared | 16.9 | Cl 70%, Br 23% |
| 62 | 90.9 | 2.72 | A | Raman and infrared | 16.0 | Br 49%, Cl 42% |
| 63 | 95.6 | 2.86 | A | Raman and infrared | 11.2 | Cl 67%, Na 19% |
| 64 | 96.2 | 2.88 | A | Raman and infrared | 14.8 | Cl 90% |
| 65 | 97.1 | 2.91 | A | Raman and infrared | 16.5 | Cl 79% |
| 66 | 100.3 | 3.01 | A | Raman and infrared | 18.2 | Cl 80% |
| 67 | 101.7 | 3.05 | A | Raman and infrared | 16.7 | Cl 76%, Br 16% |
| 68 | 102.4 | 3.07 | A | Raman and infrared | 27.1 | Cl 84% |
| 69 | 103.7 | 3.11 | A | Raman and infrared | 15.2 | Cl 81% |
| 70 | 104.1 | 3.12 | A | Raman and infrared | 10.0 | Cl 78%, Br 16% |
| 71 | 105.5 | 3.16 | A | Raman and infrared | 9.2 | Cl 77%, Br 16% |
| 72 | 105.8 | 3.17 | A | Raman and infrared | 17.2 | Cl 78% |
| 73 | 107.4 | 3.22 | A | Raman and infrared | 14.1 | Cl 78%, Br 16% |
| 74 | 108.5 | 3.25 | A | Raman and infrared | 16.4 | Cl 83% |
| 75 | 110.5 | 3.31 | A | Raman and infrared | 10.9 | Cl 72%, Br 18% |
| 76 | 111.4 | 3.34 | A | Raman and infrared | 19.9 | Cl 86% |
| 77 | 111.7 | 3.35 | A | Raman and infrared | 12.5 | Cl 66%, Br 22% |
| 78 | 113.3 | 3.40 | A | Raman and infrared | 12.0 | Cl 63%, Br 23% |
| 79 | 113.8 | 3.41 | A | Raman and infrared | 17.7 | Cl 65%, Br 19% |
| 80 | 114.4 | 3.43 | A | Raman and infrared | 16.2 | Cl 63%, Br 20%, Ti 16% |
| 81 | 115.0 | 3.45 | A | Raman and infrared | 15.1 | Cl 72%, Br 20% |
| 82 | 115.4 | 3.46 | A | Raman and infrared | 16.6 | Cl 60%, Br 24%, Ti 15% |
| 83 | 117.2 | 3.51 | A | Raman and infrared | 15.4 | Cl 84% |
| 84 | 118.0 | 3.54 | A | Raman and infrared | 24.5 | Cl 82% |
| 85 | 119.3 | 3.58 | A | Raman and infrared | 17.5 | Cl 84% |
| 86 | 120.2 | 3.60 | A | Raman and infrared | 15.2 | Cl 78% |
| 87 | 120.9 | 3.62 | A | Raman and infrared | 17.9 | Cl 82% |
| 88 | 121.8 | 3.65 | A | Raman and infrared | 16.8 | Cl 81% |
| 89 | 122.9 | 3.69 | A | Raman and infrared | 19.0 | Cl 82% |
| 90 | 123.8 | 3.71 | A | Raman and infrared | 31.3 | Cl 74% |
| 91 | 125.0 | 3.75 | A | Raman and infrared | 14.9 | Cl 78% |
| 92 | 125.5 | 3.76 | A | Raman and infrared | 22.4 | Cl 76% |
| 93 | 126.1 | 3.78 | A | Raman and infrared | 25.3 | Cl 83% |
| 94 | 127.0 | 3.81 | A | Raman and infrared | 12.7 | Cl 78% |
| 95 | 127.9 | 3.83 | A | Raman and infrared | 6.2 | Cl 79%, Ti 17% |
| 96 | 128.7 | 3.86 | A | Raman and infrared | 13.6 | Cl 80% |
| 97 | 129.4 | 3.88 | A | Raman and infrared | 15.6 | Cl 84% |
| 98 | 132.3 | 3.97 | A | Raman and infrared | 9.0 | Cl 75%, Ti 16% |
| 99 | 134.5 | 4.03 | A | Raman and infrared | 23.5 | Cl 68%, Na 15% |
| 100 | 135.4 | 4.06 | A | Raman and infrared | 8.9 | Cl 80% |
| 101 | 136.6 | 4.10 | A | Raman and infrared | 15.2 | Cl 81% |
| 102 | 138.9 | 4.16 | A | Raman and infrared | 22.7 | Cl 74% |
| 103 | 140.4 | 4.21 | A | Raman and infrared | 18.4 | Cl 73%, Na 16% |
| 104 | 143.2 | 4.29 | A | Raman and infrared | 16.9 | Cl 71%, Na 16% |
| 105 | 147.7 | 4.43 | A | Raman and infrared | 21.5 | Cl 80% |
| 106 | 150.9 | 4.52 | A | Raman and infrared | 21.6 | Cl 79%, Al 18% |
| 107 | 153.0 | 4.59 | A | Raman and infrared | 19.7 | Cl 74%, Na 17% |
| 108 | 158.8 | 4.76 | A | Raman and infrared | 15.5 | Cl 64%, Na 26% |
| 109 | 162.9 | 4.88 | A | Raman and infrared | 15.3 | Cl 82% |
| 110 | 165.4 | 4.96 | A | Raman and infrared | 18.1 | Cl 77%, Al 16% |
| 111 | 166.2 | 4.98 | A | Raman and infrared | 16.2 | Cl 72%, Al 19% |
| 112 | 170.7 | 5.12 | A | Raman and infrared | 14.0 | Cl 69%, Al 18% |
| 113 | 171.7 | 5.15 | A | Raman and infrared | 12.9 | Cl 68%, Al 17% |
| 114 | 175.7 | 5.27 | A | Raman and infrared | 17.5 | Cl 81% |
| 115 | 176.7 | 5.30 | A | Raman and infrared | 15.7 | Cl 80% |
| 116 | 181.0 | 5.43 | A | Raman and infrared | 13.7 | Cl 62%, Na 29% |
| 117 | 184.8 | 5.54 | A | Raman and infrared | 12.1 | Cl 61%, Na 28% |
| 118 | 189.0 | 5.67 | A | Raman and infrared | 20.5 | Cl 65%, Na 17%, Al 17% |
| 119 | 189.3 | 5.68 | A | Raman and infrared | 11.8 | Cl 51%, Na 35% |
| 120 | 190.3 | 5.71 | A | Raman and infrared | 21.9 | Cl 71% |
| 121 | 196.4 | 5.89 | A | Raman and infrared | 21.9 | Cl 74%, Al 16% |
| 122 | 200.1 | 6.00 | A | Raman and infrared | 10.4 | Cl 61%, Na 22%, Al 16% |
| 123 | 202.6 | 6.07 | A | Raman and infrared | 6.1 | Cl 50%, Na 39% |
| 124 | 290.6 | 8.71 | A | Raman and infrared | 4.9 | Br 49%, Cl 35%, Ti 17% |
| 125 | 291.8 | 8.75 | A | Raman and infrared | 4.9 | Br 48%, Cl 36%, Ti 16% |
| 126 | 291.9 | 8.75 | A | Raman and infrared | 4.9 | Br 48%, Cl 36%, Ti 16% |
| 127 | 299.1 | 8.97 | A | Raman and infrared | 16.9 | Cl 76%, Al 23% |
| 128 | 301.1 | 9.03 | A | Raman and infrared | 17.3 | Cl 77%, Al 23% |
| 129 | 309.3 | 9.27 | A | Raman and infrared | 11.0 | Cl 74%, Al 26%; stretches Al–Cl |
| 130 | 311.0 | 9.32 | A | Raman and infrared | 11.5 | Cl 74%, Al 25%; stretches Al–Cl |
| 131 | 324.9 | 9.74 | A | Raman and infrared | 4.6 | Cl 48%, Br 31%, Ti 21% |
| 132 | 328.3 | 9.84 | A | Raman and infrared | 4.8 | Cl 51%, Br 30%, Ti 19% |
| 133 | 336.7 | 10.10 | A | Raman and infrared | 4.3 | Cl 89%; stretches Al–Cl |
| 134 | 337.4 | 10.11 | A | Raman and infrared | 4.3 | Cl 90%; stretches Al–Cl |
| 135 | 361.3 | 10.83 | A | Raman and infrared | 10.0 | Cl 61%, Al 39%; stretches Al–Cl |
| 136 | 364.5 | 10.93 | A | Raman and infrared | 11.6 | Cl 63%, Al 36%; stretches Al–Cl |
| 137 | 381.7 | 11.44 | A | Raman and infrared | 4.0 | Cl 99%; stretches Ti–Cl |
| 138 | 393.1 | 11.78 | A | Raman and infrared | 3.6 | Ti 59%, Br 20% |
| 139 | 394.3 | 11.82 | A | Raman and infrared | 2.2 | Ti 72%, Br 25% |
| 140 | 395.1 | 11.84 | A | Raman and infrared | 2.4 | Ti 64%, Br 23% |
| 141 | 396.4 | 11.88 | A | Raman and infrared | 18.1 | Cl 62%, Al 32%; stretches Al–Cl |
| 142 | 399.3 | 11.97 | A | Raman and infrared | 20.1 | Cl 48%, Al 27%, Ti 19%; stretches Al–Cl |
| 143 | 416.3 | 12.48 | A | Raman and infrared | 14.8 | Al 52%, Cl 47%; stretches Al–Cl |
| 144 | 422.6 | 12.67 | A | Raman and infrared | 13.0 | Al 55%, Cl 43%; stretches Al–Cl |
| 145 | 436.5 | 13.09 | A | Raman and infrared | 3.3 | Ti 51%, Cl 42%; stretches Ti–Cl |
| 146 | 442.0 | 13.25 | A | Raman and infrared | 3.8 | Ti 50%, Cl 44%; stretches Ti–Cl |
| 147 | 457.1 | 13.70 | A | Raman and infrared | 3.4 | Ti 50%, Cl 47%; stretches Ti–Cl |
| 148 | 458.1 | 13.73 | A | Raman and infrared | 3.7 | Ti 51%, Cl 46%; stretches Ti–Cl |
| 149 | 462.4 | 13.86 | A | Raman and infrared | 4.0 | Ti 50%, Cl 47%; stretches Ti–Cl |
| 150 | 473.7 | 14.20 | A | Raman and infrared | 4.4 | Ti 50%, Cl 47%; stretches Ti–Cl |
| 151 | 480.2 | 14.39 | A | Raman and infrared | 6.7 | Ti 48%, Cl 47%; stretches Ti–Cl |
| 152 | 484.4 | 14.52 | A | Raman and infrared | 9.4 | Ti 51%, Cl 46%; stretches Ti–Cl |
| 153 | 486.5 | 14.58 | A | Raman and infrared | 10.8 | Cl 43%, Al 35%, Ti 23%; stretches Al–Cl and Ti–Cl |
| 154 | 488.0 | 14.63 | A | Raman and infrared | 11.6 | Cl 44%, Ti 38%, Al 17%; stretches Ti–Cl |
| 155 | 489.7 | 14.68 | A | Raman and infrared | 12.9 | Cl 44%, Ti 32%, Al 24%; stretches Ti–Cl and Al–Cl |
| 156 | 490.9 | 14.72 | A | Raman and infrared | 11.0 | Cl 43%, Al 30%, Ti 27%; stretches Ti–Cl and Al–Cl |
| 157 | 491.7 | 14.74 | A | Raman and infrared | 11.5 | Ti 50%, Cl 46%; stretches Ti–Cl |
| 158 | 494.1 | 14.81 | A | Raman and infrared | 6.8 | Ti 49%, Cl 45%; stretches Ti–Cl |
| 159 | 498.9 | 14.96 | A | Raman and infrared | 6.1 | Ti 51%, Cl 46%; stretches Ti–Cl |
| 160 | 502.9 | 15.08 | A | Raman and infrared | 3.8 | Ti 51%, Cl 46%; stretches Ti–Cl |
| 161 | 507.2 | 15.21 | A | Raman and infrared | 7.2 | Ti 47%, Cl 45%; stretches Ti–Cl |
| 162 | 516.7 | 15.49 | A | Raman and infrared | 7.9 | Al 63%, Cl 34%; stretches Al–Cl |
| 163 | 522.4 | 15.66 | A | Raman and infrared | 5.3 | Al 61%, Cl 35%; stretches Al–Cl |
| 164 | 522.7 | 15.67 | A | Raman and infrared | 5.2 | Al 63%, Cl 35%; stretches Al–Cl |
| 165 | 530.4 | 15.90 | A | Raman and infrared | 10.2 | Al 58%, Cl 35%; stretches Al–Cl |
| 166 | 566.2 | 16.97 | A | Raman and infrared | 4.7 | Al 66%, Cl 34%; stretches Al–Cl |
| 167 | 570.2 | 17.09 | A | Raman and infrared | 5.1 | Al 66%, Cl 33%; stretches Al–Cl |
| 168 | 577.4 | 17.31 | A | Raman and infrared | 7.6 | Al 67%, Cl 33%; stretches Al–Cl |
| 169 | 580.0 | 17.39 | A | Raman and infrared | 6.9 | Al 67%, Cl 32%; stretches Al–Cl |
| 170 | 586.2 | 17.58 | A | Raman and infrared | 7.3 | Al 68%, Cl 32%; stretches Al–Cl |
| 171 | 587.7 | 17.62 | A | Raman and infrared | 7.4 | Al 68%, Cl 32%; stretches Al–Cl |

The eigenvectors of the lowest and highest modes follow, weighted by mass and of unit length, with one partner of any degenerate set:

| Atom | 15 cm⁻¹ (A) | 19 cm⁻¹ (A) | 21 cm⁻¹ (A) | 586 cm⁻¹ (A) | 588 cm⁻¹ (A) |
| --- | --- | --- | --- | --- | --- |
| Na1 | 0.019 -0.025 0.072 | 0.000 0.002 0.003 | 0.024 -0.030 -0.040 | -0.016 -0.008 -0.004 | -0.016 0.000 0.000 |
| Na2 | -0.023 0.026 -0.056 | -0.004 -0.013 -0.009 | 0.015 -0.016 -0.064 | 0.014 0.008 0.004 | -0.017 0.000 0.000 |
| Al1 | 0.027 -0.191 -0.056 | -0.004 0.046 0.025 | 0.018 0.126 0.058 | 0.223 -0.191 0.146 | 0.234 -0.130 0.189 |
| Al2 | 0.015 0.006 -0.016 | -0.007 -0.010 -0.007 | 0.024 0.003 -0.016 | -0.310 0.212 0.269 | 0.345 -0.199 -0.279 |
| Al3 | -0.011 -0.017 -0.034 | -0.010 0.002 -0.023 | 0.026 -0.024 -0.030 | 0.036 -0.100 -0.098 | 0.014 -0.045 -0.081 |
| Al4 | -0.032 0.147 0.043 | -0.001 -0.052 -0.028 | 0.001 0.170 0.066 | -0.185 0.167 -0.121 | 0.247 -0.140 0.204 |
| Al5 | -0.026 -0.014 0.016 | 0.003 -0.007 -0.004 | 0.020 0.000 -0.012 | 0.331 -0.219 -0.286 | 0.313 -0.174 -0.254 |
| Al6 | -0.001 0.016 0.038 | 0.004 -0.013 0.014 | 0.024 -0.016 -0.019 | -0.036 0.096 0.095 | 0.017 -0.052 -0.089 |
| Ti1 | 0.017 0.005 -0.055 | -0.056 0.020 -0.158 | -0.036 -0.074 -0.055 | -0.006 0.019 -0.011 | -0.005 -0.006 0.009 |
| Ti2 | 0.010 0.024 0.018 | -0.039 0.047 -0.033 | -0.043 -0.032 0.032 | 0.003 0.006 -0.005 | -0.007 0.000 -0.010 |
| Ti3 | -0.027 0.122 0.053 | 0.000 0.057 0.046 | 0.026 0.033 0.019 | -0.003 -0.025 -0.004 | -0.012 0.000 0.019 |
| Ti4 | -0.001 0.020 0.059 | 0.077 -0.005 0.147 | -0.036 -0.073 -0.055 | 0.006 -0.021 0.012 | -0.006 -0.002 0.011 |
| Ti5 | 0.001 -0.019 -0.019 | 0.035 -0.058 0.041 | -0.035 -0.045 0.043 | -0.004 -0.005 0.003 | -0.006 0.002 -0.011 |
| Ti6 | 0.024 -0.129 -0.045 | 0.004 -0.038 -0.040 | 0.022 0.006 -0.011 | 0.007 0.026 0.003 | -0.021 -0.007 0.023 |
| Cl1 | 0.014 -0.019 -0.059 | -0.005 0.006 0.013 | 0.030 0.017 -0.034 | 0.162 -0.027 -0.008 | -0.183 0.029 0.011 |
| Cl2 | -0.031 -0.006 -0.034 | -0.097 0.154 -0.033 | 0.014 -0.061 -0.065 | 0.006 -0.009 0.014 | -0.002 0.004 -0.006 |
| Cl3 | 0.039 -0.002 0.071 | 0.017 -0.011 0.019 | 0.019 -0.029 -0.019 | 0.025 -0.046 -0.067 | -0.016 0.033 0.052 |
| Cl4 | 0.015 0.005 0.028 | -0.023 0.014 -0.008 | -0.015 -0.039 0.048 | -0.001 0.002 0.003 | -0.001 0.002 0.004 |
| Cl5 | -0.025 -0.017 -0.021 | -0.016 0.002 -0.028 | 0.019 -0.026 -0.034 | 0.000 0.035 -0.002 | 0.004 0.016 0.003 |
| Cl6 | -0.016 -0.059 -0.010 | 0.004 -0.004 0.000 | 0.036 0.022 -0.005 | -0.011 0.002 0.003 | -0.014 -0.003 0.006 |
| Cl7 | -0.047 0.137 0.072 | 0.003 0.068 0.047 | 0.047 -0.063 -0.041 | 0.001 0.004 -0.004 | -0.001 0.004 -0.010 |
| Cl8 | -0.049 0.018 0.058 | -0.009 -0.017 0.019 | 0.038 -0.013 -0.024 | -0.002 0.002 -0.015 | 0.008 -0.009 0.023 |
| Cl9 | -0.029 0.077 0.082 | 0.097 0.020 0.010 | -0.057 0.098 -0.017 | 0.007 0.012 0.008 | -0.001 -0.002 -0.004 |
| Cl10 | -0.052 -0.057 -0.122 | 0.006 0.004 0.060 | 0.084 0.002 0.126 | -0.028 -0.016 -0.030 | -0.048 -0.041 -0.055 |
| Cl11 | -0.021 0.117 0.014 | -0.087 -0.035 0.007 | 0.106 0.092 0.112 | -0.008 0.010 0.003 | 0.009 -0.007 -0.004 |
| Cl12 | 0.017 0.010 -0.098 | -0.047 0.017 -0.202 | -0.032 -0.073 -0.005 | 0.003 -0.001 0.001 | 0.005 0.000 0.000 |
| Cl13 | 0.098 -0.418 -0.277 | -0.033 0.109 0.096 | -0.003 0.323 0.226 | -0.103 0.101 -0.124 | -0.104 0.097 -0.127 |
| Cl14 | 0.032 0.013 -0.012 | 0.025 0.022 -0.031 | -0.067 -0.018 -0.017 | -0.002 -0.007 0.000 | 0.000 0.001 0.001 |
| Cl15 | -0.035 0.017 0.035 | -0.022 0.117 0.024 | -0.072 -0.055 -0.069 | -0.001 0.003 0.001 | 0.003 -0.002 -0.007 |
| Cl16 | 0.033 -0.001 -0.007 | -0.032 -0.017 -0.016 | 0.020 -0.022 -0.005 | 0.105 -0.131 -0.213 | -0.108 0.132 0.219 |
| Cl17 | 0.085 -0.272 0.151 | -0.004 0.080 -0.037 | -0.023 0.187 -0.106 | -0.055 0.083 0.031 | -0.041 0.056 0.017 |
| Cl18 | -0.015 -0.025 0.036 | -0.012 -0.003 -0.003 | 0.032 -0.005 -0.028 | -0.006 0.033 0.006 | -0.006 0.018 0.004 |
| Cl19 | -0.027 0.005 0.063 | 0.001 -0.022 -0.022 | 0.026 0.021 -0.008 | -0.174 0.028 0.010 | -0.167 0.025 0.011 |
| Cl20 | 0.057 0.031 0.036 | 0.153 -0.131 0.016 | 0.041 -0.054 -0.071 | -0.006 0.010 -0.015 | -0.002 0.003 -0.005 |
| Cl21 | -0.051 0.009 -0.071 | -0.023 0.004 -0.032 | 0.011 -0.033 -0.038 | -0.026 0.048 0.070 | -0.015 0.029 0.046 |
| Cl22 | -0.008 0.002 -0.033 | 0.021 -0.019 0.013 | -0.010 -0.049 0.055 | 0.001 -0.001 -0.002 | -0.001 0.002 0.004 |
| Cl23 | 0.015 0.016 0.031 | 0.008 -0.014 0.025 | 0.023 -0.017 -0.022 | 0.000 -0.033 0.002 | 0.003 0.017 0.003 |
| Cl24 | 0.003 0.034 0.002 | -0.008 -0.017 -0.013 | 0.033 0.035 -0.002 | 0.009 -0.003 -0.003 | -0.015 -0.002 0.005 |
| Cl25 | 0.040 -0.136 -0.059 | -0.003 -0.070 -0.050 | 0.049 -0.100 -0.075 | -0.001 -0.003 0.004 | -0.001 0.005 -0.010 |
| Cl26 | 0.030 -0.025 -0.054 | 0.003 0.002 -0.030 | 0.053 -0.024 -0.039 | 0.003 -0.003 0.016 | 0.008 -0.009 0.023 |
| Cl27 | 0.046 -0.094 -0.076 | -0.063 0.002 -0.028 | -0.039 0.079 -0.059 | -0.008 -0.013 -0.009 | 0.001 0.000 -0.002 |
| Cl28 | 0.016 0.042 0.106 | -0.014 -0.018 -0.055 | 0.080 0.023 0.147 | 0.021 0.010 0.022 | -0.050 -0.043 -0.058 |
| Cl29 | 0.000 -0.141 -0.017 | 0.067 0.020 0.004 | 0.085 0.042 0.093 | 0.008 -0.010 -0.003 | 0.009 -0.007 -0.004 |
| Cl30 | -0.003 0.001 0.110 | 0.065 -0.027 0.223 | -0.034 -0.080 0.027 | -0.003 0.001 -0.001 | 0.006 0.000 0.000 |
| Cl31 | -0.093 0.313 0.207 | 0.023 -0.109 -0.089 | -0.051 0.404 0.279 | 0.085 -0.084 0.105 | -0.109 0.103 -0.137 |
| Cl32 | -0.014 -0.011 0.019 | -0.031 -0.030 0.030 | -0.065 -0.028 -0.003 | 0.001 0.006 0.000 | -0.001 -0.001 0.001 |
| Cl33 | 0.013 -0.074 -0.017 | 0.021 -0.093 -0.063 | 0.039 -0.019 0.002 | -0.009 -0.006 0.004 | 0.018 0.010 -0.011 |
| Cl34 | -0.043 0.003 0.001 | 0.026 -0.004 0.004 | 0.007 -0.022 -0.008 | -0.111 0.136 0.226 | -0.097 0.117 0.199 |
| Cl35 | -0.066 0.218 -0.121 | 0.004 -0.078 0.022 | -0.045 0.255 -0.146 | 0.048 -0.073 -0.027 | -0.044 0.060 0.019 |
| Cl36 | -0.001 0.017 -0.029 | 0.005 -0.015 -0.011 | 0.030 0.003 -0.035 | 0.005 -0.033 -0.006 | -0.006 0.022 0.005 |
| Br1 | 0.026 0.005 -0.011 | -0.083 0.035 -0.423 | -0.069 -0.088 -0.072 | -0.002 -0.007 0.000 | 0.001 0.002 0.000 |
| Br2 | 0.012 0.080 -0.016 | -0.058 0.178 -0.098 | -0.055 -0.106 0.003 | -0.002 0.000 0.000 | 0.005 0.000 0.000 |
| Br3 | -0.032 0.030 0.049 | -0.126 0.034 -0.025 | -0.030 0.032 0.079 | 0.001 -0.001 0.002 | 0.002 -0.002 0.005 |
| Br4 | -0.039 0.141 0.042 | -0.046 0.240 0.151 | 0.084 -0.050 0.019 | 0.004 0.003 -0.002 | 0.006 0.003 -0.003 |
| Br5 | -0.021 0.033 0.010 | 0.074 -0.006 0.387 | -0.075 -0.085 -0.096 | 0.002 0.007 0.000 | 0.001 0.001 0.000 |
| Br6 | 0.002 -0.053 0.022 | 0.051 -0.190 0.119 | -0.044 -0.134 0.025 | 0.002 0.000 0.000 | 0.004 0.000 0.000 |
| Br7 | 0.035 -0.045 -0.059 | 0.125 -0.053 0.033 | -0.009 0.017 0.089 | -0.001 0.000 -0.001 | 0.002 -0.002 0.005 |
| Br8 | 0.065 0.004 -0.050 | 0.044 -0.167 -0.050 | -0.081 -0.086 -0.090 | 0.001 -0.001 -0.001 | 0.001 -0.001 -0.002 |

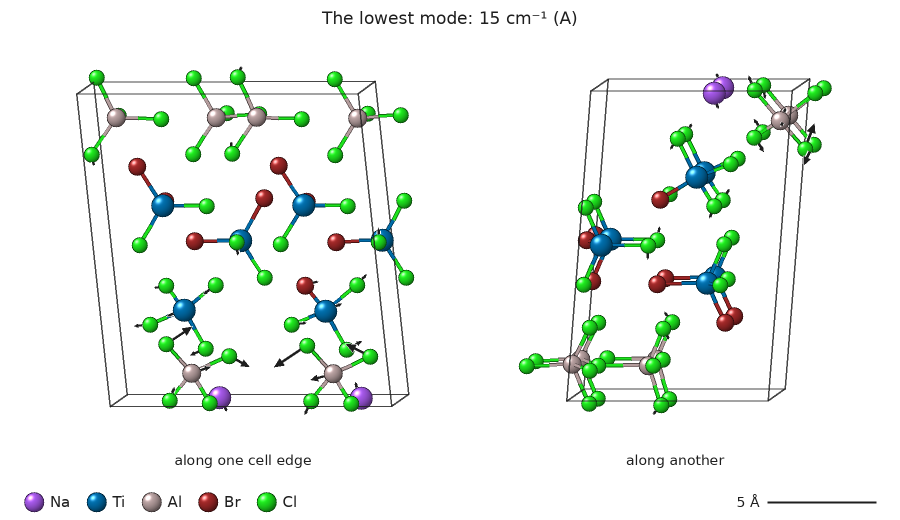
The lowest mode of ordering F1-533 (P1), at 15 cm⁻¹ (A). Its kinetic energy and motion: Cl 82%. The arrows give the atoms' displacements, much enlarged and seen along two edges of the cell. Those under 15% of the largest are left out.

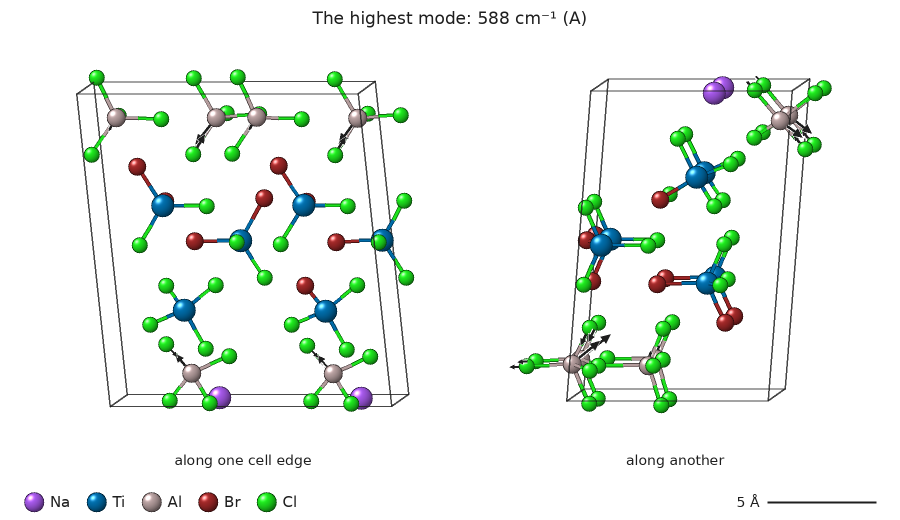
The highest mode of ordering F1-533 (P1), at 588 cm⁻¹ (A). Its kinetic energy and motion: Al 68%, Cl 32%; stretches Al–Cl. The arrows give the atoms' displacements, much enlarged and seen along two edges of the cell. Those under 15% of the largest are left out.

#### Convergence and error bars

To test the settings, a mode was frozen in, by 0.03 Å for the atom that moves most, in both senses. The table has its normal coordinate Q in Å √amu, and the returned forces projected on it, in eV/(Å √amu). The frequency is 521.47 times the root of (F₋ − F₊)/2Q.

| Mode | k-mesh | Cutoff (eV) | Q | F₊ | F₋ | cm⁻¹ |
| --- | --- | --- | --- | --- | --- | --- |
| 189 cm⁻¹ (A) | 3×2×2 | 500 | 0.32164 | -0.043131 | 0.041733 | 189.41 |
| 189 cm⁻¹ (A) | 4×3×3 | 500 | 0.32164 | -0.043131 | 0.041733 | 189.41 |
| 189 cm⁻¹ (A) | 3×2×2 | 650 | 0.32164 | -0.043121 | 0.041719 | 189.38 |
| 588 cm⁻¹ (A) | 3×2×2 | 500 | 0.32046 | -0.422753 | 0.393682 | 588.56 |
| 588 cm⁻¹ (A) | 4×3×3 | 500 | 0.32046 | -0.422753 | 0.393682 | 588.56 |
| 588 cm⁻¹ (A) | 3×2×2 | 650 | 0.32046 | -0.422588 | 0.393679 | 588.50 |

So the mode at 189 cm⁻¹ (A) moves by 0.00 for the finer mesh, 0.03 for the higher cutoff, 0.09 for freezing the mode in place of single atoms and 0.03 for the noise in the force constants, which add in quadrature to ±0.1 cm⁻¹.

So the mode at 588 cm⁻¹ (A) moves by 0.00 for the finer mesh, 0.06 for the higher cutoff, 0.86 for freezing the mode in place of single atoms and 0.03 for the noise in the force constants, which add in quadrature to ±0.9 cm⁻¹.

The error bars are numerical, and rounded up. They leave out the functional's own error, which is usually the larger, and all effects of temperature.

#### Against the learned potential

The search kept no frequencies for this cell, so they can't be compared.
